# Simulated properties of Al5Bi2Cl21, polymorph F1 (part 3 of 7)

The nominal charges in Al5Bi2Cl21 are Al +3, Bi +3 and Cl -1. A structure search gave the polymorphs and their orderings their names. Our DFT code, like VASP, is a plane-wave DFT code. These logs supplement a report on the compound, whose other calculations supply the inputs that aren't derived here.

F1-1, one ordering of polymorph F1, as relaxed in r²SCAN+rVV10 with no U, in fractional coordinates:
P1; a 10.136, b 10.767, c 13.074, α 87.6, β 89.6, γ 76.0
Al 0.271 0.934 0.327
Al 0.163 0.342 0.819
Al 0.749 0.064 0.683
Al 0.123 0.524 0.596
Al 0.384 0.376 0.007
Al 0.305 0.751 0.549
Al 0.713 0.244 0.456
Al 0.575 0.598 0.980
Al 0.976 0.118 0.862
Al 0.896 0.473 0.419
Bi 0.549 0.813 0.743
Bi 0.477 0.171 0.251
Bi 0.809 0.668 0.176
Bi 0.017 0.935 0.118
Cl 0.920 0.429 0.245
Cl 0.951 0.177 0.031
Cl 0.223 0.156 0.293
Cl 0.740 0.194 0.286
Cl 0.613 0.378 0.010
Cl 0.153 0.390 0.991
Cl 0.189 0.308 0.645
Cl 0.254 0.968 0.502
Cl 0.520 0.066 0.687
Cl 0.980 0.063 0.692
Cl 0.941 0.255 0.460
Cl 0.481 0.252 0.442
Cl 0.441 0.158 0.042
Cl 0.519 0.819 0.952
Cl 0.749 0.930 0.125
Cl 0.287 0.898 0.153
Cl 0.205 0.122 0.855
Cl 0.746 0.118 0.853
Cl 0.769 0.028 0.508
Cl 0.829 0.692 0.381
Cl 0.077 0.743 0.554
Cl 0.538 0.739 0.552
Cl 0.503 0.925 0.326
Cl 0.039 0.948 0.325
Cl 0.041 0.902 0.914
Cl 0.103 0.559 0.770
Cl 0.347 0.597 0.973
Cl 0.807 0.588 0.984
Cl 0.807 0.845 0.722
Cl 0.286 0.807 0.719
Cl 0.319 0.717 0.373
Cl 0.358 0.412 0.182
Cl 0.669 0.464 0.419
Cl 0.125 0.471 0.425
Cl 0.070 0.679 0.143
Cl 0.558 0.628 0.156
Cl 0.603 0.564 0.805
Cl 0.688 0.281 0.630
Cl 0.936 0.335 0.817
Cl 0.392 0.338 0.833
Cl 0.350 0.533 0.589
Cl 0.893 0.525 0.591
Al has 6 Cl at 2.30–2.35 Å; Bi has 6 Cl at 2.67–2.79 Å.
By those neighbours, the Al polyhedra share edges with one another and form isolated groups; the Bi polyhedra share edges with one another and form isolated groups. All the bonds between cations and anions together form sheets.

F1-3, an ordering of polymorph F1, as relaxed in r²SCAN+rVV10 with no U, in fractional coordinates:
P1; a 10.158, b 10.767, c 13.055, α 87.5, β 89.7, γ 76.0
Al 0.279 0.968 0.303
Al 0.144 0.323 0.824
Al 0.557 0.831 0.730
Al 0.469 0.191 0.274
Al 0.844 0.651 0.192
Al 0.737 0.056 0.677
Al 0.106 0.507 0.598
Al 0.694 0.238 0.454
Al 0.961 0.096 0.861
Al 0.880 0.465 0.414
Bi 0.047 0.886 0.104
Bi 0.383 0.381 0.027
Bi 0.308 0.757 0.543
Bi 0.588 0.651 0.984
Cl 0.895 0.433 0.238
Cl 0.938 0.129 0.037
Cl 0.240 0.187 0.270
Cl 0.698 0.188 0.283
Cl 0.643 0.394 0.002
Cl 0.124 0.366 0.997
Cl 0.163 0.290 0.649
Cl 0.244 0.006 0.477
Cl 0.510 0.046 0.678
Cl 0.966 0.054 0.686
Cl 0.921 0.246 0.448
Cl 0.465 0.239 0.445
Cl 0.498 0.142 0.101
Cl 0.539 0.893 0.899
Cl 0.794 0.873 0.155
Cl 0.302 0.927 0.129
Cl 0.187 0.104 0.860
Cl 0.730 0.108 0.849
Cl 0.759 0.021 0.503
Cl 0.827 0.682 0.367
Cl 0.051 0.726 0.562
Cl 0.570 0.767 0.561
Cl 0.506 0.972 0.315
Cl 0.047 0.979 0.291
Cl 0.022 0.878 0.895
Cl 0.085 0.540 0.775
Cl 0.317 0.641 0.986
Cl 0.855 0.618 0.015
Cl 0.782 0.838 0.721
Cl 0.328 0.831 0.736
Cl 0.330 0.747 0.336
Cl 0.404 0.409 0.233
Cl 0.651 0.459 0.419
Cl 0.112 0.456 0.427
Cl 0.073 0.641 0.190
Cl 0.614 0.663 0.190
Cl 0.622 0.615 0.782
Cl 0.674 0.272 0.628
Cl 0.917 0.316 0.825
Cl 0.375 0.315 0.831
Cl 0.335 0.503 0.596
Cl 0.876 0.511 0.586
Al has 6 Cl at 2.30–2.35 Å; Bi has 6 Cl at 2.68–2.78 Å.
By those neighbours, the Al polyhedra share edges with one another and form isolated groups; the Bi polyhedra share edges with one another and form isolated groups. All the bonds between cations and anions together form sheets.

F1-28, an ordering of polymorph F1, as relaxed in r²SCAN+rVV10 with no U, in fractional coordinates:
P1; a 10.196, b 10.866, c 12.943, α 86.5, β 89.3, γ 75.5
Al 0.241 0.943 0.295
Al 0.754 0.061 0.697
Al 0.700 0.244 0.465
Al 0.606 0.618 0.985
Al 0.972 0.078 0.894
Al 0.873 0.472 0.394
Al 0.828 0.662 0.168
Al 0.009 0.890 0.122
Al 0.424 0.397 0.030
Al 0.306 0.779 0.532
Bi 0.183 0.314 0.846
Bi 0.554 0.814 0.733
Bi 0.435 0.198 0.275
Bi 0.126 0.523 0.585
Cl 0.885 0.443 0.218
Cl 0.944 0.105 0.071
Cl 0.180 0.157 0.249
Cl 0.701 0.181 0.294
Cl 0.650 0.401 0.031
Cl 0.195 0.398 0.037
Cl 0.193 0.269 0.643
Cl 0.233 0.991 0.470
Cl 0.524 0.068 0.704
Cl 0.982 0.050 0.716
Cl 0.924 0.255 0.443
Cl 0.472 0.254 0.477
Cl 0.487 0.178 0.073
Cl 0.541 0.835 0.940
Cl 0.783 0.882 0.133
Cl 0.240 0.882 0.128
Cl 0.203 0.063 0.897
Cl 0.742 0.094 0.873
Cl 0.770 0.030 0.521
Cl 0.811 0.689 0.344
Cl 0.078 0.774 0.540
Cl 0.533 0.786 0.526
Cl 0.471 0.943 0.283
Cl 0.013 0.937 0.295
Cl 0.021 0.861 0.944
Cl 0.086 0.564 0.788
Cl 0.379 0.613 0.984
Cl 0.835 0.615 0.996
Cl 0.810 0.839 0.727
Cl 0.286 0.835 0.702
Cl 0.313 0.731 0.359
Cl 0.402 0.444 0.204
Cl 0.650 0.460 0.410
Cl 0.105 0.461 0.387
Cl 0.054 0.672 0.161
Cl 0.599 0.667 0.158
Cl 0.637 0.570 0.813
Cl 0.702 0.278 0.643
Cl 0.925 0.299 0.865
Cl 0.439 0.348 0.857
Cl 0.379 0.564 0.583
Cl 0.862 0.530 0.566
Al has 6 Cl at 2.30–2.36 Å; Bi has 6 Cl at 2.67–2.77 Å.
By those neighbours, the Al polyhedra share edges with one another and form chains; the Bi polyhedra share edges with one another and form isolated groups. All the bonds between cations and anions together form sheets.

A calculation below may use another cell or other axes, or relax the structure again.

## The vibrations under pressure: polymorph F1 of Al5Bi2Cl21

### Ordering F1-1 (P1)

It stands for 50% of the polymorph at 300 K. Its modes are its own, so what follows isn't averaged with other orderings.

The modes are from r²SCAN+rVV10, in our DFT code.

Pressure shortens bonds and usually raises their frequencies, and a mode that falls instead may point to a coming distortion. The elastic constants and the atoms' shifts under strain, from strained cells, gave the cell and the atoms for a small pressure of each sign. Each of those cells then had its force constants calculated as the relaxed one had, by displacements of 0.015 Å in r²SCAN+rVV10, in our DFT code.

### The squeezed cell

Its vectors, as rows in Å, are:

```
10.1073   0.0268   0.0181
 2.6272  10.4006  -0.0173
 0.1045   0.5125  13.0263
```

It returned this stress in GPa, positive in tension:

```
-0.1916   0.0023   0.0007
 0.0023  -0.1937  -0.0021
 0.0007  -0.0021  -0.1917
```

So its pressure is +0.1936 GPa from the relaxed cell's -0.0013, at a volume -1.20% from it. The largest force left on an atom is 4.2 meV/Å. Its displaced cells returned these forces in eV/Å, with the shifts in Å:

```
at rest
Al1 -0.00079 0.00110 -0.00084
Al2 -0.00045 0.00062 -0.00010
Al3 -0.00107 0.00040 0.00171
Al4 0.00038 -0.00050 0.00017
Al5 -0.00005 -0.00052 0.00076
Al6 -0.00044 -0.00080 0.00031
Al7 -0.00098 0.00082 -0.00023
Al8 -0.00060 0.00008 0.00113
Al9 -0.00104 0.00118 0.00032
Al10 0.00043 0.00008 -0.00063
Cl1 -0.00040 0.00046 -0.00004
Cl2 0.00108 -0.00207 -0.00023
Cl3 -0.00011 -0.00124 -0.00012
Cl4 -0.00078 0.00041 0.00117
Cl5 -0.00161 0.00135 -0.00016
Cl6 0.00126 -0.00047 -0.00036
Cl7 -0.00028 0.00053 0.00055
Cl8 0.00049 -0.00041 -0.00053
Cl9 0.00061 -0.00168 -0.00027
Cl10 -0.00072 0.00026 -0.00004
Cl11 -0.00051 0.00084 0.00037
Cl12 0.00131 -0.00058 -0.00052
Cl13 -0.00068 0.00209 0.00042
Cl14 0.00091 -0.00133 -0.00211
Cl15 0.00209 -0.00362 -0.00038
Cl16 -0.00223 0.00068 0.00147
Cl17 -0.00027 -0.00022 -0.00003
Cl18 0.00107 -0.00134 -0.00145
Cl19 -0.00064 0.00020 0.00071
Cl20 0.00033 -0.00079 -0.00036
Cl21 0.00115 -0.00052 -0.00004
Cl22 -0.00067 0.00084 0.00063
Cl23 -0.00049 0.00014 0.00038
Cl24 0.00194 -0.00088 -0.00162
Cl25 -0.00015 0.00056 0.00067
Cl26 0.00036 -0.00053 -0.00023
Cl27 0.00065 -0.00058 -0.00042
Cl28 -0.00003 0.00128 0.00116
Cl29 -0.00010 0.00070 0.00017
Cl30 0.00115 -0.00073 -0.00053
Cl31 -0.00023 0.00036 0.00019
Cl32 0.00054 -0.00081 -0.00048
Cl33 0.00103 -0.00093 -0.00028
Cl34 -0.00095 0.00046 0.00051
Cl35 -0.00069 0.00016 0.00015
Cl36 0.00289 -0.00040 -0.00138
Cl37 -0.00012 0.00088 -0.00011
Cl38 0.00061 -0.00079 -0.00059
Cl39 0.00059 -0.00130 -0.00002
Cl40 -0.00026 0.00055 0.00055
Cl41 -0.00049 0.00111 0.00003
Cl42 -0.00017 -0.00018 -0.00060
Bi1 -0.00038 0.00072 0.00083
Bi2 0.00013 0.00133 -0.00077
Bi3 -0.00113 0.00219 -0.00005
Bi4 -0.00151 0.00089 0.00119

Al1 moved by 0.01500 0.00004 0.00003
Al1 -0.14737 -0.00104 -0.00041
Al2 -0.00123 0.00035 -0.00046
Al3 -0.00023 0.00001 0.00198
Al4 0.00031 0.00131 0.00052
Al5 -0.00022 0.00063 -0.00286
Al6 -0.00439 -0.00044 -0.00100
Al7 0.00323 0.00001 0.00034
Al8 -0.00021 0.00054 -0.00008
Al9 -0.00097 -0.00169 0.00245
Al10 0.00031 -0.00137 0.00018
Cl1 -0.00056 0.00030 0.00003
Cl2 0.00091 -0.00016 -0.00120
Cl3 0.01212 -0.00390 0.00039
Cl4 -0.00519 0.00117 0.00050
Cl5 -0.00207 0.00119 0.00029
Cl6 0.00199 -0.00052 0.00033
Cl7 -0.00019 0.00049 0.00038
Cl8 0.00791 -0.00019 -0.00202
Cl9 0.00022 -0.00169 -0.00024
Cl10 -0.00108 0.00061 -0.00088
Cl11 -0.00096 0.00173 -0.00026
Cl12 -0.00090 -0.00182 -0.00229
Cl13 -0.00022 0.00200 0.00259
Cl14 0.00105 -0.00156 -0.00266
Cl15 -0.00247 -0.00335 0.00062
Cl16 0.01089 -0.00038 -0.00220
Cl17 0.00044 0.00038 -0.00027
Cl18 0.00040 -0.00118 -0.00189
Cl19 -0.00104 0.00062 0.00072
Cl20 -0.00019 -0.00027 -0.00032
Cl21 0.00189 -0.00168 -0.00015
Cl22 0.00050 0.00015 -0.00024
Cl23 0.04884 -0.01784 0.00913
Cl24 0.05280 -0.00405 -0.02076
Cl25 0.00037 0.00101 -0.00781
Cl26 0.00043 -0.00096 0.00008
Cl27 0.00066 -0.00109 0.00024
Cl28 -0.00060 0.00129 0.00146
Cl29 -0.00052 0.00064 0.00014
Cl30 0.00148 -0.00095 -0.00068
Cl31 0.00726 0.00209 0.00061
Cl32 0.00318 -0.00736 0.00369
Cl33 0.00015 -0.00094 -0.00035
Cl34 -0.00080 0.00055 0.00010
Cl35 -0.00330 -0.00296 -0.00003
Cl36 0.00164 -0.00043 -0.00045
Cl37 -0.00017 0.00077 -0.00015
Cl38 0.00018 -0.00042 -0.00102
Cl39 0.00085 -0.00094 -0.00030
Cl40 0.00013 0.00040 0.00107
Cl41 0.00001 0.00060 0.00012
Cl42 -0.00031 -0.00011 -0.00076
Bi1 -0.00021 0.00150 0.00240
Bi2 0.00573 0.03378 -0.01333
Bi3 0.00618 0.00109 -0.00195
Bi4 0.00332 0.00409 0.03665

Al1 moved by -0.01500 -0.00004 -0.00003
Al1 0.14617 0.00290 -0.00086
Al2 0.00032 0.00089 0.00025
Al3 -0.00190 0.00080 0.00146
Al4 0.00046 -0.00233 -0.00019
Al5 0.00012 -0.00167 0.00438
Al6 0.00352 -0.00106 0.00147
Al7 -0.00519 0.00164 -0.00079
Al8 -0.00100 -0.00037 0.00234
Al9 -0.00111 0.00407 -0.00183
Al10 0.00056 0.00151 -0.00143
Cl1 -0.00024 0.00062 -0.00012
Cl2 0.00125 -0.00401 0.00074
Cl3 -0.01230 0.00092 -0.00055
Cl4 0.00366 -0.00035 0.00183
Cl5 -0.00116 0.00151 -0.00062
Cl6 0.00052 -0.00043 -0.00104
Cl7 -0.00037 0.00056 0.00073
Cl8 -0.00690 -0.00078 0.00040
Cl9 0.00101 -0.00168 -0.00029
Cl10 -0.00036 -0.00009 0.00080
Cl11 -0.00007 -0.00007 0.00101
Cl12 0.00352 0.00065 0.00124
Cl13 -0.00114 0.00220 -0.00173
Cl14 0.00078 -0.00109 -0.00156
Cl15 0.00662 -0.00389 -0.00139
Cl16 -0.01546 0.00188 0.00566
Cl17 -0.00098 -0.00082 0.00021
Cl18 0.00174 -0.00150 -0.00100
Cl19 -0.00025 -0.00024 0.00068
Cl20 0.00085 -0.00129 -0.00040
Cl21 0.00038 0.00065 0.00008
Cl22 -0.00180 0.00152 0.00150
Cl23 -0.04402 0.01776 -0.00837
Cl24 -0.05515 0.00270 0.01755
Cl25 -0.00068 0.00010 0.00920
Cl26 0.00029 -0.00011 -0.00054
Cl27 0.00063 -0.00008 -0.00108
Cl28 0.00054 0.00127 0.00086
Cl29 0.00033 0.00077 0.00021
Cl30 0.00082 -0.00052 -0.00035
Cl31 -0.00768 -0.00083 -0.00034
Cl32 -0.00207 0.00571 -0.00463
Cl33 0.00192 -0.00092 -0.00022
Cl34 -0.00111 0.00036 0.00091
Cl35 0.00192 0.00328 0.00033
Cl36 0.00414 -0.00037 -0.00231
Cl37 -0.00006 0.00098 -0.00007
Cl38 0.00105 -0.00116 -0.00016
Cl39 0.00032 -0.00165 0.00025
Cl40 -0.00064 0.00069 0.00003
Cl41 -0.00101 0.00161 -0.00004
Cl42 -0.00004 -0.00024 -0.00044
Bi1 -0.00057 -0.00005 -0.00073
Bi2 -0.00550 -0.03086 0.01168
Bi3 -0.00844 0.00327 0.00183
Bi4 -0.00630 -0.00232 -0.03453

Al1 moved by 0.00367 0.01454 -0.00002
Al1 -0.03843 -0.13749 0.00630
Al2 -0.00071 0.00109 -0.00138
Al3 -0.00117 -0.00070 0.00254
Al4 0.00424 0.00313 -0.00025
Al5 0.00058 0.00195 -0.00268
Al6 -0.00116 -0.01532 -0.03026
Al7 0.00058 0.00221 0.00286
Al8 -0.00009 0.00186 0.00186
Al9 -0.00083 -0.00005 0.00047
Al10 0.00041 0.00253 0.00099
Cl1 -0.00014 -0.00150 0.00002
Cl2 0.00105 -0.00048 -0.00012
Cl3 -0.01393 0.04476 -0.00334
Cl4 -0.00852 -0.00040 -0.00229
Cl5 -0.00225 0.00029 0.00021
Cl6 0.00157 -0.00053 0.00065
Cl7 -0.00059 -0.00027 0.00072
Cl8 0.00266 0.02083 0.01130
Cl9 0.00077 -0.00091 -0.00058
Cl10 -0.00084 0.00044 -0.00038
Cl11 -0.00003 -0.00054 0.00012
Cl12 -0.00189 -0.00130 -0.00205
Cl13 -0.00057 0.00123 0.00334
Cl14 0.00082 -0.00167 -0.00152
Cl15 -0.00138 -0.00359 0.00037
Cl16 -0.00347 0.01216 0.00791
Cl17 -0.00003 0.00010 0.00004
Cl18 0.00097 -0.00110 -0.00142
Cl19 -0.00078 0.00102 -0.00022
Cl20 0.00012 -0.00070 -0.00057
Cl21 -0.00167 -0.00081 0.00240
Cl22 0.00185 0.00282 0.00439
Cl23 0.00657 0.00996 0.00070
Cl24 0.01184 0.00684 -0.00503
Cl25 -0.00023 0.00120 -0.00121
Cl26 0.00003 -0.00140 0.00078
Cl27 0.00027 -0.00150 0.00011
Cl28 0.00028 0.00110 0.00115
Cl29 -0.00005 0.00135 0.00006
Cl30 0.00086 0.00072 -0.00198
Cl31 0.00372 0.05507 0.00651
Cl32 -0.00007 -0.00340 0.00218
Cl33 0.00135 -0.00266 -0.00024
Cl34 -0.00235 -0.00024 -0.00082
Cl35 -0.00208 0.00001 -0.00001
Cl36 0.00309 -0.00045 -0.00200
Cl37 -0.00019 0.00078 0.00022
Cl38 0.00048 -0.00081 -0.00160
Cl39 0.00060 -0.00139 0.00007
Cl40 -0.00016 0.00027 0.00142
Cl41 -0.00246 -0.00228 0.00405
Cl42 -0.00049 -0.00070 -0.00105
Bi1 0.00000 -0.00080 -0.00143
Bi2 0.03585 0.00943 -0.00789
Bi3 -0.00033 0.00342 -0.00194
Bi4 0.00633 -0.00355 0.00850

Al1 moved by -0.00367 -0.01454 0.00002
Al1 0.03651 0.13976 -0.00840
Al2 -0.00020 0.00014 0.00119
Al3 -0.00095 0.00150 0.00088
Al4 -0.00349 -0.00415 0.00061
Al5 -0.00067 -0.00297 0.00420
Al6 0.00032 0.01388 0.03112
Al7 -0.00255 -0.00060 -0.00330
Al8 -0.00112 -0.00170 0.00040
Al9 -0.00125 0.00239 0.00017
Al10 0.00044 -0.00236 -0.00224
Cl1 -0.00066 0.00239 -0.00009
Cl2 0.00111 -0.00365 -0.00035
Cl3 0.01375 -0.04230 0.00207
Cl4 0.00693 0.00121 0.00460
Cl5 -0.00097 0.00241 -0.00054
Cl6 0.00094 -0.00041 -0.00137
Cl7 0.00004 0.00133 0.00037
Cl8 -0.00170 -0.02185 -0.01266
Cl9 0.00046 -0.00246 0.00005
Cl10 -0.00061 0.00008 0.00029
Cl11 -0.00099 0.00221 0.00062
Cl12 0.00448 0.00015 0.00101
Cl13 -0.00080 0.00296 -0.00248
Cl14 0.00101 -0.00099 -0.00272
Cl15 0.00553 -0.00366 -0.00113
Cl16 -0.00102 -0.01065 -0.00469
Cl17 -0.00050 -0.00053 -0.00011
Cl18 0.00116 -0.00157 -0.00147
Cl19 -0.00051 -0.00062 0.00163
Cl20 0.00055 -0.00089 -0.00014
Cl21 0.00400 -0.00023 -0.00251
Cl22 -0.00321 -0.00117 -0.00318
Cl23 -0.00785 -0.00965 0.00004
Cl24 -0.00762 -0.00854 0.00173
Cl25 -0.00007 -0.00008 0.00251
Cl26 0.00069 0.00034 -0.00125
Cl27 0.00103 0.00034 -0.00095
Cl28 -0.00034 0.00146 0.00117
Cl29 -0.00014 0.00006 0.00029
Cl30 0.00143 -0.00220 0.00093
Cl31 -0.00421 -0.05957 -0.00479
Cl32 0.00116 0.00182 -0.00314
Cl33 0.00071 0.00081 -0.00033
Cl34 0.00046 0.00114 0.00182
Cl35 0.00070 0.00027 0.00032
Cl36 0.00268 -0.00035 -0.00076
Cl37 -0.00004 0.00096 -0.00044
Cl38 0.00075 -0.00076 0.00042
Cl39 0.00058 -0.00120 -0.00012
Cl40 -0.00035 0.00082 -0.00033
Cl41 0.00148 0.00451 -0.00400
Cl42 0.00014 0.00034 -0.00015
Bi1 -0.00077 0.00226 0.00312
Bi2 -0.03528 -0.00676 0.00629
Bi3 -0.00193 0.00101 0.00182
Bi4 -0.00924 0.00534 -0.00602

Al1 moved by 0.00012 0.00059 0.01499
Al1 -0.00145 0.00275 -0.15973
Al2 -0.00038 -0.00058 0.00377
Al3 -0.00096 0.00127 0.00228
Al4 -0.00069 -0.00379 0.00086
Al5 0.00036 -0.00115 0.00187
Al6 -0.00072 -0.03301 0.01526
Al7 -0.00183 0.00011 -0.00246
Al8 -0.00140 0.00101 0.00464
Al9 -0.00030 0.00034 0.00691
Al10 0.00031 0.00117 -0.00425
Cl1 -0.00019 -0.00060 0.00200
Cl2 0.00101 -0.00055 -0.00323
Cl3 0.00239 -0.00665 0.00981
Cl4 0.00030 0.00103 0.00305
Cl5 -0.00140 0.00151 -0.00071
Cl6 0.00110 -0.00049 -0.00146
Cl7 -0.00005 0.00048 -0.00053
Cl8 0.00009 0.02483 0.05455
Cl9 -0.00079 -0.00139 -0.00063
Cl10 -0.00020 -0.00007 -0.00196
Cl11 -0.00027 0.00076 0.00104
Cl12 0.00164 0.00014 0.00140
Cl13 -0.00040 0.00408 0.00087
Cl14 0.00144 -0.00154 -0.00675
Cl15 -0.00710 -0.00579 0.00120
Cl16 -0.02146 0.01310 0.04662
Cl17 0.00000 0.00029 -0.00088
Cl18 0.00073 -0.00172 -0.00356
Cl19 -0.00071 0.00001 0.00185
Cl20 0.00051 -0.00128 0.00163
Cl21 0.00395 0.00420 -0.00149
Cl22 -0.00554 0.00237 -0.00358
Cl23 -0.00086 -0.00098 0.00989
Cl24 0.00022 -0.00017 0.01253
Cl25 -0.00061 0.00168 -0.00149
Cl26 0.00052 -0.00001 -0.00194
Cl27 0.00088 -0.00135 -0.00060
Cl28 -0.00017 0.00120 0.00079
Cl29 -0.00106 0.00038 0.00010
Cl30 -0.00122 0.00099 -0.00692
Cl31 -0.00059 -0.00316 0.01460
Cl32 0.00059 -0.00112 0.00022
Cl33 0.00095 -0.00099 0.00023
Cl34 -0.00008 0.00114 0.00195
Cl35 -0.00318 -0.00159 0.00064
Cl36 0.00318 -0.00065 -0.00211
Cl37 0.00000 0.00167 -0.00246
Cl38 0.00076 -0.00095 -0.00040
Cl39 0.00078 -0.00096 -0.00107
Cl40 -0.00062 0.00039 -0.00103
Cl41 -0.00024 0.00224 0.00019
Cl42 0.00052 0.00018 -0.00007
Bi1 0.00456 -0.00008 0.01176
Bi2 -0.00721 -0.00164 -0.00639
Bi3 0.00031 0.00548 -0.00335
Bi4 0.03453 -0.00252 0.00655

Al1 moved by -0.00012 -0.00059 -0.01499
Al1 0.00005 -0.00025 0.15781
Al2 -0.00053 0.00182 -0.00397
Al3 -0.00117 -0.00045 0.00113
Al4 0.00146 0.00277 -0.00053
Al5 -0.00046 0.00011 -0.00031
Al6 -0.00017 0.03104 -0.01454
Al7 -0.00014 0.00151 0.00196
Al8 0.00019 -0.00087 -0.00237
Al9 -0.00178 0.00203 -0.00627
Al10 0.00055 -0.00102 0.00299
Cl1 -0.00061 0.00152 -0.00210
Cl2 0.00115 -0.00361 0.00277
Cl3 -0.00258 0.00380 -0.00993
Cl4 -0.00183 -0.00021 -0.00070
Cl5 -0.00183 0.00120 0.00038
Cl6 0.00141 -0.00046 0.00074
Cl7 -0.00050 0.00057 0.00163
Cl8 0.00072 -0.02429 -0.04987
Cl9 0.00201 -0.00198 0.00010
Cl10 -0.00123 0.00060 0.00188
Cl11 -0.00075 0.00091 -0.00029
Cl12 0.00098 -0.00130 -0.00244
Cl13 -0.00098 0.00009 -0.00005
Cl14 0.00039 -0.00110 0.00253
Cl15 0.01134 -0.00144 -0.00198
Cl16 0.01720 -0.01299 -0.04933
Cl17 -0.00054 -0.00074 0.00082
Cl18 0.00141 -0.00095 0.00067
Cl19 -0.00057 0.00038 -0.00042
Cl20 0.00015 -0.00031 -0.00235
Cl21 -0.00164 -0.00518 0.00142
Cl22 0.00418 -0.00066 0.00483
Cl23 -0.00066 0.00133 -0.00915
Cl24 0.00425 -0.00164 -0.01586
Cl25 0.00030 -0.00057 0.00280
Cl26 0.00020 -0.00106 0.00147
Cl27 0.00042 0.00020 -0.00025
Cl28 0.00010 0.00136 0.00152
Cl29 0.00086 0.00102 0.00025
Cl30 0.00350 -0.00246 0.00586
Cl31 0.00014 0.00415 -0.01429
Cl32 0.00050 -0.00046 -0.00121
Cl33 0.00112 -0.00087 -0.00080
Cl34 -0.00182 -0.00022 -0.00093
Cl35 0.00181 0.00191 -0.00035
Cl36 0.00258 -0.00014 -0.00065
Cl37 -0.00023 0.00008 0.00223
Cl38 0.00047 -0.00064 -0.00076
Cl39 0.00039 -0.00163 0.00102
Cl40 0.00011 0.00070 0.00213
Cl41 -0.00075 -0.00002 -0.00012
Cl42 -0.00086 -0.00052 -0.00112
Bi1 -0.00530 0.00152 -0.01007
Bi2 0.00739 0.00423 0.00495
Bi3 -0.00257 -0.00111 0.00329
Bi4 -0.03783 0.00432 -0.00416

Al2 moved by 0.01500 0.00004 0.00003
Al1 -0.00157 0.00103 -0.00075
Al2 -0.15916 -0.00551 -0.00485
Al3 0.00484 0.00128 0.00367
Al4 -0.00432 0.00183 0.00030
Al5 -0.00048 0.00663 0.03499
Al6 -0.00091 0.00116 0.00052
Al7 -0.00019 0.00076 0.00093
Al8 0.00500 0.00269 0.00108
Al9 0.00247 0.03438 -0.00903
Al10 0.00022 0.00086 0.00114
Cl1 -0.00040 0.00024 -0.00008
Cl2 0.00122 -0.00599 0.00519
Cl3 0.00033 -0.00094 -0.00030
Cl4 -0.00145 0.00041 0.00100
Cl5 -0.00676 -0.00061 -0.00314
Cl6 0.01748 -0.00238 -0.00511
Cl7 0.00839 -0.00136 -0.00199
Cl8 0.00063 -0.00046 -0.00069
Cl9 -0.00070 -0.00063 -0.00066
Cl10 -0.00280 -0.00327 -0.00241
Cl11 -0.00048 0.00086 0.00030
Cl12 0.00049 -0.00111 -0.00213
Cl13 -0.00092 0.00465 -0.00548
Cl14 0.00036 -0.00179 -0.00198
Cl15 0.00152 -0.00351 -0.00025
Cl16 -0.00150 0.00072 0.00171
Cl17 0.01513 -0.00276 0.00018
Cl18 -0.00459 -0.00465 -0.00195
Cl19 -0.00121 0.00026 0.00021
Cl20 0.00035 -0.00068 -0.00039
Cl21 0.00185 -0.00083 -0.00023
Cl22 -0.00080 0.00075 0.00069
Cl23 -0.00024 0.00060 0.00030
Cl24 0.00240 -0.00077 -0.00112
Cl25 0.00058 0.00040 0.00076
Cl26 0.00907 -0.00185 -0.00059
Cl27 -0.00101 -0.00435 -0.00246
Cl28 -0.00114 0.00128 0.00210
Cl29 -0.00114 0.00017 0.00007
Cl30 0.00147 -0.00088 -0.00086
Cl31 -0.00012 -0.00003 0.00042
Cl32 0.00137 -0.00090 -0.00048
Cl33 0.00066 -0.00101 -0.00051
Cl34 -0.00015 -0.00001 0.00074
Cl35 -0.00113 -0.00182 0.00044
Cl36 0.00168 -0.00091 -0.00192
Cl37 -0.00089 0.00079 0.00047
Cl38 0.00023 -0.00071 -0.00150
Cl39 0.05294 -0.01675 0.00566
Cl40 0.06313 -0.00340 -0.01248
Cl41 0.00051 -0.00020 -0.00012
Cl42 0.00125 -0.00101 -0.00153
Bi1 -0.00039 -0.00013 0.00119
Bi2 0.00114 0.00135 0.00375
Bi3 -0.00029 0.00236 -0.00145
Bi4 -0.00199 0.00578 -0.00133

Al2 moved by -0.01500 -0.00004 -0.00003
Al1 -0.00001 0.00117 -0.00092
Al2 0.15810 0.00720 0.00398
Al3 -0.00698 -0.00049 -0.00026
Al4 0.00508 -0.00292 0.00018
Al5 0.00032 -0.00761 -0.03314
Al6 0.00002 -0.00275 0.00010
Al7 -0.00178 0.00087 -0.00141
Al8 -0.00620 -0.00251 0.00120
Al9 -0.00452 -0.03235 0.00975
Al10 0.00065 -0.00071 -0.00239
Cl1 -0.00041 0.00068 -0.00001
Cl2 0.00093 0.00190 -0.00571
Cl3 -0.00055 -0.00155 0.00005
Cl4 -0.00010 0.00040 0.00133
Cl5 0.00353 0.00330 0.00281
Cl6 -0.01488 0.00128 0.00386
Cl7 -0.00901 0.00256 0.00363
Cl8 0.00036 -0.00037 -0.00038
Cl9 0.00193 -0.00271 0.00013
Cl10 0.00136 0.00384 0.00235
Cl11 -0.00055 0.00081 0.00045
Cl12 0.00213 -0.00006 0.00108
Cl13 -0.00044 -0.00044 0.00626
Cl14 0.00147 -0.00087 -0.00225
Cl15 0.00266 -0.00373 -0.00051
Cl16 -0.00296 0.00065 0.00122
Cl17 -0.01570 0.00284 -0.00035
Cl18 0.00672 0.00199 -0.00094
Cl19 -0.00008 0.00013 0.00121
Cl20 0.00031 -0.00090 -0.00033
Cl21 0.00046 -0.00019 0.00014
Cl22 -0.00053 0.00092 0.00058
Cl23 -0.00075 -0.00031 0.00047
Cl24 0.00147 -0.00100 -0.00213
Cl25 -0.00089 0.00071 0.00059
Cl26 -0.00834 0.00025 0.00024
Cl27 0.00231 0.00316 0.00159
Cl28 0.00108 0.00126 0.00019
Cl29 0.00095 0.00125 0.00028
Cl30 0.00083 -0.00058 -0.00019
Cl31 -0.00033 0.00075 -0.00004
Cl32 -0.00027 -0.00072 -0.00047
Cl33 0.00141 -0.00085 -0.00006
Cl34 -0.00177 0.00093 0.00025
Cl35 -0.00026 0.00215 -0.00015
Cl36 0.00410 0.00011 -0.00085
Cl37 0.00066 0.00094 -0.00070
Cl38 0.00100 -0.00087 0.00035
Cl39 -0.05786 0.01410 -0.00582
Cl40 -0.05736 0.00437 0.01395
Cl41 -0.00146 0.00242 0.00018
Cl42 -0.00163 0.00067 0.00033
Bi1 -0.00039 0.00159 0.00047
Bi2 -0.00088 0.00132 -0.00527
Bi3 -0.00195 0.00202 0.00137
Bi4 -0.00101 -0.00404 0.00371

Al2 moved by 0.00367 0.01454 -0.00002
Al1 -0.00123 0.00163 -0.00201
Al2 -0.04461 -0.14555 0.00304
Al3 0.00248 0.00209 0.00222
Al4 0.00108 -0.01530 -0.03064
Al5 0.00840 -0.00328 0.00960
Al6 0.00326 0.00274 0.00008
Al7 -0.00105 -0.00037 0.00057
Al8 0.00158 0.00140 0.00046
Al9 0.03259 0.00910 -0.00346
Al10 0.00099 -0.00138 -0.00303
Cl1 -0.00045 0.00019 -0.00001
Cl2 -0.00147 -0.00317 0.00494
Cl3 -0.00006 -0.00096 -0.00006
Cl4 -0.00099 0.00059 0.00125
Cl5 -0.00292 0.00179 -0.00073
Cl6 0.00053 0.01058 0.00908
Cl7 0.00044 0.02217 0.01214
Cl8 0.00025 -0.00119 -0.00034
Cl9 0.00185 -0.00248 -0.00012
Cl10 -0.00619 -0.00089 -0.00269
Cl11 -0.00041 0.00189 0.00043
Cl12 0.00121 -0.00035 -0.00055
Cl13 -0.00131 0.00502 -0.00037
Cl14 0.00086 -0.00321 -0.00222
Cl15 0.00123 -0.00442 -0.00001
Cl16 -0.00197 0.00071 0.00250
Cl17 -0.00985 0.04612 -0.00782
Cl18 -0.00066 -0.00147 -0.00166
Cl19 -0.00106 0.00007 -0.00030
Cl20 0.00034 -0.00100 0.00019
Cl21 -0.00102 -0.00406 0.00380
Cl22 -0.00102 0.00033 0.00002
Cl23 -0.00032 0.00028 0.00044
Cl24 0.00236 -0.00091 -0.00018
Cl25 -0.00350 -0.00406 0.00436
Cl26 0.00105 0.05699 0.00454
Cl27 -0.00183 -0.00098 -0.00057
Cl28 0.00063 0.00105 0.00122
Cl29 -0.00027 -0.00160 0.00056
Cl30 0.00015 -0.00192 -0.00209
Cl31 -0.00058 -0.00055 0.00118
Cl32 -0.00045 0.00002 -0.00184
Cl33 0.00151 -0.00021 -0.00011
Cl34 -0.00147 0.00189 -0.00048
Cl35 -0.00131 -0.00186 0.00059
Cl36 0.00242 -0.00077 -0.00185
Cl37 -0.00033 0.00064 0.00024
Cl38 0.00038 0.00007 -0.00148
Cl39 0.01083 0.00980 -0.00039
Cl40 0.01281 0.00813 -0.00111
Cl41 -0.00300 0.00108 0.00235
Cl42 0.00193 0.00175 0.00350
Bi1 -0.00185 0.00454 0.00270
Bi2 0.00070 -0.00009 -0.00074
Bi3 -0.00039 0.00376 -0.00021
Bi4 -0.00029 0.00564 -0.00494

Al2 moved by -0.00367 -0.01454 0.00002
Al1 -0.00034 0.00058 0.00033
Al2 0.04453 0.14732 -0.00318
Al3 -0.00463 -0.00125 0.00122
Al4 -0.00033 0.01415 0.03076
Al5 -0.00856 0.00218 -0.00814
Al6 -0.00412 -0.00432 0.00052
Al7 -0.00092 0.00201 -0.00104
Al8 -0.00279 -0.00127 0.00181
Al9 -0.03504 -0.00673 0.00413
Al10 -0.00013 0.00152 0.00176
Cl1 -0.00035 0.00072 -0.00008
Cl2 0.00366 -0.00099 -0.00543
Cl3 -0.00017 -0.00153 -0.00018
Cl4 -0.00056 0.00022 0.00108
Cl5 -0.00029 0.00093 0.00042
Cl6 0.00198 -0.01167 -0.00992
Cl7 -0.00099 -0.02090 -0.01071
Cl8 0.00073 0.00037 -0.00073
Cl9 -0.00063 -0.00089 -0.00041
Cl10 0.00480 0.00141 0.00262
Cl11 -0.00062 -0.00021 0.00032
Cl12 0.00142 -0.00081 -0.00050
Cl13 -0.00007 -0.00085 0.00121
Cl14 0.00097 0.00057 -0.00201
Cl15 0.00295 -0.00282 -0.00075
Cl16 -0.00248 0.00065 0.00043
Cl17 0.00919 -0.05179 0.00892
Cl18 0.00279 -0.00123 -0.00124
Cl19 -0.00023 0.00031 0.00172
Cl20 0.00032 -0.00058 -0.00091
Cl21 0.00332 0.00302 -0.00387
Cl22 -0.00032 0.00135 0.00125
Cl23 -0.00067 0.00000 0.00033
Cl24 0.00151 -0.00086 -0.00307
Cl25 0.00320 0.00517 -0.00304
Cl26 -0.00058 -0.05314 -0.00633
Cl27 0.00313 -0.00015 -0.00027
Cl28 -0.00068 0.00151 0.00109
Cl29 0.00009 0.00300 -0.00021
Cl30 0.00213 0.00045 0.00105
Cl31 0.00012 0.00127 -0.00079
Cl32 0.00155 -0.00165 0.00091
Cl33 0.00056 -0.00164 -0.00046
Cl34 -0.00044 -0.00097 0.00149
Cl35 -0.00007 0.00218 -0.00031
Cl36 0.00335 -0.00003 -0.00092
Cl37 0.00010 0.00112 -0.00047
Cl38 0.00085 -0.00166 0.00030
Cl39 -0.00954 -0.01236 0.00036
Cl40 -0.01355 -0.00716 0.00223
Cl41 0.00200 0.00114 -0.00226
Cl42 -0.00226 -0.00208 -0.00465
Bi1 0.00110 -0.00310 -0.00103
Bi2 -0.00045 0.00277 -0.00080
Bi3 -0.00186 0.00061 0.00011
Bi4 -0.00273 -0.00388 0.00736

Al2 moved by 0.00012 0.00059 0.01499
Al1 -0.00117 -0.00011 0.00303
Al2 -0.00643 -0.00174 -0.16179
Al3 -0.00133 -0.00066 0.00051
Al4 0.00135 -0.03242 0.01531
Al5 0.03434 -0.00158 0.00389
Al6 -0.00171 -0.00453 0.00131
Al7 0.00089 0.00140 0.00105
Al8 0.00175 0.00036 -0.00037
Al9 -0.00690 0.00107 -0.00567
Al10 0.00457 -0.00070 0.00705
Cl1 -0.00089 0.00044 -0.00310
Cl2 0.00156 -0.00080 0.00102
Cl3 0.00021 -0.00065 -0.00088
Cl4 -0.00159 -0.00019 -0.00074
Cl5 -0.00203 0.00143 0.00083
Cl6 -0.01463 0.01285 0.05359
Cl7 -0.00364 0.02471 0.05104
Cl8 0.00061 -0.00048 -0.00173
Cl9 0.00082 -0.00217 0.00030
Cl10 -0.00060 0.00103 0.00178
Cl11 -0.00253 0.00066 -0.00034
Cl12 0.00111 -0.00155 -0.00335
Cl13 -0.00393 0.00531 -0.00322
Cl14 0.00038 -0.00241 -0.00009
Cl15 0.00220 -0.00331 -0.00063
Cl16 -0.00253 0.00072 0.00032
Cl17 0.00177 -0.00712 0.01065
Cl18 0.00099 -0.00114 0.00010
Cl19 -0.00070 0.00012 0.00046
Cl20 -0.00033 0.00016 -0.00333
Cl21 0.00147 0.00083 0.00002
Cl22 0.00046 0.00175 0.00161
Cl23 0.00029 0.00153 -0.00063
Cl24 0.00152 -0.00091 -0.00311
Cl25 0.00015 0.00116 0.00084
Cl26 0.00013 -0.00419 0.01446
Cl27 -0.00425 -0.00292 0.00010
Cl28 0.00090 0.00087 0.00030
Cl29 -0.00032 0.00081 0.00039
Cl30 0.00183 0.00023 0.00090
Cl31 0.00006 0.00102 -0.00172
Cl32 -0.00294 0.00116 -0.00645
Cl33 0.00052 -0.00076 -0.00112
Cl34 -0.00336 0.00216 -0.00525
Cl35 0.00014 -0.00088 -0.00018
Cl36 0.00268 -0.00066 -0.00200
Cl37 -0.00064 -0.00012 0.00220
Cl38 0.00044 -0.00097 0.00006
Cl39 0.00331 -0.00293 0.00932
Cl40 -0.00169 0.00242 0.01577
Cl41 0.00258 0.00626 -0.00154
Cl42 -0.00406 0.00175 -0.00337
Bi1 0.00039 0.00227 -0.00420
Bi2 0.00235 -0.00194 0.00894
Bi3 -0.00242 0.00285 0.00469
Bi4 -0.00114 0.00051 0.00296

Al2 moved by -0.00012 -0.00059 -0.01499
Al1 -0.00041 0.00230 -0.00472
Al2 0.00481 0.00232 0.16222
Al3 -0.00080 0.00147 0.00293
Al4 -0.00060 0.03178 -0.01507
Al5 -0.03409 0.00054 -0.00239
Al6 0.00083 0.00296 -0.00068
Al7 -0.00286 0.00023 -0.00150
Al8 -0.00295 -0.00022 0.00263
Al9 0.00491 0.00139 0.00624
Al10 -0.00373 0.00086 -0.00832
Cl1 0.00010 0.00046 0.00301
Cl2 0.00061 -0.00334 -0.00145
Cl3 -0.00043 -0.00184 0.00064
Cl4 0.00004 0.00100 0.00308
Cl5 -0.00119 0.00127 -0.00114
Cl6 0.01707 -0.01223 -0.04889
Cl7 0.00355 -0.02503 -0.05577
Cl8 0.00038 -0.00034 0.00066
Cl9 0.00040 -0.00119 -0.00084
Cl10 -0.00084 -0.00052 -0.00188
Cl11 0.00152 0.00101 0.00109
Cl12 0.00149 0.00039 0.00231
Cl13 0.00253 -0.00111 0.00406
Cl14 0.00145 -0.00025 -0.00413
Cl15 0.00198 -0.00393 -0.00013
Cl16 -0.00193 0.00065 0.00262
Cl17 -0.00232 0.00702 -0.01089
Cl18 0.00114 -0.00155 -0.00300
Cl19 -0.00059 0.00028 0.00095
Cl20 0.00099 -0.00174 0.00261
Cl21 0.00084 -0.00186 -0.00011
Cl22 -0.00180 -0.00008 -0.00036
Cl23 -0.00128 -0.00124 0.00140
Cl24 0.00236 -0.00085 -0.00013
Cl25 -0.00047 -0.00007 0.00052
Cl26 0.00061 0.00288 -0.01486
Cl27 0.00550 0.00175 -0.00093
Cl28 -0.00094 0.00168 0.00202
Cl29 0.00013 0.00060 -0.00005
Cl30 0.00046 -0.00170 -0.00196
Cl31 -0.00051 -0.00030 0.00210
Cl32 0.00402 -0.00278 0.00549
Cl33 0.00155 -0.00109 0.00056
Cl34 0.00146 -0.00124 0.00627
Cl35 -0.00152 0.00118 0.00047
Cl36 0.00309 -0.00015 -0.00076
Cl37 0.00040 0.00188 -0.00242
Cl38 0.00079 -0.00061 -0.00125
Cl39 -0.00158 0.00032 -0.00932
Cl40 0.00061 -0.00130 -0.01468
Cl41 -0.00358 -0.00410 0.00160
Cl42 0.00374 -0.00213 0.00217
Bi1 -0.00115 -0.00082 0.00588
Bi2 -0.00209 0.00459 -0.01047
Bi3 0.00015 0.00154 -0.00480
Bi4 -0.00186 0.00127 -0.00061

Al3 moved by 0.01500 0.00004 0.00003
Al1 0.00005 0.00078 -0.00073
Al2 0.00546 0.00281 -0.00050
Al3 -0.15006 -0.00310 -0.00240
Al4 0.00057 -0.00134 0.00063
Al5 0.00067 -0.00026 -0.00097
Al6 0.00379 -0.00154 0.00072
Al7 -0.00496 0.00237 -0.00040
Al8 -0.00077 0.00142 -0.00270
Al9 0.00159 0.01091 0.03329
Al10 0.00003 0.00214 -0.00065
Cl1 -0.00030 0.00012 0.00029
Cl2 0.00178 -0.00204 -0.00025
Cl3 -0.00035 -0.00133 -0.00016
Cl4 -0.00032 0.00016 0.00130
Cl5 -0.00163 0.00056 0.00071
Cl6 -0.00008 -0.00074 -0.00049
Cl7 -0.00058 0.00028 0.00094
Cl8 0.00015 -0.00005 -0.00066
Cl9 0.04950 -0.02084 0.00493
Cl10 0.05458 -0.00379 -0.01481
Cl11 0.00064 -0.00058 0.00028
Cl12 0.00227 -0.00122 -0.00127
Cl13 -0.00078 0.00192 0.00013
Cl14 0.00062 -0.00196 -0.00003
Cl15 0.00270 -0.00335 -0.00051
Cl16 -0.00264 0.00074 0.00124
Cl17 -0.00635 -0.00241 -0.00240
Cl18 0.01646 -0.00189 -0.00466
Cl19 0.00784 -0.00024 -0.00012
Cl20 0.00043 -0.00086 -0.00031
Cl21 0.00069 0.00023 -0.00062
Cl22 -0.00315 -0.00019 -0.00150
Cl23 -0.00074 0.00021 0.00035
Cl24 0.00133 -0.00088 -0.00310
Cl25 -0.00004 0.00212 -0.00491
Cl26 -0.00017 -0.00095 -0.00006
Cl27 0.00013 -0.00071 0.00009
Cl28 0.00083 0.00119 0.00177
Cl29 0.01339 -0.00209 0.00061
Cl30 -0.00149 -0.00081 -0.00082
Cl31 -0.00068 0.00068 -0.00020
Cl32 0.00040 -0.00081 -0.00053
Cl33 0.00175 -0.00129 -0.00048
Cl34 -0.00114 0.00045 0.00051
Cl35 -0.00019 0.00075 -0.00020
Cl36 0.00334 -0.00056 -0.00077
Cl37 -0.00078 -0.00717 0.00452
Cl38 0.00838 -0.00304 -0.00045
Cl39 -0.00154 -0.00515 -0.00169
Cl40 -0.00174 0.00042 0.00167
Cl41 -0.00155 0.00096 0.00005
Cl42 0.00005 -0.00014 -0.00079
Bi1 0.00643 0.03547 -0.00925
Bi2 0.00008 0.00198 0.00041
Bi3 -0.00246 0.00188 -0.00055
Bi4 -0.00143 0.00079 0.00555

Al3 moved by -0.01500 -0.00004 -0.00003
Al1 -0.00162 0.00143 -0.00097
Al2 -0.00636 -0.00154 0.00030
Al3 0.14839 0.00401 0.00516
Al4 0.00018 0.00035 -0.00030
Al5 -0.00076 -0.00078 0.00252
Al6 -0.00466 -0.00007 -0.00010
Al7 0.00299 -0.00082 0.00006
Al8 -0.00043 -0.00127 0.00499
Al9 -0.00372 -0.00846 -0.03233
Al10 0.00081 -0.00198 -0.00060
Cl1 -0.00050 0.00079 -0.00038
Cl2 0.00040 -0.00211 -0.00021
Cl3 0.00012 -0.00116 -0.00008
Cl4 -0.00124 0.00066 0.00101
Cl5 -0.00160 0.00215 -0.00105
Cl6 0.00259 -0.00021 -0.00023
Cl7 0.00003 0.00076 0.00016
Cl8 0.00083 -0.00076 -0.00039
Cl9 -0.05443 0.01762 -0.00533
Cl10 -0.05021 0.00423 0.01489
Cl11 -0.00163 0.00225 0.00047
Cl12 0.00031 0.00006 0.00022
Cl13 -0.00060 0.00227 0.00071
Cl14 0.00121 -0.00069 -0.00421
Cl15 0.00148 -0.00389 -0.00025
Cl16 -0.00182 0.00062 0.00170
Cl17 0.00582 0.00196 0.00233
Cl18 -0.01428 -0.00096 0.00123
Cl19 -0.00916 0.00077 0.00204
Cl20 0.00023 -0.00071 -0.00041
Cl21 0.00161 -0.00126 0.00055
Cl22 0.00181 0.00187 0.00278
Cl23 -0.00025 0.00007 0.00042
Cl24 0.00254 -0.00089 -0.00016
Cl25 -0.00025 -0.00099 0.00618
Cl26 0.00089 -0.00013 -0.00040
Cl27 0.00116 -0.00045 -0.00094
Cl28 -0.00089 0.00136 0.00054
Cl29 -0.01369 0.00404 -0.00037
Cl30 0.00375 -0.00067 -0.00023
Cl31 0.00023 0.00004 0.00059
Cl32 0.00068 -0.00081 -0.00042
Cl33 0.00033 -0.00055 -0.00011
Cl34 -0.00075 0.00046 0.00051
Cl35 -0.00119 -0.00044 0.00049
Cl36 0.00243 -0.00024 -0.00200
Cl37 0.00055 0.00897 -0.00477
Cl38 -0.00712 0.00096 -0.00061
Cl39 0.00271 0.00252 0.00162
Cl40 0.00124 0.00066 -0.00059
Cl41 0.00056 0.00126 0.00001
Cl42 -0.00039 -0.00021 -0.00041
Bi1 -0.00717 -0.03426 0.01099
Bi2 0.00020 0.00069 -0.00194
Bi3 0.00021 0.00250 0.00046
Bi4 -0.00159 0.00100 -0.00314

Al3 moved by 0.00367 0.01454 -0.00002
Al1 -0.00097 0.00002 0.00006
Al2 0.00185 0.00259 -0.00130
Al3 -0.04049 -0.13892 0.00339
Al4 0.00012 0.00256 0.00165
Al5 0.00015 0.00104 0.00084
Al6 0.00058 0.00085 0.00352
Al7 -0.00023 -0.01456 -0.02934
Al8 0.00021 0.00328 -0.00102
Al9 0.00927 -0.00005 0.00924
Al10 0.00434 0.00396 -0.00075
Cl1 -0.00067 -0.00023 0.00090
Cl2 0.00019 -0.00146 -0.00167
Cl3 0.00010 -0.00057 -0.00018
Cl4 -0.00099 0.00182 -0.00011
Cl5 -0.00181 0.00045 0.00043
Cl6 0.00103 -0.00087 -0.00061
Cl7 -0.00043 0.00010 0.00047
Cl8 0.00047 0.00042 -0.00152
Cl9 0.01045 0.00669 -0.00026
Cl10 0.00963 0.00719 -0.00170
Cl11 -0.00324 0.00053 0.00256
Cl12 0.00344 0.00148 0.00330
Cl13 -0.00047 0.00185 0.00095
Cl14 0.00066 -0.00305 0.00105
Cl15 0.00208 -0.00319 -0.00047
Cl16 -0.00245 0.00087 0.00144
Cl17 -0.00182 0.00015 -0.00040
Cl18 0.00098 0.01048 0.00974
Cl19 0.00112 0.02190 0.01153
Cl20 -0.00006 -0.00180 -0.00006
Cl21 0.00184 -0.00209 -0.00035
Cl22 -0.00306 -0.00012 -0.00139
Cl23 -0.00035 0.00091 0.00005
Cl24 0.00184 -0.00072 -0.00200
Cl25 -0.00116 0.00318 -0.00052
Cl26 0.00012 -0.00287 -0.00010
Cl27 0.00028 -0.00156 -0.00006
Cl28 0.00003 0.00109 0.00222
Cl29 -0.01575 0.04268 -0.00590
Cl30 -0.00757 -0.00170 -0.00368
Cl31 -0.00032 0.00034 -0.00079
Cl32 0.00048 -0.00083 -0.00030
Cl33 -0.00112 -0.00462 0.00378
Cl34 -0.00124 -0.00016 0.00006
Cl35 -0.00050 0.00058 0.00010
Cl36 0.00297 -0.00076 -0.00045
Cl37 -0.00054 -0.00265 0.00168
Cl38 0.00145 0.05333 0.00385
Cl39 -0.00217 -0.00201 0.00001
Cl40 0.00022 0.00033 0.00090
Cl41 -0.00014 -0.00081 0.00008
Cl42 -0.00139 -0.00094 -0.00208
Bi1 0.03535 0.01428 -0.00415
Bi2 0.00021 -0.00030 -0.00284
Bi3 -0.00178 0.00264 -0.00188
Bi4 -0.00072 -0.00077 0.00209

Al3 moved by -0.00367 -0.01454 0.00002
Al1 -0.00061 0.00219 -0.00174
Al2 -0.00275 -0.00138 0.00110
Al3 0.03864 0.14039 -0.00003
Al4 0.00064 -0.00359 -0.00130
Al5 -0.00024 -0.00209 0.00069
Al6 -0.00144 -0.00242 -0.00292
Al7 -0.00175 0.01605 0.02867
Al8 -0.00142 -0.00315 0.00329
Al9 -0.01140 0.00236 -0.00865
Al10 -0.00347 -0.00380 -0.00053
Cl1 -0.00013 0.00114 -0.00099
Cl2 0.00199 -0.00269 0.00123
Cl3 -0.00032 -0.00192 -0.00006
Cl4 -0.00056 -0.00100 0.00243
Cl5 -0.00142 0.00226 -0.00076
Cl6 0.00148 -0.00007 -0.00011
Cl7 -0.00013 0.00096 0.00063
Cl8 0.00052 -0.00125 0.00046
Cl9 -0.00900 -0.01005 -0.00026
Cl10 -0.01124 -0.00676 0.00165
Cl11 0.00219 0.00115 -0.00178
Cl12 -0.00080 -0.00263 -0.00430
Cl13 -0.00090 0.00234 -0.00010
Cl14 0.00117 0.00040 -0.00529
Cl15 0.00209 -0.00406 -0.00029
Cl16 -0.00201 0.00049 0.00150
Cl17 0.00130 -0.00057 0.00034
Cl18 0.00116 -0.01330 -0.01263
Cl19 -0.00239 -0.02131 -0.00986
Cl20 0.00072 0.00021 -0.00066
Cl21 0.00045 0.00105 0.00029
Cl22 0.00174 0.00179 0.00265
Cl23 -0.00064 -0.00062 0.00072
Cl24 0.00204 -0.00104 -0.00125
Cl25 0.00086 -0.00209 0.00186
Cl26 0.00060 0.00181 -0.00037
Cl27 0.00101 0.00041 -0.00078
Cl28 -0.00009 0.00146 0.00009
Cl29 0.01574 -0.04630 0.00749
Cl30 0.00990 0.00024 0.00264
Cl31 -0.00013 0.00037 0.00118
Cl32 0.00061 -0.00079 -0.00065
Cl33 0.00319 0.00275 -0.00435
Cl34 -0.00066 0.00107 0.00095
Cl35 -0.00088 -0.00028 0.00019
Cl36 0.00281 -0.00004 -0.00231
Cl37 0.00030 0.00437 -0.00191
Cl38 -0.00049 -0.05029 -0.00639
Cl39 0.00334 -0.00055 -0.00006
Cl40 -0.00072 0.00077 0.00019
Cl41 -0.00084 0.00303 -0.00002
Cl42 0.00103 0.00059 0.00089
Bi1 -0.03637 -0.01287 0.00587
Bi2 0.00005 0.00296 0.00129
Bi3 -0.00047 0.00175 0.00178
Bi4 -0.00229 0.00256 0.00029

Al3 moved by 0.00012 0.00059 0.01499
Al1 -0.00054 0.00185 -0.00025
Al2 0.00160 0.00071 -0.00138
Al3 -0.00624 -0.00336 -0.15642
Al4 0.00057 0.00059 -0.00339
Al5 -0.00170 -0.00024 0.00338
Al6 -0.00114 -0.00173 -0.00176
Al7 -0.00099 -0.03037 0.01563
Al8 0.00002 0.00138 0.00134
Al9 0.03304 0.00135 0.00084
Al10 -0.00078 -0.00331 0.00018
Cl1 -0.00043 0.00150 -0.00213
Cl2 -0.00221 -0.00114 -0.00641
Cl3 -0.00100 -0.00147 -0.00029
Cl4 -0.00251 0.00190 -0.00534
Cl5 -0.00079 -0.00018 -0.00028
Cl6 0.00079 -0.00068 -0.00104
Cl7 -0.00052 0.00012 0.00241
Cl8 0.00037 -0.00059 0.00039
Cl9 0.00130 -0.00235 0.01017
Cl10 -0.00361 0.00298 0.01552
Cl11 0.00246 0.00561 -0.00107
Cl12 -0.00315 0.00088 -0.00483
Cl13 -0.00086 0.00221 -0.00324
Cl14 0.00087 -0.00043 -0.00191
Cl15 0.00257 -0.00254 -0.00178
Cl16 -0.00295 0.00044 -0.00056
Cl17 -0.00067 0.00008 0.00094
Cl18 -0.01357 0.01351 0.05449
Cl19 -0.00258 0.02388 0.04539
Cl20 0.00030 -0.00116 -0.00194
Cl21 0.00119 -0.00052 0.00052
Cl22 -0.00061 0.00147 0.00232
Cl23 -0.00177 0.00026 -0.00009
Cl24 0.00236 -0.00121 -0.00492
Cl25 -0.00288 0.00341 -0.00342
Cl26 0.00003 -0.00127 0.00137
Cl27 0.00100 -0.00078 -0.00069
Cl28 -0.00036 0.00077 -0.00015
Cl29 0.00352 -0.00591 0.01161
Cl30 0.00277 -0.00011 0.00120
Cl31 -0.00013 0.00023 0.00033
Cl32 0.00039 -0.00004 -0.00276
Cl33 0.00137 0.00022 -0.00032
Cl34 -0.00032 0.00089 0.00101
Cl35 -0.00013 0.00149 -0.00050
Cl36 0.00267 -0.00089 -0.00263
Cl37 -0.00031 0.00077 0.00062
Cl38 0.00026 -0.00501 0.01369
Cl39 -0.00395 -0.00341 0.00055
Cl40 0.00059 0.00097 0.00053
Cl41 -0.00061 0.00109 0.00048
Cl42 0.00058 0.00063 0.00104
Bi1 -0.00766 -0.00151 -0.00357
Bi2 0.00521 0.00116 0.00949
Bi3 -0.00100 0.00055 0.00518
Bi4 0.00012 -0.00270 0.01249

Al3 moved by -0.00012 -0.00059 -0.01499
Al1 -0.00104 0.00035 -0.00141
Al2 -0.00249 0.00052 0.00117
Al3 0.00339 0.00335 0.16023
Al4 0.00019 -0.00160 0.00374
Al5 0.00159 -0.00079 -0.00187
Al6 0.00028 0.00014 0.00241
Al7 -0.00097 0.03236 -0.01621
Al8 -0.00122 -0.00122 0.00089
Al9 -0.03480 0.00102 -0.00026
Al10 0.00162 0.00348 -0.00142
Cl1 -0.00037 -0.00059 0.00204
Cl2 0.00437 -0.00301 0.00593
Cl3 0.00078 -0.00102 0.00005
Cl4 0.00096 -0.00109 0.00768
Cl5 -0.00243 0.00287 -0.00004
Cl6 0.00172 -0.00027 0.00033
Cl7 -0.00004 0.00094 -0.00131
Cl8 0.00061 -0.00024 -0.00147
Cl9 0.00050 -0.00108 -0.01068
Cl10 0.00163 -0.00244 -0.01557
Cl11 -0.00350 -0.00399 0.00182
Cl12 0.00579 -0.00208 0.00379
Cl13 -0.00051 0.00198 0.00409
Cl14 0.00096 -0.00222 -0.00229
Cl15 0.00161 -0.00469 0.00101
Cl16 -0.00151 0.00092 0.00350
Cl17 0.00014 -0.00052 -0.00100
Cl18 0.01585 -0.01448 -0.05200
Cl19 0.00155 -0.02485 -0.04948
Cl20 0.00036 -0.00041 0.00123
Cl21 0.00111 -0.00051 -0.00060
Cl22 -0.00072 0.00019 -0.00106
Cl23 0.00080 0.00003 0.00086
Cl24 0.00149 -0.00055 0.00168
Cl25 0.00255 -0.00228 0.00475
Cl26 0.00069 0.00020 -0.00183
Cl27 0.00030 -0.00038 -0.00015
Cl28 0.00030 0.00179 0.00247
Cl29 -0.00376 0.00760 -0.01142
Cl30 -0.00051 -0.00137 -0.00227
Cl31 -0.00032 0.00049 0.00005
Cl32 0.00069 -0.00158 0.00181
Cl33 0.00070 -0.00207 -0.00027
Cl34 -0.00159 0.00002 0.00000
Cl35 -0.00125 -0.00117 0.00079
Cl36 0.00311 0.00008 -0.00013
Cl37 0.00007 0.00094 -0.00082
Cl38 0.00098 0.00326 -0.01481
Cl39 0.00507 0.00081 -0.00058
Cl40 -0.00109 0.00012 0.00058
Cl41 -0.00038 0.00113 -0.00042
Cl42 -0.00093 -0.00098 -0.00225
Bi1 0.00700 0.00306 0.00518
Bi2 -0.00497 0.00150 -0.01105
Bi3 -0.00126 0.00382 -0.00529
Bi4 -0.00312 0.00447 -0.01010

Al4 moved by 0.01500 0.00004 0.00003
Al1 -0.00087 0.00513 -0.00208
Al2 -0.00515 0.00248 0.00071
Al3 -0.00087 0.00009 0.00191
Al4 -0.15203 -0.00754 -0.00268
Al5 -0.00015 0.00021 0.00247
Al6 0.00231 0.03394 -0.00770
Al7 0.00446 0.00304 -0.00049
Al8 0.00016 -0.00032 0.00205
Al9 -0.00156 0.00341 0.00033
Al10 0.00325 0.00895 0.03283
Cl1 0.00030 0.00051 0.00000
Cl2 0.00113 -0.00248 0.00012
Cl3 -0.00007 -0.00166 0.00007
Cl4 -0.00182 0.00003 0.00077
Cl5 -0.00195 0.00125 -0.00038
Cl6 0.00192 -0.00081 -0.00035
Cl7 0.00842 -0.00159 0.00001
Cl8 0.00111 -0.00082 -0.00046
Cl9 -0.00022 -0.00207 -0.00018
Cl10 -0.00040 0.00019 -0.00023
Cl11 -0.00248 -0.00299 -0.00143
Cl12 0.00029 -0.00051 0.00054
Cl13 -0.00065 0.00215 0.00034
Cl14 0.00085 -0.00092 -0.00307
Cl15 0.00240 -0.00299 -0.00056
Cl16 -0.00174 0.00022 0.00229
Cl17 0.00059 -0.00055 -0.00044
Cl18 0.00090 -0.00136 -0.00141
Cl19 -0.00111 -0.00028 0.00090
Cl20 -0.00015 0.00145 -0.00632
Cl21 0.01678 -0.00401 0.00062
Cl22 -0.00748 -0.00283 -0.00045
Cl23 -0.00115 -0.00039 0.00073
Cl24 0.00279 -0.00136 -0.00125
Cl25 -0.00003 0.00047 0.00056
Cl26 0.00919 -0.00179 -0.00233
Cl27 0.00064 -0.00056 -0.00049
Cl28 -0.00088 0.00069 -0.00059
Cl29 -0.00166 0.00144 0.00009
Cl30 -0.00124 -0.00448 -0.00329
Cl31 -0.00026 -0.00393 0.00352
Cl32 0.00064 -0.00113 -0.00058
Cl33 -0.00430 -0.00300 -0.00295
Cl34 0.01457 -0.00038 -0.00214
Cl35 -0.00017 0.00045 -0.00002
Cl36 0.00231 -0.00043 -0.00166
Cl37 -0.00046 0.00117 -0.00063
Cl38 0.00030 -0.00127 -0.00005
Cl39 0.00190 -0.00275 -0.00025
Cl40 0.00084 -0.00021 -0.00036
Cl41 0.05793 -0.01412 0.00253
Cl42 0.04903 -0.00389 -0.01546
Bi1 0.00655 0.00105 0.00332
Bi2 0.00024 0.00172 -0.00231
Bi3 -0.00023 0.00259 0.00480
Bi4 -0.00273 0.00080 0.00106

Al4 moved by -0.01500 -0.00004 -0.00003
Al1 -0.00071 -0.00290 0.00040
Al2 0.00425 -0.00116 -0.00105
Al3 -0.00125 0.00071 0.00152
Al4 0.15265 0.00616 0.00369
Al5 0.00004 -0.00125 -0.00095
Al6 -0.00323 -0.03520 0.00823
Al7 -0.00644 -0.00143 0.00001
Al8 -0.00137 0.00047 0.00024
Al9 -0.00051 -0.00105 0.00030
Al10 -0.00235 -0.00888 -0.03441
Cl1 -0.00112 0.00041 -0.00009
Cl2 0.00104 -0.00167 -0.00058
Cl3 -0.00014 -0.00083 -0.00032
Cl4 0.00027 0.00078 0.00157
Cl5 -0.00127 0.00146 0.00005
Cl6 0.00061 -0.00015 -0.00035
Cl7 -0.00901 0.00318 0.00097
Cl8 -0.00011 -0.00001 -0.00061
Cl9 0.00145 -0.00130 -0.00035
Cl10 -0.00104 0.00034 0.00015
Cl11 0.00145 0.00469 0.00221
Cl12 0.00233 -0.00064 -0.00157
Cl13 -0.00072 0.00203 0.00051
Cl14 0.00098 -0.00173 -0.00116
Cl15 0.00178 -0.00425 -0.00019
Cl16 -0.00272 0.00114 0.00065
Cl17 -0.00114 0.00010 0.00039
Cl18 0.00123 -0.00132 -0.00149
Cl19 -0.00017 0.00068 0.00051
Cl20 0.00080 -0.00305 0.00567
Cl21 -0.01442 0.00242 -0.00056
Cl22 0.00614 0.00449 0.00171
Cl23 0.00017 0.00067 0.00004
Cl24 0.00108 -0.00041 -0.00200
Cl25 -0.00028 0.00064 0.00078
Cl26 -0.00844 0.00057 0.00132
Cl27 0.00066 -0.00059 -0.00035
Cl28 0.00082 0.00187 0.00291
Cl29 0.00147 -0.00005 0.00026
Cl30 0.00354 0.00298 0.00222
Cl31 -0.00019 0.00460 -0.00312
Cl32 0.00045 -0.00050 -0.00037
Cl33 0.00637 0.00116 0.00239
Cl34 -0.01651 0.00145 0.00369
Cl35 -0.00122 -0.00014 0.00031
Cl36 0.00347 -0.00037 -0.00110
Cl37 0.00023 0.00057 0.00039
Cl38 0.00093 -0.00029 -0.00113
Cl39 -0.00076 0.00016 0.00020
Cl40 -0.00132 0.00130 0.00146
Cl41 -0.05289 0.01641 -0.00269
Cl42 -0.05527 0.00360 0.01422
Bi1 -0.00730 0.00043 -0.00163
Bi2 -0.00001 0.00095 0.00074
Bi3 -0.00202 0.00177 -0.00493
Bi4 -0.00028 0.00098 0.00132

Al4 moved by 0.00367 0.01454 -0.00002
Al1 0.00096 0.00528 -0.00447
Al2 0.00079 -0.01417 -0.03035
Al3 -0.00185 0.00362 0.00270
Al4 -0.04354 -0.15184 0.00424
Al5 0.00059 -0.00175 -0.00144
Al6 0.03350 0.00844 -0.00278
Al7 0.00134 0.00253 -0.00105
Al8 -0.00067 -0.00125 0.00163
Al9 0.00278 0.00502 -0.00007
Al10 0.01080 -0.00170 0.00835
Cl1 -0.00150 0.00123 -0.00152
Cl2 0.00074 -0.00296 0.00088
Cl3 -0.00056 -0.00243 0.00049
Cl4 -0.00107 -0.00003 0.00062
Cl5 -0.00105 0.00199 0.00006
Cl6 0.00076 0.00098 -0.00136
Cl7 -0.00089 0.05427 0.00572
Cl8 -0.00238 -0.00449 0.00183
Cl9 0.00154 -0.00326 0.00001
Cl10 -0.00193 -0.00042 -0.00133
Cl11 -0.00331 0.00015 0.00031
Cl12 0.00197 -0.00086 -0.00039
Cl13 -0.00066 0.00186 0.00092
Cl14 0.00091 -0.00103 -0.00304
Cl15 0.00244 -0.00331 -0.00048
Cl16 -0.00208 0.00027 0.00244
Cl17 -0.00250 -0.00385 0.00391
Cl18 0.00089 -0.00193 -0.00175
Cl19 -0.00090 -0.00179 0.00093
Cl20 -0.00064 0.00209 -0.00143
Cl21 -0.00993 0.05329 -0.01128
Cl22 -0.00252 0.00085 0.00012
Cl23 -0.00146 -0.00104 0.00110
Cl24 0.00224 -0.00136 0.00059
Cl25 -0.00061 -0.00040 0.00164
Cl26 0.00180 0.02130 0.01094
Cl27 0.00075 0.00042 -0.00033
Cl28 -0.00019 0.00147 0.00102
Cl29 -0.00022 -0.00102 0.00048
Cl30 -0.00407 -0.00244 -0.00406
Cl31 -0.00303 -0.00128 0.00451
Cl32 0.00059 -0.00120 -0.00052
Cl33 -0.00045 -0.00050 -0.00080
Cl34 -0.00121 0.01222 0.01204
Cl35 -0.00063 0.00042 0.00012
Cl36 0.00262 -0.00024 -0.00133
Cl37 -0.00017 0.00139 -0.00063
Cl38 0.00050 -0.00113 -0.00060
Cl39 -0.00206 -0.00143 0.00219
Cl40 0.00146 0.00222 0.00468
Cl41 0.00923 0.01225 -0.00082
Cl42 0.01145 0.00802 -0.00207
Bi1 0.00373 0.00220 0.00194
Bi2 0.00049 0.00326 -0.00103
Bi3 -0.00033 0.00052 0.00042
Bi4 -0.00250 0.00154 -0.00187

Al4 moved by -0.00367 -0.01454 0.00002
Al1 -0.00252 -0.00306 0.00277
Al2 -0.00169 0.01555 0.03036
Al3 -0.00028 -0.00279 0.00071
Al4 0.04346 0.15028 -0.00370
Al5 -0.00069 0.00071 0.00298
Al6 -0.03402 -0.01002 0.00336
Al7 -0.00331 -0.00087 0.00059
Al8 -0.00054 0.00140 0.00064
Al9 -0.00488 -0.00266 0.00073
Al10 -0.00989 0.00191 -0.00956
Cl1 0.00068 -0.00031 0.00141
Cl2 0.00142 -0.00119 -0.00135
Cl3 0.00034 -0.00007 -0.00074
Cl4 -0.00048 0.00084 0.00172
Cl5 -0.00217 0.00071 -0.00039
Cl6 0.00176 -0.00194 0.00064
Cl7 0.00074 -0.05812 -0.00327
Cl8 0.00337 0.00367 -0.00289
Cl9 -0.00031 -0.00010 -0.00054
Cl10 0.00050 0.00094 0.00125
Cl11 0.00228 0.00149 0.00044
Cl12 0.00064 -0.00031 -0.00065
Cl13 -0.00071 0.00233 -0.00007
Cl14 0.00092 -0.00162 -0.00119
Cl15 0.00174 -0.00392 -0.00028
Cl16 -0.00238 0.00109 0.00050
Cl17 0.00196 0.00341 -0.00398
Cl18 0.00125 -0.00074 -0.00114
Cl19 -0.00039 0.00218 0.00049
Cl20 0.00131 -0.00365 0.00070
Cl21 0.01229 -0.04906 0.00983
Cl22 0.00119 0.00084 0.00115
Cl23 0.00046 0.00132 -0.00033
Cl24 0.00163 -0.00041 -0.00382
Cl25 0.00031 0.00152 -0.00031
Cl26 -0.00110 -0.02257 -0.01169
Cl27 0.00055 -0.00158 -0.00051
Cl28 0.00013 0.00109 0.00129
Cl29 0.00004 0.00243 -0.00014
Cl30 0.00631 0.00098 0.00299
Cl31 0.00255 0.00201 -0.00410
Cl32 0.00049 -0.00042 -0.00043
Cl33 0.00250 -0.00138 0.00022
Cl34 -0.00068 -0.01117 -0.01100
Cl35 -0.00075 -0.00010 0.00017
Cl36 0.00315 -0.00056 -0.00143
Cl37 -0.00006 0.00037 0.00040
Cl38 0.00073 -0.00046 -0.00057
Cl39 0.00325 -0.00117 -0.00226
Cl40 -0.00198 -0.00115 -0.00362
Cl41 -0.01031 -0.01006 0.00087
Cl42 -0.01164 -0.00827 0.00083
Bi1 -0.00448 -0.00078 -0.00028
Bi2 -0.00024 -0.00059 -0.00051
Bi3 -0.00193 0.00384 -0.00051
Bi4 -0.00052 0.00023 0.00425

Al4 moved by 0.00012 0.00059 0.01499
Al1 -0.00037 0.00073 -0.00026
Al2 -0.00028 -0.03181 0.01515
Al3 -0.00063 0.00193 -0.00188
Al4 -0.00362 -0.00177 -0.16303
Al5 0.00378 -0.00150 0.00876
Al6 -0.00725 -0.00228 -0.00496
Al7 0.00126 0.00106 -0.00175
Al8 0.00122 0.00070 0.00282
Al9 -0.00220 -0.00265 0.00157
Al10 0.03451 0.00019 -0.00092
Cl1 -0.00405 0.00207 -0.00598
Cl2 0.00127 -0.00104 -0.00261
Cl3 0.00049 -0.00238 -0.00020
Cl4 -0.00104 0.00014 0.00068
Cl5 -0.00215 0.00146 -0.00110
Cl6 -0.00090 0.00131 -0.00611
Cl7 -0.00028 -0.00339 0.01508
Cl8 0.00090 0.00043 0.00026
Cl9 0.00026 -0.00174 0.00015
Cl10 0.00000 0.00098 0.00148
Cl11 -0.00513 -0.00154 0.00112
Cl12 0.00204 -0.00088 -0.00118
Cl13 -0.00137 0.00307 -0.00241
Cl14 0.00072 -0.00158 -0.00204
Cl15 0.00264 -0.00228 -0.00100
Cl16 -0.00254 0.00041 0.00017
Cl17 0.00005 0.00103 0.00001
Cl18 0.00162 -0.00094 -0.00111
Cl19 -0.00099 -0.00062 0.00246
Cl20 -0.00277 0.00195 -0.00363
Cl21 0.00414 -0.00977 0.01113
Cl22 -0.00046 0.00127 0.00191
Cl23 -0.00010 0.00050 0.00010
Cl24 0.00147 -0.00104 -0.00299
Cl25 0.00011 0.00050 -0.00104
Cl26 -0.00112 0.02505 0.05475
Cl27 -0.00121 -0.00061 -0.00123
Cl28 -0.00010 0.00033 -0.00167
Cl29 -0.00006 0.00019 0.00077
Cl30 0.00145 0.00012 0.00192
Cl31 -0.00003 0.00179 0.00066
Cl32 0.00014 -0.00081 -0.00358
Cl33 0.00065 -0.00073 0.00071
Cl34 -0.01515 0.01301 0.05243
Cl35 -0.00023 0.00144 -0.00070
Cl36 0.00202 -0.00084 -0.00318
Cl37 -0.00037 0.00072 0.00022
Cl38 0.00029 -0.00122 0.00139
Cl39 0.00397 0.00383 -0.00158
Cl40 -0.00401 0.00276 -0.00273
Cl41 -0.00071 0.00037 0.00955
Cl42 -0.00354 0.00265 0.01518
Bi1 -0.00084 -0.00029 -0.00096
Bi2 -0.00091 0.00179 0.00347
Bi3 0.00099 -0.00085 0.00929
Bi4 -0.00160 -0.00124 0.00665

Al4 moved by -0.00012 -0.00059 -0.01499
Al1 -0.00121 0.00147 -0.00140
Al2 -0.00062 0.03269 -0.01526
Al3 -0.00150 -0.00112 0.00529
Al4 0.00513 0.00152 0.16279
Al5 -0.00387 0.00045 -0.00722
Al6 0.00629 0.00059 0.00563
Al7 -0.00323 0.00058 0.00130
Al8 -0.00242 -0.00054 -0.00056
Al9 0.00012 0.00499 -0.00095
Al10 -0.03398 -0.00005 -0.00027
Cl1 0.00325 -0.00116 0.00590
Cl2 0.00089 -0.00311 0.00214
Cl3 -0.00071 -0.00010 -0.00005
Cl4 -0.00052 0.00067 0.00165
Cl5 -0.00108 0.00124 0.00077
Cl6 0.00340 -0.00227 0.00539
Cl7 -0.00030 0.00469 -0.01406
Cl8 0.00010 -0.00123 -0.00134
Cl9 0.00097 -0.00163 -0.00068
Cl10 -0.00144 -0.00045 -0.00155
Cl11 0.00415 0.00322 -0.00038
Cl12 0.00056 -0.00028 0.00013
Cl13 0.00000 0.00112 0.00325
Cl14 0.00111 -0.00107 -0.00217
Cl15 0.00154 -0.00497 0.00024
Cl16 -0.00191 0.00095 0.00276
Cl17 -0.00060 -0.00147 -0.00006
Cl18 0.00052 -0.00173 -0.00177
Cl19 -0.00030 0.00101 -0.00105
Cl20 0.00346 -0.00355 0.00291
Cl21 -0.00182 0.00846 -0.01102
Cl22 -0.00086 0.00042 -0.00064
Cl23 -0.00089 -0.00021 0.00066
Cl24 0.00240 -0.00073 -0.00026
Cl25 -0.00041 0.00060 0.00238
Cl26 0.00155 -0.02473 -0.04943
Cl27 0.00249 -0.00055 0.00038
Cl28 0.00005 0.00223 0.00398
Cl29 -0.00012 0.00121 -0.00042
Cl30 0.00084 -0.00158 -0.00294
Cl31 -0.00041 -0.00108 -0.00031
Cl32 0.00094 -0.00080 0.00262
Cl33 0.00141 -0.00113 -0.00130
Cl34 0.01309 -0.01382 -0.05686
Cl35 -0.00115 -0.00114 0.00099
Cl36 0.00376 0.00004 0.00042
Cl37 0.00013 0.00102 -0.00043
Cl38 0.00094 -0.00037 -0.00257
Cl39 -0.00278 -0.00637 0.00153
Cl40 0.00348 -0.00163 0.00382
Cl41 -0.00082 0.00186 -0.00948
Cl42 0.00375 -0.00302 -0.01642
Bi1 0.00007 0.00174 0.00259
Bi2 0.00118 0.00087 -0.00499
Bi3 -0.00326 0.00523 -0.00940
Bi4 -0.00141 0.00302 -0.00426

Al5 moved by 0.01500 0.00004 0.00003
Al1 -0.00095 0.00179 -0.00046
Al2 -0.00082 0.00950 0.03363
Al3 -0.00036 0.00043 0.00005
Al4 0.00028 0.00018 0.00397
Al5 -0.15994 -0.00500 -0.00701
Al6 -0.00157 -0.00126 0.00028
Al7 -0.00122 0.00112 0.00080
Al8 0.00499 0.03440 -0.00512
Al9 0.00463 0.00399 -0.00024
Al10 0.00082 -0.00015 -0.00016
Cl1 -0.00065 0.00118 -0.00017
Cl2 -0.00025 -0.00233 0.00022
Cl3 0.00054 -0.00166 -0.00023
Cl4 -0.00005 0.00039 0.00008
Cl5 0.05509 -0.01466 0.00358
Cl6 0.05857 -0.00715 -0.01285
Cl7 0.00066 0.00027 0.00058
Cl8 0.00061 -0.00059 -0.00041
Cl9 0.00037 -0.00325 0.00028
Cl10 -0.00207 -0.00014 -0.00014
Cl11 -0.00083 0.00070 0.00026
Cl12 0.00179 -0.00078 -0.00027
Cl13 0.00909 0.00321 0.00097
Cl14 0.00149 -0.00142 -0.00189
Cl15 0.00207 -0.00401 -0.00030
Cl16 -0.00169 0.00062 0.00122
Cl17 -0.00163 -0.00396 -0.00160
Cl18 -0.00019 -0.00144 -0.00030
Cl19 -0.00070 0.00021 0.00042
Cl20 0.00015 -0.00046 -0.00121
Cl21 0.00154 0.00015 -0.00070
Cl22 -0.00016 0.00085 0.00122
Cl23 -0.00048 -0.00068 0.00053
Cl24 0.00198 -0.00085 -0.00152
Cl25 -0.00063 0.00006 0.00091
Cl26 0.00074 0.00045 -0.00559
Cl27 0.01522 -0.00318 0.00027
Cl28 -0.00633 -0.00216 0.00042
Cl29 -0.00028 0.00089 0.00039
Cl30 0.00187 -0.00070 -0.00022
Cl31 -0.00012 0.00034 -0.00003
Cl32 0.01095 -0.00382 -0.00281
Cl33 0.00072 -0.00088 -0.00037
Cl34 -0.00111 0.00043 0.00012
Cl35 -0.00245 0.00080 0.00026
Cl36 0.00011 -0.00436 -0.00481
Cl37 -0.00075 -0.00365 0.00395
Cl38 0.00049 -0.00102 -0.00058
Cl39 -0.00478 -0.00381 -0.00264
Cl40 0.01624 -0.00056 -0.00399
Cl41 0.00023 0.00148 -0.00043
Cl42 -0.00079 -0.00029 -0.00141
Bi1 -0.00051 0.00535 -0.00124
Bi2 -0.00403 0.00200 0.00105
Bi3 0.00573 0.00273 0.00217
Bi4 -0.00164 0.00072 0.00108

Al5 moved by -0.01500 -0.00004 -0.00003
Al1 -0.00060 0.00042 -0.00123
Al2 -0.00001 -0.00833 -0.03416
Al3 -0.00179 0.00038 0.00335
Al4 0.00049 -0.00120 -0.00366
Al5 0.16005 0.00323 0.00913
Al6 0.00070 -0.00033 0.00033
Al7 -0.00077 0.00051 -0.00127
Al8 -0.00622 -0.03389 0.00733
Al9 -0.00672 -0.00166 0.00086
Al10 0.00004 0.00030 -0.00108
Cl1 -0.00015 -0.00027 0.00007
Cl2 0.00242 -0.00179 -0.00069
Cl3 -0.00077 -0.00083 -0.00002
Cl4 -0.00148 0.00043 0.00224
Cl5 -0.05232 0.01726 -0.00376
Cl6 -0.06229 0.00667 0.01168
Cl7 -0.00124 0.00080 0.00052
Cl8 0.00037 -0.00024 -0.00065
Cl9 0.00087 -0.00013 -0.00081
Cl10 0.00064 0.00067 0.00007
Cl11 -0.00020 0.00098 0.00049
Cl12 0.00085 -0.00038 -0.00074
Cl13 -0.01044 0.00160 -0.00019
Cl14 0.00035 -0.00123 -0.00234
Cl15 0.00211 -0.00324 -0.00046
Cl16 -0.00278 0.00075 0.00171
Cl17 0.00109 0.00355 0.00156
Cl18 0.00233 -0.00122 -0.00257
Cl19 -0.00058 0.00018 0.00100
Cl20 0.00051 -0.00112 0.00048
Cl21 0.00076 -0.00119 0.00064
Cl22 -0.00117 0.00082 0.00005
Cl23 -0.00052 0.00093 0.00025
Cl24 0.00189 -0.00092 -0.00173
Cl25 0.00033 0.00106 0.00042
Cl26 -0.00003 -0.00152 0.00519
Cl27 -0.01391 0.00152 -0.00102
Cl28 0.00627 0.00470 0.00188
Cl29 0.00010 0.00052 -0.00004
Cl30 0.00042 -0.00077 -0.00083
Cl31 -0.00034 0.00038 0.00041
Cl32 -0.00979 0.00206 0.00140
Cl33 0.00135 -0.00097 -0.00020
Cl34 -0.00080 0.00048 0.00090
Cl35 0.00107 -0.00050 0.00003
Cl36 0.00566 0.00351 0.00203
Cl37 0.00053 0.00535 -0.00413
Cl38 0.00074 -0.00057 -0.00058
Cl39 0.00596 0.00122 0.00260
Cl40 -0.01684 0.00177 0.00563
Cl41 -0.00122 0.00075 0.00049
Cl42 0.00044 -0.00005 0.00022
Bi1 -0.00026 -0.00387 0.00290
Bi2 0.00422 0.00074 -0.00271
Bi3 -0.00798 0.00167 -0.00225
Bi4 -0.00135 0.00104 0.00133

Al5 moved by 0.00367 0.01454 -0.00002
Al1 0.00029 0.00345 -0.00145
Al2 0.00633 -0.00164 0.00732
Al3 -0.00064 0.00191 0.00151
Al4 0.00106 -0.00175 0.00020
Al5 -0.04325 -0.14923 0.00416
Al6 -0.00116 -0.00143 -0.00131
Al7 -0.00369 0.00031 -0.00099
Al8 0.03382 0.00806 0.00040
Al9 0.00103 0.00254 -0.00103
Al10 0.00030 -0.00106 -0.00027
Cl1 -0.00040 0.00073 -0.00044
Cl2 0.00068 -0.00212 0.00009
Cl3 -0.00189 -0.00223 0.00073
Cl4 0.00139 0.00060 0.00123
Cl5 0.00716 0.01252 -0.00127
Cl6 0.01177 0.00656 -0.00120
Cl7 -0.00080 0.00129 -0.00013
Cl8 0.00040 -0.00120 0.00029
Cl9 0.00006 -0.00354 0.00029
Cl10 -0.00097 -0.00016 -0.00032
Cl11 -0.00038 0.00130 0.00041
Cl12 0.00365 0.00264 0.00638
Cl13 0.00563 0.05951 0.00982
Cl14 -0.00271 -0.00679 0.00028
Cl15 0.00378 -0.00632 -0.00013
Cl16 -0.00288 -0.00012 0.00098
Cl17 -0.00250 -0.00038 0.00000
Cl18 0.00162 -0.00156 -0.00120
Cl19 -0.00052 -0.00023 0.00113
Cl20 0.00033 -0.00050 -0.00125
Cl21 0.00121 -0.00026 0.00001
Cl22 -0.00025 0.00106 0.00180
Cl23 -0.00076 -0.00054 -0.00005
Cl24 0.00158 -0.00127 -0.00210
Cl25 -0.00025 -0.00130 0.00067
Cl26 -0.00048 0.00152 -0.00097
Cl27 -0.00862 0.04924 -0.00986
Cl28 -0.00163 0.00128 0.00068
Cl29 -0.00086 -0.00021 0.00051
Cl30 0.00106 -0.00054 0.00089
Cl31 -0.00024 0.00001 0.00030
Cl32 -0.00003 0.01747 0.00643
Cl33 0.00146 -0.00006 -0.00043
Cl34 -0.00117 0.00064 0.00033
Cl35 -0.00094 -0.00131 0.00036
Cl36 -0.00189 -0.00176 -0.00492
Cl37 -0.00335 -0.00121 0.00445
Cl38 0.00091 -0.00097 -0.00019
Cl39 -0.00051 -0.00093 -0.00028
Cl40 0.00047 0.00943 0.00891
Cl41 -0.00031 0.00202 -0.00011
Cl42 -0.00028 0.00011 -0.00044
Bi1 0.00198 0.00654 -0.00383
Bi2 -0.00467 -0.00932 -0.03030
Bi3 0.00265 0.00450 0.00114
Bi4 -0.00259 0.00468 0.00279

Al5 moved by -0.00367 -0.01454 0.00002
Al1 -0.00186 -0.00125 -0.00022
Al2 -0.00715 0.00295 -0.00746
Al3 -0.00149 -0.00110 0.00191
Al4 -0.00030 0.00073 0.00015
Al5 0.04221 0.14868 -0.00282
Al6 0.00029 -0.00017 0.00192
Al7 0.00174 0.00132 0.00054
Al8 -0.03466 -0.00790 0.00187
Al9 -0.00312 -0.00015 0.00167
Al10 0.00056 0.00121 -0.00098
Cl1 -0.00040 0.00019 0.00036
Cl2 0.00149 -0.00204 -0.00055
Cl3 0.00166 -0.00026 -0.00098
Cl4 -0.00295 0.00021 0.00110
Cl5 -0.01057 -0.00984 0.00093
Cl6 -0.00889 -0.00743 0.00048
Cl7 0.00023 -0.00023 0.00121
Cl8 0.00058 0.00037 -0.00136
Cl9 0.00116 0.00016 -0.00082
Cl10 -0.00047 0.00069 0.00024
Cl11 -0.00065 0.00037 0.00034
Cl12 -0.00104 -0.00383 -0.00746
Cl13 -0.00686 -0.06116 -0.00782
Cl14 0.00454 0.00414 -0.00449
Cl15 0.00039 -0.00090 -0.00063
Cl16 -0.00157 0.00148 0.00194
Cl17 0.00197 -0.00010 -0.00007
Cl18 0.00051 -0.00112 -0.00168
Cl19 -0.00077 0.00062 0.00028
Cl20 0.00033 -0.00108 0.00052
Cl21 0.00109 -0.00077 -0.00008
Cl22 -0.00108 0.00061 -0.00052
Cl23 -0.00023 0.00082 0.00083
Cl24 0.00230 -0.00050 -0.00115
Cl25 -0.00005 0.00241 0.00067
Cl26 0.00120 -0.00256 0.00050
Cl27 0.01016 -0.04523 0.00794
Cl28 0.00158 0.00129 0.00163
Cl29 0.00067 0.00161 -0.00016
Cl30 0.00122 -0.00093 -0.00194
Cl31 -0.00021 0.00071 0.00008
Cl32 0.00112 -0.01928 -0.00765
Cl33 0.00061 -0.00179 -0.00014
Cl34 -0.00073 0.00028 0.00069
Cl35 -0.00043 0.00161 -0.00007
Cl36 0.00763 0.00097 0.00213
Cl37 0.00308 0.00297 -0.00465
Cl38 0.00031 -0.00061 -0.00099
Cl39 0.00167 -0.00168 0.00023
Cl40 -0.00099 -0.00819 -0.00754
Cl41 -0.00067 0.00020 0.00017
Cl42 -0.00007 -0.00046 -0.00076
Bi1 -0.00272 -0.00508 0.00548
Bi2 0.00497 0.01209 0.02890
Bi3 -0.00490 -0.00014 -0.00125
Bi4 -0.00043 -0.00288 -0.00041

Al5 moved by 0.00012 0.00059 0.01499
Al1 -0.00437 -0.00144 0.00034
Al2 0.03368 0.00106 0.00300
Al3 -0.00279 0.00098 0.00433
Al4 0.00210 -0.00324 0.00824
Al5 -0.00897 -0.00114 -0.14578
Al6 -0.00091 -0.00339 0.00486
Al7 0.00168 0.00081 0.00577
Al8 -0.00605 0.00041 -0.00530
Al9 0.00135 0.00168 -0.00140
Al10 0.00062 0.00034 0.00201
Cl1 -0.00041 0.00024 -0.00023
Cl2 0.00075 -0.00321 0.00221
Cl3 0.00128 0.00191 -0.00121
Cl4 -0.00337 -0.00008 -0.00092
Cl5 0.00052 -0.00047 0.00949
Cl6 0.00088 0.00156 0.01448
Cl7 -0.00330 0.00155 -0.00514
Cl8 0.00087 0.00005 -0.00264
Cl9 0.00157 -0.00300 -0.00063
Cl10 -0.00118 -0.00006 -0.00079
Cl11 -0.00075 0.00080 -0.00050
Cl12 -0.00083 -0.00042 -0.00333
Cl13 -0.00013 -0.00226 0.01333
Cl14 0.00154 -0.00031 -0.00148
Cl15 0.00136 -0.00310 0.00000
Cl16 -0.00149 0.00117 0.00267
Cl17 -0.00490 -0.00290 0.00086
Cl18 0.00193 -0.00115 -0.00130
Cl19 -0.00074 0.00048 -0.00153
Cl20 0.00029 -0.00064 -0.00060
Cl21 0.00125 0.00025 -0.00115
Cl22 -0.00086 0.00078 -0.00068
Cl23 0.00291 0.00731 -0.00267
Cl24 0.00283 -0.00033 -0.00089
Cl25 -0.00062 -0.00045 0.00285
Cl26 -0.00220 0.00228 -0.00294
Cl27 0.00342 -0.00680 0.00932
Cl28 -0.00026 0.00159 0.00264
Cl29 0.00016 0.00059 -0.00007
Cl30 0.00108 -0.00068 -0.00146
Cl31 0.00046 0.00095 -0.00175
Cl32 -0.00661 0.02458 0.04104
Cl33 0.00022 -0.00106 -0.00093
Cl34 -0.00094 0.00031 -0.00199
Cl35 -0.00118 -0.00081 0.00064
Cl36 0.00250 0.00012 0.00113
Cl37 0.00018 0.00167 0.00089
Cl38 0.00039 -0.00102 -0.00307
Cl39 -0.00015 -0.00130 0.00095
Cl40 -0.01638 0.00946 0.05102
Cl41 -0.00034 0.00274 -0.00117
Cl42 -0.00087 -0.00039 -0.00287
Bi1 0.00002 0.00128 0.00147
Bi2 0.00628 -0.03137 0.01651
Bi3 -0.00025 0.00108 -0.00186
Bi4 -0.00128 0.00305 -0.00376

Al5 moved by -0.00012 -0.00059 -0.01499
Al1 0.00277 0.00364 -0.00204
Al2 -0.03493 0.00018 -0.00317
Al3 0.00067 -0.00018 -0.00090
Al4 -0.00135 0.00224 -0.00791
Al5 0.00947 0.00042 0.14755
Al6 0.00004 0.00181 -0.00423
Al7 -0.00365 0.00083 -0.00623
Al8 0.00474 -0.00036 0.00760
Al9 -0.00345 0.00070 0.00206
Al10 0.00023 -0.00018 -0.00328
Cl1 -0.00039 0.00067 0.00015
Cl2 0.00142 -0.00096 -0.00268
Cl3 -0.00151 -0.00438 0.00096
Cl4 0.00180 0.00089 0.00325
Cl5 -0.00429 0.00320 -0.00987
Cl6 0.00219 -0.00256 -0.01520
Cl7 0.00275 -0.00050 0.00625
Cl8 0.00011 -0.00087 0.00157
Cl9 -0.00035 -0.00035 0.00011
Cl10 -0.00026 0.00058 0.00071
Cl11 -0.00027 0.00087 0.00125
Cl12 0.00345 -0.00074 0.00232
Cl13 -0.00123 0.00692 -0.01257
Cl14 0.00031 -0.00232 -0.00277
Cl15 0.00283 -0.00414 -0.00076
Cl16 -0.00297 0.00020 0.00028
Cl17 0.00442 0.00247 -0.00095
Cl18 0.00019 -0.00152 -0.00160
Cl19 -0.00055 -0.00009 0.00294
Cl20 0.00037 -0.00094 -0.00011
Cl21 0.00106 -0.00129 0.00108
Cl22 -0.00048 0.00089 0.00193
Cl23 -0.00387 -0.00697 0.00342
Cl24 0.00105 -0.00144 -0.00235
Cl25 0.00032 0.00156 -0.00152
Cl26 0.00296 -0.00336 0.00248
Cl27 -0.00212 0.00528 -0.01002
Cl28 0.00022 0.00098 -0.00031
Cl29 -0.00035 0.00082 0.00042
Cl30 0.00121 -0.00079 0.00040
Cl31 -0.00090 -0.00023 0.00214
Cl32 0.00728 -0.02500 -0.03679
Cl33 0.00184 -0.00079 0.00036
Cl34 -0.00095 0.00060 0.00300
Cl35 -0.00020 0.00111 -0.00035
Cl36 0.00327 -0.00091 -0.00385
Cl37 -0.00040 0.00008 -0.00116
Cl38 0.00083 -0.00056 0.00190
Cl39 0.00132 -0.00130 -0.00101
Cl40 0.01597 -0.00966 -0.05553
Cl41 -0.00065 -0.00053 0.00124
Cl42 0.00052 0.00004 0.00168
Bi1 -0.00078 0.00016 0.00024
Bi2 -0.00597 0.03374 -0.01795
Bi3 -0.00201 0.00330 0.00172
Bi4 -0.00174 -0.00125 0.00612

Al6 moved by 0.01500 0.00004 0.00003
Al1 -0.00475 0.00119 -0.00108
Al2 -0.00092 0.00454 -0.00153
Al3 0.00316 0.00039 0.00096
Al4 0.00317 0.03345 -0.00794
Al5 -0.00118 -0.00099 0.00032
Al6 -0.14724 -0.00864 -0.00054
Al7 -0.00071 -0.00104 0.00040
Al8 -0.00063 -0.00266 0.00392
Al9 -0.00089 0.00147 -0.00106
Al10 0.00620 0.00062 0.00174
Cl1 -0.00102 0.00077 -0.00069
Cl2 0.00102 -0.00210 -0.00020
Cl3 0.00032 -0.00155 -0.00028
Cl4 -0.00097 0.00071 0.00112
Cl5 -0.00128 0.00187 -0.00060
Cl6 0.00180 -0.00079 0.00059
Cl7 0.00045 0.00017 0.00056
Cl8 0.00907 0.00131 -0.00049
Cl9 -0.00178 -0.00400 0.00027
Cl10 -0.00132 0.00017 0.00091
Cl11 -0.00176 0.00050 0.00014
Cl12 0.00138 -0.00061 -0.00094
Cl13 -0.00057 0.00192 0.00042
Cl14 0.00202 0.00059 -0.01026
Cl15 0.00167 -0.00340 -0.00043
Cl16 -0.00175 0.00052 0.00113
Cl17 0.00001 -0.00053 0.00020
Cl18 0.00011 -0.00142 -0.00138
Cl19 -0.00084 0.00045 0.00103
Cl20 -0.00071 -0.00042 -0.00147
Cl21 0.05398 -0.01581 0.00394
Cl22 0.04872 -0.00809 -0.01815
Cl23 0.00044 -0.00104 0.00066
Cl24 0.00296 -0.00118 -0.00278
Cl25 -0.00003 0.00034 -0.00011
Cl26 0.00039 -0.00471 0.00322
Cl27 0.00151 0.00005 -0.00072
Cl28 -0.00104 0.00127 0.00013
Cl29 -0.00322 0.00022 0.00042
Cl30 0.01470 -0.00153 -0.00445
Cl31 0.00772 0.00071 -0.00054
Cl32 0.00088 -0.00132 -0.00039
Cl33 -0.00014 -0.00001 -0.00081
Cl34 -0.00296 -0.00284 -0.00190
Cl35 -0.00086 0.00002 0.00017
Cl36 0.00248 0.00004 -0.00242
Cl37 0.00001 0.00142 -0.00250
Cl38 0.00015 -0.00104 -0.00028
Cl39 0.00019 -0.00185 0.00033
Cl40 0.00060 0.00031 0.00109
Cl41 0.01440 -0.00193 0.00073
Cl42 -0.00618 -0.00333 -0.00127
Bi1 0.00427 0.01133 0.03630
Bi2 -0.00003 0.00337 -0.00056
Bi3 0.00029 0.00178 0.00192
Bi4 -0.00130 0.00131 0.00316

Al6 moved by -0.01500 -0.00004 -0.00003
Al1 0.00316 0.00092 -0.00046
Al2 0.00002 -0.00333 0.00133
Al3 -0.00528 0.00043 0.00247
Al4 -0.00237 -0.03480 0.00837
Al5 0.00109 -0.00006 0.00121
Al6 0.14663 0.00771 0.00070
Al7 -0.00126 0.00267 -0.00087
Al8 -0.00058 0.00279 -0.00164
Al9 -0.00118 0.00089 0.00170
Al10 -0.00535 -0.00049 -0.00301
Cl1 0.00022 0.00014 0.00060
Cl2 0.00114 -0.00205 -0.00026
Cl3 -0.00053 -0.00092 0.00001
Cl4 -0.00058 0.00011 0.00122
Cl5 -0.00194 0.00084 0.00027
Cl6 0.00071 -0.00015 -0.00131
Cl7 -0.00102 0.00088 0.00054
Cl8 -0.00812 -0.00268 -0.00046
Cl9 0.00300 0.00062 -0.00080
Cl10 -0.00013 0.00035 -0.00100
Cl11 0.00073 0.00117 0.00061
Cl12 0.00125 -0.00056 -0.00011
Cl13 -0.00080 0.00227 0.00043
Cl14 -0.00017 -0.00323 0.00597
Cl15 0.00251 -0.00384 -0.00033
Cl16 -0.00272 0.00085 0.00178
Cl17 -0.00055 0.00009 -0.00026
Cl18 0.00202 -0.00126 -0.00152
Cl19 -0.00044 -0.00008 0.00039
Cl20 0.00138 -0.00115 0.00077
Cl21 -0.05771 0.01470 -0.00387
Cl22 -0.04433 0.00940 0.01940
Cl23 -0.00139 0.00133 0.00011
Cl24 0.00087 -0.00058 -0.00047
Cl25 -0.00027 0.00077 0.00145
Cl26 0.00032 0.00370 -0.00371
Cl27 -0.00021 -0.00121 -0.00013
Cl28 0.00098 0.00128 0.00218
Cl29 0.00306 0.00119 -0.00007
Cl30 -0.01230 -0.00010 0.00287
Cl31 -0.00820 0.00015 0.00141
Cl32 0.00021 -0.00030 -0.00057
Cl33 0.00220 -0.00182 0.00025
Cl34 0.00106 0.00379 0.00293
Cl35 -0.00053 0.00029 0.00012
Cl36 0.00330 -0.00084 -0.00036
Cl37 -0.00023 0.00033 0.00226
Cl38 0.00108 -0.00054 -0.00089
Cl39 0.00098 -0.00074 -0.00038
Cl40 -0.00112 0.00079 0.00001
Cl41 -0.01543 0.00475 -0.00080
Cl42 0.00583 0.00299 0.00008
Bi1 -0.00505 -0.00980 -0.03436
Bi2 0.00027 -0.00070 -0.00098
Bi3 -0.00255 0.00260 -0.00204
Bi4 -0.00169 0.00046 -0.00077

Al6 moved by 0.00367 0.01454 -0.00002
Al1 -0.00137 -0.01361 -0.03154
Al2 0.00132 0.00462 -0.00421
Al3 -0.00075 0.00219 0.00056
Al4 0.03439 0.00861 -0.00349
Al5 -0.00077 -0.00115 -0.00185
Al6 -0.04362 -0.15933 0.00827
Al7 -0.00237 0.00276 0.00130
Al8 -0.00016 -0.00137 0.00141
Al9 -0.00048 0.00349 0.00083
Al10 0.00438 0.00129 0.00023
Cl1 -0.00095 0.00062 -0.00144
Cl2 0.00105 -0.00253 0.00001
Cl3 -0.00252 -0.00488 0.00435
Cl4 -0.00136 -0.00003 0.00030
Cl5 -0.00143 0.00149 -0.00006
Cl6 0.00126 -0.00068 0.00077
Cl7 -0.00316 -0.00391 0.00340
Cl8 0.00289 0.06094 0.00285
Cl9 -0.00114 -0.00195 -0.00031
Cl10 -0.00012 -0.00033 -0.00035
Cl11 -0.00074 -0.00088 0.00051
Cl12 0.00084 -0.00150 -0.00223
Cl13 -0.00066 0.00149 0.00100
Cl14 0.00089 -0.00035 -0.00391
Cl15 0.00204 -0.00298 -0.00033
Cl16 -0.00248 0.00213 0.00037
Cl17 -0.00069 -0.00150 0.00061
Cl18 0.00125 -0.00178 -0.00179
Cl19 -0.00056 -0.00040 0.00069
Cl20 -0.00026 0.00017 -0.00135
Cl21 0.01106 0.01124 -0.00125
Cl22 0.00788 0.00851 -0.00158
Cl23 -0.00335 0.00026 0.00339
Cl24 0.00454 0.00050 0.00243
Cl25 -0.00022 0.00026 0.00126
Cl26 -0.00237 -0.00202 0.00400
Cl27 0.00095 0.00016 -0.00039
Cl28 -0.00025 0.00141 0.00103
Cl29 -0.00306 0.00045 0.00087
Cl30 -0.00107 0.01109 0.00956
Cl31 0.00204 0.02251 0.01028
Cl32 0.00070 -0.00175 0.00006
Cl33 0.00188 -0.00145 -0.00014
Cl34 -0.00642 -0.00067 -0.00217
Cl35 -0.00046 0.00087 0.00002
Cl36 0.00280 -0.00013 -0.00164
Cl37 -0.00027 0.00278 -0.00049
Cl38 0.00063 -0.00273 -0.00042
Cl39 -0.00030 -0.00260 0.00052
Cl40 -0.00014 0.00061 0.00243
Cl41 -0.01108 0.05461 -0.01028
Cl42 -0.00208 -0.00018 -0.00089
Bi1 0.01141 -0.00037 0.00980
Bi2 0.00460 0.00542 -0.00093
Bi3 -0.00092 0.00041 0.00115
Bi4 -0.00127 0.00016 -0.00116

Al6 moved by -0.00367 -0.01454 0.00002
Al1 -0.00023 0.01567 0.02963
Al2 -0.00224 -0.00339 0.00403
Al3 -0.00139 -0.00141 0.00287
Al4 -0.03399 -0.00963 0.00387
Al5 0.00068 0.00011 0.00338
Al6 0.04331 0.15823 -0.00777
Al7 0.00041 -0.00113 -0.00177
Al8 -0.00104 0.00154 0.00086
Al9 -0.00160 -0.00113 -0.00019
Al10 -0.00355 -0.00111 -0.00147
Cl1 0.00015 0.00028 0.00137
Cl2 0.00111 -0.00162 -0.00048
Cl3 0.00229 0.00238 -0.00458
Cl4 -0.00019 0.00085 0.00204
Cl5 -0.00180 0.00120 -0.00026
Cl6 0.00125 -0.00027 -0.00148
Cl7 0.00260 0.00497 -0.00231
Cl8 -0.00192 -0.05652 -0.00532
Cl9 0.00236 -0.00140 -0.00023
Cl10 -0.00131 0.00086 0.00026
Cl11 -0.00028 0.00255 0.00024
Cl12 0.00177 0.00035 0.00119
Cl13 -0.00071 0.00270 -0.00015
Cl14 0.00094 -0.00231 -0.00028
Cl15 0.00214 -0.00425 -0.00043
Cl16 -0.00198 -0.00076 0.00257
Cl17 0.00015 0.00106 -0.00068
Cl18 0.00089 -0.00090 -0.00110
Cl19 -0.00073 0.00080 0.00072
Cl20 0.00092 -0.00176 0.00063
Cl21 -0.00866 -0.01226 0.00120
Cl22 -0.00952 -0.00688 0.00290
Cl23 0.00234 0.00004 -0.00259
Cl24 -0.00064 -0.00225 -0.00563
Cl25 -0.00008 0.00086 0.00009
Cl26 0.00312 0.00095 -0.00448
Cl27 0.00034 -0.00133 -0.00045
Cl28 0.00019 0.00114 0.00128
Cl29 0.00290 0.00098 -0.00053
Cl30 0.00338 -0.01268 -0.01066
Cl31 -0.00247 -0.02162 -0.00964
Cl32 0.00038 0.00013 -0.00100
Cl33 0.00018 -0.00041 -0.00043
Cl34 0.00457 0.00157 0.00319
Cl35 -0.00092 -0.00056 0.00027
Cl36 0.00298 -0.00067 -0.00112
Cl37 0.00004 -0.00104 0.00027
Cl38 0.00059 0.00115 -0.00076
Cl39 0.00147 0.00001 -0.00057
Cl40 -0.00037 0.00048 -0.00135
Cl41 0.01006 -0.05796 0.01174
Cl42 0.00174 -0.00019 -0.00032
Bi1 -0.01223 0.00174 -0.00818
Bi2 -0.00434 -0.00275 -0.00063
Bi3 -0.00135 0.00398 -0.00125
Bi4 -0.00173 0.00161 0.00353

Al6 moved by 0.00012 0.00059 0.01499
Al1 -0.00197 -0.03061 0.01401
Al2 -0.00016 0.00050 0.00073
Al3 -0.00066 0.00370 -0.00056
Al4 -0.00614 -0.00132 -0.00518
Al5 -0.00010 -0.00220 0.00526
Al6 -0.00241 0.00033 -0.14993
Al7 -0.00058 0.00211 -0.00360
Al8 0.00049 -0.00130 0.00848
Al9 -0.00215 0.00204 0.00323
Al10 0.00033 -0.00083 -0.00208
Cl1 -0.00033 0.00046 -0.00005
Cl2 0.00113 -0.00134 -0.00240
Cl3 0.00052 -0.00023 -0.00015
Cl4 -0.00052 0.00053 0.00194
Cl5 -0.00152 0.00181 -0.00133
Cl6 0.00097 -0.00071 -0.00186
Cl7 0.00006 0.00121 0.00120
Cl8 0.00066 -0.00470 0.01337
Cl9 -0.00064 -0.00322 0.00037
Cl10 -0.00023 -0.00022 -0.00028
Cl11 -0.00075 0.00060 0.00080
Cl12 0.00195 -0.00029 0.00066
Cl13 -0.00080 0.00233 -0.00114
Cl14 0.00043 -0.00038 -0.00452
Cl15 0.00128 -0.00384 -0.00081
Cl16 -0.00427 0.00288 -0.00410
Cl17 0.00027 -0.00151 -0.00016
Cl18 0.00082 -0.00184 -0.00220
Cl19 -0.00074 -0.00036 0.00283
Cl20 0.00033 -0.00089 0.00021
Cl21 0.00117 -0.00222 0.00803
Cl22 -0.00313 0.00289 0.01425
Cl23 0.00377 0.00472 -0.00154
Cl24 -0.00260 0.00172 -0.00622
Cl25 0.00019 0.00020 -0.00379
Cl26 0.00048 0.00069 0.00024
Cl27 0.00065 0.00060 -0.00153
Cl28 -0.00054 0.00106 -0.00085
Cl29 -0.00813 -0.00245 0.00226
Cl30 -0.01861 0.01109 0.05113
Cl31 0.00053 0.02301 0.04295
Cl32 0.00037 0.00038 -0.00288
Cl33 0.00131 -0.00094 0.00019
Cl34 -0.00091 0.00129 0.00266
Cl35 -0.00153 0.00046 -0.00041
Cl36 0.00313 -0.00045 -0.00409
Cl37 -0.00059 0.00289 -0.00296
Cl38 0.00047 -0.00139 0.00104
Cl39 0.00099 -0.00129 -0.00050
Cl40 -0.00034 0.00056 -0.00027
Cl41 0.00237 -0.00850 0.01086
Cl42 -0.00015 0.00009 0.00089
Bi1 0.03553 0.00353 0.00252
Bi2 -0.00139 -0.00275 0.00136
Bi3 -0.00111 0.00312 0.00194
Bi4 0.00279 -0.00101 0.01199

Al6 moved by -0.00012 -0.00059 -0.01499
Al1 0.00042 0.03318 -0.01579
Al2 -0.00074 0.00074 -0.00096
Al3 -0.00148 -0.00288 0.00396
Al4 0.00699 0.00041 0.00546
Al5 0.00000 0.00115 -0.00374
Al6 0.00129 -0.00287 0.15077
Al7 -0.00139 -0.00048 0.00315
Al8 -0.00169 0.00145 -0.00621
Al9 0.00006 0.00034 -0.00260
Al10 0.00053 0.00099 0.00085
Cl1 -0.00048 0.00046 -0.00005
Cl2 0.00104 -0.00281 0.00193
Cl3 -0.00074 -0.00226 -0.00012
Cl4 -0.00103 0.00028 0.00038
Cl5 -0.00170 0.00089 0.00101
Cl6 0.00154 -0.00024 0.00115
Cl7 -0.00064 -0.00017 -0.00008
Cl8 0.00033 0.00361 -0.01435
Cl9 0.00187 -0.00015 -0.00089
Cl10 -0.00120 0.00074 0.00020
Cl11 -0.00028 0.00108 -0.00005
Cl12 0.00067 -0.00087 -0.00172
Cl13 -0.00057 0.00186 0.00199
Cl14 0.00141 -0.00228 0.00032
Cl15 0.00290 -0.00340 0.00005
Cl16 -0.00018 -0.00152 0.00705
Cl17 -0.00081 0.00106 0.00009
Cl18 0.00132 -0.00084 -0.00069
Cl19 -0.00055 0.00075 -0.00141
Cl20 0.00032 -0.00069 -0.00095
Cl21 0.00169 0.00117 -0.00811
Cl22 0.00127 -0.00116 -0.01290
Cl23 -0.00478 -0.00449 0.00231
Cl24 0.00649 -0.00353 0.00298
Cl25 -0.00049 0.00090 0.00512
Cl26 0.00023 -0.00175 -0.00067
Cl27 0.00064 -0.00175 0.00068
Cl28 0.00048 0.00149 0.00316
Cl29 0.00789 0.00384 -0.00190
Cl30 0.02073 -0.01082 -0.04684
Cl31 -0.00086 -0.02354 -0.04794
Cl32 0.00072 -0.00200 0.00192
Cl33 0.00075 -0.00091 -0.00076
Cl34 -0.00099 -0.00039 -0.00167
Cl35 0.00016 -0.00015 0.00071
Cl36 0.00264 -0.00035 0.00133
Cl37 0.00035 -0.00113 0.00273
Cl38 0.00076 -0.00020 -0.00221
Cl39 0.00018 -0.00130 0.00046
Cl40 -0.00017 0.00054 0.00137
Cl41 -0.00337 0.01103 -0.01100
Cl42 -0.00021 -0.00046 -0.00210
Bi1 -0.03602 -0.00205 -0.00090
Bi2 0.00164 0.00543 -0.00289
Bi3 -0.00115 0.00125 -0.00202
Bi4 -0.00582 0.00280 -0.00962

Al7 moved by 0.01500 0.00004 0.00003
Al1 0.00341 0.00166 -0.00176
Al2 0.00034 0.00035 0.00180
Al3 -0.00504 0.00214 0.00154
Al4 0.00583 0.00054 0.00233
Al5 -0.00026 -0.00325 0.00354
Al6 -0.00015 -0.00229 0.00077
Al7 -0.14139 -0.00642 -0.00106
Al8 -0.00155 -0.00040 0.00082
Al9 -0.00104 0.00186 0.00195
Al10 0.00307 0.03384 -0.00912
Cl1 0.00050 -0.00374 0.00428
Cl2 0.00110 -0.00234 -0.00031
Cl3 -0.00269 -0.00255 -0.00106
Cl4 0.01358 -0.00084 -0.00334
Cl5 -0.00090 0.00194 -0.00042
Cl6 0.00048 -0.00028 -0.00110
Cl7 -0.00059 0.00055 -0.00051
Cl8 0.00037 -0.00028 -0.00009
Cl9 0.00140 -0.00284 -0.00010
Cl10 0.00052 -0.00050 -0.00098
Cl11 0.05389 -0.01383 0.00700
Cl12 0.04489 -0.00851 -0.01710
Cl13 -0.00227 0.00367 -0.00704
Cl14 0.00104 -0.00149 -0.00220
Cl15 0.00219 -0.00541 -0.00007
Cl16 -0.00304 0.00058 0.00136
Cl17 -0.00087 -0.00021 -0.00031
Cl18 0.00186 -0.00173 -0.00137
Cl19 0.00810 0.00086 0.00068
Cl20 0.00118 -0.00093 -0.00003
Cl21 -0.00001 -0.00089 -0.00018
Cl22 -0.00063 0.00074 0.00017
Cl23 -0.00256 -0.00197 0.00062
Cl24 0.00119 -0.00099 -0.00041
Cl25 -0.00019 0.00060 0.00060
Cl26 -0.00018 -0.00040 -0.00094
Cl27 0.00090 -0.00007 -0.00077
Cl28 0.00051 0.00137 0.00174
Cl29 0.00035 0.00043 0.00002
Cl30 0.00110 -0.00054 -0.00055
Cl31 -0.00069 0.00014 0.00047
Cl32 0.00024 -0.00044 -0.00272
Cl33 0.01576 -0.00433 0.00094
Cl34 -0.00672 -0.00290 -0.00003
Cl35 -0.00088 -0.00014 0.00034
Cl36 0.00356 -0.00025 -0.00099
Cl37 0.00003 0.00050 -0.00005
Cl38 0.00867 -0.00249 -0.00399
Cl39 0.00051 -0.00115 -0.00016
Cl40 -0.00085 0.00099 -0.00063
Cl41 -0.00167 0.00181 -0.00047
Cl42 -0.00206 -0.00368 -0.00305
Bi1 -0.00060 0.00262 0.00131
Bi2 0.00394 0.01241 0.03296
Bi3 -0.00247 0.00696 -0.00228
Bi4 -0.00120 0.00155 -0.00008

Al7 moved by -0.01500 -0.00004 -0.00003
Al1 -0.00500 0.00054 0.00006
Al2 -0.00125 0.00089 -0.00198
Al3 0.00291 -0.00125 0.00174
Al4 -0.00507 -0.00153 -0.00198
Al5 0.00018 0.00224 -0.00203
Al6 -0.00071 0.00070 -0.00015
Al7 0.13930 0.00745 0.00106
Al8 0.00035 0.00055 0.00144
Al9 -0.00106 0.00050 -0.00131
Al10 -0.00226 -0.03335 0.00779
Cl1 -0.00129 0.00460 -0.00433
Cl2 0.00107 -0.00181 -0.00016
Cl3 0.00243 0.00006 0.00081
Cl4 -0.01528 0.00180 0.00620
Cl5 -0.00233 0.00076 0.00009
Cl6 0.00204 -0.00067 0.00038
Cl7 0.00003 0.00049 0.00160
Cl8 0.00061 -0.00054 -0.00098
Cl9 -0.00021 -0.00053 -0.00043
Cl10 -0.00193 0.00102 0.00090
Cl11 -0.04915 0.01565 -0.00605
Cl12 -0.04786 0.00759 0.01570
Cl13 0.00091 0.00051 0.00795
Cl14 0.00079 -0.00116 -0.00202
Cl15 0.00199 -0.00185 -0.00069
Cl16 -0.00141 0.00079 0.00158
Cl17 0.00034 -0.00023 0.00024
Cl18 0.00029 -0.00096 -0.00150
Cl19 -0.00938 0.00006 0.00061
Cl20 -0.00050 -0.00065 -0.00069
Cl21 0.00232 -0.00015 0.00011
Cl22 -0.00072 0.00094 0.00110
Cl23 0.00158 0.00227 0.00015
Cl24 0.00269 -0.00077 -0.00283
Cl25 -0.00011 0.00051 0.00074
Cl26 0.00090 -0.00066 0.00047
Cl27 0.00039 -0.00109 -0.00007
Cl28 -0.00057 0.00118 0.00057
Cl29 -0.00056 0.00096 0.00035
Cl30 0.00118 -0.00093 -0.00051
Cl31 0.00024 0.00059 -0.00009
Cl32 0.00084 -0.00117 0.00178
Cl33 -0.01365 0.00192 -0.00140
Cl34 0.00482 0.00380 0.00103
Cl35 -0.00050 0.00045 -0.00004
Cl36 0.00221 -0.00055 -0.00178
Cl37 -0.00026 0.00125 -0.00017
Cl38 -0.00737 0.00076 0.00231
Cl39 0.00067 -0.00144 0.00011
Cl40 0.00034 0.00010 0.00173
Cl41 0.00069 0.00039 0.00053
Cl42 0.00171 0.00329 0.00184
Bi1 -0.00014 -0.00117 0.00035
Bi2 -0.00365 -0.00982 -0.03476
Bi3 0.00019 -0.00255 0.00218
Bi4 -0.00183 0.00024 0.00246

Al7 moved by 0.00367 0.01454 -0.00002
Al1 -0.00055 0.00286 -0.00180
Al2 -0.00031 -0.00063 0.00098
Al3 -0.00039 -0.01481 -0.02805
Al4 0.00389 0.00089 0.00086
Al5 0.00020 -0.00178 0.00145
Al6 -0.00218 0.00124 0.00160
Al7 -0.04198 -0.15197 0.00431
Al8 -0.00131 -0.00052 -0.00087
Al9 -0.00040 -0.00037 -0.00159
Al10 0.03453 0.00994 -0.00338
Cl1 -0.00278 -0.00112 0.00511
Cl2 0.00105 -0.00227 -0.00034
Cl3 -0.00246 -0.00133 0.00046
Cl4 -0.00255 0.01160 0.00955
Cl5 -0.00139 0.00214 -0.00024
Cl6 0.00104 -0.00024 -0.00045
Cl7 -0.00053 0.00127 -0.00041
Cl8 0.00065 -0.00105 -0.00044
Cl9 -0.00209 -0.00183 0.00267
Cl10 0.00091 0.00207 0.00374
Cl11 0.00877 0.01216 -0.00004
Cl12 0.01045 0.00740 -0.00281
Cl13 -0.00098 0.00286 -0.00156
Cl14 0.00100 -0.00199 -0.00176
Cl15 0.00171 -0.00572 -0.00001
Cl16 -0.00226 0.00040 0.00097
Cl17 0.00011 0.00054 0.00009
Cl18 0.00062 0.00003 -0.00250
Cl19 0.00066 0.05325 0.00583
Cl20 -0.00276 -0.00623 0.00245
Cl21 0.00098 -0.00224 0.00013
Cl22 -0.00097 -0.00023 -0.00139
Cl23 -0.00214 -0.00053 0.00047
Cl24 0.00286 -0.00110 -0.00200
Cl25 -0.00016 0.00038 0.00080
Cl26 -0.00009 -0.00063 -0.00135
Cl27 0.00087 -0.00027 -0.00036
Cl28 0.00024 0.00158 0.00243
Cl29 -0.00248 -0.00330 0.00477
Cl30 0.00043 -0.00116 -0.00132
Cl31 -0.00027 -0.00154 0.00036
Cl32 0.00017 0.00036 -0.00124
Cl33 -0.00963 0.05424 -0.01001
Cl34 -0.00269 0.00035 0.00025
Cl35 -0.00179 -0.00105 0.00058
Cl36 0.00272 -0.00030 0.00041
Cl37 -0.00004 -0.00001 0.00029
Cl38 0.00136 0.02085 0.00993
Cl39 0.00065 -0.00023 -0.00005
Cl40 -0.00049 0.00085 0.00020
Cl41 0.00041 0.00044 0.00012
Cl42 -0.00528 -0.00149 -0.00310
Bi1 0.00451 0.00562 0.00131
Bi2 0.01055 0.00186 0.00875
Bi3 0.00065 0.00794 -0.00605
Bi4 -0.00103 0.00287 0.00227

Al7 moved by -0.00367 -0.01454 0.00002
Al1 -0.00102 -0.00062 0.00011
Al2 -0.00059 0.00186 -0.00118
Al3 -0.00173 0.01576 0.03169
Al4 -0.00311 -0.00192 -0.00053
Al5 -0.00029 0.00072 0.00008
Al6 0.00130 -0.00283 -0.00099
Al7 0.03933 0.15292 -0.00496
Al8 0.00009 0.00066 0.00313
Al9 -0.00169 0.00275 0.00224
Al10 -0.03331 -0.00977 0.00210
Cl1 0.00194 0.00204 -0.00517
Cl2 0.00111 -0.00188 -0.00013
Cl3 0.00220 -0.00117 -0.00070
Cl4 0.00097 -0.01065 -0.00705
Cl5 -0.00184 0.00057 -0.00009
Cl6 0.00147 -0.00071 -0.00027
Cl7 -0.00003 -0.00021 0.00151
Cl8 0.00033 0.00021 -0.00062
Cl9 0.00334 -0.00154 -0.00323
Cl10 -0.00237 -0.00156 -0.00386
Cl11 -0.00985 -0.01050 0.00077
Cl12 -0.00758 -0.00851 0.00173
Cl13 -0.00039 0.00134 0.00237
Cl14 0.00083 -0.00066 -0.00246
Cl15 0.00248 -0.00154 -0.00074
Cl16 -0.00220 0.00096 0.00197
Cl17 -0.00065 -0.00099 -0.00016
Cl18 0.00152 -0.00272 -0.00039
Cl19 -0.00181 -0.05777 -0.00297
Cl20 0.00342 0.00465 -0.00315
Cl21 0.00132 0.00121 -0.00020
Cl22 -0.00036 0.00189 0.00264
Cl23 0.00117 0.00080 0.00031
Cl24 0.00100 -0.00067 -0.00124
Cl25 -0.00013 0.00073 0.00054
Cl26 0.00081 -0.00043 0.00088
Cl27 0.00043 -0.00088 -0.00049
Cl28 -0.00030 0.00098 -0.00011
Cl29 0.00230 0.00472 -0.00443
Cl30 0.00187 -0.00031 0.00027
Cl31 -0.00018 0.00225 0.00003
Cl32 0.00091 -0.00197 0.00028
Cl33 0.01176 -0.05069 0.00818
Cl34 0.00079 0.00058 0.00076
Cl35 0.00040 0.00136 -0.00029
Cl36 0.00305 -0.00050 -0.00316
Cl37 -0.00018 0.00177 -0.00052
Cl38 -0.00015 -0.02263 -0.01140
Cl39 0.00053 -0.00236 0.00000
Cl40 -0.00003 0.00025 0.00090
Cl41 -0.00138 0.00179 -0.00007
Cl42 0.00488 0.00115 0.00190
Bi1 -0.00528 -0.00419 0.00038
Bi2 -0.01024 0.00089 -0.01024
Bi3 -0.00290 -0.00353 0.00592
Bi4 -0.00199 -0.00107 0.00012

Al7 moved by 0.00012 0.00059 0.01499
Al1 -0.00022 0.00420 -0.00320
Al2 0.00072 0.00111 0.00117
Al3 -0.00122 -0.03022 0.01765
Al4 0.00026 -0.00124 -0.00131
Al5 0.00099 -0.00161 0.00682
Al6 0.00013 0.00070 -0.00308
Al7 -0.00299 -0.00031 -0.15823
Al8 -0.00074 -0.00120 0.00619
Al9 0.00278 0.00076 0.00858
Al10 -0.00536 0.00078 -0.00695
Cl1 -0.00023 0.00130 0.00116
Cl2 0.00086 -0.00244 -0.00393
Cl3 -0.00762 -0.00304 0.00256
Cl4 -0.01973 0.00936 0.04856
Cl5 -0.00161 0.00245 -0.00139
Cl6 0.00080 -0.00081 -0.00249
Cl7 -0.00031 0.00037 0.00131
Cl8 0.00041 -0.00098 0.00156
Cl9 0.00501 0.00335 -0.00215
Cl10 -0.00445 0.00209 -0.00327
Cl11 0.00138 -0.00148 0.00892
Cl12 0.00145 0.00095 0.01219
Cl13 -0.00069 0.00298 -0.00291
Cl14 0.00097 -0.00128 -0.00383
Cl15 0.00295 -0.00638 -0.00154
Cl16 -0.00205 0.00023 0.00099
Cl17 -0.00067 -0.00012 -0.00095
Cl18 -0.00112 0.00026 -0.00711
Cl19 -0.00027 -0.00460 0.01516
Cl20 0.00085 0.00005 0.00013
Cl21 0.00096 -0.00082 0.00042
Cl22 -0.00010 0.00122 0.00208
Cl23 -0.00151 -0.00213 0.00146
Cl24 0.00274 -0.00181 -0.00218
Cl25 -0.00046 0.00136 -0.00249
Cl26 0.00034 -0.00063 -0.00038
Cl27 0.00080 -0.00014 -0.00147
Cl28 -0.00047 0.00113 -0.00023
Cl29 0.00050 0.00205 0.00001
Cl30 0.00166 -0.00066 0.00023
Cl31 -0.00028 -0.00039 0.00187
Cl32 -0.00015 0.00101 -0.00310
Cl33 0.00402 -0.00974 0.01022
Cl34 -0.00122 0.00053 0.00208
Cl35 -0.00047 0.00020 -0.00013
Cl36 0.00283 -0.00034 -0.00254
Cl37 0.00010 0.00189 -0.00272
Cl38 -0.00228 0.02423 0.05181
Cl39 -0.00123 -0.00132 -0.00081
Cl40 -0.00001 0.00051 -0.00126
Cl41 -0.00028 0.00100 0.00047
Cl42 -0.00032 0.00050 0.00123
Bi1 -0.00278 -0.00364 0.00242
Bi2 0.03283 0.00472 0.00413
Bi3 -0.00095 0.00256 0.00107
Bi4 -0.00457 0.00347 0.00722

Al7 moved by -0.00012 -0.00059 -0.01499
Al1 -0.00135 -0.00200 0.00153
Al2 -0.00162 0.00014 -0.00139
Al3 -0.00092 0.03067 -0.01412
Al4 0.00049 0.00022 0.00163
Al5 -0.00109 0.00056 -0.00529
Al6 -0.00100 -0.00229 0.00369
Al7 0.00130 0.00278 0.15766
Al8 -0.00047 0.00136 -0.00391
Al9 -0.00485 0.00161 -0.00793
Al10 0.00613 -0.00073 0.00575
Cl1 -0.00057 -0.00040 -0.00129
Cl2 0.00130 -0.00170 0.00346
Cl3 0.00743 0.00055 -0.00282
Cl4 0.01861 -0.01019 -0.05187
Cl5 -0.00161 0.00025 0.00106
Cl6 0.00171 -0.00014 0.00177
Cl7 -0.00025 0.00068 -0.00020
Cl8 0.00057 0.00015 -0.00262
Cl9 -0.00375 -0.00666 0.00161
Cl10 0.00299 -0.00154 0.00318
Cl11 -0.00293 0.00316 -0.00823
Cl12 0.00167 -0.00216 -0.01326
Cl13 -0.00069 0.00121 0.00375
Cl14 0.00086 -0.00138 -0.00040
Cl15 0.00123 -0.00085 0.00078
Cl16 -0.00241 0.00113 0.00194
Cl17 0.00013 -0.00032 0.00088
Cl18 0.00325 -0.00294 0.00421
Cl19 -0.00103 0.00517 -0.01382
Cl20 -0.00017 -0.00161 -0.00087
Cl21 0.00135 -0.00022 -0.00049
Cl22 -0.00123 0.00045 -0.00080
Cl23 0.00053 0.00243 -0.00071
Cl24 0.00111 0.00005 -0.00107
Cl25 0.00016 -0.00025 0.00382
Cl26 0.00038 -0.00044 -0.00007
Cl27 0.00049 -0.00102 0.00063
Cl28 0.00041 0.00142 0.00253
Cl29 -0.00070 -0.00065 0.00036
Cl30 0.00063 -0.00080 -0.00127
Cl31 -0.00017 0.00112 -0.00149
Cl32 0.00124 -0.00263 0.00214
Cl33 -0.00195 0.00754 -0.01061
Cl34 -0.00066 0.00040 -0.00107
Cl35 -0.00091 0.00011 0.00042
Cl36 0.00295 -0.00047 -0.00022
Cl37 -0.00033 -0.00014 0.00249
Cl38 0.00308 -0.02442 -0.04739
Cl39 0.00239 -0.00127 0.00076
Cl40 -0.00049 0.00058 0.00235
Cl41 -0.00069 0.00122 -0.00040
Cl42 -0.00002 -0.00084 -0.00241
Bi1 0.00203 0.00507 -0.00077
Bi2 -0.03281 -0.00208 -0.00564
Bi3 -0.00131 0.00182 -0.00114
Bi4 0.00156 -0.00170 -0.00484

Al8 moved by 0.01500 0.00004 0.00003
Al1 -0.00039 0.00153 -0.00164
Al2 0.00514 0.00146 0.00216
Al3 -0.00126 0.00130 0.00231
Al4 0.00114 -0.00076 0.00199
Al5 0.00557 0.03321 -0.00599
Al6 -0.00045 -0.00033 0.00139
Al7 -0.00194 0.00033 -0.00033
Al8 -0.15510 -0.00808 -0.00091
Al9 -0.00095 -0.00059 0.00088
Al10 0.00044 -0.00258 0.00221
Cl1 -0.00064 0.00092 -0.00223
Cl2 0.00112 -0.00240 0.00013
Cl3 -0.00021 -0.00148 0.00012
Cl4 -0.00003 0.00051 0.00147
Cl5 0.01248 -0.00052 0.00086
Cl6 -0.00482 -0.00352 -0.00141
Cl7 -0.00084 0.00065 -0.00018
Cl8 0.00048 -0.00048 -0.00082
Cl9 0.00079 -0.00248 -0.00023
Cl10 -0.00079 0.00040 -0.00022
Cl11 -0.00026 0.00137 -0.00003
Cl12 0.00189 -0.00050 0.00006
Cl13 0.00007 0.00180 0.00082
Cl14 0.01082 -0.00112 -0.00197
Cl15 0.00038 -0.00652 0.00009
Cl16 -0.00319 0.00066 0.00199
Cl17 -0.00138 -0.00051 -0.00021
Cl18 0.00120 -0.00133 -0.00185
Cl19 -0.00054 -0.00004 0.00081
Cl20 -0.00095 0.00031 -0.00874
Cl21 0.00070 -0.00052 -0.00024
Cl22 -0.00025 0.00061 0.00058
Cl23 -0.00066 -0.00118 0.00098
Cl24 0.00145 -0.00097 -0.00143
Cl25 -0.00033 0.00099 0.00110
Cl26 0.00006 -0.00043 -0.00126
Cl27 0.05662 -0.01615 0.00563
Cl28 0.05160 -0.00825 -0.01562
Cl29 0.00052 -0.00009 0.00031
Cl30 0.00217 -0.00103 -0.00140
Cl31 -0.00030 0.00014 0.00009
Cl32 0.00133 -0.00500 0.00400
Cl33 0.00174 -0.00034 -0.00059
Cl34 -0.00177 0.00060 -0.00016
Cl35 -0.00358 -0.00085 -0.00035
Cl36 0.01725 -0.00019 -0.00575
Cl37 0.00856 -0.00034 -0.00311
Cl38 0.00071 -0.00076 -0.00079
Cl39 -0.00064 -0.00048 -0.00055
Cl40 -0.00246 -0.00260 -0.00204
Cl41 -0.00054 0.00123 -0.00012
Cl42 -0.00086 0.00027 -0.00181
Bi1 -0.00443 0.00315 -0.00047
Bi2 -0.00139 0.00603 -0.00332
Bi3 0.00399 0.01393 0.03568
Bi4 0.00270 0.00102 0.00008

Al8 moved by -0.01500 -0.00004 -0.00003
Al1 -0.00118 0.00066 -0.00003
Al2 -0.00605 -0.00023 -0.00238
Al3 -0.00090 -0.00049 0.00112
Al4 -0.00038 -0.00025 -0.00167
Al5 -0.00565 -0.03461 0.00759
Al6 -0.00039 -0.00126 -0.00078
Al7 -0.00003 0.00130 -0.00012
Al8 0.15439 0.00866 0.00310
Al9 -0.00115 0.00295 -0.00026
Al10 0.00040 0.00270 -0.00344
Cl1 -0.00016 -0.00001 0.00213
Cl2 0.00104 -0.00175 -0.00060
Cl3 -0.00002 -0.00100 -0.00037
Cl4 -0.00152 0.00030 0.00086
Cl5 -0.01572 0.00375 -0.00127
Cl6 0.00733 0.00258 0.00070
Cl7 0.00029 0.00041 0.00128
Cl8 0.00050 -0.00034 -0.00025
Cl9 0.00046 -0.00085 -0.00032
Cl10 -0.00064 0.00012 0.00014
Cl11 -0.00076 0.00031 0.00077
Cl12 0.00072 -0.00066 -0.00111
Cl13 -0.00145 0.00239 0.00003
Cl14 -0.00900 -0.00210 -0.00221
Cl15 0.00380 -0.00073 -0.00085
Cl16 -0.00127 0.00070 0.00094
Cl17 0.00084 0.00007 0.00014
Cl18 0.00095 -0.00135 -0.00104
Cl19 -0.00075 0.00043 0.00060
Cl20 0.00161 -0.00188 0.00796
Cl21 0.00160 -0.00052 0.00017
Cl22 -0.00111 0.00105 0.00065
Cl23 -0.00033 0.00147 -0.00021
Cl24 0.00241 -0.00080 -0.00182
Cl25 0.00003 0.00010 0.00024
Cl26 0.00066 -0.00062 0.00082
Cl27 -0.06164 0.01512 -0.00675
Cl28 -0.04587 0.01048 0.01798
Cl29 -0.00069 0.00149 0.00004
Cl30 0.00010 -0.00044 0.00035
Cl31 -0.00016 0.00059 0.00029
Cl32 -0.00026 0.00343 -0.00499
Cl33 0.00034 -0.00152 0.00002
Cl34 -0.00013 0.00031 0.00117
Cl35 0.00224 0.00116 0.00064
Cl36 -0.01134 -0.00069 0.00250
Cl37 -0.00886 0.00224 0.00335
Cl38 0.00052 -0.00082 -0.00039
Cl39 0.00181 -0.00209 0.00051
Cl40 0.00194 0.00374 0.00316
Cl41 -0.00045 0.00098 0.00018
Cl42 0.00052 -0.00062 0.00061
Bi1 0.00365 -0.00179 0.00227
Bi2 0.00166 -0.00339 0.00178
Bi3 -0.00628 -0.00946 -0.03549
Bi4 -0.00571 0.00077 0.00232

Al8 moved by 0.00367 0.01454 -0.00002
Al1 -0.00025 0.00287 -0.00020
Al2 0.00342 0.00154 0.00069
Al3 0.00019 0.00352 0.00298
Al4 0.00018 -0.00179 0.00126
Al5 0.03424 0.00740 -0.00076
Al6 -0.00309 -0.00148 -0.00073
Al7 -0.00167 0.00023 -0.00148
Al8 -0.04585 -0.14979 0.00610
Al9 -0.00277 0.00299 0.00198
Al10 0.00099 -0.00112 -0.00019
Cl1 -0.00086 0.00153 -0.00049
Cl2 0.00161 -0.00431 -0.00005
Cl3 -0.00092 -0.00247 0.00025
Cl4 -0.00066 0.00050 0.00257
Cl5 -0.01139 0.05128 -0.00720
Cl6 -0.00034 -0.00030 -0.00060
Cl7 -0.00069 0.00066 -0.00058
Cl8 0.00063 -0.00101 0.00007
Cl9 0.00004 -0.00213 -0.00060
Cl10 -0.00054 -0.00030 -0.00065
Cl11 -0.00044 0.00114 0.00038
Cl12 0.00169 -0.00032 0.00058
Cl13 -0.00423 -0.00368 0.00290
Cl14 0.00173 0.05420 0.00933
Cl15 0.00065 -0.00464 -0.00079
Cl16 -0.00212 0.00030 0.00076
Cl17 -0.00038 -0.00176 -0.00013
Cl18 0.00102 -0.00215 -0.00326
Cl19 -0.00072 -0.00056 0.00145
Cl20 0.00004 -0.00016 -0.00198
Cl21 0.00150 0.00010 0.00000
Cl22 0.00239 0.00412 0.00774
Cl23 -0.00123 -0.00168 0.00100
Cl24 0.00235 -0.00117 -0.00164
Cl25 0.00003 -0.00018 0.00078
Cl26 0.00012 0.00026 -0.00122
Cl27 0.01035 0.01087 -0.00098
Cl28 0.00904 0.00910 -0.00163
Cl29 -0.00244 -0.00151 0.00056
Cl30 0.00215 -0.00023 0.00066
Cl31 0.00014 0.00015 0.00052
Cl32 -0.00181 -0.00246 0.00437
Cl33 0.00110 -0.00002 -0.00053
Cl34 -0.00111 0.00071 0.00051
Cl35 -0.00271 -0.00040 0.00068
Cl36 0.00369 0.00827 0.00315
Cl37 0.00221 0.02031 0.00744
Cl38 0.00061 -0.00098 -0.00075
Cl39 0.00118 -0.00153 0.00009
Cl40 -0.00529 -0.00027 -0.00203
Cl41 0.00005 0.00213 -0.00012
Cl42 -0.00051 0.00005 -0.00097
Bi1 0.00068 -0.00884 -0.03188
Bi2 0.00156 0.00757 -0.00685
Bi3 0.00777 0.00201 0.00990
Bi4 -0.00137 0.00345 -0.00043

Al8 moved by -0.00367 -0.01454 0.00002
Al1 -0.00132 -0.00068 -0.00148
Al2 -0.00435 -0.00028 -0.00089
Al3 -0.00232 -0.00270 0.00042
Al4 0.00057 0.00079 -0.00092
Al5 -0.03471 -0.00845 0.00230
Al6 0.00221 -0.00012 0.00134
Al7 -0.00029 0.00141 0.00102
Al8 0.04532 0.15002 -0.00385
Al9 0.00070 -0.00063 -0.00135
Al10 -0.00014 0.00129 -0.00107
Cl1 0.00006 -0.00062 0.00041
Cl2 0.00055 0.00019 -0.00043
Cl3 0.00070 -0.00002 -0.00050
Cl4 -0.00090 0.00032 -0.00025
Cl5 0.00794 -0.05410 0.00793
Cl6 0.00285 -0.00067 -0.00013
Cl7 0.00014 0.00039 0.00169
Cl8 0.00035 0.00018 -0.00114
Cl9 0.00119 -0.00124 0.00006
Cl10 -0.00090 0.00083 0.00057
Cl11 -0.00059 0.00053 0.00037
Cl12 0.00093 -0.00084 -0.00163
Cl13 0.00286 0.00787 -0.00207
Cl14 0.00001 -0.05134 -0.01441
Cl15 0.00351 -0.00257 0.00001
Cl16 -0.00233 0.00106 0.00216
Cl17 -0.00016 0.00131 0.00006
Cl18 0.00111 -0.00052 0.00038
Cl19 -0.00057 0.00095 -0.00004
Cl20 0.00062 -0.00142 0.00130
Cl21 0.00080 -0.00113 -0.00008
Cl22 -0.00371 -0.00242 -0.00644
Cl23 0.00025 0.00198 -0.00024
Cl24 0.00152 -0.00060 -0.00162
Cl25 -0.00033 0.00130 0.00055
Cl26 0.00060 -0.00133 0.00075
Cl27 -0.00884 -0.01200 0.00016
Cl28 -0.00938 -0.00659 0.00397
Cl29 0.00224 0.00292 -0.00021
Cl30 0.00015 -0.00123 -0.00171
Cl31 -0.00059 0.00058 -0.00013
Cl32 0.00293 0.00084 -0.00534
Cl33 0.00096 -0.00184 -0.00003
Cl34 -0.00078 0.00020 0.00050
Cl35 0.00136 0.00074 -0.00040
Cl36 0.00215 -0.00918 -0.00628
Cl37 -0.00243 -0.01837 -0.00737
Cl38 0.00062 -0.00061 -0.00042
Cl39 -0.00001 -0.00107 -0.00014
Cl40 0.00482 0.00135 0.00313
Cl41 -0.00103 0.00009 0.00018
Cl42 0.00017 -0.00040 -0.00022
Bi1 -0.00144 0.01020 0.03336
Bi2 -0.00130 -0.00492 0.00534
Bi3 -0.01010 0.00226 -0.01004
Bi4 -0.00165 -0.00172 0.00283

Al8 moved by 0.00012 0.00059 0.01499
Al1 -0.00199 0.00225 0.00266
Al2 -0.00036 -0.00002 -0.00153
Al3 -0.00484 -0.00072 0.00207
Al4 0.00127 -0.00027 0.00189
Al5 -0.00482 0.00058 -0.00573
Al6 0.00223 -0.00122 0.00760
Al7 -0.00132 -0.00119 0.00485
Al8 -0.00417 -0.00077 -0.13876
Al9 -0.00084 0.00252 -0.00310
Al10 0.00191 -0.00093 0.00560
Cl1 -0.00147 0.00210 -0.00265
Cl2 0.00103 -0.00296 0.00209
Cl3 0.00009 -0.00126 -0.00062
Cl4 -0.00069 0.00048 -0.00005
Cl5 0.00110 -0.00518 0.00856
Cl6 0.00087 -0.00035 0.00117
Cl7 -0.00027 0.00060 0.00017
Cl8 0.00036 -0.00022 -0.00290
Cl9 0.00425 0.00591 -0.00274
Cl10 -0.00037 0.00041 0.00037
Cl11 -0.00041 0.00144 -0.00071
Cl12 0.00098 -0.00071 -0.00185
Cl13 -0.00016 0.00286 0.00100
Cl14 0.00133 -0.00326 0.01079
Cl15 0.00198 -0.00620 0.00030
Cl16 -0.00159 0.00025 0.00123
Cl17 -0.00057 -0.00064 0.00046
Cl18 0.00193 -0.00083 0.00009
Cl19 -0.00031 0.00027 -0.00133
Cl20 0.00023 -0.00009 -0.00306
Cl21 0.00082 -0.00045 -0.00098
Cl22 -0.00235 0.00116 -0.00223
Cl23 0.00013 -0.00085 -0.00025
Cl24 0.00192 -0.00099 -0.00202
Cl25 -0.00022 0.00006 0.00254
Cl26 0.00030 -0.00065 0.00020
Cl27 0.00378 -0.00280 0.00796
Cl28 -0.00260 0.00264 0.01445
Cl29 0.00174 0.00220 -0.00045
Cl30 -0.00149 -0.00067 -0.00305
Cl31 -0.00050 -0.00006 -0.00282
Cl32 0.00071 0.00021 0.00071
Cl33 0.00090 0.00038 -0.00156
Cl34 -0.00148 0.00011 -0.00157
Cl35 -0.00966 -0.00224 0.00250
Cl36 -0.01825 0.00295 0.04710
Cl37 -0.00028 0.02573 0.03863
Cl38 0.00140 -0.00051 -0.00260
Cl39 0.00099 -0.00149 0.00066
Cl40 -0.00060 0.00114 0.00249
Cl41 -0.00180 0.00116 -0.00063
Cl42 0.00000 -0.00041 -0.00251
Bi1 -0.00345 -0.03311 0.01600
Bi2 0.00021 0.00099 0.00051
Bi3 0.03573 0.00765 0.00297
Bi4 -0.00136 0.00501 -0.00189

Al8 moved by -0.00012 -0.00059 -0.01499
Al1 0.00041 -0.00004 -0.00435
Al2 -0.00054 0.00127 0.00136
Al3 0.00274 0.00153 0.00136
Al4 -0.00051 -0.00074 -0.00154
Al5 0.00483 -0.00153 0.00723
Al6 -0.00309 -0.00037 -0.00699
Al7 -0.00064 0.00281 -0.00532
Al8 0.00244 0.00080 0.14092
Al9 -0.00125 -0.00016 0.00375
Al10 -0.00106 0.00108 -0.00685
Cl1 0.00066 -0.00119 0.00256
Cl2 0.00113 -0.00119 -0.00255
Cl3 -0.00031 -0.00123 0.00038
Cl4 -0.00086 0.00033 0.00238
Cl5 -0.00433 0.00830 -0.00903
Cl6 0.00162 -0.00062 -0.00190
Cl7 -0.00029 0.00046 0.00092
Cl8 0.00062 -0.00061 0.00184
Cl9 -0.00305 -0.00932 0.00222
Cl10 -0.00107 0.00012 -0.00046
Cl11 -0.00062 0.00024 0.00146
Cl12 0.00164 -0.00045 0.00082
Cl13 -0.00122 0.00131 -0.00013
Cl14 0.00051 0.00013 -0.01499
Cl15 0.00221 -0.00105 -0.00105
Cl16 -0.00285 0.00110 0.00171
Cl17 0.00002 0.00020 -0.00053
Cl18 0.00020 -0.00184 -0.00299
Cl19 -0.00098 0.00012 0.00275
Cl20 0.00044 -0.00149 0.00235
Cl21 0.00148 -0.00058 0.00091
Cl22 0.00100 0.00051 0.00346
Cl23 -0.00111 0.00113 0.00102
Cl24 0.00196 -0.00078 -0.00123
Cl25 -0.00008 0.00105 -0.00120
Cl26 0.00042 -0.00041 -0.00068
Cl27 -0.00192 0.00162 -0.00874
Cl28 0.00200 -0.00003 -0.01209
Cl29 -0.00194 -0.00079 0.00080
Cl30 0.00379 -0.00080 0.00201
Cl31 0.00005 0.00078 0.00320
Cl32 0.00037 -0.00182 -0.00163
Cl33 0.00116 -0.00223 0.00099
Cl34 -0.00042 0.00080 0.00258
Cl35 0.00822 0.00254 -0.00218
Cl36 0.02372 -0.00275 -0.04437
Cl37 0.00051 -0.02518 -0.04413
Cl38 -0.00017 -0.00107 0.00143
Cl39 0.00017 -0.00109 -0.00071
Cl40 0.00009 -0.00006 -0.00143
Cl41 0.00082 0.00106 0.00069
Cl42 -0.00035 0.00006 0.00131
Bi1 0.00273 0.03486 -0.01441
Bi2 0.00005 0.00167 -0.00209
Bi3 -0.03771 -0.00322 -0.00310
Bi4 -0.00167 -0.00321 0.00425

Al9 moved by 0.01500 0.00004 0.00003
Al1 -0.00074 0.00130 -0.00010
Al2 0.00302 0.03479 -0.00743
Al3 0.00161 0.01042 0.03508
Al4 -0.00016 0.00360 -0.00116
Al5 0.00563 0.00020 0.00310
Al6 -0.00030 -0.00024 -0.00082
Al7 -0.00097 0.00147 0.00356
Al8 -0.00050 -0.00173 0.00141
Al9 -0.15056 -0.00596 -0.00338
Al10 -0.00085 -0.00052 -0.00096
Cl1 -0.00018 0.00022 0.00000
Cl2 0.01101 -0.00326 -0.00103
Cl3 -0.00009 -0.00123 -0.00018
Cl4 -0.00100 0.00037 0.00081
Cl5 -0.00292 0.00223 -0.00064
Cl6 -0.00042 -0.00348 -0.00290
Cl7 -0.00019 -0.00385 0.00389
Cl8 0.00049 -0.00063 -0.00076
Cl9 -0.00635 -0.00406 -0.00294
Cl10 0.01464 -0.00075 -0.00265
Cl11 0.00025 0.00125 -0.00004
Cl12 0.00049 -0.00090 -0.00174
Cl13 -0.00191 0.00226 -0.00099
Cl14 0.00059 -0.00112 -0.00152
Cl15 0.00267 -0.00447 0.00022
Cl16 -0.00169 0.00051 0.00102
Cl17 0.05312 -0.01510 0.00226
Cl18 0.05091 -0.00680 -0.01607
Cl19 0.00000 0.00000 0.00063
Cl20 0.00047 -0.00088 -0.00036
Cl21 0.00143 -0.00094 0.00018
Cl22 -0.00142 0.00067 0.00058
Cl23 -0.00064 0.00036 0.00027
Cl24 0.00211 -0.00093 -0.00196
Cl25 0.00968 -0.00079 0.00029
Cl26 0.00112 -0.00089 -0.00024
Cl27 -0.00058 -0.00088 -0.00067
Cl28 0.00017 0.00131 0.00086
Cl29 -0.00242 -0.00381 -0.00156
Cl30 -0.00049 -0.00051 0.00026
Cl31 -0.00024 0.00031 0.00003
Cl32 -0.00003 -0.00062 -0.00098
Cl33 0.00141 -0.00029 -0.00097
Cl34 -0.00042 0.00011 0.00141
Cl35 -0.00046 -0.00032 -0.00006
Cl36 0.00296 -0.00009 -0.00129
Cl37 -0.00015 0.00006 0.00031
Cl38 0.00070 0.00007 -0.00585
Cl39 0.01598 -0.00358 0.00075
Cl40 -0.00606 -0.00279 -0.00048
Cl41 -0.00092 0.00052 0.00041
Cl42 0.00064 -0.00043 -0.00015
Bi1 0.00741 0.00301 -0.00071
Bi2 0.00092 0.00103 0.00121
Bi3 -0.00163 0.00336 0.00026
Bi4 -0.00517 0.00243 0.00179

Al9 moved by -0.01500 -0.00004 -0.00003
Al1 -0.00086 0.00090 -0.00159
Al2 -0.00396 -0.03321 0.00715
Al3 -0.00369 -0.00970 -0.03199
Al4 0.00090 -0.00458 0.00150
Al5 -0.00572 -0.00122 -0.00155
Al6 -0.00058 -0.00134 0.00142
Al7 -0.00098 0.00015 -0.00405
Al8 -0.00070 0.00189 0.00087
Al9 0.14860 0.00812 0.00472
Al10 0.00171 0.00067 -0.00029
Cl1 -0.00063 0.00070 -0.00009
Cl2 -0.00883 -0.00111 0.00008
Cl3 -0.00013 -0.00126 -0.00006
Cl4 -0.00056 0.00044 0.00152
Cl5 -0.00031 0.00045 0.00031
Cl6 0.00294 0.00250 0.00216
Cl7 -0.00036 0.00486 -0.00277
Cl8 0.00050 -0.00020 -0.00030
Cl9 0.00758 0.00070 0.00241
Cl10 -0.01613 0.00144 0.00312
Cl11 -0.00129 0.00043 0.00079
Cl12 0.00213 -0.00026 0.00069
Cl13 0.00053 0.00192 0.00181
Cl14 0.00124 -0.00152 -0.00271
Cl15 0.00149 -0.00276 -0.00099
Cl16 -0.00275 0.00085 0.00191
Cl17 -0.04790 0.01459 -0.00255
Cl18 -0.05465 0.00419 0.01303
Cl19 -0.00130 0.00040 0.00078
Cl20 0.00019 -0.00070 -0.00036
Cl21 0.00088 -0.00010 -0.00025
Cl22 0.00009 0.00101 0.00069
Cl23 -0.00034 -0.00007 0.00050
Cl24 0.00178 -0.00084 -0.00125
Cl25 -0.01001 0.00243 0.00093
Cl26 -0.00038 -0.00017 -0.00023
Cl27 0.00188 -0.00029 -0.00018
Cl28 -0.00024 0.00125 0.00145
Cl29 0.00223 0.00525 0.00194
Cl30 0.00279 -0.00094 -0.00130
Cl31 -0.00020 0.00040 0.00036
Cl32 0.00112 -0.00100 0.00002
Cl33 0.00065 -0.00156 0.00041
Cl34 -0.00147 0.00080 -0.00039
Cl35 -0.00095 0.00059 0.00037
Cl36 0.00281 -0.00071 -0.00148
Cl37 -0.00008 0.00169 -0.00054
Cl38 0.00052 -0.00165 0.00474
Cl39 -0.01478 0.00045 -0.00065
Cl40 0.00555 0.00388 0.00157
Cl41 -0.00006 0.00170 -0.00035
Cl42 -0.00099 0.00008 -0.00105
Bi1 -0.00818 -0.00159 0.00237
Bi2 -0.00066 0.00162 -0.00272
Bi3 -0.00060 0.00102 -0.00037
Bi4 0.00216 -0.00057 0.00045

Al9 moved by 0.00367 0.01454 -0.00002
Al1 -0.00355 0.00063 -0.00145
Al2 0.03292 0.00870 -0.00230
Al3 0.00894 -0.00068 0.01018
Al4 0.00241 0.00379 -0.00402
Al5 0.00409 0.00029 0.00176
Al6 -0.00012 0.00158 0.00075
Al7 -0.00032 -0.00075 0.00034
Al8 -0.00231 0.00188 0.00244
Al9 -0.04446 -0.14626 0.00198
Al10 -0.00049 -0.00118 -0.00300
Cl1 -0.00018 -0.00011 0.00007
Cl2 0.00259 0.02075 0.00992
Cl3 0.00039 -0.00027 -0.00033
Cl4 -0.00084 0.00060 0.00085
Cl5 -0.00103 0.00098 -0.00007
Cl6 -0.00377 -0.00117 -0.00324
Cl7 -0.00310 -0.00085 0.00461
Cl8 0.00099 -0.00069 -0.00043
Cl9 -0.00147 -0.00212 -0.00037
Cl10 -0.00099 0.01140 0.01264
Cl11 -0.00016 0.00204 0.00013
Cl12 0.00108 -0.00043 -0.00070
Cl13 -0.00131 0.00305 -0.00061
Cl14 0.00105 -0.00214 -0.00193
Cl15 -0.00009 -0.00490 0.00059
Cl16 -0.00166 0.00071 0.00250
Cl17 0.00756 0.01148 -0.00089
Cl18 0.01290 0.00644 -0.00364
Cl19 -0.00153 0.00108 -0.00038
Cl20 0.00038 -0.00152 -0.00013
Cl21 0.00062 -0.00200 0.00065
Cl22 -0.00039 0.00043 0.00044
Cl23 -0.00005 0.00082 0.00038
Cl24 0.00465 -0.00104 0.00542
Cl25 0.00036 0.04906 0.00928
Cl26 -0.00253 -0.00479 0.00244
Cl27 0.00038 -0.00219 -0.00039
Cl28 -0.00002 0.00039 -0.00037
Cl29 -0.00248 -0.00039 0.00001
Cl30 0.00104 -0.00106 -0.00111
Cl31 -0.00005 -0.00033 0.00068
Cl32 -0.00003 -0.00039 -0.00181
Cl33 0.00124 -0.00059 -0.00027
Cl34 -0.00102 0.00029 0.00159
Cl35 -0.00152 0.00181 0.00147
Cl36 0.00270 -0.00076 -0.00193
Cl37 0.00010 -0.00129 -0.00006
Cl38 -0.00045 0.00154 -0.00167
Cl39 -0.00894 0.05366 -0.01485
Cl40 -0.00208 0.00061 0.00020
Cl41 -0.00129 -0.00028 0.00060
Cl42 -0.00019 -0.00001 0.00159
Bi1 0.00195 0.00307 -0.00071
Bi2 0.00018 -0.00070 0.00059
Bi3 0.00091 0.00589 0.00084
Bi4 -0.00101 -0.01407 -0.02826

Al9 moved by -0.00367 -0.01454 0.00002
Al1 0.00200 0.00157 -0.00023
Al2 -0.03348 -0.00745 0.00207
Al3 -0.01101 0.00155 -0.00670
Al4 -0.00165 -0.00479 0.00434
Al5 -0.00416 -0.00136 -0.00024
Al6 -0.00075 -0.00316 -0.00015
Al7 -0.00164 0.00237 -0.00079
Al8 0.00109 -0.00173 -0.00016
Al9 0.04158 0.14784 -0.00138
Al10 0.00133 0.00132 0.00174
Cl1 -0.00063 0.00103 -0.00015
Cl2 -0.00047 -0.02507 -0.01032
Cl3 -0.00061 -0.00222 0.00008
Cl4 -0.00071 0.00022 0.00148
Cl5 -0.00220 0.00173 -0.00026
Cl6 0.00624 0.00024 0.00251
Cl7 0.00251 0.00191 -0.00348
Cl8 -0.00001 -0.00014 -0.00064
Cl9 0.00268 -0.00127 -0.00017
Cl10 -0.00045 -0.01073 -0.01274
Cl11 -0.00086 -0.00037 0.00062
Cl12 0.00154 -0.00073 -0.00035
Cl13 -0.00006 0.00115 0.00147
Cl14 0.00078 -0.00052 -0.00230
Cl15 0.00428 -0.00234 -0.00135
Cl16 -0.00280 0.00065 0.00044
Cl17 -0.00825 -0.01193 0.00081
Cl18 -0.01060 -0.00902 0.00072
Cl19 0.00023 -0.00069 0.00177
Cl20 0.00028 -0.00006 -0.00059
Cl21 0.00168 0.00096 -0.00072
Cl22 -0.00094 0.00124 0.00083
Cl23 -0.00094 -0.00054 0.00038
Cl24 -0.00080 -0.00074 -0.00872
Cl25 -0.00034 -0.05261 -0.00650
Cl26 0.00326 0.00373 -0.00289
Cl27 0.00091 0.00104 -0.00045
Cl28 -0.00003 0.00215 0.00266
Cl29 0.00230 0.00176 0.00034
Cl30 0.00124 -0.00041 0.00006
Cl31 -0.00041 0.00105 -0.00030
Cl32 0.00111 -0.00122 0.00085
Cl33 0.00083 -0.00126 -0.00030
Cl34 -0.00088 0.00062 -0.00057
Cl35 0.00013 -0.00152 -0.00117
Cl36 0.00308 -0.00004 -0.00083
Cl37 -0.00032 0.00303 -0.00016
Cl38 0.00167 -0.00310 0.00049
Cl39 0.01028 -0.05103 0.01328
Cl40 0.00157 0.00050 0.00090
Cl41 0.00031 0.00250 -0.00054
Cl42 -0.00016 -0.00035 -0.00277
Bi1 -0.00270 -0.00158 0.00237
Bi2 0.00008 0.00336 -0.00214
Bi3 -0.00316 -0.00151 -0.00093
Bi4 -0.00199 0.01597 0.03079

Al9 moved by 0.00012 0.00059 0.01499
Al1 0.00123 0.00071 0.00572
Al2 -0.00852 -0.00072 -0.00598
Al3 0.03196 0.00128 0.00227
Al4 0.00047 -0.00075 0.00129
Al5 -0.00044 -0.00175 -0.00089
Al6 -0.00181 0.00018 0.00323
Al7 0.00066 -0.00162 0.00811
Al8 -0.00010 0.00172 -0.00231
Al9 -0.00596 -0.00229 -0.15306
Al10 0.00027 -0.00226 0.00473
Cl1 -0.00016 0.00126 -0.00298
Cl2 -0.00055 0.02728 0.04196
Cl3 -0.00090 -0.00122 -0.00088
Cl4 -0.00053 -0.00007 -0.00209
Cl5 -0.00097 0.00116 0.00046
Cl6 0.00123 0.00052 0.00244
Cl7 -0.00002 0.00165 0.00067
Cl8 0.00020 -0.00086 -0.00325
Cl9 0.00014 -0.00177 0.00068
Cl10 -0.01526 0.01287 0.05120
Cl11 -0.00056 0.00265 -0.00099
Cl12 0.00047 -0.00081 -0.00274
Cl13 -0.00060 0.00207 0.00081
Cl14 0.00085 -0.00184 0.00000
Cl15 0.00532 -0.00191 -0.00143
Cl16 -0.00480 0.00076 -0.00117
Cl17 -0.00055 -0.00092 0.00907
Cl18 -0.00158 0.00042 0.01394
Cl19 -0.00365 0.00100 -0.00492
Cl20 0.00028 -0.00060 -0.00210
Cl21 0.00150 -0.00138 -0.00004
Cl22 -0.00060 0.00082 0.00054
Cl23 -0.00056 0.00025 -0.00078
Cl24 0.00002 -0.00142 -0.00621
Cl25 0.00024 -0.00602 0.01242
Cl26 0.00106 0.00041 0.00026
Cl27 0.00037 -0.00093 0.00005
Cl28 0.00069 0.00126 0.00218
Cl29 -0.00460 -0.00284 0.00149
Cl30 0.00111 -0.00083 -0.00092
Cl31 -0.00028 0.00057 -0.00194
Cl32 0.00053 -0.00042 -0.00079
Cl33 0.00111 -0.00020 -0.00151
Cl34 -0.00120 0.00023 -0.00110
Cl35 0.00235 0.00863 -0.00109
Cl36 0.00381 -0.00032 -0.00064
Cl37 -0.00029 0.00027 0.00190
Cl38 -0.00190 0.00182 -0.00322
Cl39 0.00449 -0.01151 0.01054
Cl40 -0.00007 0.00098 0.00228
Cl41 -0.00011 0.00121 -0.00042
Cl42 -0.00017 -0.00022 -0.00138
Bi1 0.00253 0.00212 -0.00186
Bi2 0.00044 0.00192 0.00221
Bi3 -0.00558 -0.00014 0.00180
Bi4 -0.00101 -0.03038 0.02443

Al9 moved by -0.00012 -0.00059 -0.01499
Al1 -0.00281 0.00149 -0.00741
Al2 0.00753 0.00186 0.00581
Al3 -0.03441 -0.00048 0.00121
Al4 0.00028 -0.00026 -0.00093
Al5 0.00034 0.00070 0.00239
Al6 0.00094 -0.00178 -0.00260
Al7 -0.00264 0.00326 -0.00859
Al8 -0.00111 -0.00156 0.00457
Al9 0.00451 0.00494 0.15365
Al10 0.00059 0.00243 -0.00597
Cl1 -0.00065 -0.00035 0.00289
Cl2 0.00251 -0.02959 -0.03733
Cl3 0.00067 -0.00127 0.00064
Cl4 -0.00102 0.00088 0.00442
Cl5 -0.00224 0.00154 -0.00078
Cl6 0.00127 -0.00146 -0.00313
Cl7 -0.00053 -0.00060 0.00040
Cl8 0.00079 0.00004 0.00218
Cl9 0.00109 -0.00161 -0.00123
Cl10 0.01367 -0.01411 -0.05668
Cl11 -0.00046 -0.00099 0.00175
Cl12 0.00216 -0.00035 0.00170
Cl13 -0.00077 0.00212 0.00004
Cl14 0.00098 -0.00081 -0.00422
Cl15 -0.00113 -0.00532 0.00067
Cl16 0.00034 0.00060 0.00410
Cl17 -0.00050 0.00050 -0.00913
Cl18 0.00427 -0.00312 -0.01687
Cl19 0.00236 -0.00061 0.00634
Cl20 0.00038 -0.00098 0.00138
Cl21 0.00080 0.00035 -0.00004
Cl22 -0.00074 0.00085 0.00072
Cl23 -0.00043 0.00003 0.00154
Cl24 0.00385 -0.00036 0.00297
Cl25 -0.00055 0.00727 -0.01113
Cl26 -0.00032 -0.00145 -0.00074
Cl27 0.00093 -0.00023 -0.00089
Cl28 -0.00075 0.00129 0.00013
Cl29 0.00447 0.00427 -0.00116
Cl30 0.00117 -0.00063 -0.00014
Cl31 -0.00017 0.00015 0.00232
Cl32 0.00055 -0.00120 -0.00016
Cl33 0.00096 -0.00166 0.00095
Cl34 -0.00070 0.00068 0.00211
Cl35 -0.00373 -0.00828 0.00139
Cl36 0.00197 -0.00048 -0.00212
Cl37 0.00006 0.00149 -0.00213
Cl38 0.00316 -0.00342 0.00205
Cl39 -0.00330 0.00870 -0.01039
Cl40 -0.00043 0.00013 -0.00117
Cl41 -0.00087 0.00101 0.00047
Cl42 -0.00018 -0.00014 0.00017
Bi1 -0.00330 -0.00065 0.00355
Bi2 -0.00018 0.00075 -0.00377
Bi3 0.00331 0.00451 -0.00192
Bi4 -0.00200 0.03189 -0.02189

Al10 moved by 0.01500 0.00004 0.00003
Al1 -0.00092 0.00113 -0.00097
Al2 -0.00067 0.00126 0.00406
Al3 -0.00145 0.00452 0.00034
Al4 0.00316 0.00958 0.03420
Al5 0.00034 -0.00076 0.00097
Al6 0.00534 0.00185 0.00005
Al7 0.00170 0.03497 -0.00733
Al8 -0.00058 0.00066 0.00261
Al9 -0.00233 0.00056 0.00019
Al10 -0.15604 -0.00562 -0.00798
Cl1 0.00925 -0.00197 -0.00138
Cl2 0.00126 -0.00216 -0.00036
Cl3 -0.00165 -0.00059 -0.00012
Cl4 -0.00252 -0.00346 -0.00190
Cl5 -0.00204 0.00128 -0.00026
Cl6 0.00111 -0.00048 -0.00075
Cl7 -0.00004 0.00162 -0.00504
Cl8 -0.00001 -0.00090 -0.00043
Cl9 -0.00002 -0.00233 0.00003
Cl10 0.00009 0.00002 0.00040
Cl11 0.01512 -0.00174 0.00125
Cl12 -0.00503 -0.00431 -0.00197
Cl13 -0.00089 0.00254 -0.00047
Cl14 0.00083 -0.00125 -0.00202
Cl15 0.00230 -0.00445 -0.00052
Cl16 -0.00211 0.00084 0.00175
Cl17 0.00013 0.00049 -0.00077
Cl18 0.00155 -0.00168 -0.00062
Cl19 0.00005 -0.00016 0.00071
Cl20 0.00987 -0.00216 -0.00034
Cl21 -0.00074 -0.00450 -0.00171
Cl22 -0.00185 0.00085 0.00184
Cl23 -0.00111 -0.00021 0.00049
Cl24 0.00245 -0.00096 -0.00180
Cl25 0.00001 0.00046 0.00063
Cl26 0.00124 -0.00078 -0.00034
Cl27 0.00024 -0.00079 -0.00058
Cl28 0.00033 0.00095 0.00089
Cl29 0.00003 0.00018 0.00032
Cl30 0.00003 -0.00116 -0.00088
Cl31 -0.00053 -0.00045 0.00073
Cl32 0.00024 -0.00005 -0.00042
Cl33 0.05197 -0.01557 0.00295
Cl34 0.05887 -0.00432 -0.01412
Cl35 0.00029 -0.00040 0.00018
Cl36 0.00382 -0.00050 -0.00274
Cl37 -0.00012 0.00057 -0.00025
Cl38 0.00073 -0.00515 0.00282
Cl39 0.00140 -0.00084 -0.00051
Cl40 -0.00091 0.00045 -0.00040
Cl41 -0.00623 -0.00140 -0.00251
Cl42 0.01588 -0.00134 -0.00399
Bi1 -0.00019 0.00123 -0.00089
Bi2 0.00630 0.00172 0.00233
Bi3 -0.00572 0.00280 0.00297
Bi4 -0.00226 0.00192 0.00171

Al10 moved by -0.01500 -0.00004 -0.00003
Al1 -0.00067 0.00108 -0.00072
Al2 -0.00025 0.00000 -0.00423
Al3 -0.00066 -0.00375 0.00308
Al4 -0.00244 -0.01049 -0.03352
Al5 -0.00044 -0.00028 0.00055
Al6 -0.00620 -0.00342 0.00057
Al7 -0.00362 -0.03368 0.00694
Al8 -0.00060 -0.00051 -0.00034
Al9 0.00024 0.00181 0.00045
Al10 0.15670 0.00620 0.00640
Cl1 -0.01011 0.00305 0.00177
Cl2 0.00091 -0.00199 -0.00011
Cl3 0.00143 -0.00188 -0.00012
Cl4 0.00096 0.00432 0.00425
Cl5 -0.00119 0.00142 -0.00007
Cl6 0.00140 -0.00047 0.00003
Cl7 -0.00051 -0.00057 0.00608
Cl8 0.00099 0.00007 -0.00063
Cl9 0.00124 -0.00103 -0.00056
Cl10 -0.00153 0.00050 -0.00048
Cl11 -0.01619 0.00398 -0.00063
Cl12 0.00765 0.00316 0.00093
Cl13 -0.00048 0.00165 0.00133
Cl14 0.00100 -0.00140 -0.00221
Cl15 0.00189 -0.00275 -0.00024
Cl16 -0.00234 0.00053 0.00119
Cl17 -0.00066 -0.00093 0.00070
Cl18 0.00058 -0.00099 -0.00228
Cl19 -0.00135 0.00056 0.00071
Cl20 -0.00918 0.00003 -0.00031
Cl21 0.00305 0.00343 0.00161
Cl22 0.00052 0.00081 -0.00060
Cl23 0.00012 0.00050 0.00028
Cl24 0.00143 -0.00081 -0.00145
Cl25 -0.00031 0.00065 0.00071
Cl26 -0.00050 -0.00029 -0.00013
Cl27 0.00106 -0.00037 -0.00026
Cl28 -0.00041 0.00159 0.00138
Cl29 -0.00022 0.00123 0.00003
Cl30 0.00226 -0.00031 -0.00018
Cl31 0.00007 0.00115 -0.00034
Cl32 0.00084 -0.00156 -0.00052
Cl33 -0.05585 0.01362 -0.00356
Cl34 -0.05464 0.00513 0.01520
Cl35 -0.00166 0.00072 0.00012
Cl36 0.00193 -0.00031 -0.00001
Cl37 -0.00012 0.00118 0.00002
Cl38 0.00049 0.00362 -0.00402
Cl39 -0.00022 -0.00176 0.00046
Cl40 0.00040 0.00064 0.00149
Cl41 0.00524 0.00361 0.00257
Cl42 -0.01618 0.00084 0.00225
Bi1 -0.00055 0.00021 0.00259
Bi2 -0.00605 0.00092 -0.00390
Bi3 0.00353 0.00150 -0.00294
Bi4 -0.00077 -0.00015 0.00068

Al10 moved by 0.00367 0.01454 -0.00002
Al1 -0.00222 0.00390 0.00010
Al2 0.00026 -0.00086 0.00020
Al3 0.00083 0.00478 -0.00206
Al4 0.00961 -0.00207 0.00864
Al5 -0.00017 -0.00166 0.00111
Al6 0.00151 0.00090 -0.00068
Al7 0.03206 0.01084 -0.00155
Al8 -0.00317 -0.00034 0.00055
Al9 -0.00192 -0.00007 -0.00194
Al10 -0.04270 -0.14897 0.00146
Cl1 -0.00082 0.02064 0.00839
Cl2 0.00122 -0.00254 -0.00011
Cl3 -0.00037 -0.00252 0.00028
Cl4 -0.00552 -0.00143 -0.00309
Cl5 -0.00122 0.00219 -0.00025
Cl6 0.00102 -0.00027 -0.00057
Cl7 -0.00124 0.00288 -0.00043
Cl8 0.00026 -0.00233 -0.00042
Cl9 -0.00041 -0.00306 0.00044
Cl10 -0.00070 0.00040 0.00203
Cl11 -0.01085 0.05109 -0.01145
Cl12 -0.00055 -0.00079 -0.00127
Cl13 -0.00067 0.00247 -0.00056
Cl14 0.00113 -0.00171 -0.00189
Cl15 0.00199 -0.00407 -0.00041
Cl16 -0.00236 0.00029 0.00108
Cl17 -0.00015 0.00015 -0.00002
Cl18 0.00103 -0.00154 -0.00036
Cl19 -0.00352 -0.00411 0.00299
Cl20 0.00343 0.05426 0.00905
Cl21 -0.00137 -0.00112 0.00007
Cl22 0.00016 0.00057 0.00081
Cl23 0.00081 -0.00193 0.00073
Cl24 0.00122 -0.00168 -0.00269
Cl25 -0.00005 -0.00013 0.00123
Cl26 -0.00039 0.00026 -0.00120
Cl27 0.00076 -0.00013 -0.00040
Cl28 0.00217 0.00472 0.00809
Cl29 -0.00054 -0.00073 0.00079
Cl30 0.00085 -0.00117 -0.00096
Cl31 -0.00022 -0.00006 0.00027
Cl32 0.00060 -0.00034 -0.00097
Cl33 0.01084 0.00989 -0.00145
Cl34 0.01143 0.00793 -0.00129
Cl35 -0.00277 -0.00109 0.00111
Cl36 0.00463 -0.00003 -0.00135
Cl37 0.00039 0.00029 0.00049
Cl38 -0.00227 -0.00247 0.00358
Cl39 0.00085 0.00003 -0.00028
Cl40 -0.00039 0.00083 0.00062
Cl41 -0.00186 0.00144 -0.00032
Cl42 0.00023 0.00977 0.01185
Bi1 0.00005 0.00337 0.00068
Bi2 0.00386 0.00339 0.00093
Bi3 -0.00462 -0.01258 -0.03087
Bi4 -0.00017 0.00453 0.00129

Al10 moved by -0.00367 -0.01454 0.00002
Al1 0.00065 -0.00171 -0.00178
Al2 -0.00116 0.00212 -0.00041
Al3 -0.00297 -0.00398 0.00550
Al4 -0.00892 0.00099 -0.00836
Al5 0.00007 0.00061 0.00042
Al6 -0.00238 -0.00251 0.00129
Al7 -0.03437 -0.00923 0.00110
Al8 0.00195 0.00049 0.00172
Al9 -0.00016 0.00245 0.00259
Al10 0.04444 0.14961 -0.00304
Cl1 0.00003 -0.01955 -0.00831
Cl2 0.00094 -0.00161 -0.00036
Cl3 0.00013 0.00003 -0.00052
Cl4 0.00401 0.00223 0.00545
Cl5 -0.00201 0.00051 -0.00008
Cl6 0.00149 -0.00068 -0.00015
Cl7 0.00068 -0.00185 0.00154
Cl8 0.00073 0.00151 -0.00065
Cl9 0.00164 -0.00031 -0.00098
Cl10 -0.00074 0.00012 -0.00212
Cl11 0.00976 -0.05479 0.01359
Cl12 0.00317 -0.00039 0.00021
Cl13 -0.00070 0.00172 0.00140
Cl14 0.00070 -0.00094 -0.00233
Cl15 0.00220 -0.00316 -0.00036
Cl16 -0.00209 0.00108 0.00185
Cl17 -0.00039 -0.00060 -0.00005
Cl18 0.00111 -0.00114 -0.00253
Cl19 0.00223 0.00450 -0.00158
Cl20 -0.00313 -0.05073 -0.01088
Cl21 0.00367 0.00012 -0.00014
Cl22 -0.00149 0.00110 0.00045
Cl23 -0.00179 0.00221 0.00003
Cl24 0.00264 -0.00009 -0.00055
Cl25 -0.00025 0.00124 0.00011
Cl26 0.00112 -0.00132 0.00075
Cl27 0.00053 -0.00102 -0.00044
Cl28 -0.00222 -0.00214 -0.00574
Cl29 0.00035 0.00215 -0.00044
Cl30 0.00143 -0.00030 -0.00009
Cl31 -0.00024 0.00079 0.00011
Cl32 0.00049 -0.00128 0.00002
Cl33 -0.00870 -0.01171 0.00090
Cl34 -0.01352 -0.00713 0.00233
Cl35 0.00138 0.00140 -0.00081
Cl36 0.00116 -0.00077 -0.00142
Cl37 -0.00062 0.00146 -0.00071
Cl38 0.00353 0.00088 -0.00477
Cl39 0.00032 -0.00262 0.00024
Cl40 -0.00011 0.00026 0.00048
Cl41 0.00090 0.00080 0.00039
Cl42 -0.00058 -0.01027 -0.01311
Bi1 -0.00080 -0.00193 0.00099
Bi2 -0.00362 -0.00070 -0.00247
Bi3 0.00232 0.01683 0.03063
Bi4 -0.00285 -0.00275 0.00107

Al10 moved by 0.00012 0.00059 0.01499
Al1 -0.00004 0.00266 -0.00448
Al2 0.00134 -0.00234 0.00769
Al3 -0.00101 0.00047 0.00235
Al4 0.03451 0.00016 -0.00020
Al5 0.00040 -0.00031 0.00341
Al6 0.00201 -0.00046 -0.00124
Al7 -0.00803 0.00051 -0.00655
Al8 0.00211 -0.00018 0.00732
Al9 -0.00142 -0.00123 0.00566
Al10 -0.00830 -0.00250 -0.15002
Cl1 -0.00552 0.02586 0.03635
Cl2 0.00135 -0.00137 -0.00360
Cl3 -0.00026 -0.00163 0.00036
Cl4 -0.00090 0.00110 0.00424
Cl5 -0.00249 0.00123 -0.00091
Cl6 0.00111 -0.00063 -0.00277
Cl7 -0.00278 0.00314 -0.00160
Cl8 0.00017 -0.00124 0.00120
Cl9 0.00098 -0.00145 -0.00047
Cl10 -0.00073 0.00025 -0.00068
Cl11 0.00322 -0.00800 0.01078
Cl12 0.00138 -0.00017 0.00082
Cl13 -0.00083 0.00233 0.00014
Cl14 0.00071 -0.00062 -0.00455
Cl15 0.00473 0.00461 -0.00217
Cl16 -0.00134 0.00064 0.00227
Cl17 -0.00017 0.00060 -0.00116
Cl18 0.00083 -0.00160 -0.00304
Cl19 -0.00010 0.00109 0.00162
Cl20 0.00088 -0.00464 0.01151
Cl21 -0.00344 -0.00301 0.00099
Cl22 -0.00002 0.00063 0.00008
Cl23 -0.00108 0.00001 0.00093
Cl24 0.00254 -0.00078 -0.00025
Cl25 -0.00003 0.00087 -0.00094
Cl26 -0.00284 0.00048 -0.00575
Cl27 0.00039 -0.00063 -0.00134
Cl28 -0.00198 0.00124 -0.00196
Cl29 0.00052 -0.00071 0.00019
Cl30 0.00096 -0.00098 -0.00095
Cl31 -0.00054 -0.00019 0.00216
Cl32 0.00054 -0.00112 -0.00056
Cl33 0.00357 -0.00249 0.00950
Cl34 -0.00493 0.00269 0.01588
Cl35 0.00135 0.00343 -0.00090
Cl36 0.00030 -0.00071 -0.00372
Cl37 -0.00024 0.00079 -0.00297
Cl38 0.00082 0.00032 -0.00006
Cl39 0.00072 0.00077 -0.00148
Cl40 -0.00096 0.00051 -0.00174
Cl41 -0.00099 0.00129 0.00107
Cl42 -0.01397 0.01227 0.05678
Bi1 -0.00247 0.00166 0.00492
Bi2 0.00067 0.00032 -0.00272
Bi3 0.00462 -0.03095 0.01830
Bi4 -0.00536 -0.00199 0.00230

Al10 moved by -0.00012 -0.00059 -0.01499
Al1 -0.00154 -0.00047 0.00281
Al2 -0.00223 0.00358 -0.00789
Al3 -0.00111 0.00034 0.00104
Al4 -0.03342 -0.00116 0.00048
Al5 -0.00050 -0.00074 -0.00188
Al6 -0.00287 -0.00114 0.00184
Al7 0.00616 0.00123 0.00605
Al8 -0.00331 0.00034 -0.00505
Al9 -0.00067 0.00357 -0.00504
Al10 0.00848 0.00210 0.14869
Cl1 0.00502 -0.02635 -0.04156
Cl2 0.00081 -0.00278 0.00314
Cl3 0.00003 -0.00085 -0.00061
Cl4 -0.00065 -0.00030 -0.00195
Cl5 -0.00073 0.00147 0.00059
Cl6 0.00139 -0.00031 0.00206
Cl7 0.00219 -0.00207 0.00270
Cl8 0.00081 0.00041 -0.00226
Cl9 0.00025 -0.00192 -0.00006
Cl10 -0.00071 0.00028 0.00061
Cl11 -0.00427 0.00996 -0.01022
Cl12 0.00122 -0.00101 -0.00188
Cl13 -0.00054 0.00186 0.00070
Cl14 0.00112 -0.00203 0.00033
Cl15 -0.00057 -0.01191 0.00142
Cl16 -0.00312 0.00072 0.00066
Cl17 -0.00037 -0.00104 0.00110
Cl18 0.00131 -0.00108 0.00015
Cl19 -0.00120 -0.00072 -0.00019
Cl20 -0.00021 0.00269 -0.01217
Cl21 0.00569 0.00197 -0.00104
Cl22 -0.00130 0.00104 0.00119
Cl23 0.00009 0.00028 -0.00017
Cl24 0.00133 -0.00099 -0.00302
Cl25 -0.00027 0.00024 0.00227
Cl26 0.00356 -0.00155 0.00528
Cl27 0.00091 -0.00053 0.00050
Cl28 0.00191 0.00131 0.00424
Cl29 -0.00071 0.00211 0.00016
Cl30 0.00133 -0.00048 -0.00010
Cl31 0.00009 0.00092 -0.00177
Cl32 0.00054 -0.00049 -0.00040
Cl33 -0.00097 0.00062 -0.01004
Cl34 0.00245 -0.00176 -0.01481
Cl35 -0.00274 -0.00314 0.00120
Cl36 0.00549 -0.00009 0.00096
Cl37 0.00001 0.00096 0.00275
Cl38 0.00040 -0.00189 -0.00108
Cl39 0.00045 -0.00335 0.00142
Cl40 0.00045 0.00058 0.00284
Cl41 0.00001 0.00094 -0.00100
Cl42 0.01375 -0.01094 -0.05252
Bi1 0.00171 -0.00020 -0.00326
Bi2 -0.00041 0.00235 0.00122
Bi3 -0.00693 0.03565 -0.01852
Bi4 0.00237 0.00377 0.00011

Cl1 moved by 0.01500 0.00004 0.00003
Al1 -0.00095 0.00141 -0.00064
Al2 -0.00044 0.00057 -0.00060
Al3 -0.00096 0.00010 0.00170
Al4 0.00111 -0.00183 -0.00344
Al5 -0.00030 -0.00046 0.00075
Al6 -0.00106 -0.00121 0.00041
Al7 -0.00010 -0.00184 0.00005
Al8 -0.00084 -0.00033 0.00008
Al9 -0.00082 0.00136 0.00056
Al10 0.01017 -0.00281 -0.00584
Cl1 -0.03524 0.01197 0.00133
Cl2 0.00106 -0.00187 -0.00057
Cl3 0.00084 -0.00254 0.00014
Cl4 0.00218 0.00372 0.00033
Cl5 -0.00155 0.00151 -0.00021
Cl6 0.00144 -0.00053 -0.00051
Cl7 -0.00031 0.00024 0.00137
Cl8 0.00056 -0.00043 -0.00056
Cl9 0.00065 -0.00169 -0.00027
Cl10 -0.00086 0.00029 -0.00003
Cl11 -0.00265 0.00115 0.00032
Cl12 0.00166 -0.00034 -0.00042
Cl13 -0.00058 0.00189 0.00047
Cl14 0.00091 -0.00139 -0.00179
Cl15 0.00074 -0.00858 0.00073
Cl16 -0.00241 0.00070 0.00126
Cl17 -0.00028 -0.00033 0.00005
Cl18 0.00093 -0.00131 -0.00149
Cl19 -0.00074 0.00014 0.00075
Cl20 -0.00182 -0.00098 -0.00088
Cl21 0.00132 0.00006 0.00011
Cl22 -0.00048 0.00090 0.00066
Cl23 -0.00019 -0.00006 0.00037
Cl24 0.00191 -0.00095 -0.00163
Cl25 -0.00019 0.00054 0.00074
Cl26 0.00033 -0.00048 -0.00009
Cl27 0.00082 -0.00042 -0.00034
Cl28 0.00000 0.00178 0.00176
Cl29 -0.00013 0.00071 0.00019
Cl30 0.00129 -0.00066 -0.00042
Cl31 -0.00020 0.00043 0.00005
Cl32 0.00062 -0.00102 -0.00048
Cl33 0.00968 -0.00058 -0.01047
Cl34 0.00627 0.00390 0.01461
Cl35 -0.00114 0.00530 -0.00143
Cl36 0.00337 -0.00175 -0.00029
Cl37 -0.00009 0.00090 0.00001
Cl38 0.00049 -0.00035 -0.00078
Cl39 0.00049 -0.00129 -0.00002
Cl40 -0.00009 0.00056 0.00069
Cl41 0.00065 0.00165 0.00057
Cl42 -0.00114 0.00002 -0.00046
Bi1 -0.00046 0.00073 0.00053
Bi2 -0.00092 0.00196 -0.00072
Bi3 0.00681 -0.00828 0.00251
Bi4 0.00065 -0.00020 0.00129

Cl1 moved by -0.01500 -0.00004 -0.00003
Al1 -0.00063 0.00080 -0.00105
Al2 -0.00046 0.00068 0.00040
Al3 -0.00117 0.00071 0.00173
Al4 -0.00034 0.00081 0.00378
Al5 0.00019 -0.00058 0.00078
Al6 0.00018 -0.00038 0.00021
Al7 -0.00189 0.00347 -0.00049
Al8 -0.00036 0.00049 0.00219
Al9 -0.00126 0.00101 0.00009
Al10 -0.00921 0.00284 0.00435
Cl1 0.03422 -0.01068 -0.00156
Cl2 0.00111 -0.00228 0.00010
Cl3 -0.00104 0.00001 -0.00038
Cl4 -0.00380 -0.00301 0.00203
Cl5 -0.00168 0.00119 -0.00011
Cl6 0.00108 -0.00043 -0.00021
Cl7 -0.00025 0.00081 -0.00027
Cl8 0.00042 -0.00040 -0.00051
Cl9 0.00058 -0.00168 -0.00027
Cl10 -0.00058 0.00023 -0.00005
Cl11 0.00162 0.00058 0.00037
Cl12 0.00096 -0.00082 -0.00063
Cl13 -0.00078 0.00230 0.00038
Cl14 0.00092 -0.00126 -0.00244
Cl15 0.00340 0.00127 -0.00146
Cl16 -0.00205 0.00067 0.00167
Cl17 -0.00026 -0.00011 -0.00012
Cl18 0.00120 -0.00137 -0.00140
Cl19 -0.00054 0.00026 0.00066
Cl20 0.00250 -0.00069 0.00014
Cl21 0.00099 -0.00109 -0.00018
Cl22 -0.00085 0.00077 0.00061
Cl23 -0.00079 0.00035 0.00040
Cl24 0.00196 -0.00082 -0.00162
Cl25 -0.00011 0.00057 0.00059
Cl26 0.00039 -0.00059 -0.00038
Cl27 0.00048 -0.00074 -0.00050
Cl28 -0.00007 0.00080 0.00056
Cl29 -0.00006 0.00070 0.00016
Cl30 0.00100 -0.00081 -0.00063
Cl31 -0.00025 0.00029 0.00033
Cl32 0.00048 -0.00060 -0.00047
Cl33 -0.00778 -0.00124 0.01014
Cl34 -0.00806 -0.00293 -0.01333
Cl35 -0.00020 -0.00489 0.00168
Cl36 0.00237 0.00101 -0.00250
Cl37 -0.00014 0.00085 -0.00024
Cl38 0.00074 -0.00123 -0.00040
Cl39 0.00068 -0.00130 -0.00003
Cl40 -0.00041 0.00053 0.00041
Cl41 -0.00163 0.00057 -0.00050
Cl42 0.00079 -0.00037 -0.00075
Bi1 -0.00030 0.00072 0.00114
Bi2 0.00114 0.00071 -0.00082
Bi3 -0.00888 0.01239 -0.00265
Bi4 -0.00361 0.00196 0.00109

Cl1 moved by 0.00367 0.01454 -0.00002
Al1 -0.00097 -0.00072 -0.00176
Al2 -0.00066 0.00039 -0.00020
Al3 -0.00137 -0.00028 0.00275
Al4 0.00060 -0.00005 0.00088
Al5 0.00059 -0.00042 0.00054
Al6 -0.00028 -0.00079 0.00033
Al7 -0.00482 -0.00043 0.00070
Al8 -0.00021 0.00094 0.00244
Al9 -0.00122 0.00071 0.00120
Al10 0.00021 0.02003 0.02274
Cl1 0.00295 -0.10686 -0.00314
Cl2 0.00139 -0.00049 -0.00050
Cl3 -0.00102 0.00098 -0.00052
Cl4 0.00492 0.00486 0.00090
Cl5 -0.00179 0.00090 -0.00031
Cl6 0.00114 -0.00028 -0.00013
Cl7 -0.00024 0.00041 0.00032
Cl8 0.00054 -0.00005 -0.00048
Cl9 0.00075 -0.00142 -0.00043
Cl10 -0.00067 0.00030 -0.00071
Cl11 0.00238 0.00776 -0.01141
Cl12 0.00162 -0.00041 -0.00023
Cl13 -0.00092 0.00264 0.00091
Cl14 0.00090 -0.00139 -0.00271
Cl15 0.00747 0.01162 -0.00348
Cl16 -0.00078 0.00084 0.00249
Cl17 -0.00017 0.00002 -0.00014
Cl18 0.00116 -0.00133 -0.00190
Cl19 -0.00028 0.00095 0.00028
Cl20 -0.00178 0.00984 0.00764
Cl21 0.00117 -0.00091 -0.00013
Cl22 -0.00089 0.00075 0.00036
Cl23 -0.00112 0.00111 0.00046
Cl24 0.00247 -0.00077 -0.00090
Cl25 -0.00007 0.00116 0.00007
Cl26 0.00037 -0.00068 -0.00030
Cl27 0.00042 -0.00100 -0.00051
Cl28 -0.00002 -0.00166 -0.00035
Cl29 -0.00002 0.00089 0.00002
Cl30 0.00107 -0.00075 -0.00066
Cl31 -0.00025 0.00028 0.00049
Cl32 0.00028 -0.00079 -0.00006
Cl33 0.00349 -0.00277 -0.00222
Cl34 0.00155 -0.00054 0.00376
Cl35 0.00257 0.00375 -0.00164
Cl36 -0.00039 -0.00316 -0.00193
Cl37 -0.00011 0.00089 -0.00038
Cl38 0.00105 -0.00042 -0.00130
Cl39 0.00075 -0.00126 -0.00020
Cl40 -0.00050 0.00054 0.00053
Cl41 -0.00053 0.00087 0.00004
Cl42 -0.00017 -0.00086 -0.00065
Bi1 -0.00041 0.00051 0.00178
Bi2 0.00007 -0.00056 -0.00289
Bi3 -0.01212 0.05870 -0.01047
Bi4 -0.00810 -0.00156 0.00104

Cl1 moved by -0.00367 -0.01454 0.00002
Al1 -0.00060 0.00295 0.00006
Al2 -0.00024 0.00084 0.00003
Al3 -0.00076 0.00108 0.00068
Al4 0.00016 -0.00093 -0.00045
Al5 -0.00069 -0.00064 0.00099
Al6 -0.00059 -0.00078 0.00029
Al7 0.00284 0.00199 -0.00119
Al8 -0.00099 -0.00079 -0.00016
Al9 -0.00087 0.00165 -0.00053
Al10 0.00051 -0.02007 -0.02360
Cl1 -0.00260 0.10486 0.00374
Cl2 0.00078 -0.00368 0.00001
Cl3 0.00082 -0.00351 0.00029
Cl4 -0.00668 -0.00419 0.00150
Cl5 -0.00144 0.00180 -0.00001
Cl6 0.00137 -0.00067 -0.00059
Cl7 -0.00031 0.00065 0.00076
Cl8 0.00045 -0.00079 -0.00058
Cl9 0.00048 -0.00194 -0.00010
Cl10 -0.00077 0.00023 0.00062
Cl11 -0.00340 -0.00609 0.01232
Cl12 0.00100 -0.00073 -0.00080
Cl13 -0.00045 0.00155 -0.00007
Cl14 0.00093 -0.00126 -0.00152
Cl15 -0.00322 -0.01864 0.00269
Cl16 -0.00366 0.00052 0.00045
Cl17 -0.00036 -0.00046 0.00007
Cl18 0.00098 -0.00135 -0.00100
Cl19 -0.00101 -0.00055 0.00114
Cl20 0.00237 -0.01114 -0.00811
Cl21 0.00113 -0.00014 0.00005
Cl22 -0.00045 0.00092 0.00090
Cl23 0.00013 -0.00083 0.00032
Cl24 0.00140 -0.00100 -0.00234
Cl25 -0.00022 -0.00005 0.00125
Cl26 0.00035 -0.00038 -0.00017
Cl27 0.00087 -0.00016 -0.00034
Cl28 -0.00003 0.00419 0.00265
Cl29 -0.00018 0.00051 0.00033
Cl30 0.00122 -0.00072 -0.00040
Cl31 -0.00020 0.00043 -0.00010
Cl32 0.00080 -0.00081 -0.00089
Cl33 -0.00130 0.00096 0.00155
Cl34 -0.00351 0.00138 -0.00287
Cl35 -0.00388 -0.00334 0.00187
Cl36 0.00614 0.00232 -0.00082
Cl37 -0.00011 0.00087 0.00015
Cl38 0.00018 -0.00115 0.00012
Cl39 0.00043 -0.00132 0.00014
Cl40 -0.00001 0.00055 0.00056
Cl41 -0.00047 0.00134 0.00000
Cl42 -0.00018 0.00051 -0.00057
Bi1 -0.00034 0.00095 -0.00009
Bi2 0.00021 0.00318 0.00134
Bi3 0.00894 -0.05146 0.00913
Bi4 0.00503 0.00336 0.00133

Cl1 moved by 0.00012 0.00059 0.01499
Al1 -0.00072 0.00106 0.00118
Al2 -0.00049 0.00065 -0.00316
Al3 -0.00074 0.00126 -0.00037
Al4 0.00045 -0.00202 -0.00568
Al5 -0.00014 -0.00090 0.00057
Al6 -0.00107 -0.00209 0.00037
Al7 0.00315 0.00499 0.00084
Al8 -0.00274 0.00019 -0.00141
Al9 -0.00100 0.00126 -0.00260
Al10 -0.00141 0.01069 0.04146
Cl1 0.00152 -0.00871 -0.09590
Cl2 0.00088 -0.00219 0.00174
Cl3 0.00017 -0.00175 -0.00031
Cl4 -0.00162 -0.00085 -0.00114
Cl5 -0.00105 0.00162 -0.00003
Cl6 0.00088 -0.00027 0.00083
Cl7 -0.00031 0.00011 0.00222
Cl8 0.00048 -0.00035 -0.00093
Cl9 0.00036 -0.00208 0.00008
Cl10 -0.00065 0.00032 0.00107
Cl11 -0.00405 -0.01041 0.01371
Cl12 0.00060 -0.00148 -0.00178
Cl13 -0.00062 0.00200 -0.00028
Cl14 0.00111 -0.00185 -0.00071
Cl15 -0.00147 -0.01421 0.00205
Cl16 -0.00338 0.00054 0.00028
Cl17 -0.00046 -0.00036 0.00052
Cl18 0.00122 -0.00125 -0.00039
Cl19 -0.00116 -0.00037 0.00102
Cl20 -0.00179 0.01512 -0.00022
Cl21 0.00157 0.00041 0.00016
Cl22 -0.00044 0.00127 0.00152
Cl23 -0.00030 0.00016 -0.00004
Cl24 0.00160 -0.00096 -0.00288
Cl25 -0.00021 0.00039 0.00133
Cl26 0.00042 -0.00062 0.00102
Cl27 0.00084 -0.00047 -0.00019
Cl28 0.00160 -0.00111 0.00281
Cl29 -0.00019 0.00060 0.00045
Cl30 0.00139 -0.00043 0.00009
Cl31 -0.00013 0.00090 -0.00053
Cl32 0.00054 -0.00037 -0.00115
Cl33 -0.01082 -0.00134 0.00853
Cl34 0.01058 0.00426 0.01584
Cl35 -0.00243 -0.00293 0.00078
Cl36 0.00553 0.00014 -0.00045
Cl37 0.00007 0.00062 0.00116
Cl38 0.00018 -0.00151 0.00062
Cl39 0.00041 -0.00148 0.00047
Cl40 -0.00022 0.00076 0.00148
Cl41 0.00053 0.00199 0.00085
Cl42 0.00002 0.00073 0.00092
Bi1 -0.00050 0.00122 -0.00228
Bi2 0.00001 0.00199 0.00274
Bi3 0.00096 0.00456 0.01158
Bi4 0.00304 0.00254 0.00216

Cl1 moved by -0.00012 -0.00059 -0.01499
Al1 -0.00086 0.00113 -0.00285
Al2 -0.00041 0.00059 0.00296
Al3 -0.00139 -0.00045 0.00379
Al4 0.00032 0.00100 0.00600
Al5 0.00004 -0.00014 0.00094
Al6 0.00020 0.00049 0.00026
Al7 -0.00511 -0.00335 -0.00128
Al8 0.00157 -0.00004 0.00366
Al9 -0.00108 0.00111 0.00322
Al10 0.00198 -0.00917 -0.03766
Cl1 -0.00209 0.00820 0.09028
Cl2 0.00128 -0.00199 -0.00222
Cl3 -0.00039 -0.00073 0.00006
Cl4 0.00010 0.00168 0.00345
Cl5 -0.00218 0.00108 -0.00029
Cl6 0.00165 -0.00068 -0.00157
Cl7 -0.00025 0.00095 -0.00112
Cl8 0.00051 -0.00048 -0.00014
Cl9 0.00087 -0.00129 -0.00061
Cl10 -0.00079 0.00021 -0.00115
Cl11 0.00298 0.01180 -0.01264
Cl12 0.00202 0.00031 0.00073
Cl13 -0.00074 0.00218 0.00113
Cl14 0.00071 -0.00080 -0.00351
Cl15 0.00560 0.00686 -0.00279
Cl16 -0.00108 0.00083 0.00265
Cl17 -0.00008 -0.00008 -0.00059
Cl18 0.00092 -0.00143 -0.00250
Cl19 -0.00013 0.00076 0.00039
Cl20 0.00245 -0.01654 -0.00046
Cl21 0.00073 -0.00144 -0.00023
Cl22 -0.00089 0.00040 -0.00025
Cl23 -0.00069 0.00013 0.00081
Cl24 0.00227 -0.00081 -0.00037
Cl25 -0.00009 0.00072 0.00001
Cl26 0.00031 -0.00045 -0.00148
Cl27 0.00046 -0.00069 -0.00065
Cl28 -0.00172 0.00379 -0.00061
Cl29 0.00000 0.00081 -0.00011
Cl30 0.00090 -0.00104 -0.00115
Cl31 -0.00032 -0.00018 0.00091
Cl32 0.00054 -0.00125 0.00020
Cl33 0.01267 -0.00049 -0.00899
Cl34 -0.01218 -0.00328 -0.01458
Cl35 0.00104 0.00327 -0.00048
Cl36 0.00026 -0.00092 -0.00230
Cl37 -0.00030 0.00114 -0.00139
Cl38 0.00104 -0.00007 -0.00180
Cl39 0.00076 -0.00111 -0.00051
Cl40 -0.00029 0.00033 -0.00039
Cl41 -0.00150 0.00024 -0.00079
Cl42 -0.00037 -0.00108 -0.00213
Bi1 -0.00025 0.00023 0.00395
Bi2 0.00023 0.00069 -0.00426
Bi3 -0.00323 -0.00014 -0.01174
Bi4 -0.00599 -0.00076 0.00023

Cl2 moved by 0.01500 0.00004 0.00003
Al1 -0.00095 0.00112 -0.00091
Al2 -0.00029 -0.00206 0.00048
Al3 -0.00037 -0.00070 -0.00155
Al4 0.00043 -0.00087 0.00037
Al5 -0.00138 -0.00060 0.00044
Al6 -0.00049 -0.00082 0.00035
Al7 -0.00097 0.00078 -0.00046
Al8 -0.00056 0.00061 0.00107
Al9 0.00886 0.00041 -0.00097
Al10 0.00060 0.00017 -0.00037
Cl1 -0.00043 0.00078 -0.00025
Cl2 -0.02736 -0.00365 0.00330
Cl3 0.00008 -0.00124 -0.00006
Cl4 -0.00045 0.00031 0.00068
Cl5 0.00163 -0.00099 0.00033
Cl6 0.00579 0.00332 -0.00137
Cl7 -0.00034 0.00097 0.00029
Cl8 0.00053 -0.00041 -0.00049
Cl9 0.00185 -0.00126 0.00024
Cl10 -0.00168 0.00034 0.00005
Cl11 -0.00061 0.00082 0.00037
Cl12 0.00147 -0.00055 -0.00041
Cl13 -0.00078 0.00214 0.00055
Cl14 0.00095 -0.00136 -0.00218
Cl15 0.00040 -0.00151 -0.00120
Cl16 -0.00422 0.00028 0.00142
Cl17 0.00745 -0.00082 -0.00930
Cl18 0.00713 0.00219 0.01061
Cl19 -0.00066 0.00023 0.00074
Cl20 0.00031 -0.00083 -0.00039
Cl21 0.00112 -0.00049 -0.00006
Cl22 -0.00058 0.00085 0.00065
Cl23 -0.00049 0.00009 0.00031
Cl24 0.00225 -0.00082 -0.00158
Cl25 -0.00260 -0.00055 0.00030
Cl26 0.00031 -0.00051 -0.00027
Cl27 0.00122 -0.00074 -0.00033
Cl28 0.00000 0.00128 0.00125
Cl29 0.00006 0.00127 0.00030
Cl30 0.00130 -0.00076 -0.00057
Cl31 -0.00022 0.00035 0.00028
Cl32 0.00064 -0.00087 -0.00044
Cl33 0.00100 -0.00101 -0.00023
Cl34 -0.00103 0.00048 0.00038
Cl35 -0.00047 -0.00083 0.00026
Cl36 0.00285 -0.00049 -0.00142
Cl37 -0.00009 0.00093 -0.00013
Cl38 0.00060 -0.00100 0.00002
Cl39 -0.00179 -0.00017 -0.00142
Cl40 0.00020 0.00076 0.00066
Cl41 -0.00044 0.00116 0.00000
Cl42 -0.00028 -0.00015 -0.00069
Bi1 -0.00114 0.00046 0.00104
Bi2 -0.00037 0.00136 -0.00100
Bi3 -0.00068 0.00177 -0.00004
Bi4 0.00267 0.00083 0.00138

Cl2 moved by -0.01500 -0.00004 -0.00003
Al1 -0.00062 0.00109 -0.00078
Al2 -0.00059 0.00330 -0.00069
Al3 -0.00178 0.00152 0.00497
Al4 0.00033 -0.00014 -0.00004
Al5 0.00129 -0.00044 0.00108
Al6 -0.00038 -0.00078 0.00026
Al7 -0.00100 0.00085 -0.00002
Al8 -0.00064 -0.00046 0.00120
Al9 -0.01099 0.00210 0.00188
Al10 0.00025 -0.00003 -0.00090
Cl1 -0.00038 0.00013 0.00017
Cl2 0.02960 -0.00125 -0.00357
Cl3 -0.00031 -0.00125 -0.00018
Cl4 -0.00111 0.00050 0.00167
Cl5 -0.00498 0.00380 -0.00067
Cl6 -0.00314 -0.00412 0.00062
Cl7 -0.00022 0.00008 0.00081
Cl8 0.00045 -0.00042 -0.00058
Cl9 -0.00062 -0.00211 -0.00077
Cl10 0.00024 0.00019 -0.00013
Cl11 -0.00042 0.00085 0.00038
Cl12 0.00114 -0.00061 -0.00063
Cl13 -0.00059 0.00205 0.00030
Cl14 0.00088 -0.00129 -0.00204
Cl15 0.00376 -0.00581 0.00047
Cl16 -0.00025 0.00105 0.00153
Cl17 -0.00784 0.00034 0.00902
Cl18 -0.00509 -0.00493 -0.01372
Cl19 -0.00062 0.00016 0.00067
Cl20 0.00035 -0.00075 -0.00033
Cl21 0.00118 -0.00054 -0.00002
Cl22 -0.00076 0.00082 0.00061
Cl23 -0.00050 0.00020 0.00045
Cl24 0.00161 -0.00096 -0.00170
Cl25 0.00229 0.00176 0.00104
Cl26 0.00041 -0.00056 -0.00019
Cl27 0.00007 -0.00040 -0.00051
Cl28 -0.00006 0.00128 0.00106
Cl29 -0.00025 0.00013 0.00005
Cl30 0.00099 -0.00071 -0.00048
Cl31 -0.00024 0.00037 0.00010
Cl32 0.00045 -0.00075 -0.00051
Cl33 0.00107 -0.00084 -0.00033
Cl34 -0.00087 0.00043 0.00063
Cl35 -0.00087 0.00125 0.00001
Cl36 0.00294 -0.00031 -0.00134
Cl37 -0.00014 0.00082 -0.00010
Cl38 0.00063 -0.00058 -0.00119
Cl39 0.00293 -0.00249 0.00147
Cl40 -0.00071 0.00033 0.00044
Cl41 -0.00055 0.00106 0.00007
Cl42 -0.00006 -0.00020 -0.00050
Bi1 0.00038 0.00100 0.00063
Bi2 0.00063 0.00130 -0.00053
Bi3 -0.00163 0.00261 -0.00006
Bi4 -0.00568 0.00137 0.00092

Cl2 moved by 0.00367 0.01454 -0.00002
Al1 0.00102 0.00222 0.00057
Al2 -0.00424 -0.00013 0.00132
Al3 -0.00087 0.00074 0.00177
Al4 0.00000 -0.00138 0.00125
Al5 -0.00065 -0.00050 -0.00041
Al6 -0.00048 -0.00125 0.00104
Al7 -0.00124 0.00068 -0.00064
Al8 -0.00090 -0.00197 0.00035
Al9 0.00030 0.02426 0.02619
Al10 0.00039 -0.00034 0.00013
Cl1 -0.00022 0.00209 -0.00024
Cl2 -0.00702 -0.10770 -0.00142
Cl3 -0.00028 -0.00206 0.00002
Cl4 -0.00105 0.00054 0.00167
Cl5 -0.00420 0.00299 -0.00039
Cl6 0.00802 0.00304 -0.00120
Cl7 0.00015 0.00084 -0.00020
Cl8 0.00015 -0.00047 -0.00103
Cl9 0.00085 -0.00171 -0.00025
Cl10 -0.00087 -0.00038 0.00002
Cl11 -0.00042 0.00084 0.00028
Cl12 0.00112 -0.00054 -0.00041
Cl13 -0.00060 0.00157 0.00097
Cl14 0.00095 -0.00113 -0.00187
Cl15 0.00557 -0.00344 -0.00073
Cl16 -0.00642 -0.00037 0.00039
Cl17 0.00098 -0.00221 -0.00105
Cl18 0.00382 -0.00151 0.00285
Cl19 -0.00061 -0.00008 0.00066
Cl20 0.00033 -0.00017 -0.00082
Cl21 0.00127 -0.00020 -0.00023
Cl22 -0.00081 0.00090 0.00051
Cl23 -0.00077 -0.00040 0.00012
Cl24 0.00000 -0.00316 -0.00695
Cl25 -0.00159 0.01360 0.00740
Cl26 0.00070 0.00022 -0.00078
Cl27 0.00069 0.00082 -0.00047
Cl28 0.00053 0.00170 0.00191
Cl29 -0.00006 0.00042 0.00016
Cl30 0.00104 -0.00070 -0.00058
Cl31 -0.00033 0.00053 -0.00041
Cl32 0.00047 -0.00062 0.00026
Cl33 0.00112 -0.00069 -0.00037
Cl34 -0.00087 0.00049 0.00017
Cl35 0.00456 0.01508 -0.00169
Cl36 0.00439 0.00024 -0.00036
Cl37 -0.00003 0.00136 -0.00011
Cl38 0.00065 -0.00098 -0.00071
Cl39 0.00368 0.00544 -0.01441
Cl40 -0.00002 0.00043 0.00022
Cl41 -0.00036 0.00145 -0.00018
Cl42 -0.00014 -0.00011 -0.00130
Bi1 -0.00030 0.00052 0.00098
Bi2 0.00065 0.00250 -0.00113
Bi3 -0.00787 -0.00081 0.00039
Bi4 -0.00020 0.04954 -0.01122

Cl2 moved by -0.00367 -0.01454 0.00002
Al1 -0.00262 -0.00001 -0.00226
Al2 0.00336 0.00145 -0.00150
Al3 -0.00127 0.00005 0.00157
Al4 0.00076 0.00038 -0.00093
Al5 0.00053 -0.00051 0.00194
Al6 -0.00040 -0.00034 -0.00044
Al7 -0.00073 0.00095 0.00015
Al8 -0.00030 0.00211 0.00194
Al9 -0.00225 -0.02174 -0.02624
Al10 0.00047 0.00050 -0.00142
Cl1 -0.00059 -0.00116 0.00019
Cl2 0.00868 0.10640 0.00038
Cl3 0.00006 -0.00043 -0.00026
Cl4 -0.00050 0.00028 0.00067
Cl5 0.00095 -0.00030 0.00007
Cl6 -0.00528 -0.00388 0.00042
Cl7 -0.00071 0.00020 0.00131
Cl8 0.00084 -0.00035 -0.00002
Cl9 0.00039 -0.00164 -0.00027
Cl10 -0.00058 0.00091 -0.00007
Cl11 -0.00061 0.00083 0.00047
Cl12 0.00150 -0.00062 -0.00064
Cl13 -0.00077 0.00261 -0.00013
Cl14 0.00088 -0.00151 -0.00236
Cl15 -0.00142 -0.00381 -0.00002
Cl16 0.00202 0.00175 0.00254
Cl17 -0.00164 0.00175 0.00109
Cl18 -0.00164 -0.00111 -0.00565
Cl19 -0.00067 0.00047 0.00076
Cl20 0.00033 -0.00141 0.00011
Cl21 0.00104 -0.00083 0.00016
Cl22 -0.00052 0.00077 0.00076
Cl23 -0.00022 0.00068 0.00065
Cl24 0.00389 0.00142 0.00379
Cl25 0.00136 -0.01287 -0.00632
Cl26 0.00002 -0.00129 0.00032
Cl27 0.00061 -0.00197 -0.00037
Cl28 -0.00060 0.00087 0.00039
Cl29 -0.00012 0.00100 0.00019
Cl30 0.00126 -0.00076 -0.00047
Cl31 -0.00012 0.00019 0.00080
Cl32 0.00061 -0.00101 -0.00121
Cl33 0.00094 -0.00117 -0.00019
Cl34 -0.00102 0.00042 0.00086
Cl35 -0.00600 -0.01498 0.00199
Cl36 0.00137 -0.00105 -0.00241
Cl37 -0.00020 0.00040 -0.00013
Cl38 0.00058 -0.00061 -0.00044
Cl39 -0.00252 -0.00807 0.01419
Cl40 -0.00049 0.00065 0.00086
Cl41 -0.00062 0.00077 0.00025
Cl42 -0.00020 -0.00024 0.00010
Bi1 -0.00047 0.00090 0.00069
Bi2 -0.00040 0.00017 -0.00040
Bi3 0.00567 0.00516 -0.00049
Bi4 -0.00264 -0.05038 0.01505

Cl2 moved by 0.00012 0.00059 0.01499
Al1 -0.00168 0.00151 -0.00379
Al2 0.00482 0.00456 0.00097
Al3 -0.00107 -0.00108 -0.00438
Al4 0.00071 0.00052 -0.00220
Al5 0.00038 -0.00031 0.00315
Al6 -0.00040 -0.00057 -0.00184
Al7 -0.00106 0.00071 -0.00395
Al8 -0.00026 0.00011 0.00341
Al9 -0.00156 0.01187 0.03807
Al10 0.00030 0.00021 -0.00397
Cl1 -0.00073 0.00036 0.00195
Cl2 0.00434 -0.00751 -0.09030
Cl3 0.00052 -0.00117 0.00029
Cl4 -0.00177 0.00095 0.00371
Cl5 -0.00135 0.00107 -0.00063
Cl6 -0.00010 -0.00154 -0.00250
Cl7 -0.00078 -0.00021 0.00189
Cl8 0.00056 -0.00056 0.00057
Cl9 0.00167 -0.00072 0.00068
Cl10 -0.00043 0.00123 0.00159
Cl11 -0.00056 0.00071 0.00091
Cl12 0.00123 -0.00041 0.00026
Cl13 -0.00082 0.00246 -0.00057
Cl14 0.00086 -0.00095 -0.00295
Cl15 -0.00086 -0.00374 -0.00009
Cl16 0.00081 0.00106 0.00284
Cl17 -0.01056 0.00049 0.00790
Cl18 0.01122 0.00307 0.01229
Cl19 -0.00059 0.00008 0.00217
Cl20 0.00034 -0.00095 0.00058
Cl21 0.00103 -0.00067 0.00033
Cl22 -0.00052 0.00093 0.00115
Cl23 -0.00029 0.00019 0.00088
Cl24 0.00250 0.00026 -0.00121
Cl25 -0.00077 0.01608 -0.00218
Cl26 -0.00031 -0.00133 0.00023
Cl27 0.00057 -0.00078 -0.00080
Cl28 -0.00064 0.00108 0.00011
Cl29 0.00032 0.00169 0.00046
Cl30 0.00126 -0.00060 0.00010
Cl31 -0.00013 0.00011 0.00129
Cl32 0.00056 -0.00095 -0.00117
Cl33 0.00089 -0.00103 0.00035
Cl34 -0.00076 0.00056 0.00165
Cl35 -0.00526 -0.01407 0.00202
Cl36 0.00151 -0.00085 -0.00259
Cl37 -0.00013 0.00105 -0.00096
Cl38 0.00061 -0.00117 0.00114
Cl39 -0.00447 -0.01515 0.01883
Cl40 -0.00078 0.00005 -0.00045
Cl41 -0.00065 0.00088 0.00047
Cl42 -0.00009 -0.00012 0.00077
Bi1 -0.00111 -0.00112 0.00119
Bi2 0.00041 0.00060 -0.00060
Bi3 0.00496 0.00358 0.00007
Bi4 -0.00191 -0.00048 0.01289

Cl2 moved by -0.00012 -0.00059 -0.01499
Al1 0.00011 0.00070 0.00211
Al2 -0.00573 -0.00333 -0.00121
Al3 -0.00107 0.00189 0.00782
Al4 0.00004 -0.00153 0.00254
Al5 -0.00047 -0.00075 -0.00162
Al6 -0.00047 -0.00102 0.00245
Al7 -0.00091 0.00092 0.00347
Al8 -0.00095 0.00006 -0.00115
Al9 -0.00032 -0.01138 -0.04252
Al10 0.00055 -0.00006 0.00272
Cl1 -0.00007 0.00058 -0.00202
Cl2 -0.00235 0.00522 0.09556
Cl3 -0.00073 -0.00132 -0.00053
Cl4 0.00018 -0.00012 -0.00131
Cl5 -0.00185 0.00161 0.00031
Cl6 0.00257 0.00057 0.00181
Cl7 0.00023 0.00126 -0.00079
Cl8 0.00042 -0.00027 -0.00164
Cl9 -0.00045 -0.00266 -0.00121
Cl10 -0.00101 -0.00071 -0.00167
Cl11 -0.00047 0.00096 -0.00016
Cl12 0.00138 -0.00075 -0.00130
Cl13 -0.00055 0.00173 0.00141
Cl14 0.00097 -0.00170 -0.00127
Cl15 0.00506 -0.00351 -0.00066
Cl16 -0.00527 0.00029 0.00010
Cl17 0.01021 -0.00096 -0.00806
Cl18 -0.00934 -0.00583 -0.01538
Cl19 -0.00070 0.00031 -0.00076
Cl20 0.00032 -0.00062 -0.00130
Cl21 0.00127 -0.00037 -0.00040
Cl22 -0.00082 0.00074 0.00012
Cl23 -0.00070 0.00010 -0.00012
Cl24 0.00135 -0.00206 -0.00211
Cl25 0.00048 -0.01504 0.00348
Cl26 0.00103 0.00027 -0.00069
Cl27 0.00073 -0.00038 -0.00004
Cl28 0.00058 0.00147 0.00220
Cl29 -0.00052 -0.00029 -0.00011
Cl30 0.00103 -0.00087 -0.00115
Cl31 -0.00032 0.00061 -0.00091
Cl32 0.00052 -0.00067 0.00021
Cl33 0.00118 -0.00082 -0.00092
Cl34 -0.00114 0.00036 -0.00064
Cl35 0.00387 0.01436 -0.00171
Cl36 0.00427 0.00004 -0.00018
Cl37 -0.00010 0.00070 0.00074
Cl38 0.00061 -0.00041 -0.00232
Cl39 0.00572 0.01295 -0.01936
Cl40 0.00027 0.00105 0.00156
Cl41 -0.00033 0.00134 -0.00041
Cl42 -0.00025 -0.00023 -0.00197
Bi1 0.00036 0.00258 0.00047
Bi2 -0.00015 0.00206 -0.00092
Bi3 -0.00722 0.00079 -0.00016
Bi4 -0.00108 0.00213 -0.01040

Cl3 moved by 0.01500 0.00004 0.00003
Al1 0.01137 -0.01623 0.00223
Al2 -0.00001 0.00057 0.00022
Al3 -0.00130 0.00069 0.00080
Al4 0.00041 -0.00098 0.00078
Al5 0.00062 -0.00253 0.00224
Al6 0.00000 -0.00343 0.00105
Al7 -0.00352 -0.00097 -0.00772
Al8 -0.00070 -0.00075 0.00137
Al9 -0.00102 0.00170 -0.00048
Al10 -0.00112 0.00019 -0.00076
Cl1 0.00053 -0.00070 0.00027
Cl2 0.00127 -0.00231 0.00040
Cl3 -0.10763 0.00912 0.01517
Cl4 0.01563 0.00346 0.01006
Cl5 -0.00147 0.00195 -0.00035
Cl6 0.00074 -0.00019 -0.00063
Cl7 -0.00027 0.00058 0.00047
Cl8 -0.00066 0.00321 -0.00336
Cl9 0.00046 -0.00184 -0.00016
Cl10 -0.00045 0.00015 0.00016
Cl11 0.00507 0.00046 -0.00019
Cl12 0.00443 0.00048 0.00179
Cl13 -0.00301 0.00273 -0.00397
Cl14 0.00087 -0.00123 -0.00209
Cl15 0.00421 -0.00483 -0.00067
Cl16 -0.00336 0.00407 0.00439
Cl17 -0.00058 -0.00037 -0.00004
Cl18 0.00140 -0.00141 -0.00126
Cl19 -0.00050 -0.00032 0.00190
Cl20 0.00069 -0.00074 -0.00033
Cl21 0.00123 -0.00007 -0.00022
Cl22 -0.00132 0.00115 0.00054
Cl23 0.00517 -0.01003 0.00143
Cl24 0.01864 0.01300 -0.00165
Cl25 -0.00016 0.00040 0.00203
Cl26 0.00033 -0.00041 -0.00038
Cl27 0.00055 -0.00017 -0.00062
Cl28 0.00014 0.00137 0.00116
Cl29 -0.00020 0.00048 0.00037
Cl30 0.00077 -0.00045 -0.00128
Cl31 -0.00083 0.00098 0.00014
Cl32 -0.00054 0.00180 -0.00178
Cl33 0.00214 -0.00011 0.00013
Cl34 -0.00066 0.00040 0.00019
Cl35 -0.00005 0.00089 0.00018
Cl36 0.00311 -0.00022 -0.00143
Cl37 -0.00009 0.00103 -0.00026
Cl38 0.00118 -0.00093 -0.00012
Cl39 0.00055 -0.00138 0.00005
Cl40 -0.00059 0.00078 0.00012
Cl41 -0.00069 0.00144 -0.00011
Cl42 0.00016 -0.00010 -0.00057
Bi1 0.00030 0.00081 0.00102
Bi2 0.05791 -0.00383 -0.01532
Bi3 -0.00248 0.00304 -0.00028
Bi4 -0.00669 -0.00039 -0.00460

Cl3 moved by -0.01500 -0.00004 -0.00003
Al1 -0.01311 0.01827 -0.00392
Al2 -0.00089 0.00068 -0.00042
Al3 -0.00083 0.00014 0.00261
Al4 0.00034 -0.00004 -0.00045
Al5 -0.00070 0.00146 -0.00071
Al6 -0.00087 0.00175 -0.00041
Al7 0.00158 0.00258 0.00716
Al8 -0.00050 0.00088 0.00091
Al9 -0.00107 0.00068 0.00113
Al10 0.00195 -0.00007 -0.00049
Cl1 -0.00135 0.00166 -0.00037
Cl2 0.00089 -0.00185 -0.00088
Cl3 0.10336 -0.01152 -0.01458
Cl4 -0.01685 -0.00260 -0.00756
Cl5 -0.00176 0.00076 0.00003
Cl6 0.00177 -0.00075 -0.00009
Cl7 -0.00028 0.00047 0.00063
Cl8 0.00167 -0.00388 0.00215
Cl9 0.00076 -0.00153 -0.00037
Cl10 -0.00099 0.00038 -0.00024
Cl11 -0.00619 0.00128 0.00105
Cl12 -0.00172 -0.00161 -0.00276
Cl13 0.00160 0.00146 0.00475
Cl14 0.00095 -0.00141 -0.00214
Cl15 0.00000 -0.00242 -0.00010
Cl16 -0.00101 -0.00255 -0.00131
Cl17 0.00004 -0.00007 -0.00003
Cl18 0.00074 -0.00127 -0.00163
Cl19 -0.00079 0.00070 -0.00047
Cl20 -0.00003 -0.00084 -0.00039
Cl21 0.00108 -0.00095 0.00015
Cl22 -0.00003 0.00052 0.00072
Cl23 -0.00610 0.01011 -0.00063
Cl24 -0.01503 -0.01513 -0.00151
Cl25 -0.00014 0.00070 -0.00069
Cl26 0.00040 -0.00065 -0.00009
Cl27 0.00074 -0.00098 -0.00022
Cl28 -0.00020 0.00119 0.00115
Cl29 0.00000 0.00092 -0.00002
Cl30 0.00151 -0.00101 0.00020
Cl31 0.00038 -0.00024 0.00024
Cl32 0.00162 -0.00340 0.00082
Cl33 -0.00006 -0.00172 -0.00069
Cl34 -0.00123 0.00050 0.00082
Cl35 -0.00133 -0.00058 0.00010
Cl36 0.00266 -0.00058 -0.00133
Cl37 -0.00014 0.00073 0.00003
Cl38 0.00005 -0.00066 -0.00104
Cl39 0.00063 -0.00121 -0.00010
Cl40 0.00007 0.00032 0.00097
Cl41 -0.00029 0.00079 0.00017
Cl42 -0.00050 -0.00024 -0.00062
Bi1 -0.00104 0.00064 0.00065
Bi2 -0.05360 0.00666 0.01264
Bi3 0.00023 0.00133 0.00019
Bi4 0.00358 0.00221 0.00700

Cl3 moved by 0.00367 0.01454 -0.00002
Al1 -0.00026 0.03855 -0.00636
Al2 -0.00005 0.00082 0.00054
Al3 -0.00121 0.00117 0.00125
Al4 -0.00001 -0.00170 -0.00074
Al5 -0.00029 -0.00187 0.00423
Al6 -0.00063 -0.00499 0.00161
Al7 -0.00287 0.00062 -0.00377
Al8 -0.00086 -0.00129 0.00123
Al9 -0.00103 0.00228 0.00010
Al10 0.00069 -0.00132 -0.00098
Cl1 -0.00143 0.00273 -0.00055
Cl2 0.00114 -0.00294 0.00003
Cl3 -0.01564 -0.09449 0.01175
Cl4 0.00738 0.00203 0.00519
Cl5 -0.00108 0.00200 -0.00056
Cl6 0.00089 -0.00048 -0.00099
Cl7 -0.00026 0.00058 0.00066
Cl8 0.00107 0.00803 -0.01073
Cl9 0.00038 -0.00196 -0.00020
Cl10 -0.00050 0.00007 0.00004
Cl11 -0.00004 0.00100 0.00115
Cl12 0.00537 -0.00042 0.00041
Cl13 -0.00150 0.00227 -0.00239
Cl14 0.00086 -0.00101 -0.00207
Cl15 0.00407 -0.00353 -0.00054
Cl16 0.00118 0.01572 0.01446
Cl17 -0.00055 -0.00061 -0.00003
Cl18 0.00128 -0.00153 -0.00143
Cl19 -0.00048 -0.00068 0.00136
Cl20 0.00025 0.00041 -0.00037
Cl21 0.00168 0.00060 -0.00017
Cl22 -0.00125 0.00108 0.00029
Cl23 -0.01469 0.00540 0.00054
Cl24 0.01786 0.00941 -0.00178
Cl25 -0.00010 0.00011 0.00195
Cl26 0.00035 -0.00023 -0.00049
Cl27 0.00085 0.00043 -0.00100
Cl28 0.00002 0.00148 0.00126
Cl29 -0.00031 0.00046 0.00031
Cl30 0.00071 -0.00015 -0.00182
Cl31 -0.00041 0.00184 -0.00054
Cl32 0.00526 0.00231 -0.00454
Cl33 0.00162 -0.00011 -0.00016
Cl34 -0.00131 0.00259 0.00232
Cl35 0.00006 0.00086 0.00009
Cl36 0.00308 -0.00006 -0.00116
Cl37 -0.00008 0.00117 -0.00034
Cl38 0.00094 -0.00115 0.00021
Cl39 0.00045 -0.00146 -0.00001
Cl40 -0.00035 0.00071 0.00010
Cl41 -0.00029 0.00179 -0.00018
Cl42 -0.00025 0.00009 -0.00035
Bi1 0.00065 0.00086 0.00141
Bi2 -0.00115 0.01052 -0.00469
Bi3 -0.00155 -0.00020 -0.00013
Bi4 -0.00767 0.00218 -0.00342

Cl3 moved by -0.00367 -0.01454 0.00002
Al1 -0.00138 -0.04122 0.00577
Al2 -0.00086 0.00042 -0.00075
Al3 -0.00092 -0.00036 0.00218
Al4 0.00077 0.00070 0.00107
Al5 0.00020 0.00086 -0.00267
Al6 -0.00024 0.00340 -0.00100
Al7 0.00089 0.00102 0.00337
Al8 -0.00035 0.00144 0.00104
Al9 -0.00106 0.00008 0.00053
Al10 0.00018 0.00149 -0.00026
Cl1 0.00059 -0.00180 0.00046
Cl2 0.00103 -0.00120 -0.00049
Cl3 0.01558 0.09726 -0.01297
Cl4 -0.00904 -0.00123 -0.00292
Cl5 -0.00214 0.00069 0.00023
Cl6 0.00162 -0.00047 0.00027
Cl7 -0.00029 0.00048 0.00044
Cl8 -0.00008 -0.00889 0.00982
Cl9 0.00085 -0.00141 -0.00033
Cl10 -0.00094 0.00045 -0.00012
Cl11 -0.00098 0.00066 -0.00043
Cl12 -0.00268 -0.00074 -0.00144
Cl13 0.00013 0.00191 0.00326
Cl14 0.00097 -0.00164 -0.00216
Cl15 0.00010 -0.00370 -0.00022
Cl16 -0.00564 -0.01472 -0.01187
Cl17 0.00001 0.00016 -0.00004
Cl18 0.00086 -0.00115 -0.00146
Cl19 -0.00081 0.00107 0.00004
Cl20 0.00041 -0.00199 -0.00035
Cl21 0.00062 -0.00163 0.00010
Cl22 -0.00008 0.00060 0.00097
Cl23 0.01382 -0.00517 0.00027
Cl24 -0.01438 -0.01141 -0.00140
Cl25 -0.00020 0.00101 -0.00061
Cl26 0.00037 -0.00083 0.00003
Cl27 0.00045 -0.00159 0.00015
Cl28 -0.00008 0.00107 0.00105
Cl29 0.00012 0.00095 0.00004
Cl30 0.00158 -0.00132 0.00077
Cl31 -0.00004 -0.00112 0.00092
Cl32 -0.00399 -0.00379 0.00344
Cl33 0.00045 -0.00175 -0.00041
Cl34 -0.00061 -0.00160 -0.00124
Cl35 -0.00145 -0.00054 0.00020
Cl36 0.00270 -0.00074 -0.00160
Cl37 -0.00015 0.00058 0.00011
Cl38 0.00029 -0.00043 -0.00138
Cl39 0.00072 -0.00114 -0.00003
Cl40 -0.00016 0.00038 0.00099
Cl41 -0.00070 0.00043 0.00024
Cl42 -0.00010 -0.00044 -0.00085
Bi1 -0.00141 0.00059 0.00026
Bi2 0.00145 -0.00782 0.00317
Bi3 -0.00071 0.00458 0.00002
Bi4 0.00468 -0.00044 0.00581

Cl3 moved by 0.00012 0.00059 0.01499
Al1 -0.00036 -0.00005 0.00885
Al2 -0.00061 0.00074 -0.00084
Al3 -0.00111 0.00038 0.00153
Al4 0.00056 0.00004 0.00003
Al5 -0.00016 0.00034 -0.00022
Al6 -0.00060 0.00369 0.00017
Al7 -0.00200 0.00166 0.00232
Al8 -0.00037 0.00035 0.00062
Al9 -0.00110 0.00103 -0.00044
Al10 0.00044 0.00042 -0.00017
Cl1 -0.00018 0.00007 -0.00023
Cl2 0.00114 -0.00198 0.00018
Cl3 0.01450 0.00380 -0.03455
Cl4 -0.00553 -0.00058 -0.00144
Cl5 -0.00178 0.00105 -0.00001
Cl6 0.00144 -0.00044 -0.00013
Cl7 -0.00029 0.00045 0.00058
Cl8 -0.00054 -0.01378 0.01073
Cl9 0.00076 -0.00171 -0.00022
Cl10 -0.00077 0.00032 0.00017
Cl11 -0.00328 0.00132 0.00137
Cl12 0.00566 -0.00064 -0.00150
Cl13 -0.00217 0.00163 0.00125
Cl14 0.00087 -0.00138 -0.00159
Cl15 0.00237 -0.00325 -0.00046
Cl16 -0.00042 0.01209 0.00684
Cl17 -0.00024 -0.00021 0.00005
Cl18 0.00107 -0.00127 -0.00113
Cl19 -0.00057 0.00027 0.00039
Cl20 0.00033 -0.00095 -0.00066
Cl21 0.00067 -0.00124 0.00014
Cl22 0.00004 0.00062 0.00104
Cl23 0.00317 -0.00223 -0.00193
Cl24 -0.00087 -0.00274 -0.00385
Cl25 -0.00012 0.00053 0.00063
Cl26 0.00035 -0.00065 0.00006
Cl27 0.00058 -0.00066 -0.00028
Cl28 -0.00007 0.00122 0.00114
Cl29 0.00010 0.00081 0.00015
Cl30 0.00167 -0.00123 0.00108
Cl31 -0.00015 -0.00029 -0.00065
Cl32 -0.00059 -0.00216 0.00025
Cl33 0.00118 -0.00096 -0.00051
Cl34 -0.00113 0.00121 0.00068
Cl35 -0.00053 0.00015 0.00006
Cl36 0.00269 -0.00049 -0.00142
Cl37 -0.00015 0.00068 0.00026
Cl38 0.00069 -0.00081 -0.00030
Cl39 0.00059 -0.00133 0.00011
Cl40 -0.00011 0.00054 0.00089
Cl41 -0.00055 0.00086 0.00004
Cl42 -0.00026 -0.00031 -0.00069
Bi1 -0.00132 0.00084 -0.00052
Bi2 -0.00829 0.00111 0.00943
Bi3 -0.00117 0.00222 0.00062
Bi4 -0.00351 0.00092 0.00209

Cl3 moved by -0.00012 -0.00059 -0.01499
Al1 -0.00128 0.00239 -0.01062
Al2 -0.00029 0.00051 0.00064
Al3 -0.00102 0.00043 0.00190
Al4 0.00020 -0.00104 0.00030
Al5 0.00007 -0.00138 0.00175
Al6 -0.00027 -0.00525 0.00046
Al7 0.00003 -0.00001 -0.00275
Al8 -0.00084 -0.00020 0.00164
Al9 -0.00099 0.00134 0.00107
Al10 0.00042 -0.00028 -0.00109
Cl1 -0.00062 0.00085 0.00014
Cl2 0.00102 -0.00217 -0.00065
Cl3 -0.01441 -0.00620 0.03404
Cl4 0.00391 0.00137 0.00372
Cl5 -0.00145 0.00165 -0.00031
Cl6 0.00107 -0.00051 -0.00058
Cl7 -0.00027 0.00060 0.00052
Cl8 0.00150 0.01263 -0.01152
Cl9 0.00047 -0.00165 -0.00031
Cl10 -0.00067 0.00020 -0.00025
Cl11 0.00217 0.00038 -0.00060
Cl12 -0.00297 -0.00050 0.00049
Cl13 0.00089 0.00256 -0.00044
Cl14 0.00096 -0.00127 -0.00264
Cl15 0.00181 -0.00398 -0.00030
Cl16 -0.00403 -0.01092 -0.00393
Cl17 -0.00030 -0.00023 -0.00012
Cl18 0.00106 -0.00141 -0.00177
Cl19 -0.00071 0.00012 0.00102
Cl20 0.00032 -0.00062 -0.00006
Cl21 0.00163 0.00020 -0.00021
Cl22 -0.00136 0.00105 0.00023
Cl23 -0.00425 0.00257 0.00268
Cl24 0.00480 0.00100 0.00058
Cl25 -0.00018 0.00058 0.00071
Cl26 0.00037 -0.00041 -0.00052
Cl27 0.00071 -0.00050 -0.00056
Cl28 0.00001 0.00134 0.00117
Cl29 -0.00029 0.00060 0.00019
Cl30 0.00063 -0.00024 -0.00212
Cl31 -0.00030 0.00102 0.00102
Cl32 0.00172 0.00056 -0.00121
Cl33 0.00088 -0.00089 -0.00006
Cl34 -0.00077 -0.00028 0.00034
Cl35 -0.00085 0.00016 0.00023
Cl36 0.00309 -0.00031 -0.00135
Cl37 -0.00008 0.00107 -0.00049
Cl38 0.00053 -0.00078 -0.00087
Cl39 0.00059 -0.00126 -0.00016
Cl40 -0.00040 0.00056 0.00020
Cl41 -0.00043 0.00136 0.00002
Cl42 -0.00009 -0.00004 -0.00051
Bi1 0.00055 0.00061 0.00218
Bi2 0.00832 0.00167 -0.01083
Bi3 -0.00109 0.00213 -0.00072
Bi4 0.00049 0.00085 0.00028

Cl4 moved by 0.01500 0.00004 0.00003
Al1 -0.00520 -0.00571 0.00052
Al2 -0.00112 0.00057 -0.00091
Al3 -0.00060 0.00007 0.00002
Al4 -0.00067 -0.00055 -0.00008
Al5 0.00066 0.00152 -0.00190
Al6 -0.00063 -0.00135 0.00058
Al7 0.01358 -0.00462 -0.01912
Al8 0.00014 0.00001 0.00121
Al9 -0.00126 0.00117 0.00057
Al10 -0.00127 -0.00441 -0.00056
Cl1 0.00262 0.00577 -0.00115
Cl2 0.00141 -0.00245 -0.00120
Cl3 0.01598 0.00309 -0.00510
Cl4 -0.09504 -0.00171 0.00944
Cl5 -0.00244 0.00112 0.00016
Cl6 0.00177 -0.00055 0.00027
Cl7 -0.00008 0.00050 0.00081
Cl8 0.00082 0.00047 -0.00119
Cl9 0.00005 -0.00161 -0.00005
Cl10 -0.00064 0.00038 0.00032
Cl11 0.01262 0.00767 0.01289
Cl12 0.01143 -0.00379 -0.01105
Cl13 -0.00170 0.00071 0.00669
Cl14 0.00079 -0.00124 -0.00206
Cl15 0.00214 -0.00325 -0.00016
Cl16 -0.00087 0.00131 0.00219
Cl17 0.00020 -0.00016 -0.00007
Cl18 0.00089 -0.00133 -0.00134
Cl19 -0.00216 -0.00033 0.00291
Cl20 0.00034 -0.00032 -0.00042
Cl21 0.00150 -0.00043 -0.00008
Cl22 -0.00087 0.00097 0.00055
Cl23 -0.00071 0.00458 -0.00160
Cl24 0.00887 -0.00337 -0.00101
Cl25 -0.00007 0.00045 0.00047
Cl26 0.00051 -0.00064 0.00005
Cl27 0.00025 -0.00089 -0.00004
Cl28 -0.00029 0.00120 0.00089
Cl29 -0.00043 0.00042 0.00056
Cl30 0.00101 -0.00071 -0.00074
Cl31 0.00048 0.00039 0.00015
Cl32 0.00041 -0.00468 0.00217
Cl33 -0.00065 0.00133 0.00066
Cl34 0.00017 0.00091 0.00049
Cl35 -0.00045 0.00017 0.00005
Cl36 0.00236 -0.00043 -0.00159
Cl37 -0.00022 0.00092 -0.00006
Cl38 -0.00005 -0.00067 -0.00031
Cl39 0.00087 -0.00119 -0.00006
Cl40 -0.00002 0.00020 0.00129
Cl41 -0.00031 0.00094 0.00008
Cl42 0.00039 0.00043 -0.00017
Bi1 0.00023 0.00070 0.00063
Bi2 0.03985 0.00519 0.00171
Bi3 -0.00009 0.00042 0.00102
Bi4 -0.00449 0.00278 0.00267

Cl4 moved by -0.01500 -0.00004 -0.00003
Al1 0.00362 0.00801 -0.00224
Al2 0.00023 0.00067 0.00072
Al3 -0.00153 0.00076 0.00350
Al4 0.00143 -0.00047 0.00042
Al5 -0.00076 -0.00259 0.00345
Al6 -0.00025 -0.00023 0.00002
Al7 -0.01534 0.00629 0.01880
Al8 -0.00135 0.00014 0.00106
Al9 -0.00082 0.00119 0.00010
Al10 0.00222 0.00457 -0.00071
Cl1 -0.00335 -0.00471 0.00105
Cl2 0.00076 -0.00171 0.00071
Cl3 -0.01654 -0.00564 0.00497
Cl4 0.09644 0.00275 -0.00697
Cl5 -0.00077 0.00158 -0.00048
Cl6 0.00074 -0.00040 -0.00099
Cl7 -0.00048 0.00056 0.00029
Cl8 0.00016 -0.00131 0.00014
Cl9 0.00119 -0.00175 -0.00049
Cl10 -0.00081 0.00014 -0.00042
Cl11 -0.01350 -0.00589 -0.01186
Cl12 -0.00901 0.00272 0.01032
Cl13 0.00036 0.00350 -0.00595
Cl14 0.00104 -0.00141 -0.00217
Cl15 0.00204 -0.00398 -0.00059
Cl16 -0.00359 0.00004 0.00073
Cl17 -0.00074 -0.00028 -0.00001
Cl18 0.00125 -0.00135 -0.00156
Cl19 0.00087 0.00078 -0.00171
Cl20 0.00031 -0.00127 -0.00028
Cl21 0.00080 -0.00061 0.00001
Cl22 -0.00046 0.00069 0.00071
Cl23 -0.00025 -0.00436 0.00241
Cl24 -0.00491 0.00146 -0.00221
Cl25 -0.00023 0.00066 0.00085
Cl26 0.00021 -0.00042 -0.00052
Cl27 0.00105 -0.00027 -0.00081
Cl28 0.00023 0.00136 0.00142
Cl29 0.00025 0.00101 -0.00023
Cl30 0.00129 -0.00076 -0.00031
Cl31 -0.00093 0.00032 0.00024
Cl32 0.00067 0.00313 -0.00315
Cl33 0.00265 -0.00335 -0.00132
Cl34 -0.00207 0.00000 0.00053
Cl35 -0.00093 0.00014 0.00024
Cl36 0.00341 -0.00037 -0.00117
Cl37 -0.00001 0.00083 -0.00018
Cl38 0.00128 -0.00091 -0.00089
Cl39 0.00030 -0.00140 0.00001
Cl40 -0.00050 0.00090 -0.00021
Cl41 -0.00067 0.00128 -0.00002
Cl42 -0.00075 -0.00078 -0.00103
Bi1 -0.00101 0.00074 0.00105
Bi2 -0.04258 -0.00293 -0.00390
Bi3 -0.00215 0.00395 -0.00113
Bi4 0.00150 -0.00098 -0.00025

Cl4 moved by 0.00367 0.01454 -0.00002
Al1 -0.00113 -0.00157 0.00013
Al2 -0.00061 0.00079 -0.00088
Al3 -0.00120 0.00180 0.00271
Al4 -0.00024 -0.00086 -0.00013
Al5 0.00011 0.00019 -0.00036
Al6 -0.00019 -0.00145 0.00051
Al7 0.00125 0.01089 0.00408
Al8 -0.00032 0.00012 0.00123
Al9 -0.00113 0.00138 -0.00008
Al10 -0.00377 -0.00188 0.00013
Cl1 0.00367 0.00551 -0.00172
Cl2 0.00107 -0.00201 0.00004
Cl3 0.00679 0.00071 -0.00235
Cl4 -0.02641 -0.03522 -0.01833
Cl5 -0.00193 0.00128 -0.00026
Cl6 0.00140 -0.00053 -0.00012
Cl7 -0.00019 0.00049 0.00097
Cl8 0.00050 -0.00002 -0.00107
Cl9 0.00077 -0.00176 -0.00032
Cl10 -0.00090 0.00017 -0.00010
Cl11 0.00690 0.00219 0.00670
Cl12 -0.00232 -0.00324 -0.00029
Cl13 -0.00118 0.00178 0.00244
Cl14 0.00088 -0.00122 -0.00188
Cl15 0.00254 0.00139 0.00266
Cl16 -0.00201 0.00099 0.00178
Cl17 -0.00026 -0.00034 0.00006
Cl18 0.00109 -0.00140 -0.00122
Cl19 -0.00071 0.00098 -0.00751
Cl20 0.00066 -0.00004 -0.00106
Cl21 0.00130 -0.00026 -0.00007
Cl22 -0.00082 0.00119 0.00109
Cl23 -0.00069 0.00008 0.00038
Cl24 -0.00005 0.00130 -0.00218
Cl25 -0.00016 0.00053 0.00086
Cl26 0.00045 -0.00053 0.00011
Cl27 0.00047 -0.00074 -0.00019
Cl28 -0.00006 0.00125 0.00097
Cl29 0.00008 0.00111 -0.00020
Cl30 0.00114 -0.00062 -0.00045
Cl31 -0.00022 0.00090 -0.00015
Cl32 0.00023 -0.00407 0.00101
Cl33 0.00340 0.01281 0.00878
Cl34 -0.00052 0.00067 0.00046
Cl35 -0.00044 0.00049 0.00001
Cl36 0.00287 -0.00055 -0.00156
Cl37 -0.00017 0.00091 0.00004
Cl38 0.00041 -0.00171 0.00009
Cl39 0.00060 -0.00144 0.00010
Cl40 -0.00013 0.00044 0.00092
Cl41 -0.00055 0.00122 -0.00002
Cl42 0.00062 0.00017 -0.00021
Bi1 -0.00062 0.00044 0.00008
Bi2 0.01223 0.00708 0.00172
Bi3 -0.00105 -0.00052 0.00183
Bi4 -0.00147 0.00072 0.00083

Cl4 moved by -0.00367 -0.01454 0.00002
Al1 -0.00045 0.00375 -0.00181
Al2 -0.00029 0.00045 0.00068
Al3 -0.00093 -0.00099 0.00075
Al4 0.00099 -0.00015 0.00047
Al5 -0.00020 -0.00122 0.00190
Al6 -0.00068 -0.00015 0.00010
Al7 -0.00320 -0.00934 -0.00446
Al8 -0.00089 0.00003 0.00105
Al9 -0.00096 0.00099 0.00073
Al10 0.00461 0.00206 -0.00138
Cl1 -0.00430 -0.00445 0.00160
Cl2 0.00109 -0.00214 -0.00051
Cl3 -0.00701 -0.00320 0.00211
Cl4 0.02456 0.03564 0.02052
Cl5 -0.00129 0.00143 -0.00006
Cl6 0.00111 -0.00042 -0.00060
Cl7 -0.00037 0.00056 0.00013
Cl8 0.00049 -0.00080 0.00001
Cl9 0.00046 -0.00161 -0.00022
Cl10 -0.00054 0.00035 0.00002
Cl11 -0.00791 -0.00056 -0.00591
Cl12 0.00506 0.00205 -0.00080
Cl13 -0.00020 0.00239 -0.00158
Cl14 0.00095 -0.00143 -0.00235
Cl15 0.00162 -0.00877 -0.00353
Cl16 -0.00244 0.00037 0.00115
Cl17 -0.00028 -0.00010 -0.00013
Cl18 0.00104 -0.00128 -0.00168
Cl19 -0.00056 -0.00057 0.00896
Cl20 0.00000 -0.00154 0.00035
Cl21 0.00100 -0.00077 0.00000
Cl22 -0.00051 0.00048 0.00018
Cl23 -0.00032 0.00024 0.00036
Cl24 0.00397 -0.00309 -0.00105
Cl25 -0.00013 0.00058 0.00047
Cl26 0.00028 -0.00054 -0.00057
Cl27 0.00082 -0.00042 -0.00065
Cl28 0.00000 0.00130 0.00134
Cl29 -0.00027 0.00030 0.00053
Cl30 0.00115 -0.00085 -0.00060
Cl31 -0.00023 -0.00019 0.00053
Cl32 0.00085 0.00249 -0.00199
Cl33 -0.00132 -0.01431 -0.00908
Cl34 -0.00138 0.00024 0.00055
Cl35 -0.00094 -0.00017 0.00028
Cl36 0.00291 -0.00026 -0.00120
Cl37 -0.00006 0.00084 -0.00027
Cl38 0.00082 0.00012 -0.00127
Cl39 0.00057 -0.00115 -0.00014
Cl40 -0.00038 0.00065 0.00017
Cl41 -0.00043 0.00099 0.00008
Cl42 -0.00096 -0.00052 -0.00099
Bi1 -0.00015 0.00100 0.00159
Bi2 -0.01202 -0.00432 -0.00335
Bi3 -0.00120 0.00491 -0.00194
Bi4 -0.00156 0.00107 0.00154

Cl4 moved by 0.00012 0.00059 0.01499
Al1 -0.00146 -0.00239 0.00121
Al2 -0.00062 0.00075 -0.00205
Al3 -0.00091 -0.00091 -0.00472
Al4 -0.00004 -0.00098 -0.00030
Al5 -0.00111 -0.00015 -0.00138
Al6 -0.00047 -0.00171 0.00114
Al7 -0.00601 0.01197 0.05263
Al8 -0.00028 0.00144 -0.00014
Al9 -0.00139 0.00095 -0.00293
Al10 -0.00281 -0.00362 0.00267
Cl1 -0.00110 0.00053 -0.00238
Cl2 0.00060 -0.00144 0.00224
Cl3 0.00898 0.00079 -0.00295
Cl4 0.00695 -0.02416 -0.09931
Cl5 -0.00131 0.00008 0.00100
Cl6 0.00144 -0.00044 0.00036
Cl7 -0.00020 0.00071 0.00140
Cl8 0.00050 -0.00002 -0.00158
Cl9 -0.00035 -0.00224 0.00049
Cl10 -0.00005 0.00052 0.00139
Cl11 0.01314 0.00683 0.00936
Cl12 -0.01706 0.00172 0.00399
Cl13 -0.00151 0.00177 0.00028
Cl14 0.00087 -0.00145 -0.00118
Cl15 0.00222 0.00313 0.00212
Cl16 -0.00243 0.00107 0.00141
Cl17 -0.00038 -0.00028 0.00051
Cl18 0.00135 -0.00121 -0.00033
Cl19 -0.00131 -0.00659 0.01911
Cl20 0.00064 0.00003 -0.00183
Cl21 0.00136 -0.00027 -0.00010
Cl22 -0.00092 0.00114 0.00097
Cl23 -0.00045 0.00300 -0.00093
Cl24 0.00256 -0.00044 -0.00215
Cl25 -0.00016 0.00048 0.00165
Cl26 0.00041 -0.00055 0.00042
Cl27 0.00070 -0.00095 -0.00007
Cl28 -0.00004 0.00119 0.00120
Cl29 -0.00079 -0.00047 0.00174
Cl30 0.00089 -0.00059 -0.00049
Cl31 -0.00007 0.00096 -0.00059
Cl32 0.00086 -0.00221 0.00059
Cl33 0.00308 0.00993 0.00386
Cl34 -0.00059 0.00091 0.00004
Cl35 -0.00059 0.00056 0.00007
Cl36 0.00286 -0.00052 -0.00129
Cl37 -0.00026 0.00026 0.00089
Cl38 0.00030 -0.00050 0.00110
Cl39 0.00058 -0.00147 0.00049
Cl40 0.00005 0.00061 0.00136
Cl41 -0.00054 0.00137 -0.00009
Cl42 0.00046 0.00039 -0.00026
Bi1 0.00102 0.00209 -0.00116
Bi2 -0.00652 0.00267 0.01064
Bi3 -0.00110 -0.00061 0.00240
Bi4 0.00101 -0.00163 -0.00049

Cl4 moved by -0.00012 -0.00059 -0.01499
Al1 -0.00013 0.00455 -0.00289
Al2 -0.00029 0.00049 0.00184
Al3 -0.00122 0.00170 0.00811
Al4 0.00080 -0.00002 0.00065
Al5 0.00104 -0.00087 0.00288
Al6 -0.00040 0.00011 -0.00051
Al7 0.00364 -0.00866 -0.04752
Al8 -0.00092 -0.00131 0.00240
Al9 -0.00069 0.00142 0.00358
Al10 0.00366 0.00377 -0.00392
Cl1 0.00028 0.00035 0.00232
Cl2 0.00160 -0.00273 -0.00277
Cl3 -0.00912 -0.00326 0.00267
Cl4 -0.00824 0.02338 0.09559
Cl5 -0.00193 0.00264 -0.00136
Cl6 0.00107 -0.00051 -0.00107
Cl7 -0.00036 0.00035 -0.00030
Cl8 0.00048 -0.00080 0.00050
Cl9 0.00157 -0.00113 -0.00102
Cl10 -0.00139 0.00000 -0.00147
Cl11 -0.01390 -0.00507 -0.00846
Cl12 0.01943 -0.00280 -0.00493
Cl13 0.00012 0.00240 0.00066
Cl14 0.00096 -0.00120 -0.00305
Cl15 0.00195 -0.01052 -0.00291
Cl16 -0.00201 0.00030 0.00153
Cl17 -0.00015 -0.00016 -0.00058
Cl18 0.00079 -0.00147 -0.00256
Cl19 0.00001 0.00674 -0.01729
Cl20 0.00002 -0.00160 0.00112
Cl21 0.00094 -0.00076 0.00002
Cl22 -0.00042 0.00053 0.00029
Cl23 -0.00053 -0.00269 0.00168
Cl24 0.00130 -0.00130 -0.00110
Cl25 -0.00014 0.00063 -0.00031
Cl26 0.00031 -0.00051 -0.00088
Cl27 0.00058 -0.00021 -0.00077
Cl28 -0.00002 0.00137 0.00111
Cl29 0.00059 0.00187 -0.00137
Cl30 0.00140 -0.00088 -0.00057
Cl31 -0.00038 -0.00023 0.00097
Cl32 0.00022 0.00056 -0.00152
Cl33 -0.00101 -0.01165 -0.00442
Cl34 -0.00131 0.00000 0.00097
Cl35 -0.00079 -0.00025 0.00022
Cl36 0.00291 -0.00028 -0.00147
Cl37 0.00003 0.00149 -0.00111
Cl38 0.00093 -0.00108 -0.00228
Cl39 0.00059 -0.00112 -0.00054
Cl40 -0.00056 0.00048 -0.00026
Cl41 -0.00045 0.00085 0.00015
Cl42 -0.00081 -0.00075 -0.00094
Bi1 -0.00176 -0.00063 0.00283
Bi2 0.00688 0.00004 -0.01226
Bi3 -0.00116 0.00502 -0.00253
Bi4 -0.00406 0.00343 0.00285

Cl5 moved by 0.01500 0.00004 0.00003
Al1 -0.00124 0.00056 -0.00060
Al2 -0.00561 0.00056 -0.00048
Al3 -0.00108 0.00021 0.00254
Al4 0.00004 0.00016 -0.00039
Al5 0.05069 -0.00490 0.00286
Al6 -0.00011 -0.00069 0.00039
Al7 -0.00027 0.00087 -0.00024
Al8 0.01355 -0.01336 0.00427
Al9 -0.00235 0.00212 0.00093
Al10 0.00001 0.00059 -0.00153
Cl1 -0.00034 0.00026 0.00053
Cl2 0.00445 -0.00562 0.00013
Cl3 0.00004 -0.00074 -0.00031
Cl4 -0.00161 0.00029 0.00149
Cl5 -0.11839 0.01421 -0.00218
Cl6 0.00315 -0.00041 0.00005
Cl7 0.00063 0.00035 0.00148
Cl8 0.00051 -0.00029 -0.00065
Cl9 0.00070 -0.00064 -0.00063
Cl10 -0.00043 0.00023 -0.00011
Cl11 -0.00042 0.00072 0.00046
Cl12 0.00059 -0.00079 -0.00140
Cl13 0.00687 0.01323 -0.00338
Cl14 -0.00008 -0.00085 -0.00215
Cl15 0.00221 -0.00280 -0.00041
Cl16 -0.00176 0.00082 0.00143
Cl17 0.00077 0.00005 -0.00017
Cl18 0.00111 -0.00238 -0.00257
Cl19 -0.00071 0.00028 0.00064
Cl20 0.00057 -0.00099 0.00107
Cl21 0.00123 -0.00065 0.00001
Cl22 -0.00100 0.00091 0.00031
Cl23 -0.00019 0.00133 0.00000
Cl24 0.00225 -0.00078 -0.00151
Cl25 0.00002 0.00021 0.00055
Cl26 0.00068 -0.00095 0.00015
Cl27 0.01252 -0.02163 0.00374
Cl28 0.01293 0.01396 0.00241
Cl29 -0.00019 0.00070 0.00002
Cl30 0.00065 -0.00070 -0.00055
Cl31 -0.00017 0.00044 0.00018
Cl32 0.00914 -0.00056 -0.01185
Cl33 0.00088 -0.00116 -0.00018
Cl34 -0.00053 0.00034 0.00064
Cl35 0.00042 0.00007 0.00025
Cl36 0.00148 0.00332 0.00139
Cl37 -0.00128 0.00531 -0.00438
Cl38 0.00060 -0.00071 -0.00078
Cl39 0.00183 -0.00132 0.00014
Cl40 0.01100 0.00251 0.00889
Cl41 -0.00059 0.00084 0.00010
Cl42 0.00023 -0.00034 -0.00042
Bi1 0.00016 -0.00215 0.00166
Bi2 0.00282 -0.00180 0.00308
Bi3 -0.00392 -0.00031 -0.00556
Bi4 -0.00248 0.00207 0.00066

Cl5 moved by -0.01500 -0.00004 -0.00003
Al1 -0.00034 0.00165 -0.00108
Al2 0.00470 0.00068 0.00027
Al3 -0.00104 0.00060 0.00089
Al4 0.00072 -0.00117 0.00073
Al5 -0.05666 0.00383 -0.00147
Al6 -0.00077 -0.00090 0.00023
Al7 -0.00170 0.00076 -0.00022
Al8 -0.01469 0.01344 -0.00199
Al9 0.00026 0.00025 -0.00029
Al10 0.00085 -0.00044 0.00027
Cl1 -0.00046 0.00066 -0.00062
Cl2 -0.00217 0.00135 -0.00058
Cl3 -0.00026 -0.00175 0.00006
Cl4 0.00006 0.00053 0.00085
Cl5 0.12124 -0.01158 0.00204
Cl6 -0.00063 -0.00054 -0.00076
Cl7 -0.00119 0.00071 -0.00039
Cl8 0.00048 -0.00054 -0.00042
Cl9 0.00052 -0.00275 0.00010
Cl10 -0.00101 0.00029 0.00002
Cl11 -0.00061 0.00095 0.00029
Cl12 0.00203 -0.00037 0.00035
Cl13 -0.00837 -0.00924 0.00425
Cl14 0.00191 -0.00181 -0.00207
Cl15 0.00197 -0.00444 -0.00035
Cl16 -0.00270 0.00055 0.00150
Cl17 -0.00130 -0.00050 0.00010
Cl18 0.00102 -0.00029 -0.00032
Cl19 -0.00058 0.00011 0.00078
Cl20 0.00009 -0.00059 -0.00179
Cl21 0.00108 -0.00039 -0.00008
Cl22 -0.00033 0.00076 0.00096
Cl23 -0.00080 -0.00105 0.00077
Cl24 0.00163 -0.00099 -0.00173
Cl25 -0.00032 0.00089 0.00079
Cl26 0.00004 -0.00011 -0.00062
Cl27 -0.01136 0.02087 -0.00467
Cl28 -0.01274 -0.01111 -0.00012
Cl29 0.00000 0.00070 0.00033
Cl30 0.00165 -0.00076 -0.00050
Cl31 -0.00029 0.00028 0.00020
Cl32 -0.00822 -0.00102 0.01114
Cl33 0.00118 -0.00070 -0.00039
Cl34 -0.00137 0.00057 0.00038
Cl35 -0.00181 0.00023 0.00005
Cl36 0.00422 -0.00427 -0.00427
Cl37 0.00101 -0.00367 0.00429
Cl38 0.00063 -0.00087 -0.00039
Cl39 -0.00063 -0.00128 -0.00020
Cl40 -0.01167 -0.00146 -0.00801
Cl41 -0.00039 0.00138 -0.00004
Cl42 -0.00058 -0.00001 -0.00078
Bi1 -0.00091 0.00366 -0.00001
Bi2 -0.00257 0.00447 -0.00462
Bi3 0.00173 0.00468 0.00542
Bi4 -0.00054 -0.00027 0.00170

Cl5 moved by 0.00367 0.01454 -0.00002
Al1 -0.00105 -0.00005 -0.00059
Al2 -0.00363 0.00152 -0.00014
Al3 -0.00183 -0.00036 0.00047
Al4 0.00019 0.00033 0.00011
Al5 -0.00256 0.01351 -0.00098
Al6 0.00015 -0.00075 0.00077
Al7 -0.00024 0.00147 0.00081
Al8 0.00082 0.05270 -0.00729
Al9 -0.00050 0.00082 0.00030
Al10 0.00026 0.00106 -0.00099
Cl1 -0.00023 -0.00008 0.00038
Cl2 -0.00043 -0.00069 -0.00048
Cl3 0.00050 -0.00061 -0.00048
Cl4 -0.00120 0.00036 0.00001
Cl5 -0.01806 -0.12149 0.00982
Cl6 0.00212 -0.00138 -0.00031
Cl7 0.00028 0.00013 0.00136
Cl8 0.00047 -0.00005 -0.00082
Cl9 0.00136 -0.00003 -0.00071
Cl10 -0.00100 0.00042 0.00029
Cl11 -0.00064 0.00050 0.00036
Cl12 0.00077 -0.00112 -0.00199
Cl13 0.01481 0.01782 -0.00566
Cl14 0.00092 0.00043 -0.00285
Cl15 0.00212 -0.00254 -0.00043
Cl16 -0.00198 0.00103 0.00149
Cl17 0.00035 -0.00006 -0.00003
Cl18 -0.00007 0.00231 0.00238
Cl19 -0.00065 0.00044 0.00031
Cl20 0.00051 -0.00114 0.00079
Cl21 0.00111 -0.00062 -0.00006
Cl22 -0.00108 0.00094 -0.00006
Cl23 -0.00017 0.00156 0.00008
Cl24 0.00204 -0.00069 -0.00152
Cl25 -0.00019 0.00131 0.00053
Cl26 0.00068 -0.00135 -0.00012
Cl27 -0.01683 0.00888 -0.00315
Cl28 0.01135 0.00954 0.00176
Cl29 0.00040 0.00160 0.00012
Cl30 0.00083 -0.00079 -0.00088
Cl31 -0.00022 0.00063 0.00019
Cl32 0.00318 -0.00270 -0.00371
Cl33 0.00082 -0.00149 -0.00021
Cl34 -0.00072 0.00027 0.00051
Cl35 0.00052 0.00110 0.00012
Cl36 0.00634 0.01494 0.01185
Cl37 0.00157 0.01029 -0.01287
Cl38 0.00064 -0.00079 -0.00061
Cl39 0.00080 -0.00161 0.00002
Cl40 0.00711 0.00029 0.00520
Cl41 -0.00068 0.00076 0.00007
Cl42 0.00006 -0.00040 -0.00060
Bi1 -0.00112 -0.00443 0.00299
Bi2 -0.00017 -0.00102 0.00688
Bi3 -0.00615 0.00070 -0.00369
Bi4 -0.00166 -0.00138 0.00129

Cl5 moved by -0.00367 -0.01454 0.00002
Al1 -0.00053 0.00225 -0.00110
Al2 0.00268 -0.00027 -0.00007
Al3 -0.00029 0.00117 0.00296
Al4 0.00057 -0.00133 0.00022
Al5 0.00220 -0.01453 0.00251
Al6 -0.00101 -0.00084 -0.00016
Al7 -0.00172 0.00016 -0.00127
Al8 -0.00171 -0.04715 0.00846
Al9 -0.00159 0.00155 0.00033
Al10 0.00059 -0.00090 -0.00026
Cl1 -0.00057 0.00099 -0.00046
Cl2 0.00260 -0.00345 0.00001
Cl3 -0.00072 -0.00187 0.00024
Cl4 -0.00035 0.00046 0.00233
Cl5 0.01499 0.11869 -0.00902
Cl6 0.00041 0.00044 -0.00041
Cl7 -0.00084 0.00093 -0.00026
Cl8 0.00051 -0.00077 -0.00024
Cl9 -0.00013 -0.00334 0.00018
Cl10 -0.00043 0.00010 -0.00038
Cl11 -0.00039 0.00117 0.00039
Cl12 0.00184 -0.00004 0.00095
Cl13 -0.01666 -0.01401 0.00661
Cl14 0.00090 -0.00309 -0.00137
Cl15 0.00207 -0.00469 -0.00033
Cl16 -0.00248 0.00033 0.00145
Cl17 -0.00088 -0.00037 -0.00004
Cl18 0.00225 -0.00509 -0.00539
Cl19 -0.00064 -0.00005 0.00111
Cl20 0.00016 -0.00044 -0.00150
Cl21 0.00119 -0.00042 -0.00001
Cl22 -0.00026 0.00073 0.00133
Cl23 -0.00081 -0.00126 0.00068
Cl24 0.00184 -0.00108 -0.00173
Cl25 -0.00011 -0.00020 0.00081
Cl26 0.00005 0.00028 -0.00034
Cl27 0.01793 -0.01006 0.00228
Cl28 -0.01114 -0.00681 0.00054
Cl29 -0.00059 -0.00019 0.00022
Cl30 0.00146 -0.00067 -0.00017
Cl31 -0.00024 0.00009 0.00019
Cl32 -0.00200 0.00111 0.00264
Cl33 0.00125 -0.00036 -0.00036
Cl34 -0.00117 0.00064 0.00050
Cl35 -0.00190 -0.00079 0.00017
Cl36 -0.00055 -0.01540 -0.01428
Cl37 -0.00180 -0.00848 0.01246
Cl38 0.00059 -0.00079 -0.00056
Cl39 0.00037 -0.00098 -0.00007
Cl40 -0.00756 0.00084 -0.00409
Cl41 -0.00030 0.00145 -0.00001
Cl42 -0.00041 0.00005 -0.00060
Bi1 0.00037 0.00586 -0.00133
Bi2 0.00044 0.00363 -0.00844
Bi3 0.00386 0.00368 0.00357
Bi4 -0.00135 0.00316 0.00110

Cl5 moved by 0.00012 0.00059 0.01499
Al1 -0.00034 0.00133 -0.00139
Al2 -0.00355 0.00081 0.00089
Al3 -0.00022 0.00076 0.00152
Al4 0.00015 -0.00019 -0.00078
Al5 0.00357 -0.00204 0.01047
Al6 -0.00085 -0.00058 -0.00085
Al7 -0.00120 0.00082 -0.00142
Al8 0.00054 -0.00602 0.01000
Al9 -0.00149 0.00138 0.00094
Al10 0.00033 0.00005 -0.00139
Cl1 -0.00045 0.00029 0.00011
Cl2 0.00152 -0.00238 -0.00070
Cl3 -0.00028 -0.00158 0.00003
Cl4 -0.00047 0.00022 0.00232
Cl5 -0.00418 0.00660 -0.04817
Cl6 0.00145 -0.00052 -0.00134
Cl7 0.00030 0.00041 0.00147
Cl8 0.00049 -0.00052 -0.00007
Cl9 -0.00023 -0.00319 0.00027
Cl10 -0.00069 0.00018 -0.00010
Cl11 -0.00046 0.00084 0.00055
Cl12 0.00154 -0.00051 -0.00005
Cl13 -0.00289 -0.00008 -0.00071
Cl14 0.00086 -0.00149 -0.00292
Cl15 0.00219 -0.00354 -0.00045
Cl16 -0.00238 0.00063 0.00138
Cl17 0.00023 0.00010 -0.00023
Cl18 0.00033 0.00162 0.00022
Cl19 -0.00069 0.00008 0.00122
Cl20 0.00035 -0.00084 -0.00021
Cl21 0.00119 -0.00056 0.00016
Cl22 -0.00038 0.00069 0.00116
Cl23 -0.00084 -0.00027 0.00072
Cl24 0.00187 -0.00094 -0.00163
Cl25 -0.00008 0.00054 0.00029
Cl26 0.00059 -0.00079 -0.00010
Cl27 0.00461 -0.00449 -0.00343
Cl28 -0.00080 0.00063 -0.00034
Cl29 -0.00035 0.00059 0.00030
Cl30 0.00155 -0.00063 -0.00020
Cl31 -0.00024 0.00031 0.00066
Cl32 -0.00955 -0.00019 0.00768
Cl33 0.00111 -0.00094 -0.00017
Cl34 -0.00093 0.00051 0.00099
Cl35 -0.00004 0.00028 -0.00007
Cl36 0.00516 0.01177 0.00524
Cl37 -0.00234 -0.01214 0.01272
Cl38 0.00051 -0.00089 -0.00030
Cl39 0.00079 -0.00128 -0.00006
Cl40 0.01077 0.00194 0.00612
Cl41 -0.00039 0.00103 0.00016
Cl42 -0.00014 -0.00013 -0.00022
Bi1 -0.00014 0.00503 0.00013
Bi2 -0.00006 0.00409 -0.00267
Bi3 -0.00381 0.00234 0.00046
Bi4 -0.00155 0.00085 0.00182

Cl5 moved by -0.00012 -0.00059 -0.01499
Al1 -0.00123 0.00088 -0.00030
Al2 0.00264 0.00042 -0.00111
Al3 -0.00192 0.00004 0.00191
Al4 0.00060 -0.00082 0.00111
Al5 -0.00334 0.00088 -0.00885
Al6 -0.00002 -0.00101 0.00146
Al7 -0.00076 0.00080 0.00094
Al8 -0.00165 0.00596 -0.00756
Al9 -0.00059 0.00098 -0.00028
Al10 0.00053 0.00010 0.00013
Cl1 -0.00036 0.00062 -0.00020
Cl2 0.00064 -0.00178 0.00023
Cl3 0.00005 -0.00091 -0.00027
Cl4 -0.00108 0.00058 0.00005
Cl5 0.00079 -0.00388 0.04780
Cl6 0.00107 -0.00042 0.00063
Cl7 -0.00086 0.00064 -0.00038
Cl8 0.00050 -0.00030 -0.00099
Cl9 0.00147 -0.00016 -0.00080
Cl10 -0.00074 0.00034 0.00002
Cl11 -0.00057 0.00083 0.00020
Cl12 0.00108 -0.00065 -0.00100
Cl13 0.00153 0.00431 0.00153
Cl14 0.00096 -0.00118 -0.00130
Cl15 0.00199 -0.00371 -0.00030
Cl16 -0.00207 0.00073 0.00155
Cl17 -0.00077 -0.00054 0.00016
Cl18 0.00183 -0.00439 -0.00315
Cl19 -0.00059 0.00031 0.00020
Cl20 0.00031 -0.00073 -0.00051
Cl21 0.00112 -0.00048 -0.00023
Cl22 -0.00096 0.00098 0.00010
Cl23 -0.00015 0.00056 0.00004
Cl24 0.00200 -0.00083 -0.00161
Cl25 -0.00022 0.00056 0.00104
Cl26 0.00014 -0.00027 -0.00036
Cl27 -0.00318 0.00318 0.00265
Cl28 0.00069 0.00190 0.00265
Cl29 0.00015 0.00082 0.00005
Cl30 0.00074 -0.00084 -0.00085
Cl31 -0.00022 0.00041 -0.00028
Cl32 0.01040 -0.00138 -0.00851
Cl33 0.00095 -0.00092 -0.00040
Cl34 -0.00097 0.00040 0.00003
Cl35 -0.00135 0.00002 0.00037
Cl36 0.00062 -0.01235 -0.00794
Cl37 0.00216 0.01420 -0.01323
Cl38 0.00072 -0.00069 -0.00087
Cl39 0.00039 -0.00131 0.00001
Cl40 -0.01150 -0.00087 -0.00514
Cl41 -0.00059 0.00119 -0.00010
Cl42 -0.00020 -0.00022 -0.00098
Bi1 -0.00062 -0.00361 0.00152
Bi2 0.00033 -0.00143 0.00114
Bi3 0.00156 0.00205 -0.00055
Bi4 -0.00147 0.00096 0.00056

Cl6 moved by 0.01500 0.00004 0.00003
Al1 -0.00005 0.00124 -0.00102
Al2 0.01570 -0.00419 -0.01576
Al3 -0.00240 0.00051 0.00125
Al4 0.00104 -0.00119 -0.00200
Al5 0.06339 -0.00532 0.00014
Al6 0.00012 -0.00092 0.00001
Al7 -0.00176 0.00079 -0.00069
Al8 -0.00668 -0.00002 0.00082
Al9 -0.00275 -0.00356 0.00051
Al10 0.00028 -0.00013 -0.00077
Cl1 -0.00022 0.00029 -0.00041
Cl2 0.00548 0.00357 -0.00182
Cl3 -0.00063 -0.00149 0.00008
Cl4 -0.00026 0.00043 0.00135
Cl5 0.00027 0.00175 -0.00001
Cl6 -0.13453 0.00583 0.01147
Cl7 -0.00121 0.00080 0.00086
Cl8 0.00037 -0.00042 -0.00040
Cl9 0.00089 -0.00196 -0.00023
Cl10 -0.00012 0.00088 0.00044
Cl11 -0.00032 0.00093 0.00039
Cl12 0.00186 -0.00035 0.00052
Cl13 0.00702 -0.00734 0.00537
Cl14 0.00221 -0.00070 -0.00257
Cl15 0.00272 -0.00402 -0.00040
Cl16 -0.00277 0.00064 0.00134
Cl17 -0.00192 0.00321 0.00157
Cl18 0.00218 -0.00083 -0.00127
Cl19 -0.00047 0.00008 0.00094
Cl20 0.00034 -0.00086 -0.00055
Cl21 0.00075 -0.00081 0.00041
Cl22 -0.00078 0.00077 0.00049
Cl23 -0.00091 -0.00054 0.00063
Cl24 0.00162 -0.00102 -0.00198
Cl25 -0.00006 0.00096 0.00049
Cl26 -0.00125 -0.00124 0.00363
Cl27 0.01458 0.00896 -0.00119
Cl28 0.00429 -0.00028 0.00086
Cl29 0.00025 0.00072 0.00020
Cl30 0.00095 -0.00070 -0.00050
Cl31 -0.00037 0.00040 0.00030
Cl32 0.00620 -0.00086 0.00931
Cl33 0.00140 -0.00082 -0.00027
Cl34 -0.00113 0.00051 0.00069
Cl35 -0.00026 0.00037 -0.00013
Cl36 0.00404 -0.00019 -0.00105
Cl37 0.00035 0.00095 -0.00058
Cl38 0.00086 -0.00088 -0.00033
Cl39 0.01205 0.00456 0.00997
Cl40 0.01555 -0.00575 -0.02103
Cl41 -0.00109 0.00130 0.00030
Cl42 -0.00010 0.00002 -0.00014
Bi1 -0.00052 0.00061 0.00158
Bi2 -0.00043 0.00330 -0.00495
Bi3 -0.00268 0.00315 0.00121
Bi4 -0.00108 -0.00111 0.00289

Cl6 moved by -0.01500 -0.00004 -0.00003
Al1 -0.00152 0.00096 -0.00068
Al2 -0.01672 0.00544 0.01561
Al3 0.00027 0.00031 0.00217
Al4 -0.00028 0.00017 0.00227
Al5 -0.05741 0.00383 0.00198
Al6 -0.00097 -0.00066 0.00059
Al7 -0.00020 0.00084 0.00022
Al8 0.00549 0.00020 0.00146
Al9 0.00061 0.00593 0.00014
Al10 0.00057 0.00028 -0.00050
Cl1 -0.00058 0.00062 0.00034
Cl2 -0.00344 -0.00790 0.00139
Cl3 0.00041 -0.00100 -0.00033
Cl4 -0.00129 0.00038 0.00099
Cl5 -0.00351 0.00095 -0.00032
Cl6 0.13087 -0.00622 -0.01249
Cl7 0.00065 0.00026 0.00025
Cl8 0.00062 -0.00040 -0.00066
Cl9 0.00033 -0.00141 -0.00030
Cl10 -0.00131 -0.00036 -0.00052
Cl11 -0.00071 0.00074 0.00036
Cl12 0.00075 -0.00081 -0.00156
Cl13 -0.00829 0.01135 -0.00447
Cl14 -0.00038 -0.00193 -0.00167
Cl15 0.00146 -0.00322 -0.00036
Cl16 -0.00168 0.00072 0.00160
Cl17 0.00144 -0.00352 -0.00158
Cl18 -0.00004 -0.00184 -0.00163
Cl19 -0.00082 0.00031 0.00048
Cl20 0.00033 -0.00072 -0.00016
Cl21 0.00154 -0.00023 -0.00047
Cl22 -0.00056 0.00090 0.00077
Cl23 -0.00007 0.00083 0.00014
Cl24 0.00226 -0.00075 -0.00127
Cl25 -0.00023 0.00016 0.00084
Cl26 0.00198 0.00012 -0.00392
Cl27 -0.01304 -0.00985 0.00032
Cl28 -0.00449 0.00292 0.00146
Cl29 -0.00044 0.00069 0.00014
Cl30 0.00133 -0.00077 -0.00055
Cl31 -0.00008 0.00032 0.00009
Cl32 -0.00505 -0.00074 -0.01014
Cl33 0.00067 -0.00103 -0.00029
Cl34 -0.00076 0.00040 0.00033
Cl35 -0.00113 -0.00007 0.00041
Cl36 0.00173 -0.00061 -0.00171
Cl37 -0.00058 0.00080 0.00034
Cl38 0.00037 -0.00071 -0.00085
Cl39 -0.01106 -0.00724 -0.01027
Cl40 -0.01582 0.00671 0.02166
Cl41 0.00010 0.00092 -0.00024
Cl42 -0.00024 -0.00037 -0.00105
Bi1 -0.00023 0.00083 0.00010
Bi2 0.00068 -0.00064 0.00340
Bi3 0.00043 0.00122 -0.00134
Bi4 -0.00195 0.00290 -0.00050

Cl6 moved by 0.00367 0.01454 -0.00002
Al1 -0.00065 0.00108 -0.00089
Al2 0.00166 0.01109 0.00762
Al3 -0.00164 0.00009 0.00142
Al4 0.00021 0.00087 0.00132
Al5 0.00794 0.00701 0.00226
Al6 -0.00061 -0.00095 0.00002
Al7 -0.00098 0.00100 -0.00067
Al8 -0.00506 0.00099 0.00117
Al9 -0.00434 0.00005 0.00133
Al10 0.00039 0.00023 -0.00083
Cl1 -0.00041 0.00063 0.00006
Cl2 0.00569 0.00182 -0.00176
Cl3 0.00003 -0.00137 -0.00004
Cl4 -0.00072 0.00038 0.00125
Cl5 -0.00109 0.00052 -0.00014
Cl6 -0.02516 -0.04848 -0.01725
Cl7 -0.00042 -0.00031 0.00109
Cl8 0.00050 -0.00033 -0.00045
Cl9 0.00060 -0.00150 -0.00032
Cl10 -0.00005 0.00052 0.00031
Cl11 -0.00053 0.00070 0.00043
Cl12 0.00134 -0.00080 -0.00068
Cl13 -0.00751 0.00689 -0.00275
Cl14 0.00190 -0.00001 -0.00275
Cl15 0.00202 -0.00319 -0.00051
Cl16 -0.00238 0.00064 0.00140
Cl17 0.00205 0.01221 0.00794
Cl18 0.00131 -0.00117 -0.00146
Cl19 -0.00058 0.00021 0.00094
Cl20 0.00032 -0.00078 -0.00034
Cl21 0.00134 -0.00014 -0.00040
Cl22 -0.00073 0.00084 0.00058
Cl23 -0.00060 -0.00012 0.00052
Cl24 0.00186 -0.00085 -0.00179
Cl25 0.00016 0.00103 0.00006
Cl26 0.00011 0.00069 -0.00888
Cl27 0.01662 0.00711 -0.00134
Cl28 -0.00059 0.00159 0.00091
Cl29 0.00006 0.00095 0.00015
Cl30 0.00110 -0.00058 -0.00030
Cl31 -0.00024 0.00044 0.00022
Cl32 0.00407 -0.00273 0.00434
Cl33 0.00100 -0.00106 -0.00021
Cl34 -0.00094 0.00039 0.00065
Cl35 -0.00062 0.00287 0.00142
Cl36 0.00359 -0.00028 -0.00091
Cl37 0.00028 0.00088 -0.00083
Cl38 0.00068 -0.00085 -0.00028
Cl39 0.00575 -0.00053 0.00399
Cl40 -0.00275 -0.00312 0.00044
Cl41 -0.00032 0.00105 0.00001
Cl42 -0.00042 -0.00028 -0.00077
Bi1 -0.00035 -0.00012 0.00150
Bi2 -0.00013 0.00344 0.00043
Bi3 -0.00157 0.00184 0.00033
Bi4 -0.00122 -0.00050 0.00246

Cl6 moved by -0.00367 -0.01454 0.00002
Al1 -0.00093 0.00112 -0.00079
Al2 -0.00264 -0.00971 -0.00788
Al3 -0.00048 0.00071 0.00200
Al4 0.00054 -0.00188 -0.00101
Al5 -0.00823 -0.00812 -0.00064
Al6 -0.00025 -0.00063 0.00059
Al7 -0.00098 0.00063 0.00020
Al8 0.00383 -0.00081 0.00110
Al9 0.00227 0.00231 -0.00070
Al10 0.00046 -0.00008 -0.00044
Cl1 -0.00040 0.00029 -0.00014
Cl2 -0.00370 -0.00609 0.00132
Cl3 -0.00026 -0.00111 -0.00020
Cl4 -0.00083 0.00043 0.00108
Cl5 -0.00214 0.00217 -0.00019
Cl6 0.02786 0.04763 0.01664
Cl7 -0.00013 0.00137 0.00002
Cl8 0.00049 -0.00050 -0.00062
Cl9 0.00062 -0.00187 -0.00021
Cl10 -0.00139 0.00001 -0.00039
Cl11 -0.00050 0.00097 0.00032
Cl12 0.00128 -0.00037 -0.00037
Cl13 0.00623 -0.00273 0.00360
Cl14 -0.00006 -0.00262 -0.00148
Cl15 0.00216 -0.00404 -0.00024
Cl16 -0.00207 0.00072 0.00154
Cl17 -0.00261 -0.01300 -0.00826
Cl18 0.00082 -0.00150 -0.00143
Cl19 -0.00071 0.00018 0.00048
Cl20 0.00034 -0.00080 -0.00037
Cl21 0.00096 -0.00090 0.00033
Cl22 -0.00061 0.00083 0.00068
Cl23 -0.00039 0.00040 0.00025
Cl24 0.00201 -0.00091 -0.00146
Cl25 -0.00046 0.00008 0.00128
Cl26 0.00061 -0.00177 0.00836
Cl27 -0.01493 -0.00807 0.00047
Cl28 0.00052 0.00097 0.00141
Cl29 -0.00025 0.00046 0.00020
Cl30 0.00119 -0.00089 -0.00075
Cl31 -0.00022 0.00028 0.00016
Cl32 -0.00297 0.00107 -0.00529
Cl33 0.00106 -0.00079 -0.00035
Cl34 -0.00096 0.00052 0.00036
Cl35 -0.00077 -0.00247 -0.00106
Cl36 0.00219 -0.00052 -0.00185
Cl37 -0.00051 0.00086 0.00060
Cl38 0.00055 -0.00073 -0.00089
Cl39 -0.00461 -0.00204 -0.00408
Cl40 0.00207 0.00427 0.00081
Cl41 -0.00067 0.00116 0.00005
Cl42 0.00008 -0.00007 -0.00042
Bi1 -0.00041 0.00157 0.00018
Bi2 0.00039 -0.00077 -0.00195
Bi3 -0.00068 0.00252 -0.00044
Bi4 -0.00181 0.00226 -0.00007

Cl6 moved by 0.00012 0.00059 0.01499
Al1 -0.00010 0.00197 -0.00198
Al2 -0.00503 0.01132 0.04845
Al3 -0.00122 0.00017 0.00102
Al4 0.00038 -0.00148 -0.00548
Al5 -0.01216 0.00204 0.01571
Al6 0.00050 0.00012 -0.00126
Al7 -0.00172 0.00092 -0.00238
Al8 -0.00179 0.00014 0.00268
Al9 -0.00370 -0.00117 0.00326
Al10 0.00004 -0.00004 -0.00304
Cl1 -0.00056 0.00074 0.00117
Cl2 0.00028 -0.00250 -0.00242
Cl3 -0.00037 -0.00183 0.00013
Cl4 -0.00015 0.00049 0.00188
Cl5 -0.00120 0.00126 -0.00115
Cl6 0.01255 -0.02246 -0.11271
Cl7 -0.00027 0.00067 0.00229
Cl8 0.00034 -0.00064 0.00023
Cl9 0.00050 -0.00132 -0.00026
Cl10 -0.00016 0.00063 0.00027
Cl11 -0.00043 0.00081 0.00079
Cl12 0.00193 -0.00052 0.00069
Cl13 0.00364 -0.00233 0.00029
Cl14 0.00118 -0.00078 -0.00295
Cl15 0.00230 -0.00366 -0.00045
Cl16 -0.00230 0.00059 0.00149
Cl17 0.00198 0.00949 0.00380
Cl18 0.00117 -0.00106 -0.00184
Cl19 -0.00057 0.00013 0.00149
Cl20 0.00041 -0.00089 0.00033
Cl21 0.00062 -0.00147 0.00124
Cl22 -0.00079 0.00076 0.00079
Cl23 -0.00110 -0.00118 0.00105
Cl24 0.00184 -0.00094 -0.00151
Cl25 0.00024 0.00117 -0.00058
Cl26 0.00070 -0.00715 0.01666
Cl27 0.00282 0.00034 -0.00223
Cl28 -0.00023 0.00119 0.00077
Cl29 -0.00001 0.00074 0.00023
Cl30 0.00088 -0.00072 -0.00027
Cl31 -0.00044 0.00015 0.00098
Cl32 0.01351 -0.00245 0.01466
Cl33 0.00117 -0.00096 0.00015
Cl34 -0.00078 0.00057 0.00154
Cl35 -0.00102 0.00326 0.00091
Cl36 0.00294 -0.00043 -0.00171
Cl37 0.00009 0.00074 -0.00115
Cl38 0.00074 -0.00065 0.00036
Cl39 0.00960 0.00225 0.00521
Cl40 -0.02214 0.00549 0.01214
Cl41 -0.00111 0.00074 0.00060
Cl42 0.00048 0.00009 0.00071
Bi1 -0.00034 0.00001 0.00172
Bi2 -0.00131 0.00662 -0.00485
Bi3 -0.00016 0.00185 -0.00052
Bi4 -0.00170 -0.00082 0.00311

Cl6 moved by -0.00012 -0.00059 -0.01499
Al1 -0.00147 0.00024 0.00030
Al2 0.00406 -0.01166 -0.05393
Al3 -0.00091 0.00064 0.00240
Al4 0.00037 0.00050 0.00583
Al5 0.01200 -0.00311 -0.01410
Al6 -0.00138 -0.00171 0.00187
Al7 -0.00025 0.00072 0.00191
Al8 0.00066 0.00001 -0.00040
Al9 0.00161 0.00354 -0.00261
Al10 0.00081 0.00019 0.00179
Cl1 -0.00026 0.00018 -0.00122
Cl2 0.00190 -0.00163 0.00194
Cl3 0.00015 -0.00066 -0.00037
Cl4 -0.00141 0.00032 0.00046
Cl5 -0.00204 0.00144 0.00082
Cl6 -0.01028 0.02300 0.11751
Cl7 -0.00028 0.00038 -0.00118
Cl8 0.00065 -0.00018 -0.00130
Cl9 0.00072 -0.00205 -0.00027
Cl10 -0.00128 -0.00011 -0.00035
Cl11 -0.00060 0.00086 -0.00004
Cl12 0.00069 -0.00065 -0.00174
Cl13 -0.00508 0.00659 0.00047
Cl14 0.00063 -0.00189 -0.00126
Cl15 0.00187 -0.00358 -0.00031
Cl16 -0.00216 0.00077 0.00144
Cl17 -0.00252 -0.01005 -0.00389
Cl18 0.00097 -0.00162 -0.00105
Cl19 -0.00072 0.00026 -0.00007
Cl20 0.00025 -0.00069 -0.00105
Cl21 0.00169 0.00045 -0.00133
Cl22 -0.00055 0.00091 0.00048
Cl23 0.00012 0.00146 -0.00028
Cl24 0.00203 -0.00082 -0.00173
Cl25 -0.00054 -0.00006 0.00192
Cl26 0.00002 0.00634 -0.01753
Cl27 -0.00170 -0.00159 0.00139
Cl28 0.00017 0.00136 0.00155
Cl29 -0.00018 0.00067 0.00011
Cl30 0.00142 -0.00074 -0.00077
Cl31 -0.00001 0.00057 -0.00060
Cl32 -0.01210 0.00085 -0.01533
Cl33 0.00090 -0.00090 -0.00072
Cl34 -0.00112 0.00034 -0.00052
Cl35 -0.00037 -0.00289 -0.00061
Cl36 0.00283 -0.00038 -0.00106
Cl37 -0.00033 0.00101 0.00094
Cl38 0.00048 -0.00093 -0.00153
Cl39 -0.00858 -0.00488 -0.00534
Cl40 0.02203 -0.00448 -0.01116
Cl41 0.00014 0.00147 -0.00054
Cl42 -0.00083 -0.00044 -0.00191
Bi1 -0.00041 0.00144 -0.00007
Bi2 0.00157 -0.00391 0.00335
Bi3 -0.00208 0.00252 0.00042
Bi4 -0.00131 0.00260 -0.00071

Cl7 moved by 0.01500 0.00004 0.00003
Al1 -0.00070 0.00075 -0.00060
Al2 0.00830 -0.00086 -0.00371
Al3 -0.00138 0.00033 0.00148
Al4 0.00913 -0.00356 0.00023
Al5 0.00092 -0.00130 -0.00225
Al6 0.00032 -0.00395 0.00078
Al7 -0.00130 0.00064 -0.00026
Al8 -0.00117 -0.00021 0.00116
Al9 -0.00096 -0.00173 0.00070
Al10 0.00066 -0.00097 -0.00307
Cl1 -0.00043 0.00050 -0.00007
Cl2 0.00102 -0.00162 -0.00076
Cl3 -0.00010 -0.00123 -0.00013
Cl4 -0.00057 0.00045 0.00125
Cl5 -0.00070 0.00170 0.00040
Cl6 0.00032 -0.00039 -0.00035
Cl7 -0.04692 0.00476 0.00355
Cl8 0.00047 -0.00037 -0.00056
Cl9 0.00188 -0.00285 0.00009
Cl10 0.00010 0.00115 0.00008
Cl11 0.00112 0.00147 0.00183
Cl12 0.00187 -0.00063 -0.00088
Cl13 -0.00069 0.00172 0.00102
Cl14 0.00097 -0.00134 -0.00201
Cl15 0.00212 -0.00369 -0.00038
Cl16 -0.00236 0.00072 0.00134
Cl17 -0.00172 0.00091 -0.00098
Cl18 0.00141 -0.00104 -0.00130
Cl19 -0.00064 0.00021 0.00073
Cl20 0.00032 -0.00092 0.00015
Cl21 0.00022 -0.00043 0.00001
Cl22 0.00058 0.00151 0.00084
Cl23 -0.00043 0.00017 0.00035
Cl24 0.00179 -0.00086 -0.00175
Cl25 -0.00017 0.00060 0.00065
Cl26 -0.00312 -0.00284 -0.00150
Cl27 0.00073 -0.00010 -0.00028
Cl28 0.00016 0.00133 0.00119
Cl29 0.00018 0.00066 0.00020
Cl30 0.00129 -0.00039 -0.00011
Cl31 -0.00024 0.00077 -0.00032
Cl32 0.00050 -0.00077 -0.00041
Cl33 0.00133 -0.00071 -0.00011
Cl34 -0.00263 0.00028 0.00161
Cl35 -0.00068 0.00032 0.00013
Cl36 0.00305 -0.00034 -0.00131
Cl37 -0.00007 0.00078 -0.00013
Cl38 0.00044 -0.00075 -0.00053
Cl39 0.01000 -0.00113 -0.01006
Cl40 0.00553 0.00311 0.01346
Cl41 0.00578 0.01397 -0.00350
Cl42 0.00814 -0.00841 0.00361
Bi1 -0.00096 0.00077 0.00039
Bi2 -0.00003 0.00127 -0.00111
Bi3 -0.00134 0.00213 -0.00028
Bi4 -0.00134 0.00043 0.00153

Cl7 moved by -0.01500 -0.00004 -0.00003
Al1 -0.00088 0.00145 -0.00107
Al2 -0.00911 0.00192 0.00317
Al3 -0.00076 0.00048 0.00194
Al4 -0.00830 0.00217 0.00009
Al5 -0.00100 0.00025 0.00378
Al6 -0.00117 0.00237 -0.00017
Al7 -0.00067 0.00099 -0.00022
Al8 -0.00004 0.00036 0.00111
Al9 -0.00113 0.00410 -0.00005
Al10 0.00019 0.00113 0.00181
Cl1 -0.00037 0.00041 -0.00002
Cl2 0.00114 -0.00253 0.00029
Cl3 -0.00012 -0.00126 -0.00011
Cl4 -0.00098 0.00036 0.00108
Cl5 -0.00252 0.00100 -0.00072
Cl6 0.00218 -0.00056 -0.00038
Cl7 0.04634 -0.00344 -0.00231
Cl8 0.00051 -0.00046 -0.00051
Cl9 -0.00061 -0.00057 -0.00061
Cl10 -0.00157 -0.00066 -0.00015
Cl11 -0.00219 0.00019 -0.00114
Cl12 0.00078 -0.00054 -0.00019
Cl13 -0.00068 0.00247 -0.00017
Cl14 0.00086 -0.00131 -0.00221
Cl15 0.00206 -0.00355 -0.00038
Cl16 -0.00210 0.00064 0.00159
Cl17 0.00118 -0.00131 0.00088
Cl18 0.00073 -0.00164 -0.00159
Cl19 -0.00064 0.00018 0.00068
Cl20 0.00034 -0.00066 -0.00087
Cl21 0.00208 -0.00062 -0.00007
Cl22 -0.00190 0.00016 0.00043
Cl23 -0.00055 0.00012 0.00042
Cl24 0.00208 -0.00090 -0.00150
Cl25 -0.00013 0.00051 0.00068
Cl26 0.00388 0.00160 0.00092
Cl27 0.00056 -0.00105 -0.00056
Cl28 -0.00022 0.00123 0.00111
Cl29 -0.00037 0.00075 0.00015
Cl30 0.00100 -0.00108 -0.00093
Cl31 -0.00021 -0.00006 0.00069
Cl32 0.00058 -0.00084 -0.00055
Cl33 0.00074 -0.00115 -0.00045
Cl34 0.00073 0.00063 -0.00054
Cl35 -0.00070 -0.00001 0.00016
Cl36 0.00273 -0.00046 -0.00145
Cl37 -0.00016 0.00097 -0.00009
Cl38 0.00079 -0.00082 -0.00064
Cl39 -0.00903 -0.00143 0.01027
Cl40 -0.00595 -0.00197 -0.01213
Cl41 -0.00666 -0.01150 0.00350
Cl42 -0.00866 0.00829 -0.00487
Bi1 0.00019 0.00068 0.00126
Bi2 0.00029 0.00139 -0.00042
Bi3 -0.00092 0.00225 0.00018
Bi4 -0.00167 0.00135 0.00086

Cl7 moved by 0.00367 0.01454 -0.00002
Al1 -0.00080 0.00023 -0.00078
Al2 -0.00038 0.02222 0.02227
Al3 -0.00137 0.00001 0.00126
Al4 -0.00019 0.05796 -0.00675
Al5 -0.00008 0.00012 0.00104
Al6 -0.00058 -0.00592 0.00126
Al7 -0.00103 0.00151 -0.00042
Al8 -0.00062 0.00012 0.00120
Al9 -0.00525 0.00012 0.00154
Al10 0.00154 0.00190 0.00121
Cl1 -0.00068 0.00041 -0.00046
Cl2 0.00150 -0.00174 -0.00109
Cl3 -0.00006 -0.00120 -0.00020
Cl4 -0.00076 0.00039 0.00136
Cl5 -0.00157 0.00107 -0.00013
Cl6 0.00129 -0.00136 -0.00019
Cl7 -0.00716 -0.12626 -0.00787
Cl8 0.00060 0.00064 -0.00046
Cl9 -0.00099 -0.00005 -0.00069
Cl10 0.00153 0.00111 -0.00004
Cl11 0.00061 0.00004 0.00108
Cl12 0.00114 -0.00059 -0.00047
Cl13 -0.00071 0.00180 0.00036
Cl14 0.00087 -0.00107 -0.00187
Cl15 0.00222 -0.00333 -0.00047
Cl16 -0.00227 0.00076 0.00115
Cl17 0.00327 0.00740 -0.01274
Cl18 0.00123 -0.00131 -0.00160
Cl19 -0.00065 0.00031 0.00099
Cl20 0.00022 -0.00059 -0.00100
Cl21 0.00140 0.00098 -0.00068
Cl22 0.00053 0.00207 0.00122
Cl23 -0.00045 0.00037 0.00031
Cl24 0.00186 -0.00080 -0.00189
Cl25 0.00039 0.00156 0.00005
Cl26 -0.00297 0.02187 0.01827
Cl27 0.00083 -0.00094 -0.00052
Cl28 -0.00021 0.00122 0.00097
Cl29 0.00002 0.00193 -0.00003
Cl30 0.00164 -0.00017 0.00023
Cl31 -0.00014 0.00134 -0.00049
Cl32 0.00058 -0.00097 -0.00055
Cl33 0.00080 -0.00163 -0.00039
Cl34 -0.00235 0.00179 -0.00644
Cl35 -0.00054 0.00062 0.00003
Cl36 0.00286 -0.00040 -0.00140
Cl37 -0.00013 0.00123 -0.00008
Cl38 0.00062 -0.00111 -0.00025
Cl39 0.00339 -0.00361 -0.00255
Cl40 0.00159 -0.00061 0.00354
Cl41 0.01035 0.01604 -0.00493
Cl42 -0.00701 0.00348 -0.00387
Bi1 -0.00109 -0.00179 -0.00019
Bi2 -0.00005 0.00124 -0.00084
Bi3 -0.00111 0.00183 0.00067
Bi4 -0.00174 -0.00023 0.00230

Cl7 moved by -0.00367 -0.01454 0.00002
Al1 -0.00078 0.00198 -0.00088
Al2 -0.00065 -0.02118 -0.02232
Al3 -0.00076 0.00079 0.00215
Al4 0.00046 -0.05414 0.00557
Al5 -0.00002 -0.00116 0.00056
Al6 -0.00027 0.00434 -0.00065
Al7 -0.00093 0.00012 -0.00005
Al8 -0.00058 0.00005 0.00107
Al9 0.00316 0.00219 -0.00092
Al10 -0.00070 -0.00178 -0.00247
Cl1 -0.00012 0.00050 0.00037
Cl2 0.00066 -0.00240 0.00062
Cl3 -0.00016 -0.00128 -0.00005
Cl4 -0.00080 0.00042 0.00097
Cl5 -0.00167 0.00162 -0.00021
Cl6 0.00122 0.00041 -0.00054
Cl7 0.00703 0.12207 0.00996
Cl8 0.00038 -0.00149 -0.00063
Cl9 0.00225 -0.00334 0.00016
Cl10 -0.00305 -0.00062 -0.00002
Cl11 -0.00166 0.00164 -0.00033
Cl12 0.00148 -0.00058 -0.00059
Cl13 -0.00066 0.00240 0.00047
Cl14 0.00096 -0.00158 -0.00235
Cl15 0.00196 -0.00392 -0.00029
Cl16 -0.00218 0.00060 0.00178
Cl17 -0.00382 -0.00788 0.01289
Cl18 0.00091 -0.00136 -0.00128
Cl19 -0.00064 0.00008 0.00042
Cl20 0.00044 -0.00099 0.00028
Cl21 0.00090 -0.00203 0.00061
Cl22 -0.00185 -0.00039 0.00005
Cl23 -0.00053 -0.00008 0.00045
Cl24 0.00201 -0.00097 -0.00136
Cl25 -0.00069 -0.00044 0.00128
Cl26 0.00358 -0.02243 -0.01825
Cl27 0.00046 -0.00023 -0.00033
Cl28 0.00015 0.00133 0.00133
Cl29 -0.00021 -0.00053 0.00038
Cl30 0.00064 -0.00129 -0.00127
Cl31 -0.00031 -0.00063 0.00087
Cl32 0.00050 -0.00065 -0.00042
Cl33 0.00126 -0.00021 -0.00018
Cl34 0.00046 -0.00089 0.00747
Cl35 -0.00084 -0.00031 0.00026
Cl36 0.00291 -0.00041 -0.00137
Cl37 -0.00010 0.00050 -0.00014
Cl38 0.00060 -0.00047 -0.00092
Cl39 -0.00210 0.00106 0.00241
Cl40 -0.00218 0.00165 -0.00257
Cl41 -0.01100 -0.01350 0.00486
Cl42 0.00662 -0.00384 0.00267
Bi1 0.00034 0.00326 0.00183
Bi2 0.00030 0.00141 -0.00067
Bi3 -0.00114 0.00255 -0.00077
Bi4 -0.00126 0.00200 0.00010

Cl7 moved by 0.00012 0.00059 0.01499
Al1 -0.00096 0.00129 -0.00193
Al2 -0.00364 0.01475 0.05661
Al3 -0.00069 0.00022 0.00356
Al4 -0.00018 0.00668 0.01429
Al5 0.00000 -0.00121 -0.00490
Al6 -0.00044 0.00198 0.00086
Al7 -0.00204 0.00012 0.00054
Al8 -0.00133 -0.00092 0.00081
Al9 0.00211 0.00448 0.00035
Al10 -0.00507 0.00052 -0.00269
Cl1 0.00041 0.00002 0.00162
Cl2 0.00083 -0.00277 0.00110
Cl3 -0.00019 -0.00110 -0.00010
Cl4 -0.00052 0.00078 0.00200
Cl5 -0.00067 0.00194 0.00074
Cl6 0.00156 -0.00002 0.00136
Cl7 0.00296 -0.01560 -0.12573
Cl8 0.00054 -0.00029 -0.00053
Cl9 0.00094 -0.00174 -0.00054
Cl10 -0.00137 -0.00043 -0.00114
Cl11 0.00274 0.00156 0.00160
Cl12 0.00051 -0.00002 0.00092
Cl13 -0.00043 0.00143 0.00237
Cl14 0.00105 -0.00126 -0.00256
Cl15 0.00181 -0.00404 -0.00011
Cl16 -0.00208 0.00075 0.00215
Cl17 -0.00330 -0.00986 0.01083
Cl18 0.00058 -0.00185 -0.00208
Cl19 -0.00061 0.00053 0.00008
Cl20 0.00103 -0.00161 0.00100
Cl21 0.00121 -0.00144 -0.00078
Cl22 -0.00146 0.00002 -0.00020
Cl23 -0.00063 -0.00003 0.00060
Cl24 0.00221 -0.00084 -0.00078
Cl25 -0.00077 -0.00004 0.00154
Cl26 -0.00114 0.01948 0.00400
Cl27 0.00110 0.00014 -0.00009
Cl28 0.00013 0.00168 0.00209
Cl29 -0.00026 0.00066 -0.00006
Cl30 0.00105 -0.00132 -0.00165
Cl31 -0.00025 -0.00013 0.00067
Cl32 0.00068 -0.00096 0.00080
Cl33 0.00136 -0.00099 -0.00021
Cl34 0.00381 -0.00966 0.01887
Cl35 -0.00093 -0.00047 0.00048
Cl36 0.00317 -0.00014 -0.00075
Cl37 0.00003 0.00141 -0.00065
Cl38 0.00072 -0.00046 -0.00149
Cl39 -0.01053 -0.00183 0.00830
Cl40 0.01014 0.00335 0.01564
Cl41 -0.00429 -0.00557 0.00012
Cl42 0.00470 -0.00432 -0.00098
Bi1 -0.00029 0.00078 0.00306
Bi2 -0.00032 0.00117 -0.00422
Bi3 -0.00169 0.00301 -0.00323
Bi4 -0.00131 0.00218 -0.00155

Cl7 moved by -0.00012 -0.00059 -0.01499
Al1 -0.00061 0.00092 0.00025
Al2 0.00228 -0.01225 -0.05108
Al3 -0.00144 0.00060 -0.00014
Al4 0.00092 -0.00749 -0.01399
Al5 -0.00007 0.00015 0.00640
Al6 -0.00043 -0.00351 -0.00026
Al7 0.00007 0.00151 -0.00102
Al8 0.00012 0.00106 0.00147
Al9 -0.00419 -0.00211 0.00029
Al10 0.00595 -0.00039 0.00138
Cl1 -0.00121 0.00089 -0.00171
Cl2 0.00133 -0.00138 -0.00157
Cl3 -0.00003 -0.00138 -0.00015
Cl4 -0.00103 0.00003 0.00033
Cl5 -0.00254 0.00077 -0.00106
Cl6 0.00095 -0.00092 -0.00209
Cl7 -0.00301 0.01495 0.12106
Cl8 0.00044 -0.00055 -0.00053
Cl9 0.00029 -0.00163 0.00000
Cl10 -0.00007 0.00096 0.00105
Cl11 -0.00384 0.00011 -0.00089
Cl12 0.00214 -0.00115 -0.00199
Cl13 -0.00094 0.00276 -0.00152
Cl14 0.00078 -0.00139 -0.00167
Cl15 0.00237 -0.00320 -0.00064
Cl16 -0.00238 0.00061 0.00078
Cl17 0.00271 0.00920 -0.01065
Cl18 0.00156 -0.00083 -0.00082
Cl19 -0.00068 -0.00015 0.00134
Cl20 -0.00037 0.00004 -0.00171
Cl21 0.00109 0.00039 0.00072
Cl22 0.00011 0.00164 0.00146
Cl23 -0.00036 0.00031 0.00016
Cl24 0.00166 -0.00093 -0.00247
Cl25 0.00046 0.00114 -0.00020
Cl26 0.00185 -0.02033 -0.00452
Cl27 0.00019 -0.00129 -0.00075
Cl28 -0.00019 0.00087 0.00022
Cl29 0.00007 0.00074 0.00041
Cl30 0.00123 -0.00015 0.00059
Cl31 -0.00021 0.00084 -0.00028
Cl32 0.00041 -0.00066 -0.00175
Cl33 0.00071 -0.00085 -0.00035
Cl34 -0.00580 0.01091 -0.01835
Cl35 -0.00046 0.00078 -0.00019
Cl36 0.00261 -0.00066 -0.00202
Cl37 -0.00026 0.00034 0.00042
Cl38 0.00051 -0.00112 0.00032
Cl39 0.01150 -0.00074 -0.00824
Cl40 -0.01036 -0.00220 -0.01427
Cl41 0.00325 0.00769 0.00000
Cl42 -0.00497 0.00392 -0.00014
Bi1 -0.00047 0.00068 -0.00138
Bi2 0.00058 0.00150 0.00268
Bi3 -0.00056 0.00136 0.00312
Bi4 -0.00170 -0.00040 0.00394

Cl8 moved by 0.01500 0.00004 0.00003
Al1 0.00660 0.00165 -0.00091
Al2 -0.00032 0.00033 0.00001
Al3 -0.00140 0.00047 0.00160
Al4 0.00098 -0.00364 0.00069
Al5 0.00007 -0.00064 0.00114
Al6 0.00817 -0.00012 0.00041
Al7 -0.00110 0.00101 -0.00032
Al8 -0.00061 0.00022 0.00099
Al9 -0.00104 0.00169 -0.00001
Al10 -0.00007 -0.00005 -0.00093
Cl1 -0.00033 0.00049 -0.00006
Cl2 0.00112 -0.00244 -0.00015
Cl3 -0.00128 -0.00038 -0.00117
Cl4 -0.00045 0.00033 0.00117
Cl5 -0.00160 0.00133 -0.00017
Cl6 0.00113 -0.00044 -0.00051
Cl7 -0.00030 0.00065 0.00059
Cl8 -0.04419 0.00127 -0.00130
Cl9 0.00133 -0.00135 0.00011
Cl10 0.00036 -0.00029 -0.00129
Cl11 -0.00013 0.00043 0.00053
Cl12 0.00145 -0.00049 -0.00028
Cl13 -0.00073 0.00215 0.00021
Cl14 0.00083 -0.00143 -0.00153
Cl15 0.00292 -0.00364 -0.00060
Cl16 -0.00286 0.00067 0.00127
Cl17 -0.00036 -0.00030 0.00000
Cl18 0.00134 -0.00136 -0.00137
Cl19 -0.00084 0.00017 0.00074
Cl20 0.00039 -0.00089 -0.00032
Cl21 0.00648 0.00976 -0.00284
Cl22 0.00807 -0.00888 0.00533
Cl23 0.00880 -0.00069 -0.01033
Cl24 0.01162 0.00078 0.01323
Cl25 -0.00020 0.00048 0.00235
Cl26 0.00034 -0.00011 -0.00064
Cl27 0.00056 -0.00057 -0.00046
Cl28 0.00009 0.00127 0.00118
Cl29 0.00011 0.00076 0.00019
Cl30 -0.00077 -0.00053 -0.00099
Cl31 -0.00382 0.00057 0.00061
Cl32 0.00034 -0.00024 -0.00086
Cl33 0.00118 -0.00099 -0.00025
Cl34 -0.00081 0.00076 0.00086
Cl35 -0.00039 0.00055 0.00006
Cl36 0.00303 -0.00045 -0.00138
Cl37 -0.00016 0.00085 0.00015
Cl38 0.00063 -0.00080 -0.00052
Cl39 0.00060 -0.00129 0.00000
Cl40 -0.00037 0.00058 0.00046
Cl41 -0.00133 0.00134 0.00000
Cl42 0.00083 0.00041 -0.00045
Bi1 -0.00023 -0.00035 -0.00190
Bi2 -0.00027 -0.00152 0.00010
Bi3 -0.00203 0.00233 0.00014
Bi4 -0.00138 0.00057 -0.00262

Cl8 moved by -0.01500 -0.00004 -0.00003
Al1 -0.00820 0.00074 -0.00045
Al2 -0.00059 0.00090 -0.00023
Al3 -0.00072 0.00034 0.00184
Al4 -0.00024 0.00262 -0.00034
Al5 -0.00016 -0.00040 0.00038
Al6 -0.00903 -0.00108 0.00023
Al7 -0.00086 0.00063 -0.00014
Al8 -0.00059 -0.00007 0.00127
Al9 -0.00104 0.00067 0.00064
Al10 0.00093 0.00020 -0.00031
Cl1 -0.00047 0.00043 -0.00003
Cl2 0.00104 -0.00170 -0.00031
Cl3 0.00104 -0.00215 0.00096
Cl4 -0.00111 0.00048 0.00116
Cl5 -0.00163 0.00137 -0.00016
Cl6 0.00138 -0.00051 -0.00020
Cl7 -0.00026 0.00041 0.00051
Cl8 0.04518 -0.00233 0.00015
Cl9 -0.00008 -0.00201 -0.00063
Cl10 -0.00184 0.00083 0.00126
Cl11 -0.00091 0.00126 0.00021
Cl12 0.00117 -0.00067 -0.00077
Cl13 -0.00064 0.00204 0.00064
Cl14 0.00100 -0.00122 -0.00270
Cl15 0.00126 -0.00360 -0.00016
Cl16 -0.00159 0.00069 0.00168
Cl17 -0.00017 -0.00014 -0.00007
Cl18 0.00080 -0.00131 -0.00152
Cl19 -0.00044 0.00022 0.00067
Cl20 0.00027 -0.00069 -0.00040
Cl21 -0.00428 -0.01100 0.00282
Cl22 -0.00926 0.01031 -0.00401
Cl23 -0.00962 0.00092 0.01086
Cl24 -0.00790 -0.00258 -0.01678
Cl25 -0.00009 0.00063 -0.00104
Cl26 0.00039 -0.00095 0.00018
Cl27 0.00073 -0.00059 -0.00038
Cl28 -0.00016 0.00128 0.00113
Cl29 -0.00030 0.00065 0.00016
Cl30 0.00306 -0.00093 -0.00013
Cl31 0.00337 0.00034 -0.00011
Cl32 0.00075 -0.00137 -0.00009
Cl33 0.00089 -0.00086 -0.00032
Cl34 -0.00109 0.00015 0.00015
Cl35 -0.00099 -0.00025 0.00023
Cl36 0.00275 -0.00036 -0.00138
Cl37 -0.00007 0.00090 -0.00037
Cl38 0.00060 -0.00078 -0.00065
Cl39 0.00057 -0.00130 -0.00004
Cl40 -0.00014 0.00051 0.00064
Cl41 0.00035 0.00089 0.00006
Cl42 -0.00119 -0.00076 -0.00075
Bi1 -0.00053 0.00179 0.00358
Bi2 0.00053 0.00418 -0.00165
Bi3 -0.00023 0.00205 -0.00025
Bi4 -0.00165 0.00121 0.00502

Cl8 moved by 0.00367 0.01454 -0.00002
Al1 0.00126 0.02259 0.02186
Al2 -0.00046 -0.00022 -0.00012
Al3 -0.00081 0.00117 0.00148
Al4 0.00014 -0.00525 0.00126
Al5 -0.00019 -0.00130 0.00133
Al6 0.00350 0.05495 -0.00526
Al7 -0.00088 0.00021 -0.00077
Al8 -0.00067 -0.00047 0.00132
Al9 -0.00125 0.00109 -0.00019
Al10 -0.00016 -0.00177 -0.00142
Cl1 -0.00040 0.00084 0.00000
Cl2 0.00109 -0.00223 -0.00035
Cl3 0.00304 0.00657 -0.01364
Cl4 0.00016 0.00056 0.00153
Cl5 -0.00149 0.00168 -0.00028
Cl6 0.00121 -0.00038 -0.00062
Cl7 -0.00024 0.00163 0.00065
Cl8 -0.00837 -0.12073 -0.01016
Cl9 0.00124 -0.00238 0.00028
Cl10 -0.00120 0.00031 0.00047
Cl11 -0.00113 0.00234 0.00014
Cl12 0.00200 -0.00042 -0.00036
Cl13 -0.00064 0.00243 -0.00021
Cl14 0.00093 -0.00122 -0.00287
Cl15 0.00234 -0.00387 -0.00050
Cl16 -0.00227 -0.00023 0.00160
Cl17 -0.00025 -0.00019 -0.00008
Cl18 0.00094 -0.00135 -0.00121
Cl19 -0.00071 0.00006 0.00102
Cl20 0.00042 -0.00076 0.00004
Cl21 0.00926 0.01063 -0.00366
Cl22 -0.00911 0.00572 -0.00354
Cl23 0.00144 -0.00224 -0.00190
Cl24 0.00439 -0.00263 0.00154
Cl25 -0.00009 0.00029 0.00065
Cl26 0.00040 0.00040 -0.00083
Cl27 0.00074 -0.00027 -0.00057
Cl28 -0.00017 0.00135 0.00117
Cl29 -0.00050 -0.00011 0.00032
Cl30 -0.00011 0.00065 -0.00888
Cl31 -0.00135 0.02189 0.01835
Cl32 0.00064 -0.00007 -0.00093
Cl33 0.00079 -0.00003 -0.00037
Cl34 -0.00047 0.00093 0.00112
Cl35 -0.00068 -0.00014 0.00016
Cl36 0.00273 -0.00038 -0.00131
Cl37 -0.00010 0.00079 -0.00040
Cl38 0.00054 -0.00057 -0.00040
Cl39 0.00067 -0.00101 -0.00005
Cl40 -0.00026 0.00068 0.00039
Cl41 -0.00022 0.00256 -0.00065
Cl42 0.00058 0.00081 -0.00021
Bi1 0.00089 0.00326 0.00270
Bi2 -0.00470 -0.00011 0.00086
Bi3 -0.00094 0.00232 -0.00006
Bi4 -0.00155 0.00162 0.00155

Cl8 moved by -0.00367 -0.01454 0.00002
Al1 -0.00274 -0.02021 -0.02373
Al2 -0.00044 0.00146 -0.00011
Al3 -0.00132 -0.00036 0.00195
Al4 0.00060 0.00424 -0.00092
Al5 0.00009 0.00025 0.00019
Al6 -0.00429 -0.06172 0.00746
Al7 -0.00108 0.00144 0.00032
Al8 -0.00053 0.00062 0.00095
Al9 -0.00084 0.00129 0.00080
Al10 0.00101 0.00190 0.00019
Cl1 -0.00041 0.00008 -0.00009
Cl2 0.00107 -0.00193 -0.00011
Cl3 -0.00327 -0.00903 0.01319
Cl4 -0.00171 0.00025 0.00079
Cl5 -0.00173 0.00103 -0.00004
Cl6 0.00130 -0.00057 -0.00009
Cl7 -0.00032 -0.00054 0.00047
Cl8 0.00933 0.12546 0.00811
Cl9 0.00000 -0.00100 -0.00081
Cl10 -0.00024 0.00021 -0.00055
Cl11 0.00008 -0.00064 0.00060
Cl12 0.00064 -0.00074 -0.00071
Cl13 -0.00073 0.00176 0.00105
Cl14 0.00090 -0.00143 -0.00136
Cl15 0.00184 -0.00337 -0.00025
Cl16 -0.00219 0.00159 0.00134
Cl17 -0.00029 -0.00025 0.00001
Cl18 0.00120 -0.00133 -0.00167
Cl19 -0.00058 0.00033 0.00039
Cl20 0.00024 -0.00081 -0.00076
Cl21 -0.00720 -0.01190 0.00368
Cl22 0.00786 -0.00407 0.00482
Cl23 -0.00256 0.00250 0.00277
Cl24 -0.00040 0.00091 -0.00464
Cl25 -0.00021 0.00081 0.00072
Cl26 0.00032 -0.00146 0.00037
Cl27 0.00055 -0.00088 -0.00027
Cl28 0.00012 0.00120 0.00115
Cl29 0.00030 0.00151 0.00003
Cl30 0.00238 -0.00210 0.00781
Cl31 0.00095 -0.02168 -0.01846
Cl32 0.00044 -0.00155 -0.00002
Cl33 0.00127 -0.00181 -0.00021
Cl34 -0.00143 -0.00001 -0.00011
Cl35 -0.00070 0.00046 0.00013
Cl36 0.00305 -0.00042 -0.00145
Cl37 -0.00014 0.00096 0.00018
Cl38 0.00069 -0.00102 -0.00078
Cl39 0.00050 -0.00158 0.00001
Cl40 -0.00024 0.00042 0.00071
Cl41 -0.00076 -0.00033 0.00070
Cl42 -0.00093 -0.00117 -0.00099
Bi1 -0.00163 -0.00178 -0.00105
Bi2 0.00494 0.00283 -0.00240
Bi3 -0.00133 0.00204 -0.00004
Bi4 -0.00146 0.00015 0.00075

Cl8 moved by 0.00012 0.00059 0.01499
Al1 -0.00197 0.01414 0.04898
Al2 -0.00060 0.00082 -0.00130
Al3 -0.00119 -0.00055 0.00268
Al4 0.00044 0.00170 0.00092
Al5 0.00007 0.00026 -0.00135
Al6 -0.00034 0.00574 0.01376
Al7 -0.00053 0.00077 0.00183
Al8 -0.00089 0.00074 -0.00125
Al9 -0.00128 0.00134 -0.00242
Al10 0.00050 0.00009 0.00106
Cl1 -0.00043 0.00053 -0.00043
Cl2 0.00113 -0.00261 0.00088
Cl3 -0.00272 -0.01069 0.01075
Cl4 -0.00140 0.00002 0.00016
Cl5 -0.00172 0.00109 0.00030
Cl6 0.00138 -0.00042 0.00039
Cl7 -0.00031 0.00067 0.00055
Cl8 -0.00025 -0.01409 -0.12228
Cl9 0.00212 -0.00134 0.00002
Cl10 -0.00247 0.00096 0.00214
Cl11 -0.00042 0.00066 0.00013
Cl12 0.00083 -0.00088 -0.00140
Cl13 -0.00067 0.00184 0.00122
Cl14 0.00099 -0.00168 -0.00051
Cl15 0.00214 -0.00318 0.00004
Cl16 -0.00191 0.00094 0.00301
Cl17 -0.00039 -0.00013 0.00009
Cl18 0.00107 -0.00103 -0.00046
Cl19 -0.00065 0.00050 -0.00031
Cl20 0.00027 -0.00042 -0.00087
Cl21 -0.00159 -0.00544 0.00006
Cl22 0.00434 -0.00371 0.00080
Cl23 -0.01166 0.00043 0.00938
Cl24 0.01598 0.00088 0.01403
Cl25 -0.00023 0.00042 0.00358
Cl26 0.00037 -0.00095 0.00020
Cl27 0.00056 -0.00107 0.00008
Cl28 0.00024 0.00134 0.00180
Cl29 0.00128 0.00128 -0.00013
Cl30 0.00418 -0.01205 0.02153
Cl31 -0.00022 0.01975 0.00480
Cl32 0.00052 -0.00174 0.00072
Cl33 0.00089 -0.00108 -0.00060
Cl34 -0.00097 0.00000 -0.00053
Cl35 -0.00033 0.00050 0.00022
Cl36 0.00299 -0.00036 -0.00056
Cl37 0.00000 0.00011 0.00100
Cl38 0.00059 -0.00050 -0.00127
Cl39 0.00056 -0.00126 0.00034
Cl40 -0.00019 0.00051 0.00114
Cl41 -0.00050 0.00030 -0.00075
Cl42 -0.00059 -0.00069 -0.00133
Bi1 -0.00685 0.00087 -0.00277
Bi2 0.00348 0.00486 -0.00164
Bi3 -0.00144 0.00089 -0.00058
Bi4 -0.00223 0.00090 -0.00581

Cl8 moved by -0.00012 -0.00059 -0.01499
Al1 0.00057 -0.01317 -0.05632
Al2 -0.00030 0.00041 0.00110
Al3 -0.00094 0.00136 0.00075
Al4 0.00032 -0.00276 -0.00057
Al5 -0.00016 -0.00131 0.00288
Al6 -0.00052 -0.00751 -0.01312
Al7 -0.00143 0.00085 -0.00230
Al8 -0.00032 -0.00059 0.00352
Al9 -0.00081 0.00102 0.00306
Al10 0.00035 0.00005 -0.00232
Cl1 -0.00038 0.00038 0.00035
Cl2 0.00103 -0.00154 -0.00135
Cl3 0.00252 0.00844 -0.01125
Cl4 -0.00015 0.00079 0.00217
Cl5 -0.00150 0.00161 -0.00063
Cl6 0.00113 -0.00053 -0.00111
Cl7 -0.00025 0.00039 0.00055
Cl8 0.00124 0.01496 0.12688
Cl9 -0.00087 -0.00203 -0.00054
Cl10 0.00097 -0.00041 -0.00218
Cl11 -0.00061 0.00102 0.00062
Cl12 0.00179 -0.00028 0.00035
Cl13 -0.00070 0.00236 -0.00038
Cl14 0.00084 -0.00097 -0.00372
Cl15 0.00204 -0.00407 -0.00081
Cl16 -0.00255 0.00042 -0.00006
Cl17 -0.00014 -0.00031 -0.00016
Cl18 0.00107 -0.00165 -0.00242
Cl19 -0.00064 -0.00011 0.00173
Cl20 0.00039 -0.00116 0.00016
Cl21 0.00394 0.00450 -0.00018
Cl22 -0.00576 0.00543 0.00038
Cl23 0.01090 -0.00019 -0.00874
Cl24 -0.01243 -0.00270 -0.01752
Cl25 -0.00007 0.00069 -0.00225
Cl26 0.00036 -0.00010 -0.00067
Cl27 0.00074 -0.00009 -0.00092
Cl28 -0.00030 0.00122 0.00052
Cl29 -0.00146 0.00013 0.00048
Cl30 -0.00189 0.01021 -0.02203
Cl31 -0.00024 -0.01925 -0.00437
Cl32 0.00057 0.00013 -0.00167
Cl33 0.00118 -0.00077 0.00003
Cl34 -0.00093 0.00092 0.00155
Cl35 -0.00105 -0.00020 0.00007
Cl36 0.00279 -0.00044 -0.00220
Cl37 -0.00023 0.00164 -0.00123
Cl38 0.00063 -0.00108 0.00009
Cl39 0.00062 -0.00133 -0.00039
Cl40 -0.00033 0.00058 -0.00004
Cl41 -0.00048 0.00193 0.00080
Cl42 0.00025 0.00034 0.00014
Bi1 0.00605 0.00060 0.00448
Bi2 -0.00324 -0.00221 0.00010
Bi3 -0.00081 0.00350 0.00048
Bi4 -0.00080 0.00088 0.00822

Cl9 moved by 0.01500 0.00004 0.00003
Al1 -0.00119 0.00136 -0.00224
Al2 -0.00178 0.00222 0.00005
Al3 0.05390 -0.00269 0.00176
Al4 -0.00047 0.00065 -0.00022
Al5 -0.00031 -0.00103 0.00174
Al6 -0.00284 -0.00198 -0.00087
Al7 -0.00018 -0.00218 0.00428
Al8 -0.00045 -0.00055 0.00486
Al9 -0.00801 0.00080 -0.00008
Al10 -0.00020 -0.00083 -0.00022
Cl1 -0.00036 0.00059 -0.00031
Cl2 0.00232 -0.00214 0.00083
Cl3 -0.00026 -0.00145 0.00003
Cl4 -0.00135 0.00071 0.00019
Cl5 -0.00151 0.00210 -0.00105
Cl6 0.00154 -0.00055 -0.00046
Cl7 0.00095 -0.00142 0.00094
Cl8 0.00119 0.00004 0.00092
Cl9 -0.10417 0.00838 -0.00050
Cl10 0.00123 0.00010 0.00045
Cl11 0.00018 0.00155 -0.00012
Cl12 0.00012 -0.00051 -0.00117
Cl13 -0.00073 0.00227 0.00005
Cl14 0.00132 -0.00145 -0.00374
Cl15 0.00197 -0.00384 -0.00032
Cl16 -0.00192 0.00057 0.00139
Cl17 0.00300 -0.00079 -0.00078
Cl18 0.01504 0.00147 0.00804
Cl19 0.00781 0.00038 -0.01018
Cl20 0.00034 -0.00070 -0.00065
Cl21 0.00183 -0.00040 0.00005
Cl22 0.00039 0.00177 0.00265
Cl23 -0.00074 -0.00006 0.00058
Cl24 0.00266 -0.00096 -0.00140
Cl25 0.00040 0.00012 0.00113
Cl26 0.00060 -0.00095 -0.00031
Cl27 0.00099 -0.00035 -0.00086
Cl28 -0.00074 0.00123 0.00045
Cl29 0.00601 -0.01756 0.00461
Cl30 0.00022 0.00000 -0.00050
Cl31 0.00006 0.00047 0.00064
Cl32 0.00056 -0.00072 -0.00077
Cl33 0.00112 -0.00016 -0.00105
Cl34 -0.00059 0.00052 0.00068
Cl35 -0.00082 -0.00017 0.00019
Cl36 0.00261 -0.00031 -0.00187
Cl37 0.00091 0.00900 -0.00475
Cl38 0.01019 0.01198 -0.00691
Cl39 0.00184 -0.00106 -0.00005
Cl40 -0.00009 -0.00038 -0.00040
Cl41 0.00005 0.00132 0.00016
Cl42 0.00039 -0.00022 -0.00057
Bi1 0.00819 -0.00982 0.00404
Bi2 0.00119 0.00150 0.00020
Bi3 -0.00048 0.00238 0.00096
Bi4 -0.00193 0.00176 0.00051

Cl9 moved by -0.01500 -0.00004 -0.00003
Al1 -0.00040 0.00085 0.00058
Al2 0.00086 -0.00100 -0.00026
Al3 -0.04997 0.00341 0.00152
Al4 0.00122 -0.00167 0.00057
Al5 0.00020 -0.00002 -0.00021
Al6 0.00194 0.00042 0.00150
Al7 -0.00178 0.00380 -0.00474
Al8 -0.00076 0.00070 -0.00252
Al9 0.00593 0.00156 0.00072
Al10 0.00106 0.00098 -0.00103
Cl1 -0.00044 0.00032 0.00022
Cl2 -0.00015 -0.00200 -0.00128
Cl3 0.00004 -0.00104 -0.00028
Cl4 -0.00021 0.00011 0.00213
Cl5 -0.00170 0.00061 0.00071
Cl6 0.00098 -0.00039 -0.00025
Cl7 -0.00155 0.00254 0.00015
Cl8 -0.00022 -0.00089 -0.00203
Cl9 0.09892 -0.01195 0.00016
Cl10 -0.00267 0.00042 -0.00053
Cl11 -0.00121 0.00013 0.00087
Cl12 0.00250 -0.00066 0.00014
Cl13 -0.00064 0.00192 0.00080
Cl14 0.00051 -0.00122 -0.00053
Cl15 0.00220 -0.00341 -0.00044
Cl16 -0.00253 0.00079 0.00154
Cl17 -0.00362 0.00037 0.00076
Cl18 -0.01269 -0.00408 -0.01068
Cl19 -0.00896 -0.00002 0.01138
Cl20 0.00032 -0.00088 -0.00007
Cl21 0.00047 -0.00064 -0.00012
Cl22 -0.00170 -0.00010 -0.00134
Cl23 -0.00024 0.00035 0.00018
Cl24 0.00122 -0.00081 -0.00185
Cl25 -0.00070 0.00098 0.00021
Cl26 0.00013 -0.00011 -0.00015
Cl27 0.00031 -0.00080 0.00001
Cl28 0.00067 0.00132 0.00184
Cl29 -0.00602 0.01867 -0.00421
Cl30 0.00208 -0.00155 -0.00053
Cl31 -0.00050 0.00025 -0.00025
Cl32 0.00053 -0.00090 -0.00019
Cl33 0.00094 -0.00169 0.00048
Cl34 -0.00131 0.00039 0.00033
Cl35 -0.00056 0.00047 0.00011
Cl36 0.00316 -0.00050 -0.00090
Cl37 -0.00114 -0.00710 0.00444
Cl38 -0.00881 -0.01331 0.00564
Cl39 -0.00067 -0.00152 0.00000
Cl40 -0.00041 0.00145 0.00148
Cl41 -0.00102 0.00090 -0.00010
Cl42 -0.00075 -0.00013 -0.00064
Bi1 -0.00908 0.01146 -0.00243
Bi2 -0.00093 0.00116 -0.00173
Bi3 -0.00177 0.00200 -0.00104
Bi4 -0.00108 0.00003 0.00187

Cl9 moved by 0.00367 0.01454 -0.00002
Al1 -0.00089 0.00194 -0.00094
Al2 0.00024 -0.00003 -0.00050
Al3 -0.00683 0.01274 0.00074
Al4 -0.00019 -0.00170 0.00008
Al5 -0.00161 -0.00210 -0.00022
Al6 -0.00324 -0.00081 -0.00146
Al7 -0.00191 0.00028 0.00573
Al8 -0.00136 -0.00031 0.00937
Al9 -0.00502 0.00125 0.00016
Al10 -0.00035 -0.00136 -0.00024
Cl1 -0.00039 0.00075 -0.00050
Cl2 0.00179 -0.00223 0.00096
Cl3 -0.00030 -0.00153 -0.00010
Cl4 -0.00084 0.00038 0.00040
Cl5 -0.00057 0.00292 -0.00190
Cl6 0.00105 -0.00024 -0.00004
Cl7 -0.00109 0.00196 0.00053
Cl8 0.00098 -0.00107 0.00019
Cl9 -0.01432 -0.09350 0.01690
Cl10 0.00024 -0.00052 0.00006
Cl11 0.00034 0.00140 -0.00032
Cl12 0.00086 -0.00032 -0.00358
Cl13 -0.00060 0.00239 -0.00008
Cl14 0.00151 -0.00292 -0.00718
Cl15 0.00193 -0.00399 -0.00037
Cl16 -0.00204 0.00050 0.00123
Cl17 -0.00002 -0.00023 -0.00014
Cl18 0.01065 -0.00106 0.00438
Cl19 0.00132 -0.00167 -0.00221
Cl20 0.00032 -0.00049 -0.00094
Cl21 0.00140 -0.00024 0.00017
Cl22 0.00183 0.00212 0.00515
Cl23 -0.00073 -0.00034 0.00048
Cl24 0.00223 -0.00103 -0.00175
Cl25 0.00026 -0.00037 0.00100
Cl26 0.00036 0.00017 -0.00019
Cl27 0.00192 0.00055 -0.00096
Cl28 -0.00112 0.00106 -0.00043
Cl29 -0.00852 0.00196 -0.00053
Cl30 0.00379 -0.00204 0.00101
Cl31 0.00013 0.00008 0.00070
Cl32 0.00067 -0.00054 -0.00105
Cl33 0.00146 0.00024 -0.00129
Cl34 -0.00084 0.00069 0.00060
Cl35 -0.00096 -0.00025 0.00016
Cl36 0.00264 -0.00028 -0.00219
Cl37 0.00142 0.01878 -0.01049
Cl38 0.01643 0.01459 -0.00970
Cl39 0.00100 -0.00072 -0.00014
Cl40 -0.00108 0.00472 0.00467
Cl41 0.00027 0.00167 0.00007
Cl42 -0.00001 0.00016 -0.00040
Bi1 -0.00130 0.04194 -0.00941
Bi2 0.00095 0.00208 0.00161
Bi3 -0.00015 0.00251 0.00200
Bi4 -0.00172 0.00206 0.00089

Cl9 moved by -0.00367 -0.01454 0.00002
Al1 -0.00068 0.00025 -0.00075
Al2 -0.00114 0.00128 0.00031
Al3 0.00512 -0.01192 0.00268
Al4 0.00096 0.00070 0.00026
Al5 0.00153 0.00109 0.00173
Al6 0.00240 -0.00079 0.00209
Al7 -0.00004 0.00145 -0.00620
Al8 0.00016 0.00045 -0.00724
Al9 0.00299 0.00112 0.00049
Al10 0.00120 0.00152 -0.00101
Cl1 -0.00041 0.00016 0.00041
Cl2 0.00037 -0.00192 -0.00144
Cl3 0.00008 -0.00095 -0.00014
Cl4 -0.00070 0.00042 0.00195
Cl5 -0.00266 -0.00024 0.00160
Cl6 0.00145 -0.00071 -0.00068
Cl7 0.00052 -0.00091 0.00057
Cl8 -0.00001 0.00025 -0.00126
Cl9 0.01525 0.09298 -0.01856
Cl10 -0.00170 0.00104 -0.00015
Cl11 -0.00137 0.00025 0.00107
Cl12 0.00176 -0.00085 0.00251
Cl13 -0.00077 0.00179 0.00093
Cl14 0.00032 0.00031 0.00304
Cl15 0.00226 -0.00324 -0.00038
Cl16 -0.00242 0.00087 0.00170
Cl17 -0.00052 -0.00021 0.00007
Cl18 -0.00858 -0.00166 -0.00728
Cl19 -0.00273 0.00202 0.00376
Cl20 0.00034 -0.00109 0.00023
Cl21 0.00090 -0.00079 -0.00024
Cl22 -0.00320 -0.00049 -0.00396
Cl23 -0.00026 0.00062 0.00029
Cl24 0.00163 -0.00073 -0.00149
Cl25 -0.00057 0.00148 0.00033
Cl26 0.00036 -0.00123 -0.00028
Cl27 -0.00064 -0.00171 0.00013
Cl28 0.00108 0.00150 0.00276
Cl29 0.00843 -0.00045 0.00087
Cl30 -0.00152 0.00059 -0.00208
Cl31 -0.00059 0.00065 -0.00032
Cl32 0.00042 -0.00108 0.00010
Cl33 0.00061 -0.00210 0.00072
Cl34 -0.00106 0.00022 0.00041
Cl35 -0.00042 0.00057 0.00013
Cl36 0.00314 -0.00052 -0.00057
Cl37 -0.00168 -0.01745 0.01047
Cl38 -0.01477 -0.01584 0.00834
Cl39 0.00016 -0.00189 0.00009
Cl40 0.00052 -0.00351 -0.00346
Cl41 -0.00126 0.00054 -0.00001
Cl42 -0.00034 -0.00051 -0.00080
Bi1 0.00018 -0.04347 0.01206
Bi2 -0.00071 0.00060 -0.00318
Bi3 -0.00213 0.00185 -0.00214
Bi4 -0.00129 -0.00030 0.00150

Cl9 moved by 0.00012 0.00059 0.01499
Al1 -0.00077 0.00081 -0.00119
Al2 -0.00082 0.00084 0.00043
Al3 0.00355 -0.00034 0.01208
Al4 0.00045 -0.00030 0.00057
Al5 0.00043 -0.00015 0.00033
Al6 -0.00001 -0.00096 0.00087
Al7 -0.00086 0.00379 -0.00201
Al8 -0.00059 -0.00029 -0.00099
Al9 -0.00386 0.00176 0.00127
Al10 0.00069 0.00068 -0.00084
Cl1 -0.00040 0.00030 0.00029
Cl2 0.00161 -0.00219 0.00076
Cl3 -0.00001 -0.00122 -0.00008
Cl4 -0.00056 0.00030 0.00190
Cl5 -0.00194 0.00105 0.00032
Cl6 0.00129 -0.00053 -0.00034
Cl7 0.00004 0.00007 0.00030
Cl8 0.00087 0.00002 -0.00025
Cl9 -0.00007 0.01261 -0.03037
Cl10 -0.00075 0.00014 -0.00111
Cl11 -0.00088 0.00023 0.00061
Cl12 0.00153 -0.00174 0.00249
Cl13 -0.00062 0.00197 0.00087
Cl14 0.00106 -0.00135 -0.00337
Cl15 0.00206 -0.00364 -0.00026
Cl16 -0.00216 0.00074 0.00176
Cl17 -0.00096 -0.00014 0.00032
Cl18 0.01264 0.00058 0.00343
Cl19 -0.01035 -0.00004 0.00915
Cl20 0.00035 -0.00082 -0.00003
Cl21 0.00117 -0.00053 -0.00015
Cl22 -0.00120 0.00177 -0.00263
Cl23 -0.00035 0.00017 0.00034
Cl24 0.00183 -0.00080 -0.00107
Cl25 0.00005 0.00026 0.00104
Cl26 0.00041 -0.00056 -0.00051
Cl27 0.00034 -0.00068 -0.00017
Cl28 0.00028 0.00142 0.00169
Cl29 0.00153 -0.00009 -0.00243
Cl30 0.00018 -0.00022 -0.00092
Cl31 -0.00041 0.00049 0.00005
Cl32 0.00054 -0.00096 0.00000
Cl33 0.00089 -0.00118 -0.00009
Cl34 -0.00102 0.00037 0.00046
Cl35 -0.00071 0.00006 0.00022
Cl36 0.00297 -0.00032 -0.00106
Cl37 -0.00047 -0.00360 0.00293
Cl38 -0.00324 -0.00527 -0.00064
Cl39 0.00111 -0.00101 -0.00014
Cl40 -0.00101 0.00350 0.00213
Cl41 -0.00053 0.00105 -0.00004
Cl42 -0.00026 -0.00035 -0.00080
Bi1 0.00046 -0.01034 0.00888
Bi2 -0.00059 0.00116 -0.00273
Bi3 -0.00132 0.00222 -0.00112
Bi4 -0.00168 0.00127 -0.00016

Cl9 moved by -0.00012 -0.00059 -0.01499
Al1 -0.00081 0.00139 -0.00048
Al2 -0.00009 0.00039 -0.00065
Al3 -0.00599 0.00120 -0.00871
Al4 0.00032 -0.00072 -0.00023
Al5 -0.00053 -0.00090 0.00120
Al6 -0.00085 -0.00062 -0.00026
Al7 -0.00111 -0.00216 0.00152
Al8 -0.00062 0.00045 0.00329
Al9 0.00179 0.00061 -0.00062
Al10 0.00016 -0.00053 -0.00041
Cl1 -0.00040 0.00061 -0.00038
Cl2 0.00055 -0.00196 -0.00122
Cl3 -0.00021 -0.00127 -0.00016
Cl4 -0.00099 0.00051 0.00043
Cl5 -0.00129 0.00165 -0.00065
Cl6 0.00123 -0.00042 -0.00038
Cl7 -0.00059 0.00100 0.00081
Cl8 0.00010 -0.00086 -0.00083
Cl9 0.00138 -0.01637 0.03024
Cl10 -0.00071 0.00038 0.00103
Cl11 -0.00015 0.00145 0.00014
Cl12 0.00110 0.00064 -0.00364
Cl13 -0.00075 0.00222 -0.00003
Cl14 0.00077 -0.00134 -0.00088
Cl15 0.00212 -0.00360 -0.00050
Cl16 -0.00230 0.00062 0.00117
Cl17 0.00039 -0.00030 -0.00037
Cl18 -0.01031 -0.00322 -0.00624
Cl19 0.00928 0.00040 -0.00788
Cl20 0.00031 -0.00076 -0.00069
Cl21 0.00113 -0.00050 0.00008
Cl22 -0.00015 -0.00014 0.00387
Cl23 -0.00063 0.00012 0.00043
Cl24 0.00204 -0.00097 -0.00218
Cl25 -0.00035 0.00085 0.00030
Cl26 0.00032 -0.00050 0.00005
Cl27 0.00095 -0.00048 -0.00068
Cl28 -0.00034 0.00114 0.00061
Cl29 -0.00176 0.00159 0.00274
Cl30 0.00212 -0.00126 -0.00012
Cl31 -0.00004 0.00023 0.00033
Cl32 0.00054 -0.00066 -0.00096
Cl33 0.00117 -0.00068 -0.00047
Cl34 -0.00088 0.00054 0.00055
Cl35 -0.00068 0.00025 0.00007
Cl36 0.00281 -0.00049 -0.00170
Cl37 0.00025 0.00541 -0.00319
Cl38 0.00443 0.00364 -0.00047
Cl39 0.00006 -0.00158 0.00010
Cl40 0.00049 -0.00233 -0.00101
Cl41 -0.00045 0.00117 0.00010
Cl42 -0.00009 0.00000 -0.00040
Bi1 -0.00131 0.01194 -0.00739
Bi2 0.00085 0.00151 0.00121
Bi3 -0.00094 0.00216 0.00102
Bi4 -0.00133 0.00051 0.00255

Cl10 moved by 0.01500 0.00004 0.00003
Al1 -0.00115 0.00107 -0.00032
Al2 -0.00250 -0.00454 0.00024
Al3 0.04846 -0.00201 -0.00134
Al4 0.00071 -0.00184 0.00094
Al5 -0.00140 -0.00044 0.00031
Al6 -0.00103 -0.00003 0.00077
Al7 0.00024 0.00221 -0.00402
Al8 -0.00068 0.00028 0.00147
Al9 0.01442 -0.00297 -0.01402
Al10 0.00124 -0.00011 -0.00064
Cl1 -0.00054 0.00054 0.00002
Cl2 0.00012 -0.00198 0.00007
Cl3 0.00016 -0.00109 -0.00018
Cl4 -0.00069 0.00020 0.00184
Cl5 -0.00132 0.00098 -0.00013
Cl6 0.00184 0.00007 0.00018
Cl7 0.00057 0.00271 -0.00020
Cl8 0.00161 -0.00120 -0.00226
Cl9 0.00257 -0.00118 -0.00032
Cl10 -0.12041 0.00448 0.01288
Cl11 -0.00160 0.00096 0.00048
Cl12 0.00200 -0.00050 0.00037
Cl13 -0.00022 0.00199 0.00096
Cl14 0.00093 -0.00122 -0.00266
Cl15 0.00162 -0.00348 -0.00042
Cl16 -0.00216 0.00072 0.00168
Cl17 0.01288 0.00625 0.01081
Cl18 0.01587 -0.00801 -0.02319
Cl19 0.00517 0.00091 0.01027
Cl20 0.00024 -0.00076 -0.00023
Cl21 0.00119 -0.00074 0.00007
Cl22 0.00006 0.00088 0.00070
Cl23 -0.00004 0.00016 0.00031
Cl24 0.00209 -0.00086 -0.00080
Cl25 -0.00186 -0.00089 0.00524
Cl26 0.00048 -0.00004 -0.00034
Cl27 0.00105 -0.00056 -0.00040
Cl28 -0.00022 0.00135 0.00123
Cl29 0.01437 0.01382 -0.00248
Cl30 0.00629 -0.00288 0.00005
Cl31 -0.00015 0.00013 0.00019
Cl32 0.00071 -0.00092 -0.00026
Cl33 0.00045 -0.00126 0.00024
Cl34 -0.00118 0.00048 0.00025
Cl35 -0.00102 -0.00008 0.00040
Cl36 0.00276 -0.00048 -0.00148
Cl37 0.00009 0.00124 -0.00048
Cl38 0.00865 -0.00968 0.00482
Cl39 -0.00090 0.00292 0.00196
Cl40 0.00095 0.00113 0.00072
Cl41 -0.00004 0.00127 -0.00015
Cl42 -0.00065 -0.00011 -0.00069
Bi1 -0.00789 -0.00073 0.00140
Bi2 -0.00072 0.00119 -0.00201
Bi3 -0.00057 0.00211 -0.00043
Bi4 -0.00088 0.00056 -0.00141

Cl10 moved by -0.01500 -0.00004 -0.00003
Al1 -0.00042 0.00113 -0.00135
Al2 0.00165 0.00576 -0.00045
Al3 -0.05628 0.00286 0.00447
Al4 0.00006 0.00083 -0.00061
Al5 0.00131 -0.00061 0.00122
Al6 0.00016 -0.00156 -0.00014
Al7 -0.00220 -0.00057 0.00356
Al8 -0.00053 -0.00012 0.00079
Al9 -0.01641 0.00532 0.01459
Al10 -0.00038 0.00025 -0.00061
Cl1 -0.00026 0.00037 -0.00012
Cl2 0.00204 -0.00217 -0.00054
Cl3 -0.00038 -0.00140 -0.00007
Cl4 -0.00086 0.00061 0.00048
Cl5 -0.00190 0.00172 -0.00020
Cl6 0.00066 -0.00101 -0.00089
Cl7 -0.00110 -0.00160 0.00130
Cl8 -0.00060 0.00035 0.00113
Cl9 -0.00133 -0.00218 -0.00021
Cl10 0.12485 -0.00398 -0.01296
Cl11 0.00057 0.00070 0.00029
Cl12 0.00062 -0.00067 -0.00142
Cl13 -0.00115 0.00220 -0.00011
Cl14 0.00090 -0.00143 -0.00155
Cl15 0.00257 -0.00375 -0.00034
Cl16 -0.00230 0.00064 0.00125
Cl17 -0.01318 -0.00657 -0.01059
Cl18 -0.01393 0.00548 0.02076
Cl19 -0.00654 -0.00054 -0.00900
Cl20 0.00041 -0.00082 -0.00049
Cl21 0.00111 -0.00030 -0.00014
Cl22 -0.00140 0.00079 0.00057
Cl23 -0.00095 0.00013 0.00046
Cl24 0.00177 -0.00091 -0.00248
Cl25 0.00154 0.00207 -0.00408
Cl26 0.00024 -0.00103 -0.00011
Cl27 0.00024 -0.00059 -0.00044
Cl28 0.00017 0.00121 0.00108
Cl29 -0.01476 -0.01269 0.00288
Cl30 -0.00393 0.00133 -0.00109
Cl31 -0.00030 0.00059 0.00019
Cl32 0.00037 -0.00069 -0.00070
Cl33 0.00162 -0.00059 -0.00081
Cl34 -0.00072 0.00043 0.00076
Cl35 -0.00036 0.00040 -0.00011
Cl36 0.00302 -0.00033 -0.00128
Cl37 -0.00032 0.00051 0.00026
Cl38 -0.00756 0.00830 -0.00607
Cl39 0.00200 -0.00565 -0.00207
Cl40 -0.00146 -0.00004 0.00038
Cl41 -0.00095 0.00095 0.00021
Cl42 0.00030 -0.00024 -0.00051
Bi1 0.00713 0.00216 0.00026
Bi2 0.00098 0.00147 0.00048
Bi3 -0.00170 0.00226 0.00034
Bi4 -0.00213 0.00122 0.00387

Cl10 moved by 0.00367 0.01454 -0.00002
Al1 -0.00054 0.00119 -0.00103
Al2 -0.00441 -0.00091 0.00077
Al3 0.00786 0.00782 0.00325
Al4 0.00039 -0.00148 0.00108
Al5 -0.00077 -0.00083 0.00036
Al6 -0.00067 -0.00117 -0.00002
Al7 -0.00143 0.00315 0.00052
Al8 -0.00048 -0.00047 0.00138
Al9 0.00166 0.01143 0.00942
Al10 0.00039 0.00023 -0.00065
Cl1 -0.00040 0.00050 0.00002
Cl2 0.00091 -0.00272 0.00080
Cl3 -0.00016 -0.00137 -0.00007
Cl4 -0.00064 0.00024 0.00158
Cl5 -0.00157 0.00142 -0.00024
Cl6 0.00200 -0.00024 0.00012
Cl7 0.00083 0.00172 -0.00034
Cl8 0.00022 -0.00042 -0.00030
Cl9 0.00095 -0.00229 -0.00036
Cl10 -0.02644 -0.05118 -0.01712
Cl11 -0.00055 0.00155 -0.00155
Cl12 0.00149 -0.00080 -0.00050
Cl13 -0.00052 0.00203 0.00088
Cl14 0.00085 -0.00106 -0.00282
Cl15 0.00223 -0.00355 -0.00032
Cl16 -0.00221 0.00069 0.00158
Cl17 0.00581 0.00082 0.00435
Cl18 -0.00212 -0.00531 -0.00144
Cl19 0.00349 -0.00116 0.00597
Cl20 0.00035 -0.00067 -0.00020
Cl21 0.00122 0.00087 0.00034
Cl22 -0.00039 0.00094 0.00075
Cl23 -0.00047 -0.00002 0.00048
Cl24 0.00167 -0.00087 -0.00212
Cl25 -0.00089 0.00188 -0.00696
Cl26 0.00077 0.00010 -0.00084
Cl27 0.00084 -0.00033 -0.00043
Cl28 -0.00016 0.00151 0.00147
Cl29 0.01701 0.01289 -0.00284
Cl30 0.00185 0.00066 -0.00021
Cl31 -0.00021 0.00041 0.00027
Cl32 0.00066 -0.00090 -0.00016
Cl33 0.00117 -0.00092 -0.00036
Cl34 -0.00101 0.00053 0.00044
Cl35 -0.00066 0.00007 0.00009
Cl36 0.00287 -0.00030 -0.00135
Cl37 -0.00006 0.00141 -0.00047
Cl38 -0.00550 0.00281 -0.00371
Cl39 0.00426 0.01416 0.00939
Cl40 0.00014 0.00076 0.00056
Cl41 -0.00035 0.00148 -0.00014
Cl42 -0.00026 -0.00030 -0.00070
Bi1 -0.00593 0.00040 0.00158
Bi2 -0.00020 0.00170 -0.00153
Bi3 -0.00122 0.00190 -0.00057
Bi4 -0.00166 0.00201 0.00192

Cl10 moved by -0.00367 -0.01454 0.00002
Al1 -0.00104 0.00101 -0.00063
Al2 0.00349 0.00216 -0.00097
Al3 -0.01000 -0.00690 0.00005
Al4 0.00038 0.00048 -0.00074
Al5 0.00067 -0.00021 0.00117
Al6 -0.00020 -0.00040 0.00064
Al7 -0.00054 -0.00153 -0.00101
Al8 -0.00072 0.00063 0.00088
Al9 -0.00367 -0.00920 -0.00859
Al10 0.00047 -0.00007 -0.00061
Cl1 -0.00040 0.00041 -0.00011
Cl2 0.00124 -0.00143 -0.00128
Cl3 -0.00007 -0.00112 -0.00018
Cl4 -0.00091 0.00057 0.00075
Cl5 -0.00165 0.00127 -0.00009
Cl6 0.00051 -0.00071 -0.00084
Cl7 -0.00134 -0.00062 0.00143
Cl8 0.00076 -0.00041 -0.00078
Cl9 0.00030 -0.00106 -0.00016
Cl10 0.02511 0.05164 0.01677
Cl11 -0.00048 0.00013 0.00226
Cl12 0.00113 -0.00036 -0.00055
Cl13 -0.00085 0.00216 -0.00003
Cl14 0.00099 -0.00159 -0.00140
Cl15 0.00196 -0.00369 -0.00044
Cl16 -0.00225 0.00067 0.00136
Cl17 -0.00631 -0.00127 -0.00436
Cl18 0.00444 0.00257 -0.00162
Cl19 -0.00481 0.00159 -0.00458
Cl20 0.00031 -0.00091 -0.00052
Cl21 0.00108 -0.00197 -0.00044
Cl22 -0.00094 0.00073 0.00051
Cl23 -0.00051 0.00031 0.00028
Cl24 0.00219 -0.00090 -0.00113
Cl25 0.00060 -0.00074 0.00832
Cl26 -0.00005 -0.00116 0.00037
Cl27 0.00045 -0.00083 -0.00041
Cl28 0.00010 0.00104 0.00085
Cl29 -0.01766 -0.01179 0.00326
Cl30 0.00043 -0.00215 -0.00085
Cl31 -0.00024 0.00030 0.00011
Cl32 0.00043 -0.00072 -0.00079
Cl33 0.00090 -0.00093 -0.00020
Cl34 -0.00089 0.00038 0.00057
Cl35 -0.00072 0.00025 0.00019
Cl36 0.00291 -0.00050 -0.00141
Cl37 -0.00018 0.00034 0.00025
Cl38 0.00666 -0.00438 0.00253
Cl39 -0.00304 -0.01632 -0.00913
Cl40 -0.00065 0.00033 0.00053
Cl41 -0.00063 0.00074 0.00020
Cl42 -0.00009 -0.00005 -0.00049
Bi1 0.00522 0.00103 0.00008
Bi2 0.00045 0.00096 -0.00001
Bi3 -0.00104 0.00248 0.00047
Bi4 -0.00134 -0.00024 0.00050

Cl10 moved by 0.00012 0.00059 0.01499
Al1 -0.00161 0.00097 -0.00276
Al2 -0.00299 -0.00157 0.00186
Al3 -0.01566 0.00277 0.01731
Al4 0.00019 -0.00182 0.00177
Al5 -0.00018 -0.00080 0.00001
Al6 0.00050 -0.00136 0.00006
Al7 -0.00194 0.00505 -0.00360
Al8 -0.00078 -0.00053 0.00159
Al9 -0.00383 0.01646 0.05677
Al10 0.00086 0.00210 -0.00136
Cl1 -0.00039 -0.00023 0.00109
Cl2 0.00116 -0.00207 0.00143
Cl3 0.00009 -0.00122 0.00009
Cl4 -0.00041 0.00025 0.00262
Cl5 -0.00168 0.00172 -0.00024
Cl6 0.00176 -0.00022 -0.00004
Cl7 -0.00012 0.00053 -0.00057
Cl8 -0.00077 0.00043 0.00160
Cl9 0.00112 -0.00173 -0.00134
Cl10 0.01164 -0.02379 -0.12419
Cl11 -0.00073 -0.00290 0.00388
Cl12 0.00225 -0.00074 0.00069
Cl13 -0.00053 0.00216 0.00177
Cl14 0.00097 -0.00135 -0.00282
Cl15 0.00141 -0.00412 -0.00003
Cl16 -0.00182 0.00073 0.00231
Cl17 0.00871 0.00300 0.00469
Cl18 -0.02150 0.00387 0.01143
Cl19 0.01138 0.00021 0.01412
Cl20 0.00035 -0.00087 0.00036
Cl21 0.00099 0.00093 -0.00014
Cl22 -0.00074 0.00077 0.00031
Cl23 -0.00040 -0.00001 0.00085
Cl24 0.00266 -0.00087 0.00067
Cl25 0.00094 -0.00743 0.01926
Cl26 0.00078 0.00017 -0.00131
Cl27 0.00078 -0.00044 -0.00038
Cl28 -0.00013 0.00151 0.00159
Cl29 0.00102 0.00124 -0.00223
Cl30 0.00145 -0.00108 -0.00082
Cl31 -0.00024 0.00040 0.00071
Cl32 0.00066 -0.00105 0.00027
Cl33 0.00109 -0.00140 -0.00001
Cl34 -0.00105 0.00058 0.00059
Cl35 -0.00129 -0.00060 0.00078
Cl36 0.00279 -0.00028 -0.00114
Cl37 -0.00003 0.00136 -0.00076
Cl38 0.00527 -0.00571 -0.00037
Cl39 0.00351 0.00907 0.00370
Cl40 -0.00008 0.00081 0.00037
Cl41 -0.00055 0.00134 -0.00012
Cl42 -0.00034 -0.00031 -0.00093
Bi1 -0.00161 0.00045 0.00264
Bi2 -0.00098 0.00155 -0.00400
Bi3 -0.00050 0.00318 -0.00199
Bi4 -0.00151 0.00092 -0.00602

Cl10 moved by -0.00012 -0.00059 -0.01499
Al1 0.00003 0.00124 0.00108
Al2 0.00208 0.00280 -0.00207
Al3 0.01358 -0.00195 -0.01400
Al4 0.00057 0.00081 -0.00144
Al5 0.00008 -0.00024 0.00152
Al6 -0.00139 -0.00022 0.00054
Al7 -0.00001 -0.00344 0.00309
Al8 -0.00043 0.00068 0.00069
Al9 0.00203 -0.01229 -0.05085
Al10 -0.00001 -0.00197 0.00010
Cl1 -0.00041 0.00115 -0.00119
Cl2 0.00100 -0.00207 -0.00191
Cl3 -0.00031 -0.00127 -0.00033
Cl4 -0.00115 0.00056 -0.00029
Cl5 -0.00155 0.00098 -0.00008
Cl6 0.00075 -0.00073 -0.00067
Cl7 -0.00044 0.00053 0.00168
Cl8 0.00182 -0.00128 -0.00270
Cl9 0.00012 -0.00164 0.00081
Cl10 -0.01310 0.02244 0.11873
Cl11 -0.00030 0.00470 -0.00326
Cl12 0.00037 -0.00042 -0.00173
Cl13 -0.00084 0.00203 -0.00092
Cl14 0.00086 -0.00130 -0.00141
Cl15 0.00276 -0.00312 -0.00074
Cl16 -0.00263 0.00063 0.00062
Cl17 -0.00911 -0.00340 -0.00469
Cl18 0.02320 -0.00645 -0.01417
Cl19 -0.01298 0.00015 -0.01295
Cl20 0.00031 -0.00071 -0.00108
Cl21 0.00131 -0.00199 0.00006
Cl22 -0.00059 0.00091 0.00096
Cl23 -0.00058 0.00030 -0.00009
Cl24 0.00121 -0.00090 -0.00391
Cl25 -0.00121 0.00830 -0.01750
Cl26 -0.00005 -0.00123 0.00085
Cl27 0.00052 -0.00072 -0.00047
Cl28 0.00007 0.00104 0.00072
Cl29 -0.00104 0.00031 0.00254
Cl30 0.00086 -0.00037 -0.00023
Cl31 -0.00021 0.00032 -0.00032
Cl32 0.00043 -0.00057 -0.00123
Cl33 0.00097 -0.00045 -0.00055
Cl34 -0.00085 0.00033 0.00042
Cl35 -0.00010 0.00091 -0.00049
Cl36 0.00299 -0.00053 -0.00163
Cl37 -0.00019 0.00040 0.00053
Cl38 -0.00398 0.00407 -0.00072
Cl39 -0.00233 -0.01155 -0.00375
Cl40 -0.00043 0.00028 0.00073
Cl41 -0.00042 0.00088 0.00018
Cl42 -0.00002 -0.00004 -0.00026
Bi1 0.00076 0.00099 -0.00097
Bi2 0.00124 0.00110 0.00247
Bi3 -0.00175 0.00120 0.00190
Bi4 -0.00150 0.00083 0.00838

Cl11 moved by 0.01500 0.00004 0.00003
Al1 -0.00124 0.00171 -0.00062
Al2 -0.00041 0.00071 -0.00214
Al3 0.00007 -0.00266 0.00482
Al4 -0.00156 -0.00291 -0.00438
Al5 -0.00036 -0.00030 0.00052
Al6 -0.00168 -0.00072 0.00008
Al7 0.04770 -0.00267 0.00156
Al8 -0.00036 0.00010 0.00124
Al9 -0.00027 0.00135 0.00025
Al10 0.01616 -0.01442 0.00356
Cl1 -0.00254 0.00391 -0.00361
Cl2 0.00099 -0.00195 -0.00028
Cl3 0.00558 -0.00221 -0.00290
Cl4 0.01221 0.00475 0.01433
Cl5 -0.00151 0.00120 -0.00010
Cl6 0.00145 -0.00054 -0.00027
Cl7 0.00140 0.00130 0.00385
Cl8 0.00089 -0.00114 -0.00041
Cl9 0.00131 -0.00098 -0.00067
Cl10 -0.00180 0.00050 -0.00027
Cl11 -0.11980 0.01369 -0.00617
Cl12 0.00320 -0.00028 0.00022
Cl13 -0.00061 0.00192 0.00093
Cl14 0.00093 -0.00128 -0.00230
Cl15 0.00212 -0.00223 -0.00046
Cl16 -0.00223 0.00058 0.00138
Cl17 -0.00036 -0.00046 0.00016
Cl18 0.00046 -0.00103 -0.00202
Cl19 0.00497 0.00803 -0.00255
Cl20 -0.00070 -0.00047 -0.00052
Cl21 0.00169 0.00024 0.00027
Cl22 -0.00024 0.00071 0.00041
Cl23 0.00007 0.00035 0.00028
Cl24 0.00184 -0.00099 -0.00191
Cl25 -0.00024 0.00062 0.00057
Cl26 0.00045 -0.00034 0.00021
Cl27 0.00079 -0.00060 -0.00039
Cl28 -0.00035 0.00132 0.00089
Cl29 -0.00008 0.00129 -0.00033
Cl30 0.00153 -0.00065 -0.00033
Cl31 -0.00003 0.00038 0.00000
Cl32 0.00065 -0.00116 -0.00025
Cl33 0.01547 -0.02233 0.00521
Cl34 0.01170 0.01293 0.00071
Cl35 -0.00078 0.00041 0.00007
Cl36 0.00244 -0.00045 -0.00125
Cl37 -0.00013 0.00108 -0.00029
Cl38 0.01059 -0.00046 -0.01202
Cl39 0.00025 -0.00156 0.00014
Cl40 0.00028 0.00054 0.00102
Cl41 0.00065 0.00158 0.00047
Cl42 -0.00189 0.00336 0.00192
Bi1 -0.00086 -0.00014 0.00142
Bi2 -0.00679 0.00044 -0.00211
Bi3 0.00012 -0.00035 0.00055
Bi4 -0.00114 0.00030 0.00153

Cl11 moved by -0.01500 -0.00004 -0.00003
Al1 -0.00034 0.00050 -0.00106
Al2 -0.00048 0.00052 0.00192
Al3 -0.00220 0.00349 -0.00140
Al4 0.00238 0.00188 0.00470
Al5 0.00027 -0.00075 0.00101
Al6 0.00081 -0.00087 0.00053
Al7 -0.05530 0.00403 -0.00222
Al8 -0.00086 0.00006 0.00103
Al9 -0.00181 0.00101 0.00037
Al10 -0.01521 0.01450 -0.00481
Cl1 0.00173 -0.00311 0.00368
Cl2 0.00118 -0.00220 -0.00018
Cl3 -0.00569 -0.00033 0.00256
Cl4 -0.01391 -0.00401 -0.01224
Cl5 -0.00171 0.00151 -0.00022
Cl6 0.00106 -0.00041 -0.00045
Cl7 -0.00190 -0.00021 -0.00266
Cl8 0.00010 0.00029 -0.00065
Cl9 -0.00008 -0.00239 0.00013
Cl10 0.00036 0.00004 0.00017
Cl11 0.12457 -0.01201 0.00720
Cl12 -0.00057 -0.00087 -0.00126
Cl13 -0.00076 0.00227 -0.00008
Cl14 0.00090 -0.00137 -0.00192
Cl15 0.00206 -0.00504 -0.00029
Cl16 -0.00223 0.00078 0.00155
Cl17 -0.00018 0.00002 -0.00022
Cl18 0.00168 -0.00164 -0.00087
Cl19 -0.00633 -0.00777 0.00400
Cl20 0.00136 -0.00112 -0.00020
Cl21 0.00060 -0.00128 -0.00034
Cl22 -0.00109 0.00096 0.00086
Cl23 -0.00105 -0.00007 0.00049
Cl24 0.00203 -0.00077 -0.00134
Cl25 -0.00005 0.00049 0.00077
Cl26 0.00026 -0.00072 -0.00068
Cl27 0.00050 -0.00055 -0.00045
Cl28 0.00030 0.00123 0.00143
Cl29 -0.00011 0.00011 0.00068
Cl30 0.00076 -0.00082 -0.00072
Cl31 -0.00043 0.00034 0.00038
Cl32 0.00043 -0.00045 -0.00070
Cl33 -0.01360 0.02093 -0.00589
Cl34 -0.01338 -0.01172 0.00026
Cl35 -0.00061 -0.00011 0.00022
Cl36 0.00334 -0.00035 -0.00151
Cl37 -0.00010 0.00067 0.00006
Cl38 -0.00955 -0.00109 0.01110
Cl39 0.00092 -0.00103 -0.00019
Cl40 -0.00079 0.00056 0.00008
Cl41 -0.00163 0.00064 -0.00040
Cl42 0.00148 -0.00384 -0.00321
Bi1 0.00010 0.00160 0.00024
Bi2 0.00703 0.00221 0.00056
Bi3 -0.00239 0.00479 -0.00068
Bi4 -0.00186 0.00148 0.00086

Cl11 moved by 0.00367 0.01454 -0.00002
Al1 -0.00002 -0.00035 -0.00081
Al2 -0.00042 0.00169 -0.00081
Al3 -0.00217 -0.00034 0.00713
Al4 -0.00383 -0.00082 -0.00324
Al5 -0.00026 0.00003 0.00065
Al6 -0.00106 -0.00241 0.00009
Al7 -0.00290 0.01493 -0.00252
Al8 -0.00003 0.00026 0.00173
Al9 -0.00046 0.00233 0.00202
Al10 0.00144 0.05280 -0.01115
Cl1 -0.00065 0.00818 -0.01207
Cl2 0.00105 -0.00203 -0.00037
Cl3 0.00086 -0.00120 -0.00034
Cl4 0.00897 0.00123 0.01012
Cl5 -0.00170 0.00100 -0.00013
Cl6 0.00140 -0.00065 -0.00036
Cl7 0.00074 -0.00025 0.00208
Cl8 0.00020 0.00099 -0.00074
Cl9 0.00147 -0.00111 -0.00098
Cl10 -0.00086 0.00099 -0.00378
Cl11 -0.01752 -0.11696 0.01787
Cl12 0.00209 -0.00147 -0.00037
Cl13 -0.00069 0.00178 0.00090
Cl14 0.00086 -0.00108 -0.00227
Cl15 0.00253 -0.00177 -0.00064
Cl16 -0.00225 0.00082 0.00168
Cl17 -0.00050 -0.00060 -0.00003
Cl18 0.00113 -0.00136 -0.00196
Cl19 0.01127 0.01169 -0.00537
Cl20 0.00008 0.00091 -0.00142
Cl21 0.00200 0.00055 0.00001
Cl22 -0.00066 0.00112 0.00092
Cl23 -0.00029 0.00062 0.00028
Cl24 0.00153 0.00160 0.00040
Cl25 -0.00024 0.00083 0.00039
Cl26 0.00086 -0.00094 0.00062
Cl27 0.00063 -0.00069 -0.00044
Cl28 -0.00043 0.00127 0.00045
Cl29 0.00033 0.00201 -0.00073
Cl30 0.00139 -0.00049 -0.00028
Cl31 -0.00019 0.00140 0.00002
Cl32 0.00067 -0.00142 -0.00026
Cl33 -0.01680 0.00672 -0.00339
Cl34 0.01099 0.00923 0.00041
Cl35 -0.00019 0.00105 -0.00002
Cl36 0.00258 -0.00050 -0.00176
Cl37 -0.00021 0.00123 -0.00027
Cl38 0.00345 -0.00315 -0.00398
Cl39 0.00026 -0.00191 -0.00001
Cl40 0.00003 0.00037 0.00066
Cl41 0.00003 0.00150 0.00043
Cl42 0.00310 0.01451 0.00951
Bi1 -0.00111 -0.00102 0.00093
Bi2 -0.00386 0.00157 -0.00131
Bi3 -0.00063 -0.00248 0.00238
Bi4 -0.00202 -0.00021 0.00012

Cl11 moved by -0.00367 -0.01454 0.00002
Al1 -0.00156 0.00255 -0.00088
Al2 -0.00048 -0.00044 0.00060
Al3 0.00004 0.00108 -0.00372
Al4 0.00456 -0.00018 0.00356
Al5 0.00016 -0.00108 0.00088
Al6 0.00018 0.00082 0.00053
Al7 0.00058 -0.01330 0.00204
Al8 -0.00118 -0.00010 0.00054
Al9 -0.00162 0.00003 -0.00139
Al10 -0.00045 -0.04740 0.00847
Cl1 -0.00016 -0.00725 0.01185
Cl2 0.00112 -0.00211 -0.00010
Cl3 -0.00111 -0.00128 0.00011
Cl4 -0.01050 -0.00036 -0.00780
Cl5 -0.00153 0.00170 -0.00020
Cl6 0.00112 -0.00030 -0.00036
Cl7 -0.00130 0.00129 -0.00097
Cl8 0.00081 -0.00183 -0.00033
Cl9 -0.00024 -0.00225 0.00045
Cl10 -0.00058 -0.00047 0.00377
Cl11 0.01679 0.11325 -0.01578
Cl12 0.00054 0.00031 -0.00068
Cl13 -0.00068 0.00241 -0.00005
Cl14 0.00097 -0.00157 -0.00195
Cl15 0.00165 -0.00546 -0.00011
Cl16 -0.00221 0.00054 0.00125
Cl17 -0.00004 0.00016 -0.00004
Cl18 0.00100 -0.00131 -0.00093
Cl19 -0.01292 -0.01160 0.00692
Cl20 0.00057 -0.00250 0.00070
Cl21 0.00031 -0.00158 -0.00008
Cl22 -0.00067 0.00055 0.00034
Cl23 -0.00069 -0.00033 0.00049
Cl24 0.00235 -0.00348 -0.00373
Cl25 -0.00006 0.00028 0.00095
Cl26 -0.00013 -0.00013 -0.00108
Cl27 0.00066 -0.00047 -0.00040
Cl28 0.00037 0.00129 0.00186
Cl29 -0.00052 -0.00060 0.00108
Cl30 0.00090 -0.00098 -0.00077
Cl31 -0.00026 -0.00068 0.00036
Cl32 0.00041 -0.00020 -0.00069
Cl33 0.01870 -0.00864 0.00280
Cl34 -0.01260 -0.00811 0.00057
Cl35 -0.00120 -0.00074 0.00031
Cl36 0.00320 -0.00030 -0.00100
Cl37 -0.00003 0.00052 0.00004
Cl38 -0.00210 0.00160 0.00269
Cl39 0.00091 -0.00068 -0.00003
Cl40 -0.00053 0.00072 0.00043
Cl41 -0.00101 0.00072 -0.00036
Cl42 -0.00341 -0.01449 -0.01042
Bi1 0.00036 0.00247 0.00073
Bi2 0.00410 0.00110 -0.00025
Bi3 -0.00162 0.00686 -0.00249
Bi4 -0.00098 0.00198 0.00228

Cl11 moved by 0.00012 0.00059 0.01499
Al1 -0.00139 0.00095 -0.00016
Al2 -0.00052 0.00074 -0.00084
Al3 -0.00121 0.00264 0.00040
Al4 -0.00161 -0.00012 0.00079
Al5 -0.00017 -0.00044 -0.00012
Al6 -0.00070 -0.00065 0.00072
Al7 0.00551 -0.00069 0.00834
Al8 -0.00098 0.00019 0.00007
Al9 -0.00143 0.00108 -0.00098
Al10 0.00144 -0.01102 0.01009
Cl1 -0.00042 -0.01129 0.01297
Cl2 0.00107 -0.00216 0.00030
Cl3 -0.00068 -0.00028 0.00081
Cl4 0.01180 0.00379 0.01010
Cl5 -0.00153 0.00130 0.00001
Cl6 0.00127 -0.00042 0.00005
Cl7 0.00126 0.00086 0.00184
Cl8 0.00064 -0.00064 -0.00078
Cl9 0.00016 -0.00225 -0.00003
Cl10 -0.00064 -0.00173 0.00351
Cl11 -0.00769 0.01508 -0.05391
Cl12 0.00114 -0.00066 -0.00134
Cl13 -0.00071 0.00196 0.00078
Cl14 0.00095 -0.00143 -0.00171
Cl15 0.00143 -0.00481 0.00004
Cl16 -0.00231 0.00067 0.00132
Cl17 -0.00024 -0.00024 0.00009
Cl18 0.00130 -0.00137 -0.00092
Cl19 -0.00292 -0.00240 0.00049
Cl20 0.00022 -0.00102 -0.00109
Cl21 0.00151 -0.00044 -0.00014
Cl22 -0.00073 0.00074 0.00051
Cl23 -0.00035 0.00047 0.00016
Cl24 0.00200 0.00019 -0.00148
Cl25 -0.00011 0.00039 0.00112
Cl26 0.00051 -0.00067 0.00006
Cl27 0.00067 -0.00060 -0.00023
Cl28 0.00029 0.00119 0.00162
Cl29 -0.00026 0.00068 0.00030
Cl30 0.00109 -0.00074 -0.00054
Cl31 -0.00015 0.00030 -0.00012
Cl32 0.00056 -0.00099 -0.00023
Cl33 0.00549 -0.00479 -0.00316
Cl34 -0.00196 -0.00059 -0.00097
Cl35 -0.00097 -0.00034 0.00028
Cl36 0.00325 -0.00026 -0.00106
Cl37 -0.00010 0.00070 0.00040
Cl38 -0.01010 -0.00068 0.00783
Cl39 0.00070 -0.00139 -0.00007
Cl40 -0.00024 0.00057 0.00100
Cl41 -0.00046 0.00105 -0.00009
Cl42 0.00185 0.00950 0.00340
Bi1 0.00015 0.00126 0.00024
Bi2 -0.00320 0.00136 0.00004
Bi3 -0.00192 0.00627 -0.00068
Bi4 -0.00059 0.00122 0.00097

Cl11 moved by -0.00012 -0.00059 -0.01499
Al1 -0.00019 0.00126 -0.00151
Al2 -0.00038 0.00050 0.00064
Al3 -0.00092 -0.00183 0.00303
Al4 0.00237 -0.00089 -0.00045
Al5 0.00007 -0.00061 0.00165
Al6 -0.00018 -0.00092 -0.00011
Al7 -0.00716 0.00224 -0.00868
Al8 -0.00023 -0.00003 0.00220
Al9 -0.00066 0.00128 0.00161
Al10 -0.00048 0.01107 -0.01111
Cl1 -0.00037 0.01251 -0.01339
Cl2 0.00109 -0.00198 -0.00077
Cl3 0.00050 -0.00223 -0.00109
Cl4 -0.01362 -0.00305 -0.00793
Cl5 -0.00170 0.00141 -0.00034
Cl6 0.00124 -0.00053 -0.00077
Cl7 -0.00177 0.00021 -0.00071
Cl8 0.00034 -0.00020 -0.00029
Cl9 0.00107 -0.00112 -0.00050
Cl10 -0.00081 0.00217 -0.00347
Cl11 0.00649 -0.01335 0.05451
Cl12 0.00149 -0.00050 0.00030
Cl13 -0.00066 0.00223 0.00007
Cl14 0.00088 -0.00122 -0.00251
Cl15 0.00276 -0.00241 -0.00080
Cl16 -0.00214 0.00069 0.00162
Cl17 -0.00030 -0.00020 -0.00016
Cl18 0.00083 -0.00130 -0.00198
Cl19 0.00163 0.00281 0.00090
Cl20 0.00044 -0.00057 0.00038
Cl21 0.00079 -0.00060 0.00007
Cl22 -0.00061 0.00093 0.00075
Cl23 -0.00063 -0.00018 0.00060
Cl24 0.00187 -0.00198 -0.00178
Cl25 -0.00019 0.00072 0.00022
Cl26 0.00021 -0.00040 -0.00053
Cl27 0.00063 -0.00056 -0.00061
Cl28 -0.00035 0.00137 0.00069
Cl29 0.00006 0.00073 0.00005
Cl30 0.00120 -0.00073 -0.00051
Cl31 -0.00030 0.00042 0.00050
Cl32 0.00052 -0.00062 -0.00073
Cl33 -0.00328 0.00280 0.00267
Cl34 0.00002 0.00149 0.00199
Cl35 -0.00041 0.00066 0.00001
Cl36 0.00253 -0.00054 -0.00170
Cl37 -0.00013 0.00105 -0.00063
Cl38 0.01109 -0.00087 -0.00888
Cl39 0.00047 -0.00120 0.00001
Cl40 -0.00027 0.00052 0.00010
Cl41 -0.00052 0.00117 0.00015
Cl42 -0.00220 -0.00971 -0.00458
Bi1 -0.00090 0.00019 0.00143
Bi2 0.00346 0.00129 -0.00160
Bi3 -0.00033 -0.00192 0.00055
Bi4 -0.00243 0.00055 0.00141

Cl12 moved by 0.01500 0.00004 0.00003
Al1 -0.00302 -0.00161 -0.00037
Al2 -0.00129 0.00072 -0.00031
Al3 -0.00008 0.00235 -0.00286
Al4 -0.00065 0.00044 0.00087
Al5 0.00042 0.00184 -0.00149
Al6 -0.00037 -0.00129 0.00097
Al7 0.04808 -0.00165 -0.00036
Al8 -0.00001 0.00033 0.00079
Al9 -0.00186 0.00115 -0.00053
Al10 -0.00593 -0.00024 -0.00047
Cl1 -0.00005 0.00069 -0.00078
Cl2 0.00125 -0.00231 -0.00030
Cl3 0.00288 0.00209 0.00396
Cl4 0.00960 -0.00608 -0.01708
Cl5 -0.00234 0.00097 0.00009
Cl6 0.00182 -0.00059 0.00027
Cl7 0.00026 0.00021 -0.00024
Cl8 0.00063 0.00025 -0.00105
Cl9 -0.00058 -0.00185 -0.00004
Cl10 -0.00003 0.00028 0.00090
Cl11 0.00138 0.00116 0.00017
Cl12 -0.10200 0.00576 0.00660
Cl13 0.00087 0.00070 0.00658
Cl14 0.00080 -0.00125 -0.00182
Cl15 0.00192 -0.00341 -0.00048
Cl16 -0.00158 0.00107 0.00186
Cl17 0.00034 -0.00013 0.00005
Cl18 0.00116 -0.00160 -0.00061
Cl19 0.00722 -0.00909 0.00657
Cl20 0.00145 0.00028 -0.00116
Cl21 0.00153 -0.00060 -0.00013
Cl22 -0.00104 0.00096 0.00064
Cl23 0.00004 0.00224 0.00028
Cl24 0.00314 -0.00061 -0.00170
Cl25 -0.00004 0.00041 0.00091
Cl26 0.00055 -0.00079 -0.00001
Cl27 0.00031 -0.00096 -0.00008
Cl28 -0.00020 0.00115 0.00096
Cl29 -0.00070 0.00014 0.00088
Cl30 0.00084 -0.00078 -0.00078
Cl31 0.00003 0.00067 -0.00004
Cl32 0.00054 -0.00075 0.00142
Cl33 0.01536 0.00914 -0.00161
Cl34 0.00182 -0.00031 0.00024
Cl35 -0.00050 0.00008 0.00010
Cl36 0.00266 -0.00044 -0.00152
Cl37 -0.00023 0.00082 0.00022
Cl38 0.00716 -0.00041 0.01058
Cl39 0.00122 -0.00119 0.00001
Cl40 -0.00012 0.00017 0.00131
Cl41 -0.00053 0.00027 -0.00026
Cl42 0.00109 -0.00008 -0.00045
Bi1 0.00066 0.00092 0.00023
Bi2 0.01001 -0.00228 -0.01346
Bi3 -0.00097 0.00128 0.00135
Bi4 -0.00291 0.00177 0.00120

Cl12 moved by -0.01500 -0.00004 -0.00003
Al1 0.00141 0.00385 -0.00130
Al2 0.00036 0.00052 0.00008
Al3 -0.00204 -0.00154 0.00626
Al4 0.00140 -0.00145 -0.00055
Al5 -0.00051 -0.00279 0.00299
Al6 -0.00051 -0.00029 -0.00036
Al7 -0.04458 0.00309 0.00035
Al8 -0.00119 -0.00017 0.00148
Al9 -0.00023 0.00122 0.00116
Al10 0.00677 0.00040 -0.00077
Cl1 -0.00075 0.00023 0.00068
Cl2 0.00092 -0.00184 -0.00017
Cl3 -0.00325 -0.00468 -0.00436
Cl4 -0.01089 0.00678 0.01906
Cl5 -0.00090 0.00172 -0.00041
Cl6 0.00070 -0.00037 -0.00098
Cl7 -0.00083 0.00085 0.00137
Cl8 0.00035 -0.00108 -0.00002
Cl9 0.00180 -0.00152 -0.00050
Cl10 -0.00141 0.00025 -0.00098
Cl11 -0.00241 0.00051 0.00058
Cl12 0.09883 -0.00682 -0.00812
Cl13 -0.00221 0.00344 -0.00554
Cl14 0.00103 -0.00140 -0.00240
Cl15 0.00225 -0.00382 -0.00028
Cl16 -0.00287 0.00029 0.00107
Cl17 -0.00086 -0.00031 -0.00012
Cl18 0.00098 -0.00108 -0.00227
Cl19 -0.00839 0.00929 -0.00507
Cl20 -0.00078 -0.00184 0.00043
Cl21 0.00078 -0.00043 0.00006
Cl22 -0.00029 0.00071 0.00063
Cl23 -0.00099 -0.00192 0.00046
Cl24 0.00073 -0.00117 -0.00155
Cl25 -0.00026 0.00070 0.00043
Cl26 0.00018 -0.00028 -0.00044
Cl27 0.00098 -0.00021 -0.00076
Cl28 0.00014 0.00140 0.00135
Cl29 0.00051 0.00126 -0.00052
Cl30 0.00145 -0.00068 -0.00027
Cl31 -0.00048 0.00005 0.00042
Cl32 0.00055 -0.00088 -0.00239
Cl33 -0.01305 -0.01073 0.00101
Cl34 -0.00380 0.00127 0.00077
Cl35 -0.00088 0.00023 0.00019
Cl36 0.00311 -0.00037 -0.00125
Cl37 -0.00001 0.00093 -0.00044
Cl38 -0.00584 -0.00115 -0.01157
Cl39 -0.00005 -0.00140 -0.00005
Cl40 -0.00039 0.00091 -0.00019
Cl41 -0.00045 0.00194 0.00031
Cl42 -0.00144 -0.00026 -0.00074
Bi1 -0.00142 0.00053 0.00142
Bi2 -0.00993 0.00503 0.01206
Bi3 -0.00128 0.00308 -0.00142
Bi4 -0.00010 0.00002 0.00120

Cl12 moved by 0.00367 0.01454 -0.00002
Al1 -0.00251 0.00002 -0.00001
Al2 -0.00116 0.00101 -0.00110
Al3 -0.00144 0.00309 0.00197
Al4 0.00019 -0.00057 0.00007
Al5 -0.00014 0.00332 0.00025
Al6 -0.00044 -0.00184 0.00078
Al7 0.00256 0.01014 0.00086
Al8 -0.00038 0.00038 0.00092
Al9 -0.00155 0.00141 -0.00011
Al10 -0.00476 0.00073 -0.00018
Cl1 -0.00008 0.00061 -0.00110
Cl2 0.00115 -0.00210 -0.00009
Cl3 0.00163 -0.00052 0.00080
Cl4 -0.00143 -0.00300 -0.00092
Cl5 -0.00199 0.00077 -0.00001
Cl6 0.00162 -0.00077 -0.00014
Cl7 -0.00018 0.00046 0.00090
Cl8 0.00061 -0.00011 -0.00095
Cl9 0.00040 -0.00147 -0.00137
Cl10 -0.00047 0.00003 0.00004
Cl11 0.00023 -0.00005 0.00029
Cl12 -0.01716 -0.03740 -0.02416
Cl13 0.00106 0.00017 0.00843
Cl14 0.00086 -0.00115 -0.00185
Cl15 0.00182 -0.00292 -0.00041
Cl16 -0.00185 0.00079 0.00155
Cl17 0.00008 -0.00036 0.00011
Cl18 0.00119 -0.00154 -0.00084
Cl19 -0.00675 0.00365 -0.00265
Cl20 0.00123 0.00075 -0.00141
Cl21 0.00116 -0.00023 -0.00015
Cl22 -0.00066 0.00099 0.00083
Cl23 0.00074 0.00270 0.00170
Cl24 0.00224 -0.00077 -0.00176
Cl25 -0.00010 0.00054 0.00082
Cl26 0.00047 -0.00062 0.00020
Cl27 0.00061 -0.00067 -0.00043
Cl28 -0.00016 0.00116 0.00094
Cl29 0.00003 0.00076 0.00010
Cl30 0.00120 -0.00051 -0.00037
Cl31 -0.00002 0.00068 -0.00017
Cl32 0.00087 -0.00305 -0.00242
Cl33 0.01811 0.00783 -0.00162
Cl34 -0.00106 0.00064 0.00033
Cl35 -0.00050 0.00032 0.00007
Cl36 0.00282 -0.00044 -0.00152
Cl37 -0.00019 0.00077 0.00023
Cl38 0.00481 -0.00271 0.00539
Cl39 0.00079 -0.00149 0.00012
Cl40 0.00004 0.00002 0.00150
Cl41 -0.00126 0.00425 0.00173
Cl42 0.00073 0.00000 -0.00012
Bi1 -0.00046 0.00076 0.00002
Bi2 0.00047 0.01380 0.01228
Bi3 -0.00110 0.00094 0.00148
Bi4 -0.00188 0.00083 0.00115

Cl12 moved by -0.00367 -0.01454 0.00002
Al1 0.00095 0.00219 -0.00168
Al2 0.00025 0.00024 0.00089
Al3 -0.00068 -0.00227 0.00148
Al4 0.00057 -0.00045 0.00027
Al5 0.00004 -0.00435 0.00128
Al6 -0.00043 0.00024 -0.00017
Al7 -0.00452 -0.00855 -0.00127
Al8 -0.00082 -0.00022 0.00136
Al9 -0.00053 0.00096 0.00075
Al10 0.00559 -0.00055 -0.00107
Cl1 -0.00072 0.00030 0.00100
Cl2 0.00102 -0.00204 -0.00038
Cl3 -0.00188 -0.00199 -0.00109
Cl4 -0.00019 0.00385 0.00337
Cl5 -0.00124 0.00193 -0.00031
Cl6 0.00090 -0.00018 -0.00058
Cl7 -0.00037 0.00060 0.00020
Cl8 0.00037 -0.00072 -0.00011
Cl9 0.00084 -0.00189 0.00086
Cl10 -0.00097 0.00050 -0.00012
Cl11 -0.00127 0.00171 0.00046
Cl12 0.01955 0.03593 0.02319
Cl13 -0.00243 0.00400 -0.00758
Cl14 0.00097 -0.00149 -0.00238
Cl15 0.00236 -0.00431 -0.00034
Cl16 -0.00261 0.00057 0.00138
Cl17 -0.00062 -0.00008 -0.00018
Cl18 0.00095 -0.00114 -0.00205
Cl19 0.00553 -0.00326 0.00407
Cl20 -0.00056 -0.00231 0.00068
Cl21 0.00114 -0.00081 0.00008
Cl22 -0.00067 0.00068 0.00044
Cl23 -0.00175 -0.00250 -0.00102
Cl24 0.00163 -0.00099 -0.00149
Cl25 -0.00020 0.00057 0.00052
Cl26 0.00026 -0.00045 -0.00066
Cl27 0.00068 -0.00049 -0.00042
Cl28 0.00010 0.00140 0.00137
Cl29 -0.00021 0.00065 0.00025
Cl30 0.00110 -0.00095 -0.00068
Cl31 -0.00044 0.00004 0.00055
Cl32 0.00020 0.00145 0.00144
Cl33 -0.01563 -0.00946 0.00102
Cl34 -0.00084 0.00027 0.00068
Cl35 -0.00088 0.00000 0.00022
Cl36 0.00296 -0.00036 -0.00125
Cl37 -0.00004 0.00098 -0.00045
Cl38 -0.00358 0.00109 -0.00657
Cl39 0.00038 -0.00110 -0.00016
Cl40 -0.00055 0.00107 -0.00040
Cl41 0.00025 -0.00193 -0.00159
Cl42 -0.00107 -0.00035 -0.00107
Bi1 -0.00031 0.00068 0.00164
Bi2 -0.00030 -0.01104 -0.01402
Bi3 -0.00116 0.00344 -0.00157
Bi4 -0.00112 0.00093 0.00124

Cl12 moved by 0.00012 0.00059 0.01499
Al1 -0.00261 -0.00006 0.00116
Al2 -0.00207 0.00100 -0.00296
Al3 -0.00183 0.00461 -0.00270
Al4 0.00144 -0.00064 -0.00049
Al5 0.00017 0.00665 -0.00235
Al6 -0.00085 -0.00250 0.00159
Al7 -0.01728 0.00302 0.01267
Al8 -0.00001 0.00107 -0.00026
Al9 -0.00227 0.00131 -0.00191
Al10 -0.00118 -0.00029 0.00076
Cl1 -0.00029 0.00073 -0.00134
Cl2 0.00119 -0.00198 0.00055
Cl3 0.00222 -0.00084 -0.00112
Cl4 -0.01142 0.00323 0.00554
Cl5 -0.00249 0.00004 0.00037
Cl6 0.00230 -0.00090 0.00087
Cl7 -0.00064 0.00068 0.00202
Cl8 0.00074 -0.00029 -0.00143
Cl9 -0.00004 -0.00468 0.00292
Cl10 0.00018 0.00005 0.00116
Cl11 0.00024 0.00077 -0.00045
Cl12 0.00839 -0.02775 -0.09472
Cl13 0.00265 -0.00234 0.01712
Cl14 0.00078 -0.00126 -0.00119
Cl15 0.00127 -0.00227 -0.00031
Cl16 -0.00195 0.00082 0.00122
Cl17 0.00051 -0.00035 0.00044
Cl18 0.00144 -0.00160 0.00010
Cl19 0.00414 -0.00513 0.00176
Cl20 0.00052 -0.00005 -0.00136
Cl21 0.00099 -0.00021 -0.00014
Cl22 -0.00065 0.00103 0.00061
Cl23 0.00123 0.00386 -0.00260
Cl24 0.00192 -0.00062 -0.00205
Cl25 -0.00004 0.00045 0.00129
Cl26 0.00042 -0.00069 0.00067
Cl27 0.00035 -0.00117 0.00002
Cl28 -0.00017 0.00110 0.00117
Cl29 -0.00026 0.00023 0.00061
Cl30 0.00111 -0.00034 -0.00023
Cl31 0.00009 0.00102 -0.00074
Cl32 0.00104 -0.00214 0.00111
Cl33 0.00340 0.00009 -0.00215
Cl34 -0.00115 0.00025 0.00019
Cl35 -0.00060 0.00025 0.00009
Cl36 0.00273 -0.00054 -0.00145
Cl37 -0.00031 0.00012 0.00113
Cl38 0.01268 -0.00103 0.01403
Cl39 0.00113 -0.00146 0.00050
Cl40 0.00039 -0.00051 0.00290
Cl41 -0.00131 0.00434 0.00089
Cl42 0.00010 -0.00010 -0.00057
Bi1 0.00052 0.00292 -0.00131
Bi2 -0.00487 0.02092 0.04615
Bi3 -0.00100 0.00064 0.00153
Bi4 -0.00101 0.00055 0.00069

Cl12 moved by -0.00012 -0.00059 -0.01499
Al1 0.00105 0.00227 -0.00286
Al2 0.00118 0.00023 0.00278
Al3 -0.00030 -0.00379 0.00620
Al4 -0.00066 -0.00037 0.00084
Al5 -0.00027 -0.00779 0.00389
Al6 -0.00002 0.00090 -0.00097
Al7 0.01545 -0.00140 -0.01298
Al8 -0.00120 -0.00093 0.00252
Al9 0.00019 0.00106 0.00255
Al10 0.00213 0.00045 -0.00202
Cl1 -0.00052 0.00018 0.00127
Cl2 0.00097 -0.00217 -0.00101
Cl3 -0.00246 -0.00165 0.00087
Cl4 0.01006 -0.00246 -0.00322
Cl5 -0.00072 0.00268 -0.00070
Cl6 0.00020 -0.00004 -0.00159
Cl7 0.00006 0.00038 -0.00091
Cl8 0.00024 -0.00054 0.00036
Cl9 0.00128 0.00124 -0.00336
Cl10 -0.00163 0.00047 -0.00126
Cl11 -0.00129 0.00090 0.00120
Cl12 -0.00570 0.02823 0.09686
Cl13 -0.00409 0.00661 -0.01661
Cl14 0.00105 -0.00140 -0.00304
Cl15 0.00292 -0.00499 -0.00045
Cl16 -0.00251 0.00054 0.00173
Cl17 -0.00106 -0.00010 -0.00051
Cl18 0.00070 -0.00108 -0.00300
Cl19 -0.00549 0.00558 -0.00045
Cl20 0.00013 -0.00155 0.00066
Cl21 0.00131 -0.00083 0.00007
Cl22 -0.00069 0.00063 0.00065
Cl23 -0.00223 -0.00362 0.00343
Cl24 0.00195 -0.00115 -0.00119
Cl25 -0.00026 0.00066 0.00004
Cl26 0.00031 -0.00037 -0.00114
Cl27 0.00094 0.00002 -0.00087
Cl28 0.00011 0.00146 0.00115
Cl29 0.00008 0.00119 -0.00027
Cl30 0.00118 -0.00112 -0.00082
Cl31 -0.00055 -0.00030 0.00112
Cl32 0.00003 0.00055 -0.00213
Cl33 -0.00152 -0.00204 0.00160
Cl34 -0.00076 0.00065 0.00083
Cl35 -0.00078 0.00006 0.00020
Cl36 0.00305 -0.00026 -0.00130
Cl37 0.00008 0.00163 -0.00136
Cl38 -0.01115 -0.00051 -0.01496
Cl39 0.00004 -0.00113 -0.00054
Cl40 -0.00091 0.00162 -0.00184
Cl41 0.00032 -0.00205 -0.00082
Cl42 -0.00046 -0.00026 -0.00064
Bi1 -0.00129 -0.00146 0.00300
Bi2 0.00479 -0.01982 -0.05098
Bi3 -0.00126 0.00377 -0.00168
Bi4 -0.00200 0.00122 0.00168

Cl13 moved by 0.01500 0.00004 0.00003
Al1 -0.00033 0.00111 -0.00056
Al2 -0.00070 0.00004 -0.00331
Al3 -0.00116 0.00064 0.00152
Al4 0.00041 -0.00049 -0.00051
Al5 0.00969 0.00346 0.00109
Al6 -0.00032 -0.00080 0.00019
Al7 -0.00257 0.00092 -0.00022
Al8 0.00017 -0.00378 0.00181
Al9 -0.00226 0.00085 0.00042
Al10 0.00022 0.00014 -0.00077
Cl1 -0.00030 0.00019 0.00003
Cl2 0.00099 -0.00196 -0.00038
Cl3 -0.00243 -0.00151 -0.00160
Cl4 -0.00182 0.00016 0.00037
Cl5 0.00607 0.01582 -0.00303
Cl6 0.00885 -0.00938 0.00425
Cl7 -0.00028 0.00050 0.00081
Cl8 0.00045 -0.00036 -0.00052
Cl9 0.00057 -0.00159 -0.00021
Cl10 -0.00025 0.00031 0.00011
Cl11 -0.00044 0.00081 0.00035
Cl12 0.00283 0.00084 0.00277
Cl13 -0.03056 -0.00184 -0.01099
Cl14 0.00086 -0.00109 -0.00206
Cl15 0.00445 -0.00634 0.00056
Cl16 -0.00128 0.00171 0.00071
Cl17 0.00295 0.00034 0.00285
Cl18 0.00194 -0.00142 -0.00206
Cl19 -0.00052 0.00005 0.00093
Cl20 0.00039 -0.00082 -0.00028
Cl21 0.00110 -0.00059 0.00007
Cl22 -0.00072 0.00088 0.00068
Cl23 -0.00089 -0.00114 0.00042
Cl24 0.00186 -0.00104 -0.00172
Cl25 -0.00008 0.00065 0.00052
Cl26 0.00034 -0.00064 0.00048
Cl27 -0.00039 -0.00045 -0.00057
Cl28 0.00113 0.00196 0.00117
Cl29 -0.00009 0.00068 0.00020
Cl30 0.00106 -0.00070 -0.00047
Cl31 -0.00031 0.00031 0.00020
Cl32 -0.00201 -0.00256 -0.00264
Cl33 0.00130 -0.00084 -0.00029
Cl34 -0.00094 0.00044 0.00062
Cl35 -0.00037 0.00012 0.00011
Cl36 0.00294 0.00000 -0.00103
Cl37 -0.00008 0.00141 -0.00070
Cl38 0.00088 -0.00087 -0.00020
Cl39 0.00110 -0.00114 0.00018
Cl40 -0.00221 -0.00002 0.00187
Cl41 -0.00063 0.00111 0.00011
Cl42 -0.00004 -0.00016 -0.00042
Bi1 -0.00030 0.00019 0.00067
Bi2 0.00580 0.00256 0.00720
Bi3 -0.00167 0.00265 -0.00026
Bi4 -0.00242 0.00067 0.00154

Cl13 moved by -0.01500 -0.00004 -0.00003
Al1 -0.00125 0.00110 -0.00114
Al2 -0.00023 0.00120 0.00311
Al3 -0.00097 0.00016 0.00190
Al4 0.00034 -0.00051 0.00086
Al5 -0.00983 -0.00487 0.00045
Al6 -0.00055 -0.00079 0.00042
Al7 0.00064 0.00072 -0.00024
Al8 -0.00136 0.00394 0.00045
Al9 0.00019 0.00152 0.00021
Al10 0.00063 0.00001 -0.00048
Cl1 -0.00050 0.00072 -0.00011
Cl2 0.00118 -0.00218 -0.00009
Cl3 0.00218 -0.00098 0.00140
Cl4 0.00022 0.00065 0.00196
Cl5 -0.00915 -0.01284 0.00265
Cl6 -0.00647 0.00863 -0.00504
Cl7 -0.00027 0.00055 0.00029
Cl8 0.00054 -0.00047 -0.00055
Cl9 0.00066 -0.00178 -0.00033
Cl10 -0.00119 0.00021 -0.00020
Cl11 -0.00059 0.00086 0.00040
Cl12 -0.00023 -0.00202 -0.00387
Cl13 0.02937 0.00626 0.01228
Cl14 0.00097 -0.00157 -0.00217
Cl15 -0.00021 -0.00098 -0.00129
Cl16 -0.00320 -0.00037 0.00224
Cl17 -0.00358 -0.00079 -0.00302
Cl18 0.00022 -0.00126 -0.00086
Cl19 -0.00077 0.00034 0.00048
Cl20 0.00027 -0.00076 -0.00043
Cl21 0.00120 -0.00045 -0.00014
Cl22 -0.00062 0.00079 0.00058
Cl23 -0.00008 0.00145 0.00035
Cl24 0.00201 -0.00073 -0.00152
Cl25 -0.00022 0.00046 0.00082
Cl26 0.00039 -0.00042 -0.00095
Cl27 0.00168 -0.00072 -0.00027
Cl28 -0.00118 0.00059 0.00115
Cl29 -0.00010 0.00073 0.00015
Cl30 0.00123 -0.00077 -0.00058
Cl31 -0.00014 0.00041 0.00018
Cl32 0.00311 0.00087 0.00159
Cl33 0.00076 -0.00102 -0.00028
Cl34 -0.00095 0.00047 0.00040
Cl35 -0.00101 0.00019 0.00019
Cl36 0.00284 -0.00080 -0.00173
Cl37 -0.00015 0.00034 0.00047
Cl38 0.00034 -0.00071 -0.00098
Cl39 0.00007 -0.00145 -0.00022
Cl40 0.00172 0.00107 -0.00069
Cl41 -0.00036 0.00110 -0.00005
Cl42 -0.00030 -0.00019 -0.00078
Bi1 -0.00047 0.00126 0.00102
Bi2 -0.00566 0.00000 -0.00896
Bi3 -0.00059 0.00174 0.00014
Bi4 -0.00059 0.00110 0.00085

Cl13 moved by 0.00367 0.01454 -0.00002
Al1 -0.00078 0.00024 0.00118
Al2 0.00195 0.00279 0.00213
Al3 -0.00126 0.00026 0.00180
Al4 0.00044 -0.00075 0.00097
Al5 0.00286 0.06349 -0.00665
Al6 -0.00057 -0.00135 0.00054
Al7 0.00021 0.00122 0.00062
Al8 -0.00068 -0.00658 0.00227
Al9 -0.00117 0.00201 0.00029
Al10 0.00082 0.00037 -0.00045
Cl1 -0.00058 0.00098 -0.00013
Cl2 0.00110 -0.00258 0.00011
Cl3 -0.00003 -0.00127 -0.00095
Cl4 -0.00242 0.00038 0.00067
Cl5 0.01131 0.01820 -0.00363
Cl6 -0.00598 0.00443 -0.00376
Cl7 -0.00064 0.00032 -0.00003
Cl8 0.00053 -0.00007 -0.00080
Cl9 0.00077 -0.00140 -0.00039
Cl10 -0.00071 0.00024 0.00006
Cl11 -0.00067 0.00055 0.00025
Cl12 0.00032 -0.00187 -0.00409
Cl13 -0.01158 -0.11346 -0.00606
Cl14 0.00103 0.00166 -0.00170
Cl15 -0.00099 -0.00019 -0.00130
Cl16 -0.00005 0.00253 -0.00009
Cl17 0.00123 -0.00135 0.00136
Cl18 0.00091 -0.00133 -0.00145
Cl19 -0.00069 0.00025 0.00043
Cl20 0.00030 -0.00069 -0.00012
Cl21 0.00122 -0.00027 -0.00018
Cl22 -0.00062 0.00098 0.00068
Cl23 -0.00115 -0.00180 0.00108
Cl24 0.00209 -0.00080 -0.00177
Cl25 -0.00017 0.00055 0.00103
Cl26 0.00019 -0.00028 -0.00097
Cl27 0.00087 0.00120 -0.00070
Cl28 0.00102 0.00269 0.00180
Cl29 -0.00004 0.00086 0.00011
Cl30 0.00116 -0.00067 -0.00062
Cl31 -0.00029 0.00076 -0.00015
Cl32 0.00033 0.01060 0.01589
Cl33 0.00085 -0.00124 -0.00031
Cl34 -0.00107 0.00048 0.00046
Cl35 -0.00047 0.00094 0.00010
Cl36 0.00352 0.00031 -0.00055
Cl37 0.00003 0.00216 -0.00091
Cl38 0.00042 -0.00090 -0.00096
Cl39 0.00025 -0.00209 -0.00011
Cl40 -0.00233 0.00464 -0.01047
Cl41 -0.00040 0.00134 -0.00013
Cl42 -0.00038 -0.00022 -0.00078
Bi1 -0.00054 -0.00074 0.00033
Bi2 0.00424 0.01461 0.01674
Bi3 -0.00223 -0.00084 -0.00094
Bi4 -0.00152 0.00071 0.00026

Cl13 moved by -0.00367 -0.01454 0.00002
Al1 -0.00081 0.00193 -0.00290
Al2 -0.00287 -0.00156 -0.00232
Al3 -0.00088 0.00054 0.00164
Al4 0.00031 -0.00026 -0.00062
Al5 -0.00317 -0.05876 0.00692
Al6 -0.00030 -0.00023 0.00008
Al7 -0.00210 0.00042 -0.00106
Al8 -0.00051 0.00673 -0.00001
Al9 -0.00090 0.00036 0.00035
Al10 0.00005 -0.00020 -0.00081
Cl1 -0.00023 -0.00008 0.00005
Cl2 0.00106 -0.00156 -0.00057
Cl3 -0.00015 -0.00119 0.00071
Cl4 0.00081 0.00043 0.00166
Cl5 -0.01414 -0.01515 0.00322
Cl6 0.00841 -0.00536 0.00303
Cl7 0.00009 0.00074 0.00112
Cl8 0.00045 -0.00075 -0.00027
Cl9 0.00046 -0.00196 -0.00015
Cl10 -0.00073 0.00029 -0.00015
Cl11 -0.00037 0.00112 0.00050
Cl12 0.00224 0.00064 0.00288
Cl13 0.01028 0.11159 0.00816
Cl14 0.00080 -0.00443 -0.00256
Cl15 0.00522 -0.00706 0.00056
Cl16 -0.00448 -0.00123 0.00309
Cl17 -0.00178 0.00093 -0.00144
Cl18 0.00122 -0.00135 -0.00144
Cl19 -0.00060 0.00015 0.00097
Cl20 0.00036 -0.00089 -0.00059
Cl21 0.00109 -0.00077 0.00010
Cl22 -0.00072 0.00068 0.00058
Cl23 0.00018 0.00214 -0.00029
Cl24 0.00178 -0.00095 -0.00147
Cl25 -0.00013 0.00056 0.00030
Cl26 0.00054 -0.00079 0.00050
Cl27 0.00042 -0.00238 -0.00014
Cl28 -0.00106 -0.00013 0.00052
Cl29 -0.00015 0.00055 0.00023
Cl30 0.00113 -0.00079 -0.00043
Cl31 -0.00016 -0.00004 0.00054
Cl32 0.00070 -0.01189 -0.01650
Cl33 0.00121 -0.00062 -0.00026
Cl34 -0.00083 0.00043 0.00055
Cl35 -0.00091 -0.00064 0.00019
Cl36 0.00225 -0.00111 -0.00221
Cl37 -0.00026 -0.00041 0.00067
Cl38 0.00079 -0.00068 -0.00024
Cl39 0.00093 -0.00050 0.00006
Cl40 0.00181 -0.00354 0.01146
Cl41 -0.00058 0.00087 0.00019
Cl42 0.00003 -0.00014 -0.00042
Bi1 -0.00023 0.00218 0.00138
Bi2 -0.00405 -0.01213 -0.01829
Bi3 -0.00003 0.00523 0.00081
Bi4 -0.00147 0.00104 0.00212

Cl13 moved by 0.00012 0.00059 0.01499
Al1 0.00137 0.00353 -0.00040
Al2 -0.00621 0.00136 -0.00367
Al3 -0.00136 0.00102 -0.00199
Al4 0.00031 0.00001 -0.00266
Al5 0.00059 0.01105 0.01304
Al6 -0.00045 -0.00023 -0.00127
Al7 -0.00848 0.00069 -0.00348
Al8 -0.00022 0.00233 0.00164
Al9 -0.00244 0.00049 0.00073
Al10 -0.00046 -0.00070 -0.00086
Cl1 -0.00036 0.00097 -0.00078
Cl2 0.00121 -0.00156 -0.00123
Cl3 -0.00450 -0.00306 0.00082
Cl4 0.00553 0.00088 0.00088
Cl5 -0.00497 -0.00346 -0.00115
Cl6 0.00592 -0.00481 -0.00041
Cl7 0.00030 0.00032 0.00248
Cl8 0.00028 -0.00100 0.00028
Cl9 0.00024 -0.00211 0.00020
Cl10 -0.00019 0.00060 0.00129
Cl11 -0.00001 0.00119 0.00071
Cl12 0.00733 0.00621 0.01607
Cl13 -0.01275 -0.00746 -0.09139
Cl14 0.00081 -0.00064 -0.00167
Cl15 0.00313 -0.00455 -0.00052
Cl16 -0.00311 -0.00030 0.00041
Cl17 0.00473 0.00035 0.00260
Cl18 -0.00004 -0.00121 -0.00012
Cl19 -0.00011 -0.00063 0.00239
Cl20 0.00041 -0.00059 -0.00101
Cl21 0.00099 -0.00068 0.00036
Cl22 -0.00042 0.00103 0.00154
Cl23 -0.00279 -0.00479 -0.00011
Cl24 0.00146 -0.00146 -0.00253
Cl25 0.00001 0.00103 -0.00029
Cl26 0.00091 -0.00129 0.00117
Cl27 0.00051 -0.00144 -0.00117
Cl28 -0.00060 0.00056 0.00025
Cl29 -0.00013 0.00068 0.00056
Cl30 0.00126 -0.00059 0.00023
Cl31 -0.00057 -0.00004 0.00064
Cl32 0.00025 0.00990 0.00158
Cl33 0.00237 -0.00004 -0.00021
Cl34 -0.00110 0.00052 0.00116
Cl35 -0.00063 0.00035 -0.00008
Cl36 0.00276 -0.00097 -0.00269
Cl37 -0.00026 0.00031 0.00054
Cl38 0.00176 -0.00127 0.00193
Cl39 0.00113 -0.00150 0.00015
Cl40 0.00342 -0.01162 0.01980
Cl41 -0.00075 0.00106 0.00045
Cl42 0.00017 0.00007 0.00023
Bi1 -0.00036 0.00104 -0.00155
Bi2 0.00638 0.00784 0.04020
Bi3 -0.00095 0.00217 0.00260
Bi4 -0.00135 0.00045 0.00433

Cl13 moved by -0.00012 -0.00059 -0.01499
Al1 -0.00293 -0.00131 -0.00126
Al2 0.00531 -0.00014 0.00337
Al3 -0.00077 -0.00019 0.00537
Al4 0.00046 -0.00102 0.00298
Al5 -0.00068 -0.01189 -0.01159
Al6 -0.00043 -0.00136 0.00189
Al7 0.00639 0.00094 0.00299
Al8 -0.00098 -0.00208 0.00062
Al9 0.00036 0.00186 -0.00012
Al10 0.00130 0.00084 -0.00038
Cl1 -0.00044 -0.00005 0.00067
Cl2 0.00095 -0.00258 0.00077
Cl3 0.00420 0.00056 -0.00102
Cl4 -0.00697 -0.00006 0.00143
Cl5 0.00162 0.00597 0.00087
Cl6 -0.00331 0.00378 -0.00021
Cl7 -0.00086 0.00074 -0.00137
Cl8 0.00070 0.00016 -0.00135
Cl9 0.00098 -0.00127 -0.00072
Cl10 -0.00125 -0.00007 -0.00137
Cl11 -0.00101 0.00048 0.00004
Cl12 -0.00460 -0.00721 -0.01674
Cl13 0.01094 0.01086 0.08941
Cl14 0.00102 -0.00202 -0.00255
Cl15 0.00106 -0.00269 -0.00025
Cl16 -0.00135 0.00166 0.00250
Cl17 -0.00538 -0.00079 -0.00273
Cl18 0.00222 -0.00147 -0.00277
Cl19 -0.00117 0.00100 -0.00096
Cl20 0.00025 -0.00098 0.00027
Cl21 0.00131 -0.00036 -0.00043
Cl22 -0.00092 0.00065 -0.00026
Cl23 0.00177 0.00501 0.00086
Cl24 0.00241 -0.00032 -0.00073
Cl25 -0.00031 0.00008 0.00163
Cl26 -0.00019 0.00022 -0.00160
Cl27 0.00078 0.00026 0.00034
Cl28 0.00053 0.00197 0.00205
Cl29 -0.00006 0.00073 -0.00021
Cl30 0.00103 -0.00087 -0.00127
Cl31 0.00011 0.00076 -0.00026
Cl32 0.00082 -0.01134 -0.00260
Cl33 -0.00028 -0.00179 -0.00036
Cl34 -0.00081 0.00039 -0.00015
Cl35 -0.00075 -0.00005 0.00037
Cl36 0.00301 0.00015 -0.00009
Cl37 0.00003 0.00142 -0.00074
Cl38 -0.00052 -0.00032 -0.00308
Cl39 0.00005 -0.00108 -0.00019
Cl40 -0.00396 0.01308 -0.01912
Cl41 -0.00023 0.00117 -0.00039
Cl42 -0.00051 -0.00041 -0.00142
Bi1 -0.00040 0.00044 0.00318
Bi2 -0.00556 -0.00498 -0.03873
Bi3 -0.00130 0.00221 -0.00266
Bi4 -0.00166 0.00133 -0.00192

Cl14 moved by 0.01500 0.00004 0.00003
Al1 -0.00066 0.00098 -0.00033
Al2 -0.00101 0.00070 -0.00063
Al3 -0.00136 0.00022 0.00168
Al4 0.00032 -0.00050 -0.00003
Al5 0.00053 -0.00442 0.00153
Al6 0.00063 -0.00109 -0.00017
Al7 -0.00086 0.00086 -0.00019
Al8 0.00930 -0.00121 0.00155
Al9 -0.00136 0.00140 0.00025
Al10 0.00034 0.00031 -0.00084
Cl1 -0.00040 0.00044 0.00016
Cl2 0.00112 -0.00205 -0.00029
Cl3 -0.00015 -0.00129 -0.00016
Cl4 -0.00090 0.00040 0.00112
Cl5 -0.00260 0.00162 -0.00022
Cl6 0.00254 0.00021 -0.00012
Cl7 -0.00022 0.00047 0.00069
Cl8 0.00041 -0.00038 -0.00046
Cl9 0.00102 -0.00120 -0.00015
Cl10 -0.00070 0.00018 0.00002
Cl11 -0.00050 0.00078 0.00041
Cl12 0.00120 -0.00060 -0.00065
Cl13 -0.00074 0.00224 0.00032
Cl14 -0.02760 -0.00004 0.00497
Cl15 0.00441 -0.00242 0.00133
Cl16 -0.00035 -0.00020 -0.00162
Cl17 -0.00003 -0.00042 0.00007
Cl18 0.00115 -0.00139 -0.00135
Cl19 -0.00064 0.00031 0.00064
Cl20 0.00044 -0.00089 0.00024
Cl21 0.00134 -0.00045 0.00003
Cl22 -0.00135 -0.00004 -0.00148
Cl23 -0.00051 0.00035 0.00027
Cl24 0.00218 -0.00090 -0.00180
Cl25 -0.00021 0.00049 0.00054
Cl26 0.00036 -0.00059 -0.00008
Cl27 0.00831 0.01347 -0.00280
Cl28 0.00860 -0.00921 0.00530
Cl29 -0.00151 0.00050 -0.00031
Cl30 -0.00136 -0.00043 0.00144
Cl31 -0.00036 0.00047 -0.00001
Cl32 0.00041 -0.00029 -0.00121
Cl33 0.00099 -0.00104 -0.00026
Cl34 -0.00086 0.00044 0.00056
Cl35 -0.00048 0.00023 0.00019
Cl36 0.00068 -0.00025 -0.00208
Cl37 -0.00211 0.00050 -0.00026
Cl38 0.00065 -0.00075 -0.00060
Cl39 0.00082 -0.00142 0.00005
Cl40 -0.00009 0.00095 0.00103
Cl41 -0.00061 0.00110 0.00008
Cl42 -0.00006 -0.00020 -0.00050
Bi1 0.00508 0.00099 -0.00392
Bi2 0.00047 0.00073 -0.00027
Bi3 -0.00111 0.00131 -0.00311
Bi4 -0.00258 0.00100 0.00146

Cl14 moved by -0.01500 -0.00004 -0.00003
Al1 -0.00093 0.00123 -0.00137
Al2 0.00010 0.00054 0.00044
Al3 -0.00077 0.00059 0.00174
Al4 0.00044 -0.00051 0.00037
Al5 -0.00064 0.00337 0.00000
Al6 -0.00155 -0.00049 0.00080
Al7 -0.00111 0.00076 -0.00028
Al8 -0.01053 0.00168 0.00074
Al9 -0.00072 0.00097 0.00039
Al10 0.00052 -0.00017 -0.00041
Cl1 -0.00040 0.00047 -0.00025
Cl2 0.00104 -0.00210 -0.00018
Cl3 -0.00007 -0.00120 -0.00008
Cl4 -0.00065 0.00041 0.00121
Cl5 -0.00061 0.00109 -0.00011
Cl6 -0.00005 -0.00116 -0.00060
Cl7 -0.00034 0.00058 0.00041
Cl8 0.00058 -0.00045 -0.00061
Cl9 0.00021 -0.00220 -0.00039
Cl10 -0.00074 0.00034 -0.00010
Cl11 -0.00053 0.00090 0.00034
Cl12 0.00142 -0.00056 -0.00039
Cl13 -0.00063 0.00196 0.00053
Cl14 0.02959 -0.00268 -0.00976
Cl15 -0.00017 -0.00479 -0.00202
Cl16 -0.00414 0.00159 0.00465
Cl17 -0.00052 -0.00002 -0.00014
Cl18 0.00099 -0.00129 -0.00154
Cl19 -0.00065 0.00009 0.00078
Cl20 0.00022 -0.00069 -0.00096
Cl21 0.00096 -0.00059 -0.00011
Cl22 0.00007 0.00174 0.00284
Cl23 -0.00047 -0.00007 0.00050
Cl24 0.00169 -0.00087 -0.00145
Cl25 -0.00009 0.00062 0.00079
Cl26 0.00036 -0.00047 -0.00039
Cl27 -0.00716 -0.01491 0.00200
Cl28 -0.00853 0.01152 -0.00294
Cl29 0.00130 0.00091 0.00062
Cl30 0.00364 -0.00105 -0.00256
Cl31 -0.00009 0.00024 0.00040
Cl32 0.00068 -0.00133 0.00027
Cl33 0.00107 -0.00081 -0.00031
Cl34 -0.00104 0.00047 0.00045
Cl35 -0.00090 0.00007 0.00010
Cl36 0.00509 -0.00051 -0.00078
Cl37 0.00187 0.00130 0.00010
Cl38 0.00058 -0.00082 -0.00058
Cl39 0.00035 -0.00117 -0.00010
Cl40 -0.00043 0.00014 0.00005
Cl41 -0.00036 0.00112 -0.00002
Cl42 -0.00029 -0.00015 -0.00069
Bi1 -0.00594 0.00058 0.00593
Bi2 -0.00022 0.00193 -0.00129
Bi3 -0.00112 0.00307 0.00301
Bi4 -0.00043 0.00078 0.00093

Cl14 moved by 0.00367 0.01454 -0.00002
Al1 -0.00098 0.00079 -0.00092
Al2 -0.00103 -0.00115 -0.00120
Al3 -0.00176 -0.00120 0.00264
Al4 0.00076 -0.00031 -0.00013
Al5 0.00001 -0.00691 0.00214
Al6 0.00166 -0.00036 0.00107
Al7 -0.00111 0.00020 -0.00014
Al8 0.00223 0.04963 -0.00205
Al9 -0.00092 0.00038 -0.00017
Al10 0.00048 -0.00027 0.00002
Cl1 -0.00046 0.00040 -0.00050
Cl2 0.00106 -0.00187 0.00011
Cl3 -0.00004 -0.00097 -0.00020
Cl4 -0.00072 0.00049 0.00103
Cl5 -0.00139 0.00307 -0.00040
Cl6 0.00216 0.00085 0.00019
Cl7 -0.00028 0.00077 0.00063
Cl8 0.00037 -0.00028 -0.00086
Cl9 0.00061 -0.00317 -0.00020
Cl10 -0.00061 0.00048 -0.00006
Cl11 -0.00047 0.00106 0.00027
Cl12 0.00136 -0.00043 -0.00049
Cl13 -0.00047 0.00517 0.00097
Cl14 -0.00452 -0.09809 -0.00989
Cl15 0.00397 -0.00411 0.00122
Cl16 -0.00267 0.00070 0.00227
Cl17 -0.00071 0.00112 -0.00006
Cl18 0.00154 -0.00119 -0.00129
Cl19 -0.00053 0.00065 0.00038
Cl20 0.00019 -0.00079 -0.00157
Cl21 0.00094 -0.00087 -0.00008
Cl22 -0.00287 -0.00106 -0.00476
Cl23 -0.00026 0.00046 0.00019
Cl24 0.00172 -0.00084 -0.00157
Cl25 -0.00021 0.00054 0.00093
Cl26 0.00034 -0.00052 0.00027
Cl27 0.01256 0.01519 -0.00327
Cl28 -0.00910 0.00673 -0.00231
Cl29 0.00084 0.00145 -0.00030
Cl30 0.00019 -0.00078 -0.00062
Cl31 -0.00059 0.00023 -0.00034
Cl32 0.00038 0.00046 -0.00124
Cl33 0.00110 -0.00075 -0.00043
Cl34 -0.00112 0.00043 0.00032
Cl35 -0.00154 -0.00073 0.00027
Cl36 0.00100 0.00419 -0.01323
Cl37 -0.00234 0.00893 0.01430
Cl38 0.00061 -0.00029 -0.00065
Cl39 0.00041 -0.00050 -0.00004
Cl40 0.00008 0.00114 0.00131
Cl41 -0.00080 0.00062 0.00005
Cl42 -0.00023 -0.00010 -0.00069
Bi1 0.00092 0.01417 0.01647
Bi2 -0.00004 -0.00020 -0.00097
Bi3 0.00177 0.00553 0.00269
Bi4 -0.00150 0.00190 0.00093

Cl14 moved by -0.00367 -0.01454 0.00002
Al1 -0.00060 0.00143 -0.00079
Al2 0.00013 0.00238 0.00102
Al3 -0.00038 0.00204 0.00079
Al4 -0.00001 -0.00070 0.00048
Al5 -0.00012 0.00588 -0.00061
Al6 -0.00261 -0.00123 -0.00047
Al7 -0.00086 0.00143 -0.00032
Al8 -0.00330 -0.05490 0.00527
Al9 -0.00116 0.00199 0.00081
Al10 0.00038 0.00041 -0.00128
Cl1 -0.00034 0.00051 0.00042
Cl2 0.00110 -0.00228 -0.00057
Cl3 -0.00019 -0.00152 -0.00004
Cl4 -0.00083 0.00033 0.00131
Cl5 -0.00183 -0.00035 0.00007
Cl6 0.00033 -0.00181 -0.00091
Cl7 -0.00028 0.00029 0.00046
Cl8 0.00062 -0.00056 -0.00019
Cl9 0.00062 -0.00025 -0.00038
Cl10 -0.00083 0.00004 -0.00003
Cl11 -0.00056 0.00062 0.00048
Cl12 0.00126 -0.00072 -0.00055
Cl13 -0.00089 -0.00087 -0.00008
Cl14 0.00639 0.10117 0.00446
Cl15 0.00024 -0.00313 -0.00195
Cl16 -0.00177 0.00065 0.00065
Cl17 0.00016 -0.00155 -0.00001
Cl18 0.00060 -0.00149 -0.00161
Cl19 -0.00076 -0.00027 0.00103
Cl20 0.00047 -0.00079 0.00086
Cl21 0.00137 -0.00016 0.00001
Cl22 0.00161 0.00280 0.00619
Cl23 -0.00073 -0.00018 0.00058
Cl24 0.00215 -0.00093 -0.00167
Cl25 -0.00009 0.00056 0.00040
Cl26 0.00038 -0.00054 -0.00074
Cl27 -0.01165 -0.01669 0.00249
Cl28 0.00914 -0.00419 0.00464
Cl29 -0.00108 -0.00007 0.00063
Cl30 0.00212 -0.00069 -0.00044
Cl31 0.00015 0.00049 0.00074
Cl32 0.00071 -0.00207 0.00031
Cl33 0.00097 -0.00110 -0.00014
Cl34 -0.00078 0.00049 0.00069
Cl35 0.00016 0.00104 0.00002
Cl36 0.00478 -0.00501 0.01061
Cl37 0.00217 -0.00745 -0.01481
Cl38 0.00062 -0.00129 -0.00052
Cl39 0.00076 -0.00209 0.00000
Cl40 -0.00060 -0.00005 -0.00022
Cl41 -0.00017 0.00161 0.00001
Cl42 -0.00012 -0.00025 -0.00051
Bi1 -0.00164 -0.01254 -0.01461
Bi2 0.00029 0.00287 -0.00061
Bi3 -0.00402 -0.00114 -0.00281
Bi4 -0.00152 -0.00013 0.00145

Cl14 moved by 0.00012 0.00059 0.01499
Al1 -0.00134 0.00183 -0.00549
Al2 -0.00034 0.00041 0.00186
Al3 0.00098 0.00306 0.00181
Al4 -0.00055 -0.00120 0.00025
Al5 0.00017 0.00158 0.00138
Al6 -0.00839 -0.00061 -0.00202
Al7 -0.00108 0.00117 -0.00196
Al8 -0.00043 0.01435 0.01346
Al9 -0.00045 0.00119 0.00239
Al10 0.00052 0.00026 -0.00304
Cl1 -0.00008 -0.00024 0.00135
Cl2 0.00101 -0.00180 -0.00107
Cl3 -0.00008 -0.00119 0.00040
Cl4 -0.00072 0.00064 0.00208
Cl5 -0.00164 0.00068 -0.00096
Cl6 0.00085 -0.00096 -0.00115
Cl7 -0.00018 0.00076 0.00011
Cl8 0.00107 -0.00133 0.00109
Cl9 -0.00097 -0.00658 -0.00129
Cl10 -0.00126 -0.00032 -0.00071
Cl11 -0.00070 0.00073 0.00078
Cl12 0.00160 -0.00037 0.00039
Cl13 -0.00062 0.00265 0.00086
Cl14 0.00814 -0.01455 -0.09642
Cl15 0.00525 -0.00239 0.00133
Cl16 -0.00494 0.00198 0.00671
Cl17 -0.00022 -0.00029 -0.00027
Cl18 0.00057 -0.00180 -0.00254
Cl19 -0.00083 -0.00035 0.00160
Cl20 0.00047 -0.00094 0.00177
Cl21 0.00166 -0.00020 0.00022
Cl22 0.00771 0.00769 0.01856
Cl23 -0.00072 -0.00043 0.00110
Cl24 0.00188 -0.00087 -0.00051
Cl25 -0.00028 0.00088 -0.00034
Cl26 0.00047 -0.00022 -0.00104
Cl27 -0.00193 -0.00492 -0.00133
Cl28 0.00451 -0.00253 0.00073
Cl29 -0.00577 -0.00196 -0.00075
Cl30 0.00437 -0.00060 -0.00031
Cl31 0.00114 -0.00022 0.00297
Cl32 0.00061 -0.00147 0.00013
Cl33 0.00083 -0.00075 0.00014
Cl34 -0.00064 0.00069 0.00126
Cl35 0.00073 0.00064 -0.00005
Cl36 0.00527 -0.01264 0.01751
Cl37 -0.00049 0.00949 0.00080
Cl38 0.00035 -0.00107 -0.00010
Cl39 0.00046 -0.00136 -0.00040
Cl40 -0.00033 0.00004 -0.00069
Cl41 0.00094 0.00197 0.00002
Cl42 -0.00038 -0.00015 -0.00002
Bi1 -0.00584 0.00733 0.04643
Bi2 -0.00010 0.00194 -0.00337
Bi3 -0.00834 0.00259 -0.00562
Bi4 -0.00191 -0.00028 0.00196

Cl14 moved by -0.00012 -0.00059 -0.01499
Al1 -0.00024 0.00036 0.00384
Al2 -0.00057 0.00083 -0.00210
Al3 -0.00313 -0.00228 0.00160
Al4 0.00132 0.00021 0.00007
Al5 -0.00027 -0.00272 0.00017
Al6 0.00765 -0.00098 0.00263
Al7 -0.00088 0.00046 0.00149
Al8 -0.00075 -0.01440 -0.01106
Al9 -0.00164 0.00117 -0.00178
Al10 0.00032 -0.00011 0.00181
Cl1 -0.00072 0.00115 -0.00146
Cl2 0.00115 -0.00235 0.00060
Cl3 -0.00014 -0.00129 -0.00065
Cl4 -0.00083 0.00017 0.00024
Cl5 -0.00159 0.00204 0.00062
Cl6 0.00167 0.00002 0.00045
Cl7 -0.00038 0.00029 0.00100
Cl8 -0.00009 0.00051 -0.00217
Cl9 0.00221 0.00328 0.00078
Cl10 -0.00017 0.00085 0.00064
Cl11 -0.00032 0.00094 -0.00003
Cl12 0.00102 -0.00079 -0.00144
Cl13 -0.00075 0.00155 -0.00003
Cl14 -0.00665 0.01249 0.09543
Cl15 -0.00100 -0.00482 -0.00207
Cl16 0.00036 -0.00057 -0.00367
Cl17 -0.00032 -0.00015 0.00021
Cl18 0.00157 -0.00087 -0.00034
Cl19 -0.00045 0.00075 -0.00019
Cl20 0.00019 -0.00064 -0.00252
Cl21 0.00064 -0.00085 -0.00029
Cl22 -0.00922 -0.00619 -0.01770
Cl23 -0.00026 0.00072 -0.00035
Cl24 0.00198 -0.00090 -0.00275
Cl25 -0.00002 0.00023 0.00168
Cl26 0.00026 -0.00085 0.00059
Cl27 0.00334 0.00396 0.00044
Cl28 -0.00471 0.00518 0.00147
Cl29 0.00568 0.00340 0.00112
Cl30 -0.00213 -0.00087 -0.00076
Cl31 -0.00161 0.00094 -0.00262
Cl32 0.00047 -0.00013 -0.00112
Cl33 0.00124 -0.00112 -0.00071
Cl34 -0.00126 0.00022 -0.00026
Cl35 -0.00211 -0.00034 0.00034
Cl36 0.00048 0.01148 -0.01991
Cl37 0.00025 -0.00789 -0.00097
Cl38 0.00088 -0.00050 -0.00107
Cl39 0.00072 -0.00123 0.00036
Cl40 -0.00017 0.00106 0.00180
Cl41 -0.00194 0.00023 0.00004
Cl42 0.00003 -0.00020 -0.00118
Bi1 0.00554 -0.00604 -0.04821
Bi2 0.00036 0.00070 0.00187
Bi3 0.00608 0.00182 0.00562
Bi4 -0.00110 0.00208 0.00047

Cl15 moved by 0.01500 0.00004 0.00003
Al1 -0.00530 -0.00135 -0.01001
Al2 -0.00102 -0.00013 0.00004
Al3 -0.00046 0.00025 0.00219
Al4 0.00070 -0.00021 0.00071
Al5 -0.00008 0.00122 -0.00003
Al6 -0.00085 -0.00074 -0.00051
Al7 -0.00090 0.00038 0.00065
Al8 -0.00235 -0.00096 0.00106
Al9 -0.00045 -0.00123 0.00365
Al10 0.00063 -0.00008 0.00210
Cl1 -0.00178 0.00644 -0.00389
Cl2 -0.00061 0.00198 -0.00336
Cl3 0.00199 0.00029 0.00008
Cl4 -0.00071 0.00088 0.00129
Cl5 -0.00148 0.00135 -0.00006
Cl6 0.00188 -0.00070 -0.00014
Cl7 -0.00025 0.00066 0.00026
Cl8 0.00132 -0.00037 -0.00048
Cl9 0.00050 -0.00182 -0.00029
Cl10 -0.00120 0.00052 -0.00073
Cl11 -0.00048 0.00129 -0.00032
Cl12 0.00115 -0.00082 -0.00133
Cl13 0.00162 -0.00163 0.00157
Cl14 0.00317 0.00000 0.00091
Cl15 -0.07075 0.00609 -0.00245
Cl16 0.01872 -0.00227 0.01160
Cl17 0.00033 0.00051 -0.00046
Cl18 0.00020 -0.00114 -0.00194
Cl19 -0.00070 0.00041 0.00050
Cl20 0.00046 -0.00099 -0.00150
Cl21 0.00100 -0.00081 0.00008
Cl22 -0.00021 0.00090 0.00099
Cl23 0.00758 0.00007 -0.00139
Cl24 0.00175 -0.00064 0.00221
Cl25 -0.00103 0.00118 -0.00523
Cl26 0.00039 -0.00056 -0.00030
Cl27 0.00109 -0.00067 -0.00029
Cl28 0.00076 0.00173 0.00275
Cl29 -0.00046 0.00054 0.00013
Cl30 0.00139 -0.00079 -0.00053
Cl31 0.00021 0.00010 0.00156
Cl32 0.00093 -0.00180 -0.00003
Cl33 0.00124 -0.00080 -0.00057
Cl34 -0.00140 0.00045 0.00004
Cl35 -0.00374 -0.00647 0.00198
Cl36 0.00246 -0.00073 -0.00165
Cl37 0.00009 0.00093 0.00026
Cl38 0.00052 -0.00060 -0.00090
Cl39 0.00073 -0.00077 -0.00049
Cl40 0.00001 0.00048 0.00083
Cl41 -0.00049 0.00087 0.00014
Cl42 -0.00041 -0.00014 -0.00100
Bi1 -0.00032 0.00106 -0.00084
Bi2 -0.00516 0.00617 0.00208
Bi3 0.00761 -0.01224 0.00331
Bi4 0.04213 0.00472 -0.00226

Cl15 moved by -0.01500 -0.00004 -0.00003
Al1 0.00374 0.00352 0.00819
Al2 0.00012 0.00136 -0.00024
Al3 -0.00167 0.00056 0.00123
Al4 0.00008 -0.00079 -0.00036
Al5 -0.00003 -0.00228 0.00157
Al6 -0.00002 -0.00084 0.00111
Al7 -0.00110 0.00124 -0.00109
Al8 0.00108 0.00113 0.00119
Al9 -0.00162 0.00356 -0.00299
Al10 0.00023 0.00023 -0.00325
Cl1 0.00091 -0.00533 0.00367
Cl2 0.00275 -0.00606 0.00285
Cl3 -0.00221 -0.00275 -0.00032
Cl4 -0.00082 -0.00009 0.00102
Cl5 -0.00173 0.00136 -0.00027
Cl6 0.00062 -0.00024 -0.00058
Cl7 -0.00031 0.00040 0.00083
Cl8 -0.00034 -0.00046 -0.00057
Cl9 0.00073 -0.00154 -0.00024
Cl10 -0.00025 0.00001 0.00064
Cl11 -0.00054 0.00040 0.00105
Cl12 0.00148 -0.00034 0.00029
Cl13 -0.00304 0.00593 -0.00076
Cl14 -0.00139 -0.00270 -0.00521
Cl15 0.07137 -0.01342 0.00184
Cl16 -0.02273 0.00356 -0.00847
Cl17 -0.00087 -0.00094 0.00039
Cl18 0.00192 -0.00153 -0.00095
Cl19 -0.00058 -0.00002 0.00091
Cl20 0.00019 -0.00060 0.00073
Cl21 0.00129 -0.00023 -0.00015
Cl22 -0.00113 0.00077 0.00027
Cl23 -0.00863 0.00024 0.00230
Cl24 0.00211 -0.00113 -0.00540
Cl25 0.00072 -0.00007 0.00646
Cl26 0.00033 -0.00051 -0.00017
Cl27 0.00021 -0.00049 -0.00054
Cl28 -0.00079 0.00084 -0.00038
Cl29 0.00027 0.00087 0.00021
Cl30 0.00091 -0.00068 -0.00052
Cl31 -0.00067 0.00061 -0.00115
Cl32 0.00015 0.00020 -0.00093
Cl33 0.00085 -0.00104 -0.00001
Cl34 -0.00051 0.00046 0.00096
Cl35 0.00238 0.00665 -0.00167
Cl36 0.00339 -0.00012 -0.00109
Cl37 -0.00031 0.00081 -0.00048
Cl38 0.00071 -0.00098 -0.00028
Cl39 0.00044 -0.00182 0.00044
Cl40 -0.00052 0.00062 0.00026
Cl41 -0.00049 0.00135 -0.00008
Cl42 0.00006 -0.00021 -0.00021
Bi1 -0.00046 0.00039 0.00252
Bi2 0.00536 -0.00359 -0.00365
Bi3 -0.00999 0.01654 -0.00339
Bi4 -0.04168 -0.00277 0.00447

Cl15 moved by 0.00367 0.01454 -0.00002
Al1 -0.00162 0.00048 -0.00514
Al2 -0.00049 -0.00038 0.00027
Al3 -0.00066 0.00074 0.00285
Al4 0.00106 -0.00028 0.00158
Al5 -0.00042 -0.00270 0.00118
Al6 -0.00032 -0.00021 -0.00012
Al7 -0.00266 -0.00093 -0.00263
Al8 -0.00381 -0.00052 -0.00134
Al9 -0.00173 -0.00045 0.00282
Al10 -0.00036 -0.00021 0.00799
Cl1 -0.00548 0.01803 -0.01167
Cl2 0.00281 -0.00144 -0.00111
Cl3 -0.00078 -0.00050 0.00027
Cl4 -0.00043 0.00558 0.00769
Cl5 -0.00079 0.00222 -0.00009
Cl6 0.00102 -0.00001 -0.00036
Cl7 -0.00033 0.00087 0.00006
Cl8 0.00068 -0.00065 -0.00009
Cl9 0.00038 -0.00204 -0.00027
Cl10 -0.00070 0.00036 -0.00069
Cl11 0.00085 0.00243 -0.00101
Cl12 0.00146 0.00000 0.00057
Cl13 -0.00274 0.00525 -0.00034
Cl14 0.00261 -0.00176 -0.00018
Cl15 -0.00580 -0.05722 0.00893
Cl16 0.00812 -0.00041 0.00630
Cl17 0.00004 0.00035 -0.00044
Cl18 0.00099 -0.00130 -0.00275
Cl19 -0.00053 0.00024 0.00096
Cl20 -0.00021 -0.00270 -0.00498
Cl21 0.00074 -0.00091 -0.00004
Cl22 -0.00041 0.00074 0.00075
Cl23 0.00097 0.00013 0.00055
Cl24 0.00213 -0.00064 -0.00041
Cl25 -0.00061 0.00057 -0.00271
Cl26 0.00031 -0.00038 -0.00037
Cl27 0.00108 -0.00017 -0.00009
Cl28 0.00224 0.00189 0.00607
Cl29 -0.00036 0.00023 0.00016
Cl30 0.00122 -0.00088 -0.00062
Cl31 -0.00019 -0.00037 0.00097
Cl32 0.00028 0.00053 -0.00083
Cl33 0.00252 0.00069 -0.00079
Cl34 -0.00192 0.00031 -0.00095
Cl35 -0.00787 -0.00414 0.00132
Cl36 0.00805 -0.00138 0.00121
Cl37 0.00039 0.00058 0.00059
Cl38 0.00079 -0.00040 -0.00108
Cl39 0.00073 -0.00059 -0.00034
Cl40 -0.00032 0.00081 0.00038
Cl41 -0.00075 0.00094 -0.00003
Cl42 -0.00040 -0.00003 -0.00137
Bi1 -0.00023 0.00193 0.00018
Bi2 0.00416 -0.00248 -0.00351
Bi3 0.00176 0.02803 -0.00565
Bi4 -0.00447 0.01216 -0.00163

Cl15 moved by -0.00367 -0.01454 0.00002
Al1 0.00006 0.00175 0.00354
Al2 -0.00042 0.00164 -0.00047
Al3 -0.00148 0.00008 0.00056
Al4 -0.00031 -0.00073 -0.00127
Al5 0.00033 0.00167 0.00035
Al6 -0.00055 -0.00139 0.00075
Al7 0.00072 0.00260 0.00213
Al8 0.00263 0.00065 0.00363
Al9 -0.00035 0.00286 -0.00220
Al10 0.00122 0.00033 -0.00938
Cl1 0.00478 -0.01750 0.01182
Cl2 -0.00053 -0.00273 0.00064
Cl3 0.00054 -0.00201 -0.00052
Cl4 -0.00112 -0.00465 -0.00520
Cl5 -0.00244 0.00047 -0.00023
Cl6 0.00149 -0.00094 -0.00036
Cl7 -0.00022 0.00018 0.00104
Cl8 0.00031 -0.00018 -0.00099
Cl9 0.00085 -0.00133 -0.00026
Cl10 -0.00073 0.00016 0.00062
Cl11 -0.00188 -0.00078 0.00179
Cl12 0.00115 -0.00117 -0.00162
Cl13 0.00133 -0.00107 0.00117
Cl14 -0.00080 -0.00087 -0.00407
Cl15 0.00979 0.05243 -0.01052
Cl16 -0.01274 0.00181 -0.00345
Cl17 -0.00058 -0.00081 0.00037
Cl18 0.00115 -0.00137 -0.00014
Cl19 -0.00075 0.00014 0.00046
Cl20 0.00087 0.00117 0.00435
Cl21 0.00157 -0.00011 -0.00003
Cl22 -0.00092 0.00094 0.00052
Cl23 -0.00195 0.00014 0.00020
Cl24 0.00174 -0.00112 -0.00289
Cl25 0.00031 0.00053 0.00409
Cl26 0.00041 -0.00069 -0.00009
Cl27 0.00021 -0.00098 -0.00076
Cl28 -0.00233 0.00064 -0.00382
Cl29 0.00017 0.00118 0.00019
Cl30 0.00107 -0.00059 -0.00043
Cl31 -0.00026 0.00111 -0.00060
Cl32 0.00080 -0.00215 -0.00013
Cl33 -0.00046 -0.00254 0.00024
Cl34 0.00004 0.00061 0.00198
Cl35 0.00657 0.00446 -0.00104
Cl36 -0.00233 0.00059 -0.00400
Cl37 -0.00063 0.00118 -0.00082
Cl38 0.00043 -0.00119 -0.00008
Cl39 0.00044 -0.00201 0.00030
Cl40 -0.00019 0.00029 0.00071
Cl41 -0.00023 0.00128 0.00009
Cl42 0.00006 -0.00032 0.00018
Bi1 -0.00053 -0.00050 0.00147
Bi2 -0.00387 0.00522 0.00199
Bi3 -0.00410 -0.02594 0.00616
Bi4 0.00168 -0.01041 0.00404

Cl15 moved by 0.00012 0.00059 0.01499
Al1 0.00019 0.00161 0.00059
Al2 -0.00033 0.00093 -0.00035
Al3 -0.00118 0.00036 0.00037
Al4 0.00022 -0.00055 -0.00039
Al5 0.00002 -0.00038 0.00115
Al6 -0.00048 -0.00071 -0.00013
Al7 -0.00074 0.00104 -0.00150
Al8 -0.00026 -0.00047 0.00172
Al9 -0.00047 0.00196 -0.00068
Al10 0.00026 0.00008 -0.00206
Cl1 0.00048 -0.00226 0.00201
Cl2 0.00033 -0.00222 0.00004
Cl3 -0.00043 -0.00131 -0.00018
Cl4 -0.00055 0.00380 0.00384
Cl5 -0.00161 0.00134 -0.00023
Cl6 0.00122 -0.00059 -0.00043
Cl7 -0.00028 0.00045 0.00080
Cl8 0.00028 -0.00050 -0.00008
Cl9 0.00066 -0.00171 -0.00014
Cl10 -0.00076 0.00034 0.00029
Cl11 -0.00054 0.00065 0.00075
Cl12 0.00121 -0.00056 -0.00041
Cl13 0.00015 0.00104 0.00030
Cl14 0.00262 -0.00014 -0.00041
Cl15 0.00001 0.00455 -0.01467
Cl16 -0.00469 0.00097 0.00043
Cl17 -0.00044 -0.00053 0.00011
Cl18 0.00095 -0.00157 -0.00018
Cl19 -0.00066 0.00008 0.00098
Cl20 0.00005 -0.00166 -0.00192
Cl21 0.00119 -0.00045 0.00002
Cl22 -0.00058 0.00097 0.00100
Cl23 -0.00459 0.00048 0.00227
Cl24 0.00299 -0.00099 -0.00443
Cl25 -0.00190 -0.00001 -0.00006
Cl26 0.00037 -0.00056 -0.00008
Cl27 0.00068 -0.00045 -0.00057
Cl28 -0.00038 0.00157 -0.00183
Cl29 -0.00005 0.00069 0.00028
Cl30 0.00120 -0.00066 -0.00022
Cl31 -0.00029 0.00021 0.00018
Cl32 0.00045 -0.00055 -0.00090
Cl33 0.00088 -0.00085 0.00003
Cl34 -0.00072 0.00048 0.00084
Cl35 0.00019 0.00113 -0.00076
Cl36 0.00172 -0.00010 -0.00176
Cl37 -0.00031 0.00101 -0.00018
Cl38 0.00060 -0.00091 -0.00009
Cl39 0.00045 -0.00150 0.00011
Cl40 -0.00027 0.00054 0.00057
Cl41 -0.00046 0.00117 0.00010
Cl42 -0.00005 -0.00013 -0.00026
Bi1 -0.00051 0.00042 -0.00031
Bi2 0.00107 0.00062 0.00067
Bi3 -0.00143 -0.00590 0.00770
Bi4 0.00449 -0.00029 0.00811

Cl15 moved by -0.00012 -0.00059 -0.01499
Al1 -0.00177 0.00060 -0.00222
Al2 -0.00058 0.00031 0.00015
Al3 -0.00095 0.00046 0.00306
Al4 0.00053 -0.00045 0.00074
Al5 -0.00011 -0.00067 0.00038
Al6 -0.00039 -0.00088 0.00076
Al7 -0.00123 0.00059 0.00104
Al8 -0.00094 0.00063 0.00054
Al9 -0.00162 0.00039 0.00131
Al10 0.00059 0.00009 0.00084
Cl1 -0.00131 0.00323 -0.00214
Cl2 0.00185 -0.00194 -0.00049
Cl3 0.00020 -0.00118 -0.00007
Cl4 -0.00098 -0.00290 -0.00147
Cl5 -0.00162 0.00136 -0.00009
Cl6 0.00129 -0.00036 -0.00029
Cl7 -0.00027 0.00060 0.00030
Cl8 0.00070 -0.00033 -0.00098
Cl9 0.00056 -0.00166 -0.00039
Cl10 -0.00068 0.00019 -0.00037
Cl11 -0.00048 0.00103 0.00000
Cl12 0.00141 -0.00060 -0.00064
Cl13 -0.00153 0.00316 0.00055
Cl14 -0.00084 -0.00253 -0.00384
Cl15 0.00466 -0.01204 0.01409
Cl16 0.00014 0.00040 0.00246
Cl17 -0.00010 0.00009 -0.00018
Cl18 0.00120 -0.00109 -0.00275
Cl19 -0.00063 0.00031 0.00043
Cl20 0.00060 0.00003 0.00119
Cl21 0.00112 -0.00059 -0.00010
Cl22 -0.00075 0.00070 0.00026
Cl23 0.00349 -0.00019 -0.00145
Cl24 0.00093 -0.00078 0.00119
Cl25 0.00166 0.00112 0.00139
Cl26 0.00036 -0.00051 -0.00038
Cl27 0.00061 -0.00071 -0.00027
Cl28 0.00031 0.00095 0.00414
Cl29 -0.00014 0.00072 0.00007
Cl30 0.00109 -0.00080 -0.00084
Cl31 -0.00016 0.00050 0.00020
Cl32 0.00063 -0.00106 -0.00005
Cl33 0.00119 -0.00100 -0.00060
Cl34 -0.00118 0.00043 0.00016
Cl35 -0.00158 -0.00081 0.00106
Cl36 0.00408 -0.00071 -0.00099
Cl37 0.00008 0.00074 -0.00004
Cl38 0.00063 -0.00067 -0.00109
Cl39 0.00072 -0.00109 -0.00016
Cl40 -0.00025 0.00055 0.00053
Cl41 -0.00052 0.00105 -0.00004
Cl42 -0.00030 -0.00023 -0.00093
Bi1 -0.00024 0.00103 0.00198
Bi2 -0.00082 0.00205 -0.00223
Bi3 -0.00085 0.01041 -0.00794
Bi4 -0.00785 0.00207 -0.00579

Cl16 moved by 0.01500 0.00004 0.00003
Al1 0.01253 -0.00345 -0.01992
Al2 0.00028 0.00070 -0.00041
Al3 -0.00147 0.00028 0.00100
Al4 0.00086 -0.00048 -0.00015
Al5 0.00050 -0.00135 0.00153
Al6 0.00006 -0.00117 -0.00168
Al7 -0.00180 0.00099 -0.00005
Al8 -0.00156 0.00043 0.00176
Al9 -0.00051 0.00163 -0.00227
Al10 0.00054 -0.00009 0.00026
Cl1 -0.00058 0.00197 -0.00124
Cl2 -0.00088 -0.00589 0.00296
Cl3 -0.00133 0.00255 0.00154
Cl4 0.00058 0.00029 0.00095
Cl5 -0.00114 0.00149 -0.00033
Cl6 0.00071 -0.00050 -0.00042
Cl7 -0.00041 0.00051 0.00070
Cl8 -0.00015 -0.00030 -0.00022
Cl9 0.00092 -0.00157 -0.00020
Cl10 -0.00065 0.00026 0.00036
Cl11 -0.00051 0.00081 0.00029
Cl12 0.00195 -0.00035 -0.00026
Cl13 0.00028 0.00417 -0.00055
Cl14 0.00282 -0.00228 -0.00478
Cl15 0.02260 0.00186 -0.00315
Cl16 -0.10716 0.01548 0.00958
Cl17 -0.00089 -0.00031 0.00027
Cl18 0.00140 -0.00127 -0.00077
Cl19 -0.00043 0.00014 0.00069
Cl20 0.00026 -0.00075 -0.00100
Cl21 0.00066 -0.00046 0.00023
Cl22 -0.00062 0.00088 0.00095
Cl23 0.01670 0.00495 0.01470
Cl24 0.00785 -0.00380 -0.01090
Cl25 -0.00226 0.00069 0.00352
Cl26 0.00024 -0.00053 -0.00009
Cl27 0.00073 -0.00072 -0.00035
Cl28 0.00090 0.00145 0.00138
Cl29 0.00016 0.00083 0.00023
Cl30 0.00107 -0.00067 -0.00018
Cl31 -0.00132 -0.00013 0.00279
Cl32 0.00028 0.00027 -0.00117
Cl33 0.00137 -0.00093 -0.00039
Cl34 -0.00127 0.00047 0.00048
Cl35 0.00306 0.00465 -0.00035
Cl36 0.00857 -0.00405 -0.00134
Cl37 -0.00001 0.00074 0.00001
Cl38 0.00072 -0.00090 -0.00032
Cl39 0.00021 -0.00158 0.00048
Cl40 -0.00053 0.00059 0.00032
Cl41 -0.00082 0.00086 0.00042
Cl42 -0.00027 -0.00013 -0.00063
Bi1 -0.00064 0.00052 0.00069
Bi2 -0.00518 -0.00347 0.00073
Bi3 -0.00597 -0.00534 0.00245
Bi4 0.04951 -0.00797 0.00187

Cl16 moved by -0.01500 -0.00004 -0.00003
Al1 -0.01389 0.00573 0.01838
Al2 -0.00119 0.00054 0.00022
Al3 -0.00066 0.00053 0.00244
Al4 -0.00012 -0.00054 0.00050
Al5 -0.00059 0.00028 -0.00002
Al6 -0.00092 -0.00040 0.00239
Al7 -0.00017 0.00064 -0.00041
Al8 0.00037 -0.00027 0.00052
Al9 -0.00158 0.00074 0.00293
Al10 0.00031 0.00025 -0.00153
Cl1 -0.00021 -0.00109 0.00118
Cl2 0.00308 0.00181 -0.00347
Cl3 0.00102 -0.00521 -0.00186
Cl4 -0.00215 0.00053 0.00138
Cl5 -0.00208 0.00121 0.00000
Cl6 0.00180 -0.00045 -0.00029
Cl7 -0.00015 0.00054 0.00039
Cl8 0.00113 -0.00053 -0.00087
Cl9 0.00031 -0.00180 -0.00033
Cl10 -0.00079 0.00026 -0.00045
Cl11 -0.00051 0.00086 0.00046
Cl12 0.00066 -0.00081 -0.00079
Cl13 -0.00163 0.00008 0.00139
Cl14 -0.00096 -0.00040 0.00046
Cl15 -0.01885 -0.00919 0.00245
Cl16 0.10642 -0.01464 -0.00628
Cl17 0.00035 -0.00013 -0.00034
Cl18 0.00074 -0.00141 -0.00213
Cl19 -0.00086 0.00026 0.00072
Cl20 0.00040 -0.00083 0.00029
Cl21 0.00166 -0.00057 -0.00031
Cl22 -0.00073 0.00079 0.00029
Cl23 -0.01747 -0.00461 -0.01354
Cl24 -0.00407 0.00209 0.00788
Cl25 0.00199 0.00041 -0.00221
Cl26 0.00048 -0.00053 -0.00038
Cl27 0.00056 -0.00044 -0.00049
Cl28 -0.00096 0.00110 0.00092
Cl29 -0.00036 0.00057 0.00011
Cl30 0.00122 -0.00079 -0.00088
Cl31 0.00087 0.00091 -0.00260
Cl32 0.00080 -0.00188 0.00023
Cl33 0.00070 -0.00093 -0.00017
Cl34 -0.00062 0.00044 0.00053
Cl35 -0.00452 -0.00443 0.00064
Cl36 -0.00274 0.00313 -0.00142
Cl37 -0.00023 0.00101 -0.00024
Cl38 0.00051 -0.00068 -0.00086
Cl39 0.00096 -0.00101 -0.00053
Cl40 0.00002 0.00050 0.00076
Cl41 -0.00016 0.00138 -0.00038
Cl42 -0.00007 -0.00022 -0.00057
Bi1 -0.00011 0.00093 0.00102
Bi2 0.00553 0.00609 -0.00233
Bi3 0.00369 0.00983 -0.00260
Bi4 -0.05623 0.01039 -0.00020

Cl16 moved by 0.00367 0.01454 -0.00002
Al1 0.00133 0.01159 0.00652
Al2 -0.00024 0.00066 -0.00014
Al3 -0.00111 0.00055 0.00130
Al4 0.00005 -0.00080 -0.00015
Al5 0.00003 -0.00150 0.00145
Al6 -0.00048 0.00060 0.00190
Al7 -0.00128 0.00061 -0.00061
Al8 -0.00086 -0.00021 0.00089
Al9 -0.00107 0.00136 -0.00024
Al10 0.00061 -0.00040 -0.00043
Cl1 -0.00043 0.00099 -0.00049
Cl2 0.00021 -0.00398 0.00097
Cl3 0.00275 0.01430 0.01102
Cl4 0.00017 0.00053 0.00148
Cl5 -0.00137 0.00171 -0.00027
Cl6 0.00108 -0.00051 -0.00046
Cl7 -0.00027 0.00060 0.00065
Cl8 0.00033 -0.00129 -0.00017
Cl9 0.00058 -0.00181 -0.00019
Cl10 -0.00067 0.00026 0.00011
Cl11 -0.00061 0.00099 0.00034
Cl12 0.00185 -0.00051 -0.00033
Cl13 0.00058 0.00426 -0.00086
Cl14 0.00051 -0.00131 -0.00153
Cl15 0.00438 -0.00265 -0.00075
Cl16 -0.01394 -0.03268 -0.01599
Cl17 -0.00036 -0.00033 0.00010
Cl18 0.00116 -0.00139 -0.00134
Cl19 -0.00060 0.00012 0.00095
Cl20 0.00025 -0.00075 -0.00073
Cl21 0.00140 -0.00048 -0.00013
Cl22 -0.00092 0.00074 0.00052
Cl23 0.00505 -0.00061 0.00521
Cl24 0.00073 -0.00315 -0.00246
Cl25 0.00001 0.00046 0.00068
Cl26 0.00037 -0.00046 -0.00024
Cl27 0.00070 0.00009 -0.00026
Cl28 0.00017 0.00130 0.00119
Cl29 -0.00010 0.00061 0.00024
Cl30 0.00117 -0.00079 -0.00040
Cl31 -0.00034 0.00195 -0.00813
Cl32 0.00056 -0.00040 -0.00102
Cl33 0.00111 -0.00070 -0.00032
Cl34 -0.00101 0.00062 0.00079
Cl35 0.00528 0.00078 0.00028
Cl36 0.00056 0.00293 -0.00125
Cl37 -0.00009 0.00087 -0.00002
Cl38 0.00064 -0.00079 -0.00035
Cl39 0.00051 -0.00138 0.00016
Cl40 -0.00031 0.00066 0.00042
Cl41 -0.00028 0.00154 -0.00042
Cl42 -0.00021 -0.00008 -0.00051
Bi1 -0.00040 0.00092 0.00051
Bi2 -0.00463 0.00011 0.00032
Bi3 -0.00296 0.00142 0.00111
Bi4 0.00039 0.00481 0.00109

Cl16 moved by -0.00367 -0.01454 0.00002
Al1 -0.00286 -0.00954 -0.00826
Al2 -0.00066 0.00058 -0.00006
Al3 -0.00102 0.00026 0.00213
Al4 0.00070 -0.00021 0.00049
Al5 -0.00012 0.00046 0.00007
Al6 -0.00039 -0.00219 -0.00127
Al7 -0.00068 0.00103 0.00015
Al8 -0.00035 0.00037 0.00137
Al9 -0.00101 0.00101 0.00087
Al10 0.00025 0.00055 -0.00082
Cl1 -0.00038 -0.00007 0.00040
Cl2 0.00193 -0.00017 -0.00143
Cl3 -0.00297 -0.01640 -0.01092
Cl4 -0.00172 0.00028 0.00085
Cl5 -0.00186 0.00100 -0.00006
Cl6 0.00143 -0.00044 -0.00026
Cl7 -0.00028 0.00046 0.00045
Cl8 0.00066 0.00046 -0.00091
Cl9 0.00065 -0.00156 -0.00035
Cl10 -0.00077 0.00026 -0.00019
Cl11 -0.00042 0.00068 0.00041
Cl12 0.00077 -0.00066 -0.00072
Cl13 -0.00190 0.00000 0.00166
Cl14 0.00132 -0.00134 -0.00270
Cl15 -0.00008 -0.00455 -0.00002
Cl16 0.00895 0.03401 0.01871
Cl17 -0.00017 -0.00011 -0.00017
Cl18 0.00097 -0.00129 -0.00155
Cl19 -0.00069 0.00027 0.00046
Cl20 0.00041 -0.00083 0.00002
Cl21 0.00091 -0.00056 0.00006
Cl22 -0.00042 0.00093 0.00074
Cl23 -0.00606 0.00085 -0.00443
Cl24 0.00323 0.00136 -0.00084
Cl25 -0.00034 0.00066 0.00067
Cl26 0.00036 -0.00061 -0.00023
Cl27 0.00059 -0.00128 -0.00060
Cl28 -0.00023 0.00126 0.00112
Cl29 -0.00009 0.00080 0.00011
Cl30 0.00112 -0.00068 -0.00065
Cl31 -0.00011 -0.00122 0.00859
Cl32 0.00053 -0.00122 0.00007
Cl33 0.00096 -0.00116 -0.00025
Cl34 -0.00089 0.00030 0.00023
Cl35 -0.00686 -0.00054 0.00001
Cl36 0.00531 -0.00381 -0.00151
Cl37 -0.00014 0.00088 -0.00021
Cl38 0.00059 -0.00079 -0.00083
Cl39 0.00066 -0.00121 -0.00021
Cl40 -0.00020 0.00043 0.00067
Cl41 -0.00070 0.00068 0.00048
Cl42 -0.00014 -0.00027 -0.00069
Bi1 -0.00036 0.00052 0.00118
Bi2 0.00487 0.00258 -0.00186
Bi3 0.00073 0.00290 -0.00122
Bi4 -0.00303 -0.00308 0.00124

Cl16 moved by 0.00012 0.00059 0.01499
Al1 -0.00485 0.00978 0.04998
Al2 -0.00020 0.00162 -0.00130
Al3 -0.00129 0.00043 -0.00034
Al4 0.00119 0.00028 -0.00118
Al5 -0.00029 -0.00099 0.00200
Al6 -0.00075 -0.00181 -0.00517
Al7 -0.00110 0.00032 -0.00069
Al8 -0.00009 -0.00079 0.00090
Al9 -0.00148 0.00235 -0.00238
Al10 0.00071 -0.00041 0.00021
Cl1 -0.00061 0.00158 -0.00129
Cl2 0.00098 -0.00325 0.00124
Cl3 0.00282 0.01233 0.00519
Cl4 -0.00001 0.00055 0.00110
Cl5 -0.00164 0.00139 -0.00025
Cl6 0.00112 -0.00051 -0.00034
Cl7 -0.00041 0.00024 0.00125
Cl8 0.00028 -0.00026 0.00101
Cl9 0.00054 -0.00191 0.00004
Cl10 -0.00050 0.00032 0.00080
Cl11 -0.00060 0.00108 0.00021
Cl12 0.00172 -0.00060 -0.00078
Cl13 -0.00140 0.00073 -0.00061
Cl14 -0.00219 0.00029 0.00301
Cl15 0.01224 -0.00108 -0.00160
Cl16 0.00554 -0.02145 -0.09821
Cl17 -0.00048 -0.00077 0.00026
Cl18 0.00145 -0.00139 -0.00062
Cl19 -0.00065 0.00043 0.00162
Cl20 0.00023 -0.00095 -0.00138
Cl21 0.00053 -0.00077 0.00052
Cl22 0.00032 0.00136 0.00239
Cl23 0.01522 0.00401 0.00930
Cl24 -0.01487 0.00258 0.00295
Cl25 0.00125 -0.00049 0.00048
Cl26 0.00024 -0.00071 0.00042
Cl27 0.00055 0.00058 -0.00047
Cl28 0.00004 0.00129 0.00090
Cl29 -0.00001 0.00065 0.00046
Cl30 0.00149 -0.00057 0.00046
Cl31 -0.00034 -0.00565 0.01495
Cl32 0.00039 0.00028 -0.00204
Cl33 0.00121 -0.00077 -0.00033
Cl34 -0.00137 0.00050 0.00071
Cl35 0.00064 0.00172 -0.00059
Cl36 0.00340 -0.00042 -0.00188
Cl37 -0.00018 0.00087 0.00056
Cl38 0.00061 -0.00078 0.00006
Cl39 0.00048 -0.00167 0.00040
Cl40 -0.00021 0.00071 0.00096
Cl41 -0.00094 0.00029 0.00127
Cl42 -0.00029 -0.00007 -0.00033
Bi1 -0.00087 0.00071 -0.00305
Bi2 -0.00382 -0.00142 0.00436
Bi3 -0.00252 -0.00120 0.00311
Bi4 -0.01128 0.00142 0.01173

Cl16 moved by -0.00012 -0.00059 -0.01499
Al1 0.00311 -0.00632 -0.04611
Al2 -0.00070 -0.00039 0.00109
Al3 -0.00084 0.00037 0.00376
Al4 -0.00042 -0.00128 0.00152
Al5 0.00020 -0.00004 -0.00048
Al6 -0.00012 0.00020 0.00576
Al7 -0.00087 0.00131 0.00024
Al8 -0.00113 0.00095 0.00135
Al9 -0.00059 -0.00001 0.00300
Al10 0.00014 0.00056 -0.00145
Cl1 -0.00020 -0.00066 0.00119
Cl2 0.00115 -0.00093 -0.00167
Cl3 -0.00303 -0.01463 -0.00541
Cl4 -0.00154 0.00026 0.00122
Cl5 -0.00158 0.00131 -0.00007
Cl6 0.00139 -0.00043 -0.00038
Cl7 -0.00015 0.00081 -0.00015
Cl8 0.00070 -0.00056 -0.00208
Cl9 0.00069 -0.00146 -0.00057
Cl10 -0.00094 0.00020 -0.00089
Cl11 -0.00043 0.00059 0.00054
Cl12 0.00089 -0.00057 -0.00028
Cl13 0.00003 0.00346 0.00146
Cl14 0.00414 -0.00299 -0.00735
Cl15 -0.00791 -0.00612 0.00081
Cl16 -0.01025 0.02155 0.09519
Cl17 -0.00005 0.00034 -0.00033
Cl18 0.00068 -0.00128 -0.00227
Cl19 -0.00064 -0.00004 -0.00021
Cl20 0.00043 -0.00062 0.00065
Cl21 0.00176 -0.00027 -0.00059
Cl22 -0.00166 0.00031 -0.00113
Cl23 -0.01591 -0.00369 -0.00837
Cl24 0.01849 -0.00429 -0.00605
Cl25 -0.00165 0.00162 0.00083
Cl26 0.00048 -0.00036 -0.00088
Cl27 0.00074 -0.00176 -0.00037
Cl28 -0.00010 0.00126 0.00142
Cl29 -0.00018 0.00075 -0.00012
Cl30 0.00080 -0.00090 -0.00151
Cl31 -0.00012 0.00617 -0.01426
Cl32 0.00070 -0.00189 0.00109
Cl33 0.00086 -0.00108 -0.00024
Cl34 -0.00053 0.00041 0.00030
Cl35 -0.00201 -0.00138 0.00088
Cl36 0.00236 -0.00035 -0.00088
Cl37 -0.00005 0.00088 -0.00078
Cl38 0.00062 -0.00080 -0.00123
Cl39 0.00069 -0.00092 -0.00044
Cl40 -0.00030 0.00038 0.00014
Cl41 -0.00005 0.00192 -0.00120
Cl42 -0.00005 -0.00028 -0.00087
Bi1 0.00011 0.00074 0.00471
Bi2 0.00407 0.00410 -0.00588
Bi3 0.00025 0.00552 -0.00319
Bi4 0.00849 0.00033 -0.00944

Cl17 moved by 0.01500 0.00004 0.00003
Al1 -0.00007 0.00116 -0.00058
Al2 0.01502 -0.01299 0.00236
Al3 -0.00716 0.00033 0.00135
Al4 0.00125 -0.00300 0.00058
Al5 -0.00138 -0.00250 -0.00382
Al6 -0.00015 -0.00130 0.00087
Al7 -0.00159 0.00136 -0.00064
Al8 -0.00172 0.00024 0.00084
Al9 0.04663 -0.00340 0.00020
Al10 0.00082 0.00010 -0.00053
Cl1 -0.00041 0.00056 -0.00024
Cl2 0.00867 -0.00265 -0.01055
Cl3 -0.00042 -0.00145 -0.00008
Cl4 -0.00031 0.00030 0.00105
Cl5 -0.00058 0.00172 0.00032
Cl6 -0.00045 0.00234 0.00179
Cl7 -0.00174 0.00449 -0.00255
Cl8 0.00040 -0.00037 -0.00066
Cl9 0.00397 -0.00227 -0.00097
Cl10 0.01221 0.00321 0.00856
Cl11 -0.00060 0.00062 0.00041
Cl12 0.00191 -0.00037 0.00026
Cl13 0.00261 0.00285 0.00550
Cl14 0.00116 -0.00184 -0.00204
Cl15 0.00269 -0.00346 -0.00056
Cl16 -0.00285 0.00074 0.00125
Cl17 -0.11716 0.01027 -0.00314
Cl18 0.00307 -0.00107 -0.00107
Cl19 0.00045 0.00003 0.00146
Cl20 0.00029 -0.00074 -0.00052
Cl21 0.00089 -0.00025 -0.00017
Cl22 -0.00061 0.00082 0.00046
Cl23 -0.00061 -0.00020 0.00039
Cl24 0.00134 -0.00095 -0.00256
Cl25 0.00698 0.01072 -0.00458
Cl26 -0.00058 -0.00003 -0.00013
Cl27 0.00109 0.00011 -0.00004
Cl28 0.00040 0.00118 0.00104
Cl29 0.00110 0.00116 0.00007
Cl30 0.00132 -0.00097 -0.00083
Cl31 -0.00032 0.00049 0.00002
Cl32 0.00064 -0.00074 -0.00009
Cl33 0.00117 -0.00098 -0.00026
Cl34 -0.00144 0.00074 -0.00012
Cl35 -0.00027 0.00147 -0.00025
Cl36 0.00331 -0.00032 -0.00110
Cl37 0.00023 0.00050 -0.00012
Cl38 0.00103 -0.00110 -0.00022
Cl39 0.01424 -0.02292 0.00471
Cl40 0.01195 0.01257 0.00187
Cl41 -0.00050 0.00154 -0.00011
Cl42 -0.00080 0.00013 -0.00050
Bi1 -0.00211 0.00288 0.00121
Bi2 -0.00047 0.00171 -0.00335
Bi3 -0.00193 0.00180 0.00037
Bi4 -0.00064 -0.00225 0.00549

Cl17 moved by -0.01500 -0.00004 -0.00003
Al1 -0.00150 0.00104 -0.00111
Al2 -0.01585 0.01420 -0.00256
Al3 0.00502 0.00047 0.00205
Al4 -0.00050 0.00205 -0.00026
Al5 0.00134 0.00144 0.00534
Al6 -0.00071 -0.00028 -0.00024
Al7 -0.00038 0.00026 0.00018
Al8 0.00051 -0.00008 0.00143
Al9 -0.05434 0.00570 0.00068
Al10 0.00002 0.00005 -0.00072
Cl1 -0.00039 0.00035 0.00015
Cl2 -0.00663 -0.00145 0.01028
Cl3 0.00019 -0.00103 -0.00016
Cl4 -0.00125 0.00051 0.00128
Cl5 -0.00265 0.00098 -0.00064
Cl6 0.00290 -0.00341 -0.00259
Cl7 0.00116 -0.00355 0.00377
Cl8 0.00059 -0.00046 -0.00041
Cl9 -0.00265 -0.00112 0.00039
Cl10 -0.01387 -0.00276 -0.00887
Cl11 -0.00042 0.00105 0.00034
Cl12 0.00071 -0.00079 -0.00129
Cl13 -0.00391 0.00138 -0.00452
Cl14 0.00067 -0.00083 -0.00218
Cl15 0.00149 -0.00379 -0.00019
Cl16 -0.00161 0.00062 0.00168
Cl17 0.12245 -0.01095 0.00284
Cl18 -0.00092 -0.00160 -0.00182
Cl19 -0.00174 0.00037 -0.00007
Cl20 0.00037 -0.00084 -0.00020
Cl21 0.00141 -0.00079 0.00010
Cl22 -0.00073 0.00084 0.00080
Cl23 -0.00038 0.00049 0.00038
Cl24 0.00254 -0.00082 -0.00069
Cl25 -0.00738 -0.00978 0.00598
Cl26 0.00130 -0.00105 -0.00033
Cl27 0.00019 -0.00127 -0.00080
Cl28 -0.00045 0.00137 0.00127
Cl29 -0.00129 0.00024 0.00028
Cl30 0.00097 -0.00049 -0.00023
Cl31 -0.00013 0.00023 0.00037
Cl32 0.00044 -0.00087 -0.00088
Cl33 0.00090 -0.00087 -0.00031
Cl34 -0.00045 0.00016 0.00115
Cl35 -0.00111 -0.00116 0.00054
Cl36 0.00247 -0.00048 -0.00166
Cl37 -0.00046 0.00125 -0.00010
Cl38 0.00020 -0.00047 -0.00095
Cl39 -0.01324 0.02076 -0.00486
Cl40 -0.01225 -0.01119 -0.00079
Cl41 -0.00049 0.00067 0.00018
Cl42 0.00046 -0.00048 -0.00069
Bi1 0.00134 -0.00140 0.00046
Bi2 0.00073 0.00094 0.00179
Bi3 -0.00033 0.00258 -0.00047
Bi4 -0.00237 0.00404 -0.00310

Cl17 moved by 0.00367 0.01454 -0.00002
Al1 -0.00003 0.00129 -0.00029
Al2 0.00061 0.04947 -0.00893
Al3 -0.00469 0.00128 0.00189
Al4 0.00029 -0.00468 0.00163
Al5 -0.00402 -0.00022 -0.00297
Al6 -0.00066 -0.00213 -0.00074
Al7 -0.00113 0.00171 -0.00027
Al8 -0.00116 -0.00135 0.00072
Al9 -0.00326 0.01542 -0.00093
Al10 0.00122 0.00028 0.00018
Cl1 -0.00051 0.00075 -0.00024
Cl2 0.00247 -0.00405 -0.00208
Cl3 -0.00033 -0.00164 -0.00009
Cl4 -0.00060 0.00025 0.00108
Cl5 -0.00109 0.00153 0.00026
Cl6 0.00406 0.01217 0.00929
Cl7 0.00044 0.00891 -0.00987
Cl8 0.00039 -0.00035 -0.00048
Cl9 0.00086 -0.00169 -0.00035
Cl10 0.00866 0.00049 0.00515
Cl11 -0.00077 0.00046 0.00038
Cl12 0.00154 -0.00069 -0.00045
Cl13 0.00065 0.00099 0.00225
Cl14 0.00078 -0.00007 -0.00221
Cl15 0.00294 -0.00317 -0.00074
Cl16 -0.00246 0.00061 0.00088
Cl17 -0.01888 -0.11521 0.01441
Cl18 0.00191 -0.00217 -0.00149
Cl19 -0.00001 -0.00022 0.00161
Cl20 0.00024 -0.00051 -0.00053
Cl21 0.00145 0.00023 -0.00026
Cl22 -0.00074 0.00109 0.00090
Cl23 -0.00074 -0.00021 0.00041
Cl24 0.00140 -0.00091 -0.00307
Cl25 0.01442 0.01463 -0.00858
Cl26 0.00027 0.00109 -0.00111
Cl27 0.00147 0.00038 -0.00023
Cl28 -0.00010 0.00155 0.00140
Cl29 0.00035 0.00105 0.00010
Cl30 0.00091 0.00150 0.00154
Cl31 -0.00026 0.00070 -0.00008
Cl32 0.00107 -0.00135 0.00038
Cl33 0.00096 -0.00101 -0.00033
Cl34 -0.00139 0.00098 -0.00065
Cl35 -0.00033 0.00132 -0.00033
Cl36 0.00309 -0.00017 -0.00120
Cl37 -0.00005 0.00205 -0.00026
Cl38 0.00094 -0.00171 -0.00047
Cl39 -0.01776 0.00750 -0.00272
Cl40 0.01144 0.00894 0.00130
Cl41 0.00008 0.00235 -0.00010
Cl42 -0.00066 -0.00005 -0.00108
Bi1 0.00071 -0.00109 0.00055
Bi2 -0.00005 0.00258 -0.00138
Bi3 -0.00167 0.00086 0.00002
Bi4 -0.00229 0.00026 0.00820

Cl17 moved by -0.00367 -0.01454 0.00002
Al1 -0.00154 0.00091 -0.00139
Al2 -0.00130 -0.04315 0.00751
Al3 0.00253 -0.00047 0.00152
Al4 0.00048 0.00367 -0.00129
Al5 0.00391 -0.00081 0.00448
Al6 -0.00021 0.00053 0.00138
Al7 -0.00084 -0.00008 -0.00020
Al8 -0.00006 0.00150 0.00155
Al9 0.00089 -0.01303 0.00158
Al10 -0.00036 -0.00013 -0.00143
Cl1 -0.00029 0.00017 0.00015
Cl2 -0.00020 -0.00009 0.00150
Cl3 0.00011 -0.00084 -0.00016
Cl4 -0.00095 0.00057 0.00125
Cl5 -0.00213 0.00117 -0.00058
Cl6 -0.00153 -0.01280 -0.00974
Cl7 -0.00100 -0.00781 0.01080
Cl8 0.00059 -0.00047 -0.00059
Cl9 0.00036 -0.00168 -0.00017
Cl10 -0.01008 0.00008 -0.00524
Cl11 -0.00026 0.00121 0.00037
Cl12 0.00108 -0.00047 -0.00060
Cl13 -0.00202 0.00319 -0.00139
Cl14 0.00106 -0.00259 -0.00201
Cl15 0.00124 -0.00406 -0.00001
Cl16 -0.00200 0.00075 0.00205
Cl17 0.01864 0.10960 -0.01332
Cl18 0.00024 -0.00050 -0.00140
Cl19 -0.00128 0.00061 -0.00019
Cl20 0.00042 -0.00107 -0.00020
Cl21 0.00085 -0.00127 0.00018
Cl22 -0.00059 0.00058 0.00037
Cl23 -0.00025 0.00050 0.00036
Cl24 0.00247 -0.00085 -0.00018
Cl25 -0.01515 -0.01385 0.01011
Cl26 0.00045 -0.00216 0.00065
Cl27 -0.00017 -0.00153 -0.00061
Cl28 0.00004 0.00100 0.00091
Cl29 -0.00053 0.00036 0.00024
Cl30 0.00139 -0.00305 -0.00266
Cl31 -0.00019 0.00002 0.00046
Cl32 0.00002 -0.00027 -0.00133
Cl33 0.00111 -0.00084 -0.00024
Cl34 -0.00052 -0.00006 0.00165
Cl35 -0.00105 -0.00099 0.00063
Cl36 0.00269 -0.00063 -0.00156
Cl37 -0.00017 -0.00030 0.00004
Cl38 0.00029 0.00012 -0.00070
Cl39 0.01873 -0.01013 0.00265
Cl40 -0.01167 -0.00766 -0.00022
Cl41 -0.00106 -0.00014 0.00016
Cl42 0.00031 -0.00030 -0.00012
Bi1 -0.00148 0.00254 0.00112
Bi2 0.00030 0.00009 -0.00016
Bi3 -0.00059 0.00352 -0.00012
Bi4 -0.00073 0.00144 -0.00583

Cl17 moved by 0.00012 0.00059 0.01499
Al1 -0.00100 0.00125 -0.00168
Al2 -0.00013 -0.00620 0.01076
Al3 -0.00358 0.00065 0.00270
Al4 -0.00005 0.00349 0.00009
Al5 -0.00178 -0.00006 0.00153
Al6 -0.00021 -0.00024 0.00011
Al7 -0.00126 0.00105 -0.00115
Al8 -0.00080 -0.00003 0.00162
Al9 0.00134 0.00025 0.00943
Al10 -0.00027 0.00029 -0.00173
Cl1 -0.00033 0.00034 0.00051
Cl2 -0.00816 -0.00090 0.00779
Cl3 -0.00013 -0.00125 -0.00004
Cl4 -0.00080 0.00051 0.00171
Cl5 -0.00173 0.00139 -0.00034
Cl6 0.00292 0.00806 0.00356
Cl7 -0.00115 -0.01195 0.01126
Cl8 0.00052 -0.00046 -0.00040
Cl9 -0.00014 -0.00159 0.00007
Cl10 0.01022 0.00204 0.00465
Cl11 -0.00033 0.00078 0.00050
Cl12 0.00140 -0.00046 -0.00005
Cl13 0.00234 0.00276 0.00313
Cl14 0.00101 -0.00134 -0.00236
Cl15 0.00170 -0.00391 -0.00023
Cl16 -0.00193 0.00074 0.00174
Cl17 -0.00389 0.01012 -0.04576
Cl18 0.00107 -0.00141 -0.00243
Cl19 -0.00017 0.00014 0.00158
Cl20 0.00043 -0.00093 0.00005
Cl21 0.00107 -0.00073 -0.00004
Cl22 -0.00076 0.00069 0.00050
Cl23 -0.00052 0.00001 0.00056
Cl24 0.00220 -0.00085 -0.00099
Cl25 -0.00371 -0.00339 0.00103
Cl26 0.00039 -0.00115 -0.00106
Cl27 0.00097 -0.00052 -0.00053
Cl28 -0.00014 0.00127 0.00110
Cl29 0.00039 0.00116 -0.00004
Cl30 0.00128 0.00010 -0.00032
Cl31 -0.00024 0.00022 0.00053
Cl32 0.00069 -0.00098 -0.00018
Cl33 0.00108 -0.00098 -0.00011
Cl34 -0.00043 0.00001 0.00184
Cl35 -0.00105 -0.00043 0.00036
Cl36 0.00280 -0.00040 -0.00141
Cl37 -0.00004 0.00082 -0.00044
Cl38 0.00080 -0.00104 -0.00045
Cl39 0.00479 -0.00484 -0.00313
Cl40 -0.00099 -0.00035 -0.00121
Cl41 -0.00101 0.00035 0.00021
Cl42 0.00032 -0.00037 -0.00040
Bi1 -0.00096 0.00082 0.00149
Bi2 0.00013 0.00142 -0.00197
Bi3 -0.00057 0.00255 -0.00066
Bi4 -0.00160 0.00349 -0.00125

Cl17 moved by -0.00012 -0.00059 -0.01499
Al1 -0.00058 0.00095 -0.00001
Al2 -0.00068 0.00730 -0.01079
Al3 0.00143 0.00015 0.00072
Al4 0.00082 -0.00452 0.00023
Al5 0.00170 -0.00098 0.00001
Al6 -0.00065 -0.00135 0.00051
Al7 -0.00071 0.00058 0.00068
Al8 -0.00041 0.00019 0.00066
Al9 -0.00309 0.00201 -0.00876
Al10 0.00113 -0.00013 0.00047
Cl1 -0.00048 0.00057 -0.00059
Cl2 0.01011 -0.00319 -0.00812
Cl3 -0.00010 -0.00123 -0.00021
Cl4 -0.00075 0.00030 0.00063
Cl5 -0.00149 0.00131 0.00001
Cl6 -0.00041 -0.00887 -0.00424
Cl7 0.00062 0.01331 -0.01043
Cl8 0.00046 -0.00036 -0.00066
Cl9 0.00140 -0.00178 -0.00062
Cl10 -0.01185 -0.00156 -0.00480
Cl11 -0.00069 0.00089 0.00025
Cl12 0.00122 -0.00071 -0.00099
Cl13 -0.00361 0.00145 -0.00222
Cl14 0.00082 -0.00133 -0.00187
Cl15 0.00248 -0.00333 -0.00052
Cl16 -0.00253 0.00062 0.00120
Cl17 0.00306 -0.01062 0.04560
Cl18 0.00108 -0.00126 -0.00046
Cl19 -0.00111 0.00025 -0.00017
Cl20 0.00023 -0.00065 -0.00077
Cl21 0.00123 -0.00031 -0.00003
Cl22 -0.00057 0.00098 0.00076
Cl23 -0.00046 0.00028 0.00020
Cl24 0.00168 -0.00092 -0.00225
Cl25 0.00340 0.00451 0.00028
Cl26 0.00033 0.00008 0.00060
Cl27 0.00033 -0.00064 -0.00031
Cl28 0.00009 0.00129 0.00121
Cl29 -0.00058 0.00024 0.00039
Cl30 0.00101 -0.00159 -0.00074
Cl31 -0.00021 0.00050 -0.00015
Cl32 0.00039 -0.00064 -0.00077
Cl33 0.00099 -0.00088 -0.00046
Cl34 -0.00147 0.00091 -0.00084
Cl35 -0.00033 0.00074 -0.00007
Cl36 0.00298 -0.00040 -0.00135
Cl37 -0.00019 0.00092 0.00022
Cl38 0.00043 -0.00054 -0.00072
Cl39 -0.00347 0.00210 0.00315
Cl40 0.00043 0.00142 0.00231
Cl41 0.00003 0.00188 -0.00015
Cl42 -0.00067 0.00002 -0.00079
Bi1 0.00019 0.00066 0.00020
Bi2 0.00013 0.00124 0.00042
Bi3 -0.00169 0.00184 0.00056
Bi4 -0.00141 -0.00171 0.00363

Cl18 moved by 0.01500 0.00004 0.00003
Al1 -0.00145 0.00117 -0.00118
Al2 -0.00611 0.00028 -0.00011
Al3 0.01428 -0.00355 -0.01282
Al4 0.00021 -0.00065 0.00074
Al5 -0.00130 0.00037 0.00161
Al6 -0.00139 -0.00037 0.00005
Al7 -0.00019 0.00015 -0.00244
Al8 -0.00048 -0.00001 0.00201
Al9 0.05457 0.00000 -0.00280
Al10 0.00092 -0.00008 -0.00087
Cl1 -0.00054 0.00058 0.00011
Cl2 0.00724 -0.00076 0.01006
Cl3 0.00021 -0.00111 -0.00012
Cl4 -0.00095 0.00048 0.00145
Cl5 -0.00156 0.00015 -0.00087
Cl6 0.00237 -0.00050 -0.00027
Cl7 0.00006 0.00061 0.00005
Cl8 0.00076 -0.00062 -0.00052
Cl9 0.01435 0.00472 0.01072
Cl10 0.01428 -0.00701 -0.02244
Cl11 -0.00113 0.00106 0.00061
Cl12 0.00140 -0.00047 -0.00015
Cl13 0.00016 0.00172 -0.00067
Cl14 0.00099 -0.00087 -0.00264
Cl15 0.00123 -0.00349 -0.00050
Cl16 -0.00189 0.00070 0.00185
Cl17 0.00172 0.00013 -0.00008
Cl18 -0.12133 0.00624 0.01089
Cl19 -0.00155 0.00039 0.00111
Cl20 0.00026 -0.00077 -0.00024
Cl21 0.00123 -0.00066 0.00005
Cl22 0.00003 0.00110 0.00118
Cl23 -0.00021 0.00020 0.00042
Cl24 0.00240 -0.00084 -0.00052
Cl25 0.00817 -0.00869 0.00668
Cl26 0.00136 0.00016 -0.00077
Cl27 0.00110 -0.00069 -0.00052
Cl28 -0.00046 0.00132 0.00104
Cl29 -0.00127 0.00448 0.00213
Cl30 0.00231 -0.00063 -0.00035
Cl31 -0.00009 0.00017 0.00043
Cl32 0.00070 -0.00097 -0.00047
Cl33 0.00057 -0.00123 0.00021
Cl34 -0.00094 0.00047 0.00051
Cl35 -0.00135 -0.00076 0.00051
Cl36 0.00255 -0.00054 -0.00174
Cl37 0.00001 0.00216 -0.00092
Cl38 -0.00082 -0.00156 0.00364
Cl39 0.01212 0.00637 -0.00133
Cl40 0.00238 0.00002 0.00042
Cl41 -0.00011 0.00115 -0.00003
Cl42 -0.00039 -0.00018 -0.00066
Bi1 -0.00402 -0.00538 0.00177
Bi2 -0.00003 0.00112 -0.00062
Bi3 0.00002 0.00206 -0.00011
Bi4 -0.00042 0.00287 -0.00343

Cl18 moved by -0.01500 -0.00004 -0.00003
Al1 -0.00012 0.00103 -0.00050
Al2 0.00521 0.00098 -0.00009
Al3 -0.01651 0.00436 0.01630
Al4 0.00055 -0.00036 -0.00039
Al5 0.00121 -0.00142 -0.00009
Al6 0.00052 -0.00122 0.00056
Al7 -0.00177 0.00147 0.00191
Al8 -0.00073 0.00015 0.00026
Al9 -0.05092 0.00234 0.00373
Al10 -0.00006 0.00024 -0.00039
Cl1 -0.00027 0.00033 -0.00019
Cl2 -0.00500 -0.00335 -0.01039
Cl3 -0.00044 -0.00138 -0.00012
Cl4 -0.00060 0.00033 0.00089
Cl5 -0.00165 0.00254 0.00052
Cl6 0.00014 -0.00045 -0.00045
Cl7 -0.00062 0.00045 0.00105
Cl8 0.00022 -0.00021 -0.00054
Cl9 -0.01336 -0.00818 -0.01154
Cl10 -0.01552 0.00739 0.02190
Cl11 0.00010 0.00061 0.00015
Cl12 0.00123 -0.00068 -0.00088
Cl13 -0.00156 0.00248 0.00157
Cl14 0.00084 -0.00179 -0.00160
Cl15 0.00295 -0.00375 -0.00026
Cl16 -0.00256 0.00067 0.00109
Cl17 -0.00227 -0.00057 0.00000
Cl18 0.11751 -0.00885 -0.01376
Cl19 0.00027 0.00001 0.00032
Cl20 0.00040 -0.00081 -0.00047
Cl21 0.00107 -0.00038 -0.00012
Cl22 -0.00137 0.00057 0.00009
Cl23 -0.00078 0.00009 0.00034
Cl24 0.00147 -0.00092 -0.00272
Cl25 -0.00833 0.00960 -0.00527
Cl26 -0.00064 -0.00121 0.00030
Cl27 0.00020 -0.00046 -0.00032
Cl28 0.00040 0.00124 0.00127
Cl29 0.00114 -0.00293 -0.00173
Cl30 -0.00001 -0.00084 -0.00069
Cl31 -0.00036 0.00055 -0.00005
Cl32 0.00039 -0.00064 -0.00048
Cl33 0.00149 -0.00064 -0.00076
Cl34 -0.00096 0.00044 0.00051
Cl35 -0.00003 0.00107 -0.00021
Cl36 0.00323 -0.00026 -0.00102
Cl37 -0.00024 -0.00041 0.00069
Cl38 0.00206 -0.00007 -0.00465
Cl39 -0.01076 -0.00877 0.00124
Cl40 -0.00297 0.00112 0.00067
Cl41 -0.00087 0.00107 0.00009
Cl42 0.00003 -0.00017 -0.00053
Bi1 0.00322 0.00685 -0.00009
Bi2 0.00028 0.00154 -0.00095
Bi3 -0.00228 0.00232 0.00000
Bi4 -0.00259 -0.00110 0.00580

Cl18 moved by 0.00367 0.01454 -0.00002
Al1 -0.00079 0.00131 -0.00131
Al2 -0.00507 0.00124 0.00009
Al3 0.00217 0.01151 0.01103
Al4 0.00031 -0.00113 0.00072
Al5 -0.00046 -0.00050 0.00116
Al6 -0.00074 -0.00112 -0.00022
Al7 -0.00117 0.00213 0.00073
Al8 -0.00056 -0.00076 0.00187
Al9 0.00654 0.00993 0.00094
Al10 0.00021 -0.00008 -0.00093
Cl1 -0.00040 0.00049 0.00008
Cl2 0.00602 -0.00284 0.00659
Cl3 -0.00010 -0.00138 -0.00004
Cl4 -0.00081 0.00036 0.00136
Cl5 -0.00265 0.00507 0.00248
Cl6 0.00202 -0.00044 -0.00007
Cl7 0.00010 0.00050 -0.00007
Cl8 0.00053 -0.00047 -0.00023
Cl9 0.00666 -0.00048 0.00426
Cl10 -0.00365 -0.00376 -0.00026
Cl11 -0.00037 0.00079 0.00040
Cl12 0.00108 -0.00069 -0.00068
Cl13 -0.00055 0.00203 0.00028
Cl14 0.00089 -0.00105 -0.00270
Cl15 0.00207 -0.00360 -0.00064
Cl16 -0.00208 0.00062 0.00151
Cl17 0.00048 -0.00104 -0.00008
Cl18 -0.02076 -0.04793 -0.02280
Cl19 -0.00083 -0.00063 0.00131
Cl20 0.00037 -0.00066 -0.00024
Cl21 0.00112 -0.00029 -0.00010
Cl22 -0.00026 0.00100 0.00096
Cl23 -0.00054 0.00001 0.00049
Cl24 0.00197 -0.00088 -0.00164
Cl25 -0.00624 0.00400 -0.00233
Cl26 0.00121 0.00063 -0.00097
Cl27 0.00073 -0.00034 -0.00057
Cl28 -0.00015 0.00134 0.00112
Cl29 0.00239 0.01444 0.00842
Cl30 0.00219 -0.00056 -0.00016
Cl31 -0.00020 0.00037 0.00043
Cl32 0.00060 -0.00089 -0.00032
Cl33 0.00118 -0.00055 -0.00061
Cl34 -0.00093 0.00055 0.00057
Cl35 -0.00078 -0.00036 0.00017
Cl36 0.00287 -0.00023 -0.00142
Cl37 -0.00001 0.00150 -0.00065
Cl38 0.00019 0.00002 -0.00861
Cl39 0.01447 0.00533 -0.00156
Cl40 -0.00022 0.00079 0.00028
Cl41 -0.00033 0.00139 -0.00003
Cl42 -0.00023 -0.00007 -0.00046
Bi1 -0.00478 -0.00182 0.00202
Bi2 0.00014 0.00160 -0.00095
Bi3 -0.00099 0.00208 -0.00017
Bi4 -0.00188 0.00351 0.00156

Cl18 moved by -0.00367 -0.01454 0.00002
Al1 -0.00078 0.00089 -0.00038
Al2 0.00414 0.00002 -0.00029
Al3 -0.00438 -0.01056 -0.00778
Al4 0.00044 0.00012 -0.00037
Al5 0.00037 -0.00056 0.00037
Al6 -0.00013 -0.00048 0.00084
Al7 -0.00080 -0.00049 -0.00122
Al8 -0.00065 0.00090 0.00041
Al9 -0.00861 -0.00765 -0.00020
Al10 0.00065 0.00024 -0.00032
Cl1 -0.00040 0.00042 -0.00016
Cl2 -0.00381 -0.00134 -0.00702
Cl3 -0.00013 -0.00110 -0.00020
Cl4 -0.00074 0.00045 0.00097
Cl5 -0.00062 -0.00225 -0.00270
Cl6 0.00049 -0.00051 -0.00064
Cl7 -0.00065 0.00055 0.00116
Cl8 0.00045 -0.00036 -0.00083
Cl9 -0.00546 -0.00287 -0.00485
Cl10 0.00203 0.00435 0.00035
Cl11 -0.00066 0.00088 0.00035
Cl12 0.00154 -0.00047 -0.00037
Cl13 -0.00082 0.00216 0.00058
Cl14 0.00094 -0.00161 -0.00153
Cl15 0.00211 -0.00364 -0.00011
Cl16 -0.00238 0.00074 0.00142
Cl17 -0.00102 0.00059 0.00001
Cl18 0.02279 0.04523 0.02008
Cl19 -0.00045 0.00103 0.00012
Cl20 0.00029 -0.00092 -0.00048
Cl21 0.00119 -0.00074 0.00002
Cl22 -0.00108 0.00067 0.00031
Cl23 -0.00045 0.00028 0.00028
Cl24 0.00190 -0.00089 -0.00162
Cl25 0.00600 -0.00288 0.00367
Cl26 -0.00048 -0.00168 0.00050
Cl27 0.00056 -0.00082 -0.00027
Cl28 0.00009 0.00121 0.00119
Cl29 -0.00259 -0.01341 -0.00834
Cl30 0.00010 -0.00090 -0.00089
Cl31 -0.00026 0.00035 -0.00005
Cl32 0.00048 -0.00073 -0.00063
Cl33 0.00088 -0.00130 0.00005
Cl34 -0.00097 0.00036 0.00044
Cl35 -0.00060 0.00067 0.00012
Cl36 0.00291 -0.00057 -0.00134
Cl37 -0.00022 0.00025 0.00042
Cl38 0.00103 -0.00162 0.00740
Cl39 -0.01296 -0.00775 0.00146
Cl40 -0.00029 0.00030 0.00082
Cl41 -0.00065 0.00083 0.00009
Cl42 -0.00012 -0.00028 -0.00075
Bi1 0.00405 0.00327 -0.00036
Bi2 0.00011 0.00106 -0.00061
Bi3 -0.00127 0.00229 0.00006
Bi4 -0.00113 -0.00172 0.00085

Cl18 moved by 0.00012 0.00059 0.01499
Al1 -0.00123 0.00124 -0.00298
Al2 -0.00110 0.00056 0.00147
Al3 -0.00417 0.01240 0.05228
Al4 0.00042 -0.00085 0.00053
Al5 0.00109 -0.00057 0.00092
Al6 -0.00037 -0.00119 -0.00046
Al7 -0.00092 -0.00023 -0.00580
Al8 -0.00100 -0.00173 0.00279
Al9 -0.01544 0.00298 0.01587
Al10 0.00124 0.00098 -0.00228
Cl1 -0.00045 0.00001 0.00103
Cl2 0.01355 -0.00072 0.01382
Cl3 0.00007 -0.00129 0.00020
Cl4 -0.00067 0.00062 0.00228
Cl5 -0.00280 0.00585 0.00148
Cl6 0.00146 -0.00053 -0.00075
Cl7 -0.00012 0.00033 -0.00009
Cl8 0.00057 -0.00019 0.00045
Cl9 0.01010 0.00200 0.00448
Cl10 -0.02265 0.00573 0.01267
Cl11 -0.00108 0.00045 0.00093
Cl12 0.00212 -0.00017 0.00100
Cl13 -0.00129 0.00225 0.00175
Cl14 0.00101 -0.00118 -0.00324
Cl15 0.00160 -0.00486 0.00097
Cl16 -0.00154 0.00062 0.00229
Cl17 0.00013 -0.00040 -0.00102
Cl18 0.01301 -0.02795 -0.11854
Cl19 -0.00053 0.00041 0.00242
Cl20 0.00029 -0.00100 0.00042
Cl21 0.00110 -0.00032 -0.00009
Cl22 -0.00046 0.00088 0.00061
Cl23 -0.00058 0.00003 0.00079
Cl24 0.00245 -0.00081 -0.00025
Cl25 0.00497 -0.00426 0.00145
Cl26 0.00049 -0.00014 -0.00095
Cl27 0.00051 -0.00024 -0.00063
Cl28 -0.00011 0.00146 0.00111
Cl29 0.00222 0.01037 0.00325
Cl30 0.00163 -0.00057 -0.00046
Cl31 -0.00020 0.00032 0.00089
Cl32 0.00049 -0.00098 0.00011
Cl33 0.00045 -0.00190 0.00109
Cl34 -0.00095 0.00052 0.00089
Cl35 -0.00120 -0.00125 0.00047
Cl36 0.00284 -0.00001 -0.00112
Cl37 0.00006 0.00199 -0.00138
Cl38 0.00140 -0.00691 0.01632
Cl39 0.00127 -0.00125 -0.00132
Cl40 -0.00034 0.00029 0.00000
Cl41 -0.00039 0.00120 0.00007
Cl42 -0.00043 -0.00016 -0.00043
Bi1 -0.00322 -0.00227 0.00384
Bi2 -0.00032 0.00117 -0.00358
Bi3 -0.00049 0.00352 -0.00150
Bi4 -0.00250 0.00576 -0.00403

Cl18 moved by -0.00012 -0.00059 -0.01499
Al1 -0.00035 0.00096 0.00129
Al2 0.00027 0.00068 -0.00166
Al3 0.00175 -0.01334 -0.05411
Al4 0.00034 -0.00015 -0.00020
Al5 -0.00116 -0.00048 0.00061
Al6 -0.00050 -0.00041 0.00107
Al7 -0.00105 0.00189 0.00535
Al8 -0.00021 0.00187 -0.00050
Al9 0.01330 -0.00065 -0.01512
Al10 -0.00040 -0.00083 0.00102
Cl1 -0.00035 0.00090 -0.00112
Cl2 -0.01108 -0.00334 -0.01407
Cl3 -0.00030 -0.00120 -0.00044
Cl4 -0.00088 0.00019 0.00005
Cl5 -0.00044 -0.00303 -0.00178
Cl6 0.00104 -0.00042 0.00002
Cl7 -0.00044 0.00073 0.00120
Cl8 0.00042 -0.00063 -0.00151
Cl9 -0.00901 -0.00539 -0.00509
Cl10 0.02164 -0.00530 -0.01290
Cl11 0.00006 0.00122 -0.00017
Cl12 0.00049 -0.00099 -0.00205
Cl13 -0.00010 0.00195 -0.00089
Cl14 0.00082 -0.00147 -0.00099
Cl15 0.00258 -0.00242 -0.00168
Cl16 -0.00292 0.00074 0.00064
Cl17 -0.00068 -0.00004 0.00095
Cl18 -0.01087 0.02686 0.12114
Cl19 -0.00075 -0.00002 -0.00099
Cl20 0.00037 -0.00058 -0.00113
Cl21 0.00120 -0.00072 0.00002
Cl22 -0.00088 0.00079 0.00066
Cl23 -0.00041 0.00025 -0.00002
Cl24 0.00142 -0.00096 -0.00301
Cl25 -0.00532 0.00542 -0.00020
Cl26 0.00022 -0.00094 0.00050
Cl27 0.00078 -0.00091 -0.00022
Cl28 0.00005 0.00110 0.00119
Cl29 -0.00241 -0.00906 -0.00290
Cl30 0.00066 -0.00090 -0.00059
Cl31 -0.00025 0.00040 -0.00050
Cl32 0.00059 -0.00064 -0.00107
Cl33 0.00162 0.00006 -0.00167
Cl34 -0.00095 0.00039 0.00013
Cl35 -0.00017 0.00156 -0.00018
Cl36 0.00294 -0.00079 -0.00164
Cl37 -0.00030 -0.00024 0.00115
Cl38 -0.00020 0.00556 -0.01791
Cl39 -0.00024 -0.00141 0.00129
Cl40 -0.00018 0.00080 0.00109
Cl41 -0.00060 0.00102 -0.00001
Cl42 0.00009 -0.00019 -0.00077
Bi1 0.00246 0.00372 -0.00216
Bi2 0.00057 0.00149 0.00204
Bi3 -0.00178 0.00087 0.00140
Bi4 -0.00053 -0.00396 0.00645

Cl19 moved by 0.01500 0.00004 0.00003
Al1 -0.00118 0.00106 -0.00091
Al2 -0.00102 0.00033 -0.00014
Al3 0.00746 0.00005 -0.00042
Al4 -0.00009 -0.00065 -0.00017
Al5 -0.00011 -0.00037 0.00066
Al6 -0.00064 -0.00066 0.00021
Al7 0.00777 -0.00014 0.00012
Al8 -0.00050 -0.00003 0.00147
Al9 -0.00038 0.00010 -0.00266
Al10 0.00115 -0.00307 0.00004
Cl1 -0.00050 0.00086 -0.00058
Cl2 0.00106 -0.00204 -0.00018
Cl3 0.00004 -0.00111 -0.00006
Cl4 -0.00229 0.00069 0.00055
Cl5 -0.00167 0.00136 -0.00021
Cl6 0.00143 -0.00045 -0.00028
Cl7 -0.00028 0.00052 0.00059
Cl8 0.00029 -0.00042 -0.00053
Cl9 0.00892 -0.00172 -0.01003
Cl10 0.00518 0.00312 0.01213
Cl11 0.00518 0.01201 -0.00242
Cl12 0.00904 -0.00877 0.00451
Cl13 -0.00057 0.00202 0.00096
Cl14 0.00092 -0.00121 -0.00231
Cl15 0.00203 -0.00349 -0.00040
Cl16 -0.00201 0.00067 0.00146
Cl17 0.00083 0.00016 0.00041
Cl18 0.00016 -0.00131 -0.00133
Cl19 -0.04327 0.00350 0.00442
Cl20 0.00030 -0.00065 -0.00038
Cl21 0.00163 -0.00108 0.00017
Cl22 -0.00054 0.00089 0.00090
Cl23 0.00014 0.00044 0.00071
Cl24 0.00401 -0.00162 -0.00386
Cl25 -0.00017 0.00028 0.00125
Cl26 0.00046 -0.00049 -0.00021
Cl27 0.00067 -0.00061 -0.00043
Cl28 -0.00016 0.00128 0.00104
Cl29 -0.00142 0.00107 -0.00029
Cl30 0.00132 -0.00071 -0.00048
Cl31 -0.00020 0.00036 0.00023
Cl32 0.00057 -0.00084 -0.00021
Cl33 0.00018 -0.00074 -0.00034
Cl34 0.00006 0.00109 0.00062
Cl35 -0.00073 0.00012 0.00017
Cl36 0.00278 -0.00040 -0.00148
Cl37 -0.00008 0.00147 -0.00046
Cl38 -0.00319 -0.00245 -0.00149
Cl39 0.00073 -0.00086 0.00008
Cl40 -0.00007 0.00052 0.00052
Cl41 -0.00030 0.00109 0.00008
Cl42 -0.00006 0.00016 -0.00024
Bi1 -0.00070 -0.00222 0.00135
Bi2 0.00015 0.00024 -0.00329
Bi3 -0.00086 0.00181 0.00022
Bi4 -0.00147 0.00084 0.00093

Cl19 moved by -0.01500 -0.00004 -0.00003
Al1 -0.00040 0.00114 -0.00078
Al2 0.00011 0.00091 -0.00006
Al3 -0.00954 0.00057 0.00353
Al4 0.00085 -0.00035 0.00050
Al5 0.00001 -0.00067 0.00087
Al6 -0.00024 -0.00093 0.00040
Al7 -0.00971 0.00140 -0.00059
Al8 -0.00071 0.00018 0.00081
Al9 -0.00169 0.00225 0.00330
Al10 -0.00027 0.00323 -0.00131
Cl1 -0.00030 0.00005 0.00048
Cl2 0.00110 -0.00211 -0.00029
Cl3 -0.00026 -0.00138 -0.00019
Cl4 0.00073 0.00011 0.00184
Cl5 -0.00155 0.00134 -0.00011
Cl6 0.00108 -0.00050 -0.00044
Cl7 -0.00028 0.00053 0.00051
Cl8 0.00069 -0.00040 -0.00053
Cl9 -0.00785 -0.00161 0.00972
Cl10 -0.00652 -0.00254 -0.01198
Cl11 -0.00610 -0.01012 0.00312
Cl12 -0.00656 0.00782 -0.00564
Cl13 -0.00080 0.00217 -0.00011
Cl14 0.00091 -0.00144 -0.00192
Cl15 0.00215 -0.00375 -0.00036
Cl16 -0.00244 0.00069 0.00147
Cl17 -0.00136 -0.00060 -0.00048
Cl18 0.00197 -0.00137 -0.00157
Cl19 0.04190 -0.00284 -0.00282
Cl20 0.00035 -0.00093 -0.00034
Cl21 0.00069 0.00002 -0.00023
Cl22 -0.00080 0.00077 0.00037
Cl23 -0.00115 -0.00016 0.00004
Cl24 -0.00008 -0.00018 0.00053
Cl25 -0.00013 0.00083 0.00009
Cl26 0.00026 -0.00058 -0.00026
Cl27 0.00062 -0.00054 -0.00041
Cl28 0.00010 0.00127 0.00127
Cl29 0.00123 0.00038 0.00061
Cl30 0.00097 -0.00076 -0.00057
Cl31 -0.00025 0.00036 0.00016
Cl32 0.00052 -0.00078 -0.00075
Cl33 0.00188 -0.00113 -0.00022
Cl34 -0.00195 -0.00017 0.00040
Cl35 -0.00066 0.00019 0.00012
Cl36 0.00300 -0.00040 -0.00129
Cl37 -0.00015 0.00028 0.00023
Cl38 0.00444 0.00067 0.00019
Cl39 0.00044 -0.00173 -0.00013
Cl40 -0.00044 0.00057 0.00057
Cl41 -0.00068 0.00113 -0.00002
Cl42 -0.00028 -0.00051 -0.00095
Bi1 -0.00006 0.00368 0.00032
Bi2 0.00010 0.00242 0.00174
Bi3 -0.00139 0.00258 -0.00030
Bi4 -0.00154 0.00093 0.00147

Cl19 moved by 0.00367 0.01454 -0.00002
Al1 -0.00047 0.00181 -0.00107
Al2 -0.00052 0.00042 -0.00018
Al3 0.00037 0.02201 0.02400
Al4 -0.00020 -0.00240 -0.00064
Al5 -0.00005 -0.00091 0.00104
Al6 -0.00023 -0.00143 -0.00024
Al7 0.00130 0.05843 -0.00793
Al8 -0.00080 -0.00065 0.00133
Al9 -0.00108 0.00186 0.00038
Al10 0.00027 -0.00491 0.00058
Cl1 -0.00049 0.00132 -0.00076
Cl2 0.00112 -0.00234 -0.00033
Cl3 -0.00057 -0.00196 0.00000
Cl4 -0.00168 0.00139 -0.00551
Cl5 -0.00155 0.00158 -0.00029
Cl6 0.00118 -0.00042 -0.00041
Cl7 -0.00026 0.00063 0.00089
Cl8 0.00042 -0.00054 -0.00023
Cl9 0.00295 -0.00358 -0.00289
Cl10 0.00137 -0.00063 0.00291
Cl11 0.00865 0.01339 -0.00332
Cl12 -0.00573 0.00309 -0.00463
Cl13 -0.00080 0.00216 -0.00024
Cl14 0.00102 -0.00087 -0.00272
Cl15 0.00229 -0.00359 -0.00049
Cl16 -0.00224 0.00062 0.00169
Cl17 -0.00017 -0.00050 0.00003
Cl18 0.00103 -0.00221 -0.00119
Cl19 -0.00759 -0.12458 -0.00938
Cl20 0.00048 0.00083 -0.00011
Cl21 0.00052 0.00111 -0.00027
Cl22 -0.00011 0.00100 0.00089
Cl23 0.00009 -0.00053 0.00091
Cl24 0.00129 -0.00108 -0.00105
Cl25 -0.00014 0.00028 0.00079
Cl26 0.00042 -0.00004 -0.00021
Cl27 0.00069 -0.00033 -0.00051
Cl28 0.00004 0.00140 0.00104
Cl29 0.00269 0.00819 -0.01233
Cl30 0.00215 -0.00056 -0.00018
Cl31 -0.00027 0.00060 0.00037
Cl32 0.00057 -0.00090 -0.00076
Cl33 0.00131 0.00058 -0.00099
Cl34 -0.00010 0.00155 0.00086
Cl35 -0.00063 0.00028 0.00011
Cl36 0.00292 -0.00031 -0.00159
Cl37 -0.00002 0.00180 -0.00029
Cl38 -0.00231 0.02336 0.01839
Cl39 0.00077 -0.00158 -0.00011
Cl40 -0.00035 0.00061 0.00047
Cl41 -0.00074 0.00201 -0.00002
Cl42 0.00027 0.00035 0.00008
Bi1 -0.00531 -0.00179 0.00235
Bi2 0.00134 0.00367 0.00102
Bi3 -0.00115 0.00118 0.00001
Bi4 -0.00195 0.00118 0.00075

Cl19 moved by -0.00367 -0.01454 0.00002
Al1 -0.00111 0.00039 -0.00062
Al2 -0.00038 0.00084 -0.00002
Al3 -0.00262 -0.02137 -0.02035
Al4 0.00096 0.00141 0.00096
Al5 -0.00004 -0.00013 0.00049
Al6 -0.00065 -0.00017 0.00085
Al7 -0.00349 -0.05197 0.00584
Al8 -0.00040 0.00081 0.00095
Al9 -0.00101 0.00052 0.00032
Al10 0.00060 0.00507 -0.00184
Cl1 -0.00032 -0.00041 0.00066
Cl2 0.00105 -0.00180 -0.00015
Cl3 0.00035 -0.00052 -0.00024
Cl4 0.00014 -0.00059 0.00786
Cl5 -0.00168 0.00112 -0.00003
Cl6 0.00133 -0.00053 -0.00031
Cl7 -0.00029 0.00042 0.00022
Cl8 0.00057 -0.00028 -0.00083
Cl9 -0.00160 0.00025 0.00226
Cl10 -0.00287 0.00110 -0.00310
Cl11 -0.00940 -0.01146 0.00398
Cl12 0.00829 -0.00425 0.00358
Cl13 -0.00057 0.00203 0.00109
Cl14 0.00081 -0.00178 -0.00151
Cl15 0.00190 -0.00365 -0.00027
Cl16 -0.00222 0.00074 0.00123
Cl17 -0.00037 0.00005 -0.00011
Cl18 0.00111 -0.00047 -0.00172
Cl19 0.00644 0.11967 0.01176
Cl20 0.00018 -0.00246 -0.00065
Cl21 0.00181 -0.00217 0.00020
Cl22 -0.00124 0.00067 0.00039
Cl23 -0.00110 0.00082 -0.00015
Cl24 0.00258 -0.00069 -0.00220
Cl25 -0.00015 0.00084 0.00053
Cl26 0.00030 -0.00103 -0.00025
Cl27 0.00060 -0.00083 -0.00033
Cl28 -0.00010 0.00115 0.00126
Cl29 -0.00286 -0.00679 0.01285
Cl30 0.00015 -0.00091 -0.00087
Cl31 -0.00018 0.00012 0.00001
Cl32 0.00051 -0.00071 -0.00019
Cl33 0.00075 -0.00245 0.00043
Cl34 -0.00179 -0.00064 0.00015
Cl35 -0.00075 0.00003 0.00018
Cl36 0.00285 -0.00049 -0.00118
Cl37 -0.00021 -0.00004 0.00006
Cl38 0.00344 -0.02437 -0.01905
Cl39 0.00040 -0.00102 0.00005
Cl40 -0.00016 0.00048 0.00063
Cl41 -0.00024 0.00020 0.00008
Cl42 -0.00062 -0.00070 -0.00127
Bi1 0.00456 0.00319 -0.00069
Bi2 -0.00110 -0.00103 -0.00255
Bi3 -0.00111 0.00320 -0.00008
Bi4 -0.00106 0.00059 0.00167

Cl19 moved by 0.00012 0.00059 0.01499
Al1 -0.00076 0.00017 0.00032
Al2 -0.00095 -0.00031 -0.00031
Al3 -0.00235 0.01332 0.05232
Al4 0.00055 -0.00040 0.00189
Al5 -0.00033 -0.00003 -0.00148
Al6 -0.00011 -0.00091 0.00241
Al7 -0.00091 0.00776 0.01377
Al8 -0.00050 0.00078 -0.00092
Al9 -0.00110 0.00011 -0.00527
Al10 0.00041 0.00226 0.00023
Cl1 -0.00036 0.00003 0.00027
Cl2 0.00112 -0.00214 0.00123
Cl3 0.00105 -0.00089 -0.00046
Cl4 0.00149 -0.00844 0.01921
Cl5 -0.00168 0.00097 0.00036
Cl6 0.00148 -0.00029 0.00041
Cl7 -0.00025 0.00082 -0.00008
Cl8 0.00053 -0.00010 -0.00155
Cl9 -0.01020 -0.00209 0.00832
Cl10 0.00908 0.00329 0.01351
Cl11 -0.00345 -0.00424 0.00029
Cl12 0.00686 -0.00536 0.00059
Cl13 -0.00047 0.00177 0.00208
Cl14 0.00085 -0.00162 -0.00123
Cl15 0.00189 -0.00331 -0.00012
Cl16 -0.00225 0.00094 0.00238
Cl17 0.00050 0.00051 0.00081
Cl18 0.00146 -0.00085 0.00024
Cl19 0.00308 -0.01770 -0.11759
Cl20 0.00035 -0.00040 -0.00012
Cl21 0.00129 -0.00080 -0.00024
Cl22 -0.00112 0.00053 -0.00034
Cl23 0.00089 0.00059 0.00058
Cl24 -0.00094 0.00003 0.00155
Cl25 -0.00017 0.00008 0.00284
Cl26 0.00039 -0.00059 -0.00045
Cl27 0.00053 -0.00080 0.00001
Cl28 0.00019 0.00140 0.00204
Cl29 -0.00280 -0.00915 0.01140
Cl30 0.00015 -0.00104 -0.00146
Cl31 -0.00027 0.00073 -0.00057
Cl32 0.00079 -0.00142 0.00066
Cl33 0.00105 -0.00170 -0.00110
Cl34 -0.00141 -0.00011 -0.00028
Cl35 -0.00075 0.00008 0.00035
Cl36 0.00297 -0.00040 -0.00075
Cl37 -0.00026 -0.00005 0.00104
Cl38 -0.00061 0.01990 0.00318
Cl39 0.00099 -0.00062 0.00027
Cl40 -0.00020 0.00060 0.00119
Cl41 -0.00063 0.00098 -0.00027
Cl42 -0.00019 -0.00069 -0.00168
Bi1 0.00380 0.00495 0.00044
Bi2 -0.00587 0.00108 -0.00510
Bi3 -0.00142 0.00214 -0.00176
Bi4 -0.00148 0.00065 -0.00305

Cl19 moved by -0.00012 -0.00059 -0.01499
Al1 -0.00083 0.00203 -0.00201
Al2 0.00004 0.00154 0.00011
Al3 -0.00004 -0.01128 -0.04349
Al4 0.00021 -0.00060 -0.00154
Al5 0.00024 -0.00101 0.00300
Al6 -0.00076 -0.00068 -0.00179
Al7 -0.00107 -0.00588 -0.01429
Al8 -0.00071 -0.00063 0.00320
Al9 -0.00097 0.00225 0.00589
Al10 0.00044 -0.00206 -0.00149
Cl1 -0.00045 0.00087 -0.00034
Cl2 0.00105 -0.00201 -0.00170
Cl3 -0.00128 -0.00159 0.00022
Cl4 -0.00304 0.00956 -0.01732
Cl5 -0.00154 0.00174 -0.00068
Cl6 0.00103 -0.00066 -0.00113
Cl7 -0.00031 0.00024 0.00118
Cl8 0.00046 -0.00072 0.00049
Cl9 0.01122 -0.00125 -0.00874
Cl10 -0.01026 -0.00271 -0.01337
Cl11 0.00236 0.00581 0.00050
Cl12 -0.00418 0.00417 -0.00155
Cl13 -0.00090 0.00242 -0.00123
Cl14 0.00098 -0.00103 -0.00300
Cl15 0.00229 -0.00393 -0.00064
Cl16 -0.00221 0.00043 0.00055
Cl17 -0.00103 -0.00094 -0.00087
Cl18 0.00068 -0.00182 -0.00314
Cl19 -0.00423 0.01640 0.11357
Cl20 0.00031 -0.00119 -0.00059
Cl21 0.00101 -0.00023 0.00017
Cl22 -0.00022 0.00114 0.00160
Cl23 -0.00190 -0.00031 0.00018
Cl24 0.00491 -0.00183 -0.00486
Cl25 -0.00013 0.00103 -0.00150
Cl26 0.00033 -0.00048 -0.00002
Cl27 0.00076 -0.00036 -0.00085
Cl28 -0.00025 0.00116 0.00027
Cl29 0.00258 0.01034 -0.01081
Cl30 0.00214 -0.00043 0.00041
Cl31 -0.00019 -0.00001 0.00095
Cl32 0.00030 -0.00019 -0.00161
Cl33 0.00102 -0.00017 0.00054
Cl34 -0.00050 0.00101 0.00129
Cl35 -0.00064 0.00022 -0.00005
Cl36 0.00280 -0.00040 -0.00201
Cl37 0.00003 0.00180 -0.00126
Cl38 0.00182 -0.02128 -0.00443
Cl39 0.00018 -0.00197 -0.00032
Cl40 -0.00031 0.00049 -0.00010
Cl41 -0.00035 0.00123 0.00033
Cl42 -0.00016 0.00034 0.00047
Bi1 -0.00454 -0.00349 0.00124
Bi2 0.00616 0.00157 0.00352
Bi3 -0.00084 0.00224 0.00164
Bi4 -0.00153 0.00113 0.00543

Cl20 moved by 0.01500 0.00004 0.00003
Al1 -0.00130 0.00101 -0.00065
Al2 -0.00043 0.00062 -0.00077
Al3 -0.00097 -0.00003 0.00169
Al4 -0.00008 -0.00139 -0.00291
Al5 -0.00023 -0.00048 0.00072
Al6 -0.00148 -0.00114 0.00034
Al7 -0.00014 -0.00260 0.00041
Al8 -0.00192 0.00010 0.00104
Al9 -0.00091 0.00119 0.00027
Al10 0.00994 0.00139 -0.00020
Cl1 -0.00256 -0.00107 -0.00201
Cl2 0.00106 -0.00206 -0.00022
Cl3 0.00025 -0.00141 -0.00012
Cl4 -0.00076 0.00074 0.00146
Cl5 -0.00137 0.00147 -0.00015
Cl6 0.00126 -0.00049 -0.00028
Cl7 -0.00029 0.00042 0.00125
Cl8 0.00055 -0.00034 -0.00059
Cl9 0.00062 -0.00170 -0.00024
Cl10 -0.00080 0.00031 -0.00002
Cl11 -0.00154 0.00085 0.00027
Cl12 0.00242 0.00006 -0.00037
Cl13 -0.00062 0.00205 0.00050
Cl14 0.00103 -0.00150 -0.00196
Cl15 0.00222 -0.00424 -0.00064
Cl16 -0.00230 0.00061 0.00137
Cl17 -0.00031 -0.00030 0.00007
Cl18 0.00100 -0.00128 -0.00149
Cl19 -0.00067 0.00036 0.00073
Cl20 -0.02948 -0.00028 -0.00899
Cl21 0.00423 0.00026 0.00224
Cl22 0.00148 0.00048 -0.00099
Cl23 0.00131 -0.00167 0.00083
Cl24 0.00264 -0.00032 -0.00185
Cl25 -0.00017 0.00058 0.00062
Cl26 0.00037 -0.00053 0.00000
Cl27 0.00080 -0.00055 -0.00042
Cl28 0.00137 0.00255 0.00401
Cl29 -0.00012 0.00075 0.00020
Cl30 0.00156 -0.00066 -0.00041
Cl31 -0.00038 0.00045 0.00006
Cl32 0.00060 -0.00097 -0.00050
Cl33 0.00732 0.01231 -0.00335
Cl34 0.00780 -0.00858 0.00501
Cl35 -0.00298 -0.00017 -0.00180
Cl36 0.00099 -0.00085 -0.00156
Cl37 0.00015 0.00078 0.00032
Cl38 0.00058 -0.00031 -0.00107
Cl39 0.00045 -0.00133 0.00008
Cl40 -0.00013 0.00056 0.00072
Cl41 -0.00001 0.00135 0.00022
Cl42 -0.00216 -0.00124 0.00185
Bi1 -0.00032 0.00097 0.00057
Bi2 -0.00036 0.00165 -0.00109
Bi3 0.00409 0.00286 0.00630
Bi4 -0.00130 0.00074 0.00152

Cl20 moved by -0.01500 -0.00004 -0.00003
Al1 -0.00027 0.00119 -0.00103
Al2 -0.00047 0.00061 0.00056
Al3 -0.00116 0.00084 0.00172
Al4 0.00086 0.00038 0.00324
Al5 0.00013 -0.00057 0.00080
Al6 0.00060 -0.00045 0.00028
Al7 -0.00183 0.00422 -0.00087
Al8 0.00066 0.00005 0.00124
Al9 -0.00118 0.00116 0.00037
Al10 -0.00910 -0.00092 -0.00106
Cl1 0.00175 0.00204 0.00199
Cl2 0.00110 -0.00208 -0.00025
Cl3 -0.00048 -0.00107 -0.00013
Cl4 -0.00079 0.00007 0.00086
Cl5 -0.00185 0.00123 -0.00018
Cl6 0.00125 -0.00046 -0.00044
Cl7 -0.00027 0.00064 -0.00015
Cl8 0.00043 -0.00049 -0.00047
Cl9 0.00060 -0.00167 -0.00029
Cl10 -0.00063 0.00022 -0.00006
Cl11 0.00051 0.00084 0.00048
Cl12 0.00019 -0.00122 -0.00069
Cl13 -0.00075 0.00214 0.00034
Cl14 0.00080 -0.00116 -0.00226
Cl15 0.00195 -0.00303 -0.00013
Cl16 -0.00216 0.00075 0.00157
Cl17 -0.00023 -0.00014 -0.00013
Cl18 0.00114 -0.00140 -0.00140
Cl19 -0.00062 0.00003 0.00069
Cl20 0.03003 -0.00151 0.00766
Cl21 -0.00184 -0.00128 -0.00222
Cl22 -0.00289 0.00121 0.00233
Cl23 -0.00235 0.00203 -0.00008
Cl24 0.00125 -0.00143 -0.00140
Cl25 -0.00013 0.00054 0.00071
Cl26 0.00035 -0.00054 -0.00046
Cl27 0.00050 -0.00061 -0.00042
Cl28 -0.00140 0.00004 -0.00161
Cl29 -0.00007 0.00066 0.00015
Cl30 0.00074 -0.00080 -0.00063
Cl31 -0.00007 0.00026 0.00032
Cl32 0.00048 -0.00064 -0.00045
Cl33 -0.00536 -0.01441 0.00283
Cl34 -0.00954 0.00927 -0.00392
Cl35 0.00162 0.00048 0.00203
Cl36 0.00482 0.00005 -0.00124
Cl37 -0.00037 0.00097 -0.00053
Cl38 0.00065 -0.00127 -0.00009
Cl39 0.00072 -0.00126 -0.00012
Cl40 -0.00038 0.00054 0.00037
Cl41 -0.00097 0.00087 -0.00016
Cl42 0.00178 0.00093 -0.00314
Bi1 -0.00044 0.00049 0.00108
Bi2 0.00061 0.00101 -0.00043
Bi3 -0.00626 0.00164 -0.00603
Bi4 -0.00171 0.00102 0.00088

Cl20 moved by 0.00367 0.01454 -0.00002
Al1 -0.00043 0.00105 -0.00127
Al2 -0.00033 0.00038 0.00067
Al3 -0.00111 -0.00068 0.00137
Al4 0.00245 0.00161 0.00198
Al5 0.00022 -0.00030 0.00089
Al6 -0.00035 0.00000 0.00018
Al7 -0.00091 -0.00542 0.00094
Al8 0.00012 0.00045 0.00176
Al9 -0.00110 0.00047 0.00052
Al10 0.00178 0.05055 -0.00556
Cl1 -0.00109 0.01046 0.01425
Cl2 0.00104 -0.00144 -0.00042
Cl3 0.00002 -0.00009 -0.00033
Cl4 -0.00031 0.00112 0.00200
Cl5 -0.00174 0.00108 -0.00020
Cl6 0.00118 -0.00045 -0.00044
Cl7 -0.00041 0.00073 -0.00009
Cl8 0.00041 -0.00035 -0.00019
Cl9 0.00070 -0.00141 -0.00030
Cl10 -0.00071 0.00039 -0.00011
Cl11 -0.00045 0.00247 0.00007
Cl12 0.00259 0.00084 0.00018
Cl13 -0.00070 0.00219 0.00062
Cl14 0.00085 -0.00135 -0.00222
Cl15 0.00194 -0.00566 -0.00122
Cl16 -0.00220 0.00069 0.00128
Cl17 -0.00023 0.00003 -0.00016
Cl18 0.00107 -0.00120 -0.00166
Cl19 -0.00052 0.00187 0.00104
Cl20 -0.00621 -0.09908 -0.00991
Cl21 0.00267 -0.00145 0.00105
Cl22 -0.00096 0.00079 0.00060
Cl23 -0.00301 0.00244 -0.00020
Cl24 0.00377 -0.00013 -0.00213
Cl25 -0.00011 0.00088 0.00014
Cl26 -0.00003 -0.00072 -0.00076
Cl27 0.00056 -0.00082 -0.00052
Cl28 -0.00061 0.00056 -0.00140
Cl29 -0.00003 0.00077 0.00014
Cl30 0.00116 -0.00073 -0.00032
Cl31 -0.00031 -0.00005 0.00050
Cl32 0.00036 -0.00039 -0.00047
Cl33 0.01262 0.01578 -0.00437
Cl34 -0.00806 0.00452 -0.00248
Cl35 -0.00056 0.00023 -0.00092
Cl36 0.00143 -0.00046 -0.00175
Cl37 -0.00027 0.00081 -0.00045
Cl38 0.00066 0.00046 -0.00127
Cl39 0.00065 -0.00102 -0.00020
Cl40 -0.00042 0.00053 0.00036
Cl41 -0.00082 0.00025 -0.00007
Cl42 -0.00287 0.00308 -0.01202
Bi1 -0.00055 0.00050 0.00068
Bi2 -0.00083 -0.00146 -0.00149
Bi3 0.00226 0.01759 0.02035
Bi4 -0.00231 -0.00089 0.00334

Cl20 moved by -0.00367 -0.01454 0.00002
Al1 -0.00116 0.00116 -0.00041
Al2 -0.00056 0.00086 -0.00087
Al3 -0.00102 0.00150 0.00202
Al4 -0.00168 -0.00260 -0.00165
Al5 -0.00033 -0.00075 0.00064
Al6 -0.00054 -0.00159 0.00043
Al7 -0.00108 0.00707 -0.00140
Al8 -0.00141 -0.00029 0.00049
Al9 -0.00099 0.00188 0.00012
Al10 -0.00048 -0.05547 0.00554
Cl1 0.00035 -0.00986 -0.01465
Cl2 0.00113 -0.00270 -0.00005
Cl3 -0.00024 -0.00238 0.00008
Cl4 -0.00124 -0.00031 0.00033
Cl5 -0.00147 0.00163 -0.00013
Cl6 0.00132 -0.00050 -0.00028
Cl7 -0.00015 0.00032 0.00119
Cl8 0.00057 -0.00048 -0.00087
Cl9 0.00052 -0.00196 -0.00023
Cl10 -0.00072 0.00013 0.00004
Cl11 -0.00057 -0.00079 0.00068
Cl12 0.00001 -0.00201 -0.00124
Cl13 -0.00067 0.00200 0.00021
Cl14 0.00099 -0.00132 -0.00199
Cl15 0.00224 -0.00160 0.00039
Cl16 -0.00225 0.00066 0.00165
Cl17 -0.00030 -0.00047 0.00009
Cl18 0.00107 -0.00148 -0.00123
Cl19 -0.00077 -0.00143 0.00040
Cl20 0.00656 0.10288 0.00792
Cl21 -0.00035 0.00040 -0.00111
Cl22 -0.00037 0.00089 0.00066
Cl23 0.00198 -0.00214 0.00096
Cl24 0.00017 -0.00161 -0.00115
Cl25 -0.00018 0.00023 0.00119
Cl26 0.00075 -0.00035 0.00030
Cl27 0.00074 -0.00033 -0.00032
Cl28 0.00061 0.00208 0.00390
Cl29 -0.00016 0.00064 0.00022
Cl30 0.00113 -0.00073 -0.00073
Cl31 -0.00014 0.00076 -0.00012
Cl32 0.00072 -0.00122 -0.00049
Cl33 -0.01094 -0.01802 0.00391
Cl34 0.00622 -0.00361 0.00349
Cl35 -0.00087 0.00005 0.00120
Cl36 0.00440 -0.00034 -0.00102
Cl37 0.00006 0.00093 0.00025
Cl38 0.00057 -0.00203 0.00012
Cl39 0.00052 -0.00156 0.00015
Cl40 -0.00009 0.00057 0.00074
Cl41 -0.00016 0.00196 0.00013
Cl42 0.00254 -0.00341 0.01090
Bi1 -0.00020 0.00097 0.00095
Bi2 0.00109 0.00410 -0.00002
Bi3 -0.00444 -0.01302 -0.02040
Bi4 -0.00072 0.00269 -0.00091

Cl20 moved by 0.00012 0.00059 0.01499
Al1 -0.00073 0.00087 0.00113
Al2 -0.00048 0.00118 -0.00305
Al3 -0.00101 0.00065 0.00011
Al4 -0.00552 0.00000 -0.00293
Al5 -0.00087 -0.00121 0.00055
Al6 -0.00155 -0.00149 0.00093
Al7 -0.00066 0.00333 0.00021
Al8 -0.00883 0.00050 -0.00149
Al9 -0.00104 0.00140 -0.00142
Al10 0.00039 0.01240 0.01064
Cl1 -0.00095 0.00906 0.00039
Cl2 0.00105 -0.00252 0.00072
Cl3 -0.00008 -0.00121 -0.00043
Cl4 -0.00082 -0.00027 -0.00024
Cl5 -0.00021 0.00216 -0.00005
Cl6 0.00106 -0.00040 0.00032
Cl7 0.00022 -0.00025 0.00189
Cl8 0.00053 -0.00001 -0.00105
Cl9 0.00033 -0.00219 0.00008
Cl10 -0.00059 0.00040 0.00067
Cl11 -0.00067 -0.00014 -0.00034
Cl12 0.00058 -0.00139 -0.00146
Cl13 -0.00061 0.00232 -0.00021
Cl14 0.00150 -0.00271 0.00007
Cl15 0.00099 -0.00821 -0.00177
Cl16 -0.00287 0.00046 0.00046
Cl17 -0.00043 -0.00034 0.00037
Cl18 0.00118 -0.00124 -0.00069
Cl19 -0.00066 0.00055 0.00094
Cl20 -0.00780 -0.01167 -0.10345
Cl21 0.00561 0.00024 0.00175
Cl22 -0.00305 0.00173 0.00337
Cl23 0.00013 -0.00012 -0.00001
Cl24 0.00167 -0.00115 -0.00276
Cl25 -0.00018 0.00015 0.00101
Cl26 0.00103 -0.00074 0.00175
Cl27 0.00103 -0.00033 -0.00017
Cl28 0.00636 0.00913 0.01953
Cl29 -0.00017 0.00069 0.00029
Cl30 0.00163 -0.00027 0.00076
Cl31 -0.00009 0.00069 -0.00072
Cl32 0.00059 -0.00021 -0.00128
Cl33 -0.00250 -0.00649 -0.00089
Cl34 0.00369 -0.00338 0.00022
Cl35 -0.00613 -0.00193 0.00059
Cl36 0.00828 0.00024 -0.00258
Cl37 0.00130 0.00002 0.00286
Cl38 0.00052 -0.00117 0.00012
Cl39 0.00025 -0.00142 0.00059
Cl40 0.00009 0.00071 0.00142
Cl41 -0.00007 0.00091 0.00023
Cl42 0.00535 -0.01319 0.02211
Bi1 -0.00077 0.00189 -0.00456
Bi2 0.00016 0.00116 0.00223
Bi3 0.00328 0.00904 0.05105
Bi4 0.00052 0.00378 0.00219

Cl20 moved by -0.00012 -0.00059 -0.01499
Al1 -0.00084 0.00133 -0.00283
Al2 -0.00044 0.00007 0.00287
Al3 -0.00112 0.00015 0.00333
Al4 0.00628 -0.00099 0.00338
Al5 0.00079 0.00017 0.00096
Al6 0.00068 -0.00009 -0.00029
Al7 -0.00131 -0.00179 -0.00065
Al8 0.00777 -0.00035 0.00377
Al9 -0.00104 0.00098 0.00206
Al10 0.00047 -0.01254 -0.01177
Cl1 0.00016 -0.00827 -0.00039
Cl2 0.00111 -0.00163 -0.00118
Cl3 -0.00015 -0.00127 0.00018
Cl4 -0.00073 0.00110 0.00259
Cl5 -0.00304 0.00053 -0.00027
Cl6 0.00146 -0.00054 -0.00104
Cl7 -0.00078 0.00130 -0.00082
Cl8 0.00046 -0.00081 -0.00002
Cl9 0.00090 -0.00116 -0.00062
Cl10 -0.00085 0.00013 -0.00076
Cl11 -0.00036 0.00184 0.00108
Cl12 0.00206 0.00025 0.00043
Cl13 -0.00076 0.00186 0.00107
Cl14 0.00032 0.00008 -0.00431
Cl15 0.00320 0.00102 0.00103
Cl16 -0.00158 0.00091 0.00248
Cl17 -0.00011 -0.00010 -0.00044
Cl18 0.00095 -0.00144 -0.00221
Cl19 -0.00063 -0.00015 0.00046
Cl20 0.00883 0.01120 0.10617
Cl21 -0.00322 -0.00127 -0.00178
Cl22 0.00164 -0.00005 -0.00209
Cl23 -0.00112 0.00041 0.00078
Cl24 0.00220 -0.00062 -0.00047
Cl25 -0.00012 0.00097 0.00033
Cl26 -0.00030 -0.00033 -0.00223
Cl27 0.00026 -0.00084 -0.00067
Cl28 -0.00655 -0.00677 -0.01765
Cl29 -0.00002 0.00072 0.00005
Cl30 0.00066 -0.00120 -0.00182
Cl31 -0.00036 0.00002 0.00111
Cl32 0.00050 -0.00142 0.00035
Cl33 0.00467 0.00482 0.00026
Cl34 -0.00570 0.00438 0.00070
Cl35 0.00484 0.00226 -0.00032
Cl36 -0.00259 -0.00106 -0.00015
Cl37 -0.00155 0.00174 -0.00313
Cl38 0.00071 -0.00040 -0.00132
Cl39 0.00093 -0.00118 -0.00064
Cl40 -0.00060 0.00038 -0.00033
Cl41 -0.00092 0.00130 -0.00018
Cl42 -0.00561 0.01242 -0.02278
Bi1 0.00001 -0.00047 0.00629
Bi2 0.00010 0.00150 -0.00382
Bi3 -0.00600 -0.00504 -0.05488
Bi4 -0.00355 -0.00203 0.00016

Cl21 moved by 0.01500 0.00004 0.00003
Al1 -0.00004 -0.00201 0.00208
Al2 0.00024 -0.00183 0.00032
Al3 -0.00153 0.00123 0.00172
Al4 0.01595 -0.01575 0.00361
Al5 0.00035 -0.00056 0.00086
Al6 0.05834 -0.00457 -0.00032
Al7 -0.00215 0.00093 -0.00042
Al8 -0.00105 0.00055 0.00079
Al9 -0.00077 0.00056 0.00068
Al10 -0.00150 -0.00204 -0.00509
Cl1 -0.00023 0.00043 0.00038
Cl2 0.00105 -0.00195 -0.00036
Cl3 -0.00004 -0.00071 -0.00062
Cl4 -0.00043 0.00047 0.00137
Cl5 -0.00154 0.00129 -0.00013
Cl6 0.00086 -0.00018 -0.00091
Cl7 -0.00121 0.00103 0.00059
Cl8 0.00592 0.00679 -0.00366
Cl9 0.00129 -0.00159 -0.00026
Cl10 -0.00068 0.00032 -0.00020
Cl11 0.00004 0.00158 0.00070
Cl12 0.00168 -0.00066 -0.00069
Cl13 -0.00074 0.00218 0.00026
Cl14 0.00110 -0.00160 -0.00159
Cl15 0.00194 -0.00401 -0.00033
Cl16 -0.00273 0.00106 0.00084
Cl17 -0.00052 0.00016 -0.00012
Cl18 0.00115 -0.00139 -0.00149
Cl19 -0.00018 -0.00058 0.00087
Cl20 0.00332 -0.00001 0.00395
Cl21 -0.13010 0.01514 -0.00345
Cl22 0.00121 0.00108 0.00123
Cl23 0.00022 0.00074 -0.00004
Cl24 0.00090 -0.00059 -0.00189
Cl25 -0.00020 0.00064 0.00068
Cl26 -0.00099 0.00291 -0.00319
Cl27 0.00054 -0.00075 -0.00039
Cl28 0.00052 0.00150 0.00187
Cl29 0.00656 -0.00070 -0.00341
Cl30 0.01635 0.00407 0.01234
Cl31 0.00847 0.00079 -0.01105
Cl32 0.00046 -0.00057 -0.00064
Cl33 0.00209 -0.00050 0.00014
Cl34 -0.00242 0.00411 0.00314
Cl35 -0.00097 -0.00002 0.00020
Cl36 0.00329 -0.00043 -0.00144
Cl37 -0.00009 0.00056 0.00023
Cl38 0.00084 -0.00087 -0.00078
Cl39 0.00056 -0.00080 -0.00014
Cl40 -0.00081 0.00085 0.00053
Cl41 0.01445 -0.02132 0.00481
Cl42 0.01178 0.01118 -0.00014
Bi1 -0.00792 -0.00008 0.00002
Bi2 -0.00028 0.00062 -0.00017
Bi3 -0.00170 0.00242 -0.00261
Bi4 -0.00070 0.00089 0.00132

Cl21 moved by -0.01500 -0.00004 -0.00003
Al1 -0.00154 0.00420 -0.00376
Al2 -0.00115 0.00301 -0.00051
Al3 -0.00061 -0.00043 0.00170
Al4 -0.01530 0.01480 -0.00330
Al5 -0.00043 -0.00049 0.00067
Al6 -0.05330 0.00319 0.00077
Al7 0.00018 0.00070 -0.00004
Al8 -0.00015 -0.00039 0.00148
Al9 -0.00132 0.00180 -0.00005
Al10 0.00229 0.00221 0.00385
Cl1 -0.00056 0.00047 -0.00046
Cl2 0.00111 -0.00220 -0.00011
Cl3 -0.00019 -0.00177 0.00038
Cl4 -0.00112 0.00034 0.00096
Cl5 -0.00169 0.00141 -0.00020
Cl6 0.00165 -0.00077 0.00018
Cl7 0.00065 0.00004 0.00051
Cl8 -0.00486 -0.00750 0.00255
Cl9 -0.00007 -0.00177 -0.00028
Cl10 -0.00076 0.00020 0.00012
Cl11 -0.00105 0.00010 0.00004
Cl12 0.00093 -0.00050 -0.00036
Cl13 -0.00063 0.00201 0.00058
Cl14 0.00073 -0.00106 -0.00263
Cl15 0.00224 -0.00323 -0.00043
Cl16 -0.00173 0.00030 0.00209
Cl17 -0.00001 -0.00059 0.00005
Cl18 0.00099 -0.00128 -0.00139
Cl19 -0.00112 0.00099 0.00054
Cl20 -0.00274 -0.00161 -0.00479
Cl21 0.12639 -0.01614 0.00340
Cl22 -0.00256 0.00059 0.00003
Cl23 -0.00121 -0.00045 0.00081
Cl24 0.00297 -0.00119 -0.00136
Cl25 -0.00010 0.00047 0.00066
Cl26 0.00173 -0.00386 0.00260
Cl27 0.00075 -0.00041 -0.00045
Cl28 -0.00058 0.00105 0.00043
Cl29 -0.00687 0.00218 0.00388
Cl30 -0.01385 -0.00544 -0.01312
Cl31 -0.00879 -0.00010 0.01121
Cl32 0.00063 -0.00104 -0.00032
Cl33 -0.00003 -0.00136 -0.00071
Cl34 0.00058 -0.00307 -0.00205
Cl35 -0.00041 0.00033 0.00009
Cl36 0.00249 -0.00037 -0.00133
Cl37 -0.00014 0.00119 -0.00046
Cl38 0.00039 -0.00071 -0.00040
Cl39 0.00063 -0.00178 0.00009
Cl40 0.00029 0.00025 0.00056
Cl41 -0.01523 0.02307 -0.00465
Cl42 -0.01234 -0.01181 -0.00102
Bi1 0.00717 0.00154 0.00167
Bi2 0.00054 0.00204 -0.00137
Bi3 -0.00057 0.00197 0.00253
Bi4 -0.00231 0.00088 0.00108

Cl21 moved by 0.00367 0.01454 -0.00002
Al1 -0.00174 0.00037 0.00444
Al2 -0.00059 -0.00344 0.00144
Al3 -0.00045 -0.00114 0.00178
Al4 0.00091 0.04515 -0.00917
Al5 0.00070 -0.00044 0.00153
Al6 -0.00145 0.01374 -0.00197
Al7 -0.00162 -0.00079 -0.00051
Al8 -0.00071 0.00080 0.00109
Al9 -0.00138 -0.00035 -0.00038
Al10 -0.00386 -0.00011 -0.00411
Cl1 0.00019 -0.00007 0.00097
Cl2 0.00110 -0.00174 -0.00042
Cl3 0.00033 -0.00011 -0.00099
Cl4 -0.00061 0.00066 0.00144
Cl5 -0.00172 0.00127 -0.00019
Cl6 0.00088 0.00005 -0.00144
Cl7 -0.00041 0.00214 -0.00039
Cl8 0.01203 0.01018 -0.00660
Cl9 0.00089 -0.00142 -0.00029
Cl10 -0.00093 0.00178 0.00131
Cl11 0.00035 0.00189 0.00049
Cl12 0.00132 -0.00029 -0.00027
Cl13 -0.00077 0.00238 0.00022
Cl14 0.00103 -0.00176 -0.00166
Cl15 0.00178 -0.00404 -0.00028
Cl16 -0.00230 0.00080 0.00107
Cl17 -0.00007 0.00055 -0.00029
Cl18 0.00095 -0.00110 -0.00127
Cl19 -0.00108 0.00179 0.00040
Cl20 0.00181 -0.00170 0.00147
Cl21 -0.01495 -0.10939 0.01434
Cl22 0.00001 -0.00013 0.00063
Cl23 0.00038 0.00062 -0.00034
Cl24 0.00156 0.00029 -0.00511
Cl25 -0.00009 0.00070 0.00016
Cl26 0.00084 0.00691 -0.00977
Cl27 0.00040 -0.00089 -0.00043
Cl28 0.00022 0.00122 0.00129
Cl29 0.00066 0.00089 0.00023
Cl30 0.01203 0.00021 0.00770
Cl31 0.00218 -0.00196 -0.00312
Cl32 0.00039 -0.00041 -0.00065
Cl33 0.00147 -0.00063 0.00010
Cl34 0.00238 0.01443 0.01010
Cl35 -0.00095 -0.00031 0.00020
Cl36 0.00306 -0.00052 -0.00146
Cl37 -0.00009 0.00007 0.00005
Cl38 0.00065 0.00025 -0.00073
Cl39 0.00116 -0.00014 -0.00018
Cl40 -0.00078 0.00073 0.00002
Cl41 -0.01882 0.00926 -0.00224
Cl42 0.01099 0.00779 -0.00056
Bi1 -0.00478 0.00141 0.00081
Bi2 -0.00050 -0.00016 -0.00052
Bi3 -0.00133 0.00348 -0.00096
Bi4 -0.00070 0.00122 0.00306

Cl21 moved by -0.00367 -0.01454 0.00002
Al1 0.00016 0.00190 -0.00611
Al2 -0.00032 0.00468 -0.00164
Al3 -0.00167 0.00196 0.00165
Al4 -0.00028 -0.05129 0.01093
Al5 -0.00079 -0.00060 0.00000
Al6 0.00090 -0.01533 0.00259
Al7 -0.00034 0.00242 0.00004
Al8 -0.00049 -0.00065 0.00118
Al9 -0.00071 0.00272 0.00100
Al10 0.00474 0.00025 0.00287
Cl1 -0.00100 0.00099 -0.00106
Cl2 0.00106 -0.00241 -0.00004
Cl3 -0.00055 -0.00238 0.00074
Cl4 -0.00094 0.00015 0.00089
Cl5 -0.00150 0.00143 -0.00014
Cl6 0.00163 -0.00100 0.00072
Cl7 -0.00014 -0.00107 0.00148
Cl8 -0.01072 -0.01075 0.00541
Cl9 0.00033 -0.00195 -0.00024
Cl10 -0.00051 -0.00120 -0.00134
Cl11 -0.00139 -0.00022 0.00026
Cl12 0.00130 -0.00087 -0.00077
Cl13 -0.00060 0.00180 0.00063
Cl14 0.00080 -0.00089 -0.00257
Cl15 0.00240 -0.00320 -0.00048
Cl16 -0.00215 0.00056 0.00187
Cl17 -0.00046 -0.00100 0.00022
Cl18 0.00118 -0.00158 -0.00162
Cl19 -0.00023 -0.00138 0.00101
Cl20 -0.00116 0.00014 -0.00221
Cl21 0.01695 0.11370 -0.01571
Cl22 -0.00136 0.00179 0.00063
Cl23 -0.00137 -0.00035 0.00111
Cl24 0.00232 -0.00205 0.00181
Cl25 -0.00021 0.00041 0.00118
Cl26 -0.00011 -0.00800 0.00944
Cl27 0.00090 -0.00026 -0.00041
Cl28 -0.00028 0.00134 0.00102
Cl29 -0.00083 0.00050 0.00009
Cl30 -0.00975 -0.00174 -0.00874
Cl31 -0.00274 0.00264 0.00362
Cl32 0.00069 -0.00121 -0.00030
Cl33 0.00059 -0.00123 -0.00067
Cl34 -0.00432 -0.01389 -0.00937
Cl35 -0.00043 0.00061 0.00009
Cl36 0.00272 -0.00028 -0.00130
Cl37 -0.00014 0.00168 -0.00028
Cl38 0.00057 -0.00183 -0.00044
Cl39 0.00002 -0.00244 0.00014
Cl40 0.00027 0.00036 0.00107
Cl41 0.01801 -0.00698 0.00231
Cl42 -0.01161 -0.00832 -0.00061
Bi1 0.00404 0.00003 0.00086
Bi2 0.00074 0.00283 -0.00101
Bi3 -0.00093 0.00089 0.00086
Bi4 -0.00231 0.00057 -0.00066

Cl21 moved by 0.00012 0.00059 0.01499
Al1 -0.00094 0.00363 -0.00219
Al2 -0.00066 0.00447 -0.00012
Al3 -0.00162 0.00015 0.00228
Al4 0.00092 -0.00946 0.01116
Al5 -0.00069 -0.00030 -0.00032
Al6 0.00312 -0.00239 0.00832
Al7 -0.00115 0.00095 0.00020
Al8 -0.00081 0.00020 0.00019
Al9 -0.00084 0.00178 0.00026
Al10 -0.00142 0.00060 0.00025
Cl1 -0.00023 0.00031 0.00020
Cl2 0.00106 -0.00226 0.00013
Cl3 -0.00028 -0.00129 0.00003
Cl4 -0.00082 0.00040 0.00112
Cl5 -0.00157 0.00131 0.00003
Cl6 0.00168 -0.00094 0.00091
Cl7 -0.00024 -0.00008 -0.00022
Cl8 -0.00188 -0.00308 -0.00050
Cl9 0.00071 -0.00149 -0.00039
Cl10 -0.00062 0.00071 -0.00010
Cl11 -0.00018 0.00085 0.00027
Cl12 0.00121 -0.00066 -0.00062
Cl13 -0.00058 0.00194 0.00082
Cl14 0.00099 -0.00141 -0.00184
Cl15 0.00220 -0.00367 -0.00032
Cl16 -0.00196 0.00052 0.00202
Cl17 -0.00040 -0.00038 -0.00004
Cl18 0.00115 -0.00141 -0.00149
Cl19 -0.00046 -0.00003 0.00050
Cl20 0.00258 -0.00028 0.00141
Cl21 -0.00248 0.01113 -0.05153
Cl22 -0.00101 0.00078 -0.00020
Cl23 -0.00099 -0.00042 0.00066
Cl24 0.00224 -0.00255 0.00118
Cl25 -0.00019 0.00051 0.00107
Cl26 -0.00033 -0.01208 0.01012
Cl27 0.00080 -0.00062 -0.00029
Cl28 0.00000 0.00137 0.00156
Cl29 -0.00178 0.00245 0.00199
Cl30 0.01439 0.00276 0.00731
Cl31 -0.01042 0.00034 0.00929
Cl32 0.00065 -0.00099 0.00004
Cl33 0.00100 -0.00100 -0.00043
Cl34 0.00101 0.00937 0.00409
Cl35 -0.00068 0.00012 0.00018
Cl36 0.00285 -0.00036 -0.00088
Cl37 -0.00017 0.00067 0.00014
Cl38 0.00070 -0.00087 -0.00087
Cl39 0.00008 -0.00200 0.00012
Cl40 0.00022 0.00030 0.00081
Cl41 0.00345 -0.00199 -0.00351
Cl42 -0.00145 -0.00155 -0.00208
Bi1 -0.00350 0.00077 0.00185
Bi2 0.00046 0.00189 -0.00140
Bi3 -0.00110 0.00223 -0.00092
Bi4 -0.00202 0.00107 -0.00024

Cl21 moved by -0.00012 -0.00059 -0.01499
Al1 -0.00063 -0.00143 0.00050
Al2 -0.00026 -0.00321 -0.00007
Al3 -0.00051 0.00065 0.00113
Al4 -0.00027 0.00855 -0.01102
Al5 0.00059 -0.00074 0.00185
Al6 -0.00436 0.00089 -0.00776
Al7 -0.00081 0.00066 -0.00067
Al8 -0.00039 -0.00004 0.00209
Al9 -0.00124 0.00059 0.00037
Al10 0.00226 -0.00046 -0.00150
Cl1 -0.00057 0.00061 -0.00028
Cl2 0.00110 -0.00189 -0.00059
Cl3 0.00006 -0.00119 -0.00027
Cl4 -0.00074 0.00042 0.00121
Cl5 -0.00165 0.00139 -0.00036
Cl6 0.00084 -0.00001 -0.00161
Cl7 -0.00031 0.00114 0.00131
Cl8 0.00287 0.00224 -0.00055
Cl9 0.00052 -0.00188 -0.00014
Cl10 -0.00082 -0.00017 0.00002
Cl11 -0.00085 0.00083 0.00048
Cl12 0.00140 -0.00050 -0.00043
Cl13 -0.00079 0.00225 0.00003
Cl14 0.00084 -0.00124 -0.00239
Cl15 0.00198 -0.00357 -0.00044
Cl16 -0.00249 0.00084 0.00092
Cl17 -0.00014 -0.00006 -0.00003
Cl18 0.00099 -0.00127 -0.00140
Cl19 -0.00083 0.00043 0.00092
Cl20 -0.00199 -0.00132 -0.00217
Cl21 0.00507 -0.01224 0.05161
Cl22 -0.00034 0.00088 0.00147
Cl23 0.00001 0.00071 0.00011
Cl24 0.00164 0.00085 -0.00452
Cl25 -0.00011 0.00060 0.00026
Cl26 0.00103 0.01073 -0.01031
Cl27 0.00050 -0.00054 -0.00056
Cl28 -0.00006 0.00118 0.00075
Cl29 0.00151 -0.00100 -0.00160
Cl30 -0.01186 -0.00416 -0.00825
Cl31 0.01022 0.00035 -0.00907
Cl32 0.00043 -0.00062 -0.00099
Cl33 0.00106 -0.00085 -0.00014
Cl34 -0.00292 -0.00859 -0.00310
Cl35 -0.00070 0.00019 0.00012
Cl36 0.00293 -0.00044 -0.00188
Cl37 -0.00006 0.00108 -0.00037
Cl38 0.00053 -0.00070 -0.00030
Cl39 0.00109 -0.00060 -0.00016
Cl40 -0.00072 0.00079 0.00028
Cl41 -0.00458 0.00435 0.00351
Cl42 0.00114 0.00120 0.00088
Bi1 0.00275 0.00069 -0.00017
Bi2 -0.00021 0.00077 -0.00014
Bi3 -0.00116 0.00215 0.00082
Bi4 -0.00099 0.00071 0.00264

Cl22 moved by 0.01500 0.00004 0.00003
Al1 0.00036 0.00342 -0.00580
Al2 -0.00059 0.00030 0.00104
Al3 -0.00353 -0.00146 0.00186
Al4 -0.00644 -0.00070 0.00043
Al5 0.00045 -0.00022 0.00056
Al6 0.04324 -0.00337 -0.00215
Al7 -0.00093 0.00048 0.00035
Al8 -0.00018 0.00310 -0.00066
Al9 -0.00180 0.00165 0.00037
Al10 -0.00075 0.00123 -0.00001
Cl1 -0.00022 0.00018 0.00019
Cl2 0.00117 -0.00225 -0.00008
Cl3 -0.00075 -0.00168 0.00060
Cl4 -0.00098 0.00030 0.00092
Cl5 -0.00195 0.00101 0.00015
Cl6 0.00115 -0.00051 -0.00047
Cl7 0.00096 0.00144 -0.00028
Cl8 0.00910 -0.01123 0.00483
Cl9 0.00165 0.00064 -0.00088
Cl10 0.00001 0.00036 -0.00012
Cl11 -0.00009 0.00074 0.00031
Cl12 0.00093 -0.00048 -0.00051
Cl13 -0.00073 0.00216 0.00067
Cl14 0.00021 -0.00343 0.00641
Cl15 0.00255 -0.00347 -0.00030
Cl16 -0.00217 0.00041 0.00247
Cl17 -0.00021 -0.00031 -0.00013
Cl18 0.00177 -0.00109 -0.00125
Cl19 -0.00051 0.00075 0.00023
Cl20 0.00255 -0.00166 -0.00274
Cl21 0.00304 -0.00029 -0.00040
Cl22 -0.09612 0.00874 0.00979
Cl23 -0.00192 0.00017 0.00048
Cl24 0.00276 -0.00108 -0.00059
Cl25 0.00008 0.00035 0.00074
Cl26 0.00080 -0.00039 -0.00096
Cl27 -0.00007 -0.00100 -0.00015
Cl28 0.00047 0.00104 0.00151
Cl29 0.00002 0.00185 0.00169
Cl30 0.00712 -0.00677 -0.01655
Cl31 0.00789 0.00041 0.01254
Cl32 0.00044 -0.00087 -0.00015
Cl33 0.00087 -0.00228 -0.00080
Cl34 0.00045 0.00050 0.00073
Cl35 -0.00016 0.00031 0.00012
Cl36 0.00307 -0.00089 -0.00031
Cl37 -0.00027 0.00046 0.00102
Cl38 0.00092 -0.00043 -0.00083
Cl39 0.00095 -0.00125 -0.00014
Cl40 -0.00055 0.00049 0.00029
Cl41 0.01500 0.01155 -0.00228
Cl42 0.00289 -0.00103 -0.00086
Bi1 0.01133 -0.00043 -0.00941
Bi2 0.00103 0.00141 -0.00145
Bi3 -0.00200 0.00223 -0.00022
Bi4 -0.00229 0.00091 0.00016

Cl22 moved by -0.01500 -0.00004 -0.00003
Al1 -0.00195 -0.00122 0.00414
Al2 -0.00032 0.00095 -0.00126
Al3 0.00143 0.00225 0.00156
Al4 0.00720 -0.00032 -0.00010
Al5 -0.00055 -0.00083 0.00097
Al6 -0.04972 0.00211 0.00272
Al7 -0.00102 0.00115 -0.00081
Al8 -0.00103 -0.00302 0.00295
Al9 -0.00028 0.00071 0.00025
Al10 0.00162 -0.00107 -0.00122
Cl1 -0.00059 0.00073 -0.00029
Cl2 0.00099 -0.00190 -0.00039
Cl3 0.00053 -0.00080 -0.00085
Cl4 -0.00057 0.00051 0.00141
Cl5 -0.00127 0.00169 -0.00048
Cl6 0.00136 -0.00044 -0.00024
Cl7 -0.00152 -0.00040 0.00140
Cl8 -0.00824 0.01062 -0.00598
Cl9 -0.00045 -0.00404 0.00037
Cl10 -0.00145 0.00017 0.00004
Cl11 -0.00094 0.00093 0.00043
Cl12 0.00168 -0.00068 -0.00055
Cl13 -0.00064 0.00203 0.00017
Cl14 0.00166 0.00082 -0.01081
Cl15 0.00163 -0.00377 -0.00046
Cl16 -0.00228 0.00096 0.00046
Cl17 -0.00033 -0.00013 0.00006
Cl18 0.00036 -0.00158 -0.00164
Cl19 -0.00077 -0.00035 0.00118
Cl20 -0.00182 0.00006 0.00191
Cl21 -0.00073 -0.00074 0.00033
Cl22 0.10081 -0.00725 -0.00821
Cl23 0.00093 0.00010 0.00032
Cl24 0.00111 -0.00069 -0.00266
Cl25 -0.00038 0.00076 0.00060
Cl26 -0.00008 -0.00067 0.00051
Cl27 0.00137 -0.00015 -0.00070
Cl28 -0.00054 0.00151 0.00078
Cl29 -0.00019 -0.00039 -0.00124
Cl30 -0.00501 0.00540 0.01577
Cl31 -0.00847 0.00028 -0.01239
Cl32 0.00065 -0.00075 -0.00081
Cl33 0.00119 0.00045 0.00025
Cl34 -0.00235 0.00041 0.00027
Cl35 -0.00123 0.00000 0.00017
Cl36 0.00269 0.00010 -0.00248
Cl37 0.00004 0.00130 -0.00125
Cl38 0.00031 -0.00115 -0.00034
Cl39 0.00022 -0.00134 0.00010
Cl40 0.00005 0.00061 0.00082
Cl41 -0.01625 -0.00962 0.00240
Cl42 -0.00316 0.00063 -0.00034
Bi1 -0.01201 0.00179 0.01084
Bi2 -0.00077 0.00126 -0.00008
Bi3 -0.00023 0.00214 0.00016
Bi4 -0.00072 0.00087 0.00222

Cl22 moved by 0.00367 0.01454 -0.00002
Al1 -0.00118 0.00383 -0.00067
Al2 -0.00057 0.00006 0.00108
Al3 -0.00267 -0.00075 0.00240
Al4 -0.00483 0.00034 0.00064
Al5 0.00009 -0.00023 0.00065
Al6 0.00249 0.00838 0.00130
Al7 -0.00106 -0.00030 0.00032
Al8 -0.00072 0.00412 0.00088
Al9 -0.00139 0.00094 0.00033
Al10 0.00016 0.00009 -0.00066
Cl1 -0.00030 0.00029 0.00044
Cl2 0.00112 -0.00206 -0.00011
Cl3 0.00003 -0.00119 -0.00016
Cl4 -0.00069 0.00070 0.00139
Cl5 -0.00162 0.00136 -0.00023
Cl6 0.00117 -0.00047 -0.00046
Cl7 0.00068 0.00180 -0.00048
Cl8 -0.00675 0.00417 -0.00386
Cl9 0.00177 -0.00002 0.00050
Cl10 -0.00050 0.00038 -0.00013
Cl11 -0.00053 0.00113 0.00026
Cl12 0.00133 -0.00043 -0.00033
Cl13 -0.00065 0.00225 0.00066
Cl14 -0.00013 -0.00352 0.00676
Cl15 0.00227 -0.00370 -0.00023
Cl16 -0.00217 0.00051 0.00222
Cl17 -0.00026 0.00001 -0.00020
Cl18 0.00149 -0.00118 -0.00136
Cl19 -0.00055 0.00048 0.00029
Cl20 0.00051 -0.00096 -0.00008
Cl21 0.00186 -0.00147 -0.00014
Cl22 -0.01676 -0.03806 -0.02250
Cl23 -0.00065 0.00121 -0.00235
Cl24 0.00206 -0.00117 -0.00153
Cl25 -0.00010 0.00058 0.00080
Cl26 0.00077 -0.00052 -0.00112
Cl27 0.00034 -0.00116 -0.00029
Cl28 0.00034 0.00102 0.00148
Cl29 0.00107 0.00120 -0.00036
Cl30 -0.00031 -0.00354 -0.00202
Cl31 0.00429 -0.00173 0.00617
Cl32 0.00054 -0.00090 -0.00018
Cl33 -0.00022 0.00436 0.00254
Cl34 0.00000 0.00059 0.00102
Cl35 -0.00052 0.00006 0.00021
Cl36 0.00321 -0.00093 -0.00035
Cl37 -0.00031 -0.00196 -0.00282
Cl38 0.00076 -0.00051 -0.00091
Cl39 0.00080 -0.00108 -0.00015
Cl40 -0.00045 0.00051 0.00033
Cl41 0.01696 0.00981 -0.00233
Cl42 -0.00018 -0.00004 -0.00080
Bi1 0.00383 0.01282 0.01659
Bi2 -0.00015 0.00137 -0.00166
Bi3 -0.00198 0.00253 -0.00145
Bi4 -0.00174 0.00101 0.00067

Cl22 moved by -0.00367 -0.01454 0.00002
Al1 -0.00041 -0.00162 -0.00104
Al2 -0.00034 0.00119 -0.00129
Al3 0.00053 0.00156 0.00102
Al4 0.00561 -0.00137 -0.00030
Al5 -0.00019 -0.00082 0.00087
Al6 -0.00332 -0.00994 -0.00074
Al7 -0.00090 0.00194 -0.00079
Al8 -0.00049 -0.00399 0.00138
Al9 -0.00069 0.00143 0.00030
Al10 0.00070 0.00007 -0.00059
Cl1 -0.00051 0.00062 -0.00053
Cl2 0.00104 -0.00209 -0.00036
Cl3 -0.00026 -0.00130 -0.00008
Cl4 -0.00086 0.00011 0.00094
Cl5 -0.00161 0.00134 -0.00009
Cl6 0.00134 -0.00048 -0.00025
Cl7 -0.00124 -0.00077 0.00159
Cl8 0.00764 -0.00498 0.00278
Cl9 -0.00053 -0.00331 -0.00095
Cl10 -0.00094 0.00015 0.00005
Cl11 -0.00049 0.00054 0.00049
Cl12 0.00128 -0.00073 -0.00072
Cl13 -0.00072 0.00194 0.00019
Cl14 0.00196 0.00089 -0.01099
Cl15 0.00191 -0.00354 -0.00053
Cl16 -0.00228 0.00085 0.00071
Cl17 -0.00027 -0.00046 0.00014
Cl18 0.00065 -0.00150 -0.00153
Cl19 -0.00073 -0.00009 0.00113
Cl20 0.00014 -0.00062 -0.00065
Cl21 0.00046 0.00045 0.00006
Cl22 0.01569 0.04020 0.02381
Cl23 -0.00035 -0.00092 0.00306
Cl24 0.00181 -0.00060 -0.00172
Cl25 -0.00020 0.00053 0.00054
Cl26 -0.00005 -0.00054 0.00066
Cl27 0.00096 0.00001 -0.00055
Cl28 -0.00040 0.00153 0.00082
Cl29 -0.00127 0.00022 0.00073
Cl30 0.00265 0.00203 0.00087
Cl31 -0.00474 0.00249 -0.00578
Cl32 0.00054 -0.00072 -0.00077
Cl33 0.00234 -0.00639 -0.00324
Cl34 -0.00190 0.00032 -0.00001
Cl35 -0.00086 0.00025 0.00008
Cl36 0.00257 0.00013 -0.00242
Cl37 0.00008 0.00369 0.00264
Cl38 0.00047 -0.00107 -0.00026
Cl39 0.00037 -0.00152 0.00011
Cl40 -0.00006 0.00058 0.00077
Cl41 -0.01837 -0.00780 0.00246
Cl42 -0.00016 -0.00031 -0.00040
Bi1 -0.00450 -0.01152 -0.01481
Bi2 0.00042 0.00130 0.00012
Bi3 -0.00027 0.00185 0.00137
Bi4 -0.00128 0.00077 0.00172

Cl22 moved by 0.00012 0.00059 0.01499
Al1 -0.00168 0.00531 -0.00523
Al2 -0.00041 -0.00005 0.00097
Al3 -0.00328 -0.00118 0.00351
Al4 -0.00095 -0.00072 0.00148
Al5 0.00054 0.00054 -0.00058
Al6 -0.01926 0.00205 0.01389
Al7 -0.00144 -0.00118 0.00130
Al8 -0.00066 0.00760 -0.00201
Al9 -0.00111 0.00098 0.00024
Al10 0.00163 -0.00005 -0.00119
Cl1 -0.00037 0.00016 0.00088
Cl2 0.00110 -0.00221 0.00029
Cl3 -0.00020 -0.00157 0.00030
Cl4 -0.00085 0.00091 0.00150
Cl5 -0.00194 0.00071 0.00039
Cl6 0.00111 -0.00049 -0.00021
Cl7 -0.00003 0.00114 -0.00035
Cl8 0.00491 -0.00574 -0.00024
Cl9 0.00265 0.00260 -0.00370
Cl10 -0.00065 0.00038 -0.00038
Cl11 -0.00073 0.00120 0.00024
Cl12 0.00132 -0.00038 -0.00054
Cl13 -0.00063 0.00214 0.00133
Cl14 -0.00133 -0.00651 0.01676
Cl15 0.00246 -0.00360 -0.00001
Cl16 -0.00190 0.00048 0.00327
Cl17 -0.00044 0.00010 -0.00019
Cl18 0.00163 -0.00114 -0.00148
Cl19 -0.00037 0.00039 -0.00029
Cl20 -0.00131 -0.00040 0.00238
Cl21 0.00179 -0.00072 -0.00087
Cl22 0.00796 -0.02801 -0.11001
Cl23 -0.00118 -0.00476 0.00598
Cl24 0.00281 -0.00130 -0.00014
Cl25 -0.00025 0.00073 0.00169
Cl26 0.00056 -0.00057 -0.00119
Cl27 -0.00027 -0.00192 0.00012
Cl28 0.00133 0.00104 0.00277
Cl29 0.00313 0.00104 -0.00250
Cl30 -0.00836 0.00181 0.00371
Cl31 0.01236 -0.00028 0.01422
Cl32 0.00073 -0.00174 0.00086
Cl33 -0.00014 0.00398 0.00101
Cl34 -0.00071 0.00050 0.00046
Cl35 -0.00023 0.00008 0.00038
Cl36 0.00369 -0.00145 0.00124
Cl37 -0.00009 -0.00111 0.00229
Cl38 0.00102 -0.00008 -0.00160
Cl39 0.00068 -0.00109 -0.00008
Cl40 -0.00055 0.00042 0.00037
Cl41 0.00095 0.00144 -0.00184
Cl42 -0.00032 -0.00049 -0.00085
Bi1 0.00227 0.02373 0.06084
Bi2 0.00047 0.00389 -0.00321
Bi3 -0.00326 0.00223 -0.00427
Bi4 -0.00223 0.00117 -0.00167

Cl22 moved by -0.00012 -0.00059 -0.01499
Al1 0.00010 -0.00312 0.00345
Al2 -0.00050 0.00128 -0.00114
Al3 0.00112 0.00198 -0.00008
Al4 0.00161 -0.00028 -0.00114
Al5 -0.00063 -0.00158 0.00212
Al6 0.01827 -0.00362 -0.01346
Al7 -0.00052 0.00282 -0.00178
Al8 -0.00055 -0.00735 0.00428
Al9 -0.00098 0.00138 0.00041
Al10 -0.00079 0.00020 -0.00007
Cl1 -0.00043 0.00075 -0.00095
Cl2 0.00106 -0.00194 -0.00076
Cl3 -0.00004 -0.00092 -0.00053
Cl4 -0.00070 -0.00010 0.00083
Cl5 -0.00129 0.00198 -0.00072
Cl6 0.00140 -0.00046 -0.00051
Cl7 -0.00051 -0.00006 0.00143
Cl8 -0.00383 0.00482 -0.00072
Cl9 -0.00141 -0.00590 0.00310
Cl10 -0.00079 0.00015 0.00029
Cl11 -0.00028 0.00047 0.00052
Cl12 0.00130 -0.00078 -0.00050
Cl13 -0.00074 0.00205 -0.00048
Cl14 0.00311 0.00377 -0.02062
Cl15 0.00173 -0.00364 -0.00075
Cl16 -0.00256 0.00088 -0.00032
Cl17 -0.00009 -0.00054 0.00011
Cl18 0.00051 -0.00154 -0.00141
Cl19 -0.00091 0.00000 0.00170
Cl20 0.00202 -0.00119 -0.00311
Cl21 0.00054 -0.00032 0.00080
Cl22 -0.00959 0.02800 0.10776
Cl23 0.00019 0.00520 -0.00539
Cl24 0.00107 -0.00047 -0.00309
Cl25 -0.00004 0.00039 -0.00036
Cl26 0.00017 -0.00049 0.00071
Cl27 0.00155 0.00075 -0.00096
Cl28 -0.00138 0.00151 -0.00045
Cl29 -0.00329 0.00036 0.00282
Cl30 0.01045 -0.00323 -0.00472
Cl31 -0.01312 0.00097 -0.01405
Cl32 0.00035 0.00014 -0.00182
Cl33 0.00223 -0.00593 -0.00158
Cl34 -0.00117 0.00042 0.00057
Cl35 -0.00115 0.00023 -0.00009
Cl36 0.00209 0.00064 -0.00397
Cl37 -0.00014 0.00281 -0.00242
Cl38 0.00022 -0.00149 0.00042
Cl39 0.00049 -0.00150 0.00003
Cl40 0.00004 0.00067 0.00072
Cl41 -0.00173 0.00088 0.00187
Cl42 -0.00002 0.00014 -0.00035
Bi1 -0.00242 -0.02067 -0.05547
Bi2 -0.00021 -0.00125 0.00165
Bi3 0.00098 0.00216 0.00413
Bi4 -0.00078 0.00060 0.00405

Cl23 moved by 0.01500 0.00004 0.00003
Al1 0.04276 -0.00298 -0.00111
Al2 -0.00020 0.00073 0.00068
Al3 -0.00131 0.00061 0.00041
Al4 -0.00028 -0.00133 0.00060
Al5 -0.00003 -0.00080 0.00415
Al6 0.00047 -0.00395 0.00471
Al7 -0.00304 -0.00038 -0.00119
Al8 -0.00076 -0.00064 0.00178
Al9 -0.00120 0.00168 0.00023
Al10 -0.00019 0.00158 -0.00126
Cl1 -0.00010 -0.00027 0.00018
Cl2 0.00108 -0.00236 -0.00002
Cl3 0.00546 -0.01722 0.00415
Cl4 -0.00102 0.00029 0.00120
Cl5 -0.00131 0.00160 -0.00052
Cl6 0.00084 -0.00048 -0.00096
Cl7 -0.00022 0.00055 0.00041
Cl8 0.00963 -0.00069 -0.01175
Cl9 0.00037 -0.00186 -0.00012
Cl10 -0.00026 0.00017 0.00005
Cl11 0.00005 0.00090 0.00050
Cl12 0.00181 0.00058 0.00115
Cl13 -0.00108 0.00151 -0.00183
Cl14 0.00089 -0.00108 -0.00235
Cl15 0.01025 -0.00418 -0.00452
Cl16 0.01476 0.00210 0.01672
Cl17 -0.00038 -0.00044 -0.00006
Cl18 0.00136 -0.00146 -0.00153
Cl19 0.00001 0.00066 0.00210
Cl20 0.00219 -0.00387 0.00038
Cl21 0.00187 0.00020 -0.00057
Cl22 -0.00209 0.00104 -0.00007
Cl23 -0.09699 0.00879 -0.00148
Cl24 0.00390 -0.00117 -0.00082
Cl25 0.00013 0.00038 0.00113
Cl26 0.00041 -0.00037 -0.00057
Cl27 0.00084 0.00005 -0.00111
Cl28 -0.00008 0.00122 0.00082
Cl29 -0.00027 0.00047 0.00033
Cl30 0.00051 -0.00039 -0.00148
Cl31 0.00977 0.01225 -0.00532
Cl32 -0.00201 0.00652 -0.00493
Cl33 0.00139 -0.00084 -0.00016
Cl34 -0.00021 0.00034 0.00060
Cl35 0.00016 0.00077 0.00003
Cl36 0.00304 -0.00048 -0.00168
Cl37 -0.00010 0.00106 -0.00043
Cl38 0.00080 -0.00066 -0.00023
Cl39 0.00058 -0.00142 -0.00006
Cl40 -0.00046 0.00063 0.00011
Cl41 -0.00043 0.00176 -0.00061
Cl42 0.00017 -0.00016 -0.00034
Bi1 0.00067 0.00084 0.00152
Bi2 0.01218 -0.00631 0.00243
Bi3 -0.00320 0.00520 0.00137
Bi4 -0.01115 0.00127 -0.00064

Cl23 moved by -0.01500 -0.00004 -0.00003
Al1 -0.05006 0.00550 -0.00053
Al2 -0.00071 0.00051 -0.00089
Al3 -0.00081 0.00019 0.00300
Al4 0.00104 0.00032 -0.00027
Al5 -0.00006 -0.00024 -0.00269
Al6 -0.00135 0.00237 -0.00409
Al7 0.00110 0.00200 0.00074
Al8 -0.00043 0.00081 0.00049
Al9 -0.00089 0.00067 0.00040
Al10 0.00105 -0.00141 0.00001
Cl1 -0.00070 0.00117 -0.00026
Cl2 0.00108 -0.00178 -0.00045
Cl3 -0.00582 0.01500 -0.00444
Cl4 -0.00058 0.00057 0.00109
Cl5 -0.00193 0.00109 0.00020
Cl6 0.00168 -0.00047 0.00026
Cl7 -0.00034 0.00050 0.00069
Cl8 -0.00879 -0.00010 0.01092
Cl9 0.00086 -0.00150 -0.00041
Cl10 -0.00117 0.00036 -0.00013
Cl11 -0.00108 0.00077 0.00024
Cl12 0.00078 -0.00176 -0.00223
Cl13 -0.00027 0.00269 0.00271
Cl14 0.00093 -0.00158 -0.00187
Cl15 -0.00597 -0.00308 0.00364
Cl16 -0.01943 -0.00078 -0.01410
Cl17 -0.00015 0.00001 -0.00001
Cl18 0.00078 -0.00122 -0.00136
Cl19 -0.00128 -0.00025 -0.00065
Cl20 -0.00148 0.00220 -0.00108
Cl21 0.00044 -0.00124 0.00050
Cl22 0.00076 0.00064 0.00131
Cl23 0.10216 -0.00862 0.00227
Cl24 -0.00003 -0.00060 -0.00242
Cl25 -0.00043 0.00073 0.00020
Cl26 0.00031 -0.00070 0.00011
Cl27 0.00045 -0.00122 0.00028
Cl28 0.00002 0.00133 0.00149
Cl29 0.00008 0.00094 0.00001
Cl30 0.00179 -0.00108 0.00043
Cl31 -0.01039 -0.01179 0.00579
Cl32 0.00315 -0.00824 0.00405
Cl33 0.00067 -0.00102 -0.00041
Cl34 -0.00168 0.00056 0.00041
Cl35 -0.00155 -0.00047 0.00026
Cl36 0.00272 -0.00032 -0.00108
Cl37 -0.00013 0.00069 0.00021
Cl38 0.00042 -0.00091 -0.00094
Cl39 0.00060 -0.00117 0.00001
Cl40 -0.00005 0.00046 0.00099
Cl41 -0.00055 0.00046 0.00068
Cl42 -0.00052 -0.00019 -0.00085
Bi1 -0.00143 0.00061 0.00014
Bi2 -0.01189 0.00886 -0.00390
Bi3 0.00095 -0.00079 -0.00146
Bi4 0.00813 0.00051 0.00301

Cl23 moved by 0.00367 0.01454 -0.00002
Al1 -0.00690 0.01422 -0.00249
Al2 0.00005 0.00068 0.00144
Al3 -0.00106 0.00121 0.00148
Al4 -0.00030 -0.00176 0.00066
Al5 -0.00084 -0.00106 0.00861
Al6 -0.00137 -0.00121 0.00586
Al7 -0.00355 0.00038 -0.00267
Al8 -0.00193 -0.00162 0.00041
Al9 -0.00087 0.00194 0.00038
Al10 -0.00006 -0.00154 -0.00083
Cl1 -0.00053 0.00130 -0.00001
Cl2 0.00103 -0.00267 -0.00011
Cl3 -0.00858 0.00254 -0.00162
Cl4 0.00353 -0.00081 0.00397
Cl5 -0.00038 0.00254 -0.00072
Cl6 0.00049 -0.00057 -0.00179
Cl7 -0.00024 0.00075 0.00034
Cl8 0.00206 -0.00264 -0.00301
Cl9 0.00035 -0.00216 -0.00018
Cl10 -0.00059 0.00006 -0.00016
Cl11 -0.00017 0.00128 0.00070
Cl12 0.00345 0.00185 0.00345
Cl13 -0.00204 0.00026 -0.00485
Cl14 0.00112 -0.00100 -0.00274
Cl15 0.00400 -0.00374 -0.00106
Cl16 0.00662 -0.00083 0.00904
Cl17 -0.00063 -0.00055 -0.00016
Cl18 0.00119 -0.00152 -0.00157
Cl19 -0.00019 -0.00045 0.00151
Cl20 -0.00101 0.00121 -0.00053
Cl21 0.00190 0.00001 -0.00073
Cl22 -0.00098 0.00194 -0.00438
Cl23 -0.01616 -0.08364 0.02469
Cl24 0.00282 -0.00179 -0.00124
Cl25 -0.00007 0.00025 0.00113
Cl26 0.00038 -0.00016 -0.00083
Cl27 0.00167 0.00079 -0.00167
Cl28 -0.00002 0.00162 0.00156
Cl29 -0.00031 0.00037 0.00026
Cl30 0.00108 -0.00076 -0.00116
Cl31 0.01477 0.01334 -0.00729
Cl32 -0.00481 0.01439 -0.01017
Cl33 0.00169 -0.00022 -0.00021
Cl34 -0.00077 0.00086 0.00071
Cl35 -0.00093 0.00075 0.00018
Cl36 0.00306 0.00122 0.00092
Cl37 0.00010 0.00123 -0.00078
Cl38 0.00089 -0.00103 -0.00009
Cl39 0.00037 -0.00139 -0.00016
Cl40 -0.00043 0.00069 -0.00024
Cl41 -0.00007 0.00212 -0.00078
Cl42 -0.00014 0.00006 -0.00057
Bi1 0.00039 0.00162 0.00340
Bi2 0.00763 0.04018 -0.01480
Bi3 0.00114 -0.00022 -0.00162
Bi4 -0.00588 0.00170 0.00053

Cl23 moved by -0.00367 -0.01454 0.00002
Al1 0.00500 -0.01203 0.00077
Al2 -0.00095 0.00057 -0.00162
Al3 -0.00107 -0.00039 0.00195
Al4 0.00106 0.00074 -0.00032
Al5 0.00074 0.00002 -0.00697
Al6 0.00049 -0.00047 -0.00522
Al7 0.00156 0.00126 0.00219
Al8 0.00071 0.00175 0.00188
Al9 -0.00121 0.00044 0.00026
Al10 0.00091 0.00169 -0.00042
Cl1 -0.00027 -0.00039 -0.00008
Cl2 0.00114 -0.00148 -0.00035
Cl3 0.00821 -0.00506 0.00137
Cl4 -0.00504 0.00160 -0.00160
Cl5 -0.00283 0.00017 0.00038
Cl6 0.00201 -0.00038 0.00105
Cl7 -0.00031 0.00030 0.00076
Cl8 -0.00094 0.00185 0.00180
Cl9 0.00087 -0.00121 -0.00035
Cl10 -0.00084 0.00046 0.00008
Cl11 -0.00085 0.00039 0.00005
Cl12 -0.00080 -0.00291 -0.00444
Cl13 0.00064 0.00389 0.00561
Cl14 0.00072 -0.00165 -0.00148
Cl15 0.00019 -0.00350 0.00030
Cl16 -0.01095 0.00225 -0.00601
Cl17 0.00009 0.00010 0.00009
Cl18 0.00095 -0.00116 -0.00132
Cl19 -0.00109 0.00083 -0.00009
Cl20 0.00169 -0.00279 -0.00018
Cl21 0.00040 -0.00103 0.00066
Cl22 -0.00036 -0.00027 0.00572
Cl23 0.01535 0.08135 -0.02271
Cl24 0.00108 0.00002 -0.00200
Cl25 -0.00023 0.00086 0.00021
Cl26 0.00034 -0.00090 0.00036
Cl27 -0.00036 -0.00193 0.00081
Cl28 -0.00004 0.00094 0.00075
Cl29 0.00012 0.00104 0.00008
Cl30 0.00120 -0.00069 0.00009
Cl31 -0.01563 -0.01289 0.00782
Cl32 0.00577 -0.01569 0.00905
Cl33 0.00039 -0.00163 -0.00036
Cl34 -0.00113 0.00005 0.00031
Cl35 -0.00045 -0.00042 0.00011
Cl36 0.00272 -0.00207 -0.00373
Cl37 -0.00032 0.00053 0.00055
Cl38 0.00034 -0.00056 -0.00109
Cl39 0.00080 -0.00120 0.00011
Cl40 -0.00008 0.00040 0.00133
Cl41 -0.00091 0.00011 0.00084
Cl42 -0.00021 -0.00041 -0.00063
Bi1 -0.00114 -0.00019 -0.00172
Bi2 -0.00684 -0.03494 0.01206
Bi3 -0.00341 0.00458 0.00150
Bi4 0.00280 0.00008 0.00183

Cl23 moved by 0.00012 0.00059 0.01499
Al1 0.00773 -0.00024 0.00867
Al2 -0.00052 0.00070 -0.00106
Al3 -0.00109 0.00010 0.00123
Al4 0.00070 0.00009 -0.00012
Al5 0.00007 -0.00104 -0.00197
Al6 -0.00021 0.00221 -0.00151
Al7 -0.00086 0.00082 0.00075
Al8 -0.00006 0.00050 0.00044
Al9 -0.00115 0.00124 -0.00084
Al10 0.00051 0.00035 -0.00010
Cl1 -0.00042 0.00056 -0.00047
Cl2 0.00101 -0.00235 0.00028
Cl3 0.00059 -0.00124 -0.00248
Cl4 -0.00261 0.00087 -0.00004
Cl5 -0.00195 0.00118 0.00017
Cl6 0.00147 -0.00040 0.00024
Cl7 -0.00031 0.00048 0.00076
Cl8 -0.01018 -0.00020 0.00860
Cl9 0.00080 -0.00165 -0.00031
Cl10 -0.00079 0.00037 0.00042
Cl11 -0.00060 0.00077 0.00017
Cl12 0.00131 0.00095 -0.00342
Cl13 -0.00070 0.00273 -0.00028
Cl14 0.00081 -0.00148 -0.00140
Cl15 0.00035 -0.00297 0.00142
Cl16 0.01205 0.00202 0.01034
Cl17 -0.00027 -0.00021 0.00014
Cl18 0.00111 -0.00124 -0.00105
Cl19 -0.00028 0.00064 0.00092
Cl20 0.00073 -0.00143 -0.00074
Cl21 0.00076 -0.00114 0.00024
Cl22 -0.00061 -0.00198 0.00632
Cl23 -0.00281 0.02167 -0.04043
Cl24 0.00137 -0.00072 -0.00283
Cl25 -0.00010 0.00038 0.00100
Cl26 0.00033 -0.00067 0.00016
Cl27 0.00032 -0.00092 0.00007
Cl28 -0.00002 0.00118 0.00107
Cl29 0.00006 0.00077 0.00020
Cl30 0.00144 -0.00085 0.00022
Cl31 -0.00381 -0.00334 -0.00006
Cl32 0.00246 -0.00591 0.00316
Cl33 0.00108 -0.00102 -0.00038
Cl34 -0.00108 0.00026 0.00031
Cl35 -0.00026 0.00024 0.00004
Cl36 0.00300 0.00037 -0.00076
Cl37 -0.00020 0.00065 0.00051
Cl38 0.00046 -0.00069 -0.00068
Cl39 0.00061 -0.00130 0.00019
Cl40 -0.00019 0.00062 0.00091
Cl41 -0.00067 0.00085 0.00020
Cl42 -0.00024 -0.00024 -0.00064
Bi1 -0.00110 0.00047 -0.00151
Bi2 -0.00208 -0.01416 0.01063
Bi3 -0.00167 0.00172 0.00138
Bi4 -0.00430 0.00165 0.00190

Cl23 moved by -0.00012 -0.00059 -0.01499
Al1 -0.00907 0.00239 -0.01024
Al2 -0.00039 0.00054 0.00085
Al3 -0.00104 0.00071 0.00218
Al4 0.00006 -0.00110 0.00046
Al5 -0.00016 -0.00001 0.00347
Al6 -0.00067 -0.00379 0.00215
Al7 -0.00112 0.00081 -0.00122
Al8 -0.00114 -0.00034 0.00182
Al9 -0.00094 0.00113 0.00147
Al10 0.00034 -0.00018 -0.00116
Cl1 -0.00038 0.00034 0.00038
Cl2 0.00116 -0.00179 -0.00075
Cl3 -0.00077 -0.00135 0.00228
Cl4 0.00105 -0.00006 0.00235
Cl5 -0.00128 0.00152 -0.00049
Cl6 0.00104 -0.00055 -0.00096
Cl7 -0.00025 0.00058 0.00034
Cl8 0.01094 -0.00059 -0.00952
Cl9 0.00042 -0.00172 -0.00022
Cl10 -0.00065 0.00015 -0.00050
Cl11 -0.00042 0.00090 0.00058
Cl12 0.00132 -0.00207 0.00240
Cl13 -0.00066 0.00148 0.00116
Cl14 0.00102 -0.00117 -0.00282
Cl15 0.00392 -0.00427 -0.00224
Cl16 -0.01678 -0.00069 -0.00755
Cl17 -0.00026 -0.00023 -0.00021
Cl18 0.00103 -0.00143 -0.00184
Cl19 -0.00099 -0.00024 0.00050
Cl20 -0.00007 -0.00017 0.00002
Cl21 0.00155 0.00010 -0.00031
Cl22 -0.00074 0.00353 -0.00487
Cl23 0.00182 -0.02124 0.04077
Cl24 0.00252 -0.00105 -0.00042
Cl25 -0.00020 0.00073 0.00034
Cl26 0.00040 -0.00040 -0.00062
Cl27 0.00098 -0.00024 -0.00091
Cl28 -0.00004 0.00137 0.00123
Cl29 -0.00026 0.00064 0.00015
Cl30 0.00085 -0.00061 -0.00127
Cl31 0.00339 0.00411 0.00039
Cl32 -0.00137 0.00426 -0.00410
Cl33 0.00099 -0.00084 -0.00019
Cl34 -0.00081 0.00065 0.00070
Cl35 -0.00113 0.00007 0.00025
Cl36 0.00277 -0.00120 -0.00202
Cl37 -0.00003 0.00110 -0.00073
Cl38 0.00076 -0.00089 -0.00050
Cl39 0.00056 -0.00129 -0.00023
Cl40 -0.00033 0.00047 0.00019
Cl41 -0.00031 0.00138 -0.00015
Cl42 -0.00010 -0.00011 -0.00056
Bi1 0.00034 0.00097 0.00315
Bi2 0.00242 0.01693 -0.01202
Bi3 -0.00057 0.00267 -0.00146
Bi4 0.00127 0.00012 0.00047

Cl24 moved by 0.01500 0.00004 0.00003
Al1 0.05622 -0.00268 -0.00311
Al2 0.00002 0.00095 -0.00054
Al3 -0.00168 0.00046 0.00213
Al4 0.00124 -0.00040 -0.00032
Al5 0.00000 -0.00091 0.00168
Al6 0.00061 0.00162 -0.00435
Al7 -0.00174 0.00196 0.00053
Al8 -0.00108 0.00063 0.00110
Al9 -0.00088 0.00399 -0.00173
Al10 0.00093 -0.00078 0.00001
Cl1 -0.00043 0.00101 -0.00041
Cl2 0.00141 -0.00421 0.00043
Cl3 0.01686 0.01129 -0.00362
Cl4 0.00607 -0.00334 0.00188
Cl5 -0.00130 0.00138 -0.00023
Cl6 0.00093 -0.00047 -0.00045
Cl7 -0.00043 0.00048 0.00083
Cl8 0.01033 -0.00037 0.01378
Cl9 0.00133 -0.00156 -0.00038
Cl10 -0.00055 -0.00005 0.00071
Cl11 -0.00061 0.00044 0.00046
Cl12 0.00252 -0.00057 -0.00054
Cl13 -0.00076 0.00227 -0.00007
Cl14 0.00116 -0.00161 -0.00215
Cl15 0.00191 -0.00338 0.00059
Cl16 0.00383 -0.00219 -0.01528
Cl17 -0.00087 -0.00063 0.00025
Cl18 0.00154 -0.00142 -0.00093
Cl19 0.00137 -0.00098 -0.00213
Cl20 0.00101 0.00087 -0.00070
Cl21 0.00012 -0.00064 0.00027
Cl22 0.00015 0.00076 0.00150
Cl23 0.00147 0.00054 -0.00023
Cl24 -0.10904 0.00686 0.00690
Cl25 -0.00029 0.00013 0.00903
Cl26 0.00021 -0.00050 0.00000
Cl27 0.00061 -0.00062 -0.00048
Cl28 0.00053 0.00136 0.00145
Cl29 0.00047 0.00097 0.00012
Cl30 0.00131 -0.00104 0.00067
Cl31 0.00831 -0.01083 0.00557
Cl32 0.00088 -0.00018 -0.00134
Cl33 0.00145 -0.00089 -0.00045
Cl34 -0.00149 0.00047 0.00049
Cl35 0.00016 0.00250 0.00051
Cl36 0.00387 -0.00032 -0.00131
Cl37 -0.00005 0.00072 0.00010
Cl38 0.00075 -0.00116 -0.00046
Cl39 0.00031 -0.00154 0.00025
Cl40 -0.00040 0.00055 0.00054
Cl41 -0.00105 0.00072 0.00067
Cl42 -0.00045 -0.00020 -0.00073
Bi1 -0.00155 0.00051 -0.00017
Bi2 -0.00879 0.00039 0.00020
Bi3 -0.00455 -0.00006 -0.00068
Bi4 0.00807 -0.00026 -0.00986

Cl24 moved by -0.01500 -0.00004 -0.00003
Al1 -0.05167 0.00445 0.00145
Al2 -0.00092 0.00030 0.00034
Al3 -0.00047 0.00036 0.00127
Al4 -0.00048 -0.00060 0.00065
Al5 -0.00009 -0.00014 -0.00013
Al6 -0.00148 -0.00321 0.00495
Al7 -0.00024 -0.00033 -0.00102
Al8 -0.00012 -0.00047 0.00118
Al9 -0.00121 -0.00156 0.00233
Al10 -0.00009 0.00095 -0.00126
Cl1 -0.00037 -0.00010 0.00031
Cl2 0.00075 0.00001 -0.00089
Cl3 -0.01683 -0.01349 0.00331
Cl4 -0.00772 0.00428 0.00043
Cl5 -0.00192 0.00133 -0.00010
Cl6 0.00157 -0.00048 -0.00026
Cl7 -0.00013 0.00057 0.00028
Cl8 -0.00920 -0.00043 -0.01457
Cl9 -0.00011 -0.00181 -0.00015
Cl10 -0.00088 0.00057 -0.00077
Cl11 -0.00041 0.00121 0.00029
Cl12 0.00010 -0.00059 -0.00050
Cl13 -0.00061 0.00192 0.00091
Cl14 0.00067 -0.00104 -0.00208
Cl15 0.00226 -0.00387 -0.00145
Cl16 -0.00811 0.00348 0.01794
Cl17 0.00033 0.00018 -0.00031
Cl18 0.00061 -0.00126 -0.00196
Cl19 -0.00271 0.00140 0.00364
Cl20 -0.00037 -0.00250 -0.00002
Cl21 0.00219 -0.00038 -0.00035
Cl22 -0.00149 0.00091 -0.00024
Cl23 -0.00246 -0.00026 0.00099
Cl24 0.10640 -0.00841 -0.01050
Cl25 -0.00003 0.00097 -0.00753
Cl26 0.00051 -0.00056 -0.00046
Cl27 0.00068 -0.00054 -0.00037
Cl28 -0.00058 0.00119 0.00086
Cl29 -0.00066 0.00044 0.00023
Cl30 0.00098 -0.00042 -0.00172
Cl31 -0.00865 0.01133 -0.00512
Cl32 0.00020 -0.00142 0.00037
Cl33 0.00062 -0.00097 -0.00012
Cl34 -0.00041 0.00044 0.00053
Cl35 -0.00151 -0.00215 -0.00023
Cl36 0.00191 -0.00048 -0.00145
Cl37 -0.00018 0.00103 -0.00033
Cl38 0.00048 -0.00042 -0.00071
Cl39 0.00086 -0.00105 -0.00030
Cl40 -0.00012 0.00054 0.00056
Cl41 0.00007 0.00150 -0.00061
Cl42 0.00011 -0.00015 -0.00047
Bi1 0.00079 0.00094 0.00183
Bi2 0.00904 0.00229 -0.00173
Bi3 0.00227 0.00447 0.00061
Bi4 -0.01118 0.00206 0.01245

Cl24 moved by 0.00367 0.01454 -0.00002
Al1 0.00910 0.00868 -0.00099
Al2 -0.00023 0.00065 -0.00023
Al3 -0.00121 0.00058 0.00149
Al4 0.00013 -0.00084 -0.00008
Al5 0.00000 -0.00101 0.00154
Al6 -0.00048 0.00123 0.00168
Al7 -0.00128 0.00090 -0.00093
Al8 -0.00080 -0.00006 0.00103
Al9 -0.00104 0.00173 -0.00069
Al10 0.00047 -0.00091 -0.00034
Cl1 -0.00047 0.00072 -0.00020
Cl2 0.00123 -0.00490 0.00114
Cl3 0.01784 0.00887 -0.00320
Cl4 -0.00145 0.00227 0.00167
Cl5 -0.00143 0.00152 -0.00024
Cl6 0.00105 -0.00041 -0.00044
Cl7 -0.00029 0.00059 0.00066
Cl8 0.00447 -0.00260 0.00470
Cl9 0.00072 -0.00178 -0.00020
Cl10 -0.00066 0.00020 0.00016
Cl11 -0.00065 0.00336 0.00138
Cl12 0.00188 -0.00054 -0.00028
Cl13 -0.00085 0.00225 -0.00026
Cl14 0.00096 -0.00134 -0.00211
Cl15 0.00229 -0.00338 -0.00025
Cl16 -0.00362 -0.00153 0.00085
Cl17 -0.00048 -0.00033 0.00007
Cl18 0.00122 -0.00137 -0.00125
Cl19 -0.00083 -0.00011 0.00090
Cl20 0.00102 0.00021 -0.00072
Cl21 0.00119 0.00054 -0.00164
Cl22 -0.00065 0.00058 0.00045
Cl23 -0.00029 -0.00060 0.00043
Cl24 -0.01705 -0.03046 -0.00748
Cl25 -0.00014 0.00080 0.00262
Cl26 0.00036 -0.00041 -0.00026
Cl27 0.00065 -0.00045 -0.00053
Cl28 0.00017 0.00131 0.00122
Cl29 0.00000 0.00068 0.00021
Cl30 0.00120 -0.00090 -0.00014
Cl31 -0.00819 0.00615 -0.00353
Cl32 0.00078 -0.00034 -0.00118
Cl33 0.00108 -0.00057 -0.00036
Cl34 -0.00094 0.00043 0.00064
Cl35 0.00028 0.00099 0.00334
Cl36 0.00326 -0.00034 -0.00129
Cl37 -0.00009 0.00084 -0.00004
Cl38 0.00067 -0.00089 -0.00037
Cl39 0.00048 -0.00138 0.00017
Cl40 -0.00033 0.00060 0.00047
Cl41 -0.00037 0.00125 -0.00011
Cl42 -0.00015 0.00000 -0.00046
Bi1 -0.00064 0.00091 0.00072
Bi2 -0.00524 0.00193 0.00026
Bi3 -0.00264 0.00134 0.00011
Bi4 0.00000 0.00535 0.00192

Cl24 moved by -0.00367 -0.01454 0.00002
Al1 -0.01078 -0.00660 -0.00063
Al2 -0.00068 0.00060 0.00003
Al3 -0.00093 0.00023 0.00191
Al4 0.00062 -0.00016 0.00042
Al5 -0.00009 -0.00004 -0.00001
Al6 -0.00040 -0.00284 -0.00104
Al7 -0.00070 0.00072 0.00046
Al8 -0.00041 0.00020 0.00124
Al9 -0.00104 0.00068 0.00131
Al10 0.00037 0.00107 -0.00091
Cl1 -0.00033 0.00019 0.00012
Cl2 0.00093 0.00072 -0.00162
Cl3 -0.01764 -0.01112 0.00288
Cl4 -0.00012 -0.00143 0.00067
Cl5 -0.00179 0.00118 -0.00009
Cl6 0.00146 -0.00054 -0.00028
Cl7 -0.00026 0.00046 0.00044
Cl8 -0.00351 0.00174 -0.00580
Cl9 0.00051 -0.00159 -0.00032
Cl10 -0.00078 0.00032 -0.00022
Cl11 -0.00038 -0.00158 -0.00057
Cl12 0.00074 -0.00063 -0.00077
Cl13 -0.00052 0.00194 0.00109
Cl14 0.00086 -0.00131 -0.00211
Cl15 0.00191 -0.00386 -0.00054
Cl16 -0.00088 0.00291 0.00218
Cl17 -0.00006 -0.00011 -0.00014
Cl18 0.00092 -0.00131 -0.00164
Cl19 -0.00044 0.00051 0.00052
Cl20 -0.00039 -0.00182 0.00001
Cl21 0.00112 -0.00160 0.00161
Cl22 -0.00068 0.00110 0.00082
Cl23 -0.00071 0.00088 0.00034
Cl24 0.02073 0.02853 0.00373
Cl25 -0.00016 0.00030 -0.00118
Cl26 0.00036 -0.00065 -0.00020
Cl27 0.00065 -0.00071 -0.00032
Cl28 -0.00024 0.00124 0.00109
Cl29 -0.00019 0.00072 0.00014
Cl30 0.00109 -0.00056 -0.00091
Cl31 0.00785 -0.00546 0.00394
Cl32 0.00031 -0.00127 0.00022
Cl33 0.00099 -0.00129 -0.00020
Cl34 -0.00096 0.00048 0.00037
Cl35 -0.00168 -0.00074 -0.00316
Cl36 0.00251 -0.00046 -0.00148
Cl37 -0.00014 0.00091 -0.00018
Cl38 0.00056 -0.00069 -0.00080
Cl39 0.00069 -0.00121 -0.00021
Cl40 -0.00018 0.00049 0.00062
Cl41 -0.00061 0.00097 0.00017
Cl42 -0.00019 -0.00035 -0.00073
Bi1 -0.00012 0.00054 0.00094
Bi2 0.00546 0.00075 -0.00179
Bi3 0.00040 0.00305 -0.00021
Bi4 -0.00307 -0.00351 0.00083

Cl24 moved by 0.00012 0.00059 0.01499
Al1 -0.01960 0.00281 0.01353
Al2 0.00005 0.00198 -0.00165
Al3 -0.00252 0.00038 -0.00158
Al4 0.00074 0.00167 -0.00128
Al5 0.00006 -0.00105 0.00153
Al6 -0.00159 0.00373 -0.00434
Al7 0.00022 0.00012 -0.00078
Al8 -0.00042 0.00001 0.00073
Al9 -0.00141 0.00850 -0.00457
Al10 0.00025 -0.00102 0.00082
Cl1 -0.00041 0.00120 -0.00133
Cl2 0.00116 -0.00769 0.00050
Cl3 0.00041 -0.00111 -0.00242
Cl4 -0.00022 -0.00025 0.00068
Cl5 -0.00150 0.00143 -0.00018
Cl6 0.00090 -0.00055 -0.00024
Cl7 -0.00040 0.00029 0.00140
Cl8 0.01579 -0.00106 0.01545
Cl9 0.00084 -0.00188 0.00030
Cl10 0.00011 -0.00045 0.00226
Cl11 -0.00081 0.00316 0.00048
Cl12 0.00125 -0.00070 -0.00094
Cl13 -0.00079 0.00197 -0.00049
Cl14 0.00074 -0.00123 -0.00099
Cl15 0.00588 -0.00329 -0.00321
Cl16 -0.01158 0.00212 0.00596
Cl17 -0.00120 -0.00147 0.00065
Cl18 0.00216 -0.00162 -0.00006
Cl19 -0.00290 0.00136 0.00392
Cl20 0.00014 -0.00120 -0.00150
Cl21 0.00090 -0.00402 0.00293
Cl22 0.00036 0.00066 0.00209
Cl23 0.00030 0.00030 -0.00083
Cl24 0.01032 -0.01004 -0.10295
Cl25 -0.00124 -0.00084 0.02037
Cl26 0.00022 -0.00098 0.00089
Cl27 0.00047 -0.00035 -0.00053
Cl28 0.00028 0.00115 0.00075
Cl29 0.00053 0.00074 0.00054
Cl30 0.00146 -0.00088 0.00149
Cl31 0.00430 -0.00494 0.00025
Cl32 0.00053 -0.00021 -0.00143
Cl33 0.00087 -0.00078 -0.00039
Cl34 -0.00110 0.00036 0.00041
Cl35 0.00160 0.00574 -0.00107
Cl36 0.00338 -0.00028 -0.00147
Cl37 -0.00018 0.00067 0.00053
Cl38 0.00064 -0.00080 0.00031
Cl39 0.00031 -0.00188 0.00053
Cl40 -0.00040 0.00054 0.00087
Cl41 -0.00041 0.00061 0.00045
Cl42 -0.00023 0.00005 -0.00018
Bi1 -0.00143 0.00093 -0.00230
Bi2 -0.00095 0.00127 0.00180
Bi3 -0.00351 0.00068 0.00332
Bi4 -0.00238 0.00614 0.05103

Cl24 moved by -0.00012 -0.00059 -0.01499
Al1 0.01814 -0.00059 -0.01504
Al2 -0.00096 -0.00075 0.00145
Al3 0.00041 0.00042 0.00502
Al4 0.00001 -0.00266 0.00165
Al5 -0.00015 0.00002 -0.00003
Al6 0.00072 -0.00530 0.00506
Al7 -0.00218 0.00151 0.00035
Al8 -0.00079 0.00014 0.00153
Al9 -0.00067 -0.00627 0.00525
Al10 0.00060 0.00117 -0.00206
Cl1 -0.00039 -0.00030 0.00125
Cl2 0.00101 0.00363 -0.00095
Cl3 -0.00084 -0.00151 0.00223
Cl4 -0.00135 0.00106 0.00165
Cl5 -0.00173 0.00127 -0.00014
Cl6 0.00162 -0.00040 -0.00047
Cl7 -0.00015 0.00077 -0.00031
Cl8 -0.01444 0.00026 -0.01628
Cl9 0.00039 -0.00149 -0.00083
Cl10 -0.00156 0.00098 -0.00237
Cl11 -0.00022 -0.00144 0.00027
Cl12 0.00136 -0.00046 -0.00011
Cl13 -0.00058 0.00222 0.00135
Cl14 0.00109 -0.00142 -0.00323
Cl15 -0.00175 -0.00394 0.00249
Cl16 0.00734 -0.00080 -0.00308
Cl17 0.00067 0.00104 -0.00073
Cl18 -0.00004 -0.00105 -0.00284
Cl19 0.00153 -0.00093 -0.00247
Cl20 0.00052 -0.00037 0.00078
Cl21 0.00141 0.00288 -0.00291
Cl22 -0.00170 0.00100 -0.00084
Cl23 -0.00131 -0.00002 0.00160
Cl24 -0.00634 0.00878 0.10321
Cl25 0.00097 0.00196 -0.01948
Cl26 0.00050 -0.00009 -0.00135
Cl27 0.00082 -0.00081 -0.00030
Cl28 -0.00035 0.00141 0.00156
Cl29 -0.00073 0.00067 -0.00019
Cl30 0.00084 -0.00059 -0.00256
Cl31 -0.00485 0.00576 0.00001
Cl32 0.00055 -0.00142 0.00050
Cl33 0.00119 -0.00108 -0.00018
Cl34 -0.00079 0.00055 0.00059
Cl35 -0.00299 -0.00554 0.00138
Cl36 0.00239 -0.00052 -0.00128
Cl37 -0.00005 0.00108 -0.00075
Cl38 0.00058 -0.00078 -0.00149
Cl39 0.00086 -0.00071 -0.00058
Cl40 -0.00010 0.00055 0.00023
Cl41 -0.00056 0.00162 -0.00041
Cl42 -0.00012 -0.00040 -0.00102
Bi1 0.00067 0.00053 0.00398
Bi2 0.00131 0.00140 -0.00337
Bi3 0.00128 0.00370 -0.00345
Bi4 -0.00109 -0.00472 -0.05226

Cl25 moved by 0.01500 0.00004 0.00003
Al1 -0.00025 0.00088 -0.00131
Al2 0.00030 -0.00303 0.00034
Al3 -0.00097 -0.00066 -0.00097
Al4 0.00050 -0.00101 0.00046
Al5 -0.00053 -0.00051 0.00030
Al6 -0.00032 -0.00090 0.00065
Al7 -0.00102 0.00081 -0.00055
Al8 -0.00079 0.00031 0.00106
Al9 0.00883 -0.00093 0.00073
Al10 0.00059 0.00013 -0.00051
Cl1 -0.00044 0.00054 -0.00010
Cl2 -0.00136 -0.00297 -0.00080
Cl3 -0.00012 -0.00119 -0.00009
Cl4 -0.00070 0.00037 0.00116
Cl5 -0.00144 0.00127 -0.00009
Cl6 0.00134 -0.00017 0.00003
Cl7 -0.00030 0.00109 -0.00009
Cl8 0.00044 -0.00034 -0.00062
Cl9 0.00116 -0.00140 -0.00008
Cl10 -0.00241 -0.00010 0.00111
Cl11 -0.00061 0.00076 0.00042
Cl12 0.00142 -0.00056 -0.00041
Cl13 -0.00061 0.00205 0.00059
Cl14 0.00086 -0.00137 -0.00225
Cl15 0.00121 -0.00387 -0.00211
Cl16 -0.00435 0.00141 0.00293
Cl17 0.00696 0.01336 -0.00423
Cl18 0.00924 -0.00962 0.00391
Cl19 -0.00066 0.00020 0.00069
Cl20 0.00031 -0.00075 -0.00039
Cl21 0.00110 -0.00044 -0.00008
Cl22 -0.00044 0.00083 0.00053
Cl23 -0.00021 0.00016 0.00043
Cl24 0.00180 -0.00084 -0.00275
Cl25 -0.02849 0.00389 0.00515
Cl26 0.00036 -0.00042 -0.00028
Cl27 0.00094 -0.00090 -0.00027
Cl28 -0.00002 0.00124 0.00126
Cl29 0.00179 0.00141 0.00202
Cl30 0.00275 -0.00162 -0.00302
Cl31 -0.00026 0.00038 0.00026
Cl32 0.00060 -0.00085 -0.00037
Cl33 0.00101 -0.00101 -0.00023
Cl34 -0.00105 0.00050 0.00035
Cl35 -0.00074 0.00023 -0.00001
Cl36 0.00290 -0.00042 -0.00134
Cl37 -0.00009 0.00095 -0.00017
Cl38 0.00058 -0.00084 -0.00005
Cl39 -0.00044 -0.00118 -0.00002
Cl40 0.00084 0.00121 0.00077
Cl41 -0.00046 0.00115 -0.00002
Cl42 -0.00030 -0.00015 -0.00068
Bi1 -0.00137 0.00044 0.00115
Bi2 -0.00015 0.00145 -0.00099
Bi3 -0.00120 0.00167 0.00005
Bi4 0.00427 -0.00064 -0.00146

Cl25 moved by -0.01500 -0.00004 -0.00003
Al1 -0.00128 0.00131 -0.00040
Al2 -0.00119 0.00427 -0.00055
Al3 -0.00118 0.00148 0.00439
Al4 0.00025 0.00000 -0.00010
Al5 0.00043 -0.00053 0.00122
Al6 -0.00055 -0.00070 -0.00002
Al7 -0.00094 0.00083 0.00009
Al8 -0.00043 -0.00016 0.00121
Al9 -0.01086 0.00300 -0.00007
Al10 0.00026 0.00002 -0.00074
Cl1 -0.00036 0.00037 0.00002
Cl2 0.00353 -0.00125 0.00026
Cl3 -0.00011 -0.00129 -0.00015
Cl4 -0.00085 0.00044 0.00117
Cl5 -0.00178 0.00143 -0.00023
Cl6 0.00117 -0.00078 -0.00074
Cl7 -0.00026 -0.00004 0.00118
Cl8 0.00054 -0.00048 -0.00046
Cl9 0.00007 -0.00197 -0.00045
Cl10 0.00099 0.00060 -0.00112
Cl11 -0.00042 0.00091 0.00033
Cl12 0.00120 -0.00061 -0.00064
Cl13 -0.00076 0.00213 0.00026
Cl14 0.00097 -0.00128 -0.00198
Cl15 0.00296 -0.00335 0.00142
Cl16 -0.00010 -0.00004 0.00006
Cl17 -0.00738 -0.01354 0.00408
Cl18 -0.00726 0.00715 -0.00689
Cl19 -0.00063 0.00019 0.00072
Cl20 0.00035 -0.00083 -0.00033
Cl21 0.00120 -0.00059 0.00001
Cl22 -0.00090 0.00084 0.00073
Cl23 -0.00077 0.00013 0.00034
Cl24 0.00202 -0.00092 -0.00060
Cl25 0.02809 -0.00262 -0.00318
Cl26 0.00037 -0.00064 -0.00019
Cl27 0.00037 -0.00027 -0.00057
Cl28 -0.00004 0.00132 0.00105
Cl29 -0.00203 -0.00001 -0.00174
Cl30 -0.00042 0.00013 0.00189
Cl31 -0.00020 0.00034 0.00012
Cl32 0.00048 -0.00077 -0.00058
Cl33 0.00106 -0.00085 -0.00034
Cl34 -0.00086 0.00041 0.00066
Cl35 -0.00065 0.00009 0.00033
Cl36 0.00288 -0.00038 -0.00142
Cl37 -0.00014 0.00080 -0.00006
Cl38 0.00065 -0.00075 -0.00113
Cl39 0.00160 -0.00143 -0.00002
Cl40 -0.00134 -0.00011 0.00033
Cl41 -0.00052 0.00108 0.00008
Cl42 -0.00005 -0.00020 -0.00052
Bi1 0.00060 0.00101 0.00052
Bi2 0.00041 0.00121 -0.00056
Bi3 -0.00105 0.00271 -0.00016
Bi4 -0.00719 0.00221 0.00347

Cl25 moved by 0.00367 0.01454 -0.00002
Al1 -0.00016 0.00158 0.00013
Al2 -0.00040 -0.00486 0.00078
Al3 0.00046 0.00239 0.00373
Al4 0.00033 -0.00157 0.00024
Al5 -0.00065 -0.00224 -0.00027
Al6 -0.00061 -0.00107 0.00009
Al7 -0.00095 0.00064 0.00049
Al8 -0.00022 -0.00072 0.00066
Al9 -0.00052 0.05418 -0.00888
Al10 0.00038 -0.00057 -0.00027
Cl1 -0.00043 0.00109 -0.00024
Cl2 -0.00073 0.01146 0.01437
Cl3 -0.00027 -0.00165 -0.00012
Cl4 -0.00086 0.00039 0.00109
Cl5 -0.00190 0.00217 -0.00018
Cl6 0.00166 -0.00002 0.00032
Cl7 -0.00025 0.00165 -0.00022
Cl8 0.00040 -0.00063 -0.00069
Cl9 0.00034 -0.00243 -0.00048
Cl10 -0.00257 0.00185 -0.00750
Cl11 -0.00047 0.00107 0.00022
Cl12 0.00119 -0.00055 -0.00060
Cl13 -0.00058 0.00205 0.00093
Cl14 0.00084 -0.00133 -0.00183
Cl15 0.00252 -0.00380 -0.00135
Cl16 -0.00262 0.00073 0.00080
Cl17 0.01159 0.01497 -0.00550
Cl18 -0.00581 0.00228 -0.00497
Cl19 -0.00091 -0.00002 0.00024
Cl20 0.00034 -0.00046 -0.00077
Cl21 0.00122 -0.00037 -0.00010
Cl22 -0.00082 0.00091 0.00076
Cl23 -0.00060 -0.00012 0.00024
Cl24 0.00145 -0.00053 -0.00339
Cl25 -0.00353 -0.10299 -0.00618
Cl26 0.00040 0.00040 -0.00019
Cl27 0.00019 0.00090 -0.00059
Cl28 0.00032 0.00143 0.00125
Cl29 0.00093 -0.00027 0.00137
Cl30 0.00055 -0.00062 0.00025
Cl31 -0.00026 0.00040 -0.00010
Cl32 0.00058 -0.00061 -0.00034
Cl33 0.00108 -0.00068 -0.00044
Cl34 -0.00096 0.00057 0.00022
Cl35 0.00085 -0.00011 -0.00425
Cl36 0.00338 -0.00017 -0.00115
Cl37 -0.00016 0.00096 0.00020
Cl38 0.00051 -0.00061 -0.00123
Cl39 0.00068 0.00010 -0.00028
Cl40 0.00074 0.00165 0.00104
Cl41 -0.00039 0.00145 -0.00004
Cl42 -0.00019 -0.00006 -0.00077
Bi1 -0.00009 0.00168 0.00048
Bi2 0.00029 0.00181 -0.00101
Bi3 -0.00356 0.00061 0.00110
Bi4 -0.00177 0.01771 0.02295

Cl25 moved by -0.00367 -0.01454 0.00002
Al1 -0.00132 0.00062 -0.00179
Al2 -0.00049 0.00609 -0.00099
Al3 -0.00260 -0.00161 -0.00030
Al4 0.00042 0.00056 0.00012
Al5 0.00055 0.00122 0.00177
Al6 -0.00026 -0.00053 0.00056
Al7 -0.00102 0.00100 -0.00094
Al8 -0.00100 0.00086 0.00161
Al9 -0.00197 -0.04724 0.00791
Al10 0.00048 0.00073 -0.00099
Cl1 -0.00037 -0.00017 0.00016
Cl2 0.00282 -0.01518 -0.01450
Cl3 0.00003 -0.00085 -0.00012
Cl4 -0.00069 0.00042 0.00124
Cl5 -0.00132 0.00052 -0.00014
Cl6 0.00085 -0.00093 -0.00103
Cl7 -0.00031 -0.00060 0.00131
Cl8 0.00057 -0.00019 -0.00040
Cl9 0.00089 -0.00093 -0.00006
Cl10 0.00112 -0.00134 0.00739
Cl11 -0.00055 0.00059 0.00054
Cl12 0.00143 -0.00061 -0.00045
Cl13 -0.00079 0.00213 -0.00008
Cl14 0.00099 -0.00132 -0.00240
Cl15 0.00171 -0.00341 0.00060
Cl16 -0.00185 0.00064 0.00213
Cl17 -0.01177 -0.01509 0.00529
Cl18 0.00791 -0.00497 0.00208
Cl19 -0.00037 0.00041 0.00116
Cl20 0.00032 -0.00112 0.00006
Cl21 0.00109 -0.00065 0.00002
Cl22 -0.00052 0.00076 0.00049
Cl23 -0.00039 0.00040 0.00053
Cl24 0.00234 -0.00124 -0.00006
Cl25 0.00346 0.09919 0.00900
Cl26 0.00032 -0.00149 -0.00030
Cl27 0.00113 -0.00208 -0.00025
Cl28 -0.00039 0.00113 0.00107
Cl29 -0.00114 0.00169 -0.00104
Cl30 0.00174 -0.00084 -0.00130
Cl31 -0.00020 0.00033 0.00047
Cl32 0.00051 -0.00102 -0.00060
Cl33 0.00099 -0.00118 -0.00013
Cl34 -0.00094 0.00034 0.00079
Cl35 -0.00226 0.00036 0.00468
Cl36 0.00239 -0.00063 -0.00161
Cl37 -0.00007 0.00079 -0.00043
Cl38 0.00072 -0.00097 0.00006
Cl39 0.00049 -0.00270 0.00024
Cl40 -0.00124 -0.00055 0.00006
Cl41 -0.00059 0.00077 0.00009
Cl42 -0.00016 -0.00029 -0.00044
Bi1 -0.00066 -0.00024 0.00119
Bi2 -0.00003 0.00087 -0.00054
Bi3 0.00134 0.00374 -0.00123
Bi4 -0.00132 -0.01622 -0.02052

Cl25 moved by 0.00012 0.00059 0.01499
Al1 -0.00933 0.00135 -0.00288
Al2 -0.00038 0.00424 -0.00007
Al3 -0.00653 0.00064 -0.00230
Al4 0.00027 0.00050 -0.00159
Al5 0.00018 -0.00065 0.00293
Al6 -0.00121 0.00000 -0.00420
Al7 -0.00104 0.00095 -0.00337
Al8 -0.00016 0.00006 0.00299
Al9 -0.00140 0.01173 0.01136
Al10 0.00039 0.00063 -0.00224
Cl1 -0.00033 -0.00015 0.00063
Cl2 0.00063 0.00565 -0.00282
Cl3 0.00125 -0.00028 -0.00022
Cl4 -0.00097 0.00066 0.00214
Cl5 -0.00175 0.00127 -0.00053
Cl6 0.00110 -0.00105 -0.00156
Cl7 -0.00029 -0.00007 0.00142
Cl8 0.00219 -0.00089 0.00240
Cl9 0.00106 -0.00148 0.00009
Cl10 0.00382 -0.00855 0.01814
Cl11 -0.00061 0.00059 0.00083
Cl12 0.00154 -0.00048 0.00009
Cl13 -0.00083 0.00251 -0.00054
Cl14 0.00079 -0.00102 -0.00312
Cl15 -0.00377 -0.00567 -0.00102
Cl16 0.00065 -0.00005 0.00127
Cl17 -0.00510 -0.00801 0.00054
Cl18 0.00680 -0.00581 -0.00059
Cl19 -0.00008 0.00018 0.00287
Cl20 0.00028 -0.00131 -0.00002
Cl21 0.00116 -0.00104 0.00039
Cl22 -0.00060 0.00096 0.00166
Cl23 -0.00003 0.00050 0.00069
Cl24 0.01024 -0.00096 0.01839
Cl25 0.00429 -0.01333 -0.10041
Cl26 0.00031 -0.00070 0.00017
Cl27 0.00068 -0.00072 -0.00071
Cl28 -0.00035 0.00106 0.00020
Cl29 0.00333 0.00162 0.00215
Cl30 -0.00100 0.00049 0.00377
Cl31 0.00045 -0.00069 0.00170
Cl32 0.00049 -0.00050 -0.00122
Cl33 0.00093 -0.00108 0.00016
Cl34 -0.00085 0.00047 0.00126
Cl35 -0.00160 -0.00213 0.00048
Cl36 0.00231 -0.00071 -0.00230
Cl37 -0.00017 0.00119 -0.00075
Cl38 0.00110 -0.00144 0.00092
Cl39 0.00061 -0.00234 -0.00074
Cl40 -0.00095 -0.00011 -0.00019
Cl41 -0.00043 0.00101 0.00055
Cl42 -0.00009 -0.00012 0.00014
Bi1 -0.00137 -0.00054 0.00137
Bi2 -0.00043 -0.00009 -0.00033
Bi3 0.00088 0.00532 0.00057
Bi4 -0.00610 0.01840 0.05147

Cl25 moved by -0.00012 -0.00059 -0.01499
Al1 0.00761 0.00086 0.00120
Al2 -0.00053 -0.00292 -0.00015
Al3 0.00441 0.00015 0.00562
Al4 0.00049 -0.00148 0.00190
Al5 -0.00027 -0.00040 -0.00137
Al6 0.00034 -0.00157 0.00478
Al7 -0.00091 0.00068 0.00288
Al8 -0.00105 0.00010 -0.00071
Al9 -0.00070 -0.00891 -0.01087
Al10 0.00046 -0.00048 0.00099
Cl1 -0.00047 0.00106 -0.00072
Cl2 0.00153 -0.00976 0.00222
Cl3 -0.00145 -0.00220 -0.00003
Cl4 -0.00058 0.00016 0.00020
Cl5 -0.00148 0.00143 0.00020
Cl6 0.00141 0.00009 0.00083
Cl7 -0.00027 0.00111 -0.00030
Cl8 -0.00118 0.00005 -0.00343
Cl9 0.00017 -0.00188 -0.00061
Cl10 -0.00532 0.00935 -0.01865
Cl11 -0.00042 0.00109 -0.00008
Cl12 0.00107 -0.00068 -0.00114
Cl13 -0.00054 0.00168 0.00137
Cl14 0.00104 -0.00163 -0.00110
Cl15 0.00786 -0.00159 0.00025
Cl16 -0.00506 0.00140 0.00167
Cl17 0.00449 0.00743 -0.00053
Cl18 -0.00457 0.00307 -0.00220
Cl19 -0.00121 0.00021 -0.00143
Cl20 0.00038 -0.00028 -0.00070
Cl21 0.00114 0.00000 -0.00045
Cl22 -0.00072 0.00071 -0.00039
Cl23 -0.00095 -0.00020 0.00008
Cl24 -0.00620 -0.00081 -0.02120
Cl25 -0.00428 0.01312 0.09827
Cl26 0.00041 -0.00037 -0.00062
Cl27 0.00062 -0.00044 -0.00014
Cl28 0.00028 0.00149 0.00210
Cl29 -0.00360 -0.00022 -0.00185
Cl30 0.00339 -0.00200 -0.00490
Cl31 -0.00089 0.00140 -0.00131
Cl32 0.00059 -0.00111 0.00025
Cl33 0.00114 -0.00078 -0.00073
Cl34 -0.00105 0.00044 -0.00024
Cl35 0.00021 0.00241 -0.00016
Cl36 0.00346 -0.00010 -0.00048
Cl37 -0.00006 0.00056 0.00052
Cl38 0.00013 -0.00014 -0.00207
Cl39 0.00056 -0.00027 0.00070
Cl40 0.00042 0.00119 0.00128
Cl41 -0.00055 0.00120 -0.00049
Cl42 -0.00025 -0.00023 -0.00133
Bi1 0.00060 0.00197 0.00026
Bi2 0.00068 0.00273 -0.00118
Bi3 -0.00313 -0.00092 -0.00065
Bi4 0.00279 -0.01580 -0.04536

Cl26 moved by 0.01500 0.00004 0.00003
Al1 -0.00072 0.00074 -0.00067
Al2 0.00823 -0.00039 -0.00034
Al3 -0.00159 0.00028 0.00139
Al4 0.00916 -0.00106 -0.00088
Al5 0.00034 -0.00149 -0.00178
Al6 -0.00039 -0.00363 0.00054
Al7 -0.00152 0.00049 -0.00024
Al8 -0.00090 -0.00010 0.00109
Al9 -0.00030 -0.00201 0.00113
Al10 0.00129 -0.00093 -0.00380
Cl1 -0.00043 0.00047 0.00001
Cl2 0.00104 -0.00171 -0.00091
Cl3 -0.00015 -0.00124 -0.00013
Cl4 -0.00062 0.00046 0.00121
Cl5 -0.00130 0.00159 0.00005
Cl6 -0.00035 -0.00033 -0.00002
Cl7 -0.00380 -0.00178 -0.00070
Cl8 0.00047 -0.00036 -0.00053
Cl9 0.00085 -0.00174 -0.00022
Cl10 -0.00060 0.00065 0.00035
Cl11 -0.00042 0.00132 0.00050
Cl12 0.00149 -0.00052 -0.00047
Cl13 -0.00071 0.00192 0.00098
Cl14 0.00092 -0.00135 -0.00201
Cl15 0.00212 -0.00368 -0.00037
Cl16 -0.00235 0.00072 0.00135
Cl17 -0.00120 -0.00007 -0.00001
Cl18 0.00206 -0.00072 -0.00134
Cl19 -0.00055 0.00023 0.00073
Cl20 0.00035 -0.00119 0.00032
Cl21 -0.00020 0.00029 -0.00074
Cl22 -0.00023 0.00115 0.00081
Cl23 -0.00044 0.00015 0.00035
Cl24 0.00179 -0.00084 -0.00176
Cl25 -0.00015 0.00061 0.00062
Cl26 -0.04510 -0.00002 -0.00064
Cl27 0.00163 -0.00013 0.00064
Cl28 0.00030 0.00133 0.00106
Cl29 0.00050 -0.00014 0.00043
Cl30 0.00265 0.00103 -0.00070
Cl31 -0.00023 0.00081 -0.00012
Cl32 0.00050 -0.00075 -0.00049
Cl33 0.00200 -0.00053 0.00024
Cl34 -0.00192 0.00051 0.00057
Cl35 -0.00067 0.00030 0.00014
Cl36 0.00305 -0.00035 -0.00130
Cl37 -0.00029 0.00081 -0.00008
Cl38 0.00062 -0.00079 -0.00057
Cl39 0.00706 0.01112 -0.00312
Cl40 0.00790 -0.00838 0.00564
Cl41 0.00747 0.00141 -0.00948
Cl42 0.00680 0.00303 0.01272
Bi1 -0.00080 0.00089 0.00048
Bi2 -0.00002 0.00128 -0.00102
Bi3 -0.00131 0.00214 -0.00046
Bi4 -0.00134 0.00047 0.00155

Cl26 moved by -0.01500 -0.00004 -0.00003
Al1 -0.00086 0.00146 -0.00102
Al2 -0.00918 0.00200 0.00016
Al3 -0.00054 0.00052 0.00204
Al4 -0.00846 0.00025 0.00156
Al5 -0.00043 0.00044 0.00331
Al6 -0.00047 0.00204 0.00006
Al7 -0.00044 0.00114 -0.00023
Al8 -0.00030 0.00025 0.00119
Al9 -0.00181 0.00436 -0.00049
Al10 -0.00046 0.00108 0.00255
Cl1 -0.00037 0.00044 -0.00010
Cl2 0.00113 -0.00244 0.00045
Cl3 -0.00008 -0.00124 -0.00011
Cl4 -0.00093 0.00036 0.00112
Cl5 -0.00193 0.00111 -0.00038
Cl6 0.00287 -0.00061 -0.00074
Cl7 0.00321 0.00302 0.00192
Cl8 0.00051 -0.00046 -0.00054
Cl9 0.00038 -0.00162 -0.00031
Cl10 -0.00084 -0.00013 -0.00044
Cl11 -0.00061 0.00035 0.00025
Cl12 0.00112 -0.00064 -0.00058
Cl13 -0.00066 0.00227 -0.00013
Cl14 0.00091 -0.00131 -0.00222
Cl15 0.00206 -0.00356 -0.00039
Cl16 -0.00211 0.00065 0.00159
Cl17 0.00068 -0.00036 -0.00007
Cl18 0.00006 -0.00196 -0.00155
Cl19 -0.00074 0.00016 0.00068
Cl20 0.00032 -0.00038 -0.00105
Cl21 0.00250 -0.00137 0.00069
Cl22 -0.00111 0.00052 0.00046
Cl23 -0.00054 0.00014 0.00042
Cl24 0.00209 -0.00092 -0.00148
Cl25 -0.00015 0.00051 0.00072
Cl26 0.04586 -0.00130 0.00005
Cl27 -0.00030 -0.00102 -0.00145
Cl28 -0.00038 0.00123 0.00127
Cl29 -0.00071 0.00158 -0.00009
Cl30 -0.00033 -0.00244 -0.00037
Cl31 -0.00022 -0.00008 0.00050
Cl32 0.00059 -0.00086 -0.00046
Cl33 0.00006 -0.00133 -0.00081
Cl34 0.00002 0.00040 0.00045
Cl35 -0.00071 0.00001 0.00016
Cl36 0.00272 -0.00045 -0.00147
Cl37 0.00006 0.00093 -0.00015
Cl38 0.00061 -0.00079 -0.00060
Cl39 -0.00601 -0.01395 0.00313
Cl40 -0.00826 0.00925 -0.00446
Cl41 -0.00830 0.00078 0.00932
Cl42 -0.00727 -0.00344 -0.01419
Bi1 0.00005 0.00056 0.00118
Bi2 0.00028 0.00138 -0.00053
Bi3 -0.00095 0.00224 0.00035
Bi4 -0.00167 0.00131 0.00082

Cl26 moved by 0.00367 0.01454 -0.00002
Al1 -0.00118 0.00025 -0.00025
Al2 0.00069 0.05321 -0.00506
Al3 -0.00159 -0.00188 0.00101
Al4 0.00135 0.02168 0.02292
Al5 0.00101 0.00105 0.00280
Al6 -0.00450 -0.00192 0.00161
Al7 -0.00099 0.00060 -0.00032
Al8 -0.00059 0.00081 0.00097
Al9 -0.00121 -0.00378 0.00159
Al10 0.00040 0.00068 -0.00048
Cl1 -0.00035 0.00029 -0.00010
Cl2 0.00109 -0.00124 -0.00120
Cl3 0.00000 -0.00097 -0.00025
Cl4 -0.00085 0.00045 0.00116
Cl5 -0.00194 0.00070 -0.00033
Cl6 0.00020 0.00097 -0.00690
Cl7 -0.00333 0.02238 0.01841
Cl8 0.00089 0.00042 -0.00098
Cl9 0.00026 -0.00089 -0.00031
Cl10 -0.00021 0.00087 0.00071
Cl11 -0.00031 0.00051 0.00029
Cl12 0.00111 -0.00059 -0.00066
Cl13 -0.00080 0.00234 -0.00019
Cl14 0.00086 -0.00131 -0.00178
Cl15 0.00207 -0.00347 -0.00041
Cl16 -0.00226 0.00077 0.00126
Cl17 -0.00001 0.00133 -0.00069
Cl18 0.00197 -0.00020 -0.00108
Cl19 -0.00058 0.00070 0.00064
Cl20 0.00034 -0.00108 -0.00038
Cl21 0.00410 0.00631 -0.01166
Cl22 -0.00042 0.00088 0.00064
Cl23 -0.00032 0.00047 0.00023
Cl24 0.00193 -0.00076 -0.00209
Cl25 -0.00004 0.00149 0.00046
Cl26 -0.00996 -0.12216 -0.01204
Cl27 0.00129 -0.00145 0.00001
Cl28 -0.00017 0.00126 0.00122
Cl29 -0.00072 0.00321 -0.00037
Cl30 0.00458 0.00147 -0.00097
Cl31 0.00024 0.00073 -0.00047
Cl32 0.00027 -0.00079 -0.00088
Cl33 0.00112 -0.00120 -0.00020
Cl34 -0.00094 -0.00044 0.00073
Cl35 -0.00058 0.00042 0.00008
Cl36 0.00292 -0.00046 -0.00126
Cl37 -0.00022 0.00057 0.00016
Cl38 0.00063 -0.00069 -0.00028
Cl39 0.01126 0.01288 -0.00422
Cl40 -0.00717 0.00474 -0.00330
Cl41 0.00198 -0.00103 -0.00227
Cl42 0.00233 -0.00121 0.00278
Bi1 -0.00112 0.00016 0.00016
Bi2 0.00022 0.00084 -0.00012
Bi3 -0.00136 0.00222 -0.00011
Bi4 -0.00138 -0.00016 0.00179

Cl26 moved by -0.00367 -0.01454 0.00002
Al1 -0.00040 0.00196 -0.00143
Al2 -0.00125 -0.05680 0.00635
Al3 -0.00055 0.00266 0.00243
Al4 -0.00048 -0.02249 -0.02277
Al5 -0.00109 -0.00208 -0.00127
Al6 0.00364 0.00038 -0.00097
Al7 -0.00098 0.00102 -0.00014
Al8 -0.00063 -0.00066 0.00130
Al9 -0.00090 0.00614 -0.00095
Al10 0.00046 -0.00054 -0.00085
Cl1 -0.00045 0.00062 0.00002
Cl2 0.00107 -0.00291 0.00074
Cl3 -0.00022 -0.00151 0.00001
Cl4 -0.00070 0.00036 0.00118
Cl5 -0.00128 0.00200 0.00000
Cl6 0.00230 -0.00190 0.00617
Cl7 0.00287 -0.02183 -0.01779
Cl8 0.00009 -0.00125 -0.00009
Cl9 0.00096 -0.00247 -0.00022
Cl10 -0.00123 -0.00034 -0.00079
Cl11 -0.00072 0.00117 0.00046
Cl12 0.00151 -0.00057 -0.00038
Cl13 -0.00057 0.00186 0.00103
Cl14 0.00097 -0.00134 -0.00244
Cl15 0.00211 -0.00377 -0.00035
Cl16 -0.00220 0.00060 0.00168
Cl17 -0.00052 -0.00175 0.00061
Cl18 0.00015 -0.00248 -0.00182
Cl19 -0.00071 -0.00030 0.00077
Cl20 0.00032 -0.00051 -0.00032
Cl21 -0.00180 -0.00733 0.01142
Cl22 -0.00092 0.00078 0.00062
Cl23 -0.00066 -0.00019 0.00054
Cl24 0.00195 -0.00101 -0.00115
Cl25 -0.00025 -0.00036 0.00089
Cl26 0.01036 0.12628 0.01067
Cl27 0.00002 0.00028 -0.00085
Cl28 0.00011 0.00129 0.00109
Cl29 0.00050 -0.00176 0.00070
Cl30 -0.00217 -0.00285 -0.00012
Cl31 -0.00069 -0.00002 0.00086
Cl32 0.00081 -0.00083 -0.00007
Cl33 0.00096 -0.00064 -0.00036
Cl34 -0.00097 0.00136 0.00030
Cl35 -0.00081 -0.00011 0.00022
Cl36 0.00286 -0.00034 -0.00149
Cl37 -0.00001 0.00118 -0.00038
Cl38 0.00060 -0.00089 -0.00090
Cl39 -0.01041 -0.01578 0.00428
Cl40 0.00671 -0.00365 0.00440
Cl41 -0.00307 0.00321 0.00242
Cl42 -0.00260 0.00092 -0.00386
Bi1 0.00035 0.00131 0.00152
Bi2 0.00004 0.00182 -0.00142
Bi3 -0.00090 0.00216 -0.00002
Bi4 -0.00163 0.00194 0.00058

Cl26 moved by 0.00012 0.00059 0.01499
Al1 -0.00050 0.00203 -0.00256
Al2 -0.00088 0.00852 0.01413
Al3 -0.00092 0.00041 0.00327
Al4 -0.00142 0.01202 0.04989
Al5 -0.00540 0.00015 -0.00181
Al6 0.00285 0.00266 0.00065
Al7 -0.00168 -0.00016 -0.00035
Al8 -0.00164 -0.00065 0.00161
Al9 -0.00106 0.00371 0.00077
Al10 0.00032 -0.00088 -0.00608
Cl1 -0.00026 0.00035 0.00121
Cl2 0.00105 -0.00259 0.00021
Cl3 -0.00025 -0.00146 0.00017
Cl4 -0.00050 0.00069 0.00180
Cl5 -0.00124 0.00134 -0.00005
Cl6 0.00501 -0.01038 0.01705
Cl7 -0.00166 0.02046 0.00483
Cl8 0.00010 -0.00089 -0.00010
Cl9 0.00052 -0.00158 -0.00055
Cl10 -0.00081 -0.00031 -0.00106
Cl11 -0.00006 0.00159 0.00063
Cl12 0.00151 -0.00019 0.00036
Cl13 0.00003 0.00117 0.00181
Cl14 0.00107 -0.00085 -0.00294
Cl15 0.00203 -0.00374 -0.00022
Cl16 -0.00209 0.00065 0.00211
Cl17 -0.00016 -0.00108 -0.00086
Cl18 0.00057 -0.00191 -0.00213
Cl19 -0.00062 0.00023 0.00049
Cl20 0.00056 -0.00140 0.00165
Cl21 -0.00160 -0.00929 0.00998
Cl22 -0.00139 0.00010 -0.00028
Cl23 -0.00083 -0.00036 0.00079
Cl24 0.00217 -0.00096 -0.00053
Cl25 -0.00019 0.00067 0.00105
Cl26 -0.00020 -0.01663 -0.11645
Cl27 0.00334 -0.00010 0.00070
Cl28 -0.00059 0.00177 0.00242
Cl29 -0.00002 0.00039 0.00006
Cl30 0.00030 -0.00163 -0.00174
Cl31 -0.00058 -0.00025 0.00128
Cl32 0.00135 -0.00134 0.00122
Cl33 0.00182 -0.00030 0.00051
Cl34 -0.00054 0.00097 0.00217
Cl35 -0.00088 0.00015 0.00024
Cl36 0.00314 -0.00010 -0.00062
Cl37 0.00006 0.00134 -0.00099
Cl38 0.00069 -0.00047 -0.00119
Cl39 -0.00302 -0.00719 -0.00013
Cl40 0.00502 -0.00412 0.00068
Cl41 -0.01019 0.00055 0.00807
Cl42 0.01114 0.00309 0.01373
Bi1 0.00014 0.00048 0.00344
Bi2 -0.00051 0.00229 -0.00397
Bi3 -0.00138 0.00186 -0.00351
Bi4 -0.00174 0.00122 -0.00085

Cl26 moved by -0.00012 -0.00059 -0.01499
Al1 -0.00108 0.00017 0.00088
Al2 -0.00001 -0.00747 -0.01428
Al3 -0.00121 0.00039 0.00014
Al4 0.00246 -0.01429 -0.05522
Al5 0.00527 -0.00118 0.00339
Al6 -0.00373 -0.00426 -0.00004
Al7 -0.00028 0.00180 -0.00012
Al8 0.00043 0.00081 0.00067
Al9 -0.00102 -0.00140 -0.00011
Al10 0.00051 0.00104 0.00485
Cl1 -0.00055 0.00056 -0.00130
Cl2 0.00112 -0.00155 -0.00069
Cl3 0.00003 -0.00102 -0.00041
Cl4 -0.00105 0.00012 0.00053
Cl5 -0.00199 0.00135 -0.00029
Cl6 -0.00245 0.00912 -0.01732
Cl7 0.00111 -0.01962 -0.00367
Cl8 0.00089 0.00007 -0.00097
Cl9 0.00071 -0.00178 0.00002
Cl10 -0.00063 0.00084 0.00099
Cl11 -0.00096 0.00008 0.00012
Cl12 0.00110 -0.00098 -0.00141
Cl13 -0.00139 0.00302 -0.00097
Cl14 0.00076 -0.00180 -0.00129
Cl15 0.00215 -0.00349 -0.00053
Cl16 -0.00237 0.00072 0.00082
Cl17 -0.00038 0.00066 0.00078
Cl18 0.00157 -0.00076 -0.00076
Cl19 -0.00067 0.00016 0.00093
Cl20 0.00010 -0.00017 -0.00237
Cl21 0.00394 0.00846 -0.01029
Cl22 0.00005 0.00157 0.00155
Cl23 -0.00016 0.00065 -0.00002
Cl24 0.00170 -0.00080 -0.00273
Cl25 -0.00011 0.00045 0.00028
Cl26 0.00064 0.01727 0.12171
Cl27 -0.00199 -0.00105 -0.00150
Cl28 0.00051 0.00078 -0.00010
Cl29 -0.00017 0.00102 0.00029
Cl30 0.00198 0.00016 0.00070
Cl31 0.00013 0.00097 -0.00089
Cl32 -0.00026 -0.00028 -0.00217
Cl33 0.00024 -0.00156 -0.00108
Cl34 -0.00136 -0.00006 -0.00114
Cl35 -0.00050 0.00017 0.00005
Cl36 0.00264 -0.00070 -0.00214
Cl37 -0.00029 0.00040 0.00077
Cl38 0.00054 -0.00112 0.00002
Cl39 0.00426 0.00471 0.00002
Cl40 -0.00560 0.00527 0.00033
Cl41 0.00941 0.00165 -0.00813
Cl42 -0.01178 -0.00351 -0.01517
Bi1 -0.00091 0.00096 -0.00178
Bi2 0.00076 0.00038 0.00243
Bi3 -0.00089 0.00251 0.00341
Bi4 -0.00127 0.00055 0.00324

Cl27 moved by 0.01500 0.00004 0.00003
Al1 -0.00078 0.00070 -0.00060
Al2 -0.00214 -0.00152 -0.00488
Al3 -0.00158 0.00016 0.00207
Al4 0.00037 -0.00039 -0.00168
Al5 0.01451 -0.01377 0.00394
Al6 0.00043 -0.00070 0.00030
Al7 -0.00072 0.00098 -0.00008
Al8 0.06160 -0.00489 0.00386
Al9 -0.00227 0.00121 0.00005
Al10 0.00002 0.00030 -0.00089
Cl1 -0.00023 0.00018 0.00016
Cl2 0.00166 -0.00217 -0.00032
Cl3 -0.00020 -0.00101 -0.00020
Cl4 -0.00118 0.00033 0.00123
Cl5 0.01039 -0.01976 0.00449
Cl6 0.01492 0.01216 0.00129
Cl7 -0.00019 0.00069 0.00100
Cl8 0.00041 -0.00029 -0.00063
Cl9 0.00095 -0.00044 -0.00062
Cl10 -0.00031 0.00036 0.00008
Cl11 -0.00037 0.00078 0.00039
Cl12 0.00097 -0.00053 -0.00082
Cl13 -0.00172 0.00260 0.00027
Cl14 0.00872 0.00933 -0.00526
Cl15 0.00253 -0.00328 -0.00036
Cl16 -0.00214 0.00072 0.00137
Cl17 0.00019 0.00052 0.00025
Cl18 0.00152 -0.00136 -0.00158
Cl19 -0.00062 0.00024 0.00059
Cl20 0.00048 -0.00092 0.00003
Cl21 0.00104 -0.00075 0.00012
Cl22 -0.00139 0.00070 -0.00027
Cl23 -0.00030 0.00115 0.00001
Cl24 0.00191 -0.00087 -0.00179
Cl25 0.00013 0.00001 0.00071
Cl26 0.00131 -0.00013 0.00238
Cl27 -0.13167 0.01016 -0.00565
Cl28 0.00178 0.00150 0.00166
Cl29 0.00019 0.00096 0.00002
Cl30 0.00032 -0.00070 -0.00063
Cl31 -0.00028 0.00047 0.00013
Cl32 -0.00151 0.00337 -0.00476
Cl33 0.00114 -0.00116 -0.00019
Cl34 -0.00074 0.00039 0.00057
Cl35 0.00556 -0.00108 -0.00288
Cl36 0.01578 0.00260 0.01080
Cl37 0.01011 0.00147 -0.01179
Cl38 0.00071 -0.00077 -0.00068
Cl39 0.00169 -0.00085 0.00047
Cl40 -0.00181 0.00398 0.00318
Cl41 -0.00083 0.00086 0.00020
Cl42 0.00039 -0.00019 -0.00023
Bi1 0.00037 -0.00297 0.00478
Bi2 0.00140 -0.00125 -0.00010
Bi3 -0.00837 0.00102 -0.00108
Bi4 -0.00213 0.00189 0.00153

Cl27 moved by -0.01500 -0.00004 -0.00003
Al1 -0.00081 0.00150 -0.00109
Al2 0.00117 0.00278 0.00469
Al3 -0.00055 0.00065 0.00135
Al4 0.00038 -0.00060 0.00203
Al5 -0.01468 0.01274 -0.00241
Al6 -0.00130 -0.00089 0.00032
Al7 -0.00124 0.00066 -0.00038
Al8 -0.05662 0.00506 -0.00131
Al9 0.00019 0.00115 0.00059
Al10 0.00084 -0.00015 -0.00036
Cl1 -0.00057 0.00073 -0.00024
Cl2 0.00050 -0.00197 -0.00015
Cl3 -0.00002 -0.00147 -0.00005
Cl4 -0.00038 0.00048 0.00110
Cl5 -0.01349 0.02207 -0.00473
Cl6 -0.01268 -0.01345 -0.00200
Cl7 -0.00036 0.00036 0.00011
Cl8 0.00058 -0.00053 -0.00044
Cl9 0.00028 -0.00292 0.00009
Cl10 -0.00113 0.00016 -0.00016
Cl11 -0.00066 0.00089 0.00036
Cl12 0.00164 -0.00063 -0.00023
Cl13 0.00035 0.00160 0.00057
Cl14 -0.00677 -0.01179 0.00100
Cl15 0.00165 -0.00395 -0.00039
Cl16 -0.00231 0.00065 0.00156
Cl17 -0.00071 -0.00096 -0.00032
Cl18 0.00062 -0.00131 -0.00131
Cl19 -0.00067 0.00016 0.00082
Cl20 0.00018 -0.00066 -0.00075
Cl21 0.00126 -0.00029 -0.00020
Cl22 0.00005 0.00098 0.00153
Cl23 -0.00068 -0.00085 0.00075
Cl24 0.00197 -0.00089 -0.00145
Cl25 -0.00044 0.00112 0.00062
Cl26 -0.00061 -0.00096 -0.00291
Cl27 0.12665 -0.01106 0.00443
Cl28 -0.00185 0.00105 0.00065
Cl29 -0.00038 0.00045 0.00032
Cl30 0.00197 -0.00077 -0.00042
Cl31 -0.00017 0.00025 0.00025
Cl32 0.00261 -0.00487 0.00367
Cl33 0.00093 -0.00070 -0.00037
Cl34 -0.00116 0.00052 0.00044
Cl35 -0.00707 0.00144 0.00328
Cl36 -0.00986 -0.00337 -0.01333
Cl37 -0.01015 0.00025 0.01132
Cl38 0.00052 -0.00081 -0.00049
Cl39 -0.00052 -0.00174 -0.00052
Cl40 0.00137 -0.00276 -0.00200
Cl41 -0.00015 0.00135 -0.00015
Cl42 -0.00074 -0.00016 -0.00098
Bi1 -0.00113 0.00440 -0.00311
Bi2 -0.00113 0.00385 -0.00141
Bi3 0.00612 0.00337 0.00099
Bi4 -0.00089 -0.00013 0.00085

Cl27 moved by 0.00367 0.01454 -0.00002
Al1 -0.00127 0.00021 -0.00150
Al2 -0.00448 0.00059 -0.00352
Al3 -0.00132 -0.00061 0.00165
Al4 0.00039 0.00052 -0.00035
Al5 0.00097 0.04152 -0.00566
Al6 0.00038 -0.00017 0.00142
Al7 -0.00042 0.00103 0.00022
Al8 -0.00123 0.01410 -0.00086
Al9 -0.00162 -0.00035 -0.00002
Al10 0.00012 0.00063 -0.00075
Cl1 -0.00020 -0.00007 0.00013
Cl2 0.00105 -0.00066 -0.00050
Cl3 0.00026 -0.00027 -0.00026
Cl4 -0.00117 0.00030 0.00083
Cl5 -0.01921 0.01091 -0.00314
Cl6 0.01358 0.00786 0.00071
Cl7 0.00020 0.00010 0.00136
Cl8 0.00048 -0.00008 -0.00104
Cl9 0.00091 -0.00031 -0.00050
Cl10 -0.00061 0.00053 0.00011
Cl11 -0.00050 0.00072 0.00036
Cl12 0.00087 -0.00057 -0.00117
Cl13 -0.00081 0.00398 -0.00051
Cl14 0.01677 0.01391 -0.00783
Cl15 0.00211 -0.00311 -0.00027
Cl16 -0.00235 0.00143 0.00256
Cl17 0.00050 0.00075 0.00006
Cl18 0.00106 -0.00107 -0.00116
Cl19 -0.00067 0.00046 0.00045
Cl20 0.00040 -0.00107 -0.00001
Cl21 0.00096 -0.00085 -0.00003
Cl22 -0.00125 0.00032 -0.00087
Cl23 0.00017 0.00159 -0.00009
Cl24 0.00189 -0.00074 -0.00145
Cl25 -0.00040 0.00200 0.00048
Cl26 0.00103 -0.00140 0.00091
Cl27 -0.02045 -0.10817 0.01073
Cl28 0.00069 0.00034 0.00126
Cl29 0.00066 0.00142 -0.00009
Cl30 0.00105 -0.00064 -0.00205
Cl31 -0.00024 0.00044 0.00016
Cl32 0.00066 0.00773 -0.01253
Cl33 0.00097 -0.00131 -0.00020
Cl34 -0.00079 0.00029 0.00049
Cl35 -0.00004 0.00047 0.00006
Cl36 0.01030 -0.00062 0.00498
Cl37 0.00253 -0.00101 -0.00317
Cl38 0.00064 -0.00067 -0.00060
Cl39 0.00118 -0.00102 0.00034
Cl40 0.00323 0.01394 0.01111
Cl41 -0.00080 0.00058 0.00008
Cl42 0.00011 -0.00034 -0.00055
Bi1 -0.00187 -0.00099 0.00769
Bi2 0.00082 -0.00350 0.00173
Bi3 -0.00456 0.00238 -0.00044
Bi4 -0.00068 -0.00138 0.00126

Cl27 moved by -0.00367 -0.01454 0.00002
Al1 -0.00030 0.00200 -0.00019
Al2 0.00360 0.00064 0.00333
Al3 -0.00081 0.00142 0.00178
Al4 0.00037 -0.00153 0.00069
Al5 -0.00140 -0.04761 0.00829
Al6 -0.00126 -0.00141 -0.00081
Al7 -0.00154 0.00060 -0.00068
Al8 0.00025 -0.01398 0.00315
Al9 -0.00046 0.00271 0.00066
Al10 0.00074 -0.00048 -0.00050
Cl1 -0.00060 0.00098 -0.00022
Cl2 0.00111 -0.00348 0.00004
Cl3 -0.00048 -0.00221 0.00001
Cl4 -0.00038 0.00051 0.00150
Cl5 0.01620 -0.00820 0.00284
Cl6 -0.01138 -0.00900 -0.00142
Cl7 -0.00076 0.00096 -0.00027
Cl8 0.00050 -0.00075 -0.00003
Cl9 0.00032 -0.00307 -0.00003
Cl10 -0.00083 -0.00001 -0.00020
Cl11 -0.00053 0.00096 0.00039
Cl12 0.00176 -0.00059 0.00013
Cl13 -0.00055 0.00022 0.00135
Cl14 -0.01448 -0.01619 0.00351
Cl15 0.00207 -0.00413 -0.00049
Cl16 -0.00211 -0.00004 0.00040
Cl17 -0.00104 -0.00119 -0.00013
Cl18 0.00107 -0.00160 -0.00173
Cl19 -0.00062 -0.00007 0.00096
Cl20 0.00026 -0.00051 -0.00071
Cl21 0.00134 -0.00019 -0.00005
Cl22 -0.00008 0.00135 0.00213
Cl23 -0.00115 -0.00131 0.00086
Cl24 0.00198 -0.00103 -0.00180
Cl25 0.00008 -0.00087 0.00085
Cl26 -0.00031 0.00034 -0.00137
Cl27 0.02165 0.11227 -0.01259
Cl28 -0.00076 0.00221 0.00105
Cl29 -0.00085 -0.00001 0.00044
Cl30 0.00124 -0.00083 0.00098
Cl31 -0.00021 0.00028 0.00023
Cl32 0.00043 -0.00940 0.01175
Cl33 0.00110 -0.00054 -0.00037
Cl34 -0.00112 0.00062 0.00052
Cl35 -0.00133 -0.00016 0.00022
Cl36 -0.00459 -0.00023 -0.00779
Cl37 -0.00288 0.00272 0.00306
Cl38 0.00059 -0.00091 -0.00057
Cl39 -0.00001 -0.00157 -0.00039
Cl40 -0.00377 -0.01318 -0.01032
Cl41 -0.00018 0.00164 -0.00002
Cl42 -0.00046 -0.00001 -0.00065
Bi1 0.00112 0.00251 -0.00600
Bi2 -0.00058 0.00617 -0.00327
Bi3 0.00235 0.00200 0.00034
Bi4 -0.00232 0.00316 0.00113

Cl27 moved by 0.00012 0.00059 0.01499
Al1 -0.00015 0.00145 -0.00107
Al2 -0.00265 0.00098 0.00028
Al3 -0.00056 0.00060 0.00142
Al4 0.00031 -0.00035 -0.00066
Al5 0.00058 -0.00791 0.01042
Al6 -0.00070 -0.00067 -0.00075
Al7 -0.00131 0.00098 -0.00127
Al8 0.00524 -0.00143 0.00937
Al9 -0.00131 0.00121 0.00078
Al10 0.00026 0.00015 -0.00155
Cl1 -0.00031 0.00033 0.00019
Cl2 0.00117 -0.00208 -0.00062
Cl3 -0.00029 -0.00175 0.00003
Cl4 -0.00041 0.00055 0.00149
Cl5 0.00180 -0.00202 -0.00325
Cl6 0.00102 -0.00089 -0.00209
Cl7 -0.00012 0.00038 0.00092
Cl8 0.00045 -0.00054 -0.00005
Cl9 0.00020 -0.00209 0.00000
Cl10 -0.00070 0.00026 0.00001
Cl11 -0.00049 0.00081 0.00057
Cl12 0.00163 -0.00067 -0.00010
Cl13 -0.00083 0.00192 -0.00036
Cl14 -0.00087 -0.00312 -0.00310
Cl15 0.00221 -0.00328 -0.00054
Cl16 -0.00216 0.00087 0.00146
Cl17 0.00014 -0.00008 -0.00015
Cl18 0.00096 -0.00146 -0.00163
Cl19 -0.00066 0.00012 0.00113
Cl20 0.00033 -0.00091 -0.00009
Cl21 0.00117 -0.00055 0.00010
Cl22 -0.00041 0.00088 0.00111
Cl23 -0.00116 -0.00091 0.00091
Cl24 0.00188 -0.00097 -0.00173
Cl25 -0.00001 0.00041 0.00039
Cl26 0.00141 -0.00039 0.00088
Cl27 -0.00481 0.00812 -0.04976
Cl28 -0.00018 0.00118 0.00028
Cl29 -0.00037 0.00047 0.00027
Cl30 0.00140 -0.00114 0.00065
Cl31 -0.00029 0.00028 0.00053
Cl32 0.00010 -0.01268 0.01180
Cl33 0.00112 -0.00101 -0.00011
Cl34 -0.00092 0.00050 0.00093
Cl35 -0.00164 0.00116 0.00147
Cl36 0.01555 0.00185 0.00748
Cl37 -0.01051 0.00085 0.00796
Cl38 0.00058 -0.00083 -0.00019
Cl39 0.00060 -0.00129 -0.00016
Cl40 0.00205 0.01070 0.00566
Cl41 -0.00040 0.00104 0.00007
Cl42 -0.00014 -0.00011 -0.00013
Bi1 -0.00032 0.00338 -0.00062
Bi2 -0.00077 0.00516 -0.00162
Bi3 -0.00470 0.00186 0.00101
Bi4 -0.00202 0.00069 0.00203

Cl27 moved by -0.00012 -0.00059 -0.01499
Al1 -0.00143 0.00076 -0.00061
Al2 0.00173 0.00025 -0.00049
Al3 -0.00157 0.00020 0.00200
Al4 0.00045 -0.00066 0.00100
Al5 -0.00076 0.00703 -0.00907
Al6 -0.00017 -0.00092 0.00138
Al7 -0.00066 0.00065 0.00080
Al8 -0.00682 0.00168 -0.00723
Al9 -0.00077 0.00114 -0.00014
Al10 0.00060 0.00000 0.00030
Cl1 -0.00049 0.00058 -0.00028
Cl2 0.00099 -0.00205 0.00015
Cl3 0.00007 -0.00074 -0.00028
Cl4 -0.00114 0.00027 0.00084
Cl5 -0.00516 0.00486 0.00286
Cl6 0.00155 -0.00004 0.00138
Cl7 -0.00043 0.00067 0.00018
Cl8 0.00053 -0.00028 -0.00102
Cl9 0.00103 -0.00128 -0.00053
Cl10 -0.00074 0.00027 -0.00009
Cl11 -0.00054 0.00087 0.00018
Cl12 0.00099 -0.00049 -0.00095
Cl13 -0.00053 0.00228 0.00120
Cl14 0.00268 0.00043 -0.00110
Cl15 0.00197 -0.00396 -0.00022
Cl16 -0.00229 0.00050 0.00148
Cl17 -0.00068 -0.00036 0.00008
Cl18 0.00117 -0.00122 -0.00126
Cl19 -0.00063 0.00027 0.00028
Cl20 0.00033 -0.00067 -0.00063
Cl21 0.00113 -0.00049 -0.00017
Cl22 -0.00092 0.00079 0.00016
Cl23 0.00017 0.00118 -0.00013
Cl24 0.00199 -0.00079 -0.00152
Cl25 -0.00029 0.00072 0.00095
Cl26 -0.00073 -0.00069 -0.00137
Cl27 0.00636 -0.00926 0.04897
Cl28 0.00011 0.00137 0.00203
Cl29 0.00018 0.00094 0.00007
Cl30 0.00090 -0.00031 -0.00174
Cl31 -0.00016 0.00044 -0.00015
Cl32 0.00096 0.01077 -0.01247
Cl33 0.00095 -0.00084 -0.00046
Cl34 -0.00098 0.00041 0.00009
Cl35 0.00020 -0.00083 -0.00114
Cl36 -0.00951 -0.00261 -0.01007
Cl37 0.01050 0.00086 -0.00830
Cl38 0.00065 -0.00075 -0.00098
Cl39 0.00057 -0.00130 0.00011
Cl40 -0.00257 -0.00979 -0.00462
Cl41 -0.00058 0.00118 -0.00001
Cl42 -0.00020 -0.00024 -0.00107
Bi1 -0.00044 -0.00193 0.00228
Bi2 0.00101 -0.00247 0.00009
Bi3 0.00244 0.00252 -0.00109
Bi4 -0.00100 0.00107 0.00034

Cl28 moved by 0.01500 0.00004 0.00003
Al1 -0.00136 0.00156 -0.00099
Al2 -0.00156 0.00158 0.00080
Al3 -0.00020 0.00025 0.00138
Al4 -0.00046 -0.00045 0.00010
Al5 -0.00635 -0.00059 0.00058
Al6 -0.00145 -0.00077 -0.00020
Al7 -0.00044 0.00095 -0.00069
Al8 0.04525 -0.00255 -0.00148
Al9 -0.00083 0.00113 0.00104
Al10 0.00080 0.00222 -0.00266
Cl1 -0.00037 0.00046 0.00162
Cl2 0.00111 -0.00149 -0.00087
Cl3 0.00006 -0.00123 -0.00017
Cl4 -0.00104 0.00044 0.00115
Cl5 0.01112 0.00960 -0.00132
Cl6 0.00571 -0.00220 -0.00053
Cl7 -0.00009 0.00029 0.00071
Cl8 0.00062 -0.00059 -0.00026
Cl9 -0.00009 -0.00264 0.00009
Cl10 -0.00091 0.00018 -0.00014
Cl11 -0.00084 0.00051 0.00071
Cl12 0.00114 -0.00067 -0.00066
Cl13 0.00047 0.00287 -0.00018
Cl14 0.00942 -0.01276 0.00285
Cl15 0.00285 -0.00147 -0.00081
Cl16 -0.00130 0.00065 0.00153
Cl17 0.00016 -0.00040 -0.00015
Cl18 0.00064 -0.00136 -0.00153
Cl19 -0.00077 0.00030 0.00092
Cl20 0.00170 -0.00174 0.00608
Cl21 0.00170 -0.00040 -0.00001
Cl22 -0.00016 0.00109 0.00197
Cl23 -0.00054 0.00016 0.00040
Cl24 0.00249 -0.00081 -0.00131
Cl25 -0.00014 0.00092 0.00034
Cl26 0.00071 -0.00077 -0.00079
Cl27 0.00247 -0.00029 -0.00059
Cl28 -0.09849 0.01048 0.00601
Cl29 -0.00087 0.00071 0.00025
Cl30 0.00156 -0.00066 -0.00001
Cl31 -0.00003 0.00014 0.00013
Cl32 0.00092 -0.00069 -0.00107
Cl33 0.00032 -0.00120 -0.00004
Cl34 -0.00042 0.00040 0.00103
Cl35 0.00098 0.00310 0.00356
Cl36 0.00911 -0.00513 -0.01734
Cl37 0.00880 0.00121 0.01518
Cl38 0.00043 -0.00078 -0.00030
Cl39 0.00054 -0.00230 -0.00050
Cl40 0.00103 0.00054 0.00057
Cl41 0.00010 0.00120 0.00003
Cl42 -0.00002 -0.00053 0.00013
Bi1 0.00133 0.00355 -0.00420
Bi2 0.00039 0.00049 0.00041
Bi3 0.00868 -0.00068 -0.01218
Bi4 -0.00387 -0.00183 0.00138

Cl28 moved by -0.01500 -0.00004 -0.00003
Al1 -0.00022 0.00064 -0.00070
Al2 0.00066 -0.00034 -0.00098
Al3 -0.00193 0.00056 0.00205
Al4 0.00124 -0.00056 0.00026
Al5 0.00626 -0.00046 0.00094
Al6 0.00058 -0.00083 0.00081
Al7 -0.00153 0.00067 0.00023
Al8 -0.05213 0.00299 0.00362
Al9 -0.00125 0.00123 -0.00040
Al10 0.00006 -0.00216 0.00143
Cl1 -0.00044 0.00047 -0.00170
Cl2 0.00105 -0.00265 0.00040
Cl3 -0.00028 -0.00126 -0.00008
Cl4 -0.00051 0.00037 0.00118
Cl5 -0.01458 -0.00714 0.00104
Cl6 -0.00306 0.00116 -0.00019
Cl7 -0.00047 0.00076 0.00038
Cl8 0.00037 -0.00023 -0.00081
Cl9 0.00132 -0.00072 -0.00062
Cl10 -0.00053 0.00035 0.00005
Cl11 -0.00019 0.00117 0.00004
Cl12 0.00148 -0.00049 -0.00039
Cl13 -0.00185 0.00130 0.00104
Cl14 -0.00771 0.01035 -0.00713
Cl15 0.00130 -0.00582 0.00008
Cl16 -0.00316 0.00071 0.00140
Cl17 -0.00070 -0.00004 0.00008
Cl18 0.00150 -0.00132 -0.00137
Cl19 -0.00051 0.00009 0.00049
Cl20 -0.00106 0.00020 -0.00700
Cl21 0.00060 -0.00064 -0.00006
Cl22 -0.00117 0.00058 -0.00072
Cl23 -0.00044 0.00012 0.00037
Cl24 0.00138 -0.00095 -0.00193
Cl25 -0.00016 0.00020 0.00100
Cl26 0.00002 -0.00030 0.00030
Cl27 -0.00117 -0.00086 -0.00025
Cl28 0.10441 -0.00804 -0.00333
Cl29 0.00068 0.00070 0.00010
Cl30 0.00073 -0.00081 -0.00105
Cl31 -0.00042 0.00058 0.00026
Cl32 0.00016 -0.00093 0.00013
Cl33 0.00176 -0.00064 -0.00053
Cl34 -0.00150 0.00052 -0.00002
Cl35 -0.00224 -0.00270 -0.00313
Cl36 -0.00352 0.00438 0.01486
Cl37 -0.00916 0.00050 -0.01569
Cl38 0.00080 -0.00080 -0.00087
Cl39 0.00062 -0.00028 0.00046
Cl40 -0.00154 0.00055 0.00052
Cl41 -0.00109 0.00102 0.00003
Cl42 -0.00034 0.00019 -0.00136
Bi1 -0.00209 -0.00210 0.00589
Bi2 -0.00014 0.00219 -0.00197
Bi3 -0.01082 0.00496 0.01186
Bi4 0.00089 0.00356 0.00099

Cl28 moved by 0.00367 0.01454 -0.00002
Al1 -0.00092 0.00104 -0.00095
Al2 -0.00072 0.00063 -0.00027
Al3 -0.00093 0.00020 0.00115
Al4 -0.00040 -0.00016 -0.00077
Al5 -0.00490 0.00029 0.00100
Al6 -0.00069 -0.00066 -0.00002
Al7 -0.00076 0.00112 -0.00050
Al8 0.00225 0.00956 0.00142
Al9 -0.00096 0.00029 0.00052
Al10 0.00020 0.00409 -0.00130
Cl1 0.00010 -0.00261 -0.00188
Cl2 0.00108 -0.00152 -0.00059
Cl3 0.00002 -0.00106 -0.00020
Cl4 -0.00092 0.00041 0.00108
Cl5 0.01348 0.00841 -0.00135
Cl6 0.00078 -0.00018 -0.00050
Cl7 -0.00019 0.00041 0.00098
Cl8 0.00052 -0.00038 -0.00041
Cl9 0.00039 -0.00213 -0.00003
Cl10 -0.00070 0.00046 0.00015
Cl11 -0.00055 0.00074 0.00037
Cl12 0.00115 -0.00069 -0.00072
Cl13 0.00026 0.00352 -0.00046
Cl14 -0.00710 0.00385 -0.00486
Cl15 0.00270 -0.00258 -0.00018
Cl16 -0.00183 0.00065 0.00150
Cl17 -0.00025 0.00003 -0.00008
Cl18 0.00100 -0.00129 -0.00129
Cl19 -0.00067 0.00034 0.00087
Cl20 0.00187 -0.00206 0.00894
Cl21 0.00150 -0.00060 0.00006
Cl22 -0.00077 0.00070 0.00075
Cl23 -0.00056 0.00050 0.00028
Cl24 0.00215 -0.00085 -0.00168
Cl25 -0.00019 0.00081 0.00037
Cl26 0.00049 -0.00062 0.00011
Cl27 0.00132 -0.00149 -0.00052
Cl28 -0.01563 -0.03312 -0.02720
Cl29 -0.00009 0.00085 0.00019
Cl30 0.00136 -0.00079 -0.00031
Cl31 -0.00018 0.00032 0.00023
Cl32 0.00086 -0.00066 -0.00143
Cl33 0.00065 -0.00152 -0.00011
Cl34 -0.00056 0.00017 0.00071
Cl35 0.00051 0.00110 0.00060
Cl36 0.00307 -0.00357 -0.00516
Cl37 0.00480 -0.00172 0.00763
Cl38 0.00053 -0.00079 -0.00030
Cl39 -0.00035 0.00170 0.00221
Cl40 0.00056 0.00063 0.00102
Cl41 -0.00034 0.00094 0.00016
Cl42 0.00023 -0.00072 0.00044
Bi1 -0.00035 0.00360 0.00120
Bi2 0.00026 0.00012 0.00070
Bi3 0.00028 0.01506 0.01637
Bi4 -0.00291 -0.00075 0.00208

Cl28 moved by -0.00367 -0.01454 0.00002
Al1 -0.00066 0.00117 -0.00074
Al2 -0.00019 0.00062 0.00007
Al3 -0.00119 0.00061 0.00228
Al4 0.00116 -0.00085 0.00112
Al5 0.00483 -0.00136 0.00052
Al6 -0.00019 -0.00094 0.00064
Al7 -0.00120 0.00051 0.00003
Al8 -0.00344 -0.00936 0.00079
Al9 -0.00112 0.00208 0.00012
Al10 0.00066 -0.00396 0.00003
Cl1 -0.00089 0.00349 0.00183
Cl2 0.00108 -0.00264 0.00012
Cl3 -0.00024 -0.00143 -0.00004
Cl4 -0.00064 0.00040 0.00126
Cl5 -0.01707 -0.00589 0.00106
Cl6 0.00174 -0.00077 -0.00022
Cl7 -0.00037 0.00065 0.00011
Cl8 0.00047 -0.00045 -0.00065
Cl9 0.00083 -0.00125 -0.00050
Cl10 -0.00074 0.00006 -0.00024
Cl11 -0.00048 0.00093 0.00038
Cl12 0.00147 -0.00047 -0.00032
Cl13 -0.00163 0.00065 0.00131
Cl14 0.00883 -0.00649 0.00064
Cl15 0.00148 -0.00465 -0.00052
Cl16 -0.00262 0.00071 0.00144
Cl17 -0.00028 -0.00048 0.00001
Cl18 0.00113 -0.00139 -0.00160
Cl19 -0.00061 0.00005 0.00055
Cl20 -0.00121 0.00051 -0.00968
Cl21 0.00080 -0.00043 -0.00013
Cl22 -0.00056 0.00097 0.00053
Cl23 -0.00043 -0.00021 0.00049
Cl24 0.00172 -0.00092 -0.00157
Cl25 -0.00011 0.00030 0.00096
Cl26 0.00023 -0.00045 -0.00058
Cl27 -0.00002 0.00035 -0.00033
Cl28 0.01581 0.03600 0.02942
Cl29 -0.00010 0.00056 0.00016
Cl30 0.00093 -0.00068 -0.00074
Cl31 -0.00027 0.00040 0.00016
Cl32 0.00022 -0.00096 0.00048
Cl33 0.00141 -0.00033 -0.00045
Cl34 -0.00134 0.00074 0.00030
Cl35 -0.00188 -0.00077 -0.00027
Cl36 0.00276 0.00275 0.00229
Cl37 -0.00502 0.00353 -0.00783
Cl38 0.00069 -0.00079 -0.00088
Cl39 0.00155 -0.00438 -0.00234
Cl40 -0.00107 0.00046 0.00006
Cl41 -0.00064 0.00129 -0.00010
Cl42 -0.00059 0.00038 -0.00164
Bi1 -0.00041 -0.00215 0.00043
Bi2 0.00000 0.00255 -0.00225
Bi3 -0.00247 -0.01081 -0.01627
Bi4 -0.00011 0.00252 0.00031

Cl28 moved by 0.00012 0.00059 0.01499
Al1 -0.00049 0.00101 -0.00121
Al2 0.00049 0.00044 -0.00098
Al3 -0.00045 0.00133 0.00033
Al4 -0.00140 -0.00019 -0.00270
Al5 -0.00101 -0.00079 0.00227
Al6 -0.00147 -0.00067 -0.00171
Al7 -0.00038 0.00199 -0.00167
Al8 -0.01745 0.00187 0.01443
Al9 -0.00133 -0.00034 0.00140
Al10 0.00016 0.00747 -0.00404
Cl1 0.00023 -0.00138 0.00169
Cl2 0.00117 -0.00129 -0.00132
Cl3 -0.00010 -0.00113 -0.00014
Cl4 -0.00105 0.00028 0.00121
Cl5 0.00034 0.00198 -0.00174
Cl6 0.00093 -0.00064 -0.00074
Cl7 -0.00023 0.00033 0.00152
Cl8 0.00052 -0.00041 0.00011
Cl9 -0.00009 -0.00317 0.00035
Cl10 -0.00065 0.00057 0.00039
Cl11 -0.00078 0.00017 0.00086
Cl12 0.00110 -0.00076 -0.00052
Cl13 -0.00063 0.00281 -0.00055
Cl14 0.00475 -0.00578 -0.00240
Cl15 0.00368 0.00116 -0.00358
Cl16 -0.00198 0.00066 0.00121
Cl17 -0.00038 0.00007 -0.00010
Cl18 0.00095 -0.00134 -0.00147
Cl19 -0.00076 0.00012 0.00160
Cl20 0.00320 -0.00427 0.01890
Cl21 0.00189 -0.00056 0.00037
Cl22 -0.00031 0.00109 0.00224
Cl23 -0.00083 0.00067 0.00028
Cl24 0.00224 -0.00089 -0.00204
Cl25 -0.00005 0.00063 -0.00030
Cl26 0.00027 -0.00044 0.00104
Cl27 0.00119 -0.00064 -0.00130
Cl28 0.00447 -0.03152 -0.10298
Cl29 -0.00034 -0.00010 0.00073
Cl30 0.00200 -0.00065 0.00053
Cl31 -0.00011 0.00046 0.00082
Cl32 0.00061 -0.00066 -0.00167
Cl33 0.00018 -0.00225 0.00026
Cl34 0.00021 0.00009 0.00168
Cl35 0.00166 0.00063 -0.00162
Cl36 -0.00668 0.00155 0.00277
Cl37 0.01553 0.00072 0.01837
Cl38 0.00039 -0.00098 0.00036
Cl39 -0.00048 0.00246 0.00167
Cl40 -0.00002 0.00061 0.00058
Cl41 -0.00004 0.00095 0.00050
Cl42 0.00074 -0.00125 0.00197
Bi1 -0.00114 0.00649 -0.00507
Bi2 0.00052 0.00009 0.00066
Bi3 -0.00520 0.02419 0.05478
Bi4 -0.00362 -0.00077 0.00398

Cl28 moved by -0.00012 -0.00059 -0.01499
Al1 -0.00109 0.00119 -0.00047
Al2 -0.00141 0.00081 0.00076
Al3 -0.00168 -0.00053 0.00308
Al4 0.00214 -0.00081 0.00302
Al5 0.00082 -0.00025 -0.00074
Al6 0.00059 -0.00093 0.00232
Al7 -0.00157 -0.00035 0.00121
Al8 0.01613 -0.00168 -0.01231
Al9 -0.00076 0.00271 -0.00078
Al10 0.00069 -0.00721 0.00277
Cl1 -0.00102 0.00226 -0.00171
Cl2 0.00099 -0.00285 0.00086
Cl3 -0.00012 -0.00136 -0.00010
Cl4 -0.00051 0.00053 0.00112
Cl5 -0.00338 0.00081 0.00139
Cl6 0.00158 -0.00031 0.00003
Cl7 -0.00032 0.00072 -0.00041
Cl8 0.00047 -0.00042 -0.00118
Cl9 0.00131 -0.00020 -0.00088
Cl10 -0.00080 -0.00005 -0.00047
Cl11 -0.00025 0.00149 -0.00011
Cl12 0.00151 -0.00041 -0.00054
Cl13 -0.00073 0.00139 0.00137
Cl14 -0.00283 0.00300 -0.00172
Cl15 0.00052 -0.00832 0.00276
Cl16 -0.00247 0.00070 0.00172
Cl17 -0.00014 -0.00051 0.00004
Cl18 0.00118 -0.00133 -0.00141
Cl19 -0.00053 0.00028 -0.00018
Cl20 -0.00249 0.00263 -0.01923
Cl21 0.00042 -0.00047 -0.00044
Cl22 -0.00102 0.00059 -0.00095
Cl23 -0.00016 -0.00037 0.00048
Cl24 0.00164 -0.00088 -0.00122
Cl25 -0.00025 0.00048 0.00163
Cl26 0.00047 -0.00063 -0.00151
Cl27 0.00013 -0.00052 0.00047
Cl28 -0.00449 0.03255 0.10192
Cl29 0.00014 0.00153 -0.00039
Cl30 0.00029 -0.00081 -0.00157
Cl31 -0.00034 0.00026 -0.00044
Cl32 0.00048 -0.00095 0.00069
Cl33 0.00188 0.00038 -0.00082
Cl34 -0.00210 0.00081 -0.00066
Cl35 -0.00303 -0.00033 0.00190
Cl36 0.01226 -0.00232 -0.00549
Cl37 -0.01619 0.00095 -0.01890
Cl38 0.00083 -0.00060 -0.00153
Cl39 0.00167 -0.00516 -0.00177
Cl40 -0.00048 0.00049 0.00053
Cl41 -0.00094 0.00127 -0.00044
Cl42 -0.00108 0.00089 -0.00313
Bi1 0.00041 -0.00505 0.00665
Bi2 -0.00027 0.00255 -0.00216
Bi3 0.00327 -0.01819 -0.05148
Bi4 0.00058 0.00254 -0.00157

Cl29 moved by 0.01500 0.00004 0.00003
Al1 -0.00121 0.00125 -0.00179
Al2 -0.00150 0.00070 -0.00032
Al3 0.01262 -0.01906 0.00600
Al4 -0.00117 -0.00023 0.00020
Al5 -0.00024 -0.00126 0.00105
Al6 -0.00357 -0.00308 -0.00754
Al7 -0.00052 -0.00172 0.00045
Al8 0.00000 -0.00248 0.00307
Al9 -0.00333 -0.00071 -0.00413
Al10 0.00056 -0.00041 0.00001
Cl1 -0.00044 0.00055 -0.00014
Cl2 0.00124 -0.00208 0.00018
Cl3 -0.00021 -0.00144 0.00008
Cl4 -0.00111 0.00066 0.00048
Cl5 -0.00171 0.00188 -0.00043
Cl6 0.00160 -0.00040 -0.00028
Cl7 -0.00001 0.00058 0.00038
Cl8 0.00070 -0.00087 0.00084
Cl9 0.00657 -0.01182 0.00171
Cl10 0.01394 0.01466 0.00029
Cl11 -0.00050 0.00126 0.00020
Cl12 0.00071 -0.00031 -0.00069
Cl13 -0.00068 0.00215 0.00039
Cl14 -0.00047 0.00000 -0.00784
Cl15 0.00172 -0.00380 -0.00033
Cl16 -0.00197 0.00061 0.00155
Cl17 0.00092 -0.00006 0.00044
Cl18 -0.00017 0.00152 0.00075
Cl19 -0.00198 0.00331 -0.00203
Cl20 0.00030 -0.00071 -0.00044
Cl21 0.00791 -0.00149 -0.00176
Cl22 -0.00057 0.00201 0.00377
Cl23 -0.00066 -0.00003 0.00055
Cl24 0.00250 -0.00093 -0.00100
Cl25 0.00178 0.00117 0.00415
Cl26 0.00097 -0.00133 -0.00013
Cl27 0.00093 0.00012 -0.00072
Cl28 -0.00080 0.00147 0.00091
Cl29 -0.10239 0.01218 0.00366
Cl30 0.01968 0.00185 0.00718
Cl31 0.00031 0.00029 0.00044
Cl32 0.00056 -0.00072 -0.00061
Cl33 0.00079 -0.00057 -0.00043
Cl34 -0.00062 0.00051 0.00049
Cl35 -0.00091 -0.00014 0.00027
Cl36 0.00249 -0.00005 -0.00201
Cl37 -0.00205 0.00422 -0.00167
Cl38 -0.00011 -0.00027 -0.00058
Cl39 0.00122 -0.00051 0.00030
Cl40 0.00007 0.00052 0.00047
Cl41 0.00070 0.00182 0.00046
Cl42 0.00003 -0.00017 -0.00095
Bi1 0.04898 -0.00368 -0.00375
Bi2 0.00079 0.00145 -0.00053
Bi3 -0.00017 0.00226 0.00030
Bi4 -0.00155 0.00132 -0.00091

Cl29 moved by -0.01500 -0.00004 -0.00003
Al1 -0.00037 0.00095 0.00013
Al2 0.00060 0.00055 0.00011
Al3 -0.01454 0.02003 -0.00261
Al4 0.00195 -0.00074 0.00014
Al5 0.00014 0.00023 0.00047
Al6 0.00267 0.00151 0.00827
Al7 -0.00144 0.00344 -0.00095
Al8 -0.00121 0.00266 -0.00081
Al9 0.00133 0.00306 0.00477
Al10 0.00031 0.00057 -0.00126
Cl1 -0.00037 0.00036 0.00006
Cl2 0.00092 -0.00206 -0.00066
Cl3 -0.00001 -0.00104 -0.00032
Cl4 -0.00044 0.00014 0.00187
Cl5 -0.00151 0.00081 0.00011
Cl6 0.00091 -0.00055 -0.00044
Cl7 -0.00055 0.00047 0.00072
Cl8 0.00029 0.00006 -0.00193
Cl9 -0.00542 0.00869 -0.00229
Cl10 -0.01517 -0.01380 -0.00041
Cl11 -0.00054 0.00039 0.00055
Cl12 0.00192 -0.00086 -0.00035
Cl13 -0.00069 0.00204 0.00046
Cl14 0.00233 -0.00266 0.00371
Cl15 0.00246 -0.00344 -0.00043
Cl16 -0.00249 0.00075 0.00138
Cl17 -0.00146 -0.00038 -0.00051
Cl18 0.00223 -0.00434 -0.00374
Cl19 0.00067 -0.00307 0.00359
Cl20 0.00036 -0.00086 -0.00028
Cl21 -0.00551 0.00037 0.00155
Cl22 -0.00077 -0.00036 -0.00255
Cl23 -0.00031 0.00033 0.00021
Cl24 0.00137 -0.00084 -0.00225
Cl25 -0.00204 -0.00002 -0.00273
Cl26 -0.00024 0.00022 -0.00033
Cl27 0.00036 -0.00129 -0.00012
Cl28 0.00075 0.00108 0.00140
Cl29 0.10568 -0.01068 -0.00364
Cl30 -0.01781 -0.00336 -0.00839
Cl31 -0.00076 0.00043 -0.00007
Cl32 0.00052 -0.00090 -0.00034
Cl33 0.00127 -0.00129 -0.00013
Cl34 -0.00129 0.00039 0.00051
Cl35 -0.00048 0.00045 0.00002
Cl36 0.00329 -0.00076 -0.00074
Cl37 0.00185 -0.00251 0.00145
Cl38 0.00134 -0.00133 -0.00059
Cl39 -0.00007 -0.00209 -0.00034
Cl40 -0.00058 0.00058 0.00063
Cl41 -0.00169 0.00038 -0.00041
Cl42 -0.00039 -0.00018 -0.00025
Bi1 -0.05330 0.00472 0.00590
Bi2 -0.00056 0.00121 -0.00102
Bi3 -0.00210 0.00211 -0.00041
Bi4 -0.00144 0.00044 0.00328

Cl29 moved by 0.00367 0.01454 -0.00002
Al1 -0.00096 0.00180 -0.00142
Al2 -0.00123 -0.00153 0.00004
Al3 -0.00093 0.04335 -0.00623
Al4 0.00072 -0.00236 -0.00025
Al5 0.00009 -0.00166 0.00076
Al6 -0.00166 -0.00151 -0.00469
Al7 -0.00112 -0.00376 0.00141
Al8 -0.00122 -0.00258 0.00314
Al9 -0.00600 0.00076 -0.00419
Al10 -0.00004 -0.00136 -0.00177
Cl1 -0.00041 0.00067 -0.00018
Cl2 0.00167 -0.00251 0.00085
Cl3 -0.00035 -0.00148 0.00004
Cl4 -0.00114 0.00095 -0.00016
Cl5 -0.00164 0.00238 -0.00037
Cl6 0.00136 -0.00021 -0.00031
Cl7 -0.00026 0.00178 0.00042
Cl8 0.00059 -0.00135 0.00040
Cl9 -0.01553 0.00147 -0.00069
Cl10 0.01588 0.01299 0.00001
Cl11 0.00006 0.00210 0.00026
Cl12 0.00062 -0.00032 -0.00104
Cl13 -0.00071 0.00227 0.00038
Cl14 0.00038 -0.00019 -0.00616
Cl15 0.00184 -0.00410 -0.00036
Cl16 -0.00204 0.00054 0.00144
Cl17 0.00047 0.00005 0.00052
Cl18 0.00432 0.01256 0.00811
Cl19 -0.00064 0.00839 -0.00981
Cl20 0.00037 -0.00072 -0.00040
Cl21 0.00139 -0.00019 0.00123
Cl22 0.00042 0.00135 0.00174
Cl23 -0.00076 -0.00018 0.00050
Cl24 0.00233 -0.00098 -0.00144
Cl25 0.00100 -0.00046 0.00244
Cl26 -0.00031 0.00196 -0.00061
Cl27 0.00096 0.00025 -0.00075
Cl28 -0.00022 0.00147 0.00030
Cl29 -0.01427 -0.09090 0.01448
Cl30 0.01351 0.00122 0.00435
Cl31 -0.00005 0.00000 0.00089
Cl32 0.00050 -0.00060 -0.00062
Cl33 0.00124 -0.00014 -0.00052
Cl34 -0.00099 0.00078 0.00083
Cl35 -0.00099 -0.00034 0.00024
Cl36 0.00278 -0.00007 -0.00196
Cl37 -0.00013 0.00064 -0.00062
Cl38 0.00016 0.00074 -0.00146
Cl39 0.00169 -0.00008 0.00010
Cl40 -0.00043 0.00084 0.00063
Cl41 0.00006 0.00206 0.00021
Cl42 -0.00054 0.00188 0.00129
Bi1 0.00087 0.00792 -0.00216
Bi2 0.00120 0.00163 -0.00005
Bi3 -0.00030 0.00259 0.00095
Bi4 -0.00164 0.00223 0.00027

Cl29 moved by -0.00367 -0.01454 0.00002
Al1 -0.00062 0.00040 -0.00027
Al2 0.00032 0.00277 -0.00024
Al3 -0.00141 -0.03754 0.00835
Al4 0.00002 0.00133 0.00059
Al5 -0.00018 0.00062 0.00076
Al6 0.00080 -0.00009 0.00527
Al7 -0.00084 0.00540 -0.00187
Al8 0.00001 0.00272 -0.00088
Al9 0.00390 0.00163 0.00482
Al10 0.00090 0.00151 0.00054
Cl1 -0.00040 0.00025 0.00009
Cl2 0.00049 -0.00165 -0.00131
Cl3 0.00013 -0.00100 -0.00028
Cl4 -0.00041 -0.00013 0.00249
Cl5 -0.00159 0.00033 0.00005
Cl6 0.00116 -0.00074 -0.00040
Cl7 -0.00030 -0.00072 0.00068
Cl8 0.00039 0.00052 -0.00146
Cl9 0.01668 -0.00479 0.00012
Cl10 -0.01690 -0.01218 -0.00014
Cl11 -0.00109 -0.00043 0.00049
Cl12 0.00200 -0.00084 -0.00001
Cl13 -0.00066 0.00192 0.00046
Cl14 0.00145 -0.00245 0.00192
Cl15 0.00234 -0.00314 -0.00040
Cl16 -0.00242 0.00082 0.00149
Cl17 -0.00100 -0.00049 -0.00058
Cl18 -0.00216 -0.01491 -0.01074
Cl19 -0.00066 -0.00799 0.01109
Cl20 0.00029 -0.00086 -0.00032
Cl21 0.00088 -0.00083 -0.00128
Cl22 -0.00179 0.00033 -0.00045
Cl23 -0.00022 0.00046 0.00027
Cl24 0.00154 -0.00079 -0.00181
Cl25 -0.00130 0.00155 -0.00111
Cl26 0.00107 -0.00305 0.00015
Cl27 0.00033 -0.00140 -0.00009
Cl28 0.00015 0.00109 0.00202
Cl29 0.01407 0.08680 -0.01289
Cl30 -0.01118 -0.00270 -0.00538
Cl31 -0.00041 0.00072 -0.00050
Cl32 0.00059 -0.00102 -0.00033
Cl33 0.00082 -0.00171 -0.00005
Cl34 -0.00091 0.00013 0.00018
Cl35 -0.00040 0.00065 0.00005
Cl36 0.00300 -0.00073 -0.00080
Cl37 -0.00017 0.00114 0.00040
Cl38 0.00107 -0.00233 0.00028
Cl39 -0.00051 -0.00251 -0.00015
Cl40 -0.00008 0.00025 0.00047
Cl41 -0.00105 0.00017 -0.00015
Cl42 0.00021 -0.00230 -0.00255
Bi1 -0.00171 -0.00654 0.00385
Bi2 -0.00094 0.00104 -0.00149
Bi3 -0.00196 0.00178 -0.00106
Bi4 -0.00137 -0.00044 0.00212

Cl29 moved by 0.00012 0.00059 0.01499
Al1 -0.00083 0.00102 -0.00094
Al2 -0.00059 0.00097 0.00011
Al3 -0.00057 -0.00493 0.01326
Al4 0.00031 -0.00024 0.00074
Al5 0.00017 -0.00027 0.00050
Al6 -0.00024 -0.00017 0.00215
Al7 -0.00117 0.00540 -0.00053
Al8 -0.00049 0.00034 0.00057
Al9 -0.00299 0.00145 0.00148
Al10 0.00055 0.00061 -0.00069
Cl1 -0.00039 0.00030 0.00024
Cl2 0.00123 -0.00214 0.00009
Cl3 0.00007 -0.00116 -0.00014
Cl4 -0.00040 -0.00004 0.00268
Cl5 -0.00177 0.00138 -0.00004
Cl6 0.00129 -0.00050 -0.00030
Cl7 -0.00025 0.00036 0.00032
Cl8 0.00051 -0.00030 -0.00081
Cl9 0.00441 -0.00340 -0.00282
Cl10 -0.00278 -0.00175 -0.00230
Cl11 -0.00099 0.00009 0.00053
Cl12 0.00198 -0.00082 -0.00010
Cl13 -0.00066 0.00204 0.00081
Cl14 0.00042 -0.00165 -0.00319
Cl15 0.00204 -0.00365 -0.00027
Cl16 -0.00216 0.00073 0.00176
Cl17 -0.00034 -0.00026 -0.00023
Cl18 0.00311 0.00743 0.00167
Cl19 -0.00107 -0.01217 0.01176
Cl20 0.00036 -0.00083 -0.00023
Cl21 -0.00244 0.00048 0.00178
Cl22 0.00082 -0.00009 -0.00197
Cl23 -0.00034 0.00018 0.00041
Cl24 0.00190 -0.00084 -0.00125
Cl25 0.00180 0.00130 0.00272
Cl26 0.00060 -0.00105 -0.00034
Cl27 0.00051 -0.00078 -0.00032
Cl28 0.00004 0.00128 0.00168
Cl29 0.00286 0.01013 -0.02845
Cl30 -0.00258 -0.00122 -0.00175
Cl31 -0.00030 0.00038 0.00033
Cl32 0.00057 -0.00095 -0.00017
Cl33 0.00099 -0.00121 -0.00026
Cl34 -0.00102 0.00032 0.00040
Cl35 -0.00071 0.00009 0.00020
Cl36 0.00292 -0.00031 -0.00119
Cl37 -0.00006 0.00098 0.00016
Cl38 0.00076 -0.00148 -0.00140
Cl39 0.00089 -0.00137 -0.00012
Cl40 -0.00029 0.00041 0.00046
Cl41 -0.00053 0.00111 -0.00017
Cl42 -0.00031 0.00044 -0.00054
Bi1 -0.00122 -0.00018 0.00699
Bi2 -0.00078 0.00131 -0.00198
Bi3 -0.00127 0.00231 -0.00114
Bi4 -0.00155 0.00097 -0.00014

Cl29 moved by -0.00012 -0.00059 -0.01499
Al1 -0.00075 0.00118 -0.00075
Al2 -0.00031 0.00029 -0.00032
Al3 -0.00151 0.00568 -0.00970
Al4 0.00044 -0.00077 -0.00039
Al5 -0.00027 -0.00077 0.00102
Al6 -0.00062 -0.00144 -0.00158
Al7 -0.00079 -0.00380 0.00005
Al8 -0.00071 -0.00018 0.00170
Al9 0.00091 0.00093 -0.00083
Al10 0.00030 -0.00047 -0.00056
Cl1 -0.00042 0.00061 -0.00033
Cl2 0.00093 -0.00201 -0.00056
Cl3 -0.00029 -0.00133 -0.00010
Cl4 -0.00115 0.00086 -0.00036
Cl5 -0.00146 0.00132 -0.00028
Cl6 0.00122 -0.00045 -0.00042
Cl7 -0.00031 0.00069 0.00078
Cl8 0.00047 -0.00052 -0.00025
Cl9 -0.00309 0.00000 0.00231
Cl10 0.00127 0.00223 0.00223
Cl11 -0.00003 0.00159 0.00022
Cl12 0.00063 -0.00034 -0.00095
Cl13 -0.00071 0.00215 0.00004
Cl14 0.00137 -0.00101 -0.00106
Cl15 0.00214 -0.00359 -0.00049
Cl16 -0.00230 0.00063 0.00118
Cl17 -0.00020 -0.00019 0.00016
Cl18 -0.00096 -0.00999 -0.00456
Cl19 -0.00021 0.01287 -0.01063
Cl20 0.00030 -0.00074 -0.00048
Cl21 0.00486 -0.00154 -0.00190
Cl22 -0.00221 0.00175 0.00323
Cl23 -0.00064 0.00011 0.00036
Cl24 0.00197 -0.00093 -0.00199
Cl25 -0.00203 -0.00016 -0.00133
Cl26 0.00013 -0.00002 -0.00013
Cl27 0.00078 -0.00038 -0.00052
Cl28 -0.00010 0.00127 0.00064
Cl29 -0.00371 -0.00886 0.02896
Cl30 0.00496 -0.00023 0.00075
Cl31 -0.00015 0.00035 0.00005
Cl32 0.00052 -0.00067 -0.00079
Cl33 0.00108 -0.00065 -0.00030
Cl34 -0.00088 0.00059 0.00061
Cl35 -0.00067 0.00022 0.00009
Cl36 0.00286 -0.00049 -0.00158
Cl37 -0.00019 0.00079 -0.00039
Cl38 0.00046 -0.00011 0.00024
Cl39 0.00029 -0.00122 0.00008
Cl40 -0.00022 0.00068 0.00064
Cl41 -0.00046 0.00111 0.00023
Cl42 -0.00004 -0.00080 -0.00066
Bi1 0.00086 0.00155 -0.00535
Bi2 0.00104 0.00136 0.00045
Bi3 -0.00099 0.00207 0.00103
Bi4 -0.00146 0.00080 0.00253

Cl30 moved by 0.01500 0.00004 0.00003
Al1 -0.00046 0.00071 -0.00325
Al2 -0.00014 -0.00048 0.00063
Al3 -0.00366 -0.00802 0.00372
Al4 -0.00206 -0.00525 0.00070
Al5 0.00068 -0.00078 0.00070
Al6 0.01300 -0.00651 -0.01920
Al7 -0.00102 0.00007 0.00032
Al8 0.00044 0.00085 -0.00156
Al9 -0.00270 0.00149 0.00027
Al10 -0.00069 0.00006 -0.00080
Cl1 -0.00025 0.00034 0.00021
Cl2 0.00124 -0.00223 -0.00011
Cl3 -0.00049 -0.00161 0.00043
Cl4 -0.00092 0.00043 0.00091
Cl5 -0.00212 0.00115 0.00026
Cl6 0.00107 -0.00047 -0.00062
Cl7 -0.00013 0.00101 0.00043
Cl8 -0.00143 -0.00125 0.00268
Cl9 -0.00033 0.00131 -0.00135
Cl10 0.00436 -0.00024 0.00024
Cl11 -0.00012 0.00099 0.00031
Cl12 0.00100 -0.00045 -0.00056
Cl13 -0.00077 0.00213 0.00055
Cl14 -0.00160 -0.00168 0.00119
Cl15 0.00233 -0.00361 -0.00032
Cl16 -0.00230 0.00073 0.00182
Cl17 -0.00009 -0.00050 0.00011
Cl18 0.00223 -0.00055 -0.00099
Cl19 -0.00047 0.00119 -0.00034
Cl20 0.00074 -0.00088 0.00013
Cl21 0.01614 0.00688 0.01254
Cl22 0.00542 -0.00228 -0.00881
Cl23 -0.00114 0.00024 0.00068
Cl24 0.00211 -0.00087 -0.00130
Cl25 0.00142 -0.00045 -0.00145
Cl26 0.00183 0.00253 -0.00121
Cl27 -0.00018 -0.00047 -0.00017
Cl28 0.00039 0.00139 0.00201
Cl29 0.01887 0.00878 -0.00412
Cl30 -0.10999 0.00429 0.00826
Cl31 -0.00089 0.00048 0.00065
Cl32 0.00042 -0.00073 -0.00040
Cl33 0.00117 -0.00108 -0.00029
Cl34 -0.00023 0.00106 0.00096
Cl35 -0.00049 0.00024 0.00016
Cl36 0.00296 -0.00047 -0.00095
Cl37 -0.00058 -0.00408 0.00309
Cl38 0.00105 -0.00050 -0.00083
Cl39 0.00129 -0.00090 -0.00011
Cl40 -0.00078 0.00054 0.00043
Cl41 -0.00161 0.00460 0.00170
Cl42 0.00104 0.00027 -0.00072
Bi1 0.05900 -0.00166 0.00470
Bi2 0.00081 0.00135 -0.00111
Bi3 -0.00172 0.00205 -0.00131
Bi4 -0.00169 0.00085 0.00110

Cl30 moved by -0.01500 -0.00004 -0.00003
Al1 -0.00112 0.00147 0.00147
Al2 -0.00078 0.00174 -0.00083
Al3 0.00155 0.00870 -0.00026
Al4 0.00273 0.00426 -0.00034
Al5 -0.00077 -0.00026 0.00082
Al6 -0.01408 0.00488 0.01969
Al7 -0.00094 0.00154 -0.00077
Al8 -0.00164 -0.00069 0.00381
Al9 0.00059 0.00087 0.00033
Al10 0.00154 0.00010 -0.00045
Cl1 -0.00055 0.00057 -0.00029
Cl2 0.00093 -0.00192 -0.00035
Cl3 0.00026 -0.00090 -0.00065
Cl4 -0.00064 0.00038 0.00142
Cl5 -0.00111 0.00155 -0.00058
Cl6 0.00145 -0.00048 -0.00009
Cl7 -0.00042 0.00005 0.00066
Cl8 0.00241 0.00036 -0.00351
Cl9 0.00154 -0.00464 0.00080
Cl10 -0.00585 0.00087 -0.00032
Cl11 -0.00090 0.00068 0.00044
Cl12 0.00161 -0.00071 -0.00049
Cl13 -0.00060 0.00205 0.00031
Cl14 0.00340 -0.00097 -0.00539
Cl15 0.00185 -0.00364 -0.00043
Cl16 -0.00215 0.00064 0.00113
Cl17 -0.00044 0.00006 -0.00019
Cl18 -0.00009 -0.00212 -0.00189
Cl19 -0.00082 -0.00078 0.00173
Cl20 -0.00008 -0.00070 -0.00085
Cl21 -0.01405 -0.00804 -0.01294
Cl22 -0.00667 0.00387 0.00984
Cl23 0.00014 0.00004 0.00010
Cl24 0.00178 -0.00090 -0.00192
Cl25 -0.00175 0.00158 0.00287
Cl26 -0.00114 -0.00368 0.00075
Cl27 0.00147 -0.00068 -0.00068
Cl28 -0.00045 0.00116 0.00031
Cl29 -0.01864 -0.00723 0.00436
Cl30 0.10831 -0.00571 -0.00957
Cl31 0.00044 0.00024 -0.00025
Cl32 0.00067 -0.00089 -0.00055
Cl33 0.00089 -0.00077 -0.00029
Cl34 -0.00166 -0.00015 0.00006
Cl35 -0.00089 0.00007 0.00013
Cl36 0.00281 -0.00033 -0.00181
Cl37 0.00035 0.00574 -0.00328
Cl38 0.00017 -0.00107 -0.00035
Cl39 -0.00012 -0.00169 0.00007
Cl40 0.00027 0.00055 0.00067
Cl41 0.00070 -0.00223 -0.00156
Cl42 -0.00138 -0.00062 -0.00049
Bi1 -0.05572 0.00319 -0.00239
Bi2 -0.00053 0.00133 -0.00045
Bi3 -0.00054 0.00233 0.00119
Bi4 -0.00133 0.00093 0.00124

Cl30 moved by 0.00367 0.01454 -0.00002
Al1 -0.00093 0.00252 0.00019
Al2 -0.00052 -0.00080 0.00106
Al3 -0.00178 -0.00257 0.00284
Al4 -0.00380 -0.00247 0.00117
Al5 0.00016 -0.00040 0.00080
Al6 0.00214 0.00990 0.00548
Al7 -0.00080 0.00016 -0.00001
Al8 -0.00063 0.00084 0.00052
Al9 -0.00123 0.00088 0.00024
Al10 -0.00025 -0.00026 -0.00090
Cl1 -0.00029 0.00040 0.00032
Cl2 0.00109 -0.00208 -0.00008
Cl3 0.00007 -0.00082 -0.00049
Cl4 -0.00078 0.00052 0.00124
Cl5 -0.00171 0.00124 0.00004
Cl6 0.00125 -0.00033 -0.00042
Cl7 0.00009 0.00112 -0.00007
Cl8 0.00023 0.00070 -0.01069
Cl9 0.00117 -0.00247 0.00004
Cl10 -0.00153 0.00205 -0.00038
Cl11 -0.00034 0.00109 0.00035
Cl12 0.00119 -0.00032 -0.00017
Cl13 -0.00067 0.00216 0.00059
Cl14 0.00061 -0.00153 -0.00118
Cl15 0.00209 -0.00375 -0.00029
Cl16 -0.00219 0.00062 0.00171
Cl17 -0.00047 0.00208 0.00075
Cl18 0.00146 -0.00100 -0.00118
Cl19 -0.00058 0.00060 0.00015
Cl20 0.00050 -0.00083 0.00021
Cl21 0.00940 0.00114 0.00637
Cl22 -0.00511 -0.00120 0.00090
Cl23 -0.00031 0.00005 0.00034
Cl24 0.00167 -0.00097 -0.00169
Cl25 -0.00060 0.00063 0.00134
Cl26 0.00236 0.00192 -0.00141
Cl27 0.00048 -0.00047 -0.00076
Cl28 0.00014 0.00123 0.00145
Cl29 0.00698 0.00397 -0.00141
Cl30 -0.02043 -0.03398 -0.01608
Cl31 -0.00047 -0.00055 0.00087
Cl32 0.00053 -0.00077 -0.00035
Cl33 0.00099 -0.00082 -0.00035
Cl34 -0.00010 0.00077 0.00092
Cl35 -0.00073 0.00004 0.00021
Cl36 0.00297 -0.00043 -0.00113
Cl37 -0.00328 -0.00110 0.00021
Cl38 0.00072 -0.00025 -0.00096
Cl39 0.00078 -0.00082 -0.00022
Cl40 -0.00039 0.00043 0.00036
Cl41 0.00216 0.01441 0.00843
Cl42 0.00031 0.00003 -0.00068
Bi1 0.01150 0.00490 0.00358
Bi2 -0.00017 0.00113 -0.00138
Bi3 -0.00136 0.00241 -0.00105
Bi4 -0.00157 0.00107 0.00069

Cl30 moved by -0.00367 -0.01454 0.00002
Al1 -0.00066 -0.00032 -0.00191
Al2 -0.00039 0.00203 -0.00126
Al3 -0.00037 0.00342 0.00058
Al4 0.00458 0.00144 -0.00084
Al5 -0.00026 -0.00064 0.00073
Al6 -0.00303 -0.01142 -0.00506
Al7 -0.00117 0.00147 -0.00045
Al8 -0.00057 -0.00068 0.00174
Al9 -0.00084 0.00148 0.00042
Al10 0.00111 0.00041 -0.00036
Cl1 -0.00051 0.00051 -0.00040
Cl2 0.00107 -0.00207 -0.00039
Cl3 -0.00030 -0.00167 0.00026
Cl4 -0.00077 0.00029 0.00109
Cl5 -0.00152 0.00147 -0.00036
Cl6 0.00127 -0.00062 -0.00030
Cl7 -0.00065 -0.00006 0.00117
Cl8 0.00075 -0.00156 0.00957
Cl9 0.00012 -0.00092 -0.00055
Cl10 0.00006 -0.00152 0.00029
Cl11 -0.00069 0.00058 0.00040
Cl12 0.00143 -0.00085 -0.00088
Cl13 -0.00070 0.00203 0.00026
Cl14 0.00125 -0.00112 -0.00305
Cl15 0.00209 -0.00349 -0.00046
Cl16 -0.00227 0.00074 0.00122
Cl17 -0.00008 -0.00244 -0.00078
Cl18 0.00068 -0.00168 -0.00171
Cl19 -0.00071 -0.00022 0.00126
Cl20 0.00016 -0.00075 -0.00092
Cl21 -0.00714 -0.00213 -0.00650
Cl22 0.00367 0.00290 0.00040
Cl23 -0.00068 0.00024 0.00043
Cl24 0.00220 -0.00079 -0.00155
Cl25 0.00031 0.00048 0.00000
Cl26 -0.00173 -0.00307 0.00097
Cl27 0.00081 -0.00069 -0.00007
Cl28 -0.00020 0.00132 0.00087
Cl29 -0.00722 -0.00258 0.00177
Cl30 0.02311 0.03290 0.01540
Cl31 0.00002 0.00128 -0.00047
Cl32 0.00056 -0.00084 -0.00060
Cl33 0.00108 -0.00103 -0.00022
Cl34 -0.00181 0.00015 0.00010
Cl35 -0.00065 0.00027 0.00008
Cl36 0.00281 -0.00038 -0.00163
Cl37 0.00308 0.00281 -0.00041
Cl38 0.00051 -0.00133 -0.00022
Cl39 0.00038 -0.00177 0.00018
Cl40 -0.00011 0.00067 0.00073
Cl41 -0.00316 -0.01255 -0.00862
Cl42 -0.00066 -0.00037 -0.00052
Bi1 -0.01238 -0.00352 -0.00183
Bi2 0.00043 0.00154 -0.00016
Bi3 -0.00090 0.00197 0.00094
Bi4 -0.00145 0.00071 0.00167

Cl30 moved by 0.00012 0.00059 0.01499
Al1 -0.00094 -0.00030 -0.00711
Al2 -0.00079 -0.00097 0.00145
Al3 -0.00137 -0.00284 0.00360
Al4 -0.00253 -0.00351 0.00278
Al5 0.00027 0.00087 -0.00021
Al6 -0.00407 0.01024 0.04650
Al7 -0.00099 -0.00002 0.00055
Al8 -0.00149 0.00155 -0.00145
Al9 -0.00026 0.00037 -0.00004
Al10 0.00005 -0.00030 -0.00105
Cl1 -0.00029 0.00029 0.00060
Cl2 0.00104 -0.00212 0.00040
Cl3 -0.00084 -0.00237 0.00150
Cl4 -0.00099 0.00054 0.00121
Cl5 -0.00164 0.00099 0.00018
Cl6 0.00128 -0.00024 -0.00012
Cl7 0.00014 0.00122 -0.00063
Cl8 0.00005 -0.00866 0.02090
Cl9 0.00065 -0.00014 -0.00071
Cl10 -0.00019 0.00051 -0.00036
Cl11 -0.00031 0.00105 0.00035
Cl12 0.00105 -0.00035 -0.00022
Cl13 -0.00063 0.00199 0.00118
Cl14 0.00296 -0.00193 -0.00183
Cl15 0.00209 -0.00372 -0.00006
Cl16 -0.00188 0.00072 0.00245
Cl17 -0.00059 0.00213 0.00012
Cl18 0.00125 -0.00100 -0.00139
Cl19 -0.00060 0.00055 -0.00026
Cl20 0.00044 -0.00060 0.00094
Cl21 0.01403 0.00478 0.00761
Cl22 -0.01690 0.00331 0.00484
Cl23 -0.00144 -0.00027 0.00115
Cl24 0.00311 -0.00079 0.00038
Cl25 -0.00268 0.00201 0.00504
Cl26 0.00028 -0.00083 -0.00149
Cl27 0.00054 -0.00213 0.00084
Cl28 0.00050 0.00136 0.00221
Cl29 0.00786 0.00384 -0.00129
Cl30 0.00972 -0.02000 -0.09849
Cl31 -0.00045 0.00065 0.00177
Cl32 0.00057 -0.00141 0.00052
Cl33 0.00098 -0.00066 -0.00039
Cl34 -0.00030 0.00086 0.00078
Cl35 -0.00072 0.00003 0.00035
Cl36 0.00312 -0.00036 -0.00057
Cl37 0.00100 -0.00132 0.00093
Cl38 0.00073 -0.00026 -0.00133
Cl39 0.00052 -0.00091 -0.00015
Cl40 -0.00036 0.00052 0.00038
Cl41 0.00166 0.01078 0.00372
Cl42 0.00025 0.00015 -0.00094
Bi1 -0.01029 0.00093 0.01324
Bi2 0.00118 0.00243 -0.00276
Bi3 -0.00165 0.00226 -0.00281
Bi4 -0.00212 0.00110 -0.00279

Cl30 moved by -0.00012 -0.00059 -0.01499
Al1 -0.00063 0.00253 0.00545
Al2 -0.00012 0.00220 -0.00164
Al3 -0.00075 0.00373 -0.00020
Al4 0.00329 0.00250 -0.00244
Al5 -0.00036 -0.00190 0.00175
Al6 0.00332 -0.01360 -0.05113
Al7 -0.00097 0.00166 -0.00103
Al8 0.00027 -0.00137 0.00375
Al9 -0.00181 0.00199 0.00070
Al10 0.00080 0.00045 -0.00021
Cl1 -0.00051 0.00062 -0.00068
Cl2 0.00112 -0.00203 -0.00087
Cl3 0.00062 -0.00011 -0.00176
Cl4 -0.00056 0.00027 0.00113
Cl5 -0.00158 0.00171 -0.00051
Cl6 0.00123 -0.00071 -0.00060
Cl7 -0.00070 -0.00016 0.00173
Cl8 0.00095 0.00815 -0.02249
Cl9 0.00058 -0.00324 0.00019
Cl10 -0.00125 -0.00001 0.00028
Cl11 -0.00072 0.00062 0.00040
Cl12 0.00157 -0.00081 -0.00083
Cl13 -0.00074 0.00220 -0.00034
Cl14 -0.00101 -0.00073 -0.00236
Cl15 0.00210 -0.00352 -0.00070
Cl16 -0.00258 0.00064 0.00048
Cl17 0.00005 -0.00254 -0.00019
Cl18 0.00088 -0.00169 -0.00151
Cl19 -0.00069 -0.00017 0.00168
Cl20 0.00022 -0.00098 -0.00166
Cl21 -0.01197 -0.00588 -0.00780
Cl22 0.01580 -0.00173 -0.00370
Cl23 0.00046 0.00055 -0.00038
Cl24 0.00075 -0.00098 -0.00363
Cl25 0.00229 -0.00085 -0.00362
Cl26 0.00045 -0.00023 0.00102
Cl27 0.00076 0.00093 -0.00164
Cl28 -0.00056 0.00119 0.00010
Cl29 -0.00820 -0.00250 0.00168
Cl30 -0.00722 0.02018 0.10317
Cl31 0.00000 0.00007 -0.00138
Cl32 0.00052 -0.00021 -0.00147
Cl33 0.00109 -0.00119 -0.00017
Cl34 -0.00160 0.00005 0.00024
Cl35 -0.00066 0.00028 -0.00006
Cl36 0.00265 -0.00045 -0.00219
Cl37 -0.00121 0.00310 -0.00119
Cl38 0.00050 -0.00133 0.00017
Cl39 0.00065 -0.00168 0.00010
Cl40 -0.00015 0.00057 0.00071
Cl41 -0.00265 -0.00867 -0.00366
Cl42 -0.00060 -0.00050 -0.00026
Bi1 0.00930 0.00052 -0.01151
Bi2 -0.00094 0.00023 0.00122
Bi3 -0.00061 0.00213 0.00270
Bi4 -0.00089 0.00068 0.00518

Cl31 moved by 0.01500 0.00004 0.00003
Al1 0.00666 0.00330 -0.00136
Al2 -0.00035 0.00024 0.00020
Al3 -0.00152 0.00041 0.00181
Al4 0.00034 -0.00337 0.00048
Al5 0.00006 -0.00056 0.00145
Al6 0.00752 -0.00049 0.00093
Al7 -0.00145 0.00088 -0.00029
Al8 -0.00067 0.00047 0.00084
Al9 -0.00106 0.00137 0.00025
Al10 0.00013 0.00016 -0.00094
Cl1 -0.00038 0.00043 0.00005
Cl2 0.00109 -0.00219 -0.00014
Cl3 -0.00072 -0.00129 -0.00004
Cl4 -0.00007 0.00023 0.00132
Cl5 -0.00155 0.00135 -0.00017
Cl6 0.00111 -0.00045 -0.00057
Cl7 -0.00029 0.00062 0.00052
Cl8 -0.00310 -0.00069 -0.00049
Cl9 0.00089 -0.00138 -0.00047
Cl10 -0.00064 0.00025 -0.00005
Cl11 -0.00031 0.00083 0.00045
Cl12 0.00157 -0.00043 -0.00021
Cl13 -0.00077 0.00205 0.00008
Cl14 0.00078 -0.00167 -0.00071
Cl15 0.00253 -0.00370 -0.00045
Cl16 -0.00332 0.00082 0.00140
Cl17 -0.00036 -0.00024 -0.00005
Cl18 0.00121 -0.00134 -0.00142
Cl19 -0.00062 0.00014 0.00067
Cl20 0.00018 -0.00084 -0.00022
Cl21 0.00970 -0.00018 -0.01031
Cl22 0.00757 0.00347 0.01337
Cl23 0.00967 0.01343 -0.00387
Cl24 0.01035 -0.01116 0.00325
Cl25 -0.00018 0.00053 0.00134
Cl26 0.00035 -0.00006 -0.00061
Cl27 0.00059 -0.00058 -0.00048
Cl28 0.00017 0.00127 0.00127
Cl29 0.00044 0.00076 0.00010
Cl30 0.00048 -0.00082 -0.00075
Cl31 -0.04781 -0.00364 0.00217
Cl32 0.00011 0.00049 -0.00124
Cl33 0.00160 -0.00141 -0.00011
Cl34 0.00036 0.00186 0.00033
Cl35 -0.00037 0.00054 0.00036
Cl36 0.00355 -0.00079 -0.00231
Cl37 -0.00010 0.00083 0.00004
Cl38 0.00072 -0.00076 -0.00061
Cl39 0.00060 -0.00126 -0.00004
Cl40 -0.00039 0.00059 0.00039
Cl41 -0.00173 0.00191 -0.00073
Cl42 0.00020 0.00006 -0.00047
Bi1 -0.00003 -0.00040 -0.00239
Bi2 0.00056 -0.00219 0.00047
Bi3 -0.00161 0.00236 -0.00027
Bi4 -0.00170 0.00023 -0.00177

Cl31 moved by -0.01500 -0.00004 -0.00003
Al1 -0.00828 -0.00146 -0.00035
Al2 -0.00056 0.00101 -0.00039
Al3 -0.00062 0.00039 0.00161
Al4 0.00041 0.00236 -0.00013
Al5 -0.00015 -0.00048 0.00009
Al6 -0.00839 -0.00128 -0.00060
Al7 -0.00052 0.00075 -0.00018
Al8 -0.00053 -0.00032 0.00144
Al9 -0.00102 0.00099 0.00039
Al10 0.00073 -0.00001 -0.00031
Cl1 -0.00042 0.00048 -0.00014
Cl2 0.00107 -0.00196 -0.00033
Cl3 0.00049 -0.00121 -0.00019
Cl4 -0.00148 0.00058 0.00101
Cl5 -0.00167 0.00136 -0.00015
Cl6 0.00140 -0.00050 -0.00015
Cl7 -0.00026 0.00043 0.00057
Cl8 0.00408 -0.00032 -0.00070
Cl9 0.00033 -0.00198 -0.00007
Cl10 -0.00080 0.00027 -0.00003
Cl11 -0.00071 0.00084 0.00030
Cl12 0.00105 -0.00073 -0.00083
Cl13 -0.00060 0.00214 0.00076
Cl14 0.00105 -0.00098 -0.00350
Cl15 0.00165 -0.00354 -0.00031
Cl16 -0.00113 0.00053 0.00158
Cl17 -0.00017 -0.00021 -0.00002
Cl18 0.00093 -0.00134 -0.00147
Cl19 -0.00066 0.00024 0.00075
Cl20 0.00048 -0.00074 -0.00050
Cl21 -0.00756 -0.00083 0.01048
Cl22 -0.00877 -0.00176 -0.01185
Cl23 -0.01048 -0.01286 0.00455
Cl24 -0.00660 0.00963 -0.00656
Cl25 -0.00012 0.00058 0.00000
Cl26 0.00037 -0.00101 0.00014
Cl27 0.00070 -0.00058 -0.00036
Cl28 -0.00022 0.00128 0.00104
Cl29 -0.00063 0.00065 0.00025
Cl30 0.00181 -0.00064 -0.00032
Cl31 0.04735 0.00456 -0.00170
Cl32 0.00097 -0.00209 0.00027
Cl33 0.00049 -0.00047 -0.00045
Cl34 -0.00230 -0.00099 0.00070
Cl35 -0.00102 -0.00023 -0.00008
Cl36 0.00225 -0.00002 -0.00048
Cl37 -0.00013 0.00092 -0.00027
Cl38 0.00051 -0.00082 -0.00057
Cl39 0.00057 -0.00133 0.00000
Cl40 -0.00012 0.00051 0.00070
Cl41 0.00076 0.00035 0.00077
Cl42 -0.00055 -0.00041 -0.00073
Bi1 -0.00071 0.00184 0.00405
Bi2 -0.00028 0.00485 -0.00201
Bi3 -0.00066 0.00202 0.00015
Bi4 -0.00132 0.00155 0.00415

Cl31 moved by 0.00367 0.01454 -0.00002
Al1 0.00229 0.06119 -0.00756
Al2 -0.00080 -0.00029 0.00065
Al3 -0.00086 0.00032 0.00161
Al4 -0.00377 -0.00184 0.00168
Al5 -0.00004 -0.00088 0.00153
Al6 0.00164 0.02124 0.02221
Al7 -0.00131 -0.00100 -0.00091
Al8 -0.00084 0.00001 0.00068
Al9 -0.00109 0.00055 0.00054
Al10 -0.00041 -0.00014 -0.00124
Cl1 -0.00033 0.00036 0.00051
Cl2 0.00108 -0.00193 -0.00046
Cl3 0.00033 0.00007 -0.00079
Cl4 -0.00057 0.00090 0.00176
Cl5 -0.00152 0.00160 -0.00022
Cl6 0.00126 -0.00040 -0.00062
Cl7 0.00012 0.00143 0.00004
Cl8 -0.00039 0.02155 0.01778
Cl9 0.00079 -0.00193 -0.00018
Cl10 -0.00093 0.00037 -0.00001
Cl11 -0.00045 0.00186 0.00030
Cl12 0.00167 -0.00030 0.00018
Cl13 -0.00075 0.00249 -0.00007
Cl14 0.00100 -0.00156 -0.00235
Cl15 0.00195 -0.00432 -0.00051
Cl16 -0.00299 0.00243 -0.00438
Cl17 -0.00017 0.00009 -0.00018
Cl18 0.00092 -0.00128 -0.00148
Cl19 -0.00064 0.00042 0.00105
Cl20 0.00039 -0.00123 0.00002
Cl21 0.00378 -0.00283 -0.00257
Cl22 0.00133 -0.00069 0.00310
Cl23 0.01378 0.01366 -0.00481
Cl24 -0.00679 0.00510 -0.00587
Cl25 -0.00014 0.00058 -0.00019
Cl26 0.00079 -0.00015 -0.00093
Cl27 0.00074 -0.00052 -0.00052
Cl28 -0.00019 0.00129 0.00128
Cl29 -0.00004 0.00037 0.00018
Cl30 0.00110 -0.00170 -0.00027
Cl31 -0.01553 -0.12777 -0.00917
Cl32 0.00005 0.00100 -0.00116
Cl33 0.00019 0.00009 -0.00046
Cl34 0.00218 0.00193 0.00008
Cl35 -0.00076 -0.00061 0.00042
Cl36 0.00251 -0.00044 -0.00077
Cl37 -0.00008 0.00067 -0.00023
Cl38 0.00064 -0.00028 -0.00062
Cl39 0.00073 -0.00097 -0.00017
Cl40 -0.00025 0.00062 0.00006
Cl41 0.00224 0.00783 -0.01188
Cl42 0.00013 -0.00018 -0.00074
Bi1 -0.00060 0.00151 0.00122
Bi2 -0.00045 -0.00397 0.00096
Bi3 -0.00061 0.00359 -0.00046
Bi4 -0.00035 0.00210 0.00394

Cl31 moved by -0.00367 -0.01454 0.00002
Al1 -0.00391 -0.05385 0.00437
Al2 -0.00010 0.00153 -0.00085
Al3 -0.00126 0.00051 0.00181
Al4 0.00453 0.00077 -0.00136
Al5 -0.00006 -0.00017 0.00002
Al6 -0.00260 -0.02300 -0.02135
Al7 -0.00066 0.00265 0.00044
Al8 -0.00037 0.00013 0.00162
Al9 -0.00099 0.00181 0.00010
Al10 0.00128 0.00028 -0.00002
Cl1 -0.00048 0.00056 -0.00060
Cl2 0.00109 -0.00222 -0.00001
Cl3 -0.00056 -0.00257 0.00055
Cl4 -0.00098 -0.00009 0.00057
Cl5 -0.00170 0.00110 -0.00011
Cl6 0.00125 -0.00055 -0.00010
Cl7 -0.00068 -0.00037 0.00106
Cl8 0.00133 -0.02187 -0.01836
Cl9 0.00044 -0.00145 -0.00035
Cl10 -0.00051 0.00015 -0.00007
Cl11 -0.00058 -0.00020 0.00046
Cl12 0.00095 -0.00087 -0.00123
Cl13 -0.00062 0.00169 0.00091
Cl14 0.00084 -0.00108 -0.00191
Cl15 0.00223 -0.00292 -0.00025
Cl16 -0.00145 -0.00108 0.00731
Cl17 -0.00037 -0.00053 0.00011
Cl18 0.00122 -0.00140 -0.00141
Cl19 -0.00065 -0.00003 0.00037
Cl20 0.00027 -0.00034 -0.00073
Cl21 -0.00136 0.00183 0.00239
Cl22 -0.00277 0.00230 -0.00196
Cl23 -0.01442 -0.01312 0.00546
Cl24 0.01057 -0.00685 0.00260
Cl25 -0.00016 0.00053 0.00152
Cl26 -0.00007 -0.00091 0.00046
Cl27 0.00056 -0.00063 -0.00033
Cl28 0.00013 0.00127 0.00102
Cl29 -0.00016 0.00103 0.00016
Cl30 0.00119 0.00023 -0.00079
Cl31 0.01503 0.12292 0.01044
Cl32 0.00103 -0.00262 0.00018
Cl33 0.00190 -0.00195 -0.00011
Cl34 -0.00419 -0.00108 0.00098
Cl35 -0.00063 0.00093 -0.00013
Cl36 0.00327 -0.00036 -0.00200
Cl37 -0.00015 0.00109 -0.00001
Cl38 0.00058 -0.00131 -0.00055
Cl39 0.00044 -0.00163 0.00013
Cl40 -0.00026 0.00048 0.00103
Cl41 -0.00321 -0.00562 0.01211
Cl42 -0.00048 -0.00016 -0.00044
Bi1 -0.00016 -0.00004 0.00052
Bi2 0.00073 0.00663 -0.00249
Bi3 -0.00166 0.00077 0.00036
Bi4 -0.00269 -0.00034 -0.00156

Cl31 moved by 0.00012 0.00059 0.01499
Al1 -0.00024 0.00926 0.01312
Al2 -0.00024 0.00154 -0.00202
Al3 -0.00145 -0.00051 0.00189
Al4 0.00352 0.00306 0.00055
Al5 -0.00026 -0.00037 -0.00116
Al6 -0.00151 0.01131 0.04887
Al7 -0.00072 0.00085 0.00142
Al8 -0.00071 0.00043 -0.00190
Al9 -0.00121 0.00170 -0.00183
Al10 0.00093 0.00002 0.00132
Cl1 -0.00054 0.00079 -0.00075
Cl2 0.00117 -0.00271 0.00088
Cl3 -0.00014 -0.00194 -0.00095
Cl4 -0.00081 0.00009 0.00042
Cl5 -0.00163 0.00137 0.00030
Cl6 0.00136 -0.00047 0.00042
Cl7 -0.00077 -0.00001 0.00103
Cl8 0.00077 0.01948 0.00402
Cl9 0.00106 -0.00128 -0.00043
Cl10 -0.00073 0.00035 0.00047
Cl11 -0.00070 0.00074 0.00007
Cl12 0.00110 -0.00089 -0.00141
Cl13 -0.00067 0.00175 0.00087
Cl14 0.00071 -0.00183 0.00070
Cl15 0.00343 -0.00318 -0.00042
Cl16 0.00043 -0.00839 0.01601
Cl17 -0.00044 -0.00044 0.00031
Cl18 0.00130 -0.00115 -0.00076
Cl19 -0.00061 0.00038 -0.00005
Cl20 0.00020 -0.00045 -0.00127
Cl21 -0.01001 -0.00125 0.00925
Cl22 0.01196 0.00384 0.01474
Cl23 -0.00553 -0.00578 0.00029
Cl24 0.00696 -0.00586 -0.00148
Cl25 -0.00008 0.00025 0.00215
Cl26 0.00007 -0.00112 0.00085
Cl27 0.00059 -0.00060 -0.00009
Cl28 -0.00010 0.00133 0.00179
Cl29 0.00016 0.00135 0.00029
Cl30 0.00159 -0.00019 0.00103
Cl31 0.00142 -0.01631 -0.11252
Cl32 0.00073 -0.00140 0.00029
Cl33 0.00104 -0.00099 -0.00051
Cl34 -0.00168 -0.00030 -0.00076
Cl35 0.00037 0.00032 0.00060
Cl36 0.00164 -0.00003 0.00153
Cl37 -0.00016 0.00058 0.00107
Cl38 0.00062 -0.00081 -0.00093
Cl39 0.00041 -0.00153 0.00041
Cl40 -0.00013 0.00057 0.00146
Cl41 -0.00295 -0.00780 0.01052
Cl42 -0.00068 -0.00071 -0.00138
Bi1 -0.00104 -0.00044 -0.00571
Bi2 0.00038 0.00411 -0.00062
Bi3 -0.00112 0.00108 0.00066
Bi4 -0.00709 0.00220 -0.00263

Cl31 moved by -0.00012 -0.00059 -0.01499
Al1 -0.00134 -0.00691 -0.01484
Al2 -0.00067 -0.00030 0.00181
Al3 -0.00068 0.00132 0.00154
Al4 -0.00275 -0.00406 -0.00020
Al5 0.00017 -0.00068 0.00268
Al6 0.00052 -0.01175 -0.04297
Al7 -0.00124 0.00079 -0.00188
Al8 -0.00049 -0.00027 0.00418
Al9 -0.00088 0.00067 0.00246
Al10 -0.00007 0.00013 -0.00256
Cl1 -0.00027 0.00012 0.00067
Cl2 0.00099 -0.00143 -0.00135
Cl3 -0.00008 -0.00056 0.00071
Cl4 -0.00074 0.00072 0.00191
Cl5 -0.00160 0.00133 -0.00063
Cl6 0.00115 -0.00048 -0.00113
Cl7 0.00021 0.00106 0.00007
Cl8 0.00022 -0.02007 -0.00513
Cl9 0.00016 -0.00208 -0.00011
Cl10 -0.00071 0.00018 -0.00056
Cl11 -0.00033 0.00092 0.00068
Cl12 0.00152 -0.00028 0.00036
Cl13 -0.00069 0.00244 -0.00001
Cl14 0.00112 -0.00082 -0.00492
Cl15 0.00074 -0.00406 -0.00033
Cl16 -0.00490 0.01001 -0.01342
Cl17 -0.00010 0.00000 -0.00038
Cl18 0.00084 -0.00153 -0.00213
Cl19 -0.00068 0.00001 0.00146
Cl20 0.00046 -0.00112 0.00055
Cl21 0.01208 0.00023 -0.00918
Cl22 -0.01302 -0.00212 -0.01325
Cl23 0.00444 0.00595 0.00055
Cl24 -0.00301 0.00402 -0.00168
Cl25 -0.00022 0.00086 -0.00081
Cl26 0.00066 0.00006 -0.00132
Cl27 0.00070 -0.00056 -0.00075
Cl28 0.00005 0.00122 0.00052
Cl29 -0.00035 0.00007 0.00006
Cl30 0.00070 -0.00127 -0.00209
Cl31 -0.00184 0.01558 0.10747
Cl32 0.00036 -0.00025 -0.00124
Cl33 0.00102 -0.00087 -0.00006
Cl34 -0.00022 0.00121 0.00176
Cl35 -0.00178 0.00000 -0.00032
Cl36 0.00419 -0.00080 -0.00437
Cl37 -0.00007 0.00117 -0.00130
Cl38 0.00060 -0.00078 -0.00025
Cl39 0.00076 -0.00106 -0.00046
Cl40 -0.00038 0.00052 -0.00036
Cl41 0.00193 0.00981 -0.01022
Cl42 0.00033 0.00035 0.00018
Bi1 0.00030 0.00188 0.00736
Bi2 -0.00012 -0.00140 -0.00094
Bi3 -0.00114 0.00329 -0.00078
Bi4 0.00412 -0.00044 0.00497

Cl32 moved by 0.01500 0.00004 0.00003
Al1 0.00181 -0.00019 -0.00076
Al2 0.00037 -0.00062 -0.00355
Al3 -0.00120 0.00038 0.00156
Al4 0.00047 -0.00048 -0.00025
Al5 0.01026 -0.00364 -0.00590
Al6 -0.00011 -0.00071 0.00012
Al7 -0.00128 0.00051 -0.00091
Al8 0.00021 -0.00256 0.00140
Al9 -0.00162 0.00074 0.00033
Al10 0.00013 0.00020 -0.00063
Cl1 -0.00034 0.00017 -0.00003
Cl2 0.00118 -0.00217 -0.00022
Cl3 -0.00122 0.00375 -0.00145
Cl4 -0.00092 0.00010 0.00150
Cl5 0.00715 0.00179 -0.01034
Cl6 0.00683 0.00174 0.01224
Cl7 -0.00032 0.00058 0.00069
Cl8 0.00029 -0.00026 -0.00056
Cl9 0.00063 -0.00156 -0.00027
Cl10 -0.00055 0.00034 0.00007
Cl11 -0.00040 0.00094 0.00039
Cl12 0.00131 -0.00025 -0.00004
Cl13 -0.00326 0.00267 0.00019
Cl14 0.00078 -0.00146 -0.00203
Cl15 0.00247 -0.00398 -0.00046
Cl16 -0.00248 0.00076 0.00131
Cl17 -0.00017 0.00029 0.00009
Cl18 0.00122 -0.00132 -0.00150
Cl19 -0.00062 0.00022 0.00095
Cl20 0.00039 -0.00098 -0.00031
Cl21 0.00107 -0.00065 0.00008
Cl22 -0.00077 0.00086 0.00082
Cl23 -0.00303 -0.00462 0.00250
Cl24 0.00227 -0.00073 -0.00164
Cl25 -0.00009 0.00057 0.00061
Cl26 0.00032 -0.00080 0.00058
Cl27 -0.00142 0.00003 -0.00084
Cl28 0.00035 0.00151 0.00121
Cl29 -0.00008 0.00065 0.00020
Cl30 0.00102 -0.00072 -0.00050
Cl31 -0.00065 -0.00003 0.00040
Cl32 -0.03379 0.01236 0.00411
Cl33 0.00110 -0.00084 -0.00036
Cl34 -0.00067 0.00033 0.00010
Cl35 0.00086 -0.00187 0.00048
Cl36 0.00722 0.00350 -0.00205
Cl37 -0.00020 0.00131 -0.00032
Cl38 0.00065 -0.00074 -0.00049
Cl39 0.00158 -0.00081 0.00052
Cl40 -0.00120 0.00075 0.00069
Cl41 -0.00064 0.00104 0.00011
Cl42 0.00000 -0.00018 -0.00051
Bi1 -0.00032 0.00037 0.00063
Bi2 0.00947 -0.01046 0.00096
Bi3 -0.00247 0.00285 -0.00011
Bi4 -0.00162 0.00130 0.00120

Cl32 moved by -0.01500 -0.00004 -0.00003
Al1 -0.00342 0.00241 -0.00092
Al2 -0.00129 0.00188 0.00335
Al3 -0.00093 0.00044 0.00186
Al4 0.00028 -0.00053 0.00058
Al5 -0.01049 0.00269 0.00763
Al6 -0.00077 -0.00088 0.00049
Al7 -0.00069 0.00112 0.00045
Al8 -0.00139 0.00272 0.00085
Al9 -0.00047 0.00163 0.00030
Al10 0.00073 -0.00005 -0.00062
Cl1 -0.00048 0.00074 -0.00006
Cl2 0.00099 -0.00198 -0.00025
Cl3 0.00095 -0.00633 0.00125
Cl4 -0.00065 0.00068 0.00084
Cl5 -0.01020 0.00089 0.00978
Cl6 -0.00440 -0.00273 -0.01317
Cl7 -0.00024 0.00048 0.00042
Cl8 0.00070 -0.00057 -0.00050
Cl9 0.00060 -0.00181 -0.00026
Cl10 -0.00089 0.00018 -0.00015
Cl11 -0.00063 0.00073 0.00036
Cl12 0.00132 -0.00093 -0.00102
Cl13 0.00187 0.00163 0.00069
Cl14 0.00105 -0.00119 -0.00219
Cl15 0.00170 -0.00325 -0.00030
Cl16 -0.00197 0.00060 0.00162
Cl17 -0.00036 -0.00074 -0.00016
Cl18 0.00091 -0.00136 -0.00139
Cl19 -0.00067 0.00017 0.00046
Cl20 0.00027 -0.00059 -0.00041
Cl21 0.00124 -0.00038 -0.00015
Cl22 -0.00056 0.00081 0.00045
Cl23 0.00209 0.00494 -0.00175
Cl24 0.00159 -0.00104 -0.00161
Cl25 -0.00021 0.00054 0.00072
Cl26 0.00041 -0.00026 -0.00105
Cl27 0.00270 -0.00125 0.00006
Cl28 -0.00041 0.00104 0.00110
Cl29 -0.00011 0.00076 0.00015
Cl30 0.00127 -0.00075 -0.00055
Cl31 0.00020 0.00076 -0.00001
Cl32 0.03509 -0.01437 -0.00497
Cl33 0.00097 -0.00102 -0.00021
Cl34 -0.00124 0.00059 0.00093
Cl35 -0.00228 0.00224 -0.00020
Cl36 -0.00134 -0.00416 -0.00075
Cl37 -0.00004 0.00045 0.00009
Cl38 0.00057 -0.00084 -0.00068
Cl39 -0.00041 -0.00179 -0.00056
Cl40 0.00070 0.00035 0.00042
Cl41 -0.00034 0.00118 -0.00005
Cl42 -0.00035 -0.00017 -0.00069
Bi1 -0.00044 0.00108 0.00102
Bi2 -0.00941 0.01330 -0.00243
Bi3 0.00023 0.00152 0.00001
Bi4 -0.00139 0.00046 0.00119

Cl32 moved by 0.00367 0.01454 -0.00002
Al1 -0.00646 -0.00024 -0.00105
Al2 -0.00034 0.00117 0.00090
Al3 -0.00110 0.00038 0.00242
Al4 0.00010 -0.00081 0.00007
Al5 -0.00038 0.01794 0.02218
Al6 -0.00085 -0.00158 0.00144
Al7 -0.00070 0.00182 0.00132
Al8 -0.00449 -0.00116 0.00225
Al9 -0.00100 0.00143 0.00068
Al10 0.00108 0.00040 -0.00095
Cl1 -0.00058 0.00044 0.00038
Cl2 0.00105 -0.00188 -0.00038
Cl3 0.00211 0.00235 -0.00185
Cl4 -0.00457 -0.00197 0.00003
Cl5 0.00070 -0.00052 -0.00194
Cl6 0.00260 -0.00179 0.00127
Cl7 -0.00026 0.00037 0.00045
Cl8 0.00099 0.00023 -0.00147
Cl9 0.00071 -0.00141 -0.00042
Cl10 -0.00079 0.00022 -0.00024
Cl11 -0.00083 0.00033 0.00023
Cl12 0.00137 -0.00275 -0.00162
Cl13 -0.00299 0.01373 0.01007
Cl14 0.00138 -0.00023 -0.00279
Cl15 0.00121 -0.00212 -0.00021
Cl16 -0.00125 0.00085 0.00247
Cl17 -0.00018 -0.00064 -0.00015
Cl18 0.00095 -0.00138 -0.00162
Cl19 -0.00067 0.00011 0.00018
Cl20 0.00018 -0.00038 0.00023
Cl21 0.00136 -0.00021 -0.00020
Cl22 -0.00075 0.00076 -0.00023
Cl23 0.00597 0.01212 -0.00458
Cl24 0.00262 -0.00053 -0.00106
Cl25 -0.00018 0.00078 0.00094
Cl26 0.00041 -0.00060 -0.00054
Cl27 0.00415 0.00715 -0.01235
Cl28 0.00018 0.00145 0.00130
Cl29 0.00000 0.00088 0.00003
Cl30 0.00119 -0.00071 -0.00110
Cl31 0.00092 0.00176 -0.00038
Cl32 0.00476 -0.10004 -0.00559
Cl33 0.00087 -0.00142 -0.00037
Cl34 -0.00112 0.00061 0.00083
Cl35 -0.00181 0.00338 -0.00047
Cl36 0.00947 0.00377 -0.00176
Cl37 0.00038 0.00135 -0.00094
Cl38 0.00061 -0.00091 -0.00083
Cl39 0.00049 -0.00155 -0.00012
Cl40 -0.00027 -0.00011 0.00042
Cl41 -0.00030 0.00124 -0.00012
Cl42 -0.00042 -0.00019 -0.00057
Bi1 -0.00067 -0.00021 0.00249
Bi2 -0.01070 0.04910 -0.00526
Bi3 -0.00215 0.00057 -0.00163
Bi4 -0.00198 -0.00133 0.00023

Cl32 moved by -0.00367 -0.01454 0.00002
Al1 0.00493 0.00242 -0.00062
Al2 -0.00057 0.00005 -0.00119
Al3 -0.00103 0.00043 0.00099
Al4 0.00066 -0.00019 0.00024
Al5 0.00042 -0.01877 -0.02093
Al6 -0.00002 0.00000 -0.00085
Al7 -0.00126 -0.00019 -0.00180
Al8 0.00330 0.00138 0.00003
Al9 -0.00109 0.00091 -0.00005
Al10 -0.00023 -0.00024 -0.00030
Cl1 -0.00022 0.00046 -0.00047
Cl2 0.00112 -0.00225 -0.00010
Cl3 -0.00240 -0.00496 0.00168
Cl4 0.00307 0.00282 0.00231
Cl5 -0.00405 0.00318 0.00171
Cl6 -0.00001 0.00089 -0.00184
Cl7 -0.00030 0.00068 0.00066
Cl8 -0.00001 -0.00105 0.00041
Cl9 0.00052 -0.00196 -0.00011
Cl10 -0.00065 0.00031 0.00016
Cl11 -0.00020 0.00134 0.00053
Cl12 0.00124 0.00161 0.00057
Cl13 0.00169 -0.00982 -0.00951
Cl14 0.00044 -0.00243 -0.00143
Cl15 0.00298 -0.00512 -0.00055
Cl16 -0.00321 0.00052 0.00046
Cl17 -0.00035 0.00021 0.00008
Cl18 0.00119 -0.00130 -0.00127
Cl19 -0.00062 0.00028 0.00124
Cl20 0.00047 -0.00120 -0.00095
Cl21 0.00094 -0.00083 0.00013
Cl22 -0.00058 0.00091 0.00150
Cl23 -0.00705 -0.01201 0.00541
Cl24 0.00125 -0.00124 -0.00219
Cl25 -0.00012 0.00034 0.00039
Cl26 0.00032 -0.00047 0.00010
Cl27 -0.00285 -0.00827 0.01132
Cl28 -0.00025 0.00109 0.00100
Cl29 -0.00019 0.00053 0.00031
Cl30 0.00110 -0.00075 0.00005
Cl31 -0.00138 -0.00104 0.00078
Cl32 -0.00485 0.10103 0.00406
Cl33 0.00121 -0.00043 -0.00019
Cl34 -0.00079 0.00031 0.00019
Cl35 0.00039 -0.00301 0.00074
Cl36 -0.00348 -0.00445 -0.00104
Cl37 -0.00061 0.00039 0.00073
Cl38 0.00061 -0.00067 -0.00034
Cl39 0.00070 -0.00103 0.00008
Cl40 -0.00024 0.00121 0.00070
Cl41 -0.00068 0.00097 0.00018
Cl42 0.00007 -0.00016 -0.00062
Bi1 -0.00009 0.00166 -0.00084
Bi2 0.01192 -0.04898 0.00474
Bi3 -0.00014 0.00385 0.00154
Bi4 -0.00104 0.00306 0.00219

Cl32 moved by 0.00012 0.00059 0.01499
Al1 0.00309 0.00275 -0.00023
Al2 -0.00044 -0.00078 -0.00595
Al3 -0.00112 0.00060 -0.00055
Al4 0.00026 -0.00055 -0.00293
Al5 -0.00209 0.00754 0.03771
Al6 -0.00036 -0.00031 -0.00206
Al7 -0.00324 0.00064 -0.00275
Al8 0.00371 0.00390 0.00215
Al9 -0.00154 -0.00004 0.00007
Al10 0.00051 -0.00043 -0.00069
Cl1 -0.00042 0.00089 -0.00072
Cl2 0.00111 -0.00132 -0.00096
Cl3 -0.00132 -0.00491 0.00069
Cl4 0.00171 0.00117 0.00211
Cl5 -0.01293 0.00091 0.00794
Cl6 0.01085 0.00199 0.01437
Cl7 -0.00021 0.00044 0.00182
Cl8 0.00013 -0.00076 0.00064
Cl9 0.00033 -0.00219 0.00023
Cl10 -0.00050 0.00053 0.00069
Cl11 -0.00031 0.00098 0.00061
Cl12 0.00325 -0.00320 0.00119
Cl13 -0.00294 0.01971 0.00223
Cl14 0.00020 -0.00189 -0.00148
Cl15 0.00251 -0.00403 -0.00078
Cl16 -0.00288 0.00030 -0.00003
Cl17 0.00013 0.00054 0.00022
Cl18 0.00107 -0.00118 -0.00087
Cl19 -0.00037 -0.00017 0.00183
Cl20 0.00030 -0.00075 -0.00115
Cl21 0.00100 -0.00064 0.00048
Cl22 -0.00034 0.00106 0.00192
Cl23 -0.00466 -0.00807 0.00417
Cl24 0.00111 -0.00138 -0.00254
Cl25 -0.00005 0.00067 -0.00006
Cl26 0.00035 -0.00094 0.00146
Cl27 -0.00338 -0.01156 0.01158
Cl28 -0.00062 0.00045 0.00002
Cl29 -0.00022 0.00059 0.00048
Cl30 0.00122 -0.00062 0.00044
Cl31 -0.00093 -0.00007 0.00096
Cl32 0.00537 -0.01064 -0.08893
Cl33 0.00160 -0.00058 -0.00024
Cl34 -0.00173 0.00077 0.00213
Cl35 -0.00017 -0.00035 -0.00002
Cl36 0.00221 -0.00121 -0.00349
Cl37 -0.00067 -0.00003 0.00122
Cl38 0.00079 -0.00088 0.00061
Cl39 0.00163 -0.00056 0.00073
Cl40 -0.00002 0.00128 0.00218
Cl41 -0.00064 0.00102 0.00040
Cl42 -0.00022 0.00013 0.00034
Bi1 -0.00004 0.00189 -0.00219
Bi2 0.00217 0.00592 0.00806
Bi3 -0.00104 0.00276 0.00295
Bi4 -0.00124 0.00065 0.00402

Cl32 moved by -0.00012 -0.00059 -0.01499
Al1 -0.00473 -0.00054 -0.00145
Al2 -0.00047 0.00203 0.00578
Al3 -0.00102 0.00022 0.00398
Al4 0.00049 -0.00047 0.00327
Al5 0.00238 -0.00974 -0.04131
Al6 -0.00051 -0.00129 0.00269
Al7 0.00123 0.00100 0.00231
Al8 -0.00493 -0.00375 0.00010
Al9 -0.00055 0.00242 0.00056
Al10 0.00035 0.00058 -0.00055
Cl1 -0.00039 0.00002 0.00063
Cl2 0.00105 -0.00283 0.00050
Cl3 0.00108 0.00238 -0.00095
Cl4 -0.00329 -0.00039 0.00021
Cl5 0.00991 0.00177 -0.00836
Cl6 -0.00861 -0.00298 -0.01535
Cl7 -0.00035 0.00062 -0.00072
Cl8 0.00086 -0.00007 -0.00171
Cl9 0.00090 -0.00118 -0.00076
Cl10 -0.00094 -0.00001 -0.00077
Cl11 -0.00072 0.00069 0.00014
Cl12 -0.00057 0.00192 -0.00212
Cl13 0.00157 -0.01572 -0.00143
Cl14 0.00164 -0.00076 -0.00274
Cl15 0.00167 -0.00321 0.00003
Cl16 -0.00157 0.00106 0.00297
Cl17 -0.00066 -0.00099 -0.00029
Cl18 0.00107 -0.00150 -0.00202
Cl19 -0.00091 0.00055 -0.00042
Cl20 0.00036 -0.00082 0.00043
Cl21 0.00130 -0.00039 -0.00055
Cl22 -0.00099 0.00061 -0.00067
Cl23 0.00374 0.00847 -0.00344
Cl24 0.00276 -0.00039 -0.00071
Cl25 -0.00025 0.00044 0.00140
Cl26 0.00038 -0.00012 -0.00193
Cl27 0.00473 0.01068 -0.01270
Cl28 0.00056 0.00211 0.00230
Cl29 0.00003 0.00082 -0.00014
Cl30 0.00107 -0.00085 -0.00150
Cl31 0.00049 0.00081 -0.00058
Cl32 -0.00460 0.01024 0.09354
Cl33 0.00048 -0.00127 -0.00033
Cl34 -0.00020 0.00015 -0.00107
Cl35 -0.00121 0.00065 0.00032
Cl36 0.00353 0.00039 0.00074
Cl37 0.00044 0.00178 -0.00145
Cl38 0.00044 -0.00070 -0.00178
Cl39 -0.00047 -0.00203 -0.00079
Cl40 -0.00049 -0.00019 -0.00108
Cl41 -0.00034 0.00121 -0.00035
Cl42 -0.00014 -0.00048 -0.00154
Bi1 -0.00071 -0.00044 0.00387
Bi2 -0.00191 -0.00326 -0.00951
Bi3 -0.00121 0.00160 -0.00306
Bi4 -0.00178 0.00113 -0.00164

Cl33 moved by 0.01500 0.00004 0.00003
Al1 -0.00167 0.00164 -0.00094
Al2 -0.00083 0.00121 -0.00064
Al3 -0.00035 -0.00203 0.00214
Al4 -0.00497 -0.00067 -0.00015
Al5 -0.00037 0.00000 -0.00007
Al6 -0.00161 0.00037 0.00055
Al7 0.01370 -0.01377 0.00320
Al8 0.00010 -0.00002 0.00101
Al9 -0.00066 0.00130 0.00038
Al10 0.05722 -0.00328 0.00138
Cl1 0.00841 0.00067 -0.01199
Cl2 0.00105 -0.00197 -0.00038
Cl3 0.00099 -0.00091 0.00000
Cl4 -0.00241 0.00338 0.00320
Cl5 -0.00176 0.00116 -0.00008
Cl6 0.00162 -0.00060 -0.00022
Cl7 0.00001 0.00021 0.00089
Cl8 0.00064 -0.00069 -0.00067
Cl9 0.00071 -0.00126 -0.00042
Cl10 -0.00131 0.00055 0.00001
Cl11 0.01412 -0.02135 0.00555
Cl12 0.01537 0.01310 0.00129
Cl13 -0.00042 0.00184 0.00176
Cl14 0.00088 -0.00125 -0.00232
Cl15 0.00228 -0.00212 -0.00059
Cl16 -0.00190 0.00068 0.00164
Cl17 -0.00013 -0.00033 0.00001
Cl18 0.00061 -0.00106 -0.00205
Cl19 -0.00150 0.00071 0.00071
Cl20 0.00673 0.00987 -0.00445
Cl21 0.00221 -0.00033 -0.00008
Cl22 -0.00082 -0.00044 -0.00049
Cl23 -0.00014 0.00073 0.00040
Cl24 0.00235 -0.00094 -0.00178
Cl25 -0.00018 0.00061 0.00056
Cl26 0.00133 -0.00070 0.00057
Cl27 0.00075 -0.00067 -0.00033
Cl28 -0.00075 0.00106 0.00031
Cl29 -0.00033 0.00098 0.00012
Cl30 0.00128 -0.00082 -0.00058
Cl31 0.00032 -0.00065 0.00023
Cl32 0.00061 -0.00100 0.00009
Cl33 -0.12243 0.01122 -0.00068
Cl34 0.00095 0.00068 0.00085
Cl35 -0.00049 0.00065 -0.00001
Cl36 0.00197 -0.00060 -0.00082
Cl37 -0.00021 0.00108 -0.00033
Cl38 -0.00080 0.00321 -0.00397
Cl39 0.00051 -0.00156 0.00003
Cl40 0.00011 0.00039 0.00074
Cl41 0.00174 0.00083 -0.00032
Cl42 0.01030 0.00251 0.00648
Bi1 -0.00005 0.00017 0.00180
Bi2 -0.00239 -0.00110 -0.00660
Bi3 0.00149 -0.00084 0.00365
Bi4 -0.00191 0.00015 0.00142

Cl33 moved by -0.01500 -0.00004 -0.00003
Al1 0.00010 0.00054 -0.00074
Al2 -0.00008 0.00004 0.00043
Al3 -0.00178 0.00278 0.00129
Al4 0.00573 -0.00033 0.00050
Al5 0.00027 -0.00104 0.00160
Al6 0.00074 -0.00198 0.00006
Al7 -0.01576 0.01547 -0.00368
Al8 -0.00131 0.00018 0.00127
Al9 -0.00142 0.00106 0.00026
Al10 -0.05055 0.00368 -0.00260
Cl1 -0.00905 0.00020 0.01166
Cl2 0.00111 -0.00218 -0.00008
Cl3 -0.00121 -0.00157 -0.00025
Cl4 0.00090 -0.00244 -0.00077
Cl5 -0.00146 0.00154 -0.00025
Cl6 0.00089 -0.00035 -0.00050
Cl7 -0.00057 0.00084 0.00021
Cl8 0.00035 -0.00013 -0.00040
Cl9 0.00053 -0.00210 -0.00011
Cl10 -0.00014 -0.00002 -0.00009
Cl11 -0.01495 0.02257 -0.00469
Cl12 -0.01300 -0.01459 -0.00231
Cl13 -0.00095 0.00234 -0.00092
Cl14 0.00095 -0.00140 -0.00190
Cl15 0.00190 -0.00510 -0.00017
Cl16 -0.00256 0.00069 0.00129
Cl17 -0.00041 -0.00011 -0.00008
Cl18 0.00152 -0.00161 -0.00086
Cl19 0.00021 -0.00031 0.00070
Cl20 -0.00598 -0.01129 0.00370
Cl21 0.00009 -0.00070 0.00001
Cl22 -0.00050 0.00209 0.00175
Cl23 -0.00085 -0.00044 0.00037
Cl24 0.00152 -0.00082 -0.00147
Cl25 -0.00012 0.00050 0.00077
Cl26 -0.00061 -0.00037 -0.00102
Cl27 0.00055 -0.00049 -0.00051
Cl28 0.00069 0.00149 0.00200
Cl29 0.00014 0.00043 0.00023
Cl30 0.00101 -0.00065 -0.00047
Cl31 -0.00079 0.00140 0.00014
Cl32 0.00048 -0.00062 -0.00105
Cl33 0.11846 -0.01304 0.00003
Cl34 -0.00286 0.00022 0.00016
Cl35 -0.00089 -0.00033 0.00031
Cl36 0.00382 -0.00021 -0.00194
Cl37 -0.00002 0.00067 0.00011
Cl38 0.00205 -0.00468 0.00267
Cl39 0.00066 -0.00103 -0.00007
Cl40 -0.00062 0.00071 0.00035
Cl41 -0.00279 0.00140 0.00041
Cl42 -0.01048 -0.00280 -0.00750
Bi1 -0.00072 0.00127 -0.00015
Bi2 0.00259 0.00378 0.00509
Bi3 -0.00376 0.00521 -0.00375
Bi4 -0.00109 0.00161 0.00097

Cl33 moved by 0.00367 0.01454 -0.00002
Al1 -0.00101 -0.00049 -0.00086
Al2 -0.00062 0.00149 -0.00010
Al3 -0.00125 -0.00378 0.00307
Al4 -0.00293 0.00041 0.00026
Al5 -0.00008 0.00046 0.00040
Al6 0.00016 -0.00125 0.00038
Al7 -0.00060 0.04783 -0.00923
Al8 0.00014 0.00082 0.00234
Al9 -0.00034 0.00139 0.00103
Al10 -0.00041 0.01358 -0.00212
Cl1 0.00203 -0.00145 -0.00324
Cl2 0.00099 -0.00179 -0.00038
Cl3 0.00093 -0.00054 -0.00016
Cl4 0.00104 0.01394 0.01144
Cl5 -0.00187 0.00080 -0.00013
Cl6 0.00145 -0.00066 -0.00035
Cl7 0.00001 -0.00031 0.00059
Cl8 0.00046 0.00042 -0.00075
Cl9 0.00137 -0.00059 -0.00059
Cl10 -0.00119 0.00042 -0.00049
Cl11 -0.01787 0.00847 -0.00238
Cl12 0.01423 0.00892 0.00064
Cl13 -0.00054 0.00170 0.00161
Cl14 0.00080 -0.00111 -0.00199
Cl15 0.00225 -0.00168 -0.00042
Cl16 -0.00215 0.00091 0.00165
Cl17 -0.00029 -0.00032 -0.00007
Cl18 0.00067 -0.00083 -0.00256
Cl19 -0.00066 0.00179 -0.00009
Cl20 0.01504 0.01563 -0.00755
Cl21 0.00182 -0.00028 -0.00013
Cl22 -0.00207 0.00632 0.00502
Cl23 -0.00033 0.00097 0.00027
Cl24 0.00208 -0.00055 -0.00153
Cl25 -0.00023 0.00084 0.00048
Cl26 0.00099 -0.00095 0.00058
Cl27 0.00045 -0.00093 -0.00047
Cl28 -0.00047 0.00070 -0.00030
Cl29 0.00019 0.00147 -0.00014
Cl30 0.00103 -0.00061 -0.00029
Cl31 -0.00055 0.00124 0.00010
Cl32 0.00065 -0.00137 0.00002
Cl33 -0.01656 -0.11830 0.01382
Cl34 -0.00006 -0.00038 0.00052
Cl35 0.00015 0.00087 -0.00023
Cl36 0.00261 -0.00043 -0.00301
Cl37 -0.00025 0.00103 -0.00035
Cl38 0.00131 0.00775 -0.01139
Cl39 0.00038 -0.00169 0.00000
Cl40 -0.00008 0.00033 0.00055
Cl41 -0.00018 0.00078 0.00003
Cl42 0.00761 0.00017 0.00367
Bi1 -0.00100 -0.00076 -0.00053
Bi2 -0.00410 0.00001 -0.00516
Bi3 -0.00163 0.00052 0.00736
Bi4 -0.00153 -0.00090 0.00114

Cl33 moved by -0.00367 -0.01454 0.00002
Al1 -0.00057 0.00270 -0.00083
Al2 -0.00028 -0.00025 -0.00010
Al3 -0.00089 0.00459 0.00035
Al4 0.00372 -0.00141 0.00008
Al5 -0.00001 -0.00150 0.00113
Al6 -0.00102 -0.00034 0.00025
Al7 -0.00151 -0.05147 0.01005
Al8 -0.00134 -0.00067 -0.00007
Al9 -0.00175 0.00098 -0.00040
Al10 0.00161 -0.01347 0.00087
Cl1 -0.00293 0.00233 0.00327
Cl2 0.00117 -0.00236 -0.00009
Cl3 -0.00116 -0.00195 -0.00009
Cl4 -0.00258 -0.01346 -0.00938
Cl5 -0.00135 0.00191 -0.00020
Cl6 0.00106 -0.00028 -0.00037
Cl7 -0.00056 0.00137 0.00051
Cl8 0.00052 -0.00125 -0.00032
Cl9 -0.00014 -0.00277 0.00006
Cl10 -0.00025 0.00011 0.00041
Cl11 0.01700 -0.00673 0.00315
Cl12 -0.01194 -0.01030 -0.00167
Cl13 -0.00084 0.00249 -0.00077
Cl14 0.00103 -0.00155 -0.00223
Cl15 0.00193 -0.00558 -0.00034
Cl16 -0.00231 0.00045 0.00128
Cl17 -0.00025 -0.00012 0.00000
Cl18 0.00147 -0.00185 -0.00033
Cl19 -0.00062 -0.00139 0.00151
Cl20 -0.01392 -0.01680 0.00670
Cl21 0.00047 -0.00076 0.00006
Cl22 0.00069 -0.00448 -0.00361
Cl23 -0.00066 -0.00068 0.00050
Cl24 0.00180 -0.00122 -0.00171
Cl25 -0.00006 0.00027 0.00085
Cl26 -0.00027 -0.00011 -0.00105
Cl27 0.00085 -0.00023 -0.00038
Cl28 0.00041 0.00185 0.00261
Cl29 -0.00038 -0.00006 0.00049
Cl30 0.00126 -0.00085 -0.00076
Cl31 0.00009 -0.00052 0.00028
Cl32 0.00044 -0.00024 -0.00097
Cl33 0.01829 0.12170 -0.01577
Cl34 -0.00185 0.00128 0.00049
Cl35 -0.00153 -0.00057 0.00052
Cl36 0.00316 -0.00037 0.00023
Cl37 0.00002 0.00072 0.00012
Cl38 -0.00008 -0.00938 0.01039
Cl39 0.00079 -0.00090 -0.00005
Cl40 -0.00044 0.00076 0.00054
Cl41 -0.00080 0.00144 0.00003
Cl42 -0.00798 -0.00055 -0.00486
Bi1 0.00024 0.00222 0.00217
Bi2 0.00438 0.00265 0.00365
Bi3 -0.00064 0.00393 -0.00744
Bi4 -0.00149 0.00268 0.00125

Cl33 moved by 0.00012 0.00059 0.01499
Al1 -0.00086 0.00109 -0.00033
Al2 -0.00068 0.00089 -0.00094
Al3 -0.00128 0.00449 0.00158
Al4 -0.00241 -0.00031 0.00120
Al5 -0.00013 -0.00061 0.00011
Al6 -0.00094 -0.00053 0.00077
Al7 0.00013 -0.00670 0.01006
Al8 -0.00088 -0.00007 -0.00007
Al9 -0.00170 0.00138 -0.00088
Al10 0.00335 -0.00133 0.00910
Cl1 -0.01051 0.00104 0.00859
Cl2 0.00113 -0.00216 0.00040
Cl3 0.00034 -0.00119 -0.00035
Cl4 0.00026 0.00985 0.00535
Cl5 -0.00152 0.00138 -0.00005
Cl6 0.00127 -0.00041 0.00008
Cl7 -0.00010 0.00034 0.00062
Cl8 0.00052 -0.00047 -0.00085
Cl9 -0.00012 -0.00249 -0.00005
Cl10 -0.00021 0.00005 0.00021
Cl11 0.00425 -0.00334 -0.00256
Cl12 0.00054 -0.00124 -0.00231
Cl13 -0.00069 0.00206 0.00055
Cl14 0.00093 -0.00147 -0.00167
Cl15 0.00181 -0.00400 -0.00004
Cl16 -0.00234 0.00068 0.00143
Cl17 -0.00024 -0.00028 0.00014
Cl18 0.00154 -0.00178 -0.00009
Cl19 -0.00069 -0.00046 -0.00012
Cl20 -0.00218 -0.00366 -0.00103
Cl21 0.00160 -0.00022 -0.00020
Cl22 -0.00126 0.00421 0.00199
Cl23 -0.00036 0.00022 0.00028
Cl24 0.00178 -0.00091 -0.00172
Cl25 -0.00009 0.00039 0.00111
Cl26 0.00091 -0.00059 0.00059
Cl27 0.00073 -0.00053 -0.00025
Cl28 0.00020 0.00137 0.00163
Cl29 -0.00023 0.00053 0.00019
Cl30 0.00114 -0.00080 -0.00062
Cl31 -0.00006 0.00018 -0.00003
Cl32 0.00047 -0.00090 -0.00041
Cl33 0.00034 0.00940 -0.04709
Cl34 -0.00083 0.00042 -0.00043
Cl35 -0.00099 -0.00026 0.00028
Cl36 0.00324 -0.00088 0.00061
Cl37 -0.00010 0.00068 0.00025
Cl38 -0.00033 -0.01401 0.01131
Cl39 0.00074 -0.00138 0.00011
Cl40 -0.00023 0.00056 0.00089
Cl41 -0.00076 0.00121 0.00028
Cl42 0.00966 0.00163 0.00371
Bi1 0.00004 0.00146 0.00040
Bi2 -0.00192 0.00150 -0.00032
Bi3 -0.00141 0.00486 -0.00185
Bi4 -0.00086 0.00115 0.00047

Cl33 moved by -0.00012 -0.00059 -0.01499
Al1 -0.00072 0.00109 -0.00135
Al2 -0.00022 0.00035 0.00075
Al3 -0.00086 -0.00366 0.00186
Al4 0.00318 -0.00069 -0.00085
Al5 0.00004 -0.00043 0.00142
Al6 0.00007 -0.00107 -0.00017
Al7 -0.00220 0.00849 -0.01071
Al8 -0.00033 0.00023 0.00235
Al9 -0.00039 0.00099 0.00152
Al10 -0.00284 0.00158 -0.01043
Cl1 0.00995 -0.00017 -0.00882
Cl2 0.00104 -0.00198 -0.00087
Cl3 -0.00056 -0.00130 0.00011
Cl4 -0.00180 -0.00918 -0.00304
Cl5 -0.00171 0.00132 -0.00027
Cl6 0.00124 -0.00054 -0.00079
Cl7 -0.00046 0.00071 0.00047
Cl8 0.00046 -0.00035 -0.00021
Cl9 0.00134 -0.00089 -0.00048
Cl10 -0.00123 0.00047 -0.00030
Cl11 -0.00541 0.00515 0.00324
Cl12 0.00213 0.00010 0.00126
Cl13 -0.00068 0.00213 0.00030
Cl14 0.00090 -0.00117 -0.00255
Cl15 0.00237 -0.00324 -0.00072
Cl16 -0.00212 0.00068 0.00151
Cl17 -0.00030 -0.00016 -0.00021
Cl18 0.00060 -0.00090 -0.00279
Cl19 -0.00059 0.00086 0.00152
Cl20 0.00283 0.00204 0.00035
Cl21 0.00071 -0.00082 0.00013
Cl22 -0.00008 -0.00246 -0.00071
Cl23 -0.00062 0.00007 0.00049
Cl24 0.00209 -0.00085 -0.00153
Cl25 -0.00020 0.00072 0.00022
Cl26 -0.00018 -0.00047 -0.00105
Cl27 0.00057 -0.00063 -0.00059
Cl28 -0.00025 0.00118 0.00068
Cl29 0.00004 0.00088 0.00016
Cl30 0.00115 -0.00067 -0.00043
Cl31 -0.00039 0.00056 0.00042
Cl32 0.00062 -0.00071 -0.00055
Cl33 0.00192 -0.01128 0.04664
Cl34 -0.00108 0.00049 0.00145
Cl35 -0.00039 0.00057 0.00001
Cl36 0.00252 0.00011 -0.00345
Cl37 -0.00013 0.00107 -0.00048
Cl38 0.00153 0.01210 -0.01218
Cl39 0.00044 -0.00121 -0.00016
Cl40 -0.00028 0.00053 0.00021
Cl41 -0.00024 0.00101 -0.00021
Cl42 -0.00983 -0.00194 -0.00483
Bi1 -0.00080 0.00000 0.00126
Bi2 0.00216 0.00116 -0.00122
Bi3 -0.00086 -0.00048 0.00174
Bi4 -0.00215 0.00062 0.00191

Cl34 moved by 0.01500 0.00004 0.00003
Al1 -0.00063 -0.00039 0.00009
Al2 0.00036 -0.00011 -0.00246
Al3 -0.00126 0.00015 0.00236
Al4 0.01599 -0.00469 -0.01383
Al5 -0.00020 -0.00071 0.00078
Al6 -0.00241 -0.00598 0.00057
Al7 -0.00677 0.00047 -0.00045
Al8 -0.00143 0.00011 0.00061
Al9 -0.00052 0.00097 0.00007
Al10 0.05416 -0.00133 -0.00478
Cl1 0.00673 0.00126 0.01121
Cl2 0.00100 -0.00198 -0.00005
Cl3 0.00017 -0.00167 -0.00028
Cl4 0.00034 0.00056 0.00151
Cl5 -0.00120 0.00148 -0.00015
Cl6 0.00107 -0.00042 -0.00019
Cl7 -0.00198 -0.00047 0.00533
Cl8 0.00063 0.00005 -0.00057
Cl9 0.00098 -0.00167 -0.00034
Cl10 -0.00095 0.00026 -0.00014
Cl11 0.01194 0.00974 -0.00105
Cl12 0.00416 -0.00143 -0.00071
Cl13 -0.00068 0.00197 0.00028
Cl14 0.00100 -0.00153 -0.00179
Cl15 0.00165 -0.00452 -0.00011
Cl16 -0.00255 0.00070 0.00105
Cl17 -0.00076 -0.00054 0.00050
Cl18 0.00108 -0.00132 -0.00145
Cl19 0.00036 0.00080 0.00023
Cl20 0.00893 -0.01022 0.00461
Cl21 -0.00038 0.00330 0.00179
Cl22 0.00073 0.00146 0.00083
Cl23 0.00024 0.00015 0.00024
Cl24 0.00140 -0.00074 -0.00178
Cl25 -0.00024 0.00057 0.00077
Cl26 -0.00061 -0.00028 0.00017
Cl27 0.00086 -0.00046 -0.00040
Cl28 0.00051 0.00154 0.00230
Cl29 0.00024 0.00058 0.00011
Cl30 0.00186 -0.00003 0.00009
Cl31 0.00112 0.00335 -0.00068
Cl32 0.00083 -0.00106 -0.00124
Cl33 0.00295 -0.00049 -0.00019
Cl34 -0.12207 0.00370 0.01076
Cl35 -0.00136 -0.00002 0.00030
Cl36 0.00336 -0.00036 -0.00109
Cl37 0.00012 0.00072 0.00009
Cl38 0.00097 -0.00069 -0.00112
Cl39 -0.00010 -0.00106 0.00024
Cl40 -0.00013 0.00072 0.00105
Cl41 0.01219 0.00780 0.01070
Cl42 0.01329 -0.00672 -0.02092
Bi1 -0.00199 0.00101 0.00026
Bi2 -0.00121 0.00233 0.00032
Bi3 -0.00130 0.00418 -0.00457
Bi4 -0.00049 0.00090 0.00118

Cl34 moved by -0.01500 -0.00004 -0.00003
Al1 -0.00094 0.00259 -0.00178
Al2 -0.00127 0.00137 0.00232
Al3 -0.00087 0.00066 0.00105
Al4 -0.01515 0.00366 0.01410
Al5 0.00011 -0.00034 0.00077
Al6 0.00160 0.00437 0.00003
Al7 0.00480 0.00115 -0.00002
Al8 0.00022 0.00004 0.00167
Al9 -0.00157 0.00139 0.00057
Al10 -0.05930 0.00154 0.00333
Cl1 -0.00762 -0.00038 -0.01147
Cl2 0.00116 -0.00217 -0.00043
Cl3 -0.00040 -0.00082 0.00005
Cl4 -0.00189 0.00025 0.00082
Cl5 -0.00203 0.00122 -0.00017
Cl6 0.00144 -0.00053 -0.00054
Cl7 0.00140 0.00158 -0.00441
Cl8 0.00035 -0.00088 -0.00048
Cl9 0.00025 -0.00170 -0.00019
Cl10 -0.00049 0.00026 0.00006
Cl11 -0.01317 -0.00829 0.00185
Cl12 -0.00146 0.00022 -0.00034
Cl13 -0.00069 0.00222 0.00056
Cl14 0.00083 -0.00112 -0.00243
Cl15 0.00254 -0.00272 -0.00065
Cl16 -0.00191 0.00066 0.00188
Cl17 0.00023 0.00011 -0.00058
Cl18 0.00106 -0.00136 -0.00145
Cl19 -0.00165 -0.00043 0.00120
Cl20 -0.00841 0.00885 -0.00539
Cl21 0.00262 -0.00448 -0.00192
Cl22 -0.00207 0.00021 0.00044
Cl23 -0.00123 0.00014 0.00053
Cl24 0.00247 -0.00103 -0.00147
Cl25 -0.00005 0.00054 0.00056
Cl26 0.00133 -0.00079 -0.00065
Cl27 0.00043 -0.00069 -0.00044
Cl28 -0.00057 0.00101 0.00001
Cl29 -0.00043 0.00083 0.00024
Cl30 0.00043 -0.00144 -0.00114
Cl31 -0.00153 -0.00256 0.00105
Cl32 0.00026 -0.00057 0.00027
Cl33 -0.00087 -0.00136 -0.00037
Cl34 0.12638 -0.00296 -0.00978
Cl35 -0.00002 0.00033 -0.00001
Cl36 0.00242 -0.00044 -0.00168
Cl37 -0.00035 0.00103 -0.00032
Cl38 0.00026 -0.00089 -0.00005
Cl39 0.00128 -0.00153 -0.00029
Cl40 -0.00039 0.00037 0.00003
Cl41 -0.01294 -0.00546 -0.01036
Cl42 -0.01381 0.00649 0.02014
Bi1 0.00124 0.00043 0.00141
Bi2 0.00146 0.00035 -0.00183
Bi3 -0.00096 0.00020 0.00448
Bi4 -0.00252 0.00087 0.00122

Cl34 moved by 0.00367 0.01454 -0.00002
Al1 -0.00065 0.00003 0.00007
Al2 -0.00072 0.00199 0.00093
Al3 -0.00112 -0.00026 0.00231
Al4 0.00329 0.01033 0.00924
Al5 -0.00011 -0.00038 0.00063
Al6 -0.00414 -0.00236 0.00122
Al7 -0.00563 0.00143 -0.00023
Al8 -0.00066 0.00030 0.00067
Al9 -0.00125 0.00104 0.00005
Al10 0.00974 0.00847 0.00014
Cl1 0.00462 -0.00111 0.00639
Cl2 0.00108 -0.00202 -0.00009
Cl3 -0.00010 0.00072 0.00046
Cl4 -0.00006 0.00055 0.00168
Cl5 -0.00162 0.00123 -0.00010
Cl6 0.00126 -0.00054 -0.00021
Cl7 -0.00084 0.00167 -0.00829
Cl8 0.00082 0.00009 -0.00101
Cl9 0.00076 -0.00146 -0.00037
Cl10 -0.00075 0.00033 0.00006
Cl11 0.01430 0.00859 -0.00128
Cl12 0.00123 -0.00040 -0.00077
Cl13 -0.00069 0.00209 0.00044
Cl14 0.00092 -0.00140 -0.00181
Cl15 0.00198 -0.00399 -0.00028
Cl16 -0.00230 0.00084 0.00140
Cl17 -0.00011 0.00015 -0.00036
Cl18 0.00109 -0.00125 -0.00139
Cl19 0.00021 0.00128 0.00001
Cl20 -0.00625 0.00313 -0.00307
Cl21 0.00423 0.01392 0.00871
Cl22 -0.00028 0.00111 0.00071
Cl23 -0.00042 0.00057 0.00014
Cl24 0.00182 -0.00088 -0.00175
Cl25 -0.00013 0.00066 0.00070
Cl26 0.00018 -0.00138 0.00039
Cl27 0.00063 -0.00070 -0.00036
Cl28 0.00004 0.00107 0.00109
Cl29 0.00005 0.00098 0.00002
Cl30 0.00191 -0.00040 0.00000
Cl31 0.00152 0.00227 -0.00081
Cl32 0.00049 -0.00069 -0.00037
Cl33 0.00173 -0.00170 -0.00026
Cl34 -0.02796 -0.04806 -0.01851
Cl35 -0.00059 0.00003 0.00015
Cl36 0.00301 -0.00046 -0.00127
Cl37 -0.00010 0.00084 0.00017
Cl38 0.00100 -0.00083 -0.00125
Cl39 0.00072 -0.00138 0.00000
Cl40 -0.00049 0.00045 0.00035
Cl41 0.00551 0.00225 0.00451
Cl42 -0.00294 -0.00382 -0.00086
Bi1 -0.00114 0.00033 0.00033
Bi2 -0.00025 0.00105 -0.00036
Bi3 -0.00156 0.00484 0.00087
Bi4 -0.00130 0.00085 0.00122

Cl34 moved by -0.00367 -0.01454 0.00002
Al1 -0.00092 0.00218 -0.00175
Al2 -0.00018 -0.00075 -0.00110
Al3 -0.00101 0.00108 0.00110
Al4 -0.00247 -0.01147 -0.00875
Al5 0.00002 -0.00066 0.00092
Al6 0.00325 0.00078 -0.00060
Al7 0.00369 0.00018 -0.00024
Al8 -0.00055 -0.00015 0.00161
Al9 -0.00084 0.00132 0.00059
Al10 -0.00886 -0.00821 -0.00150
Cl1 -0.00545 0.00207 -0.00650
Cl2 0.00108 -0.00213 -0.00037
Cl3 -0.00013 -0.00329 -0.00075
Cl4 -0.00149 0.00026 0.00064
Cl5 -0.00160 0.00147 -0.00023
Cl6 0.00124 -0.00041 -0.00051
Cl7 0.00030 -0.00058 0.00944
Cl8 0.00016 -0.00092 -0.00006
Cl9 0.00046 -0.00191 -0.00016
Cl10 -0.00068 0.00019 -0.00013
Cl11 -0.01571 -0.00713 0.00209
Cl12 0.00139 -0.00076 -0.00028
Cl13 -0.00068 0.00209 0.00040
Cl14 0.00091 -0.00125 -0.00242
Cl15 0.00220 -0.00325 -0.00048
Cl16 -0.00216 0.00052 0.00153
Cl17 -0.00043 -0.00059 0.00029
Cl18 0.00105 -0.00143 -0.00150
Cl19 -0.00150 -0.00090 0.00141
Cl20 0.00684 -0.00470 0.00235
Cl21 -0.00189 -0.01455 -0.00850
Cl22 -0.00105 0.00056 0.00055
Cl23 -0.00056 -0.00029 0.00062
Cl24 0.00205 -0.00089 -0.00150
Cl25 -0.00017 0.00045 0.00064
Cl26 0.00054 0.00031 -0.00087
Cl27 0.00066 -0.00046 -0.00048
Cl28 -0.00010 0.00148 0.00122
Cl29 -0.00024 0.00043 0.00033
Cl30 0.00039 -0.00107 -0.00106
Cl31 -0.00190 -0.00149 0.00118
Cl32 0.00060 -0.00093 -0.00059
Cl33 0.00035 -0.00014 -0.00031
Cl34 0.02611 0.04884 0.01926
Cl35 -0.00079 0.00028 0.00015
Cl36 0.00276 -0.00034 -0.00149
Cl37 -0.00013 0.00091 -0.00040
Cl38 0.00022 -0.00075 0.00008
Cl39 0.00045 -0.00121 -0.00005
Cl40 -0.00003 0.00065 0.00074
Cl41 -0.00646 -0.00004 -0.00439
Cl42 0.00275 0.00341 -0.00050
Bi1 0.00038 0.00113 0.00134
Bi2 0.00051 0.00163 -0.00118
Bi3 -0.00071 -0.00047 -0.00100
Bi4 -0.00171 0.00093 0.00117

Cl34 moved by 0.00012 0.00059 0.01499
Al1 -0.00119 -0.00020 0.00068
Al2 -0.00021 -0.00042 -0.00578
Al3 -0.00107 -0.00008 0.00227
Al4 -0.00242 0.01358 0.05739
Al5 -0.00043 -0.00061 -0.00173
Al6 -0.00299 -0.00300 0.00261
Al7 -0.00173 0.00072 0.00135
Al8 -0.00127 0.00025 -0.00096
Al9 -0.00014 0.00206 -0.00133
Al10 -0.01395 0.00230 0.01475
Cl1 0.01355 0.00029 0.01516
Cl2 0.00095 -0.00239 0.00093
Cl3 -0.00043 0.00073 0.00000
Cl4 -0.00076 0.00037 0.00073
Cl5 -0.00148 0.00132 0.00032
Cl6 0.00143 -0.00037 0.00067
Cl7 0.00078 -0.00697 0.01930
Cl8 0.00086 0.00015 -0.00162
Cl9 0.00079 -0.00162 -0.00032
Cl10 -0.00098 0.00027 0.00005
Cl11 0.00038 0.00104 -0.00118
Cl12 0.00104 -0.00069 -0.00085
Cl13 -0.00058 0.00202 0.00108
Cl14 0.00097 -0.00153 -0.00133
Cl15 0.00163 -0.00502 0.00002
Cl16 -0.00226 0.00098 0.00166
Cl17 -0.00090 -0.00123 0.00134
Cl18 0.00107 -0.00126 -0.00106
Cl19 -0.00050 0.00058 -0.00012
Cl20 0.00456 -0.00486 -0.00055
Cl21 0.00384 0.00949 0.00352
Cl22 -0.00043 0.00132 0.00056
Cl23 -0.00039 0.00034 0.00017
Cl24 0.00191 -0.00074 -0.00172
Cl25 -0.00030 0.00031 0.00143
Cl26 0.00041 -0.00036 0.00143
Cl27 0.00071 -0.00061 0.00000
Cl28 0.00049 0.00135 0.00232
Cl29 -0.00010 0.00106 0.00005
Cl30 0.00162 -0.00041 -0.00025
Cl31 -0.00034 0.00001 -0.00109
Cl32 0.00013 -0.00038 0.00109
Cl33 0.00141 -0.00103 -0.00122
Cl34 0.00872 -0.02468 -0.12300
Cl35 -0.00099 -0.00083 0.00063
Cl36 0.00359 -0.00038 -0.00064
Cl37 -0.00008 0.00095 0.00090
Cl38 0.00079 -0.00098 -0.00136
Cl39 -0.00006 -0.00173 0.00055
Cl40 0.00042 0.00075 0.00196
Cl41 0.00816 0.00449 0.00462
Cl42 -0.02141 0.00497 0.01213
Bi1 -0.00046 0.00032 -0.00030
Bi2 0.00110 0.00084 -0.00112
Bi3 -0.00261 0.00739 -0.00400
Bi4 -0.00089 0.00215 -0.00014

Cl34 moved by -0.00012 -0.00059 -0.01499
Al1 -0.00039 0.00240 -0.00237
Al2 -0.00069 0.00164 0.00556
Al3 -0.00106 0.00089 0.00117
Al4 0.00348 -0.01284 -0.05173
Al5 0.00034 -0.00044 0.00326
Al6 0.00212 0.00141 -0.00200
Al7 -0.00031 0.00092 -0.00182
Al8 0.00006 -0.00010 0.00324
Al9 -0.00193 0.00031 0.00198
Al10 0.01489 -0.00212 -0.01611
Cl1 -0.01470 0.00057 -0.01551
Cl2 0.00121 -0.00176 -0.00140
Cl3 0.00021 -0.00326 -0.00024
Cl4 -0.00078 0.00045 0.00161
Cl5 -0.00174 0.00138 -0.00065
Cl6 0.00108 -0.00058 -0.00139
Cl7 -0.00130 0.00775 -0.01775
Cl8 0.00012 -0.00097 0.00056
Cl9 0.00044 -0.00175 -0.00022
Cl10 -0.00047 0.00026 -0.00013
Cl11 -0.00125 0.00072 0.00191
Cl12 0.00159 -0.00047 -0.00020
Cl13 -0.00079 0.00217 -0.00024
Cl14 0.00086 -0.00112 -0.00289
Cl15 0.00255 -0.00221 -0.00078
Cl16 -0.00220 0.00038 0.00127
Cl17 0.00036 0.00078 -0.00140
Cl18 0.00107 -0.00141 -0.00183
Cl19 -0.00078 -0.00018 0.00153
Cl20 -0.00383 0.00320 -0.00009
Cl21 -0.00154 -0.01042 -0.00359
Cl22 -0.00091 0.00035 0.00070
Cl23 -0.00059 -0.00006 0.00060
Cl24 0.00196 -0.00103 -0.00152
Cl25 0.00000 0.00080 -0.00009
Cl26 0.00031 -0.00070 -0.00191
Cl27 0.00058 -0.00054 -0.00084
Cl28 -0.00055 0.00121 0.00000
Cl29 -0.00009 0.00035 0.00029
Cl30 0.00067 -0.00105 -0.00080
Cl31 -0.00011 0.00071 0.00148
Cl32 0.00098 -0.00126 -0.00209
Cl33 0.00067 -0.00083 0.00066
Cl34 -0.01063 0.02396 0.11844
Cl35 -0.00040 0.00116 -0.00035
Cl36 0.00219 -0.00042 -0.00212
Cl37 -0.00015 0.00080 -0.00113
Cl38 0.00044 -0.00060 0.00017
Cl39 0.00122 -0.00086 -0.00060
Cl40 -0.00092 0.00035 -0.00086
Cl41 -0.00902 -0.00224 -0.00450
Cl42 0.02065 -0.00523 -0.01317
Bi1 -0.00030 0.00112 0.00197
Bi2 -0.00086 0.00184 -0.00042
Bi3 0.00036 -0.00305 0.00385
Bi4 -0.00212 -0.00038 0.00252

Cl35 moved by 0.01500 0.00004 0.00003
Al1 -0.00337 0.00032 -0.00330
Al2 -0.00088 0.00009 0.00074
Al3 -0.00058 0.00048 0.00225
Al4 0.00090 -0.00057 0.00063
Al5 -0.00178 -0.00033 0.00028
Al6 -0.00060 -0.00052 -0.00055
Al7 -0.00117 -0.00026 0.00003
Al8 -0.00351 -0.00130 -0.00767
Al9 -0.00080 0.00028 0.00336
Al10 0.00140 -0.00230 0.00151
Cl1 -0.00087 0.00387 -0.00191
Cl2 0.00128 0.00326 -0.00496
Cl3 0.00052 -0.00062 0.00001
Cl4 -0.00053 0.00061 0.00125
Cl5 -0.00050 0.00231 0.00044
Cl6 0.00168 -0.00049 -0.00067
Cl7 -0.00027 0.00068 0.00031
Cl8 0.00079 -0.00047 -0.00018
Cl9 0.00049 -0.00193 -0.00027
Cl10 -0.00105 0.00038 -0.00063
Cl11 -0.00060 0.00138 0.00007
Cl12 0.00150 -0.00044 -0.00044
Cl13 -0.00037 0.00224 0.00047
Cl14 0.00113 -0.00225 -0.00067
Cl15 -0.00098 -0.01024 0.00079
Cl16 0.00161 0.00609 0.00256
Cl17 0.00015 0.00004 -0.00040
Cl18 0.00042 -0.00127 -0.00195
Cl19 -0.00068 0.00027 0.00065
Cl20 -0.00195 -0.00007 -0.00582
Cl21 0.00087 -0.00072 -0.00001
Cl22 -0.00014 0.00088 0.00109
Cl23 0.00036 -0.00032 0.00083
Cl24 0.00275 -0.00007 0.00061
Cl25 -0.00020 0.00215 -0.00030
Cl26 0.00038 -0.00042 -0.00042
Cl27 0.00701 -0.00154 -0.00142
Cl28 0.00156 0.00210 0.00342
Cl29 -0.00031 0.00046 0.00017
Cl30 0.00135 -0.00082 -0.00055
Cl31 0.00010 0.00022 0.00128
Cl32 0.00212 -0.00236 0.00010
Cl33 0.00123 -0.00011 -0.00062
Cl34 -0.00162 0.00072 0.00021
Cl35 -0.08326 0.01127 0.01078
Cl36 0.02280 0.00489 0.00762
Cl37 0.00050 0.00073 0.00036
Cl38 0.00059 -0.00055 -0.00090
Cl39 0.00074 -0.00064 -0.00085
Cl40 0.00011 0.00060 0.00053
Cl41 -0.00047 0.00103 0.00007
Cl42 -0.00063 0.00011 -0.00125
Bi1 -0.00050 0.00124 -0.00037
Bi2 -0.00107 0.00169 -0.00112
Bi3 0.04710 -0.00239 -0.01048
Bi4 0.00725 -0.01736 0.00528

Cl35 moved by -0.01500 -0.00004 -0.00003
Al1 0.00186 0.00187 0.00160
Al2 0.00000 0.00117 -0.00096
Al3 -0.00157 0.00033 0.00115
Al4 -0.00015 -0.00044 -0.00030
Al5 0.00173 -0.00069 0.00126
Al6 -0.00026 -0.00108 0.00116
Al7 -0.00080 0.00191 -0.00050
Al8 0.00228 0.00147 0.01007
Al9 -0.00129 0.00207 -0.00284
Al10 -0.00056 0.00247 -0.00277
Cl1 0.00006 -0.00302 0.00185
Cl2 0.00090 -0.00760 0.00468
Cl3 -0.00076 -0.00186 -0.00025
Cl4 -0.00101 0.00020 0.00108
Cl5 -0.00272 0.00037 -0.00077
Cl6 0.00081 -0.00044 -0.00004
Cl7 -0.00029 0.00037 0.00079
Cl8 0.00019 -0.00034 -0.00089
Cl9 0.00075 -0.00144 -0.00026
Cl10 -0.00038 0.00015 0.00056
Cl11 -0.00043 0.00029 0.00068
Cl12 0.00112 -0.00073 -0.00061
Cl13 -0.00101 0.00195 0.00037
Cl14 0.00071 -0.00039 -0.00358
Cl15 0.00514 0.00311 -0.00156
Cl16 -0.00596 -0.00452 0.00039
Cl17 -0.00070 -0.00049 0.00035
Cl18 0.00174 -0.00141 -0.00092
Cl19 -0.00061 0.00012 0.00076
Cl20 0.00265 -0.00152 0.00519
Cl21 0.00143 -0.00032 -0.00006
Cl22 -0.00120 0.00079 0.00018
Cl23 -0.00135 0.00061 -0.00006
Cl24 0.00108 -0.00169 -0.00393
Cl25 -0.00010 -0.00106 0.00165
Cl26 0.00034 -0.00065 -0.00003
Cl27 -0.00561 0.00031 0.00044
Cl28 -0.00168 0.00043 -0.00117
Cl29 0.00012 0.00096 0.00018
Cl30 0.00094 -0.00064 -0.00050
Cl31 -0.00055 0.00052 -0.00088
Cl32 -0.00101 0.00068 -0.00104
Cl33 0.00084 -0.00175 0.00005
Cl34 -0.00028 0.00018 0.00081
Cl35 0.08568 -0.01069 -0.01118
Cl36 -0.01746 -0.00580 -0.01057
Cl37 -0.00073 0.00103 -0.00060
Cl38 0.00064 -0.00103 -0.00027
Cl39 0.00042 -0.00197 0.00083
Cl40 -0.00064 0.00049 0.00056
Cl41 -0.00052 0.00119 -0.00001
Cl42 0.00029 -0.00046 0.00006
Bi1 -0.00026 0.00019 0.00207
Bi2 0.00132 0.00097 -0.00043
Bi3 -0.05307 0.00674 0.01119
Bi4 -0.01010 0.01911 -0.00294

Cl35 moved by 0.00367 0.01454 -0.00002
Al1 -0.00446 0.00156 -0.00315
Al2 -0.00249 -0.00106 -0.00080
Al3 -0.00037 0.00071 0.00313
Al4 0.00079 -0.00033 0.00153
Al5 0.00015 -0.00212 -0.00024
Al6 -0.00061 0.00003 0.00037
Al7 -0.00131 -0.00059 -0.00008
Al8 -0.00227 -0.00060 -0.00339
Al9 -0.00145 0.00278 0.00927
Al10 0.00012 -0.00164 0.00313
Cl1 0.00432 0.00353 -0.00358
Cl2 0.00010 0.01469 -0.01594
Cl3 0.00076 -0.00057 -0.00012
Cl4 -0.00071 0.00078 0.00157
Cl5 -0.00142 0.00256 0.00008
Cl6 0.00157 0.00209 0.00240
Cl7 -0.00011 0.00099 -0.00014
Cl8 0.00096 -0.00083 -0.00009
Cl9 0.00027 -0.00208 -0.00034
Cl10 -0.00103 0.00026 -0.00092
Cl11 -0.00029 0.00181 -0.00022
Cl12 0.00128 -0.00037 -0.00042
Cl13 -0.00064 0.00293 0.00060
Cl14 0.00104 -0.00246 -0.00123
Cl15 -0.00504 -0.00796 0.00101
Cl16 0.00316 0.00156 0.00323
Cl17 0.00111 0.00068 -0.00074
Cl18 0.00001 -0.00161 -0.00292
Cl19 -0.00068 0.00034 0.00062
Cl20 -0.00054 -0.00043 -0.00377
Cl21 0.00092 -0.00099 -0.00005
Cl22 -0.00039 0.00071 0.00067
Cl23 0.00032 0.00046 0.00055
Cl24 0.00440 -0.00037 0.00443
Cl25 -0.00009 0.00070 -0.00179
Cl26 0.00051 -0.00027 -0.00030
Cl27 0.00097 -0.00017 0.00032
Cl28 0.00314 0.00171 0.00216
Cl29 -0.00044 0.00021 0.00012
Cl30 0.00128 -0.00089 -0.00065
Cl31 0.00023 -0.00055 0.00063
Cl32 -0.00105 0.00250 -0.00095
Cl33 0.00155 -0.00012 -0.00080
Cl34 -0.00128 0.00044 -0.00053
Cl35 -0.01054 -0.08418 0.00766
Cl36 0.01345 0.00283 0.00312
Cl37 0.00020 0.00057 0.00093
Cl38 0.00058 -0.00043 -0.00115
Cl39 0.00193 0.00044 -0.00240
Cl40 -0.00023 0.00083 0.00084
Cl41 -0.00055 0.00098 -0.00005
Cl42 -0.00030 -0.00001 -0.00144
Bi1 -0.00024 0.00194 0.00005
Bi2 -0.00031 -0.00101 -0.00048
Bi3 -0.00907 0.00793 -0.00180
Bi4 0.00277 0.05208 0.00208

Cl35 moved by -0.00367 -0.01454 0.00002
Al1 0.00286 0.00068 0.00145
Al2 0.00156 0.00228 0.00062
Al3 -0.00175 0.00010 0.00031
Al4 -0.00003 -0.00068 -0.00118
Al5 -0.00026 0.00104 0.00175
Al6 -0.00026 -0.00161 0.00026
Al7 -0.00065 0.00221 -0.00039
Al8 0.00108 0.00074 0.00556
Al9 -0.00064 -0.00037 -0.00851
Al10 0.00073 0.00173 -0.00439
Cl1 -0.00533 -0.00275 0.00362
Cl2 0.00205 -0.01849 0.01517
Cl3 -0.00098 -0.00192 -0.00012
Cl4 -0.00086 0.00003 0.00077
Cl5 -0.00180 0.00016 -0.00040
Cl6 0.00096 -0.00313 -0.00319
Cl7 -0.00044 0.00007 0.00123
Cl8 0.00003 -0.00001 -0.00097
Cl9 0.00095 -0.00129 -0.00019
Cl10 -0.00041 0.00027 0.00083
Cl11 -0.00074 -0.00013 0.00097
Cl12 0.00134 -0.00079 -0.00063
Cl13 -0.00073 0.00126 0.00025
Cl14 0.00078 -0.00020 -0.00297
Cl15 0.00916 0.00070 -0.00177
Cl16 -0.00749 -0.00013 -0.00028
Cl17 -0.00164 -0.00112 0.00066
Cl18 0.00211 -0.00107 0.00001
Cl19 -0.00060 0.00005 0.00079
Cl20 0.00120 -0.00112 0.00300
Cl21 0.00138 -0.00005 -0.00003
Cl22 -0.00095 0.00096 0.00059
Cl23 -0.00130 -0.00018 0.00022
Cl24 -0.00050 -0.00137 -0.00757
Cl25 -0.00021 0.00041 0.00307
Cl26 0.00022 -0.00079 -0.00016
Cl27 0.00031 -0.00096 -0.00113
Cl28 -0.00325 0.00085 0.00016
Cl29 0.00024 0.00119 0.00022
Cl30 0.00102 -0.00057 -0.00040
Cl31 -0.00068 0.00125 -0.00026
Cl32 0.00218 -0.00415 0.00001
Cl33 0.00051 -0.00172 0.00023
Cl34 -0.00062 0.00047 0.00154
Cl35 0.00914 0.08055 -0.00687
Cl36 -0.00747 -0.00359 -0.00579
Cl37 -0.00043 0.00117 -0.00115
Cl38 0.00064 -0.00115 -0.00003
Cl39 -0.00075 -0.00301 0.00232
Cl40 -0.00027 0.00027 0.00026
Cl41 -0.00043 0.00125 0.00011
Cl42 -0.00005 -0.00034 0.00024
Bi1 -0.00052 -0.00048 0.00160
Bi2 0.00057 0.00366 -0.00105
Bi3 0.00662 -0.00365 0.00168
Bi4 -0.00564 -0.04651 -0.00003

Cl35 moved by 0.00012 0.00059 0.01499
Al1 -0.00112 0.00100 -0.00043
Al2 -0.00023 0.00094 -0.00048
Al3 -0.00138 0.00045 0.00112
Al4 0.00023 -0.00048 -0.00062
Al5 0.00008 -0.00039 0.00121
Al6 -0.00042 -0.00090 -0.00024
Al7 -0.00081 0.00116 -0.00052
Al8 -0.00116 0.00073 0.00327
Al9 -0.00127 0.00263 -0.00064
Al10 0.00044 0.00099 -0.00157
Cl1 -0.00177 -0.00084 0.00051
Cl2 0.00117 -0.00338 0.00113
Cl3 -0.00004 -0.00128 -0.00020
Cl4 -0.00087 0.00030 0.00111
Cl5 -0.00151 0.00135 -0.00037
Cl6 0.00099 0.00096 0.00046
Cl7 -0.00029 0.00043 0.00086
Cl8 0.00043 -0.00039 -0.00045
Cl9 0.00064 -0.00169 -0.00019
Cl10 -0.00048 0.00015 0.00056
Cl11 -0.00058 0.00072 0.00049
Cl12 0.00127 -0.00065 -0.00057
Cl13 -0.00072 0.00209 0.00021
Cl14 0.00096 -0.00125 -0.00228
Cl15 0.00364 -0.00303 -0.00128
Cl16 -0.00252 0.00098 0.00079
Cl17 -0.00061 -0.00058 0.00017
Cl18 0.00139 -0.00142 -0.00117
Cl19 -0.00062 0.00016 0.00090
Cl20 -0.00165 -0.00139 0.00002
Cl21 0.00120 -0.00049 -0.00001
Cl22 -0.00068 0.00090 0.00087
Cl23 -0.00058 0.00022 0.00029
Cl24 0.00240 0.00243 -0.00273
Cl25 -0.00030 -0.00394 0.00103
Cl26 0.00036 -0.00059 -0.00013
Cl27 -0.00238 0.00012 0.00090
Cl28 0.00341 0.00088 -0.00059
Cl29 0.00001 0.00075 0.00022
Cl30 0.00117 -0.00067 -0.00033
Cl31 0.00002 0.00055 0.00066
Cl32 0.00082 -0.00138 -0.00065
Cl33 0.00089 -0.00124 -0.00015
Cl34 -0.00081 0.00041 0.00096
Cl35 0.00987 0.00169 -0.01485
Cl36 -0.00126 -0.00157 -0.00301
Cl37 -0.00009 0.00080 0.00024
Cl38 0.00062 -0.00090 -0.00033
Cl39 0.00047 -0.00156 0.00022
Cl40 -0.00035 0.00047 0.00053
Cl41 -0.00049 0.00109 0.00013
Cl42 -0.00006 -0.00014 -0.00032
Bi1 -0.00049 0.00074 0.00051
Bi2 0.00010 0.00149 -0.00038
Bi3 -0.00555 0.00282 0.00769
Bi4 -0.00151 -0.00026 0.00740

Cl35 moved by -0.00012 -0.00059 -0.01499
Al1 -0.00046 0.00121 -0.00125
Al2 -0.00066 0.00030 0.00027
Al3 -0.00075 0.00035 0.00230
Al4 0.00052 -0.00053 0.00096
Al5 -0.00018 -0.00065 0.00032
Al6 -0.00045 -0.00069 0.00086
Al7 -0.00116 0.00047 0.00006
Al8 -0.00003 -0.00059 -0.00104
Al9 -0.00081 -0.00032 0.00123
Al10 0.00041 -0.00084 0.00031
Cl1 0.00094 0.00175 -0.00060
Cl2 0.00100 -0.00085 -0.00151
Cl3 -0.00019 -0.00120 -0.00004
Cl4 -0.00068 0.00051 0.00122
Cl5 -0.00172 0.00135 0.00005
Cl6 0.00152 -0.00195 -0.00119
Cl7 -0.00027 0.00062 0.00024
Cl8 0.00056 -0.00044 -0.00062
Cl9 0.00059 -0.00168 -0.00034
Cl10 -0.00096 0.00038 -0.00065
Cl11 -0.00045 0.00095 0.00026
Cl12 0.00135 -0.00052 -0.00048
Cl13 -0.00065 0.00210 0.00064
Cl14 0.00087 -0.00140 -0.00194
Cl15 0.00055 -0.00421 0.00053
Cl16 -0.00195 0.00040 0.00214
Cl17 0.00007 0.00014 -0.00024
Cl18 0.00075 -0.00126 -0.00171
Cl19 -0.00067 0.00023 0.00051
Cl20 0.00223 -0.00019 -0.00072
Cl21 0.00110 -0.00054 -0.00006
Cl22 -0.00066 0.00077 0.00040
Cl23 -0.00041 0.00006 0.00048
Cl24 0.00148 -0.00412 -0.00049
Cl25 0.00001 0.00519 0.00022
Cl26 0.00037 -0.00047 -0.00033
Cl27 0.00377 -0.00131 -0.00177
Cl28 -0.00355 0.00166 0.00288
Cl29 -0.00021 0.00066 0.00012
Cl30 0.00112 -0.00079 -0.00072
Cl31 -0.00046 0.00017 -0.00027
Cl32 0.00027 -0.00024 -0.00031
Cl33 0.00117 -0.00062 -0.00042
Cl34 -0.00109 0.00049 0.00006
Cl35 -0.01161 -0.00096 0.01525
Cl36 0.00712 0.00079 0.00030
Cl37 -0.00014 0.00096 -0.00047
Cl38 0.00061 -0.00068 -0.00084
Cl39 0.00070 -0.00104 -0.00025
Cl40 -0.00016 0.00062 0.00057
Cl41 -0.00049 0.00113 -0.00007
Cl42 -0.00029 -0.00021 -0.00088
Bi1 -0.00027 0.00070 0.00115
Bi2 0.00015 0.00119 -0.00116
Bi3 0.00360 0.00151 -0.00791
Bi4 -0.00150 0.00164 -0.00500

Cl36 moved by 0.01500 0.00004 0.00003
Al1 -0.00205 0.00162 -0.00056
Al2 -0.00167 0.00045 -0.00029
Al3 -0.00060 0.00037 0.00148
Al4 -0.00020 -0.00063 -0.00070
Al5 -0.00287 -0.00473 0.00058
Al6 -0.00086 -0.00078 0.00053
Al7 -0.00030 0.00048 -0.00029
Al8 0.01362 -0.00276 -0.01987
Al9 -0.00096 0.00096 0.00126
Al10 0.00137 0.00163 -0.00331
Cl1 0.00011 -0.00307 0.00275
Cl2 0.00103 -0.00049 -0.00169
Cl3 0.00012 -0.00110 -0.00032
Cl4 -0.00130 0.00052 0.00114
Cl5 -0.00294 0.00541 0.00206
Cl6 0.00241 -0.00005 -0.00033
Cl7 -0.00011 0.00046 0.00083
Cl8 0.00063 -0.00062 -0.00042
Cl9 0.00033 -0.00188 -0.00017
Cl10 -0.00085 0.00027 -0.00014
Cl11 -0.00096 0.00063 0.00075
Cl12 0.00108 -0.00060 -0.00068
Cl13 -0.00063 0.00275 0.00026
Cl14 -0.00129 -0.00279 0.00047
Cl15 0.00159 0.00190 -0.00179
Cl16 0.00341 -0.00312 0.00210
Cl17 0.00015 -0.00012 -0.00013
Cl18 0.00073 -0.00128 -0.00150
Cl19 -0.00076 0.00026 0.00079
Cl20 -0.00161 -0.00184 0.00518
Cl21 0.00155 -0.00045 -0.00008
Cl22 -0.00047 0.00112 0.00144
Cl23 -0.00033 0.00029 0.00050
Cl24 0.00292 -0.00075 -0.00114
Cl25 -0.00014 0.00107 0.00006
Cl26 0.00053 -0.00054 0.00002
Cl27 0.01339 0.00386 0.01172
Cl28 0.00631 -0.00021 -0.00843
Cl29 -0.00050 0.00069 0.00021
Cl30 0.00122 -0.00067 -0.00029
Cl31 0.00042 -0.00019 -0.00104
Cl32 0.00476 0.00471 -0.00139
Cl33 0.00011 -0.00098 0.00009
Cl34 -0.00048 0.00047 0.00121
Cl35 0.01967 0.00590 -0.00450
Cl36 -0.10718 -0.01071 0.01119
Cl37 -0.00087 0.00080 0.00015
Cl38 0.00049 -0.00070 -0.00053
Cl39 0.00081 -0.00137 -0.00018
Cl40 0.00046 0.00107 0.00098
Cl41 -0.00020 0.00119 0.00007
Cl42 0.00002 -0.00041 0.00005
Bi1 0.00019 0.00059 -0.00145
Bi2 0.00121 -0.00090 0.00021
Bi3 0.05563 0.01200 0.00054
Bi4 -0.00616 -0.00769 0.00259

Cl36 moved by -0.01500 -0.00004 -0.00003
Al1 0.00045 0.00058 -0.00114
Al2 0.00076 0.00080 0.00009
Al3 -0.00152 0.00044 0.00193
Al4 0.00095 -0.00038 0.00103
Al5 0.00268 0.00370 0.00097
Al6 -0.00003 -0.00081 0.00006
Al7 -0.00166 0.00115 -0.00018
Al8 -0.01505 0.00290 0.02195
Al9 -0.00112 0.00139 -0.00060
Al10 -0.00051 -0.00146 0.00204
Cl1 -0.00089 0.00392 -0.00281
Cl2 0.00113 -0.00363 0.00120
Cl3 -0.00034 -0.00139 0.00008
Cl4 -0.00025 0.00030 0.00119
Cl5 -0.00020 -0.00253 -0.00228
Cl6 0.00010 -0.00090 -0.00039
Cl7 -0.00044 0.00059 0.00027
Cl8 0.00035 -0.00021 -0.00064
Cl9 0.00089 -0.00150 -0.00036
Cl10 -0.00059 0.00025 0.00006
Cl11 -0.00007 0.00104 0.00000
Cl12 0.00154 -0.00056 -0.00037
Cl13 -0.00073 0.00146 0.00056
Cl14 0.00312 0.00001 -0.00447
Cl15 0.00255 -0.00906 0.00100
Cl16 -0.00791 0.00461 0.00084
Cl17 -0.00069 -0.00032 0.00006
Cl18 0.00140 -0.00140 -0.00139
Cl19 -0.00053 0.00013 0.00063
Cl20 0.00224 0.00024 -0.00582
Cl21 0.00075 -0.00059 0.00001
Cl22 -0.00085 0.00056 -0.00014
Cl23 -0.00065 -0.00001 0.00027
Cl24 0.00096 -0.00102 -0.00210
Cl25 -0.00016 0.00005 0.00126
Cl26 0.00020 -0.00052 -0.00048
Cl27 -0.01224 -0.00508 -0.01285
Cl28 -0.00627 0.00271 0.01049
Cl29 0.00030 0.00071 0.00014
Cl30 0.00108 -0.00079 -0.00076
Cl31 -0.00088 0.00093 0.00147
Cl32 -0.00380 -0.00651 0.00045
Cl33 0.00195 -0.00088 -0.00066
Cl34 -0.00142 0.00044 -0.00019
Cl35 -0.02063 -0.00552 0.00468
Cl36 0.10923 0.00922 -0.01405
Cl37 0.00065 0.00095 -0.00035
Cl38 0.00073 -0.00088 -0.00064
Cl39 0.00036 -0.00122 0.00013
Cl40 -0.00096 0.00003 0.00012
Cl41 -0.00078 0.00103 0.00000
Cl42 -0.00037 0.00006 -0.00124
Bi1 -0.00094 0.00086 0.00301
Bi2 -0.00098 0.00357 -0.00174
Bi3 -0.05410 -0.00679 -0.00016
Bi4 0.00315 0.00933 -0.00016

Cl36 moved by 0.00367 0.01454 -0.00002
Al1 -0.00113 0.00119 -0.00101
Al2 -0.00124 0.00033 -0.00038
Al3 -0.00110 0.00008 0.00120
Al4 0.00021 -0.00037 -0.00048
Al5 -0.00453 -0.00196 0.00125
Al6 -0.00011 -0.00063 0.00031
Al7 -0.00067 0.00080 -0.00018
Al8 0.00311 0.00805 -0.00164
Al9 -0.00072 0.00070 0.00063
Al10 0.00057 0.00084 -0.00160
Cl1 -0.00161 -0.00282 0.00126
Cl2 0.00098 -0.00103 -0.00104
Cl3 0.00011 -0.00091 -0.00027
Cl4 -0.00093 0.00029 0.00105
Cl5 0.00165 0.01638 0.01129
Cl6 0.00174 -0.00030 -0.00038
Cl7 -0.00018 0.00050 0.00087
Cl8 0.00048 -0.00043 -0.00047
Cl9 0.00064 -0.00163 -0.00016
Cl10 -0.00082 0.00038 0.00005
Cl11 -0.00067 0.00069 0.00061
Cl12 0.00122 -0.00062 -0.00070
Cl13 -0.00029 0.00286 -0.00018
Cl14 0.00050 0.00290 -0.01347
Cl15 0.00170 -0.00321 -0.00038
Cl16 -0.00437 0.00402 0.00144
Cl17 -0.00009 0.00001 -0.00007
Cl18 0.00085 -0.00112 -0.00109
Cl19 -0.00067 0.00030 0.00073
Cl20 -0.00057 -0.00099 0.00161
Cl21 0.00122 -0.00061 0.00000
Cl22 -0.00110 0.00049 -0.00017
Cl23 -0.00054 0.00187 0.00112
Cl24 0.00225 -0.00081 -0.00139
Cl25 -0.00017 0.00091 0.00022
Cl26 0.00045 -0.00060 0.00013
Cl27 0.00666 -0.00039 0.00474
Cl28 -0.00312 -0.00107 0.00084
Cl29 0.00015 0.00095 0.00026
Cl30 0.00110 -0.00073 -0.00042
Cl31 -0.00043 0.00028 0.00026
Cl32 0.00520 0.00366 -0.00162
Cl33 0.00062 -0.00092 -0.00068
Cl34 -0.00080 0.00039 0.00070
Cl35 0.00941 0.00345 -0.00224
Cl36 -0.03310 -0.03870 -0.00879
Cl37 -0.00052 0.00004 0.00064
Cl38 0.00057 -0.00073 -0.00046
Cl39 0.00059 -0.00121 -0.00015
Cl40 0.00063 0.00080 0.00099
Cl41 -0.00052 0.00099 0.00010
Cl42 -0.00003 -0.00025 -0.00029
Bi1 -0.00050 0.00198 0.00238
Bi2 0.00026 -0.00069 0.00078
Bi3 0.01992 0.00999 0.00177
Bi4 -0.00228 -0.00340 0.00250

Cl36 moved by -0.00367 -0.01454 0.00002
Al1 -0.00045 0.00101 -0.00066
Al2 0.00034 0.00091 0.00017
Al3 -0.00103 0.00074 0.00222
Al4 0.00055 -0.00064 0.00081
Al5 0.00445 0.00089 0.00027
Al6 -0.00076 -0.00096 0.00029
Al7 -0.00129 0.00084 -0.00029
Al8 -0.00436 -0.00788 0.00397
Al9 -0.00137 0.00167 0.00000
Al10 0.00028 -0.00069 0.00033
Cl1 0.00082 0.00369 -0.00132
Cl2 0.00118 -0.00312 0.00057
Cl3 -0.00034 -0.00158 0.00002
Cl4 -0.00062 0.00052 0.00128
Cl5 -0.00490 -0.01404 -0.01195
Cl6 0.00077 -0.00064 -0.00034
Cl7 -0.00038 0.00055 0.00023
Cl8 0.00050 -0.00039 -0.00059
Cl9 0.00059 -0.00174 -0.00037
Cl10 -0.00061 0.00014 -0.00013
Cl11 -0.00036 0.00097 0.00014
Cl12 0.00140 -0.00054 -0.00035
Cl13 -0.00108 0.00133 0.00103
Cl14 0.00131 -0.00555 0.00913
Cl15 0.00252 -0.00406 -0.00037
Cl16 -0.00016 -0.00259 0.00148
Cl17 -0.00045 -0.00046 0.00000
Cl18 0.00129 -0.00156 -0.00181
Cl19 -0.00062 0.00009 0.00069
Cl20 0.00124 -0.00058 -0.00235
Cl21 0.00108 -0.00043 -0.00007
Cl22 -0.00023 0.00118 0.00144
Cl23 -0.00045 -0.00153 -0.00033
Cl24 0.00162 -0.00096 -0.00186
Cl25 -0.00013 0.00020 0.00112
Cl26 0.00027 -0.00046 -0.00059
Cl27 -0.00535 -0.00072 -0.00559
Cl28 0.00294 0.00363 0.00151
Cl29 -0.00034 0.00046 0.00009
Cl30 0.00120 -0.00074 -0.00062
Cl31 -0.00002 0.00045 0.00013
Cl32 -0.00431 -0.00542 0.00068
Cl33 0.00145 -0.00094 0.00011
Cl34 -0.00110 0.00052 0.00032
Cl35 -0.01077 -0.00313 0.00252
Cl36 0.03900 0.03842 0.00620
Cl37 0.00029 0.00171 -0.00085
Cl38 0.00065 -0.00086 -0.00071
Cl39 0.00058 -0.00138 0.00010
Cl40 -0.00115 0.00030 0.00010
Cl41 -0.00047 0.00123 -0.00004
Cl42 -0.00031 -0.00010 -0.00090
Bi1 -0.00026 -0.00053 -0.00075
Bi2 -0.00002 0.00336 -0.00231
Bi3 -0.02191 -0.00577 -0.00174
Bi4 -0.00074 0.00518 -0.00011

Cl36 moved by 0.00012 0.00059 0.01499
Al1 0.00014 0.00022 -0.00154
Al2 -0.00102 0.00027 -0.00072
Al3 -0.00045 0.00120 0.00040
Al4 0.00010 -0.00038 -0.00165
Al5 -0.00364 -0.00334 0.00341
Al6 -0.00144 -0.00081 -0.00240
Al7 -0.00058 0.00257 -0.00146
Al8 -0.00457 0.00591 0.04389
Al9 -0.00093 0.00057 0.00108
Al10 -0.00094 0.00048 -0.00299
Cl1 0.00066 -0.00050 0.00094
Cl2 0.00103 -0.00098 -0.00150
Cl3 -0.00016 -0.00100 -0.00017
Cl4 -0.00099 0.00026 0.00125
Cl5 0.00129 0.01463 0.00634
Cl6 0.00160 -0.00007 -0.00070
Cl7 -0.00021 0.00049 0.00120
Cl8 0.00049 -0.00034 0.00028
Cl9 0.00013 -0.00239 0.00009
Cl10 -0.00082 0.00032 0.00021
Cl11 -0.00039 0.00040 0.00071
Cl12 0.00117 -0.00069 -0.00060
Cl13 -0.00032 0.00289 -0.00094
Cl14 0.00026 -0.01308 0.01644
Cl15 0.00179 -0.00088 -0.00086
Cl16 -0.00227 0.00093 0.00095
Cl17 0.00001 -0.00009 -0.00007
Cl18 0.00070 -0.00128 -0.00117
Cl19 -0.00074 0.00001 0.00134
Cl20 0.00017 -0.00113 -0.00152
Cl21 0.00109 -0.00059 0.00047
Cl22 0.00039 0.00162 0.00316
Cl23 -0.00080 0.00271 0.00095
Cl24 0.00202 -0.00080 -0.00172
Cl25 -0.00011 0.00079 -0.00026
Cl26 0.00045 -0.00044 0.00054
Cl27 0.01276 0.00295 0.00823
Cl28 -0.01613 0.00139 0.00535
Cl29 -0.00072 0.00027 0.00040
Cl30 0.00157 -0.00058 0.00028
Cl31 -0.00119 0.00124 0.00316
Cl32 0.00009 -0.00083 -0.00263
Cl33 0.00159 -0.00276 0.00183
Cl34 -0.00065 0.00049 0.00124
Cl35 0.00868 0.00255 -0.00173
Cl36 0.01448 -0.01255 -0.09255
Cl37 -0.00051 0.00084 0.00131
Cl38 0.00046 -0.00123 0.00027
Cl39 0.00061 -0.00107 -0.00022
Cl40 0.00045 0.00095 0.00092
Cl41 -0.00039 0.00105 0.00039
Cl42 0.00014 -0.00003 0.00015
Bi1 -0.00012 0.00062 -0.00636
Bi2 0.00040 -0.00053 0.00148
Bi3 -0.01266 0.00278 0.01134
Bi4 -0.00200 -0.00304 0.00376

Cl36 moved by -0.00012 -0.00059 -0.01499
Al1 -0.00170 0.00197 -0.00012
Al2 0.00011 0.00098 0.00051
Al3 -0.00168 -0.00039 0.00302
Al4 0.00066 -0.00063 0.00200
Al5 0.00355 0.00229 -0.00189
Al6 0.00058 -0.00079 0.00301
Al7 -0.00139 -0.00091 0.00100
Al8 0.00362 -0.00678 -0.04703
Al9 -0.00115 0.00180 -0.00047
Al10 0.00177 -0.00033 0.00176
Cl1 -0.00145 0.00144 -0.00106
Cl2 0.00113 -0.00318 0.00105
Cl3 -0.00007 -0.00149 -0.00008
Cl4 -0.00056 0.00054 0.00107
Cl5 -0.00454 -0.01214 -0.00672
Cl6 0.00090 -0.00088 -0.00001
Cl7 -0.00035 0.00056 -0.00010
Cl8 0.00049 -0.00048 -0.00135
Cl9 0.00110 -0.00098 -0.00062
Cl10 -0.00062 0.00020 -0.00029
Cl11 -0.00063 0.00127 0.00003
Cl12 0.00145 -0.00048 -0.00045
Cl13 -0.00105 0.00130 0.00178
Cl14 0.00159 0.01074 -0.02102
Cl15 0.00240 -0.00640 0.00012
Cl16 -0.00216 0.00040 0.00197
Cl17 -0.00055 -0.00035 0.00000
Cl18 0.00144 -0.00140 -0.00172
Cl19 -0.00055 0.00038 0.00007
Cl20 0.00055 -0.00044 0.00074
Cl21 0.00120 -0.00045 -0.00054
Cl22 -0.00173 0.00005 -0.00191
Cl23 -0.00018 -0.00238 -0.00018
Cl24 0.00185 -0.00097 -0.00154
Cl25 -0.00019 0.00032 0.00161
Cl26 0.00028 -0.00063 -0.00100
Cl27 -0.01173 -0.00416 -0.00923
Cl28 0.01633 0.00111 -0.00317
Cl29 0.00053 0.00114 -0.00005
Cl30 0.00072 -0.00089 -0.00133
Cl31 0.00067 -0.00049 -0.00270
Cl32 0.00101 -0.00076 0.00167
Cl33 0.00051 0.00085 -0.00233
Cl34 -0.00125 0.00042 -0.00024
Cl35 -0.01022 -0.00229 0.00207
Cl36 -0.00865 0.01280 0.09561
Cl37 0.00028 0.00091 -0.00153
Cl38 0.00077 -0.00035 -0.00144
Cl39 0.00056 -0.00152 0.00018
Cl40 -0.00096 0.00015 0.00018
Cl41 -0.00060 0.00117 -0.00033
Cl42 -0.00049 -0.00032 -0.00135
Bi1 -0.00064 0.00085 0.00806
Bi2 -0.00014 0.00319 -0.00300
Bi3 0.01017 0.00154 -0.01132
Bi4 -0.00099 0.00489 -0.00139

Cl37 moved by 0.01500 0.00004 0.00003
Al1 -0.00085 0.00104 -0.00073
Al2 -0.00123 0.00059 -0.00061
Al3 -0.00172 0.00014 0.00153
Al4 0.00003 -0.00047 -0.00008
Al5 -0.00069 -0.00367 0.00119
Al6 -0.00031 -0.00098 -0.00016
Al7 -0.00084 0.00086 -0.00001
Al8 0.00812 0.00028 0.00070
Al9 -0.00108 0.00140 0.00013
Al10 0.00043 0.00060 -0.00077
Cl1 -0.00038 0.00045 0.00014
Cl2 0.00110 -0.00199 -0.00025
Cl3 -0.00009 -0.00121 -0.00016
Cl4 -0.00089 0.00038 0.00102
Cl5 -0.00274 0.00340 -0.00252
Cl6 0.00172 -0.00019 -0.00016
Cl7 -0.00024 0.00050 0.00070
Cl8 0.00045 -0.00038 -0.00042
Cl9 0.00162 -0.00037 -0.00068
Cl10 -0.00051 0.00028 0.00004
Cl11 -0.00053 0.00075 0.00039
Cl12 0.00120 -0.00063 -0.00072
Cl13 -0.00065 0.00224 0.00027
Cl14 -0.00107 -0.00314 -0.00238
Cl15 0.00229 -0.00314 -0.00059
Cl16 -0.00212 0.00068 0.00140
Cl17 0.00008 -0.00025 0.00004
Cl18 0.00119 -0.00126 -0.00127
Cl19 -0.00061 0.00029 0.00056
Cl20 0.00059 -0.00102 0.00108
Cl21 0.00118 -0.00050 -0.00009
Cl22 -0.00082 0.00067 0.00067
Cl23 -0.00048 0.00036 0.00029
Cl24 0.00200 -0.00088 -0.00169
Cl25 -0.00013 0.00050 0.00062
Cl26 0.00019 -0.00059 -0.00005
Cl27 0.01067 -0.00036 -0.01088
Cl28 0.00900 0.00413 0.01703
Cl29 -0.00205 0.00124 0.00023
Cl30 0.00066 -0.00386 0.00068
Cl31 -0.00022 0.00039 0.00014
Cl32 0.00046 -0.00028 -0.00105
Cl33 0.00093 -0.00104 -0.00026
Cl34 -0.00072 0.00042 0.00054
Cl35 -0.00008 0.00033 0.00016
Cl36 0.00213 -0.00063 -0.00177
Cl37 -0.03251 0.00098 0.00005
Cl38 0.00074 -0.00069 -0.00065
Cl39 0.00250 -0.00304 0.00028
Cl40 0.00214 0.00241 0.00056
Cl41 0.00004 0.00121 0.00054
Cl42 0.00025 -0.00034 -0.00085
Bi1 0.00447 0.00228 0.00002
Bi2 0.00031 0.00069 -0.00010
Bi3 -0.00099 0.00063 -0.00354
Bi4 -0.00199 0.00082 0.00144

Cl37 moved by -0.01500 -0.00004 -0.00003
Al1 -0.00073 0.00116 -0.00095
Al2 0.00032 0.00064 0.00041
Al3 -0.00036 0.00067 0.00188
Al4 0.00072 -0.00053 0.00041
Al5 0.00058 0.00263 0.00035
Al6 -0.00055 -0.00061 0.00078
Al7 -0.00112 0.00078 -0.00044
Al8 -0.00928 -0.00024 0.00135
Al9 -0.00100 0.00096 0.00050
Al10 0.00043 -0.00044 -0.00048
Cl1 -0.00042 0.00046 -0.00023
Cl2 0.00106 -0.00216 -0.00021
Cl3 -0.00013 -0.00128 -0.00009
Cl4 -0.00067 0.00043 0.00131
Cl5 -0.00046 -0.00065 0.00214
Cl6 0.00079 -0.00076 -0.00055
Cl7 -0.00032 0.00055 0.00040
Cl8 0.00054 -0.00044 -0.00065
Cl9 -0.00045 -0.00310 0.00018
Cl10 -0.00092 0.00025 -0.00012
Cl11 -0.00050 0.00092 0.00036
Cl12 0.00142 -0.00054 -0.00033
Cl13 -0.00072 0.00195 0.00057
Cl14 0.00291 0.00041 -0.00186
Cl15 0.00189 -0.00410 -0.00017
Cl16 -0.00234 0.00068 0.00153
Cl17 -0.00061 -0.00020 -0.00011
Cl18 0.00094 -0.00141 -0.00162
Cl19 -0.00068 0.00010 0.00086
Cl20 0.00008 -0.00056 -0.00179
Cl21 0.00112 -0.00054 0.00002
Cl22 -0.00052 0.00102 0.00060
Cl23 -0.00051 -0.00007 0.00047
Cl24 0.00187 -0.00089 -0.00156
Cl25 -0.00017 0.00061 0.00072
Cl26 0.00053 -0.00047 -0.00041
Cl27 -0.00959 -0.00076 0.01030
Cl28 -0.00894 -0.00153 -0.01442
Cl29 0.00184 0.00022 0.00011
Cl30 0.00158 0.00247 -0.00178
Cl31 -0.00024 0.00033 0.00024
Cl32 0.00062 -0.00134 0.00010
Cl33 0.00113 -0.00082 -0.00030
Cl34 -0.00118 0.00049 0.00047
Cl35 -0.00130 -0.00001 0.00013
Cl36 0.00364 -0.00017 -0.00101
Cl37 0.03236 0.00139 -0.00052
Cl38 0.00048 -0.00090 -0.00052
Cl39 -0.00127 0.00038 -0.00032
Cl40 -0.00273 -0.00139 0.00055
Cl41 -0.00104 0.00100 -0.00050
Cl42 -0.00058 -0.00001 -0.00037
Bi1 -0.00521 -0.00127 0.00166
Bi2 -0.00005 0.00197 -0.00144
Bi3 -0.00126 0.00374 0.00343
Bi4 -0.00103 0.00095 0.00095

Cl37 moved by 0.00367 0.01454 -0.00002
Al1 -0.00091 0.00102 -0.00002
Al2 -0.00071 0.00037 -0.00120
Al3 -0.00911 -0.00118 0.00171
Al4 0.00059 -0.00006 -0.00006
Al5 -0.00458 -0.00233 0.00170
Al6 0.00012 0.00094 0.00209
Al7 -0.00132 0.00002 0.00087
Al8 0.00014 0.01972 0.02505
Al9 -0.00184 -0.00072 -0.00025
Al10 0.00013 -0.00032 -0.00070
Cl1 -0.00037 0.00046 -0.00026
Cl2 0.00114 -0.00159 -0.00008
Cl3 0.00004 -0.00098 -0.00033
Cl4 -0.00076 0.00042 0.00053
Cl5 0.00246 0.01011 -0.01378
Cl6 0.00145 -0.00040 -0.00043
Cl7 -0.00036 0.00091 0.00109
Cl8 0.00046 -0.00049 -0.00125
Cl9 0.00872 0.01496 -0.00549
Cl10 -0.00031 0.00071 0.00043
Cl11 -0.00031 0.00112 0.00019
Cl12 0.00123 -0.00069 -0.00131
Cl13 -0.00016 0.00328 -0.00020
Cl14 -0.00002 0.00661 0.00604
Cl15 0.00220 -0.00382 -0.00029
Cl16 -0.00234 0.00071 0.00144
Cl17 -0.00055 0.00104 -0.00011
Cl18 0.00235 -0.00100 -0.00033
Cl19 -0.00006 0.00099 -0.00028
Cl20 0.00030 -0.00088 -0.00087
Cl21 0.00085 -0.00124 -0.00022
Cl22 -0.00110 -0.00195 -0.00116
Cl23 -0.00031 0.00050 0.00013
Cl24 0.00180 -0.00088 -0.00184
Cl25 -0.00007 0.00060 0.00096
Cl26 0.00026 -0.00083 0.00028
Cl27 0.00382 -0.00252 -0.00302
Cl28 0.00243 -0.00080 0.00488
Cl29 0.00270 -0.00025 0.00030
Cl30 -0.00376 -0.00228 -0.00231
Cl31 -0.00027 0.00017 -0.00010
Cl32 0.00094 -0.00029 -0.00152
Cl33 0.00121 -0.00084 -0.00048
Cl34 -0.00105 0.00045 0.00058
Cl35 -0.00069 -0.00008 0.00008
Cl36 0.00263 -0.00128 -0.00149
Cl37 -0.00782 -0.10539 -0.00586
Cl38 0.00205 0.00189 -0.00063
Cl39 -0.00138 0.00041 -0.00030
Cl40 0.00364 0.00242 0.00083
Cl41 -0.00012 0.00038 0.00018
Cl42 -0.00032 -0.00003 -0.00051
Bi1 -0.00073 0.05912 -0.00637
Bi2 -0.00007 0.00008 0.00142
Bi3 -0.00095 0.00279 0.00101
Bi4 -0.00132 0.00092 0.00129

Cl37 moved by -0.00367 -0.01454 0.00002
Al1 -0.00067 0.00118 -0.00164
Al2 -0.00018 0.00084 0.00098
Al3 0.00687 0.00202 0.00171
Al4 0.00017 -0.00095 0.00040
Al5 0.00447 0.00120 -0.00019
Al6 -0.00099 -0.00253 -0.00145
Al7 -0.00066 0.00160 -0.00129
Al8 -0.00145 -0.01977 -0.02243
Al9 -0.00025 0.00309 0.00086
Al10 0.00072 0.00045 -0.00053
Cl1 -0.00043 0.00046 0.00016
Cl2 0.00102 -0.00257 -0.00038
Cl3 -0.00026 -0.00151 0.00009
Cl4 -0.00080 0.00039 0.00180
Cl5 -0.00570 -0.00745 0.01368
Cl6 0.00107 -0.00053 -0.00027
Cl7 -0.00020 0.00015 0.00001
Cl8 0.00052 -0.00034 0.00018
Cl9 -0.00735 -0.01801 0.00487
Cl10 -0.00112 -0.00019 -0.00051
Cl11 -0.00071 0.00056 0.00055
Cl12 0.00138 -0.00048 0.00024
Cl13 -0.00121 0.00091 0.00104
Cl14 0.00180 -0.00907 -0.01004
Cl15 0.00198 -0.00343 -0.00047
Cl16 -0.00212 0.00065 0.00149
Cl17 0.00001 -0.00149 0.00004
Cl18 -0.00019 -0.00167 -0.00255
Cl19 -0.00122 -0.00061 0.00167
Cl20 0.00036 -0.00069 0.00010
Cl21 0.00145 0.00021 0.00015
Cl22 -0.00023 0.00358 0.00242
Cl23 -0.00068 -0.00021 0.00064
Cl24 0.00207 -0.00089 -0.00141
Cl25 -0.00023 0.00050 0.00039
Cl26 0.00046 -0.00022 -0.00074
Cl27 -0.00238 0.00141 0.00206
Cl28 -0.00261 0.00326 -0.00273
Cl29 -0.00287 0.00164 0.00006
Cl30 0.00598 0.00078 0.00125
Cl31 -0.00018 0.00055 0.00048
Cl32 0.00014 -0.00131 0.00055
Cl33 0.00086 -0.00100 -0.00009
Cl34 -0.00086 0.00046 0.00042
Cl35 -0.00070 0.00037 0.00021
Cl36 0.00315 0.00047 -0.00129
Cl37 0.00787 0.10364 0.00638
Cl38 -0.00080 -0.00350 -0.00061
Cl39 0.00260 -0.00300 0.00025
Cl40 -0.00428 -0.00138 0.00031
Cl41 -0.00087 0.00184 -0.00012
Cl42 -0.00003 -0.00032 -0.00069
Bi1 -0.00010 -0.05420 0.00685
Bi2 0.00033 0.00258 -0.00293
Bi3 -0.00129 0.00162 -0.00100
Bi4 -0.00168 0.00088 0.00109

Cl37 moved by 0.00012 0.00059 0.01499
Al1 -0.00083 0.00144 -0.00317
Al2 0.00012 0.00084 0.00215
Al3 0.00328 0.00102 0.00236
Al4 -0.00012 -0.00089 0.00050
Al5 0.00380 0.00309 0.00166
Al6 -0.00277 -0.00053 -0.00247
Al7 -0.00093 0.00118 -0.00282
Al8 -0.00416 0.01001 0.04578
Al9 -0.00065 0.00105 0.00231
Al10 0.00028 0.00071 -0.00351
Cl1 -0.00028 0.00015 0.00124
Cl2 0.00107 -0.00204 -0.00108
Cl3 -0.00025 -0.00143 0.00025
Cl4 -0.00072 0.00056 0.00213
Cl5 -0.00580 -0.01039 0.01291
Cl6 0.00080 -0.00110 -0.00138
Cl7 -0.00030 0.00057 0.00004
Cl8 0.00075 -0.00078 0.00057
Cl9 -0.00366 -0.01072 0.00302
Cl10 -0.00107 0.00000 -0.00065
Cl11 -0.00068 0.00073 0.00089
Cl12 0.00164 -0.00032 0.00068
Cl13 -0.00125 0.00148 0.00107
Cl14 0.00065 0.01414 -0.00146
Cl15 0.00246 -0.00299 -0.00048
Cl16 -0.00211 0.00075 0.00213
Cl17 -0.00029 -0.00032 -0.00036
Cl18 0.00032 -0.00168 -0.00265
Cl19 -0.00097 0.00013 0.00183
Cl20 0.00075 -0.00126 0.00263
Cl21 0.00148 -0.00046 0.00021
Cl22 0.00044 -0.00230 0.00295
Cl23 -0.00081 -0.00044 0.00102
Cl24 0.00214 -0.00086 -0.00099
Cl25 -0.00020 0.00090 0.00003
Cl26 0.00039 -0.00028 -0.00110
Cl27 -0.01091 -0.00093 0.00777
Cl28 0.01562 0.00533 0.01978
Cl29 -0.00155 0.00054 0.00047
Cl30 0.00414 -0.00126 0.00046
Cl31 -0.00007 0.00020 0.00137
Cl32 0.00035 -0.00160 0.00085
Cl33 0.00082 -0.00111 0.00009
Cl34 -0.00075 0.00070 0.00151
Cl35 -0.00021 0.00111 0.00046
Cl36 0.00313 0.00027 0.00000
Cl37 0.00030 -0.01052 -0.09918
Cl38 -0.00024 -0.00040 0.00089
Cl39 0.00062 -0.00140 -0.00039
Cl40 -0.00093 -0.00015 -0.00110
Cl41 0.00111 0.00144 0.00070
Cl42 -0.00089 -0.00006 0.00066
Bi1 0.00094 0.00563 0.00977
Bi2 0.00012 0.00257 -0.00412
Bi3 -0.00211 0.00015 -0.00753
Bi4 -0.00202 -0.00048 0.00129

Cl37 moved by -0.00012 -0.00059 -0.01499
Al1 -0.00075 0.00076 0.00149
Al2 -0.00102 0.00041 -0.00235
Al3 -0.00535 -0.00021 0.00105
Al4 0.00088 -0.00012 -0.00017
Al5 -0.00389 -0.00413 -0.00011
Al6 0.00194 -0.00108 0.00306
Al7 -0.00103 0.00046 0.00234
Al8 0.00247 -0.00870 -0.03829
Al9 -0.00143 0.00131 -0.00167
Al10 0.00057 -0.00055 0.00226
Cl1 -0.00053 0.00076 -0.00132
Cl2 0.00109 -0.00210 0.00061
Cl3 0.00003 -0.00106 -0.00050
Cl4 -0.00083 0.00025 0.00020
Cl5 0.00251 0.01280 -0.01295
Cl6 0.00171 0.00014 0.00066
Cl7 -0.00026 0.00048 0.00107
Cl8 0.00024 -0.00004 -0.00163
Cl9 0.00483 0.00723 -0.00352
Cl10 -0.00037 0.00053 0.00057
Cl11 -0.00035 0.00094 -0.00014
Cl12 0.00098 -0.00084 -0.00172
Cl13 -0.00013 0.00271 -0.00023
Cl14 0.00116 -0.01661 -0.00271
Cl15 0.00172 -0.00424 -0.00029
Cl16 -0.00234 0.00061 0.00080
Cl17 -0.00024 -0.00012 0.00029
Cl18 0.00181 -0.00100 -0.00025
Cl19 -0.00032 0.00025 -0.00041
Cl20 -0.00009 -0.00032 -0.00334
Cl21 0.00082 -0.00057 -0.00028
Cl22 -0.00181 0.00412 -0.00184
Cl23 -0.00018 0.00074 -0.00025
Cl24 0.00173 -0.00090 -0.00226
Cl25 -0.00010 0.00022 0.00130
Cl26 0.00033 -0.00079 0.00064
Cl27 0.01200 -0.00021 -0.00852
Cl28 -0.01531 -0.00271 -0.01717
Cl29 0.00134 0.00088 -0.00013
Cl30 -0.00183 -0.00019 -0.00149
Cl31 -0.00038 0.00052 -0.00099
Cl32 0.00073 -0.00002 -0.00180
Cl33 0.00125 -0.00075 -0.00065
Cl34 -0.00114 0.00021 -0.00050
Cl35 -0.00116 -0.00078 -0.00016
Cl36 0.00265 -0.00107 -0.00277
Cl37 -0.00015 0.01118 0.09326
Cl38 0.00146 -0.00123 -0.00206
Cl39 0.00054 -0.00118 0.00034
Cl40 0.00044 0.00125 0.00218
Cl41 -0.00213 0.00078 -0.00066
Cl42 0.00057 -0.00029 -0.00188
Bi1 -0.00168 -0.00424 -0.00815
Bi2 0.00013 0.00009 0.00257
Bi3 -0.00014 0.00421 0.00739
Bi4 -0.00099 0.00225 0.00110

Cl38 moved by 0.01500 0.00004 0.00003
Al1 -0.00122 0.00107 -0.00070
Al2 -0.00083 0.00048 -0.00026
Al3 0.00666 -0.00023 0.00134
Al4 0.00006 -0.00054 -0.00015
Al5 -0.00017 -0.00018 0.00052
Al6 -0.00090 -0.00066 0.00016
Al7 0.00699 -0.00027 -0.00262
Al8 -0.00051 0.00005 0.00191
Al9 -0.00095 0.00006 -0.00216
Al10 0.00055 -0.00294 -0.00030
Cl1 -0.00053 0.00094 -0.00049
Cl2 0.00107 -0.00203 -0.00023
Cl3 0.00045 -0.00105 -0.00005
Cl4 -0.00144 0.00036 0.00087
Cl5 -0.00163 0.00138 -0.00027
Cl6 0.00150 -0.00047 -0.00023
Cl7 -0.00045 0.00058 0.00066
Cl8 0.00051 -0.00049 -0.00055
Cl9 0.01003 0.01189 -0.00469
Cl10 0.00747 -0.00815 0.00488
Cl11 0.00966 0.00111 -0.01044
Cl12 0.00776 0.00211 0.01116
Cl13 -0.00042 0.00184 0.00157
Cl14 0.00095 -0.00134 -0.00238
Cl15 0.00200 -0.00341 -0.00040
Cl16 -0.00213 0.00068 0.00146
Cl17 0.00014 0.00001 0.00014
Cl18 -0.00037 -0.00141 -0.00064
Cl19 -0.00447 -0.00161 -0.00028
Cl20 0.00030 -0.00073 -0.00045
Cl21 0.00137 -0.00053 0.00004
Cl22 -0.00036 0.00091 0.00103
Cl23 -0.00030 0.00038 0.00022
Cl24 0.00207 -0.00087 -0.00159
Cl25 -0.00018 0.00046 0.00116
Cl26 0.00037 -0.00052 -0.00016
Cl27 0.00074 -0.00058 -0.00045
Cl28 -0.00021 0.00124 0.00094
Cl29 -0.00081 0.00043 0.00033
Cl30 0.00159 -0.00074 -0.00041
Cl31 -0.00012 0.00036 0.00020
Cl32 0.00058 -0.00082 -0.00030
Cl33 -0.00039 0.00013 -0.00124
Cl34 -0.00060 0.00077 0.00067
Cl35 -0.00072 0.00013 0.00015
Cl36 0.00277 -0.00041 -0.00153
Cl37 0.00001 0.00231 -0.00101
Cl38 -0.04674 -0.00052 0.00400
Cl39 0.00210 -0.00070 0.00129
Cl40 0.00025 0.00044 0.00031
Cl41 0.00032 0.00037 0.00027
Cl42 0.00095 0.00097 -0.00049
Bi1 -0.00049 -0.00291 0.00163
Bi2 0.00013 0.00008 -0.00377
Bi3 -0.00085 0.00171 0.00042
Bi4 -0.00156 0.00087 0.00096

Cl38 moved by -0.01500 -0.00004 -0.00003
Al1 -0.00035 0.00113 -0.00099
Al2 -0.00006 0.00077 0.00007
Al3 -0.00884 0.00137 0.00210
Al4 0.00070 -0.00046 0.00049
Al5 0.00008 -0.00086 0.00100
Al6 0.00004 -0.00093 0.00046
Al7 -0.00904 0.00208 0.00246
Al8 -0.00069 0.00010 0.00034
Al9 -0.00113 0.00229 0.00281
Al10 0.00031 0.00309 -0.00096
Cl1 -0.00027 -0.00003 0.00041
Cl2 0.00109 -0.00211 -0.00023
Cl3 -0.00067 -0.00144 -0.00019
Cl4 -0.00011 0.00045 0.00148
Cl5 -0.00160 0.00132 -0.00006
Cl6 0.00101 -0.00048 -0.00049
Cl7 -0.00010 0.00047 0.00044
Cl8 0.00048 -0.00033 -0.00052
Cl9 -0.00895 -0.01553 0.00424
Cl10 -0.00875 0.00846 -0.00488
Cl11 -0.01048 0.00053 0.01092
Cl12 -0.00522 -0.00331 -0.01242
Cl13 -0.00096 0.00235 -0.00073
Cl14 0.00088 -0.00131 -0.00185
Cl15 0.00218 -0.00383 -0.00035
Cl16 -0.00233 0.00068 0.00147
Cl17 -0.00068 -0.00045 -0.00021
Cl18 0.00251 -0.00126 -0.00230
Cl19 0.00316 0.00220 0.00181
Cl20 0.00036 -0.00084 -0.00026
Cl21 0.00092 -0.00050 -0.00012
Cl22 -0.00098 0.00077 0.00023
Cl23 -0.00069 -0.00010 0.00055
Cl24 0.00180 -0.00090 -0.00165
Cl25 -0.00012 0.00065 0.00018
Cl26 0.00036 -0.00055 -0.00031
Cl27 0.00055 -0.00058 -0.00039
Cl28 0.00016 0.00131 0.00138
Cl29 0.00063 0.00100 0.00000
Cl30 0.00070 -0.00073 -0.00064
Cl31 -0.00033 0.00036 0.00018
Cl32 0.00050 -0.00080 -0.00065
Cl33 0.00246 -0.00202 0.00071
Cl34 -0.00131 0.00014 0.00035
Cl35 -0.00066 0.00018 0.00014
Cl36 0.00301 -0.00039 -0.00123
Cl37 -0.00025 -0.00058 0.00080
Cl38 0.04796 -0.00127 -0.00533
Cl39 -0.00088 -0.00188 -0.00129
Cl40 -0.00078 0.00066 0.00080
Cl41 -0.00134 0.00188 -0.00022
Cl42 -0.00126 -0.00128 -0.00072
Bi1 -0.00029 0.00435 0.00005
Bi2 0.00012 0.00260 0.00223
Bi3 -0.00141 0.00266 -0.00054
Bi4 -0.00145 0.00090 0.00142

Cl38 moved by 0.00367 0.01454 -0.00002
Al1 -0.00054 0.00097 -0.00095
Al2 -0.00047 0.00144 -0.00035
Al3 -0.00106 0.05020 -0.00370
Al4 -0.00018 -0.00072 -0.00031
Al5 -0.00029 -0.00056 0.00048
Al6 -0.00079 -0.00265 -0.00023
Al7 -0.00063 0.02278 0.02165
Al8 -0.00055 -0.00012 0.00160
Al9 -0.00018 0.00303 0.00217
Al10 -0.00381 -0.00124 0.00059
Cl1 0.00000 0.00083 -0.00087
Cl2 0.00088 -0.00220 -0.00059
Cl3 -0.00010 -0.00152 -0.00011
Cl4 -0.00082 -0.00055 0.00141
Cl5 -0.00154 0.00133 -0.00028
Cl6 0.00123 -0.00051 -0.00018
Cl7 -0.00029 0.00021 0.00091
Cl8 0.00049 -0.00020 -0.00027
Cl9 0.01499 0.01365 -0.00618
Cl10 -0.00744 0.00402 -0.00374
Cl11 0.00223 -0.00156 -0.00203
Cl12 0.00329 -0.00189 0.00222
Cl13 -0.00069 0.00194 0.00025
Cl14 0.00096 -0.00084 -0.00247
Cl15 0.00225 -0.00322 -0.00052
Cl16 -0.00231 0.00071 0.00147
Cl17 -0.00047 -0.00101 -0.00020
Cl18 -0.00001 -0.00034 -0.00736
Cl19 -0.00314 0.02369 0.01921
Cl20 0.00078 0.00035 -0.00080
Cl21 0.00112 0.00054 -0.00014
Cl22 -0.00024 0.00104 0.00140
Cl23 -0.00032 -0.00006 0.00045
Cl24 0.00161 -0.00089 -0.00162
Cl25 -0.00020 0.00072 0.00014
Cl26 0.00036 -0.00043 0.00010
Cl27 0.00069 -0.00046 -0.00047
Cl28 -0.00007 0.00127 0.00092
Cl29 0.00024 0.00205 -0.00052
Cl30 0.00152 -0.00026 0.00000
Cl31 -0.00017 0.00087 0.00016
Cl32 0.00060 -0.00094 -0.00052
Cl33 0.00452 0.00694 -0.01364
Cl34 -0.00076 0.00046 0.00035
Cl35 -0.00047 0.00046 0.00003
Cl36 0.00295 -0.00036 -0.00185
Cl37 0.00001 0.00392 -0.00002
Cl38 -0.01040 -0.12068 -0.01034
Cl39 0.00153 -0.00205 0.00054
Cl40 -0.00031 0.00055 0.00067
Cl41 -0.00155 0.00242 -0.00018
Cl42 0.00258 0.00097 -0.00069
Bi1 -0.00186 -0.00550 0.00222
Bi2 0.00000 0.00193 -0.00050
Bi3 -0.00157 0.00093 0.00103
Bi4 -0.00160 0.00056 0.00165

Cl38 moved by -0.00367 -0.01454 0.00002
Al1 -0.00105 0.00122 -0.00073
Al2 -0.00044 -0.00019 0.00015
Al3 -0.00071 -0.05395 0.00868
Al4 0.00092 -0.00027 0.00066
Al5 0.00020 -0.00048 0.00103
Al6 -0.00009 0.00104 0.00086
Al7 -0.00122 -0.02096 -0.02232
Al8 -0.00065 0.00028 0.00064
Al9 -0.00189 -0.00064 -0.00153
Al10 0.00466 0.00145 -0.00183
Cl1 -0.00080 0.00007 0.00078
Cl2 0.00128 -0.00195 0.00013
Cl3 -0.00012 -0.00096 -0.00014
Cl4 -0.00073 0.00137 0.00094
Cl5 -0.00169 0.00137 -0.00004
Cl6 0.00128 -0.00044 -0.00052
Cl7 -0.00027 0.00084 0.00019
Cl8 0.00050 -0.00062 -0.00080
Cl9 -0.01414 -0.01732 0.00580
Cl10 0.00604 -0.00350 0.00366
Cl11 -0.00338 0.00320 0.00287
Cl12 -0.00058 0.00079 -0.00314
Cl13 -0.00067 0.00224 0.00062
Cl14 0.00087 -0.00181 -0.00175
Cl15 0.00193 -0.00402 -0.00024
Cl16 -0.00214 0.00066 0.00146
Cl17 -0.00007 0.00056 0.00013
Cl18 0.00214 -0.00232 0.00445
Cl19 0.00195 -0.02387 -0.01831
Cl20 -0.00013 -0.00193 0.00008
Cl21 0.00118 -0.00157 0.00006
Cl22 -0.00109 0.00063 -0.00014
Cl23 -0.00066 0.00036 0.00031
Cl24 0.00226 -0.00088 -0.00162
Cl25 -0.00010 0.00039 0.00119
Cl26 0.00036 -0.00064 -0.00056
Cl27 0.00060 -0.00070 -0.00037
Cl28 0.00001 0.00129 0.00140
Cl29 -0.00042 -0.00063 0.00085
Cl30 0.00077 -0.00120 -0.00106
Cl31 -0.00028 -0.00014 0.00022
Cl32 0.00048 -0.00068 -0.00043
Cl33 -0.00245 -0.00877 0.01286
Cl34 -0.00114 0.00044 0.00064
Cl35 -0.00092 -0.00014 0.00026
Cl36 0.00283 -0.00044 -0.00091
Cl37 -0.00024 -0.00213 -0.00016
Cl38 0.01137 0.12412 0.00820
Cl39 -0.00034 -0.00055 -0.00058
Cl40 -0.00020 0.00054 0.00043
Cl41 0.00053 -0.00018 0.00024
Cl42 -0.00283 -0.00128 -0.00054
Bi1 0.00108 0.00694 -0.00055
Bi2 0.00024 0.00071 -0.00112
Bi3 -0.00069 0.00345 -0.00114
Bi4 -0.00141 0.00122 0.00073

Cl38 moved by 0.00012 0.00059 0.01499
Al1 -0.00120 0.00017 -0.00063
Al2 -0.00138 -0.00002 0.00059
Al3 -0.00105 0.00770 0.01553
Al4 0.00089 -0.00066 0.00213
Al5 -0.00006 -0.00012 -0.00175
Al6 -0.00015 -0.00077 0.00190
Al7 -0.00405 0.01299 0.04708
Al8 -0.00080 -0.00006 -0.00085
Al9 -0.00631 0.00148 -0.00218
Al10 0.00365 0.00347 -0.00024
Cl1 -0.00057 -0.00021 0.00116
Cl2 0.00168 -0.00237 0.00149
Cl3 0.00034 -0.00056 0.00013
Cl4 -0.00049 0.00100 0.00285
Cl5 -0.00180 0.00138 0.00012
Cl6 0.00151 -0.00023 0.00059
Cl7 -0.00023 0.00084 -0.00035
Cl8 0.00056 -0.00023 -0.00120
Cl9 -0.00502 -0.00874 -0.00027
Cl10 0.00442 -0.00414 0.00007
Cl11 -0.01188 0.00023 0.00872
Cl12 0.01228 0.00273 0.01371
Cl13 -0.00030 0.00162 0.00293
Cl14 0.00091 -0.00137 -0.00165
Cl15 0.00179 -0.00404 0.00014
Cl16 -0.00196 0.00086 0.00210
Cl17 0.00008 -0.00023 0.00008
Cl18 0.00520 -0.01072 0.01599
Cl19 -0.00163 0.02058 0.00455
Cl20 -0.00014 -0.00133 0.00037
Cl21 0.00096 -0.00058 -0.00032
Cl22 -0.00089 0.00057 -0.00033
Cl23 -0.00013 0.00056 0.00028
Cl24 0.00204 -0.00069 -0.00073
Cl25 0.00039 -0.00024 0.00216
Cl26 0.00038 -0.00022 -0.00084
Cl27 0.00056 -0.00056 -0.00003
Cl28 0.00025 0.00151 0.00208
Cl29 -0.00007 -0.00013 -0.00064
Cl30 0.00092 -0.00103 -0.00124
Cl31 -0.00024 0.00034 -0.00015
Cl32 0.00064 -0.00108 0.00073
Cl33 -0.00211 -0.01085 0.01122
Cl34 -0.00148 -0.00010 -0.00024
Cl35 -0.00099 -0.00033 0.00042
Cl36 0.00294 -0.00028 -0.00055
Cl37 -0.00018 0.00103 0.00137
Cl38 0.00492 -0.01593 -0.11563
Cl39 0.00359 -0.00063 0.00115
Cl40 -0.00103 0.00057 0.00157
Cl41 -0.00040 0.00098 -0.00018
Cl42 -0.00079 -0.00092 -0.00176
Bi1 0.00023 0.00379 0.00112
Bi2 -0.00102 -0.00019 -0.00737
Bi3 -0.00098 0.00331 -0.00282
Bi4 -0.00182 0.00187 -0.00235

Cl38 moved by -0.00012 -0.00059 -0.01499
Al1 -0.00037 0.00204 -0.00106
Al2 0.00047 0.00127 -0.00077
Al3 -0.00108 -0.00714 -0.01204
Al4 -0.00013 -0.00035 -0.00179
Al5 -0.00004 -0.00093 0.00327
Al6 -0.00072 -0.00082 -0.00129
Al7 0.00251 -0.01263 -0.05304
Al8 -0.00041 0.00020 0.00313
Al9 0.00419 0.00090 0.00286
Al10 -0.00281 -0.00332 -0.00103
Cl1 -0.00023 0.00113 -0.00125
Cl2 0.00049 -0.00178 -0.00195
Cl3 -0.00057 -0.00194 -0.00038
Cl4 -0.00106 -0.00019 -0.00050
Cl5 -0.00142 0.00133 -0.00045
Cl6 0.00100 -0.00072 -0.00130
Cl7 -0.00033 0.00021 0.00145
Cl8 0.00043 -0.00060 0.00014
Cl9 0.00634 0.00549 -0.00034
Cl10 -0.00592 0.00471 -0.00024
Cl11 0.01107 0.00142 -0.00807
Cl12 -0.00992 -0.00396 -0.01501
Cl13 -0.00107 0.00257 -0.00209
Cl14 0.00092 -0.00128 -0.00259
Cl15 0.00240 -0.00320 -0.00089
Cl16 -0.00249 0.00050 0.00083
Cl17 -0.00062 -0.00022 -0.00016
Cl18 -0.00299 0.00774 -0.01842
Cl19 0.00036 -0.02040 -0.00306
Cl20 0.00080 -0.00024 -0.00109
Cl21 0.00134 -0.00045 0.00024
Cl22 -0.00044 0.00110 0.00160
Cl23 -0.00085 -0.00028 0.00049
Cl24 0.00182 -0.00108 -0.00251
Cl25 -0.00069 0.00135 -0.00084
Cl26 0.00035 -0.00085 0.00037
Cl27 0.00074 -0.00059 -0.00082
Cl28 -0.00031 0.00105 0.00023
Cl29 -0.00012 0.00155 0.00098
Cl30 0.00137 -0.00043 0.00019
Cl31 -0.00021 0.00038 0.00054
Cl32 0.00045 -0.00053 -0.00168
Cl33 0.00423 0.00925 -0.01207
Cl34 -0.00042 0.00101 0.00125
Cl35 -0.00039 0.00064 -0.00013
Cl36 0.00283 -0.00052 -0.00221
Cl37 -0.00005 0.00077 -0.00159
Cl38 -0.00419 0.01604 0.12000
Cl39 -0.00235 -0.00196 -0.00116
Cl40 0.00049 0.00053 -0.00046
Cl41 -0.00058 0.00124 0.00024
Cl42 0.00044 0.00056 0.00057
Bi1 -0.00100 -0.00239 0.00056
Bi2 0.00126 0.00287 0.00586
Bi3 -0.00128 0.00106 0.00272
Bi4 -0.00119 -0.00009 0.00473

Cl39 moved by 0.01500 0.00004 0.00003
Al1 -0.00052 0.00104 -0.00064
Al2 0.05790 -0.00271 0.00210
Al3 -0.00322 -0.00190 -0.00269
Al4 0.00171 -0.00358 0.00367
Al5 -0.00543 -0.00029 0.00007
Al6 -0.00083 -0.00161 0.00075
Al7 -0.00106 0.00090 -0.00204
Al8 -0.00183 0.00099 0.00152
Al9 0.01432 -0.01246 0.00462
Al10 0.00124 0.00015 -0.00049
Cl1 -0.00050 0.00065 -0.00022
Cl2 -0.00126 0.00177 -0.00557
Cl3 -0.00015 -0.00138 -0.00012
Cl4 -0.00049 0.00034 0.00116
Cl5 -0.00039 0.00126 0.00004
Cl6 0.01290 0.00200 0.00868
Cl7 0.00932 0.00091 -0.01068
Cl8 0.00050 -0.00033 -0.00057
Cl9 0.00187 -0.00156 0.00024
Cl10 -0.00214 0.00452 0.00281
Cl11 -0.00085 0.00059 0.00050
Cl12 0.00194 -0.00054 0.00001
Cl13 -0.00017 0.00161 0.00098
Cl14 0.00115 -0.00156 -0.00224
Cl15 0.00224 -0.00350 -0.00052
Cl16 -0.00261 0.00070 0.00136
Cl17 0.01356 -0.02270 0.00490
Cl18 0.01239 0.00980 -0.00121
Cl19 -0.00050 0.00035 0.00111
Cl20 0.00019 -0.00069 -0.00071
Cl21 0.00112 0.00009 -0.00057
Cl22 -0.00030 0.00096 0.00072
Cl23 -0.00050 -0.00007 0.00042
Cl24 0.00166 -0.00093 -0.00190
Cl25 -0.00117 0.00092 0.00068
Cl26 0.00696 0.00909 -0.00434
Cl27 0.00175 -0.00024 -0.00043
Cl28 -0.00007 0.00031 0.00013
Cl29 0.00056 0.00168 0.00043
Cl30 0.00185 -0.00070 -0.00059
Cl31 -0.00021 0.00051 0.00001
Cl32 0.00154 -0.00117 0.00059
Cl33 0.00096 -0.00112 -0.00013
Cl34 -0.00164 0.00077 -0.00014
Cl35 -0.00053 0.00151 -0.00003
Cl36 0.00312 -0.00045 -0.00135
Cl37 0.00174 -0.00161 0.00001
Cl38 0.00208 -0.00022 0.00231
Cl39 -0.12380 0.01205 -0.00456
Cl40 0.00170 0.00070 0.00106
Cl41 0.00005 0.00183 -0.00039
Cl42 -0.00148 0.00000 -0.00078
Bi1 -0.00216 0.00146 0.00062
Bi2 -0.00045 0.00209 -0.00166
Bi3 -0.00115 0.00185 0.00088
Bi4 -0.00091 -0.00210 0.00219

Cl39 moved by -0.01500 -0.00004 -0.00003
Al1 -0.00105 0.00116 -0.00104
Al2 -0.05285 0.00415 -0.00221
Al3 0.00103 0.00272 0.00613
Al4 -0.00095 0.00256 -0.00333
Al5 0.00533 -0.00075 0.00147
Al6 -0.00003 0.00001 -0.00013
Al7 -0.00091 0.00074 0.00159
Al8 0.00063 -0.00085 0.00074
Al9 -0.01649 0.01490 -0.00399
Al10 -0.00039 0.00001 -0.00075
Cl1 -0.00030 0.00027 0.00013
Cl2 0.00346 -0.00579 0.00490
Cl3 -0.00007 -0.00111 -0.00013
Cl4 -0.00106 0.00047 0.00117
Cl5 -0.00286 0.00144 -0.00035
Cl6 -0.01022 -0.00289 -0.00918
Cl7 -0.00970 0.00011 0.01153
Cl8 0.00048 -0.00049 -0.00050
Cl9 -0.00064 -0.00180 -0.00078
Cl10 0.00077 -0.00386 -0.00280
Cl11 -0.00018 0.00108 0.00025
Cl12 0.00067 -0.00063 -0.00107
Cl13 -0.00120 0.00257 -0.00013
Cl14 0.00068 -0.00109 -0.00199
Cl15 0.00195 -0.00373 -0.00024
Cl16 -0.00186 0.00066 0.00157
Cl17 -0.01392 0.02182 -0.00487
Cl18 -0.01046 -0.01275 -0.00165
Cl19 -0.00078 0.00003 0.00031
Cl20 0.00047 -0.00089 -0.00001
Cl21 0.00119 -0.00112 0.00049
Cl22 -0.00104 0.00071 0.00054
Cl23 -0.00048 0.00036 0.00035
Cl24 0.00221 -0.00084 -0.00136
Cl25 0.00087 0.00020 0.00065
Cl26 -0.00614 -0.01000 0.00383
Cl27 -0.00046 -0.00091 -0.00041
Cl28 0.00002 0.00223 0.00218
Cl29 -0.00073 -0.00027 -0.00009
Cl30 0.00044 -0.00076 -0.00046
Cl31 -0.00024 0.00021 0.00037
Cl32 -0.00045 -0.00045 -0.00153
Cl33 0.00111 -0.00074 -0.00044
Cl34 -0.00026 0.00014 0.00115
Cl35 -0.00084 -0.00117 0.00031
Cl36 0.00266 -0.00035 -0.00141
Cl37 -0.00203 0.00344 -0.00024
Cl38 -0.00090 -0.00140 -0.00357
Cl39 0.11880 -0.01463 0.00450
Cl40 -0.00223 0.00038 0.00004
Cl41 -0.00104 0.00039 0.00045
Cl42 0.00113 -0.00036 -0.00040
Bi1 0.00139 -0.00002 0.00106
Bi2 0.00071 0.00058 0.00012
Bi3 -0.00112 0.00252 -0.00099
Bi4 -0.00209 0.00381 0.00022

Cl39 moved by 0.00367 0.01454 -0.00002
Al1 -0.00038 0.00090 -0.00046
Al2 -0.00175 0.01463 -0.00163
Al3 -0.00528 0.00004 -0.00139
Al4 -0.00071 -0.00099 0.00599
Al5 -0.00378 0.00052 0.00057
Al6 -0.00107 -0.00216 0.00048
Al7 -0.00087 0.00186 -0.00074
Al8 -0.00012 -0.00012 0.00105
Al9 0.00053 0.04812 -0.00974
Al10 0.00106 0.00131 0.00136
Cl1 -0.00042 0.00053 -0.00027
Cl2 0.00164 0.00533 -0.01537
Cl3 -0.00020 -0.00141 -0.00015
Cl4 -0.00060 0.00022 0.00100
Cl5 -0.00133 0.00102 -0.00009
Cl6 0.00977 -0.00058 0.00525
Cl7 0.00217 -0.00176 -0.00257
Cl8 0.00050 -0.00011 -0.00052
Cl9 0.00114 -0.00113 0.00011
Cl10 0.00300 0.01528 0.00990
Cl11 -0.00085 0.00023 0.00034
Cl12 0.00157 -0.00079 -0.00054
Cl13 -0.00041 0.00115 0.00038
Cl14 0.00085 -0.00056 -0.00223
Cl15 0.00264 -0.00301 -0.00064
Cl16 -0.00260 0.00067 0.00108
Cl17 -0.01801 0.00851 -0.00257
Cl18 0.01107 0.00602 -0.00154
Cl19 -0.00019 -0.00015 0.00147
Cl20 0.00026 -0.00049 -0.00057
Cl21 0.00162 0.00066 -0.00089
Cl22 -0.00053 0.00108 0.00085
Cl23 -0.00061 0.00003 0.00039
Cl24 0.00163 -0.00092 -0.00226
Cl25 -0.00028 0.00202 -0.00039
Cl26 0.01431 0.01323 -0.00762
Cl27 0.00134 -0.00033 -0.00043
Cl28 -0.00105 0.00438 0.00452
Cl29 0.00082 0.00196 0.00012
Cl30 0.00170 -0.00034 -0.00019
Cl31 -0.00019 0.00072 -0.00010
Cl32 0.00126 -0.00127 0.00050
Cl33 0.00076 -0.00131 -0.00032
Cl34 -0.00089 0.00039 -0.00007
Cl35 -0.00001 0.00205 -0.00022
Cl36 0.00287 -0.00031 -0.00116
Cl37 -0.00133 0.00238 -0.00026
Cl38 0.00154 -0.00154 0.00080
Cl39 -0.01599 -0.11632 0.02111
Cl40 0.00071 -0.00027 0.00070
Cl41 0.00027 0.00163 -0.00059
Cl42 -0.00038 0.00083 -0.00528
Bi1 -0.00130 -0.00145 0.00065
Bi2 -0.00017 0.00225 -0.00077
Bi3 -0.00215 0.00115 -0.00105
Bi4 -0.00158 -0.00375 0.00401

Cl39 moved by -0.00367 -0.01454 0.00002
Al1 -0.00120 0.00130 -0.00122
Al2 0.00115 -0.01341 0.00144
Al3 0.00318 0.00076 0.00482
Al4 0.00147 0.00005 -0.00563
Al5 0.00372 -0.00157 0.00096
Al6 0.00019 0.00058 0.00014
Al7 -0.00110 -0.00023 0.00028
Al8 -0.00108 0.00028 0.00123
Al9 -0.00288 -0.05086 0.01195
Al10 -0.00021 -0.00115 -0.00260
Cl1 -0.00039 0.00038 0.00018
Cl2 0.00054 -0.00947 0.01504
Cl3 -0.00002 -0.00107 -0.00010
Cl4 -0.00095 0.00060 0.00133
Cl5 -0.00190 0.00168 -0.00024
Cl6 -0.00728 -0.00040 -0.00596
Cl7 -0.00284 0.00279 0.00378
Cl8 0.00049 -0.00071 -0.00055
Cl9 0.00008 -0.00224 -0.00065
Cl10 -0.00448 -0.01515 -0.01027
Cl11 -0.00017 0.00144 0.00041
Cl12 0.00105 -0.00037 -0.00051
Cl13 -0.00096 0.00304 0.00046
Cl14 0.00098 -0.00209 -0.00199
Cl15 0.00155 -0.00422 -0.00012
Cl16 -0.00186 0.00069 0.00185
Cl17 0.01766 -0.00891 0.00252
Cl18 -0.00918 -0.00887 -0.00132
Cl19 -0.00110 0.00055 -0.00006
Cl20 0.00040 -0.00109 -0.00015
Cl21 0.00069 -0.00169 0.00082
Cl22 -0.00080 0.00059 0.00042
Cl23 -0.00037 0.00026 0.00038
Cl24 0.00224 -0.00085 -0.00099
Cl25 -0.00001 -0.00090 0.00172
Cl26 -0.01317 -0.01395 0.00700
Cl27 -0.00005 -0.00083 -0.00041
Cl28 0.00096 -0.00174 -0.00211
Cl29 -0.00102 -0.00055 0.00023
Cl30 0.00060 -0.00112 -0.00086
Cl31 -0.00026 0.00000 0.00048
Cl32 -0.00018 -0.00034 -0.00146
Cl33 0.00131 -0.00055 -0.00025
Cl34 -0.00101 0.00052 0.00109
Cl35 -0.00137 -0.00174 0.00051
Cl36 0.00290 -0.00050 -0.00160
Cl37 0.00108 -0.00063 0.00004
Cl38 -0.00032 -0.00004 -0.00198
Cl39 0.01695 0.11895 -0.02263
Cl40 -0.00124 0.00136 0.00039
Cl41 -0.00125 0.00058 0.00065
Cl42 0.00003 -0.00118 0.00401
Bi1 0.00055 0.00290 0.00101
Bi2 0.00043 0.00041 -0.00077
Bi3 -0.00012 0.00323 0.00093
Bi4 -0.00143 0.00552 -0.00161

Cl39 moved by 0.00012 0.00059 0.01499
Al1 -0.00105 0.00126 -0.00188
Al2 0.00492 -0.00057 0.00912
Al3 -0.00289 0.00085 0.00215
Al4 0.00011 0.00183 -0.00125
Al5 -0.00281 -0.00007 0.00175
Al6 -0.00011 -0.00038 -0.00019
Al7 -0.00112 0.00087 -0.00103
Al8 -0.00111 0.00032 0.00180
Al9 -0.00033 -0.01142 0.01078
Al10 -0.00003 -0.00002 -0.00198
Cl1 -0.00040 0.00028 0.00044
Cl2 -0.00036 -0.01633 0.01909
Cl3 -0.00004 -0.00126 0.00001
Cl4 -0.00081 0.00053 0.00167
Cl5 -0.00144 0.00134 -0.00019
Cl6 0.01177 0.00116 0.00503
Cl7 -0.01026 0.00045 0.00872
Cl8 0.00051 -0.00044 -0.00017
Cl9 0.00061 -0.00177 -0.00037
Cl10 0.00141 0.00985 0.00371
Cl11 -0.00036 0.00078 0.00034
Cl12 0.00134 -0.00045 -0.00001
Cl13 -0.00047 0.00192 0.00059
Cl14 0.00098 -0.00133 -0.00249
Cl15 0.00164 -0.00380 -0.00024
Cl16 -0.00173 0.00074 0.00187
Cl17 0.00371 -0.00374 -0.00320
Cl18 0.00020 -0.00229 -0.00270
Cl19 -0.00052 0.00007 0.00103
Cl20 0.00043 -0.00098 0.00025
Cl21 0.00106 -0.00061 0.00008
Cl22 -0.00078 0.00074 0.00059
Cl23 -0.00053 0.00001 0.00060
Cl24 0.00220 -0.00076 -0.00110
Cl25 -0.00014 0.00035 -0.00009
Cl26 -0.00221 -0.00361 -0.00041
Cl27 0.00117 -0.00032 -0.00057
Cl28 -0.00057 0.00391 0.00294
Cl29 0.00026 0.00081 0.00007
Cl30 0.00108 -0.00090 -0.00063
Cl31 -0.00024 0.00022 0.00062
Cl32 0.00111 -0.00106 0.00033
Cl33 0.00107 -0.00093 -0.00015
Cl34 -0.00068 0.00041 0.00106
Cl35 -0.00150 -0.00201 0.00046
Cl36 0.00273 -0.00049 -0.00157
Cl37 0.00014 0.00059 -0.00047
Cl38 0.00191 -0.00057 0.00058
Cl39 -0.00420 0.01749 -0.05759
Cl40 -0.00019 0.00050 -0.00044
Cl41 -0.00082 0.00058 0.00027
Cl42 -0.00008 -0.00276 0.00380
Bi1 -0.00065 0.00100 0.00139
Bi2 -0.00005 0.00157 -0.00184
Bi3 -0.00009 0.00272 -0.00054
Bi4 -0.00181 0.00571 -0.00002

Cl39 moved by -0.00012 -0.00059 -0.01499
Al1 -0.00053 0.00094 0.00019
Al2 -0.00619 0.00191 -0.00944
Al3 0.00075 -0.00004 0.00127
Al4 0.00065 -0.00284 0.00159
Al5 0.00272 -0.00096 -0.00021
Al6 -0.00076 -0.00122 0.00080
Al7 -0.00085 0.00076 0.00057
Al8 -0.00010 -0.00017 0.00045
Al9 -0.00186 0.01380 -0.01039
Al10 0.00089 0.00018 0.00074
Cl1 -0.00040 0.00063 -0.00053
Cl2 0.00247 0.01178 -0.01905
Cl3 -0.00018 -0.00123 -0.00026
Cl4 -0.00075 0.00028 0.00067
Cl5 -0.00179 0.00136 -0.00013
Cl6 -0.00907 -0.00206 -0.00565
Cl7 0.00993 0.00058 -0.00776
Cl8 0.00047 -0.00039 -0.00090
Cl9 0.00062 -0.00159 -0.00017
Cl10 -0.00286 -0.00946 -0.00380
Cl11 -0.00066 0.00089 0.00042
Cl12 0.00127 -0.00071 -0.00104
Cl13 -0.00090 0.00227 0.00025
Cl14 0.00085 -0.00131 -0.00173
Cl15 0.00253 -0.00343 -0.00051
Cl16 -0.00272 0.00062 0.00107
Cl17 -0.00438 0.00344 0.00307
Cl18 0.00197 -0.00038 -0.00019
Cl19 -0.00077 0.00032 0.00038
Cl20 0.00023 -0.00059 -0.00098
Cl21 0.00125 -0.00043 -0.00015
Cl22 -0.00055 0.00093 0.00068
Cl23 -0.00045 0.00028 0.00017
Cl24 0.00168 -0.00101 -0.00215
Cl25 -0.00015 0.00078 0.00141
Cl26 0.00293 0.00252 -0.00002
Cl27 0.00013 -0.00084 -0.00027
Cl28 0.00049 -0.00128 -0.00059
Cl29 -0.00045 0.00061 0.00028
Cl30 0.00121 -0.00056 -0.00042
Cl31 -0.00021 0.00050 -0.00024
Cl32 -0.00002 -0.00056 -0.00128
Cl33 0.00099 -0.00092 -0.00042
Cl34 -0.00122 0.00050 -0.00005
Cl35 0.00011 0.00229 -0.00017
Cl36 0.00304 -0.00032 -0.00120
Cl37 -0.00036 0.00118 0.00025
Cl38 -0.00073 -0.00103 -0.00179
Cl39 0.00563 -0.02003 0.05759
Cl40 -0.00033 0.00059 0.00153
Cl41 -0.00017 0.00164 -0.00021
Cl42 -0.00025 0.00252 -0.00516
Bi1 -0.00011 0.00042 0.00028
Bi2 0.00031 0.00109 0.00031
Bi3 -0.00216 0.00167 0.00044
Bi4 -0.00121 -0.00388 0.00242

Cl40 moved by 0.01500 0.00004 0.00003
Al1 -0.00040 0.00110 -0.00120
Al2 0.05669 -0.00092 -0.00189
Al3 -0.00256 0.00127 0.00254
Al4 0.00146 0.00101 -0.00364
Al5 0.01658 -0.00395 -0.01533
Al6 0.00042 -0.00089 0.00022
Al7 -0.00157 0.00073 0.00002
Al8 -0.00277 -0.00460 0.00099
Al9 -0.00686 0.00076 0.00056
Al10 -0.00023 0.00010 -0.00133
Cl1 -0.00024 0.00016 0.00000
Cl2 0.00154 -0.00195 -0.00076
Cl3 -0.00044 -0.00126 0.00003
Cl4 -0.00054 0.00047 0.00147
Cl5 0.00980 0.00612 0.01085
Cl6 0.01682 -0.00690 -0.02206
Cl7 0.00544 0.00103 0.01071
Cl8 0.00038 -0.00039 -0.00047
Cl9 0.00077 -0.00252 -0.00096
Cl10 0.00049 0.00037 0.00012
Cl11 0.00002 0.00099 0.00038
Cl12 0.00144 -0.00031 0.00010
Cl13 -0.00267 0.00051 0.00409
Cl14 0.00108 -0.00102 -0.00220
Cl15 0.00236 -0.00375 -0.00039
Cl16 -0.00250 0.00069 0.00151
Cl17 0.01175 0.00855 -0.00118
Cl18 0.00378 -0.00200 -0.00152
Cl19 -0.00046 0.00005 0.00076
Cl20 0.00045 -0.00099 -0.00001
Cl21 0.00060 -0.00092 0.00045
Cl22 -0.00097 0.00071 0.00034
Cl23 -0.00070 0.00002 0.00046
Cl24 0.00180 -0.00092 -0.00177
Cl25 0.00094 0.00130 -0.00005
Cl26 0.00837 -0.00962 0.00532
Cl27 -0.00098 0.00343 0.00174
Cl28 0.00125 0.00179 0.00136
Cl29 0.00023 0.00044 0.00014
Cl30 0.00062 -0.00075 -0.00063
Cl31 -0.00036 0.00040 0.00031
Cl32 -0.00041 -0.00059 -0.00024
Cl33 0.00140 -0.00083 -0.00027
Cl34 -0.00082 0.00018 0.00119
Cl35 -0.00032 0.00008 0.00005
Cl36 0.00359 0.00034 -0.00071
Cl37 0.00236 0.00440 -0.00096
Cl38 0.00114 -0.00098 -0.00136
Cl39 0.00256 -0.00078 0.00001
Cl40 -0.12515 0.00538 0.01246
Cl41 -0.00149 0.00110 0.00027
Cl42 0.00045 -0.00015 0.00014
Bi1 0.00004 -0.00063 0.00191
Bi2 0.00013 0.00114 -0.00313
Bi3 -0.00278 0.00248 -0.00060
Bi4 -0.00154 0.00055 0.00216

Cl40 moved by -0.01500 -0.00004 -0.00003
Al1 -0.00118 0.00110 -0.00047
Al2 -0.06375 0.00224 0.00117
Al3 0.00042 -0.00046 0.00090
Al4 -0.00070 -0.00201 0.00399
Al5 -0.01655 0.00289 0.01680
Al6 -0.00130 -0.00071 0.00040
Al7 -0.00038 0.00090 -0.00047
Al8 0.00163 0.00473 0.00127
Al9 0.00477 0.00159 0.00007
Al10 0.00108 0.00005 0.00008
Cl1 -0.00056 0.00075 -0.00009
Cl2 0.00062 -0.00220 0.00031
Cl3 0.00022 -0.00123 -0.00027
Cl4 -0.00102 0.00034 0.00086
Cl5 -0.01284 -0.00334 -0.01091
Cl6 -0.01455 0.00609 0.02182
Cl7 -0.00606 0.00000 -0.00974
Cl8 0.00061 -0.00043 -0.00061
Cl9 0.00045 -0.00083 0.00044
Cl10 -0.00192 0.00016 -0.00020
Cl11 -0.00105 0.00068 0.00037
Cl12 0.00117 -0.00086 -0.00118
Cl13 0.00128 0.00379 -0.00345
Cl14 0.00074 -0.00164 -0.00201
Cl15 0.00182 -0.00348 -0.00037
Cl16 -0.00195 0.00067 0.00142
Cl17 -0.01248 -0.00922 0.00114
Cl18 -0.00156 -0.00072 -0.00136
Cl19 -0.00083 0.00034 0.00064
Cl20 0.00021 -0.00058 -0.00071
Cl21 0.00170 -0.00011 -0.00053
Cl22 -0.00037 0.00097 0.00092
Cl23 -0.00028 0.00027 0.00030
Cl24 0.00208 -0.00084 -0.00148
Cl25 -0.00124 -0.00020 0.00140
Cl26 -0.00778 0.00876 -0.00587
Cl27 0.00220 -0.00472 -0.00266
Cl28 -0.00131 0.00076 0.00096
Cl29 -0.00042 0.00096 0.00020
Cl30 0.00166 -0.00072 -0.00043
Cl31 -0.00009 0.00032 0.00006
Cl32 0.00149 -0.00103 -0.00072
Cl33 0.00067 -0.00102 -0.00030
Cl34 -0.00108 0.00073 -0.00018
Cl35 -0.00107 0.00023 0.00024
Cl36 0.00218 -0.00114 -0.00205
Cl37 -0.00251 -0.00254 0.00073
Cl38 0.00011 -0.00060 0.00015
Cl39 -0.00137 -0.00180 -0.00005
Cl40 0.13098 -0.00451 -0.01112
Cl41 0.00051 0.00112 -0.00020
Cl42 -0.00080 -0.00020 -0.00134
Bi1 -0.00078 0.00207 -0.00025
Bi2 0.00014 0.00153 0.00166
Bi3 0.00053 0.00189 0.00049
Bi4 -0.00147 0.00124 0.00021

Cl40 moved by 0.00367 0.01454 -0.00002
Al1 -0.00084 0.00086 -0.00107
Al2 0.01054 0.00889 0.00093
Al3 -0.00155 0.00043 0.00233
Al4 -0.00010 0.00173 0.00129
Al5 0.00289 0.00767 0.00558
Al6 -0.00046 -0.00070 0.00030
Al7 -0.00069 0.00098 -0.00021
Al8 -0.00422 -0.00109 0.00171
Al9 -0.00568 0.00194 0.00078
Al10 0.00017 0.00038 -0.00084
Cl1 -0.00035 0.00038 0.00017
Cl2 0.00140 -0.00221 -0.00084
Cl3 0.00003 -0.00113 -0.00010
Cl4 -0.00106 0.00040 0.00130
Cl5 0.00307 0.00173 0.00388
Cl6 -0.00082 -0.00426 -0.00087
Cl7 0.00355 -0.00108 0.00576
Cl8 0.00050 -0.00029 -0.00056
Cl9 -0.00023 0.00238 0.00217
Cl10 0.00014 0.00036 0.00025
Cl11 -0.00039 0.00070 0.00040
Cl12 0.00099 -0.00095 -0.00138
Cl13 -0.00168 0.00592 -0.01077
Cl14 0.00135 -0.00076 -0.00265
Cl15 0.00208 -0.00337 -0.00040
Cl16 -0.00225 0.00079 0.00163
Cl17 0.01401 0.00724 -0.00146
Cl18 0.00119 -0.00111 -0.00172
Cl19 -0.00062 0.00023 0.00077
Cl20 0.00037 -0.00086 -0.00011
Cl21 0.00131 -0.00051 -0.00016
Cl22 -0.00080 0.00078 0.00044
Cl23 -0.00046 0.00024 0.00047
Cl24 0.00191 -0.00084 -0.00167
Cl25 0.00075 0.00167 -0.00017
Cl26 -0.00626 0.00358 -0.00360
Cl27 0.00348 0.01334 0.00967
Cl28 0.00028 0.00149 0.00126
Cl29 -0.00005 0.00094 0.00002
Cl30 0.00101 -0.00085 -0.00057
Cl31 -0.00022 0.00043 0.00024
Cl32 0.00050 -0.00146 0.00031
Cl33 0.00097 -0.00108 -0.00026
Cl34 -0.00075 0.00025 0.00087
Cl35 -0.00055 0.00040 0.00004
Cl36 0.00357 -0.00010 -0.00084
Cl37 0.00237 0.00320 -0.00107
Cl38 0.00063 -0.00081 -0.00076
Cl39 0.00123 -0.00202 -0.00003
Cl40 -0.02669 -0.04880 -0.01270
Cl41 -0.00049 0.00132 -0.00096
Cl42 -0.00007 -0.00044 -0.00082
Bi1 -0.00026 -0.00054 0.00197
Bi2 0.00054 0.00256 0.00078
Bi3 -0.00187 0.00186 -0.00054
Bi4 -0.00145 0.00021 0.00181

Cl40 moved by -0.00367 -0.01454 0.00002
Al1 -0.00074 0.00134 -0.00062
Al2 -0.01139 -0.00752 -0.00124
Al3 -0.00058 0.00039 0.00109
Al4 0.00086 -0.00275 -0.00097
Al5 -0.00291 -0.00885 -0.00414
Al6 -0.00041 -0.00089 0.00032
Al7 -0.00127 0.00065 -0.00024
Al8 0.00299 0.00125 0.00057
Al9 0.00363 0.00040 -0.00015
Al10 0.00068 -0.00024 -0.00041
Cl1 -0.00046 0.00053 -0.00027
Cl2 0.00076 -0.00193 0.00038
Cl3 -0.00025 -0.00135 -0.00014
Cl4 -0.00050 0.00041 0.00103
Cl5 -0.00628 0.00095 -0.00418
Cl6 0.00350 0.00326 0.00000
Cl7 -0.00413 0.00217 -0.00467
Cl8 0.00049 -0.00054 -0.00051
Cl9 0.00150 -0.00588 -0.00281
Cl10 -0.00158 0.00017 -0.00033
Cl11 -0.00063 0.00097 0.00034
Cl12 0.00163 -0.00021 0.00033
Cl13 0.00032 -0.00173 0.01173
Cl14 0.00048 -0.00189 -0.00158
Cl15 0.00209 -0.00386 -0.00036
Cl16 -0.00221 0.00058 0.00130
Cl17 -0.01492 -0.00789 0.00143
Cl18 0.00095 -0.00157 -0.00117
Cl19 -0.00067 0.00016 0.00064
Cl20 0.00029 -0.00072 -0.00061
Cl21 0.00099 -0.00053 0.00009
Cl22 -0.00054 0.00089 0.00082
Cl23 -0.00053 0.00005 0.00030
Cl24 0.00197 -0.00093 -0.00158
Cl25 -0.00106 -0.00058 0.00152
Cl26 0.00690 -0.00463 0.00313
Cl27 -0.00215 -0.01413 -0.01021
Cl28 -0.00033 0.00106 0.00105
Cl29 -0.00015 0.00047 0.00032
Cl30 0.00128 -0.00062 -0.00048
Cl31 -0.00023 0.00029 0.00014
Cl32 0.00058 -0.00016 -0.00127
Cl33 0.00110 -0.00077 -0.00031
Cl34 -0.00115 0.00067 0.00015
Cl35 -0.00083 -0.00009 0.00025
Cl36 0.00222 -0.00071 -0.00192
Cl37 -0.00250 -0.00137 0.00083
Cl38 0.00059 -0.00078 -0.00042
Cl39 -0.00005 -0.00056 -0.00002
Cl40 0.02615 0.04985 0.01381
Cl41 -0.00050 0.00090 0.00101
Cl42 -0.00028 0.00009 -0.00038
Bi1 -0.00049 0.00199 -0.00030
Bi2 -0.00028 0.00009 -0.00230
Bi3 -0.00040 0.00252 0.00045
Bi4 -0.00156 0.00156 0.00056

Cl40 moved by 0.00012 0.00059 0.01499
Al1 -0.00027 0.00186 -0.00247
Al2 -0.01333 0.00262 0.01517
Al3 0.00004 0.00049 0.00170
Al4 -0.00055 0.00407 -0.00324
Al5 -0.00487 0.01030 0.05666
Al6 0.00010 0.00101 -0.00059
Al7 -0.00215 0.00076 -0.00202
Al8 -0.00334 -0.00196 0.00321
Al9 -0.00229 0.00112 0.00207
Al10 -0.00052 0.00039 -0.00293
Cl1 -0.00026 0.00041 0.00090
Cl2 0.00121 -0.00244 -0.00125
Cl3 -0.00054 -0.00159 0.00024
Cl4 -0.00004 0.00060 0.00197
Cl5 0.00705 0.00404 0.00549
Cl6 -0.02042 0.00466 0.01134
Cl7 0.01245 0.00039 0.01545
Cl8 0.00041 -0.00055 0.00006
Cl9 -0.00037 0.00287 0.00123
Cl10 -0.00051 0.00024 -0.00020
Cl11 -0.00004 0.00083 0.00082
Cl12 0.00204 0.00021 0.00178
Cl13 0.00056 -0.00950 0.02007
Cl14 0.00142 -0.00064 -0.00341
Cl15 0.00238 -0.00385 -0.00036
Cl16 -0.00245 0.00061 0.00188
Cl17 0.00170 0.00056 -0.00188
Cl18 0.00095 -0.00158 -0.00199
Cl19 -0.00067 0.00012 0.00136
Cl20 0.00050 -0.00103 0.00053
Cl21 0.00114 -0.00105 0.00025
Cl22 -0.00094 0.00067 0.00046
Cl23 -0.00093 -0.00055 0.00077
Cl24 0.00192 -0.00095 -0.00131
Cl25 0.00011 0.00106 -0.00013
Cl26 0.00516 -0.00562 0.00001
Cl27 0.00332 0.01046 0.00470
Cl28 0.00001 0.00177 0.00117
Cl29 -0.00017 0.00081 0.00007
Cl30 0.00102 -0.00090 -0.00068
Cl31 -0.00038 -0.00009 0.00112
Cl32 0.00067 -0.00101 0.00118
Cl33 0.00122 -0.00097 0.00006
Cl34 -0.00043 0.00012 0.00194
Cl35 -0.00070 0.00047 0.00011
Cl36 0.00335 -0.00004 -0.00101
Cl37 -0.00002 0.00122 -0.00180
Cl38 0.00038 -0.00061 0.00041
Cl39 0.00113 -0.00130 -0.00101
Cl40 0.01110 -0.01899 -0.12635
Cl41 -0.00077 -0.00145 0.00222
Cl42 0.00066 -0.00050 0.00025
Bi1 -0.00090 -0.00132 0.00328
Bi2 -0.00120 0.00129 -0.00762
Bi3 -0.00145 0.00206 -0.00142
Bi4 -0.00152 0.00043 0.00172

Cl40 moved by -0.00012 -0.00059 -0.01499
Al1 -0.00130 0.00034 0.00078
Al2 0.01250 -0.00135 -0.01546
Al3 -0.00218 0.00032 0.00172
Al4 0.00132 -0.00511 0.00354
Al5 0.00481 -0.01004 -0.04965
Al6 -0.00097 -0.00262 0.00120
Al7 0.00018 0.00088 0.00156
Al8 0.00213 0.00211 -0.00095
Al9 0.00013 0.00125 -0.00144
Al10 0.00138 -0.00025 0.00168
Cl1 -0.00054 0.00050 -0.00099
Cl2 0.00096 -0.00170 0.00078
Cl3 0.00031 -0.00090 -0.00048
Cl4 -0.00151 0.00021 0.00036
Cl5 -0.01013 -0.00131 -0.00572
Cl6 0.02254 -0.00552 -0.01194
Cl7 -0.01335 0.00062 -0.01464
Cl8 0.00058 -0.00028 -0.00113
Cl9 0.00161 -0.00633 -0.00178
Cl10 -0.00092 0.00029 0.00013
Cl11 -0.00099 0.00084 -0.00008
Cl12 0.00058 -0.00136 -0.00281
Cl13 -0.00191 0.01337 -0.01881
Cl14 0.00041 -0.00201 -0.00082
Cl15 0.00181 -0.00339 -0.00040
Cl16 -0.00201 0.00075 0.00105
Cl17 -0.00209 -0.00091 0.00180
Cl18 0.00120 -0.00110 -0.00090
Cl19 -0.00062 0.00027 0.00006
Cl20 0.00016 -0.00055 -0.00125
Cl21 0.00116 0.00002 -0.00032
Cl22 -0.00040 0.00100 0.00081
Cl23 -0.00006 0.00084 -0.00001
Cl24 0.00195 -0.00081 -0.00195
Cl25 -0.00039 0.00006 0.00145
Cl26 -0.00438 0.00450 -0.00038
Cl27 -0.00202 -0.01146 -0.00551
Cl28 -0.00006 0.00078 0.00115
Cl29 -0.00001 0.00059 0.00028
Cl30 0.00127 -0.00056 -0.00037
Cl31 -0.00007 0.00082 -0.00075
Cl32 0.00041 -0.00060 -0.00215
Cl33 0.00085 -0.00088 -0.00063
Cl34 -0.00147 0.00079 -0.00093
Cl35 -0.00068 -0.00016 0.00018
Cl36 0.00243 -0.00076 -0.00176
Cl37 -0.00023 0.00052 0.00158
Cl38 0.00087 -0.00099 -0.00160
Cl39 0.00006 -0.00130 0.00097
Cl40 -0.01135 0.01888 0.12179
Cl41 -0.00023 0.00375 -0.00225
Cl42 -0.00100 0.00016 -0.00144
Bi1 0.00015 0.00277 -0.00163
Bi2 0.00145 0.00134 0.00605
Bi3 -0.00081 0.00232 0.00132
Bi4 -0.00149 0.00134 0.00068

Cl41 moved by 0.01500 0.00004 0.00003
Al1 -0.00027 -0.00103 -0.00051
Al2 0.00053 -0.00219 0.00309
Al3 -0.00212 0.00104 0.00158
Al4 0.05282 -0.00447 0.00006
Al5 0.00068 -0.00052 0.00091
Al6 0.01455 -0.01537 0.00364
Al7 -0.00216 0.00204 -0.00006
Al8 -0.00065 0.00064 -0.00021
Al9 -0.00148 0.00047 0.00073
Al10 -0.00532 0.00010 -0.00108
Cl1 0.00074 0.00014 0.00097
Cl2 0.00114 -0.00195 -0.00040
Cl3 -0.00032 -0.00098 -0.00019
Cl4 -0.00060 0.00030 0.00112
Cl5 -0.00171 0.00118 -0.00005
Cl6 0.00066 -0.00015 -0.00099
Cl7 0.00591 0.00992 -0.00364
Cl8 -0.00035 0.00007 -0.00056
Cl9 0.00115 -0.00103 -0.00034
Cl10 -0.00026 0.00029 -0.00011
Cl11 0.00063 0.00108 0.00038
Cl12 0.00127 -0.00133 -0.00130
Cl13 -0.00082 0.00222 0.00016
Cl14 0.00079 -0.00161 -0.00066
Cl15 0.00209 -0.00388 -0.00034
Cl16 -0.00255 0.00098 0.00102
Cl17 -0.00027 0.00037 -0.00058
Cl18 0.00145 -0.00127 -0.00134
Cl19 -0.00046 -0.00011 0.00058
Cl20 0.00081 -0.00125 0.00008
Cl21 0.01589 -0.02300 0.00470
Cl22 0.01508 0.01530 0.00125
Cl23 -0.00044 0.00056 0.00019
Cl24 0.00138 -0.00062 -0.00155
Cl25 -0.00012 0.00065 0.00073
Cl26 0.00818 0.00006 -0.01002
Cl27 0.00030 -0.00081 -0.00032
Cl28 0.00057 0.00129 0.00160
Cl29 0.00110 0.00097 0.00012
Cl30 -0.00004 0.00230 0.00151
Cl31 -0.00148 0.00342 -0.00231
Cl32 0.00039 -0.00057 -0.00063
Cl33 0.00334 -0.00119 -0.00057
Cl34 0.01153 0.00344 0.00879
Cl35 -0.00066 0.00009 0.00015
Cl36 0.00318 -0.00050 -0.00127
Cl37 0.00043 0.00113 0.00152
Cl38 0.00146 -0.00209 -0.00045
Cl39 0.00113 -0.00065 -0.00038
Cl40 -0.00125 0.00080 0.00027
Cl41 -0.12219 0.01319 -0.00077
Cl42 0.00187 0.00002 -0.00025
Bi1 -0.00301 -0.00193 -0.00483
Bi2 0.00048 0.00081 0.00018
Bi3 -0.00185 0.00291 -0.00087
Bi4 -0.00115 0.00076 0.00125

Cl41 moved by -0.01500 -0.00004 -0.00003
Al1 -0.00130 0.00329 -0.00119
Al2 -0.00144 0.00345 -0.00330
Al3 -0.00001 -0.00021 0.00184
Al4 -0.05794 0.00325 0.00052
Al5 -0.00077 -0.00053 0.00061
Al6 -0.01533 0.01370 -0.00299
Al7 0.00020 -0.00039 -0.00040
Al8 -0.00055 -0.00050 0.00246
Al9 -0.00061 0.00191 -0.00010
Al10 0.00617 0.00004 -0.00018
Cl1 -0.00155 0.00078 -0.00107
Cl2 0.00103 -0.00220 -0.00006
Cl3 0.00009 -0.00151 -0.00005
Cl4 -0.00095 0.00051 0.00121
Cl5 -0.00152 0.00152 -0.00027
Cl6 0.00185 -0.00080 0.00028
Cl7 -0.00655 -0.00901 0.00478
Cl8 0.00133 -0.00091 -0.00050
Cl9 0.00008 -0.00234 -0.00019
Cl10 -0.00117 0.00023 0.00003
Cl11 -0.00165 0.00059 0.00037
Cl12 0.00134 0.00018 0.00025
Cl13 -0.00055 0.00197 0.00069
Cl14 0.00104 -0.00103 -0.00356
Cl15 0.00209 -0.00335 -0.00042
Cl16 -0.00190 0.00037 0.00193
Cl17 -0.00027 -0.00082 0.00051
Cl18 0.00069 -0.00141 -0.00155
Cl19 -0.00083 0.00050 0.00083
Cl20 -0.00015 -0.00033 -0.00080
Cl21 -0.01380 0.02243 -0.00487
Cl22 -0.01614 -0.01329 -0.00004
Cl23 -0.00056 -0.00028 0.00058
Cl24 0.00250 -0.00116 -0.00169
Cl25 -0.00018 0.00046 0.00061
Cl26 -0.00759 -0.00110 0.00975
Cl27 0.00099 -0.00034 -0.00053
Cl28 -0.00062 0.00127 0.00071
Cl29 -0.00129 0.00043 0.00023
Cl30 0.00227 -0.00389 -0.00265
Cl31 0.00101 -0.00282 0.00281
Cl32 0.00069 -0.00104 -0.00032
Cl33 -0.00120 -0.00068 -0.00003
Cl34 -0.01363 -0.00260 -0.00800
Cl35 -0.00071 0.00023 0.00014
Cl36 0.00260 -0.00030 -0.00149
Cl37 -0.00064 0.00063 -0.00170
Cl38 -0.00021 0.00047 -0.00072
Cl39 0.00004 -0.00194 0.00033
Cl40 0.00074 0.00030 0.00082
Cl41 0.12727 -0.01105 0.00069
Cl42 -0.00220 -0.00036 -0.00095
Bi1 0.00231 0.00336 0.00648
Bi2 -0.00022 0.00186 -0.00171
Bi3 -0.00041 0.00146 0.00077
Bi4 -0.00187 0.00102 0.00113

Cl41 moved by 0.00367 0.01454 -0.00002
Al1 -0.00115 -0.00271 0.00047
Al2 -0.00149 0.00019 0.00569
Al3 -0.00147 -0.00133 0.00174
Al4 -0.00107 0.01346 -0.00109
Al5 0.00048 0.00030 0.00235
Al6 -0.00008 0.05546 -0.01133
Al7 -0.00058 0.00026 -0.00027
Al8 -0.00050 0.00121 0.00082
Al9 -0.00172 -0.00024 0.00057
Al10 -0.00342 0.00102 -0.00059
Cl1 0.00040 0.00001 0.00106
Cl2 0.00114 -0.00172 -0.00051
Cl3 0.00015 -0.00058 -0.00041
Cl4 -0.00089 0.00054 0.00141
Cl5 -0.00190 0.00103 -0.00020
Cl6 0.00129 -0.00049 -0.00087
Cl7 0.01337 0.01432 -0.00738
Cl8 0.00050 0.00109 -0.00139
Cl9 0.00095 -0.00101 -0.00036
Cl10 -0.00045 0.00060 0.00015
Cl11 0.00022 0.00118 0.00031
Cl12 0.00049 0.00248 0.00221
Cl13 -0.00071 0.00236 0.00029
Cl14 0.00088 -0.00189 -0.00089
Cl15 0.00186 -0.00380 -0.00031
Cl16 -0.00256 0.00125 0.00054
Cl17 0.00015 0.00106 -0.00096
Cl18 0.00120 -0.00105 -0.00134
Cl19 -0.00062 0.00103 0.00052
Cl20 0.00068 -0.00182 -0.00041
Cl21 -0.01684 0.00744 -0.00230
Cl22 0.01357 0.01066 0.00072
Cl23 0.00015 0.00110 0.00004
Cl24 0.00142 -0.00058 -0.00210
Cl25 -0.00011 0.00091 0.00058
Cl26 0.00267 -0.00257 -0.00317
Cl27 0.00033 -0.00111 -0.00045
Cl28 0.00020 0.00108 0.00111
Cl29 0.00090 0.00154 0.00013
Cl30 0.00413 0.01284 0.00901
Cl31 0.00022 0.00768 -0.00932
Cl32 0.00044 -0.00060 -0.00061
Cl33 0.00131 -0.00125 -0.00024
Cl34 0.00853 0.00074 0.00577
Cl35 -0.00076 0.00002 0.00013
Cl36 0.00303 -0.00056 -0.00141
Cl37 0.00012 0.00018 0.00063
Cl38 0.00009 0.00038 -0.00073
Cl39 0.00142 -0.00078 -0.00065
Cl40 -0.00051 0.00082 -0.00204
Cl41 -0.01882 -0.12287 0.01891
Cl42 0.00086 -0.00102 -0.00064
Bi1 -0.00487 -0.00001 -0.00332
Bi2 -0.00042 -0.00005 -0.00168
Bi3 -0.00151 0.00327 -0.00014
Bi4 -0.00071 0.00055 0.00194

Cl41 moved by -0.00367 -0.01454 0.00002
Al1 -0.00043 0.00491 -0.00215
Al2 0.00059 0.00098 -0.00592
Al3 -0.00067 0.00214 0.00169
Al4 0.00152 -0.01444 0.00144
Al5 -0.00057 -0.00135 -0.00083
Al6 -0.00066 -0.05162 0.01050
Al7 -0.00139 0.00137 -0.00020
Al8 -0.00071 -0.00105 0.00145
Al9 -0.00036 0.00260 0.00006
Al10 0.00425 -0.00087 -0.00067
Cl1 -0.00120 0.00090 -0.00115
Cl2 0.00102 -0.00243 0.00004
Cl3 -0.00037 -0.00191 0.00016
Cl4 -0.00066 0.00028 0.00092
Cl5 -0.00132 0.00167 -0.00012
Cl6 0.00122 -0.00045 0.00015
Cl7 -0.01434 -0.01362 0.00866
Cl8 0.00048 -0.00193 0.00032
Cl9 0.00029 -0.00236 -0.00017
Cl10 -0.00099 -0.00008 -0.00023
Cl11 -0.00124 0.00050 0.00044
Cl12 0.00215 -0.00374 -0.00335
Cl13 -0.00066 0.00183 0.00055
Cl14 0.00095 -0.00077 -0.00333
Cl15 0.00232 -0.00344 -0.00045
Cl16 -0.00190 0.00011 0.00239
Cl17 -0.00069 -0.00150 0.00089
Cl18 0.00093 -0.00162 -0.00155
Cl19 -0.00067 -0.00064 0.00089
Cl20 -0.00002 0.00024 -0.00031
Cl21 0.01897 -0.00854 0.00221
Cl22 -0.01457 -0.00878 0.00050
Cl23 -0.00114 -0.00081 0.00073
Cl24 0.00245 -0.00119 -0.00114
Cl25 -0.00019 0.00020 0.00076
Cl26 -0.00186 0.00154 0.00261
Cl27 0.00097 -0.00005 -0.00039
Cl28 -0.00026 0.00147 0.00120
Cl29 -0.00108 -0.00013 0.00022
Cl30 -0.00182 -0.01397 -0.00980
Cl31 -0.00068 -0.00693 0.00957
Cl32 0.00065 -0.00102 -0.00034
Cl33 0.00075 -0.00060 -0.00032
Cl34 -0.01042 0.00021 -0.00478
Cl35 -0.00062 0.00029 0.00016
Cl36 0.00274 -0.00024 -0.00135
Cl37 -0.00035 0.00157 -0.00085
Cl38 0.00115 -0.00196 -0.00044
Cl39 -0.00025 -0.00180 0.00060
Cl40 -0.00001 0.00028 0.00317
Cl41 0.01816 0.11957 -0.01746
Cl42 -0.00119 0.00068 -0.00055
Bi1 0.00408 0.00147 0.00497
Bi2 0.00069 0.00271 0.00016
Bi3 -0.00075 0.00111 0.00003
Bi4 -0.00230 0.00123 0.00044

Cl41 moved by 0.00012 0.00059 0.01499
Al1 -0.00073 0.00507 -0.00081
Al2 -0.00065 0.00302 -0.00153
Al3 -0.00107 0.00039 0.00216
Al4 0.00300 -0.00149 0.00970
Al5 -0.00048 -0.00053 -0.00038
Al6 0.00038 -0.01018 0.01134
Al7 -0.00147 0.00102 0.00020
Al8 -0.00075 0.00000 0.00047
Al9 -0.00069 0.00162 -0.00014
Al10 -0.00227 0.00039 0.00042
Cl1 0.00016 0.00033 0.00082
Cl2 0.00105 -0.00227 0.00021
Cl3 -0.00024 -0.00140 -0.00012
Cl4 -0.00073 0.00035 0.00106
Cl5 -0.00155 0.00136 -0.00003
Cl6 0.00153 -0.00056 0.00019
Cl7 -0.00322 -0.00308 0.00047
Cl8 0.00046 -0.00104 -0.00131
Cl9 0.00076 -0.00165 -0.00034
Cl10 -0.00088 0.00014 -0.00018
Cl11 -0.00005 0.00115 0.00024
Cl12 0.00098 0.00131 0.00037
Cl13 -0.00060 0.00192 0.00085
Cl14 0.00096 -0.00134 -0.00208
Cl15 0.00219 -0.00372 -0.00030
Cl16 -0.00184 0.00014 0.00268
Cl17 -0.00040 -0.00026 0.00012
Cl18 0.00101 -0.00137 -0.00139
Cl19 -0.00059 0.00016 0.00041
Cl20 0.00054 -0.00098 -0.00015
Cl21 0.00521 -0.00377 -0.00351
Cl22 -0.00248 -0.00069 -0.00112
Cl23 -0.00111 -0.00049 0.00058
Cl24 0.00255 -0.00118 -0.00121
Cl25 -0.00020 0.00052 0.00119
Cl26 -0.00908 -0.00063 0.00792
Cl27 0.00081 -0.00059 -0.00038
Cl28 -0.00002 0.00141 0.00162
Cl29 0.00038 0.00081 -0.00003
Cl30 0.00287 0.00826 0.00320
Cl31 -0.00093 -0.01136 0.01053
Cl32 0.00061 -0.00097 -0.00010
Cl33 0.00069 -0.00085 -0.00005
Cl34 0.00982 0.00238 0.00507
Cl35 -0.00066 0.00006 0.00025
Cl36 0.00293 -0.00035 -0.00102
Cl37 0.00042 0.00087 0.00060
Cl38 0.00083 -0.00103 -0.00080
Cl39 0.00020 -0.00181 0.00022
Cl40 -0.00004 -0.00054 0.00276
Cl41 -0.00181 0.01504 -0.04618
Cl42 -0.00018 -0.00027 -0.00157
Bi1 -0.00251 0.00103 0.00159
Bi2 0.00035 0.00197 -0.00116
Bi3 -0.00130 0.00240 -0.00106
Bi4 -0.00219 0.00129 -0.00023

Cl41 moved by -0.00012 -0.00059 -0.01499
Al1 -0.00084 -0.00289 -0.00089
Al2 -0.00026 -0.00178 0.00133
Al3 -0.00107 0.00044 0.00126
Al4 -0.00188 0.00039 -0.00932
Al5 0.00039 -0.00053 0.00190
Al6 -0.00114 0.00844 -0.01052
Al7 -0.00050 0.00062 -0.00065
Al8 -0.00046 0.00015 0.00180
Al9 -0.00139 0.00075 0.00077
Al10 0.00310 -0.00025 -0.00168
Cl1 -0.00097 0.00059 -0.00091
Cl2 0.00111 -0.00188 -0.00067
Cl3 0.00002 -0.00109 -0.00013
Cl4 -0.00082 0.00046 0.00128
Cl5 -0.00167 0.00134 -0.00029
Cl6 0.00098 -0.00039 -0.00091
Cl7 0.00266 0.00415 0.00060
Cl8 0.00051 0.00021 0.00026
Cl9 0.00047 -0.00172 -0.00019
Cl10 -0.00055 0.00038 0.00010
Cl11 -0.00098 0.00053 0.00051
Cl12 0.00164 -0.00252 -0.00143
Cl13 -0.00077 0.00227 0.00000
Cl14 0.00087 -0.00131 -0.00215
Cl15 0.00199 -0.00352 -0.00046
Cl16 -0.00262 0.00122 0.00024
Cl17 -0.00014 -0.00018 -0.00019
Cl18 0.00113 -0.00130 -0.00150
Cl19 -0.00069 0.00022 0.00101
Cl20 0.00013 -0.00060 -0.00057
Cl21 -0.00276 0.00259 0.00350
Cl22 0.00110 0.00235 0.00240
Cl23 0.00013 0.00078 0.00019
Cl24 0.00131 -0.00059 -0.00204
Cl25 -0.00010 0.00059 0.00015
Cl26 0.00958 -0.00041 -0.00824
Cl27 0.00048 -0.00057 -0.00046
Cl28 -0.00004 0.00115 0.00070
Cl29 -0.00057 0.00059 0.00038
Cl30 -0.00058 -0.00959 -0.00424
Cl31 0.00050 0.01238 -0.01042
Cl32 0.00047 -0.00064 -0.00085
Cl33 0.00141 -0.00101 -0.00053
Cl34 -0.01191 -0.00151 -0.00413
Cl35 -0.00073 0.00025 0.00005
Cl36 0.00285 -0.00045 -0.00174
Cl37 -0.00063 0.00089 -0.00080
Cl38 0.00039 -0.00057 -0.00038
Cl39 0.00097 -0.00078 -0.00026
Cl40 -0.00048 0.00158 -0.00158
Cl41 0.00061 -0.01273 0.04609
Cl42 -0.00016 -0.00008 0.00037
Bi1 0.00175 0.00042 0.00008
Bi2 -0.00009 0.00069 -0.00037
Bi3 -0.00096 0.00198 0.00095
Bi4 -0.00081 0.00049 0.00261

Cl42 moved by 0.01500 0.00004 0.00003
Al1 -0.00092 0.00081 -0.00013
Al2 0.00099 0.00242 -0.00409
Al3 -0.00085 -0.00090 0.00252
Al4 0.05538 -0.00173 -0.00373
Al5 -0.00067 -0.00047 0.00006
Al6 -0.00644 -0.00124 0.00041
Al7 -0.00290 -0.00395 -0.00017
Al8 -0.00130 -0.00010 0.00131
Al9 -0.00023 0.00097 0.00032
Al10 0.01644 -0.00352 -0.01432
Cl1 -0.00137 0.00070 0.00016
Cl2 0.00097 -0.00202 -0.00015
Cl3 0.00022 -0.00140 -0.00021
Cl4 -0.00020 0.00108 0.00178
Cl5 -0.00121 0.00149 -0.00014
Cl6 0.00133 -0.00075 0.00031
Cl7 0.00820 -0.00872 0.00571
Cl8 0.00150 0.00012 -0.00099
Cl9 0.00118 -0.00166 -0.00035
Cl10 -0.00119 0.00029 -0.00020
Cl11 -0.00216 0.00475 0.00233
Cl12 0.00257 0.00003 -0.00028
Cl13 -0.00055 0.00185 0.00078
Cl14 0.00103 -0.00142 -0.00231
Cl15 0.00185 -0.00381 -0.00024
Cl16 -0.00233 0.00067 0.00135
Cl17 -0.00089 -0.00057 0.00048
Cl18 0.00086 -0.00134 -0.00170
Cl19 -0.00053 0.00063 0.00067
Cl20 -0.00163 -0.00314 0.00534
Cl21 0.01332 0.00822 -0.00180
Cl22 0.00232 0.00008 0.00048
Cl23 -0.00015 0.00009 0.00031
Cl24 0.00165 -0.00079 -0.00168
Cl25 -0.00027 0.00057 0.00075
Cl26 0.00745 0.00027 0.01127
Cl27 0.00121 -0.00043 -0.00040
Cl28 0.00013 0.00167 0.00206
Cl29 0.00012 0.00027 0.00005
Cl30 0.00236 -0.00054 -0.00012
Cl31 0.00015 0.00058 -0.00034
Cl32 0.00072 -0.00111 -0.00050
Cl33 0.01132 0.00447 0.00907
Cl34 0.01269 -0.00601 -0.02057
Cl35 -0.00116 0.00014 0.00026
Cl36 0.00309 -0.00031 -0.00107
Cl37 0.00029 0.00062 -0.00082
Cl38 0.00170 0.00168 -0.00131
Cl39 -0.00072 -0.00118 0.00006
Cl40 0.00037 0.00050 0.00138
Cl41 0.00154 0.00165 -0.00002
Cl42 -0.12001 0.00426 0.00976
Bi1 -0.00201 0.00208 0.00211
Bi2 -0.00133 0.00168 -0.00144
Bi3 -0.00098 0.00155 -0.00289
Bi4 -0.00095 0.00090 0.00086

Cl42 moved by -0.01500 -0.00004 -0.00003
Al1 -0.00065 0.00139 -0.00154
Al2 -0.00189 -0.00119 0.00388
Al3 -0.00129 0.00172 0.00090
Al4 -0.04886 0.00072 0.00423
Al5 0.00057 -0.00057 0.00146
Al6 0.00558 -0.00034 0.00021
Al7 0.00087 0.00560 -0.00028
Al8 0.00008 0.00025 0.00094
Al9 -0.00186 0.00140 0.00030
Al10 -0.01567 0.00370 0.01314
Cl1 0.00057 0.00021 -0.00024
Cl2 0.00119 -0.00214 -0.00031
Cl3 -0.00045 -0.00108 -0.00004
Cl4 -0.00134 -0.00027 0.00056
Cl5 -0.00201 0.00121 -0.00018
Cl6 0.00118 -0.00020 -0.00102
Cl7 -0.00860 0.00956 -0.00453
Cl8 -0.00052 -0.00093 -0.00009
Cl9 0.00004 -0.00171 -0.00018
Cl10 -0.00025 0.00023 0.00012
Cl11 0.00120 -0.00294 -0.00151
Cl12 0.00005 -0.00119 -0.00077
Cl13 -0.00081 0.00234 0.00007
Cl14 0.00080 -0.00124 -0.00191
Cl15 0.00232 -0.00344 -0.00051
Cl16 -0.00213 0.00069 0.00158
Cl17 0.00036 0.00012 -0.00055
Cl18 0.00128 -0.00133 -0.00118
Cl19 -0.00075 -0.00023 0.00074
Cl20 0.00233 0.00145 -0.00585
Cl21 -0.01082 -0.00904 0.00168
Cl22 -0.00374 0.00164 0.00077
Cl23 -0.00084 0.00019 0.00045
Cl24 0.00221 -0.00098 -0.00157
Cl25 -0.00003 0.00054 0.00059
Cl26 -0.00663 -0.00131 -0.01156
Cl27 0.00008 -0.00073 -0.00044
Cl28 -0.00018 0.00090 0.00027
Cl29 -0.00031 0.00114 0.00029
Cl30 -0.00007 -0.00093 -0.00093
Cl31 -0.00060 0.00014 0.00071
Cl32 0.00036 -0.00051 -0.00045
Cl33 -0.00944 -0.00642 -0.00987
Cl34 -0.01441 0.00679 0.02116
Cl35 -0.00023 0.00017 0.00003
Cl36 0.00270 -0.00050 -0.00169
Cl37 -0.00053 0.00113 0.00062
Cl38 -0.00051 -0.00334 0.00014
Cl39 0.00189 -0.00140 -0.00013
Cl40 -0.00088 0.00060 -0.00028
Cl41 -0.00253 0.00057 0.00008
Cl42 0.11366 -0.00450 -0.01095
Bi1 0.00125 -0.00064 -0.00047
Bi2 0.00159 0.00099 -0.00010
Bi3 -0.00129 0.00281 0.00271
Bi4 -0.00206 0.00089 0.00151

Cl42 moved by 0.00367 0.01454 -0.00002
Al1 -0.00076 0.00049 -0.00031
Al2 -0.00092 0.00319 0.00074
Al3 -0.00098 -0.00069 0.00272
Al4 0.00950 0.00821 0.00164
Al5 -0.00031 -0.00020 0.00037
Al6 -0.00498 -0.00011 0.00059
Al7 -0.00481 -0.00082 0.00047
Al8 -0.00034 0.00015 0.00094
Al9 -0.00110 0.00135 0.00028
Al10 0.00323 0.00954 0.00668
Cl1 -0.00044 -0.00021 0.00091
Cl2 0.00108 -0.00200 -0.00017
Cl3 0.00004 -0.00104 -0.00028
Cl4 -0.00005 0.00077 0.00185
Cl5 -0.00168 0.00120 -0.00011
Cl6 0.00146 -0.00069 0.00007
Cl7 -0.00630 0.00399 -0.00235
Cl8 0.00131 0.00057 -0.00118
Cl9 0.00071 -0.00133 -0.00047
Cl10 -0.00077 0.00013 -0.00020
Cl11 0.00249 0.01520 0.00944
Cl12 0.00170 -0.00028 -0.00039
Cl13 -0.00064 0.00199 0.00074
Cl14 0.00092 -0.00127 -0.00214
Cl15 0.00207 -0.00353 -0.00030
Cl16 -0.00221 0.00077 0.00154
Cl17 -0.00013 -0.00026 -0.00011
Cl18 0.00101 -0.00123 -0.00150
Cl19 -0.00029 0.00074 0.00018
Cl20 -0.00121 0.00214 -0.01162
Cl21 0.01541 0.00693 -0.00212
Cl22 -0.00073 0.00098 0.00028
Cl23 -0.00040 0.00037 0.00029
Cl24 0.00184 -0.00068 -0.00143
Cl25 -0.00016 0.00067 0.00073
Cl26 0.00521 -0.00221 0.00579
Cl27 0.00077 -0.00071 -0.00034
Cl28 -0.00034 0.00090 0.00036
Cl29 -0.00004 0.00272 0.00068
Cl30 0.00188 -0.00059 -0.00012
Cl31 0.00010 0.00034 -0.00045
Cl32 0.00058 -0.00090 -0.00019
Cl33 0.00612 0.00012 0.00373
Cl34 -0.00407 -0.00308 0.00053
Cl35 -0.00053 0.00025 0.00020
Cl36 0.00271 -0.00039 -0.00116
Cl37 -0.00018 0.00100 -0.00018
Cl38 0.00195 0.00064 -0.00152
Cl39 0.00045 -0.00030 -0.00258
Cl40 -0.00008 0.00026 0.00044
Cl41 0.00019 0.00034 -0.00004
Cl42 -0.02443 -0.04916 -0.01270
Bi1 -0.00075 0.00044 0.00140
Bi2 -0.00060 0.00099 -0.00142
Bi3 -0.00098 0.00373 0.00103
Bi4 -0.00156 0.00059 0.00078

Cl42 moved by -0.00367 -0.01454 0.00002
Al1 -0.00083 0.00171 -0.00137
Al2 0.00002 -0.00193 -0.00092
Al3 -0.00116 0.00150 0.00071
Al4 -0.00873 -0.00931 -0.00118
Al5 0.00022 -0.00085 0.00115
Al6 0.00409 -0.00145 0.00003
Al7 0.00286 0.00245 -0.00094
Al8 -0.00087 0.00001 0.00131
Al9 -0.00100 0.00100 0.00036
Al10 -0.00245 -0.00925 -0.00804
Cl1 -0.00035 0.00113 -0.00099
Cl2 0.00108 -0.00214 -0.00030
Cl3 -0.00026 -0.00145 0.00004
Cl4 -0.00151 0.00004 0.00048
Cl5 -0.00155 0.00150 -0.00022
Cl6 0.00105 -0.00026 -0.00078
Cl7 0.00580 -0.00294 0.00345
Cl8 -0.00032 -0.00138 0.00011
Cl9 0.00052 -0.00204 -0.00006
Cl10 -0.00067 0.00040 0.00012
Cl11 -0.00355 -0.01393 -0.00899
Cl12 0.00091 -0.00088 -0.00066
Cl13 -0.00073 0.00220 0.00011
Cl14 0.00091 -0.00138 -0.00208
Cl15 0.00211 -0.00371 -0.00045
Cl16 -0.00224 0.00060 0.00140
Cl17 -0.00041 -0.00018 0.00003
Cl18 0.00113 -0.00144 -0.00139
Cl19 -0.00100 -0.00035 0.00123
Cl20 0.00185 -0.00375 0.01082
Cl21 -0.01276 -0.00777 0.00199
Cl22 -0.00061 0.00069 0.00098
Cl23 -0.00059 -0.00008 0.00048
Cl24 0.00203 -0.00109 -0.00183
Cl25 -0.00014 0.00044 0.00060
Cl26 -0.00445 0.00110 -0.00623
Cl27 0.00052 -0.00045 -0.00050
Cl28 0.00028 0.00165 0.00196
Cl29 -0.00015 -0.00123 -0.00030
Cl30 0.00042 -0.00087 -0.00093
Cl31 -0.00055 0.00038 0.00083
Cl32 0.00050 -0.00072 -0.00076
Cl33 -0.00408 -0.00196 -0.00434
Cl34 0.00201 0.00405 0.00064
Cl35 -0.00085 0.00006 0.00009
Cl36 0.00307 -0.00041 -0.00160
Cl37 -0.00006 0.00075 -0.00004
Cl38 -0.00078 -0.00228 0.00036
Cl39 0.00073 -0.00229 0.00259
Cl40 -0.00043 0.00083 0.00065
Cl41 -0.00118 0.00187 0.00010
Cl42 0.02400 0.04894 0.01171
Bi1 -0.00001 0.00099 0.00027
Bi2 0.00086 0.00167 -0.00012
Bi3 -0.00129 0.00066 -0.00116
Bi4 -0.00145 0.00119 0.00161

Cl42 moved by 0.00012 0.00059 0.01499
Al1 -0.00094 0.00066 -0.00029
Al2 -0.00142 0.00516 -0.00297
Al3 -0.00125 -0.00111 0.00346
Al4 -0.01424 0.00212 0.01612
Al5 -0.00087 -0.00014 -0.00154
Al6 -0.00125 -0.00089 0.00183
Al7 -0.00358 -0.00120 0.00172
Al8 -0.00179 -0.00001 -0.00077
Al9 -0.00060 0.00333 -0.00054
Al10 -0.00287 0.01341 0.05117
Cl1 -0.00025 0.00035 0.00153
Cl2 0.00099 -0.00277 0.00117
Cl3 -0.00008 -0.00098 -0.00023
Cl4 -0.00032 0.00072 0.00152
Cl5 -0.00144 0.00130 0.00022
Cl6 0.00172 -0.00077 0.00098
Cl7 0.00368 -0.00373 0.00011
Cl8 0.00067 -0.00002 -0.00130
Cl9 0.00065 -0.00147 -0.00048
Cl10 -0.00081 0.00017 -0.00038
Cl11 0.00214 0.01100 0.00433
Cl12 0.00146 -0.00012 -0.00050
Cl13 -0.00051 0.00186 0.00127
Cl14 0.00101 -0.00144 -0.00153
Cl15 0.00169 -0.00431 -0.00001
Cl16 -0.00225 0.00079 0.00174
Cl17 -0.00016 -0.00074 0.00017
Cl18 0.00100 -0.00117 -0.00128
Cl19 -0.00028 0.00082 -0.00042
Cl20 0.00273 -0.01289 0.02184
Cl21 0.00207 -0.00037 -0.00158
Cl22 -0.00094 0.00071 0.00038
Cl23 -0.00024 0.00012 0.00034
Cl24 0.00180 -0.00070 -0.00120
Cl25 -0.00023 0.00041 0.00141
Cl26 0.01414 -0.00052 0.01446
Cl27 0.00103 -0.00063 0.00005
Cl28 0.00069 0.00215 0.00362
Cl29 -0.00045 0.00287 0.00018
Cl30 0.00105 -0.00079 -0.00085
Cl31 -0.00009 0.00017 -0.00060
Cl32 0.00063 -0.00080 0.00048
Cl33 0.00814 0.00174 0.00394
Cl34 -0.02144 0.00530 0.01308
Cl35 -0.00133 -0.00054 0.00046
Cl36 0.00352 -0.00025 -0.00063
Cl37 -0.00037 0.00104 0.00116
Cl38 0.00078 -0.00085 -0.00179
Cl39 0.00040 -0.00607 0.00462
Cl40 0.00049 0.00012 0.00139
Cl41 -0.00012 0.00094 -0.00094
Cl42 0.00964 -0.01683 -0.12519
Bi1 0.00118 0.00008 0.00022
Bi2 -0.00019 0.00116 -0.00200
Bi3 -0.00207 0.00148 -0.00700
Bi4 -0.00091 0.00215 -0.00091

Cl42 moved by -0.00012 -0.00059 -0.01499
Al1 -0.00063 0.00155 -0.00141
Al2 0.00050 -0.00390 0.00282
Al3 -0.00088 0.00193 -0.00003
Al4 0.01495 -0.00316 -0.01567
Al5 0.00078 -0.00090 0.00306
Al6 0.00045 -0.00071 -0.00120
Al7 0.00161 0.00283 -0.00217
Al8 0.00059 0.00016 0.00303
Al9 -0.00149 -0.00094 0.00118
Al10 0.00345 -0.01496 -0.05776
Cl1 -0.00054 0.00056 -0.00160
Cl2 0.00118 -0.00139 -0.00162
Cl3 -0.00014 -0.00150 -0.00001
Cl4 -0.00123 0.00010 0.00082
Cl5 -0.00179 0.00140 -0.00055
Cl6 0.00079 -0.00017 -0.00169
Cl7 -0.00430 0.00485 0.00091
Cl8 0.00030 -0.00082 0.00024
Cl9 0.00057 -0.00190 -0.00005
Cl10 -0.00063 0.00035 0.00029
Cl11 -0.00317 -0.00944 -0.00359
Cl12 0.00116 -0.00105 -0.00054
Cl13 -0.00086 0.00233 -0.00042
Cl14 0.00082 -0.00121 -0.00269
Cl15 0.00249 -0.00293 -0.00075
Cl16 -0.00220 0.00058 0.00120
Cl17 -0.00037 0.00030 -0.00025
Cl18 0.00114 -0.00151 -0.00161
Cl19 -0.00101 -0.00043 0.00183
Cl20 -0.00213 0.01167 -0.02306
Cl21 0.00008 -0.00075 0.00153
Cl22 -0.00040 0.00096 0.00089
Cl23 -0.00075 0.00017 0.00043
Cl24 0.00207 -0.00107 -0.00204
Cl25 -0.00007 0.00070 -0.00007
Cl26 -0.01306 -0.00050 -0.01467
Cl27 0.00027 -0.00053 -0.00089
Cl28 -0.00076 0.00040 -0.00133
Cl29 0.00026 -0.00143 0.00017
Cl30 0.00123 -0.00068 -0.00021
Cl31 -0.00037 0.00055 0.00099
Cl32 0.00045 -0.00081 -0.00143
Cl33 -0.00618 -0.00362 -0.00457
Cl34 0.01996 -0.00449 -0.01223
Cl35 -0.00005 0.00085 -0.00017
Cl36 0.00225 -0.00055 -0.00213
Cl37 0.00012 0.00072 -0.00137
Cl38 0.00045 -0.00074 0.00061
Cl39 0.00078 0.00332 -0.00450
Cl40 -0.00100 0.00097 -0.00031
Cl41 -0.00088 0.00128 0.00100
Cl42 -0.01007 0.01814 0.12950
Bi1 -0.00191 0.00135 0.00145
Bi2 0.00045 0.00151 0.00045
Bi3 -0.00018 0.00293 0.00692
Bi4 -0.00211 -0.00037 0.00328

Bi1 moved by 0.01500 0.00004 0.00003
Al1 -0.00061 0.00145 0.00407
Al2 -0.00044 -0.00089 0.00073
Al3 0.00571 0.03588 -0.00713
Al4 0.00730 0.00197 -0.00046
Al5 -0.00016 0.00194 0.00107
Al6 0.00425 0.01023 0.03547
Al7 -0.00122 0.00595 -0.00285
Al8 -0.00463 0.00217 -0.00216
Al9 0.00676 0.00164 0.00317
Al10 0.00060 0.00048 -0.00274
Cl1 -0.00048 0.00044 -0.00017
Cl2 0.00032 -0.00179 -0.00099
Cl3 0.00055 -0.00035 -0.00110
Cl4 -0.00015 0.00000 0.00257
Cl5 -0.00109 0.00043 0.00013
Cl6 0.00110 -0.00041 -0.00033
Cl7 -0.00085 -0.00007 0.00067
Cl8 0.00064 0.00085 -0.00701
Cl9 0.00927 -0.00467 0.00068
Cl10 -0.00821 -0.00360 -0.00102
Cl11 -0.00099 0.00020 0.00093
Cl12 0.00235 -0.00092 0.00039
Cl13 -0.00060 0.00191 0.00045
Cl14 0.00646 -0.00138 -0.00779
Cl15 0.00216 -0.00348 -0.00053
Cl16 -0.00250 0.00073 0.00097
Cl17 -0.00199 0.00132 -0.00066
Cl18 -0.00255 -0.00501 -0.00412
Cl19 -0.00096 -0.00484 0.00510
Cl20 0.00039 -0.00099 -0.00074
Cl21 -0.00639 -0.00316 -0.00300
Cl22 0.01097 0.00232 0.00313
Cl23 0.00056 0.00067 -0.00037
Cl24 0.00076 -0.00086 -0.00267
Cl25 -0.00113 0.00109 -0.00036
Cl26 -0.00006 -0.00117 0.00033
Cl27 0.00137 -0.00230 -0.00029
Cl28 0.00170 0.00088 0.00039
Cl29 0.05298 -0.01070 -0.00103
Cl30 0.05635 -0.00298 -0.01089
Cl31 0.00010 0.00005 -0.00048
Cl32 0.00060 -0.00112 -0.00013
Cl33 0.00138 -0.00166 0.00016
Cl34 -0.00256 0.00008 0.00046
Cl35 -0.00081 0.00034 0.00002
Cl36 0.00346 -0.00067 -0.00111
Cl37 0.00472 -0.00041 0.00124
Cl38 0.00052 -0.00230 0.00009
Cl39 -0.00118 -0.00181 -0.00026
Cl40 0.00014 0.00056 0.00002
Cl41 -0.00316 -0.00283 -0.00190
Cl42 -0.00180 -0.00013 0.00097
Bi1 -0.13488 -0.01659 -0.00338
Bi2 -0.00191 0.00063 -0.00147
Bi3 -0.00160 0.00264 0.00123
Bi4 -0.00055 0.00027 0.00269

Bi1 moved by -0.01500 -0.00004 -0.00003
Al1 -0.00095 0.00074 -0.00580
Al2 -0.00044 0.00213 -0.00092
Al3 -0.00789 -0.03469 0.01045
Al4 -0.00654 -0.00301 0.00078
Al5 0.00009 -0.00298 0.00045
Al6 -0.00507 -0.01194 -0.03521
Al7 -0.00075 -0.00428 0.00238
Al8 0.00345 -0.00188 0.00425
Al9 -0.00883 0.00076 -0.00251
Al10 0.00024 -0.00032 0.00146
Cl1 -0.00032 0.00047 0.00009
Cl2 0.00184 -0.00236 0.00051
Cl3 -0.00079 -0.00214 0.00086
Cl4 -0.00140 0.00080 -0.00023
Cl5 -0.00215 0.00225 -0.00043
Cl6 0.00139 -0.00054 -0.00040
Cl7 0.00030 0.00114 0.00043
Cl8 0.00033 -0.00167 0.00602
Cl9 -0.00796 0.00102 -0.00115
Cl10 0.00678 0.00411 0.00093
Cl11 -0.00003 0.00147 -0.00018
Cl12 0.00027 -0.00024 -0.00143
Cl13 -0.00077 0.00228 0.00040
Cl14 -0.00456 -0.00134 0.00347
Cl15 0.00203 -0.00376 -0.00024
Cl16 -0.00196 0.00063 0.00197
Cl17 0.00145 -0.00180 0.00059
Cl18 0.00469 0.00228 0.00122
Cl19 -0.00031 0.00517 -0.00366
Cl20 0.00027 -0.00059 0.00004
Cl21 0.00868 0.00214 0.00293
Cl22 -0.01231 -0.00053 -0.00157
Cl23 -0.00155 -0.00038 0.00114
Cl24 0.00311 -0.00091 -0.00057
Cl25 0.00083 0.00000 0.00165
Cl26 0.00078 0.00014 -0.00079
Cl27 -0.00012 0.00114 -0.00055
Cl28 -0.00171 0.00167 0.00193
Cl29 -0.04933 0.01244 0.00096
Cl30 -0.05842 0.00136 0.00941
Cl31 -0.00056 0.00067 0.00087
Cl32 0.00048 -0.00049 -0.00082
Cl33 0.00070 -0.00020 -0.00073
Cl34 0.00067 0.00083 0.00056
Cl35 -0.00056 -0.00002 0.00026
Cl36 0.00233 -0.00015 -0.00161
Cl37 -0.00498 0.00239 -0.00148
Cl38 0.00073 0.00072 -0.00127
Cl39 0.00236 -0.00079 0.00021
Cl40 -0.00068 0.00054 0.00107
Cl41 0.00217 0.00508 0.00200
Cl42 0.00145 -0.00020 -0.00214
Bi1 0.13451 0.01759 0.00612
Bi2 0.00216 0.00203 -0.00009
Bi3 -0.00070 0.00174 -0.00137
Bi4 -0.00245 0.00149 -0.00026

Bi1 moved by 0.00367 0.01454 -0.00002
Al1 0.00001 -0.00054 -0.00037
Al2 -0.00131 0.00429 0.00146
Al3 0.03460 0.01409 -0.00315
Al4 0.00237 0.00154 -0.00102
Al5 0.00438 0.00477 0.00118
Al6 0.01090 -0.00168 0.01177
Al7 0.00080 0.00651 -0.00530
Al8 0.00089 -0.00945 -0.03213
Al9 0.00310 0.00304 0.00227
Al10 0.00096 0.00270 -0.00036
Cl1 -0.00042 0.00023 0.00042
Cl2 0.00063 -0.00213 -0.00221
Cl3 0.00014 -0.00091 -0.00026
Cl4 -0.00064 0.00004 0.00285
Cl5 -0.00430 -0.00330 0.00429
Cl6 0.00111 -0.00128 -0.00102
Cl7 -0.00037 -0.00217 0.00072
Cl8 -0.00051 0.00268 -0.00210
Cl9 -0.00752 0.04457 -0.01310
Cl10 -0.00396 -0.00064 -0.00052
Cl11 -0.00147 -0.00085 0.00110
Cl12 0.00175 -0.00067 0.00184
Cl13 -0.00118 0.00072 0.00078
Cl14 0.00244 0.01189 0.00232
Cl15 0.00244 -0.00245 -0.00075
Cl16 -0.00250 0.00095 0.00133
Cl17 0.00140 -0.00217 -0.00004
Cl18 -0.00578 -0.00328 -0.00493
Cl19 -0.00360 -0.00279 0.00598
Cl20 0.00057 -0.00113 0.00071
Cl21 -0.00149 -0.00029 -0.00076
Cl22 0.00104 0.01367 0.02194
Cl23 -0.00013 0.00115 -0.00008
Cl24 0.00144 -0.00064 -0.00168
Cl25 -0.00067 0.00173 -0.00083
Cl26 0.00042 -0.00131 -0.00031
Cl27 -0.00275 -0.00186 0.00223
Cl28 0.00311 0.00335 0.00644
Cl29 0.00839 0.00616 -0.00124
Cl30 0.01279 0.00355 -0.00304
Cl31 -0.00123 0.00133 -0.00113
Cl32 0.00021 -0.00173 0.00077
Cl33 0.00059 -0.00246 0.00059
Cl34 -0.00106 -0.00011 0.00013
Cl35 -0.00021 0.00128 0.00009
Cl36 0.00290 0.00081 -0.00146
Cl37 0.00259 0.05492 0.00329
Cl38 -0.00292 -0.00648 0.00283
Cl39 0.00086 -0.00377 0.00029
Cl40 -0.00145 -0.00040 -0.00153
Cl41 -0.00369 0.00004 -0.00013
Cl42 0.00074 -0.00077 -0.00082
Bi1 -0.04987 -0.13039 0.00754
Bi2 -0.00114 0.00097 -0.00397
Bi3 -0.00201 -0.00004 -0.00401
Bi4 -0.00142 -0.00128 0.00309

Bi1 moved by -0.00367 -0.01454 0.00002
Al1 -0.00158 0.00272 -0.00131
Al2 0.00039 -0.00303 -0.00166
Al3 -0.03633 -0.01326 0.00651
Al4 -0.00161 -0.00250 0.00136
Al5 -0.00448 -0.00581 0.00038
Al6 -0.01172 0.00017 -0.01107
Al7 -0.00275 -0.00486 0.00480
Al8 -0.00209 0.00980 0.03466
Al9 -0.00516 -0.00071 -0.00164
Al10 -0.00011 -0.00254 -0.00091
Cl1 -0.00039 0.00068 -0.00051
Cl2 0.00153 -0.00201 0.00172
Cl3 -0.00035 -0.00157 0.00001
Cl4 -0.00091 0.00077 -0.00051
Cl5 0.00107 0.00600 -0.00462
Cl6 0.00140 0.00033 0.00029
Cl7 -0.00019 0.00320 0.00038
Cl8 0.00150 -0.00349 0.00102
Cl9 0.00908 -0.04466 0.01152
Cl10 0.00252 0.00118 0.00045
Cl11 0.00044 0.00252 -0.00035
Cl12 0.00087 -0.00050 -0.00286
Cl13 -0.00019 0.00347 0.00006
Cl14 -0.00059 -0.01466 -0.00665
Cl15 0.00175 -0.00479 -0.00001
Cl16 -0.00197 0.00042 0.00161
Cl17 -0.00191 0.00174 -0.00004
Cl18 0.00783 0.00061 0.00203
Cl19 0.00228 0.00319 -0.00454
Cl20 0.00009 -0.00045 -0.00143
Cl21 0.00377 -0.00077 0.00068
Cl22 -0.00241 -0.01193 -0.02103
Cl23 -0.00085 -0.00085 0.00085
Cl24 0.00243 -0.00112 -0.00156
Cl25 0.00036 -0.00060 0.00217
Cl26 0.00030 0.00023 -0.00015
Cl27 0.00405 0.00069 -0.00311
Cl28 -0.00319 -0.00083 -0.00418
Cl29 -0.00848 -0.00469 0.00154
Cl30 -0.01056 -0.00499 0.00192
Cl31 0.00077 -0.00061 0.00149
Cl32 0.00087 0.00012 -0.00173
Cl33 0.00148 0.00060 -0.00115
Cl34 -0.00084 0.00102 0.00089
Cl35 -0.00117 -0.00097 0.00020
Cl36 0.00288 -0.00163 -0.00128
Cl37 -0.00292 -0.05688 -0.00244
Cl38 0.00415 0.00491 -0.00398
Cl39 0.00029 0.00118 -0.00034
Cl40 0.00096 0.00148 0.00260
Cl41 0.00272 0.00214 0.00019
Cl42 -0.00110 0.00042 -0.00037
Bi1 0.04851 0.13199 -0.00550
Bi2 0.00138 0.00167 0.00243
Bi3 -0.00028 0.00443 0.00391
Bi4 -0.00159 0.00303 -0.00070

Bi1 moved by 0.00012 0.00059 0.01499
Al1 0.00079 -0.00168 0.01018
Al2 -0.00013 0.00260 -0.00517
Al3 -0.00981 -0.00181 -0.00262
Al4 0.00292 0.00009 -0.00168
Al5 -0.00192 -0.00460 0.00157
Al6 0.03516 -0.00051 0.00213
Al7 -0.00043 0.00139 0.00117
Al8 -0.00186 -0.03380 0.01636
Al9 -0.00243 0.00005 -0.00228
Al10 -0.00129 0.00046 0.00350
Cl1 -0.00070 0.00148 -0.00318
Cl2 0.00127 -0.00198 0.00005
Cl3 0.00008 -0.00069 -0.00150
Cl4 -0.00098 -0.00033 -0.00074
Cl5 -0.00090 0.00318 -0.00075
Cl6 0.00199 -0.00001 0.00049
Cl7 -0.00072 -0.00050 0.00282
Cl8 -0.00227 0.00232 -0.00429
Cl9 0.00354 -0.01168 0.00783
Cl10 -0.00026 0.00088 0.00172
Cl11 0.00004 0.00072 -0.00020
Cl12 0.00073 -0.00127 -0.00256
Cl13 -0.00088 0.00153 -0.00191
Cl14 -0.00429 0.01676 0.04660
Cl15 0.00042 -0.00381 -0.00152
Cl16 -0.00238 0.00038 -0.00241
Cl17 0.00018 -0.00069 0.00062
Cl18 0.00173 -0.00040 0.00139
Cl19 -0.00025 0.00152 0.00043
Cl20 0.00009 -0.00088 -0.00574
Cl21 0.00023 -0.00032 0.00094
Cl22 -0.01112 0.01946 0.05696
Cl23 0.00021 0.00264 -0.00206
Cl24 0.00093 -0.00074 -0.00476
Cl25 0.00015 0.00015 0.00119
Cl26 0.00001 -0.00118 0.00240
Cl27 0.00445 0.00547 -0.00203
Cl28 -0.00496 0.00304 -0.00453
Cl29 -0.00473 -0.00089 0.00643
Cl30 0.00516 0.00135 0.01169
Cl31 -0.00348 0.00156 -0.00643
Cl32 0.00033 0.00091 -0.00353
Cl33 0.00199 -0.00261 -0.00063
Cl34 -0.00152 0.00005 -0.00063
Cl35 -0.00189 -0.00030 -0.00015
Cl36 0.00067 0.00181 -0.00867
Cl37 -0.00084 -0.00335 0.00923
Cl38 0.00127 0.00023 -0.00024
Cl39 0.00038 -0.00152 0.00055
Cl40 0.00077 0.00141 0.00289
Cl41 -0.00623 -0.00177 0.00094
Cl42 0.00115 0.00005 -0.00125
Bi1 -0.00612 0.00371 -0.14477
Bi2 0.00058 -0.00181 0.00778
Bi3 0.00584 0.00190 0.01438
Bi4 -0.00066 0.00206 0.00398

Bi1 moved by -0.00012 -0.00059 -0.01499
Al1 -0.00238 0.00389 -0.01186
Al2 -0.00078 -0.00135 0.00494
Al3 0.00754 0.00246 0.00611
Al4 -0.00217 -0.00109 0.00205
Al5 0.00183 0.00353 -0.00007
Al6 -0.03634 -0.00110 -0.00148
Al7 -0.00154 0.00022 -0.00159
Al8 0.00063 0.03351 -0.01399
Al9 0.00032 0.00230 0.00286
Al10 0.00216 -0.00033 -0.00472
Cl1 -0.00010 -0.00056 0.00308
Cl2 0.00090 -0.00217 -0.00050
Cl3 -0.00031 -0.00181 0.00125
Cl4 -0.00058 0.00115 0.00305
Cl5 -0.00233 -0.00048 0.00044
Cl6 0.00052 -0.00093 -0.00119
Cl7 0.00016 0.00157 -0.00172
Cl8 0.00329 -0.00316 0.00323
Cl9 -0.00224 0.00841 -0.00832
Cl10 -0.00115 -0.00033 -0.00179
Cl11 -0.00106 0.00095 0.00094
Cl12 0.00188 0.00011 0.00149
Cl13 -0.00049 0.00264 0.00275
Cl14 0.00572 -0.01906 -0.04715
Cl15 0.00374 -0.00343 0.00075
Cl16 -0.00206 0.00098 0.00533
Cl17 -0.00071 0.00025 -0.00069
Cl18 0.00043 -0.00226 -0.00424
Cl19 -0.00103 -0.00113 0.00094
Cl20 0.00056 -0.00069 0.00501
Cl21 0.00207 -0.00072 -0.00102
Cl22 0.00931 -0.01936 -0.05977
Cl23 -0.00119 -0.00237 0.00284
Cl24 0.00295 -0.00102 0.00152
Cl25 -0.00044 0.00095 0.00017
Cl26 0.00071 0.00010 -0.00286
Cl27 -0.00313 -0.00655 0.00118
Cl28 0.00487 -0.00044 0.00681
Cl29 0.00443 0.00235 -0.00603
Cl30 -0.00258 -0.00285 -0.01269
Cl31 0.00302 -0.00084 0.00679
Cl32 0.00075 -0.00253 0.00257
Cl33 0.00007 0.00078 0.00005
Cl34 -0.00038 0.00086 0.00163
Cl35 0.00050 0.00060 0.00044
Cl36 0.00510 -0.00261 0.00589
Cl37 0.00059 0.00526 -0.00945
Cl38 -0.00002 -0.00178 -0.00096
Cl39 0.00079 -0.00106 -0.00059
Cl40 -0.00127 -0.00032 -0.00177
Cl41 0.00531 0.00399 -0.00089
Cl42 -0.00151 -0.00040 0.00004
Bi1 0.00637 -0.00087 0.14653
Bi2 -0.00031 0.00450 -0.00929
Bi3 -0.00807 0.00247 -0.01443
Bi4 -0.00235 -0.00026 -0.00163

Bi2 moved by 0.01500 0.00004 0.00003
Al1 0.00485 0.03620 -0.00955
Al2 0.00058 0.00096 0.00212
Al3 -0.00114 0.00051 0.00684
Al4 0.00051 -0.00016 -0.00087
Al5 -0.00417 -0.00460 0.00711
Al6 -0.00058 0.00385 -0.00140
Al7 0.00278 0.01071 0.03241
Al8 -0.00214 0.00194 0.00116
Al9 -0.00025 0.00103 0.00062
Al10 0.00661 0.00240 -0.00022
Cl1 -0.00143 0.00062 -0.00015
Cl2 0.00058 -0.00140 0.00004
Cl3 0.05345 -0.01669 -0.00777
Cl4 0.04203 0.00268 -0.00571
Cl5 0.00111 0.00036 -0.00033
Cl6 0.00068 -0.00059 -0.00180
Cl7 -0.00044 0.00039 0.00009
Cl8 0.00009 -0.00525 0.00302
Cl9 0.00168 -0.00109 -0.00102
Cl10 -0.00157 0.00013 -0.00115
Cl11 -0.00742 -0.00154 -0.00281
Cl12 0.01132 -0.00272 -0.00540
Cl13 0.00506 0.00505 0.00630
Cl14 0.00127 -0.00159 -0.00234
Cl15 -0.00317 0.00188 0.00041
Cl16 -0.00757 -0.00285 -0.00229
Cl17 -0.00088 -0.00025 -0.00003
Cl18 0.00091 -0.00128 -0.00190
Cl19 -0.00061 0.00145 -0.00541
Cl20 -0.00015 -0.00167 -0.00029
Cl21 0.00074 -0.00106 0.00032
Cl22 0.00023 0.00031 0.00099
Cl23 0.01152 0.00469 -0.00217
Cl24 -0.00698 -0.00415 -0.00255
Cl25 -0.00043 0.00079 0.00011
Cl26 0.00021 -0.00040 -0.00088
Cl27 0.00192 -0.00017 -0.00134
Cl28 0.00024 0.00135 0.00155
Cl29 0.00059 0.00164 -0.00079
Cl30 0.00181 -0.00121 0.00054
Cl31 0.00018 -0.00036 0.00048
Cl32 0.01005 -0.01469 0.00204
Cl33 -0.00146 -0.00471 -0.00217
Cl34 -0.00229 0.00039 0.00148
Cl35 -0.00188 0.00000 0.00014
Cl36 0.00398 -0.00054 -0.00111
Cl37 0.00007 0.00063 -0.00011
Cl38 0.00062 -0.00092 -0.00174
Cl39 0.00000 -0.00146 -0.00020
Cl40 -0.00027 0.00098 -0.00083
Cl41 -0.00015 0.00044 0.00027
Cl42 -0.00163 -0.00056 -0.00090
Bi1 -0.00242 -0.00006 0.00134
Bi2 -0.12880 -0.00739 -0.00891
Bi3 -0.00151 -0.00091 0.00071
Bi4 0.01368 -0.00112 0.00402

Bi2 moved by -0.01500 -0.00004 -0.00003
Al1 -0.00636 -0.03432 0.00796
Al2 -0.00145 0.00028 -0.00230
Al3 -0.00101 0.00031 -0.00338
Al4 0.00026 -0.00085 0.00124
Al5 0.00407 0.00340 -0.00542
Al6 -0.00027 -0.00547 0.00201
Al7 -0.00482 -0.00896 -0.03249
Al8 0.00090 -0.00179 0.00111
Al9 -0.00183 0.00134 -0.00001
Al10 -0.00573 -0.00221 -0.00101
Cl1 0.00063 0.00026 0.00006
Cl2 0.00158 -0.00274 -0.00047
Cl3 -0.05810 0.01414 0.00853
Cl4 -0.04045 -0.00154 0.00847
Cl5 -0.00429 0.00235 0.00001
Cl6 0.00179 -0.00035 0.00106
Cl7 -0.00012 0.00067 0.00099
Cl8 0.00089 0.00448 -0.00411
Cl9 -0.00044 -0.00228 0.00049
Cl10 0.00013 0.00038 0.00106
Cl11 0.00639 0.00319 0.00355
Cl12 -0.00858 0.00141 0.00400
Cl13 -0.00639 -0.00077 -0.00549
Cl14 0.00057 -0.00107 -0.00188
Cl15 0.00735 -0.00904 -0.00114
Cl16 0.00312 0.00427 0.00523
Cl17 0.00032 -0.00020 -0.00003
Cl18 0.00123 -0.00140 -0.00099
Cl19 -0.00067 -0.00106 0.00675
Cl20 0.00081 0.00009 -0.00043
Cl21 0.00155 0.00002 -0.00040
Cl22 -0.00157 0.00136 0.00028
Cl23 -0.01250 -0.00430 0.00292
Cl24 0.01083 0.00239 -0.00069
Cl25 0.00013 0.00032 0.00124
Cl26 0.00051 -0.00066 0.00041
Cl27 -0.00060 -0.00096 0.00047
Cl28 -0.00029 0.00121 0.00077
Cl29 -0.00077 -0.00022 0.00113
Cl30 0.00047 -0.00025 -0.00160
Cl31 -0.00065 0.00109 -0.00009
Cl32 -0.00884 0.01313 -0.00305
Cl33 0.00353 0.00281 0.00157
Cl34 0.00038 0.00050 -0.00049
Cl35 0.00050 0.00032 0.00015
Cl36 0.00180 -0.00027 -0.00164
Cl37 -0.00029 0.00112 -0.00011
Cl38 0.00062 -0.00067 0.00056
Cl39 0.00116 -0.00114 0.00015
Cl40 -0.00026 0.00013 0.00189
Cl41 -0.00084 0.00178 -0.00022
Cl42 0.00128 0.00021 -0.00031
Bi1 0.00166 0.00151 0.00034
Bi2 0.13008 0.00990 0.00588
Bi3 -0.00078 0.00528 -0.00083
Bi4 -0.01667 0.00285 -0.00168

Bi2 moved by 0.00367 0.01454 -0.00002
Al1 0.03173 0.00993 -0.00604
Al2 -0.00018 -0.00074 -0.00269
Al3 -0.00045 -0.00135 0.00284
Al4 0.00078 0.00141 0.00028
Al5 -0.00037 -0.01245 -0.02895
Al6 0.00149 0.00391 -0.00422
Al7 0.01064 0.00096 0.01096
Al8 0.00358 0.00563 0.00055
Al9 -0.00113 -0.00081 0.00103
Al10 0.00232 0.00256 -0.00159
Cl1 -0.00004 -0.00151 0.00063
Cl2 0.00098 -0.00076 -0.00092
Cl3 0.00849 0.00542 -0.00277
Cl4 0.01336 0.00560 0.00052
Cl5 -0.00399 -0.00045 0.00258
Cl6 0.00302 0.00114 0.00434
Cl7 -0.00037 0.00042 0.00029
Cl8 -0.00235 -0.00237 0.00381
Cl9 0.00103 -0.00085 -0.00065
Cl10 -0.00107 0.00064 -0.00010
Cl11 -0.00305 0.00072 -0.00037
Cl12 0.00017 0.01222 0.01765
Cl13 0.00189 0.01589 0.00750
Cl14 0.00042 -0.00278 -0.00150
Cl15 0.00552 -0.00732 -0.00071
Cl16 -0.00812 -0.00027 -0.00209
Cl17 -0.00005 0.00092 0.00000
Cl18 0.00082 -0.00100 -0.00172
Cl19 -0.00170 0.00310 -0.00110
Cl20 0.00053 -0.00385 -0.00040
Cl21 0.00037 -0.00196 0.00065
Cl22 -0.00038 0.00073 0.00320
Cl23 -0.00514 0.03924 -0.01620
Cl24 -0.00117 -0.00087 -0.00195
Cl25 -0.00010 0.00105 -0.00085
Cl26 0.00028 -0.00097 0.00056
Cl27 -0.00151 -0.00468 0.00324
Cl28 -0.00079 0.00029 0.00011
Cl29 0.00018 0.00119 -0.00009
Cl30 0.00132 -0.00106 0.00081
Cl31 -0.00353 -0.00425 0.00312
Cl32 -0.00924 0.04918 0.00214
Cl33 -0.00193 -0.00255 -0.00053
Cl34 -0.00032 -0.00009 0.00027
Cl35 -0.00063 -0.00231 0.00038
Cl36 0.00098 -0.00192 -0.00303
Cl37 -0.00069 -0.00028 0.00115
Cl38 -0.00060 0.00009 -0.00236
Cl39 0.00117 -0.00060 0.00013
Cl40 -0.00045 0.00194 0.00015
Cl41 -0.00091 -0.00030 0.00076
Cl42 -0.00020 -0.00069 -0.00083
Bi1 -0.00155 0.00036 -0.00210
Bi2 -0.03902 -0.11796 0.00845
Bi3 -0.00201 0.01184 0.00230
Bi4 0.00196 0.00062 0.00336

Bi2 moved by -0.00367 -0.01454 0.00002
Al1 -0.03370 -0.00771 0.00443
Al2 -0.00070 0.00197 0.00249
Al3 -0.00168 0.00217 0.00058
Al4 -0.00002 -0.00243 0.00007
Al5 0.00026 0.01123 0.03035
Al6 -0.00238 -0.00553 0.00487
Al7 -0.01263 0.00061 -0.01150
Al8 -0.00479 -0.00548 0.00168
Al9 -0.00095 0.00318 -0.00040
Al10 -0.00146 -0.00245 0.00034
Cl1 -0.00076 0.00244 -0.00072
Cl2 0.00118 -0.00341 0.00046
Cl3 -0.00864 -0.00794 0.00254
Cl4 -0.01464 -0.00483 0.00193
Cl5 0.00078 0.00316 -0.00287
Cl6 -0.00052 -0.00206 -0.00503
Cl7 -0.00019 0.00064 0.00080
Cl8 0.00338 0.00154 -0.00491
Cl9 0.00019 -0.00253 0.00011
Cl10 -0.00037 -0.00012 0.00002
Cl11 0.00204 0.00097 0.00114
Cl12 0.00247 -0.01341 -0.01833
Cl13 -0.00327 -0.01160 -0.00661
Cl14 0.00141 0.00012 -0.00272
Cl15 -0.00138 0.00007 -0.00002
Cl16 0.00376 0.00162 0.00505
Cl17 -0.00050 -0.00136 -0.00007
Cl18 0.00132 -0.00168 -0.00117
Cl19 0.00041 -0.00273 0.00252
Cl20 0.00013 0.00229 -0.00031
Cl21 0.00194 0.00093 -0.00073
Cl22 -0.00096 0.00094 -0.00196
Cl23 0.00383 -0.04179 0.01824
Cl24 0.00504 -0.00092 -0.00130
Cl25 -0.00020 0.00005 0.00220
Cl26 0.00044 -0.00009 -0.00102
Cl27 0.00281 0.00353 -0.00409
Cl28 0.00073 0.00227 0.00221
Cl29 -0.00037 0.00021 0.00044
Cl30 0.00097 -0.00041 -0.00187
Cl31 0.00308 0.00497 -0.00276
Cl32 0.00946 -0.04795 -0.00406
Cl33 0.00399 0.00073 -0.00004
Cl34 -0.00158 0.00100 0.00073
Cl35 -0.00075 0.00262 -0.00009
Cl36 0.00477 0.00112 0.00030
Cl37 0.00046 0.00203 -0.00137
Cl38 0.00183 -0.00168 0.00120
Cl39 0.00000 -0.00199 -0.00018
Cl40 -0.00007 -0.00083 0.00093
Cl41 -0.00007 0.00253 -0.00071
Cl42 -0.00015 0.00035 -0.00038
Bi1 0.00080 0.00111 0.00378
Bi2 0.04047 0.12080 -0.01080
Bi3 -0.00021 -0.00750 -0.00242
Bi4 -0.00501 0.00120 -0.00098

Bi2 moved by 0.00012 0.00059 0.01499
Al1 -0.01190 -0.00272 -0.00646
Al2 0.00404 -0.00052 0.00948
Al3 0.00013 -0.00207 0.01210
Al4 -0.00114 -0.00030 0.00440
Al5 0.00185 -0.03174 0.01794
Al6 -0.00014 -0.00081 0.00224
Al7 0.03345 0.00206 0.00468
Al8 -0.00297 -0.00532 0.00266
Al9 0.00091 0.00201 0.00329
Al10 0.00361 0.00112 -0.00271
Cl1 -0.00034 -0.00181 0.00357
Cl2 0.00085 -0.00234 -0.00010
Cl3 -0.01383 -0.00148 0.00997
Cl4 0.00247 0.00256 0.01252
Cl5 0.00210 0.00815 -0.00225
Cl6 -0.00283 0.00184 -0.00432
Cl7 -0.00061 0.00051 -0.00290
Cl8 0.00124 0.00098 -0.00128
Cl9 0.00159 0.00058 -0.00235
Cl10 -0.00197 -0.00020 -0.00324
Cl11 -0.00194 0.00064 0.00120
Cl12 -0.01149 0.01760 0.05006
Cl13 0.00707 0.01855 0.03789
Cl14 0.00141 -0.00169 -0.00469
Cl15 0.00509 -0.00732 0.00116
Cl16 -0.00094 0.00140 0.00639
Cl17 -0.00281 -0.00016 -0.00120
Cl18 0.00122 -0.00154 -0.00425
Cl19 -0.00322 0.00278 -0.00374
Cl20 0.00001 -0.00159 0.00269
Cl21 0.00172 -0.00048 -0.00064
Cl22 -0.00133 0.00009 -0.00165
Cl23 0.00243 -0.01298 0.01156
Cl24 0.00277 -0.00007 0.00090
Cl25 -0.00036 0.00040 0.00104
Cl26 0.00012 0.00017 -0.00342
Cl27 0.00122 0.00166 -0.00124
Cl28 0.00112 0.00246 0.00246
Cl29 0.00016 0.00140 -0.00108
Cl30 0.00083 -0.00130 -0.00244
Cl31 0.00087 0.00163 0.00041
Cl32 0.00185 -0.00441 0.00860
Cl33 -0.00494 -0.00405 0.00033
Cl34 0.00016 0.00058 0.00013
Cl35 -0.00103 0.00044 0.00053
Cl36 0.00378 0.00088 0.00072
Cl37 0.00053 0.00289 -0.00349
Cl38 -0.00242 0.00031 -0.00728
Cl39 -0.00027 -0.00105 -0.00110
Cl40 -0.00264 0.00278 -0.00636
Cl41 0.00044 -0.00014 -0.00030
Cl42 -0.00084 -0.00070 -0.00180
Bi1 -0.00113 -0.00240 0.00936
Bi2 -0.00834 0.00739 -0.13552
Bi3 -0.00062 0.00632 -0.00882
Bi4 -0.00499 -0.00097 -0.00364

Bi2 moved by -0.00012 -0.00059 -0.01499
Al1 0.01042 0.00503 0.00474
Al2 -0.00496 0.00177 -0.00971
Al3 -0.00225 0.00288 -0.00869
Al4 0.00189 -0.00070 -0.00408
Al5 -0.00200 0.03114 -0.01651
Al6 -0.00072 -0.00077 -0.00166
Al7 -0.03513 -0.00041 -0.00523
Al8 0.00175 0.00552 -0.00038
Al9 -0.00299 0.00034 -0.00264
Al10 -0.00275 -0.00099 0.00144
Cl1 -0.00047 0.00274 -0.00366
Cl2 0.00132 -0.00180 -0.00038
Cl3 0.01363 -0.00107 -0.01037
Cl4 -0.00405 -0.00172 -0.01016
Cl5 -0.00536 -0.00555 0.00194
Cl6 0.00536 -0.00283 0.00361
Cl7 0.00006 0.00053 0.00401
Cl8 -0.00027 -0.00180 0.00025
Cl9 -0.00036 -0.00393 0.00181
Cl10 0.00053 0.00072 0.00317
Cl11 0.00092 0.00105 -0.00043
Cl12 0.01439 -0.01725 -0.04744
Cl13 -0.00906 -0.01477 -0.04020
Cl14 0.00042 -0.00094 0.00048
Cl15 -0.00094 0.00011 -0.00194
Cl16 -0.00351 -0.00004 -0.00350
Cl17 0.00230 -0.00028 0.00114
Cl18 0.00090 -0.00113 0.00137
Cl19 0.00190 -0.00238 0.00515
Cl20 0.00065 0.00000 -0.00341
Cl21 0.00058 -0.00056 0.00058
Cl22 0.00000 0.00159 0.00294
Cl23 -0.00351 0.01298 -0.01080
Cl24 0.00108 -0.00172 -0.00416
Cl25 0.00006 0.00072 0.00028
Cl26 0.00061 -0.00124 0.00297
Cl27 0.00009 -0.00282 0.00037
Cl28 -0.00119 0.00009 -0.00016
Cl29 -0.00035 0.00001 0.00142
Cl30 0.00147 -0.00017 0.00139
Cl31 -0.00134 -0.00093 -0.00001
Cl32 -0.00075 0.00272 -0.00962
Cl33 0.00696 0.00220 -0.00089
Cl34 -0.00204 0.00033 0.00089
Cl35 -0.00035 -0.00012 -0.00025
Cl36 0.00200 -0.00169 -0.00350
Cl37 -0.00076 -0.00115 0.00328
Cl38 0.00365 -0.00189 0.00613
Cl39 0.00145 -0.00155 0.00105
Cl40 0.00215 -0.00169 0.00747
Cl41 -0.00142 0.00235 0.00036
Cl42 0.00050 0.00035 0.00061
Bi1 0.00036 0.00384 -0.00773
Bi2 0.00878 -0.00590 0.13382
Bi3 -0.00164 -0.00195 0.00877
Bi4 0.00199 0.00275 0.00610

Bi3 moved by 0.01500 0.00004 0.00003
Al1 0.00652 0.00010 0.00059
Al2 0.00037 0.00117 -0.00142
Al3 -0.00240 0.00006 0.00186
Al4 0.00126 0.00009 0.00226
Al5 0.00680 0.00163 0.00149
Al6 0.00098 -0.00094 0.00034
Al7 -0.00230 0.00298 -0.00013
Al8 0.00456 0.00803 0.03736
Al9 -0.00156 0.00342 -0.00424
Al10 -0.00420 -0.00234 0.00515
Cl1 0.00738 -0.01220 0.00251
Cl2 0.00156 -0.00920 0.00616
Cl3 -0.00147 -0.00135 -0.00015
Cl4 0.00025 0.00023 0.00119
Cl5 -0.00444 -0.00309 -0.00263
Cl6 -0.00030 -0.00053 0.00063
Cl7 -0.00048 0.00059 -0.00001
Cl8 -0.00041 0.00001 -0.00087
Cl9 0.00126 -0.00082 -0.00049
Cl10 -0.00015 0.00003 0.00059
Cl11 0.00073 0.00102 -0.00042
Cl12 0.00146 -0.00059 -0.00040
Cl13 -0.00123 0.00110 0.00064
Cl14 0.00091 0.00165 -0.00941
Cl15 0.01089 -0.00278 -0.00078
Cl16 -0.00704 -0.00001 0.00014
Cl17 -0.00107 -0.00058 0.00055
Cl18 0.00222 -0.00148 -0.00080
Cl19 -0.00038 0.00010 0.00042
Cl20 0.00548 0.00140 0.00422
Cl21 0.00059 -0.00058 0.00000
Cl22 -0.00155 0.00017 -0.00146
Cl23 -0.00256 0.00298 -0.00027
Cl24 -0.00148 -0.00160 -0.00397
Cl25 -0.00022 -0.00196 0.00278
Cl26 0.00018 -0.00072 -0.00047
Cl27 -0.00659 -0.00231 -0.00386
Cl28 0.00967 0.00036 -0.00279
Cl29 0.00087 0.00132 0.00000
Cl30 0.00055 -0.00082 -0.00104
Cl31 -0.00070 0.00102 0.00016
Cl32 -0.00080 -0.00150 -0.00035
Cl33 0.00364 -0.00209 -0.00053
Cl34 -0.00110 0.00006 -0.00095
Cl35 0.05146 -0.02060 -0.00435
Cl36 0.05576 0.00695 -0.01368
Cl37 0.00000 0.00102 -0.00112
Cl38 0.00089 -0.00132 -0.00042
Cl39 0.00058 -0.00234 0.00106
Cl40 -0.00191 0.00021 0.00026
Cl41 -0.00121 0.00090 -0.00013
Cl42 -0.00002 -0.00006 -0.00154
Bi1 -0.00082 -0.00006 0.00783
Bi2 -0.00022 0.00051 -0.00022
Bi3 -0.13513 -0.00788 -0.01156
Bi4 0.00486 0.04067 -0.00773

Bi3 moved by -0.01500 -0.00004 -0.00003
Al1 -0.00809 0.00214 -0.00226
Al2 -0.00129 0.00007 0.00119
Al3 0.00027 0.00074 0.00154
Al4 -0.00054 -0.00110 -0.00195
Al5 -0.00690 -0.00271 0.00003
Al6 -0.00186 -0.00066 0.00031
Al7 0.00036 -0.00135 -0.00035
Al8 -0.00572 -0.00797 -0.03548
Al9 -0.00054 -0.00104 0.00484
Al10 0.00504 0.00265 -0.00657
Cl1 -0.00832 0.01319 -0.00260
Cl2 0.00060 0.00500 -0.00659
Cl3 0.00124 -0.00115 -0.00010
Cl4 -0.00181 0.00059 0.00114
Cl5 0.00122 0.00584 0.00234
Cl6 0.00281 -0.00040 -0.00132
Cl7 -0.00007 0.00046 0.00112
Cl8 0.00139 -0.00084 -0.00021
Cl9 -0.00003 -0.00255 -0.00003
Cl10 -0.00128 0.00050 -0.00067
Cl11 -0.00177 0.00064 0.00119
Cl12 0.00115 -0.00057 -0.00066
Cl13 -0.00015 0.00311 0.00020
Cl14 0.00091 -0.00432 0.00528
Cl15 -0.00664 -0.00452 0.00002
Cl16 0.00264 0.00135 0.00280
Cl17 0.00053 0.00014 -0.00061
Cl18 -0.00007 -0.00120 -0.00209
Cl19 -0.00091 0.00029 0.00100
Cl20 -0.00486 -0.00308 -0.00503
Cl21 0.00173 -0.00045 -0.00007
Cl22 0.00021 0.00151 0.00274
Cl23 0.00158 -0.00274 0.00102
Cl24 0.00534 -0.00018 0.00070
Cl25 -0.00007 0.00305 -0.00145
Cl26 0.00054 -0.00034 0.00002
Cl27 0.00789 0.00117 0.00303
Cl28 -0.00980 0.00233 0.00547
Cl29 -0.00106 0.00009 0.00035
Cl30 0.00174 -0.00064 0.00000
Cl31 0.00025 -0.00031 0.00019
Cl32 0.00189 -0.00009 -0.00061
Cl33 -0.00161 0.00024 -0.00004
Cl34 -0.00076 0.00084 0.00198
Cl35 -0.04877 0.02086 0.00397
Cl36 -0.05401 -0.00851 0.01061
Cl37 -0.00025 0.00073 0.00090
Cl38 0.00034 -0.00026 -0.00075
Cl39 0.00060 -0.00025 -0.00109
Cl40 0.00140 0.00089 0.00085
Cl41 0.00023 0.00132 0.00019
Cl42 -0.00031 -0.00031 0.00039
Bi1 0.00008 0.00150 -0.00621
Bi2 0.00052 0.00212 -0.00131
Bi3 0.13299 0.01275 0.01262
Bi4 -0.00797 -0.03853 0.01003

Bi3 moved by 0.00367 0.01454 -0.00002
Al1 -0.00006 0.00233 0.00267
Al2 -0.00009 0.00230 0.00014
Al3 -0.00169 0.00083 0.00013
Al4 0.00099 -0.00212 -0.00222
Al5 0.00214 0.00221 -0.00022
Al6 -0.00049 -0.00252 0.00129
Al7 0.00330 0.00593 -0.00005
Al8 0.01194 -0.00092 0.01537
Al9 -0.00003 0.00515 -0.00321
Al10 0.00002 -0.01532 -0.03089
Cl1 -0.00824 0.05337 0.00123
Cl2 0.00080 -0.00669 0.00280
Cl3 0.00039 -0.00387 0.00001
Cl4 -0.00221 -0.00193 -0.00147
Cl5 -0.00471 -0.00063 -0.00058
Cl6 0.00181 -0.00107 -0.00042
Cl7 -0.00038 0.00019 0.00123
Cl8 0.00041 -0.00020 -0.00189
Cl9 0.00096 -0.00119 -0.00031
Cl10 -0.00066 -0.00006 0.00109
Cl11 -0.00271 -0.00316 0.00433
Cl12 0.00048 -0.00162 -0.00197
Cl13 -0.00037 -0.00131 0.00057
Cl14 0.00007 0.00296 -0.00365
Cl15 -0.00982 0.02837 -0.00984
Cl16 -0.01080 0.00163 -0.00212
Cl17 -0.00084 -0.00154 0.00051
Cl18 0.00122 -0.00144 0.00001
Cl19 -0.00095 -0.00074 0.00063
Cl20 0.00212 0.01485 0.00683
Cl21 0.00124 0.00071 -0.00004
Cl22 -0.00084 0.00100 0.00015
Cl23 0.00192 -0.00229 -0.00014
Cl24 -0.00110 -0.00136 -0.00364
Cl25 -0.00068 -0.00149 0.00428
Cl26 0.00027 -0.00054 -0.00060
Cl27 -0.00227 -0.00053 -0.00160
Cl28 -0.00044 0.01468 0.01987
Cl29 0.00021 0.00124 0.00023
Cl30 0.00087 -0.00050 -0.00059
Cl31 -0.00018 0.00190 -0.00095
Cl32 0.00086 -0.00279 0.00018
Cl33 -0.00127 -0.00219 0.00230
Cl34 0.00093 0.00252 0.00510
Cl35 0.00716 0.00203 -0.00049
Cl36 0.02514 0.00710 -0.00413
Cl37 -0.00159 0.00187 -0.00235
Cl38 0.00022 -0.00206 0.00060
Cl39 0.00025 -0.00251 0.00079
Cl40 -0.00037 0.00006 0.00036
Cl41 0.00004 0.00196 0.00016
Cl42 -0.00074 0.00154 -0.00158
Bi1 -0.00005 -0.00182 0.00233
Bi2 -0.00302 0.01160 0.00301
Bi3 -0.04388 -0.12000 0.00029
Bi4 0.03471 0.01609 -0.00351

Bi3 moved by -0.00367 -0.01454 0.00002
Al1 -0.00152 -0.00014 -0.00433
Al2 -0.00082 -0.00104 -0.00035
Al3 -0.00045 -0.00003 0.00328
Al4 -0.00025 0.00112 0.00255
Al5 -0.00223 -0.00322 0.00175
Al6 -0.00039 0.00092 -0.00067
Al7 -0.00525 -0.00429 -0.00038
Al8 -0.01310 0.00112 -0.01305
Al9 -0.00204 -0.00276 0.00382
Al10 0.00085 0.01562 0.02974
Cl1 0.00828 -0.05569 -0.00014
Cl2 0.00136 0.00255 -0.00326
Cl3 -0.00062 0.00138 -0.00026
Cl4 0.00068 0.00274 0.00377
Cl5 0.00149 0.00330 0.00025
Cl6 0.00070 0.00012 -0.00029
Cl7 -0.00017 0.00086 -0.00013
Cl8 0.00057 -0.00062 0.00081
Cl9 0.00028 -0.00217 -0.00022
Cl10 -0.00078 0.00059 -0.00117
Cl11 0.00167 0.00482 -0.00357
Cl12 0.00214 0.00045 0.00091
Cl13 -0.00100 0.00547 0.00028
Cl14 0.00177 -0.00559 -0.00057
Cl15 0.01392 -0.03307 0.00839
Cl16 0.00628 -0.00026 0.00502
Cl17 0.00030 0.00109 -0.00057
Cl18 0.00091 -0.00123 -0.00289
Cl19 -0.00034 0.00113 0.00078
Cl20 -0.00147 -0.01650 -0.00767
Cl21 0.00107 -0.00174 -0.00003
Cl22 -0.00050 0.00067 0.00112
Cl23 -0.00288 0.00257 0.00090
Cl24 0.00494 -0.00040 0.00039
Cl25 0.00037 0.00261 -0.00292
Cl26 0.00045 -0.00053 0.00014
Cl27 0.00355 -0.00064 0.00075
Cl28 0.00035 -0.01209 -0.01793
Cl29 -0.00040 0.00018 0.00011
Cl30 0.00142 -0.00096 -0.00046
Cl31 -0.00027 -0.00116 0.00132
Cl32 0.00022 0.00115 -0.00113
Cl33 0.00333 0.00033 -0.00289
Cl34 -0.00283 -0.00163 -0.00412
Cl35 -0.00854 -0.00163 0.00077
Cl36 -0.01989 -0.00783 0.00125
Cl37 0.00135 -0.00011 0.00210
Cl38 0.00100 0.00048 -0.00177
Cl39 0.00092 -0.00009 -0.00084
Cl40 -0.00014 0.00103 0.00074
Cl41 -0.00102 0.00025 -0.00010
Cl42 0.00040 -0.00190 0.00040
Bi1 -0.00071 0.00324 -0.00066
Bi2 0.00323 -0.00888 -0.00453
Bi3 0.04102 0.12474 -0.00028
Bi4 -0.03727 -0.01430 0.00585

Bi3 moved by 0.00012 0.00059 0.01499
Al1 -0.00266 -0.00032 -0.00397
Al2 -0.00186 0.00089 0.00467
Al3 -0.00159 -0.00132 0.00697
Al4 0.00526 -0.00130 0.00942
Al5 0.00224 0.00026 -0.00110
Al6 0.00153 -0.00012 0.00228
Al7 -0.00302 -0.00461 0.00110
Al8 0.03528 0.00130 0.00438
Al9 -0.00069 0.00217 0.00203
Al10 0.00345 -0.03319 0.01787
Cl1 0.00184 -0.00802 0.01204
Cl2 0.00108 -0.00178 -0.00004
Cl3 -0.00033 -0.00137 0.00056
Cl4 0.00023 0.00200 0.00346
Cl5 -0.00719 -0.00108 0.00046
Cl6 0.00255 -0.00042 -0.00085
Cl7 -0.00051 0.00131 -0.00263
Cl8 0.00068 -0.00047 -0.00111
Cl9 0.00162 0.00021 -0.00142
Cl10 -0.00110 -0.00019 -0.00192
Cl11 0.00000 0.00303 -0.00017
Cl12 0.00266 0.00061 0.00097
Cl13 -0.00088 0.00112 0.00309
Cl14 -0.00215 0.00244 -0.00790
Cl15 0.00498 -0.00924 0.00733
Cl16 -0.00003 0.00129 0.00445
Cl17 0.00013 -0.00031 -0.00063
Cl18 0.00102 -0.00145 -0.00284
Cl19 -0.00039 0.00013 -0.00100
Cl20 0.00667 0.01974 0.05406
Cl21 -0.00142 -0.00076 -0.00088
Cl22 -0.00084 -0.00058 -0.00353
Cl23 0.00104 -0.00194 0.00186
Cl24 0.00117 -0.00057 0.00169
Cl25 -0.00007 0.00165 0.00136
Cl26 -0.00005 -0.00048 -0.00370
Cl27 -0.00049 -0.00072 0.00059
Cl28 -0.01235 0.02102 0.05250
Cl29 0.00027 0.00166 -0.00095
Cl30 -0.00011 -0.00144 -0.00325
Cl31 -0.00044 0.00005 0.00089
Cl32 0.00049 -0.00251 0.00262
Cl33 0.00463 0.00576 -0.00227
Cl34 -0.00541 0.00266 -0.00328
Cl35 -0.01137 0.00125 0.00805
Cl36 0.00411 0.00163 0.00978
Cl37 -0.00365 0.00282 -0.00771
Cl38 0.00108 0.00015 -0.00336
Cl39 0.00151 -0.00259 -0.00044
Cl40 -0.00080 0.00015 -0.00082
Cl41 -0.00128 0.00126 -0.00096
Cl42 -0.00299 0.00172 -0.00766
Bi1 0.00091 -0.00375 0.01545
Bi2 0.00079 0.00397 -0.00954
Bi3 -0.01448 0.00090 -0.14933
Bi4 -0.00910 -0.00262 -0.00663

Bi3 moved by -0.00012 -0.00059 -0.01499
Al1 0.00107 0.00252 0.00224
Al2 0.00096 0.00034 -0.00485
Al3 -0.00053 0.00214 -0.00352
Al4 -0.00449 0.00029 -0.00905
Al5 -0.00233 -0.00129 0.00265
Al6 -0.00241 -0.00146 -0.00168
Al7 0.00106 0.00620 -0.00159
Al8 -0.03682 -0.00118 -0.00203
Al9 -0.00140 0.00018 -0.00135
Al10 -0.00254 0.03290 -0.01897
Cl1 -0.00263 0.00895 -0.01212
Cl2 0.00109 -0.00233 -0.00047
Cl3 0.00010 -0.00112 -0.00080
Cl4 -0.00178 -0.00117 -0.00110
Cl5 0.00401 0.00378 -0.00080
Cl6 -0.00006 -0.00052 0.00012
Cl7 -0.00005 -0.00025 0.00372
Cl8 0.00030 -0.00037 0.00006
Cl9 -0.00039 -0.00358 0.00089
Cl10 -0.00034 0.00072 0.00183
Cl11 -0.00103 -0.00135 0.00093
Cl12 -0.00003 -0.00176 -0.00200
Cl13 -0.00050 0.00309 -0.00225
Cl14 0.00403 -0.00510 0.00368
Cl15 -0.00072 0.00209 -0.00806
Cl16 -0.00438 0.00008 -0.00148
Cl17 -0.00067 -0.00013 0.00055
Cl18 0.00112 -0.00123 -0.00007
Cl19 -0.00089 0.00025 0.00241
Cl20 -0.00550 -0.02067 -0.05081
Cl21 0.00370 -0.00028 0.00080
Cl22 -0.00047 0.00224 0.00479
Cl23 -0.00200 0.00220 -0.00108
Cl24 0.00270 -0.00120 -0.00491
Cl25 -0.00023 -0.00054 -0.00005
Cl26 0.00076 -0.00058 0.00324
Cl27 0.00178 -0.00045 -0.00145
Cl28 0.01203 -0.02007 -0.05395
Cl29 -0.00046 -0.00027 0.00130
Cl30 0.00240 -0.00003 0.00219
Cl31 -0.00001 0.00066 -0.00049
Cl32 0.00059 0.00087 -0.00357
Cl33 -0.00254 -0.00752 0.00169
Cl34 0.00348 -0.00171 0.00428
Cl35 0.00985 -0.00089 -0.00762
Cl36 0.00187 -0.00243 -0.01257
Cl37 0.00341 -0.00106 0.00748
Cl38 0.00015 -0.00173 0.00217
Cl39 -0.00034 0.00001 0.00039
Cl40 0.00028 0.00094 0.00190
Cl41 0.00030 0.00096 0.00102
Cl42 0.00263 -0.00207 0.00645
Bi1 -0.00168 0.00521 -0.01378
Bi2 -0.00052 -0.00131 0.00794
Bi3 0.01212 0.00479 0.14868
Bi4 0.00593 0.00426 0.00907

Bi4 moved by 0.01500 0.00004 0.00003
Al1 0.00398 0.00800 0.03523
Al2 -0.00095 0.00200 0.00022
Al3 -0.00097 0.00119 0.00332
Al4 -0.00084 -0.00122 0.00012
Al5 -0.00020 -0.00157 0.00102
Al6 -0.00025 -0.00060 0.00464
Al7 -0.00066 0.00123 -0.00328
Al8 0.00360 -0.00085 0.00129
Al9 -0.00470 0.00247 0.00086
Al10 -0.00031 0.00164 -0.00454
Cl1 0.00173 -0.00683 0.00474
Cl2 0.00525 -0.00184 -0.00068
Cl3 -0.00525 -0.00634 -0.00190
Cl4 -0.00377 0.00120 0.00367
Cl5 -0.00258 0.00143 -0.00020
Cl6 0.00170 -0.00028 -0.00056
Cl7 -0.00012 0.00024 0.00074
Cl8 0.00063 -0.00049 -0.00126
Cl9 0.00018 -0.00180 -0.00044
Cl10 -0.00011 -0.00005 -0.00007
Cl11 -0.00016 0.00021 0.00131
Cl12 -0.00010 -0.00062 -0.00002
Cl13 -0.00160 0.00228 0.00058
Cl14 -0.00016 -0.00103 -0.00250
Cl15 0.04215 -0.01732 0.00603
Cl16 0.05269 -0.01126 -0.00807
Cl17 0.00062 -0.00123 -0.00010
Cl18 0.00213 -0.00199 -0.00242
Cl19 -0.00061 -0.00027 0.00074
Cl20 0.00053 -0.00165 0.00172
Cl21 0.00195 0.00011 -0.00058
Cl22 -0.00145 0.00080 -0.00009
Cl23 -0.01012 -0.00191 -0.00224
Cl24 0.01156 -0.00174 -0.00235
Cl25 0.00555 -0.00100 -0.00354
Cl26 0.00053 -0.00045 -0.00047
Cl27 0.00003 0.00043 -0.00096
Cl28 -0.00241 0.00044 -0.00089
Cl29 -0.00016 0.00058 0.00013
Cl30 0.00097 -0.00075 -0.00115
Cl31 -0.00041 0.00161 -0.00549
Cl32 0.00043 -0.00128 -0.00018
Cl33 0.00062 -0.00085 0.00036
Cl34 0.00006 0.00041 0.00111
Cl35 0.00791 0.00260 -0.00001
Cl36 -0.00180 -0.00003 -0.00186
Cl37 -0.00059 0.00118 -0.00063
Cl38 0.00056 -0.00088 -0.00091
Cl39 0.00118 -0.00151 -0.00032
Cl40 -0.00028 0.00061 0.00053
Cl41 -0.00013 0.00184 -0.00070
Cl42 0.00038 -0.00037 0.00000
Bi1 0.00057 0.00057 0.00167
Bi2 0.01531 0.00111 -0.00438
Bi3 0.00532 0.03754 -0.00901
Bi4 -0.12745 -0.00367 -0.00819

Bi4 moved by -0.01500 -0.00004 -0.00003
Al1 -0.00562 -0.00576 -0.03657
Al2 0.00002 -0.00076 -0.00041
Al3 -0.00114 -0.00038 0.00012
Al4 0.00160 0.00021 0.00024
Al5 0.00009 0.00055 0.00048
Al6 -0.00063 -0.00098 -0.00399
Al7 -0.00129 0.00039 0.00286
Al8 -0.00481 0.00097 0.00096
Al9 0.00262 -0.00020 -0.00001
Al10 0.00117 -0.00150 0.00332
Cl1 -0.00255 0.00780 -0.00486
Cl2 -0.00310 -0.00248 0.00022
Cl3 0.00502 0.00382 0.00161
Cl4 0.00222 -0.00041 -0.00138
Cl5 -0.00065 0.00127 -0.00013
Cl6 0.00083 -0.00067 -0.00015
Cl7 -0.00044 0.00082 0.00035
Cl8 0.00037 -0.00033 0.00019
Cl9 0.00104 -0.00157 -0.00010
Cl10 -0.00135 0.00058 -0.00005
Cl11 -0.00087 0.00147 -0.00058
Cl12 0.00271 -0.00055 -0.00104
Cl13 0.00023 0.00187 0.00027
Cl14 0.00199 -0.00160 -0.00169
Cl15 -0.04172 0.01012 -0.00675
Cl16 -0.05310 0.01193 0.01159
Cl17 -0.00112 0.00080 0.00002
Cl18 -0.00004 -0.00068 -0.00049
Cl19 -0.00068 0.00067 0.00067
Cl20 0.00012 0.00008 -0.00245
Cl21 0.00035 -0.00115 0.00051
Cl22 0.00012 0.00088 0.00135
Cl23 0.00914 0.00218 0.00301
Cl24 -0.00765 -0.00008 -0.00117
Cl25 -0.00591 0.00220 0.00505
Cl26 0.00020 -0.00061 0.00000
Cl27 0.00127 -0.00156 0.00013
Cl28 0.00235 0.00213 0.00322
Cl29 -0.00005 0.00082 0.00022
Cl30 0.00133 -0.00072 0.00009
Cl31 -0.00003 -0.00089 0.00582
Cl32 0.00066 -0.00035 -0.00077
Cl33 0.00145 -0.00100 -0.00093
Cl34 -0.00197 0.00050 -0.00011
Cl35 -0.00935 -0.00198 0.00030
Cl36 0.00755 -0.00077 -0.00089
Cl37 0.00036 0.00057 0.00042
Cl38 0.00066 -0.00070 -0.00028
Cl39 0.00001 -0.00105 0.00024
Cl40 -0.00022 0.00048 0.00057
Cl41 -0.00085 0.00038 0.00075
Cl42 -0.00073 0.00002 -0.00121
Bi1 -0.00133 0.00088 -0.00004
Bi2 -0.01505 0.00160 0.00286
Bi3 -0.00753 -0.03350 0.00898
Bi4 0.12429 0.00624 0.00960

Bi4 moved by 0.00367 0.01454 -0.00002
Al1 0.00335 -0.00248 0.00474
Al2 0.00418 0.00453 -0.00059
Al3 -0.00114 -0.00105 -0.00134
Al4 0.00000 0.00001 -0.00195
Al5 -0.00025 0.00302 0.00278
Al6 0.00002 -0.00156 -0.00049
Al7 -0.00028 0.00272 0.00145
Al8 0.00053 0.00243 0.00505
Al9 -0.00040 -0.01394 -0.02932
Al10 0.00124 0.00383 -0.00451
Cl1 -0.00092 -0.00355 0.00282
Cl2 0.00165 0.04947 -0.00427
Cl3 -0.00262 -0.00083 -0.00059
Cl4 0.00033 -0.00004 -0.00067
Cl5 -0.00070 -0.00119 -0.00013
Cl6 -0.00059 -0.00132 -0.00201
Cl7 -0.00068 -0.00055 0.00190
Cl8 0.00023 0.00037 -0.00070
Cl9 0.00135 -0.00074 0.00002
Cl10 -0.00089 0.00139 -0.00003
Cl11 -0.00100 -0.00026 0.00097
Cl12 0.00182 -0.00085 -0.00072
Cl13 -0.00112 0.00204 0.00003
Cl14 0.00076 -0.00028 -0.00340
Cl15 0.01594 0.00340 -0.00041
Cl16 0.00173 0.00405 -0.00060
Cl17 -0.00312 -0.00029 0.00251
Cl18 0.00326 0.00065 0.00296
Cl19 -0.00068 0.00039 0.00049
Cl20 0.00024 -0.00276 0.00302
Cl21 0.00135 -0.00005 0.00000
Cl22 -0.00084 0.00094 0.00073
Cl23 -0.00247 0.00038 0.00045
Cl24 0.00319 0.00360 0.00317
Cl25 -0.00020 0.01756 0.01553
Cl26 0.00000 -0.00146 0.00009
Cl27 0.00147 -0.00285 -0.00065
Cl28 -0.00321 0.00009 -0.00090
Cl29 0.00032 0.00190 0.00019
Cl30 0.00106 -0.00055 -0.00047
Cl31 -0.00090 0.00203 0.00005
Cl32 0.00092 -0.00320 -0.00056
Cl33 0.00023 -0.00252 0.00020
Cl34 -0.00069 0.00040 0.00188
Cl35 -0.01639 0.05240 -0.00254
Cl36 -0.00646 -0.00252 -0.00518
Cl37 -0.00030 0.00098 -0.00156
Cl38 0.00059 -0.00113 0.00031
Cl39 -0.00213 -0.00526 0.00473
Cl40 -0.00060 -0.00003 0.00013
Cl41 -0.00053 0.00097 0.00026
Cl42 -0.00003 -0.00052 0.00079
Bi1 -0.00074 -0.00131 0.00224
Bi2 0.00191 0.00142 -0.00344
Bi3 0.03862 0.01635 -0.00606
Bi4 -0.03642 -0.12425 0.01361

Bi4 moved by -0.00367 -0.01454 0.00002
Al1 -0.00510 0.00462 -0.00656
Al2 -0.00509 -0.00329 0.00036
Al3 -0.00098 0.00185 0.00474
Al4 0.00077 -0.00100 0.00229
Al5 0.00016 -0.00410 -0.00125
Al6 -0.00090 0.00000 0.00108
Al7 -0.00168 -0.00111 -0.00189
Al8 -0.00174 -0.00225 -0.00281
Al9 -0.00170 0.01618 0.02976
Al10 -0.00040 -0.00370 0.00329
Cl1 0.00012 0.00442 -0.00291
Cl2 0.00039 -0.05079 0.00249
Cl3 0.00239 -0.00160 0.00032
Cl4 -0.00186 0.00085 0.00298
Cl5 -0.00251 0.00389 -0.00019
Cl6 0.00308 0.00037 0.00132
Cl7 0.00012 0.00160 -0.00080
Cl8 0.00078 -0.00121 -0.00033
Cl9 -0.00012 -0.00262 -0.00055
Cl10 -0.00056 -0.00086 -0.00005
Cl11 -0.00003 0.00194 -0.00022
Cl12 0.00080 -0.00030 -0.00033
Cl13 -0.00025 0.00216 0.00081
Cl14 0.00107 -0.00239 -0.00083
Cl15 -0.01180 -0.01062 -0.00035
Cl16 -0.00635 -0.00266 0.00355
Cl17 0.00257 -0.00014 -0.00255
Cl18 -0.00111 -0.00331 -0.00582
Cl19 -0.00061 0.00001 0.00094
Cl20 0.00042 0.00118 -0.00377
Cl21 0.00095 -0.00100 -0.00007
Cl22 -0.00049 0.00073 0.00054
Cl23 0.00151 -0.00006 0.00033
Cl24 0.00074 -0.00543 -0.00650
Cl25 -0.00010 -0.01626 -0.01398
Cl26 0.00072 0.00039 -0.00054
Cl27 -0.00020 0.00170 -0.00019
Cl28 0.00318 0.00246 0.00321
Cl29 -0.00051 -0.00049 0.00015
Cl30 0.00123 -0.00092 -0.00058
Cl31 0.00046 -0.00135 0.00035
Cl32 0.00015 0.00162 -0.00041
Cl33 0.00184 0.00067 -0.00077
Cl34 -0.00121 0.00051 -0.00088
Cl35 0.01501 -0.05623 0.00335
Cl36 0.01231 0.00173 0.00245
Cl37 0.00007 0.00076 0.00135
Cl38 0.00064 -0.00044 -0.00148
Cl39 0.00330 0.00267 -0.00478
Cl40 0.00009 0.00113 0.00097
Cl41 -0.00046 0.00124 -0.00019
Cl42 -0.00031 0.00017 -0.00199
Bi1 -0.00002 0.00278 -0.00058
Bi2 -0.00166 0.00116 0.00191
Bi3 -0.04129 -0.01203 0.00603
Bi4 0.03415 0.12739 -0.01039

Bi4 moved by 0.00012 0.00059 0.01499
Al1 0.03514 -0.00056 0.00444
Al2 -0.00277 -0.00491 0.00192
Al3 0.00324 0.00020 0.01285
Al4 0.00023 -0.00360 0.00566
Al5 -0.00018 0.00129 -0.00415
Al6 0.00154 -0.00373 0.01118
Al7 -0.00225 0.00235 0.00582
Al8 -0.00167 -0.00124 -0.00169
Al9 -0.00030 -0.02982 0.02340
Al10 0.00098 0.00022 0.00028
Cl1 -0.00032 0.00011 0.00106
Cl2 0.00135 -0.01347 0.01175
Cl3 -0.00603 -0.00452 0.00095
Cl4 0.00075 -0.00036 -0.00056
Cl5 -0.00210 0.00147 0.00046
Cl6 0.00287 0.00037 0.00143
Cl7 0.00004 0.00153 -0.00218
Cl8 -0.00333 0.00099 -0.00758
Cl9 -0.00003 -0.00179 -0.00160
Cl10 -0.00336 0.00170 -0.00727
Cl11 -0.00019 -0.00042 0.00023
Cl12 0.00134 -0.00064 -0.00102
Cl13 -0.00036 0.00106 0.00357
Cl14 0.00117 -0.00162 -0.00142
Cl15 -0.00073 -0.00540 0.00666
Cl16 -0.00129 0.00055 0.01200
Cl17 0.00388 0.00589 -0.00264
Cl18 -0.00344 0.00025 -0.00651
Cl19 -0.00090 -0.00022 -0.00353
Cl20 0.00065 0.00125 0.00072
Cl21 0.00127 0.00139 -0.00155
Cl22 -0.00170 0.00055 -0.00221
Cl23 -0.00238 -0.00005 0.00114
Cl24 -0.00912 0.00294 0.05211
Cl25 -0.00266 0.02396 0.04676
Cl26 0.00071 -0.00004 -0.00229
Cl27 0.00102 -0.00069 0.00041
Cl28 0.00003 0.00210 0.00381
Cl29 -0.00216 0.00033 -0.00112
Cl30 0.00107 -0.00121 -0.00448
Cl31 -0.00323 0.00401 -0.00373
Cl32 0.00056 -0.00192 0.00239
Cl33 0.00123 -0.00111 -0.00098
Cl34 -0.00096 0.00048 -0.00076
Cl35 0.00273 0.00253 0.00621
Cl36 0.00386 0.00051 0.00098
Cl37 0.00012 0.00093 -0.00009
Cl38 0.00039 -0.00029 -0.00410
Cl39 0.00146 0.00119 -0.00117
Cl40 0.00070 0.00092 0.00102
Cl41 -0.00043 0.00186 -0.00141
Cl42 -0.00049 -0.00054 -0.00262
Bi1 0.00107 0.00222 0.00364
Bi2 0.00303 0.00283 -0.00586
Bi3 -0.00829 0.00018 -0.00801
Bi4 -0.01176 0.00995 -0.14228

Bi4 moved by -0.00012 -0.00059 -0.01499
Al1 -0.03631 0.00274 -0.00615
Al2 0.00186 0.00618 -0.00210
Al3 -0.00539 0.00062 -0.00943
Al4 0.00052 0.00258 -0.00533
Al5 0.00008 -0.00234 0.00570
Al6 -0.00240 0.00212 -0.01055
Al7 0.00027 -0.00069 -0.00629
Al8 0.00047 0.00139 0.00400
Al9 -0.00179 0.03255 -0.02293
Al10 -0.00012 -0.00005 -0.00159
Cl1 -0.00048 0.00075 -0.00110
Cl2 0.00082 0.00960 -0.01233
Cl3 0.00573 0.00201 -0.00118
Cl4 -0.00227 0.00115 0.00290
Cl5 -0.00113 0.00122 -0.00079
Cl6 -0.00036 -0.00132 -0.00216
Cl7 -0.00060 -0.00048 0.00329
Cl8 0.00431 -0.00181 0.00651
Cl9 0.00127 -0.00158 0.00106
Cl10 0.00192 -0.00117 0.00719
Cl11 -0.00083 0.00207 0.00053
Cl12 0.00129 -0.00052 -0.00002
Cl13 -0.00102 0.00314 -0.00272
Cl14 0.00065 -0.00103 -0.00283
Cl15 0.00504 -0.00190 -0.00743
Cl16 -0.00342 0.00086 -0.00905
Cl17 -0.00444 -0.00640 0.00258
Cl18 0.00560 -0.00296 0.00365
Cl19 -0.00038 0.00059 0.00493
Cl20 0.00002 -0.00281 -0.00140
Cl21 0.00103 -0.00241 0.00147
Cl22 0.00036 0.00112 0.00346
Cl23 0.00139 0.00034 -0.00035
Cl24 0.01330 -0.00442 -0.05149
Cl25 0.00259 -0.02371 -0.04951
Cl26 0.00001 -0.00102 0.00182
Cl27 0.00027 -0.00046 -0.00126
Cl28 -0.00010 0.00045 -0.00152
Cl29 0.00198 0.00109 0.00148
Cl30 0.00120 -0.00024 0.00344
Cl31 0.00274 -0.00327 0.00410
Cl32 0.00052 0.00029 -0.00334
Cl33 0.00084 -0.00075 0.00041
Cl34 -0.00094 0.00043 0.00179
Cl35 -0.00417 -0.00199 -0.00589
Cl36 0.00187 -0.00133 -0.00377
Cl37 -0.00035 0.00083 -0.00015
Cl38 0.00084 -0.00130 0.00294
Cl39 -0.00028 -0.00378 0.00111
Cl40 -0.00121 0.00017 0.00006
Cl41 -0.00055 0.00037 0.00147
Cl42 0.00015 0.00018 0.00143
Bi1 -0.00183 -0.00079 -0.00194
Bi2 -0.00276 -0.00020 0.00425
Bi3 0.00619 0.00436 0.00780
Bi4 0.00794 -0.00844 0.14520
```

### The stretched cell

Its vectors, as rows in Å, are:

```
10.1732  -0.0198  -0.0122
 2.5960  10.5076   0.0156
 0.0636   0.5691  13.1081
```

It returned this stress in GPa, positive in tension:

```
 0.1844   0.0023   0.0006
 0.0023   0.1822  -0.0019
 0.0006  -0.0019   0.1844
```

So its pressure is -0.1824 GPa from the relaxed cell's -0.0013, at a volume +1.20% from it. The largest force left on an atom is 3.9 meV/Å. Its displaced cells returned these forces in eV/Å, with the shifts in Å:

```
at rest
Al1 -0.00070 0.00105 -0.00086
Al2 -0.00045 0.00063 -0.00010
Al3 -0.00106 0.00043 0.00171
Al4 0.00037 -0.00052 0.00018
Al5 -0.00004 -0.00053 0.00076
Al6 -0.00042 -0.00077 0.00032
Al7 -0.00096 0.00076 -0.00030
Al8 -0.00059 0.00008 0.00112
Al9 -0.00103 0.00115 0.00032
Al10 0.00042 0.00007 -0.00065
Cl1 -0.00032 0.00028 -0.00003
Cl2 0.00101 -0.00184 -0.00025
Cl3 -0.00019 -0.00101 -0.00010
Cl4 -0.00063 0.00043 0.00116
Cl5 -0.00146 0.00106 -0.00017
Cl6 0.00108 -0.00039 -0.00028
Cl7 -0.00021 0.00030 0.00055
Cl8 0.00044 -0.00018 -0.00051
Cl9 0.00051 -0.00141 -0.00037
Cl10 -0.00058 0.00016 -0.00013
Cl11 -0.00037 0.00061 0.00041
Cl12 0.00118 -0.00050 -0.00050
Cl13 -0.00069 0.00181 0.00028
Cl14 0.00079 -0.00101 -0.00192
Cl15 0.00192 -0.00339 -0.00038
Cl16 -0.00200 0.00056 0.00133
Cl17 -0.00016 -0.00044 0.00000
Cl18 0.00095 -0.00122 -0.00133
Cl19 -0.00052 -0.00005 0.00064
Cl20 0.00029 -0.00052 -0.00026
Cl21 0.00101 -0.00028 -0.00007
Cl22 -0.00058 0.00072 0.00052
Cl23 -0.00047 -0.00004 0.00047
Cl24 0.00179 -0.00080 -0.00137
Cl25 -0.00007 0.00034 0.00061
Cl26 0.00030 -0.00031 -0.00024
Cl27 0.00052 -0.00035 -0.00043
Cl28 0.00009 0.00114 0.00105
Cl29 0.00012 0.00050 0.00017
Cl30 0.00093 -0.00065 -0.00046
Cl31 -0.00014 0.00011 0.00013
Cl32 0.00048 -0.00070 -0.00043
Cl33 0.00090 -0.00067 -0.00031
Cl34 -0.00082 0.00038 0.00040
Cl35 -0.00058 -0.00008 0.00013
Cl36 0.00262 -0.00041 -0.00127
Cl37 -0.00007 0.00060 -0.00007
Cl38 0.00055 -0.00058 -0.00060
Cl39 0.00045 -0.00106 -0.00009
Cl40 -0.00013 0.00048 0.00046
Cl41 -0.00036 0.00087 0.00008
Cl42 -0.00028 -0.00009 -0.00051
Bi1 -0.00035 0.00072 0.00090
Bi2 0.00026 0.00119 -0.00081
Bi3 -0.00113 0.00232 -0.00007
Bi4 -0.00158 0.00106 0.00117

Al1 moved by 0.01500 -0.00003 -0.00002
Al1 -0.14506 -0.00061 -0.00002
Al2 -0.00127 0.00032 -0.00049
Al3 -0.00016 0.00004 0.00220
Al4 0.00029 0.00124 0.00049
Al5 -0.00019 0.00061 -0.00298
Al6 -0.00429 -0.00009 -0.00093
Al7 0.00323 0.00013 0.00035
Al8 -0.00010 0.00054 -0.00001
Al9 -0.00097 -0.00176 0.00250
Al10 0.00041 -0.00117 0.00003
Cl1 -0.00046 0.00006 0.00011
Cl2 0.00085 -0.00008 -0.00126
Cl3 0.01228 -0.00401 0.00037
Cl4 -0.00473 0.00104 0.00054
Cl5 -0.00195 0.00086 0.00028
Cl6 0.00184 -0.00042 0.00044
Cl7 -0.00011 0.00027 0.00038
Cl8 0.00806 -0.00033 -0.00255
Cl9 0.00014 -0.00141 -0.00039
Cl10 -0.00100 0.00052 -0.00099
Cl11 -0.00087 0.00142 -0.00016
Cl12 -0.00105 -0.00174 -0.00240
Cl13 -0.00031 0.00162 0.00240
Cl14 0.00088 -0.00122 -0.00239
Cl15 -0.00227 -0.00326 0.00031
Cl16 0.01155 -0.00067 -0.00275
Cl17 0.00056 0.00018 -0.00025
Cl18 0.00026 -0.00106 -0.00181
Cl19 -0.00090 0.00032 0.00051
Cl20 -0.00016 -0.00016 -0.00016
Cl21 0.00173 -0.00143 -0.00017
Cl22 0.00064 0.00005 -0.00034
Cl23 0.04858 -0.01823 0.00905
Cl24 0.05096 -0.00427 -0.02016
Cl25 0.00052 0.00094 -0.00787
Cl26 0.00038 -0.00072 0.00007
Cl27 0.00049 -0.00088 0.00025
Cl28 -0.00052 0.00112 0.00127
Cl29 -0.00030 0.00045 0.00011
Cl30 0.00128 -0.00091 -0.00051
Cl31 0.00753 0.00160 0.00047
Cl32 0.00302 -0.00738 0.00404
Cl33 -0.00003 -0.00072 -0.00036
Cl34 -0.00067 0.00044 0.00004
Cl35 -0.00308 -0.00321 0.00001
Cl36 0.00133 -0.00044 -0.00045
Cl37 -0.00014 0.00050 -0.00010
Cl38 0.00009 -0.00023 -0.00108
Cl39 0.00072 -0.00068 -0.00036
Cl40 0.00028 0.00034 0.00100
Cl41 0.00015 0.00038 0.00016
Cl42 -0.00043 -0.00006 -0.00066
Bi1 -0.00024 0.00146 0.00245
Bi2 0.00535 0.03397 -0.01313
Bi3 0.00572 0.00180 -0.00163
Bi4 0.00218 0.00492 0.03654

Al1 moved by -0.01500 0.00003 0.00002
Al1 0.14391 0.00232 -0.00124
Al2 0.00037 0.00094 0.00029
Al3 -0.00197 0.00081 0.00125
Al4 0.00047 -0.00229 -0.00013
Al5 0.00012 -0.00166 0.00449
Al6 0.00345 -0.00136 0.00142
Al7 -0.00515 0.00141 -0.00093
Al8 -0.00109 -0.00037 0.00223
Al9 -0.00109 0.00407 -0.00187
Al10 0.00044 0.00130 -0.00132
Cl1 -0.00018 0.00051 -0.00017
Cl2 0.00116 -0.00362 0.00076
Cl3 -0.01260 0.00151 -0.00050
Cl4 0.00350 -0.00018 0.00177
Cl5 -0.00097 0.00126 -0.00062
Cl6 0.00031 -0.00036 -0.00100
Cl7 -0.00030 0.00033 0.00073
Cl8 -0.00715 -0.00018 0.00100
Cl9 0.00089 -0.00140 -0.00035
Cl10 -0.00015 -0.00021 0.00073
Cl11 0.00013 -0.00020 0.00097
Cl12 0.00341 0.00073 0.00139
Cl13 -0.00107 0.00201 -0.00184
Cl14 0.00071 -0.00081 -0.00145
Cl15 0.00608 -0.00352 -0.00108
Cl16 -0.01568 0.00192 0.00593
Cl17 -0.00089 -0.00107 0.00025
Cl18 0.00164 -0.00138 -0.00085
Cl19 -0.00014 -0.00044 0.00077
Cl20 0.00074 -0.00086 -0.00036
Cl21 0.00026 0.00088 0.00003
Cl22 -0.00177 0.00139 0.00138
Cl23 -0.04375 0.01783 -0.00812
Cl24 -0.05345 0.00309 0.01739
Cl25 -0.00068 -0.00026 0.00915
Cl26 0.00022 0.00010 -0.00054
Cl27 0.00056 0.00018 -0.00111
Cl28 0.00071 0.00116 0.00084
Cl29 0.00054 0.00056 0.00023
Cl30 0.00059 -0.00040 -0.00037
Cl31 -0.00778 -0.00086 -0.00031
Cl32 -0.00204 0.00594 -0.00489
Cl33 0.00183 -0.00062 -0.00025
Cl34 -0.00098 0.00031 0.00076
Cl35 0.00193 0.00306 0.00025
Cl36 0.00392 -0.00038 -0.00208
Cl37 0.00000 0.00070 -0.00003
Cl38 0.00100 -0.00094 -0.00012
Cl39 0.00017 -0.00143 0.00019
Cl40 -0.00054 0.00062 -0.00008
Cl41 -0.00088 0.00135 0.00002
Cl42 -0.00014 -0.00013 -0.00036
Bi1 -0.00049 -0.00003 -0.00065
Bi2 -0.00485 -0.03134 0.01140
Bi3 -0.00798 0.00282 0.00148
Bi4 -0.00530 -0.00281 -0.03446

Al1 moved by 0.00360 0.01456 0.00002
Al1 -0.03717 -0.13533 0.00509
Al2 -0.00075 0.00109 -0.00145
Al3 -0.00116 -0.00069 0.00267
Al4 0.00426 0.00312 -0.00032
Al5 0.00059 0.00200 -0.00277
Al6 -0.00113 -0.01523 -0.03025
Al7 0.00070 0.00220 0.00296
Al8 -0.00005 0.00191 0.00174
Al9 -0.00082 -0.00010 0.00050
Al10 0.00063 0.00260 0.00090
Cl1 -0.00008 -0.00168 0.00006
Cl2 0.00097 -0.00025 -0.00016
Cl3 -0.01449 0.04302 -0.00287
Cl4 -0.00838 -0.00040 -0.00240
Cl5 -0.00211 -0.00001 0.00022
Cl6 0.00141 -0.00045 0.00077
Cl7 -0.00052 -0.00052 0.00074
Cl8 0.00247 0.02105 0.01100
Cl9 0.00070 -0.00061 -0.00070
Cl10 -0.00072 0.00034 -0.00048
Cl11 0.00001 -0.00081 0.00012
Cl12 -0.00197 -0.00123 -0.00207
Cl13 -0.00056 0.00089 0.00331
Cl14 0.00067 -0.00136 -0.00124
Cl15 -0.00142 -0.00356 0.00034
Cl16 -0.00335 0.01219 0.00779
Cl17 0.00007 -0.00011 0.00007
Cl18 0.00085 -0.00099 -0.00133
Cl19 -0.00065 0.00076 -0.00038
Cl20 0.00011 -0.00057 -0.00044
Cl21 -0.00180 -0.00057 0.00242
Cl22 0.00206 0.00271 0.00436
Cl23 0.00665 0.00995 0.00069
Cl24 0.01085 0.00714 -0.00448
Cl25 -0.00013 0.00103 -0.00123
Cl26 -0.00002 -0.00120 0.00079
Cl27 0.00013 -0.00131 0.00011
Cl28 0.00034 0.00094 0.00102
Cl29 0.00020 0.00117 0.00002
Cl30 0.00063 0.00079 -0.00189
Cl31 0.00378 0.05366 0.00697
Cl32 -0.00011 -0.00327 0.00226
Cl33 0.00110 -0.00240 -0.00029
Cl34 -0.00222 -0.00033 -0.00086
Cl35 -0.00199 -0.00025 -0.00004
Cl36 0.00276 -0.00056 -0.00188
Cl37 -0.00016 0.00050 0.00027
Cl38 0.00039 -0.00058 -0.00163
Cl39 0.00046 -0.00114 0.00001
Cl40 -0.00001 0.00021 0.00135
Cl41 -0.00234 -0.00251 0.00409
Cl42 -0.00064 -0.00063 -0.00095
Bi1 -0.00006 -0.00086 -0.00147
Bi2 0.03595 0.00952 -0.00764
Bi3 -0.00029 0.00385 -0.00181
Bi4 0.00633 -0.00315 0.00840

Al1 moved by -0.00360 -0.01456 -0.00002
Al1 0.03544 0.13754 -0.00723
Al2 -0.00016 0.00017 0.00126
Al3 -0.00096 0.00154 0.00076
Al4 -0.00353 -0.00417 0.00071
Al5 -0.00066 -0.00304 0.00429
Al6 0.00030 0.01384 0.03113
Al7 -0.00262 -0.00069 -0.00353
Al8 -0.00114 -0.00174 0.00049
Al9 -0.00125 0.00237 0.00015
Al10 0.00020 -0.00245 -0.00221
Cl1 -0.00056 0.00222 -0.00010
Cl2 0.00104 -0.00341 -0.00035
Cl3 0.01414 -0.04019 0.00170
Cl4 0.00708 0.00125 0.00470
Cl5 -0.00082 0.00213 -0.00057
Cl6 0.00074 -0.00033 -0.00133
Cl7 0.00011 0.00111 0.00035
Cl8 -0.00161 -0.02162 -0.01231
Cl9 0.00033 -0.00221 -0.00004
Cl10 -0.00044 -0.00003 0.00023
Cl11 -0.00074 0.00204 0.00069
Cl12 0.00431 0.00024 0.00108
Cl13 -0.00082 0.00273 -0.00273
Cl14 0.00092 -0.00067 -0.00261
Cl15 0.00522 -0.00325 -0.00110
Cl16 -0.00068 -0.01092 -0.00487
Cl17 -0.00039 -0.00076 -0.00008
Cl18 0.00105 -0.00146 -0.00134
Cl19 -0.00039 -0.00085 0.00167
Cl20 0.00047 -0.00047 -0.00008
Cl21 0.00384 0.00001 -0.00260
Cl22 -0.00325 -0.00129 -0.00338
Cl23 -0.00789 -0.01002 0.00023
Cl24 -0.00692 -0.00869 0.00169
Cl25 -0.00002 -0.00034 0.00242
Cl26 0.00063 0.00058 -0.00128
Cl27 0.00091 0.00061 -0.00097
Cl28 -0.00017 0.00134 0.00108
Cl29 0.00004 -0.00017 0.00032
Cl30 0.00123 -0.00210 0.00098
Cl31 -0.00411 -0.05860 -0.00539
Cl32 0.00106 0.00189 -0.00314
Cl33 0.00069 0.00106 -0.00032
Cl34 0.00060 0.00107 0.00165
Cl35 0.00083 0.00007 0.00031
Cl36 0.00248 -0.00026 -0.00066
Cl37 0.00001 0.00070 -0.00041
Cl38 0.00070 -0.00057 0.00043
Cl39 0.00044 -0.00097 -0.00018
Cl40 -0.00024 0.00076 -0.00044
Cl41 0.00162 0.00427 -0.00394
Cl42 0.00007 0.00044 -0.00007
Bi1 -0.00065 0.00231 0.00328
Bi2 -0.03511 -0.00714 0.00596
Bi3 -0.00197 0.00083 0.00166
Bi4 -0.00940 0.00529 -0.00597

Al1 moved by 0.00007 0.00065 0.01499
Al1 -0.00094 0.00153 -0.15829
Al2 -0.00041 -0.00066 0.00369
Al3 -0.00086 0.00134 0.00237
Al4 -0.00074 -0.00397 0.00095
Al5 0.00036 -0.00124 0.00187
Al6 -0.00054 -0.03304 0.01482
Al7 -0.00176 0.00014 -0.00247
Al8 -0.00126 0.00086 0.00469
Al9 -0.00026 0.00021 0.00690
Al10 0.00020 0.00115 -0.00425
Cl1 -0.00011 -0.00081 0.00205
Cl2 0.00092 -0.00022 -0.00328
Cl3 0.00218 -0.00566 0.00989
Cl4 0.00037 0.00105 0.00299
Cl5 -0.00126 0.00123 -0.00072
Cl6 0.00094 -0.00039 -0.00136
Cl7 0.00002 0.00032 -0.00053
Cl8 -0.00040 0.02484 0.05407
Cl9 -0.00087 -0.00119 -0.00071
Cl10 -0.00014 -0.00017 -0.00204
Cl11 -0.00011 0.00051 0.00106
Cl12 0.00148 0.00019 0.00139
Cl13 -0.00044 0.00374 0.00073
Cl14 0.00128 -0.00116 -0.00639
Cl15 -0.00716 -0.00572 0.00134
Cl16 -0.02146 0.01259 0.04553
Cl17 0.00011 0.00011 -0.00086
Cl18 0.00056 -0.00160 -0.00343
Cl19 -0.00056 -0.00029 0.00168
Cl20 0.00046 -0.00102 0.00172
Cl21 0.00380 0.00452 -0.00156
Cl22 -0.00544 0.00229 -0.00357
Cl23 -0.00102 -0.00118 0.01011
Cl24 0.00024 0.00004 0.01292
Cl25 -0.00049 0.00147 -0.00162
Cl26 0.00046 0.00027 -0.00194
Cl27 0.00074 -0.00102 -0.00062
Cl28 -0.00008 0.00107 0.00063
Cl29 -0.00091 0.00013 0.00011
Cl30 -0.00158 0.00109 -0.00688
Cl31 -0.00053 -0.00290 0.01466
Cl32 0.00051 -0.00103 0.00029
Cl33 0.00082 -0.00074 0.00020
Cl34 0.00007 0.00104 0.00179
Cl35 -0.00306 -0.00190 0.00063
Cl36 0.00284 -0.00069 -0.00211
Cl37 0.00003 0.00142 -0.00241
Cl38 0.00068 -0.00074 -0.00044
Cl39 0.00065 -0.00069 -0.00112
Cl40 -0.00047 0.00035 -0.00106
Cl41 -0.00010 0.00203 0.00024
Cl42 0.00044 0.00028 0.00002
Bi1 0.00475 -0.00001 0.01155
Bi2 -0.00669 -0.00155 -0.00642
Bi3 0.00036 0.00585 -0.00331
Bi4 0.03436 -0.00206 0.00655

Al1 moved by -0.00007 -0.00065 -0.01499
Al1 -0.00027 0.00092 0.15632
Al2 -0.00050 0.00193 -0.00387
Al3 -0.00127 -0.00047 0.00104
Al4 0.00148 0.00291 -0.00060
Al5 -0.00044 0.00018 -0.00031
Al6 -0.00032 0.03114 -0.01409
Al7 -0.00016 0.00138 0.00185
Al8 0.00008 -0.00071 -0.00246
Al9 -0.00180 0.00208 -0.00625
Al10 0.00063 -0.00101 0.00294
Cl1 -0.00054 0.00137 -0.00210
Cl2 0.00109 -0.00347 0.00278
Cl3 -0.00253 0.00327 -0.00998
Cl4 -0.00160 -0.00018 -0.00065
Cl5 -0.00167 0.00090 0.00037
Cl6 0.00121 -0.00039 0.00079
Cl7 -0.00043 0.00027 0.00163
Cl8 0.00107 -0.02389 -0.04934
Cl9 0.00188 -0.00163 -0.00002
Cl10 -0.00101 0.00048 0.00178
Cl11 -0.00062 0.00072 -0.00024
Cl12 0.00089 -0.00119 -0.00237
Cl13 -0.00095 -0.00014 -0.00020
Cl14 0.00031 -0.00086 0.00255
Cl15 0.01105 -0.00105 -0.00212
Cl16 0.01770 -0.01274 -0.04846
Cl17 -0.00044 -0.00100 0.00085
Cl18 0.00134 -0.00084 0.00077
Cl19 -0.00048 0.00018 -0.00038
Cl20 0.00012 -0.00003 -0.00225
Cl21 -0.00177 -0.00502 0.00141
Cl22 0.00425 -0.00081 0.00460
Cl23 -0.00046 0.00117 -0.00920
Cl24 0.00393 -0.00169 -0.01573
Cl25 0.00033 -0.00079 0.00281
Cl26 0.00014 -0.00089 0.00146
Cl27 0.00030 0.00034 -0.00025
Cl28 0.00025 0.00121 0.00147
Cl29 0.00114 0.00088 0.00023
Cl30 0.00343 -0.00240 0.00596
Cl31 0.00025 0.00339 -0.01446
Cl32 0.00044 -0.00033 -0.00120
Cl33 0.00098 -0.00059 -0.00081
Cl34 -0.00171 -0.00028 -0.00098
Cl35 0.00192 0.00175 -0.00037
Cl36 0.00239 -0.00012 -0.00044
Cl37 -0.00017 -0.00021 0.00227
Cl38 0.00042 -0.00042 -0.00074
Cl39 0.00025 -0.00143 0.00095
Cl40 0.00021 0.00062 0.00198
Cl41 -0.00063 -0.00028 -0.00006
Cl42 -0.00101 -0.00046 -0.00103
Bi1 -0.00544 0.00145 -0.00974
Bi2 0.00714 0.00385 0.00489
Bi3 -0.00261 -0.00123 0.00321
Bi4 -0.03780 0.00420 -0.00421

Al2 moved by 0.01500 -0.00003 -0.00002
Al1 -0.00152 0.00095 -0.00081
Al2 -0.15661 -0.00457 -0.00426
Al3 0.00475 0.00137 0.00379
Al4 -0.00420 0.00192 0.00049
Al5 -0.00065 0.00680 0.03486
Al6 -0.00091 0.00113 0.00051
Al7 -0.00011 0.00070 0.00096
Al8 0.00495 0.00281 0.00108
Al9 0.00213 0.03439 -0.00881
Al10 0.00020 0.00082 0.00109
Cl1 -0.00031 0.00007 -0.00005
Cl2 0.00112 -0.00586 0.00514
Cl3 0.00028 -0.00068 -0.00027
Cl4 -0.00127 0.00043 0.00095
Cl5 -0.00659 -0.00099 -0.00312
Cl6 0.01751 -0.00235 -0.00504
Cl7 0.00863 -0.00178 -0.00214
Cl8 0.00058 -0.00023 -0.00065
Cl9 -0.00086 -0.00048 -0.00071
Cl10 -0.00262 -0.00337 -0.00250
Cl11 -0.00034 0.00064 0.00031
Cl12 0.00031 -0.00103 -0.00214
Cl13 -0.00091 0.00433 -0.00569
Cl14 0.00024 -0.00148 -0.00176
Cl15 0.00137 -0.00335 -0.00025
Cl16 -0.00126 0.00060 0.00160
Cl17 0.01540 -0.00314 0.00021
Cl18 -0.00460 -0.00456 -0.00190
Cl19 -0.00108 0.00002 0.00012
Cl20 0.00030 -0.00041 -0.00033
Cl21 0.00171 -0.00055 -0.00029
Cl22 -0.00071 0.00064 0.00058
Cl23 -0.00019 0.00042 0.00038
Cl24 0.00227 -0.00069 -0.00085
Cl25 0.00067 0.00019 0.00072
Cl26 0.00918 -0.00189 -0.00066
Cl27 -0.00112 -0.00412 -0.00246
Cl28 -0.00110 0.00113 0.00192
Cl29 -0.00098 -0.00004 0.00006
Cl30 0.00122 -0.00079 -0.00075
Cl31 -0.00003 -0.00027 0.00035
Cl32 0.00132 -0.00078 -0.00044
Cl33 0.00052 -0.00075 -0.00053
Cl34 0.00000 -0.00010 0.00065
Cl35 -0.00105 -0.00208 0.00043
Cl36 0.00139 -0.00093 -0.00183
Cl37 -0.00083 0.00039 0.00053
Cl38 0.00015 -0.00049 -0.00156
Cl39 0.05160 -0.01668 0.00522
Cl40 0.06164 -0.00380 -0.01275
Cl41 0.00063 -0.00040 -0.00009
Cl42 0.00112 -0.00092 -0.00145
Bi1 -0.00022 0.00007 0.00109
Bi2 0.00114 0.00121 0.00377
Bi3 -0.00020 0.00254 -0.00135
Bi4 -0.00207 0.00599 -0.00138

Al2 moved by -0.01500 0.00003 0.00002
Al1 0.00011 0.00115 -0.00090
Al2 0.15556 0.00631 0.00337
Al3 -0.00689 -0.00054 -0.00038
Al4 0.00495 -0.00304 0.00001
Al5 0.00050 -0.00779 -0.03301
Al6 0.00004 -0.00266 0.00013
Al7 -0.00180 0.00082 -0.00157
Al8 -0.00613 -0.00263 0.00116
Al9 -0.00415 -0.03243 0.00955
Al10 0.00065 -0.00068 -0.00239
Cl1 -0.00033 0.00049 0.00000
Cl2 0.00088 0.00224 -0.00570
Cl3 -0.00066 -0.00134 0.00006
Cl4 0.00002 0.00043 0.00136
Cl5 0.00366 0.00311 0.00277
Cl6 -0.01528 0.00142 0.00395
Cl7 -0.00911 0.00251 0.00377
Cl8 0.00030 -0.00014 -0.00036
Cl9 0.00188 -0.00232 -0.00002
Cl10 0.00147 0.00373 0.00227
Cl11 -0.00040 0.00058 0.00051
Cl12 0.00205 0.00002 0.00114
Cl13 -0.00046 -0.00069 0.00618
Cl14 0.00134 -0.00055 -0.00208
Cl15 0.00246 -0.00344 -0.00051
Cl16 -0.00274 0.00052 0.00105
Cl17 -0.01576 0.00278 -0.00032
Cl18 0.00651 0.00212 -0.00077
Cl19 0.00004 -0.00012 0.00117
Cl20 0.00028 -0.00062 -0.00020
Cl21 0.00032 0.00001 0.00012
Cl22 -0.00045 0.00081 0.00046
Cl23 -0.00075 -0.00051 0.00056
Cl24 0.00131 -0.00092 -0.00189
Cl25 -0.00084 0.00049 0.00050
Cl26 -0.00856 0.00075 0.00029
Cl27 0.00216 0.00339 0.00156
Cl28 0.00128 0.00114 0.00016
Cl29 0.00122 0.00106 0.00029
Cl30 0.00064 -0.00050 -0.00016
Cl31 -0.00025 0.00049 -0.00009
Cl32 -0.00035 -0.00063 -0.00042
Cl33 0.00128 -0.00059 -0.00008
Cl34 -0.00165 0.00086 0.00012
Cl35 -0.00011 0.00193 -0.00018
Cl36 0.00385 0.00010 -0.00072
Cl37 0.00068 0.00079 -0.00067
Cl38 0.00094 -0.00066 0.00038
Cl39 -0.05671 0.01450 -0.00546
Cl40 -0.05572 0.00462 0.01405
Cl41 -0.00133 0.00215 0.00024
Cl42 -0.00172 0.00074 0.00042
Bi1 -0.00051 0.00137 0.00069
Bi2 -0.00062 0.00118 -0.00538
Bi3 -0.00204 0.00210 0.00124
Bi4 -0.00108 -0.00391 0.00371

Al2 moved by 0.00360 0.01456 0.00002
Al1 -0.00120 0.00156 -0.00212
Al2 -0.04299 -0.14434 0.00264
Al3 0.00257 0.00208 0.00233
Al4 0.00104 -0.01555 -0.03052
Al5 0.00852 -0.00324 0.00923
Al6 0.00334 0.00275 -0.00004
Al7 -0.00100 -0.00044 0.00059
Al8 0.00165 0.00140 0.00049
Al9 0.03259 0.00881 -0.00338
Al10 0.00094 -0.00144 -0.00311
Cl1 -0.00037 0.00003 0.00004
Cl2 -0.00159 -0.00300 0.00492
Cl3 -0.00012 -0.00072 -0.00004
Cl4 -0.00084 0.00061 0.00121
Cl5 -0.00273 0.00150 -0.00069
Cl6 0.00026 0.01084 0.00913
Cl7 0.00048 0.02209 0.01185
Cl8 0.00020 -0.00099 -0.00027
Cl9 0.00163 -0.00227 -0.00026
Cl10 -0.00608 -0.00102 -0.00278
Cl11 -0.00026 0.00167 0.00046
Cl12 0.00106 -0.00028 -0.00057
Cl13 -0.00134 0.00467 -0.00055
Cl14 0.00072 -0.00284 -0.00203
Cl15 0.00103 -0.00424 -0.00001
Cl16 -0.00174 0.00059 0.00240
Cl17 -0.00998 0.04576 -0.00758
Cl18 -0.00072 -0.00133 -0.00156
Cl19 -0.00095 -0.00016 -0.00038
Cl20 0.00031 -0.00073 0.00031
Cl21 -0.00118 -0.00381 0.00379
Cl22 -0.00096 0.00021 -0.00007
Cl23 -0.00029 0.00013 0.00053
Cl24 0.00223 -0.00080 0.00012
Cl25 -0.00344 -0.00432 0.00438
Cl26 0.00108 0.05595 0.00504
Cl27 -0.00197 -0.00071 -0.00057
Cl28 0.00070 0.00091 0.00108
Cl29 -0.00019 -0.00178 0.00053
Cl30 -0.00015 -0.00177 -0.00191
Cl31 -0.00049 -0.00081 0.00115
Cl32 -0.00052 0.00013 -0.00185
Cl33 0.00137 0.00006 -0.00013
Cl34 -0.00134 0.00181 -0.00057
Cl35 -0.00123 -0.00216 0.00057
Cl36 0.00213 -0.00077 -0.00174
Cl37 -0.00027 0.00028 0.00027
Cl38 0.00029 0.00027 -0.00152
Cl39 0.01008 0.01041 -0.00049
Cl40 0.01196 0.00827 -0.00100
Cl41 -0.00285 0.00090 0.00244
Cl42 0.00183 0.00186 0.00363
Bi1 -0.00136 0.00446 0.00264
Bi2 0.00082 -0.00028 -0.00065
Bi3 -0.00034 0.00389 -0.00025
Bi4 -0.00034 0.00588 -0.00512

Al2 moved by -0.00360 -0.01456 -0.00002
Al1 -0.00020 0.00054 0.00041
Al2 0.04292 0.14620 -0.00277
Al3 -0.00472 -0.00120 0.00110
Al4 -0.00032 0.01436 0.03067
Al5 -0.00866 0.00214 -0.00778
Al6 -0.00418 -0.00428 0.00065
Al7 -0.00092 0.00197 -0.00118
Al8 -0.00283 -0.00126 0.00174
Al9 -0.03501 -0.00651 0.00406
Al10 -0.00009 0.00156 0.00179
Cl1 -0.00028 0.00053 -0.00009
Cl2 0.00363 -0.00069 -0.00546
Cl3 -0.00026 -0.00131 -0.00017
Cl4 -0.00041 0.00025 0.00111
Cl5 -0.00018 0.00064 0.00036
Cl6 0.00190 -0.01176 -0.00980
Cl7 -0.00088 -0.02130 -0.01042
Cl8 0.00068 0.00061 -0.00073
Cl9 -0.00062 -0.00054 -0.00047
Cl10 0.00498 0.00133 0.00253
Cl11 -0.00048 -0.00044 0.00036
Cl12 0.00130 -0.00072 -0.00043
Cl13 -0.00004 -0.00108 0.00111
Cl14 0.00086 0.00083 -0.00181
Cl15 0.00281 -0.00254 -0.00076
Cl16 -0.00226 0.00053 0.00025
Cl17 0.00953 -0.05187 0.00874
Cl18 0.00262 -0.00114 -0.00111
Cl19 -0.00009 0.00005 0.00168
Cl20 0.00028 -0.00031 -0.00082
Cl21 0.00320 0.00325 -0.00393
Cl22 -0.00021 0.00123 0.00111
Cl23 -0.00066 -0.00022 0.00041
Cl24 0.00135 -0.00080 -0.00287
Cl25 0.00329 0.00500 -0.00317
Cl26 -0.00073 -0.05174 -0.00684
Cl27 0.00301 0.00005 -0.00029
Cl28 -0.00052 0.00137 0.00101
Cl29 0.00043 0.00278 -0.00018
Cl30 0.00199 0.00048 0.00101
Cl31 0.00021 0.00102 -0.00088
Cl32 0.00149 -0.00154 0.00100
Cl33 0.00043 -0.00139 -0.00047
Cl34 -0.00030 -0.00105 0.00136
Cl35 0.00007 0.00201 -0.00031
Cl36 0.00311 -0.00005 -0.00080
Cl37 0.00013 0.00093 -0.00041
Cl38 0.00080 -0.00145 0.00032
Cl39 -0.00906 -0.01250 0.00033
Cl40 -0.01246 -0.00742 0.00194
Cl41 0.00211 0.00086 -0.00226
Cl42 -0.00238 -0.00203 -0.00460
Bi1 0.00067 -0.00304 -0.00085
Bi2 -0.00029 0.00267 -0.00098
Bi3 -0.00191 0.00074 0.00012
Bi4 -0.00283 -0.00378 0.00748

Al2 moved by 0.00007 0.00065 0.01499
Al1 -0.00110 -0.00023 0.00292
Al2 -0.00580 -0.00224 -0.15993
Al3 -0.00127 -0.00058 0.00048
Al4 0.00153 -0.03240 0.01505
Al5 0.03429 -0.00163 0.00365
Al6 -0.00176 -0.00467 0.00141
Al7 0.00098 0.00139 0.00097
Al8 0.00191 0.00047 -0.00039
Al9 -0.00670 0.00083 -0.00549
Al10 0.00465 -0.00066 0.00692
Cl1 -0.00082 0.00032 -0.00305
Cl2 0.00147 -0.00057 0.00094
Cl3 0.00012 -0.00041 -0.00086
Cl4 -0.00149 -0.00016 -0.00074
Cl5 -0.00190 0.00115 0.00081
Cl6 -0.01482 0.01275 0.05283
Cl7 -0.00353 0.02434 0.05010
Cl8 0.00058 -0.00018 -0.00169
Cl9 0.00071 -0.00190 0.00013
Cl10 -0.00047 0.00094 0.00170
Cl11 -0.00239 0.00041 -0.00029
Cl12 0.00094 -0.00146 -0.00330
Cl13 -0.00393 0.00502 -0.00337
Cl14 0.00023 -0.00210 0.00008
Cl15 0.00206 -0.00306 -0.00062
Cl16 -0.00227 0.00060 0.00019
Cl17 0.00179 -0.00696 0.01073
Cl18 0.00092 -0.00100 0.00019
Cl19 -0.00059 -0.00014 0.00042
Cl20 -0.00036 0.00044 -0.00321
Cl21 0.00134 0.00109 -0.00003
Cl22 0.00059 0.00165 0.00148
Cl23 0.00031 0.00138 -0.00053
Cl24 0.00140 -0.00082 -0.00281
Cl25 0.00021 0.00092 0.00078
Cl26 0.00005 -0.00361 0.01457
Cl27 -0.00442 -0.00272 0.00010
Cl28 0.00093 0.00070 0.00020
Cl29 -0.00007 0.00061 0.00038
Cl30 0.00167 0.00027 0.00090
Cl31 0.00015 0.00082 -0.00176
Cl32 -0.00299 0.00127 -0.00649
Cl33 0.00034 -0.00053 -0.00112
Cl34 -0.00329 0.00207 -0.00534
Cl35 0.00025 -0.00103 -0.00020
Cl36 0.00237 -0.00069 -0.00188
Cl37 -0.00060 -0.00038 0.00222
Cl38 0.00036 -0.00078 0.00004
Cl39 0.00260 -0.00245 0.00933
Cl40 -0.00172 0.00247 0.01591
Cl41 0.00269 0.00609 -0.00152
Cl42 -0.00420 0.00184 -0.00329
Bi1 0.00022 0.00222 -0.00399
Bi2 0.00245 -0.00219 0.00891
Bi3 -0.00234 0.00285 0.00464
Bi4 -0.00126 0.00063 0.00289

Al2 moved by -0.00007 -0.00065 -0.01499
Al1 -0.00030 0.00233 -0.00464
Al2 0.00417 0.00282 0.16038
Al3 -0.00085 0.00143 0.00297
Al4 -0.00080 0.03172 -0.01477
Al5 -0.03403 0.00057 -0.00216
Al6 0.00091 0.00317 -0.00076
Al7 -0.00291 0.00013 -0.00154
Al8 -0.00308 -0.00032 0.00261
Al9 0.00473 0.00156 0.00607
Al10 -0.00383 0.00080 -0.00824
Cl1 0.00018 0.00024 0.00300
Cl2 0.00054 -0.00310 -0.00141
Cl3 -0.00050 -0.00161 0.00065
Cl4 0.00024 0.00102 0.00306
Cl5 -0.00103 0.00098 -0.00114
Cl6 0.01693 -0.01198 -0.04803
Cl7 0.00357 -0.02509 -0.05479
Cl8 0.00030 -0.00019 0.00067
Cl9 0.00031 -0.00091 -0.00087
Cl10 -0.00069 -0.00064 -0.00199
Cl11 0.00167 0.00082 0.00111
Cl12 0.00141 0.00046 0.00231
Cl13 0.00251 -0.00138 0.00393
Cl14 0.00135 0.00006 -0.00392
Cl15 0.00177 -0.00372 -0.00014
Cl16 -0.00173 0.00052 0.00247
Cl17 -0.00212 0.00643 -0.01090
Cl18 0.00097 -0.00147 -0.00286
Cl19 -0.00045 0.00003 0.00086
Cl20 0.00094 -0.00147 0.00270
Cl21 0.00068 -0.00165 -0.00014
Cl22 -0.00176 -0.00021 -0.00045
Cl23 -0.00126 -0.00146 0.00147
Cl24 0.00219 -0.00079 0.00008
Cl25 -0.00038 -0.00026 0.00047
Cl26 0.00057 0.00275 -0.01499
Cl27 0.00541 0.00202 -0.00096
Cl28 -0.00074 0.00158 0.00190
Cl29 0.00031 0.00040 -0.00004
Cl30 0.00019 -0.00157 -0.00182
Cl31 -0.00043 -0.00061 0.00203
Cl32 0.00394 -0.00267 0.00562
Cl33 0.00146 -0.00081 0.00051
Cl34 0.00166 -0.00131 0.00614
Cl35 -0.00141 0.00086 0.00046
Cl36 0.00287 -0.00013 -0.00066
Cl37 0.00045 0.00160 -0.00235
Cl38 0.00073 -0.00038 -0.00124
Cl39 -0.00116 0.00032 -0.00946
Cl40 0.00089 -0.00148 -0.01500
Cl41 -0.00342 -0.00440 0.00168
Cl42 0.00365 -0.00205 0.00227
Bi1 -0.00093 -0.00079 0.00580
Bi2 -0.00191 0.00455 -0.01053
Bi3 0.00007 0.00180 -0.00479
Bi4 -0.00189 0.00150 -0.00059

Al3 moved by 0.01500 -0.00003 -0.00002
Al1 0.00020 0.00072 -0.00066
Al2 0.00537 0.00296 -0.00043
Al3 -0.14715 -0.00252 -0.00188
Al4 0.00064 -0.00111 0.00051
Al5 0.00077 -0.00025 -0.00085
Al6 0.00369 -0.00144 0.00084
Al7 -0.00493 0.00243 -0.00023
Al8 -0.00076 0.00146 -0.00280
Al9 0.00145 0.01082 0.03326
Al10 0.00000 0.00213 -0.00071
Cl1 -0.00022 -0.00006 0.00030
Cl2 0.00173 -0.00180 -0.00029
Cl3 -0.00044 -0.00110 -0.00015
Cl4 -0.00018 0.00018 0.00132
Cl5 -0.00151 0.00030 0.00071
Cl6 -0.00027 -0.00068 -0.00045
Cl7 -0.00052 -0.00008 0.00096
Cl8 0.00009 0.00018 -0.00069
Cl9 0.04781 -0.02063 0.00409
Cl10 0.05315 -0.00379 -0.01513
Cl11 0.00081 -0.00080 0.00030
Cl12 0.00212 -0.00113 -0.00127
Cl13 -0.00080 0.00165 -0.00001
Cl14 0.00048 -0.00175 0.00010
Cl15 0.00255 -0.00309 -0.00051
Cl16 -0.00243 0.00062 0.00107
Cl17 -0.00613 -0.00271 -0.00240
Cl18 0.01644 -0.00188 -0.00465
Cl19 0.00819 -0.00066 -0.00037
Cl20 0.00039 -0.00060 -0.00019
Cl21 0.00052 0.00040 -0.00060
Cl22 -0.00306 -0.00026 -0.00168
Cl23 -0.00073 0.00002 0.00042
Cl24 0.00113 -0.00082 -0.00287
Cl25 0.00006 0.00199 -0.00506
Cl26 -0.00022 -0.00073 -0.00006
Cl27 -0.00003 -0.00054 0.00008
Cl28 0.00098 0.00106 0.00170
Cl29 0.01389 -0.00236 0.00059
Cl30 -0.00150 -0.00079 -0.00077
Cl31 -0.00060 0.00044 -0.00029
Cl32 0.00033 -0.00070 -0.00049
Cl33 0.00164 -0.00100 -0.00054
Cl34 -0.00102 0.00034 0.00040
Cl35 -0.00005 0.00054 -0.00022
Cl36 0.00311 -0.00057 -0.00062
Cl37 -0.00074 -0.00738 0.00468
Cl38 0.00845 -0.00318 -0.00053
Cl39 -0.00164 -0.00491 -0.00178
Cl40 -0.00165 0.00035 0.00148
Cl41 -0.00145 0.00069 0.00010
Cl42 -0.00005 -0.00009 -0.00067
Bi1 0.00593 0.03541 -0.00853
Bi2 0.00024 0.00181 0.00040
Bi3 -0.00252 0.00198 -0.00059
Bi4 -0.00155 0.00090 0.00567

Al3 moved by -0.01500 0.00003 0.00002
Al1 -0.00160 0.00137 -0.00108
Al2 -0.00627 -0.00167 0.00024
Al3 0.14547 0.00348 0.00462
Al4 0.00009 0.00009 -0.00015
Al5 -0.00083 -0.00081 0.00240
Al6 -0.00454 -0.00011 -0.00021
Al7 0.00300 -0.00098 -0.00023
Al8 -0.00042 -0.00130 0.00505
Al9 -0.00356 -0.00844 -0.03229
Al10 0.00082 -0.00199 -0.00059
Cl1 -0.00042 0.00062 -0.00036
Cl2 0.00030 -0.00188 -0.00021
Cl3 0.00005 -0.00093 -0.00006
Cl4 -0.00108 0.00069 0.00097
Cl5 -0.00142 0.00184 -0.00106
Cl6 0.00243 -0.00011 -0.00012
Cl7 0.00010 0.00065 0.00015
Cl8 0.00078 -0.00054 -0.00031
Cl9 -0.05283 0.01794 -0.00464
Cl10 -0.04859 0.00404 0.01502
Cl11 -0.00152 0.00203 0.00051
Cl12 0.00021 0.00013 0.00026
Cl13 -0.00058 0.00197 0.00056
Cl14 0.00110 -0.00027 -0.00395
Cl15 0.00129 -0.00370 -0.00026
Cl16 -0.00157 0.00050 0.00158
Cl17 0.00580 0.00182 0.00239
Cl18 -0.01449 -0.00073 0.00145
Cl19 -0.00926 0.00070 0.00216
Cl20 0.00019 -0.00043 -0.00033
Cl21 0.00151 -0.00094 0.00045
Cl22 0.00189 0.00171 0.00273
Cl23 -0.00022 -0.00010 0.00052
Cl24 0.00245 -0.00079 0.00012
Cl25 -0.00019 -0.00130 0.00622
Cl26 0.00083 0.00010 -0.00042
Cl27 0.00107 -0.00016 -0.00095
Cl28 -0.00081 0.00122 0.00039
Cl29 -0.01377 0.00390 -0.00035
Cl30 0.00333 -0.00051 -0.00014
Cl31 0.00032 -0.00023 0.00056
Cl32 0.00062 -0.00070 -0.00038
Cl33 0.00017 -0.00033 -0.00009
Cl34 -0.00061 0.00042 0.00040
Cl35 -0.00110 -0.00070 0.00047
Cl36 0.00213 -0.00025 -0.00193
Cl37 0.00059 0.00863 -0.00484
Cl38 -0.00732 0.00152 -0.00055
Cl39 0.00254 0.00276 0.00158
Cl40 0.00140 0.00060 -0.00058
Cl41 0.00072 0.00106 0.00006
Cl42 -0.00050 -0.00009 -0.00035
Bi1 -0.00662 -0.03421 0.01039
Bi2 0.00031 0.00056 -0.00201
Bi3 0.00026 0.00266 0.00047
Bi4 -0.00162 0.00123 -0.00331

Al3 moved by 0.00360 0.01456 0.00002
Al1 -0.00086 -0.00005 0.00012
Al2 0.00188 0.00259 -0.00122
Al3 -0.03915 -0.13830 0.00274
Al4 0.00036 0.00260 0.00154
Al5 0.00022 0.00109 0.00081
Al6 0.00066 0.00086 0.00367
Al7 -0.00023 -0.01479 -0.02931
Al8 0.00023 0.00336 -0.00117
Al9 0.00942 -0.00014 0.00910
Al10 0.00438 0.00394 -0.00090
Cl1 -0.00060 -0.00043 0.00095
Cl2 0.00007 -0.00119 -0.00176
Cl3 0.00003 -0.00033 -0.00018
Cl4 -0.00087 0.00187 -0.00016
Cl5 -0.00167 0.00011 0.00040
Cl6 0.00082 -0.00080 -0.00054
Cl7 -0.00035 -0.00021 0.00048
Cl8 0.00040 0.00064 -0.00156
Cl9 0.00986 0.00728 -0.00039
Cl10 0.00928 0.00733 -0.00170
Cl11 -0.00307 0.00037 0.00261
Cl12 0.00336 0.00155 0.00337
Cl13 -0.00050 0.00155 0.00087
Cl14 0.00050 -0.00276 0.00128
Cl15 0.00194 -0.00300 -0.00046
Cl16 -0.00222 0.00075 0.00128
Cl17 -0.00168 -0.00009 -0.00037
Cl18 0.00072 0.01083 0.00996
Cl19 0.00124 0.02179 0.01134
Cl20 -0.00010 -0.00156 0.00011
Cl21 0.00160 -0.00189 -0.00042
Cl22 -0.00292 -0.00026 -0.00155
Cl23 -0.00032 0.00075 0.00011
Cl24 0.00167 -0.00064 -0.00177
Cl25 -0.00109 0.00302 -0.00060
Cl26 0.00004 -0.00255 -0.00008
Cl27 0.00012 -0.00137 -0.00006
Cl28 0.00018 0.00096 0.00217
Cl29 -0.01560 0.04209 -0.00579
Cl30 -0.00772 -0.00159 -0.00362
Cl31 -0.00026 0.00012 -0.00086
Cl32 0.00041 -0.00072 -0.00026
Cl33 -0.00127 -0.00431 0.00377
Cl34 -0.00115 -0.00024 -0.00003
Cl35 -0.00037 0.00038 0.00008
Cl36 0.00273 -0.00077 -0.00031
Cl37 -0.00047 -0.00287 0.00178
Cl38 0.00125 0.05279 0.00417
Cl39 -0.00231 -0.00179 -0.00006
Cl40 0.00030 0.00023 0.00076
Cl41 -0.00011 -0.00103 0.00011
Cl42 -0.00153 -0.00085 -0.00189
Bi1 0.03510 0.01408 -0.00375
Bi2 0.00031 -0.00047 -0.00295
Bi3 -0.00184 0.00277 -0.00200
Bi4 -0.00083 -0.00068 0.00211

Al3 moved by -0.00360 -0.01456 -0.00002
Al1 -0.00055 0.00215 -0.00184
Al2 -0.00278 -0.00135 0.00103
Al3 0.03731 0.13986 0.00064
Al4 0.00038 -0.00366 -0.00117
Al5 -0.00028 -0.00215 0.00072
Al6 -0.00150 -0.00237 -0.00305
Al7 -0.00170 0.01618 0.02850
Al8 -0.00141 -0.00321 0.00341
Al9 -0.01153 0.00237 -0.00850
Al10 -0.00353 -0.00379 -0.00042
Cl1 -0.00005 0.00098 -0.00099
Cl2 0.00196 -0.00249 0.00127
Cl3 -0.00041 -0.00170 -0.00002
Cl4 -0.00038 -0.00100 0.00247
Cl5 -0.00126 0.00202 -0.00075
Cl6 0.00133 0.00001 -0.00002
Cl7 -0.00006 0.00081 0.00062
Cl8 0.00047 -0.00102 0.00055
Cl9 -0.00861 -0.01010 -0.00033
Cl10 -0.01061 -0.00710 0.00148
Cl11 0.00231 0.00087 -0.00177
Cl12 -0.00098 -0.00252 -0.00433
Cl13 -0.00087 0.00207 -0.00031
Cl14 0.00109 0.00074 -0.00513
Cl15 0.00189 -0.00379 -0.00031
Cl16 -0.00178 0.00037 0.00138
Cl17 0.00137 -0.00077 0.00038
Cl18 0.00118 -0.01341 -0.01261
Cl19 -0.00227 -0.02171 -0.00980
Cl20 0.00068 0.00052 -0.00062
Cl21 0.00040 0.00134 0.00028
Cl22 0.00177 0.00170 0.00258
Cl23 -0.00063 -0.00083 0.00083
Cl24 0.00192 -0.00096 -0.00098
Cl25 0.00094 -0.00237 0.00182
Cl26 0.00056 0.00193 -0.00040
Cl27 0.00092 0.00068 -0.00081
Cl28 0.00000 0.00133 -0.00007
Cl29 0.01602 -0.04612 0.00734
Cl30 0.00962 0.00029 0.00273
Cl31 -0.00002 0.00009 0.00113
Cl32 0.00054 -0.00067 -0.00061
Cl33 0.00307 0.00297 -0.00437
Cl34 -0.00049 0.00099 0.00083
Cl35 -0.00079 -0.00054 0.00018
Cl36 0.00251 -0.00005 -0.00224
Cl37 0.00031 0.00405 -0.00191
Cl38 -0.00044 -0.04938 -0.00671
Cl39 0.00320 -0.00029 -0.00011
Cl40 -0.00055 0.00074 0.00015
Cl41 -0.00061 0.00278 0.00005
Cl42 0.00095 0.00067 0.00088
Bi1 -0.03606 -0.01267 0.00559
Bi2 0.00022 0.00283 0.00131
Bi3 -0.00041 0.00188 0.00186
Bi4 -0.00232 0.00281 0.00022

Al3 moved by 0.00007 0.00065 0.01499
Al1 -0.00023 0.00186 -0.00018
Al2 0.00170 0.00082 -0.00141
Al3 -0.00570 -0.00411 -0.15470
Al4 0.00044 0.00057 -0.00331
Al5 -0.00153 -0.00032 0.00339
Al6 -0.00113 -0.00160 -0.00172
Al7 -0.00082 -0.03050 0.01533
Al8 -0.00002 0.00123 0.00140
Al9 0.03303 0.00122 0.00049
Al10 -0.00083 -0.00351 0.00026
Cl1 -0.00034 0.00137 -0.00212
Cl2 -0.00232 -0.00080 -0.00647
Cl3 -0.00119 -0.00128 -0.00024
Cl4 -0.00253 0.00198 -0.00539
Cl5 -0.00068 -0.00030 -0.00029
Cl6 0.00058 -0.00059 -0.00098
Cl7 -0.00045 -0.00013 0.00241
Cl8 0.00031 -0.00040 0.00034
Cl9 0.00057 -0.00169 0.01012
Cl10 -0.00375 0.00296 0.01571
Cl11 0.00262 0.00544 -0.00106
Cl12 -0.00327 0.00099 -0.00476
Cl13 -0.00083 0.00193 -0.00334
Cl14 0.00076 -0.00013 -0.00171
Cl15 0.00241 -0.00225 -0.00171
Cl16 -0.00278 0.00031 -0.00068
Cl17 -0.00053 -0.00015 0.00099
Cl18 -0.01365 0.01335 0.05368
Cl19 -0.00234 0.02346 0.04460
Cl20 0.00031 -0.00077 -0.00182
Cl21 0.00109 -0.00030 0.00048
Cl22 -0.00054 0.00135 0.00220
Cl23 -0.00180 0.00005 0.00001
Cl24 0.00208 -0.00119 -0.00459
Cl25 -0.00281 0.00323 -0.00335
Cl26 -0.00003 -0.00107 0.00135
Cl27 0.00086 -0.00052 -0.00072
Cl28 -0.00023 0.00067 -0.00022
Cl29 0.00351 -0.00548 0.01166
Cl30 0.00249 -0.00005 0.00123
Cl31 -0.00006 -0.00002 0.00024
Cl32 0.00032 0.00009 -0.00273
Cl33 0.00125 0.00050 -0.00034
Cl34 -0.00016 0.00083 0.00089
Cl35 0.00001 0.00131 -0.00050
Cl36 0.00243 -0.00086 -0.00246
Cl37 -0.00025 0.00058 0.00058
Cl38 0.00018 -0.00441 0.01379
Cl39 -0.00413 -0.00320 0.00052
Cl40 0.00066 0.00085 0.00041
Cl41 -0.00046 0.00085 0.00052
Cl42 0.00050 0.00069 0.00104
Bi1 -0.00716 -0.00166 -0.00341
Bi2 0.00554 0.00095 0.00928
Bi3 -0.00109 0.00056 0.00502
Bi4 0.00002 -0.00268 0.01226

Al3 moved by -0.00007 -0.00065 -0.01499
Al1 -0.00117 0.00023 -0.00152
Al2 -0.00260 0.00043 0.00120
Al3 0.00286 0.00411 0.15853
Al4 0.00030 -0.00161 0.00370
Al5 0.00145 -0.00073 -0.00188
Al6 0.00029 0.00008 0.00239
Al7 -0.00109 0.03238 -0.01603
Al8 -0.00116 -0.00106 0.00080
Al9 -0.03477 0.00108 0.00009
Al10 0.00166 0.00366 -0.00155
Cl1 -0.00030 -0.00081 0.00207
Cl2 0.00433 -0.00287 0.00596
Cl3 0.00081 -0.00074 0.00003
Cl4 0.00129 -0.00112 0.00772
Cl5 -0.00224 0.00241 -0.00006
Cl6 0.00158 -0.00019 0.00042
Cl7 0.00003 0.00072 -0.00130
Cl8 0.00057 0.00004 -0.00136
Cl9 0.00101 -0.00118 -0.01085
Cl10 0.00206 -0.00263 -0.01592
Cl11 -0.00337 -0.00426 0.00188
Cl12 0.00566 -0.00202 0.00377
Cl13 -0.00054 0.00168 0.00390
Cl14 0.00083 -0.00189 -0.00211
Cl15 0.00143 -0.00452 0.00094
Cl16 -0.00122 0.00082 0.00334
Cl17 0.00020 -0.00072 -0.00098
Cl18 0.01572 -0.01409 -0.05103
Cl19 0.00154 -0.02490 -0.04877
Cl20 0.00027 -0.00026 0.00130
Cl21 0.00092 -0.00025 -0.00063
Cl22 -0.00062 0.00010 -0.00118
Cl23 0.00086 -0.00013 0.00093
Cl24 0.00149 -0.00041 0.00186
Cl25 0.00262 -0.00253 0.00456
Cl26 0.00064 0.00044 -0.00182
Cl27 0.00018 -0.00018 -0.00014
Cl28 0.00041 0.00162 0.00233
Cl29 -0.00332 0.00680 -0.01147
Cl30 -0.00067 -0.00126 -0.00216
Cl31 -0.00022 0.00024 0.00001
Cl32 0.00063 -0.00150 0.00187
Cl33 0.00056 -0.00184 -0.00029
Cl34 -0.00148 -0.00008 -0.00011
Cl35 -0.00116 -0.00146 0.00076
Cl36 0.00282 0.00003 -0.00008
Cl37 0.00010 0.00058 -0.00069
Cl38 0.00092 0.00308 -0.01493
Cl39 0.00498 0.00107 -0.00068
Cl40 -0.00091 0.00012 0.00051
Cl41 -0.00027 0.00090 -0.00037
Cl42 -0.00106 -0.00087 -0.00208
Bi1 0.00655 0.00320 0.00514
Bi2 -0.00502 0.00142 -0.01093
Bi3 -0.00118 0.00406 -0.00517
Bi4 -0.00317 0.00479 -0.00992

Al4 moved by 0.01500 -0.00003 -0.00002
Al1 -0.00079 0.00509 -0.00214
Al2 -0.00503 0.00257 0.00099
Al3 -0.00079 0.00034 0.00179
Al4 -0.15092 -0.00672 -0.00215
Al5 -0.00015 0.00017 0.00242
Al6 0.00175 0.03390 -0.00761
Al7 0.00442 0.00314 -0.00050
Al8 0.00021 -0.00033 0.00212
Al9 -0.00157 0.00332 0.00032
Al10 0.00303 0.00906 0.03270
Cl1 0.00039 0.00035 -0.00002
Cl2 0.00105 -0.00223 0.00007
Cl3 -0.00018 -0.00144 0.00009
Cl4 -0.00170 0.00004 0.00073
Cl5 -0.00181 0.00096 -0.00040
Cl6 0.00174 -0.00073 -0.00026
Cl7 0.00869 -0.00223 -0.00008
Cl8 0.00109 -0.00060 -0.00044
Cl9 -0.00039 -0.00182 -0.00026
Cl10 -0.00026 0.00006 -0.00028
Cl11 -0.00231 -0.00322 -0.00141
Cl12 0.00009 -0.00045 0.00048
Cl13 -0.00067 0.00186 0.00018
Cl14 0.00074 -0.00059 -0.00294
Cl15 0.00228 -0.00274 -0.00059
Cl16 -0.00149 0.00010 0.00218
Cl17 0.00071 -0.00072 -0.00045
Cl18 0.00078 -0.00128 -0.00129
Cl19 -0.00100 -0.00055 0.00085
Cl20 -0.00016 0.00168 -0.00630
Cl21 0.01699 -0.00407 0.00055
Cl22 -0.00736 -0.00299 -0.00063
Cl23 -0.00110 -0.00062 0.00082
Cl24 0.00265 -0.00126 -0.00097
Cl25 0.00005 0.00026 0.00050
Cl26 0.00926 -0.00167 -0.00233
Cl27 0.00052 -0.00033 -0.00052
Cl28 -0.00080 0.00057 -0.00072
Cl29 -0.00144 0.00116 0.00013
Cl30 -0.00141 -0.00438 -0.00318
Cl31 -0.00017 -0.00422 0.00345
Cl32 0.00057 -0.00100 -0.00051
Cl33 -0.00438 -0.00282 -0.00296
Cl34 0.01490 -0.00053 -0.00232
Cl35 -0.00003 0.00024 -0.00003
Cl36 0.00204 -0.00043 -0.00159
Cl37 -0.00043 0.00091 -0.00063
Cl38 0.00023 -0.00117 -0.00004
Cl39 0.00179 -0.00248 -0.00031
Cl40 0.00092 -0.00026 -0.00045
Cl41 0.05739 -0.01437 0.00223
Cl42 0.04830 -0.00392 -0.01556
Bi1 0.00647 0.00114 0.00360
Bi2 0.00046 0.00163 -0.00223
Bi3 -0.00032 0.00268 0.00488
Bi4 -0.00286 0.00094 0.00103

Al4 moved by -0.01500 0.00003 0.00002
Al1 -0.00062 -0.00297 0.00042
Al2 0.00413 -0.00122 -0.00131
Al3 -0.00134 0.00051 0.00165
Al4 0.15154 0.00529 0.00323
Al5 0.00006 -0.00122 -0.00090
Al6 -0.00266 -0.03509 0.00817
Al7 -0.00635 -0.00164 -0.00010
Al8 -0.00140 0.00049 0.00013
Al9 -0.00048 -0.00103 0.00032
Al10 -0.00214 -0.00901 -0.03433
Cl1 -0.00106 0.00021 -0.00003
Cl2 0.00096 -0.00145 -0.00058
Cl3 -0.00020 -0.00058 -0.00030
Cl4 0.00045 0.00082 0.00159
Cl5 -0.00111 0.00117 0.00005
Cl6 0.00043 -0.00007 -0.00028
Cl7 -0.00915 0.00334 0.00108
Cl8 -0.00020 0.00023 -0.00058
Cl9 0.00142 -0.00100 -0.00047
Cl10 -0.00090 0.00025 0.00002
Cl11 0.00157 0.00449 0.00225
Cl12 0.00227 -0.00053 -0.00146
Cl13 -0.00071 0.00175 0.00038
Cl14 0.00085 -0.00144 -0.00091
Cl15 0.00155 -0.00404 -0.00017
Cl16 -0.00250 0.00101 0.00048
Cl17 -0.00105 -0.00018 0.00046
Cl18 0.00112 -0.00117 -0.00138
Cl19 -0.00004 0.00045 0.00044
Cl20 0.00073 -0.00273 0.00585
Cl21 -0.01491 0.00298 -0.00058
Cl22 0.00619 0.00443 0.00166
Cl23 0.00016 0.00053 0.00012
Cl24 0.00093 -0.00035 -0.00177
Cl25 -0.00020 0.00042 0.00072
Cl26 -0.00863 0.00090 0.00132
Cl27 0.00053 -0.00037 -0.00035
Cl28 0.00098 0.00172 0.00282
Cl29 0.00168 -0.00017 0.00022
Cl30 0.00327 0.00304 0.00225
Cl31 -0.00011 0.00438 -0.00317
Cl32 0.00039 -0.00040 -0.00035
Cl33 0.00618 0.00149 0.00236
Cl34 -0.01658 0.00144 0.00365
Cl35 -0.00113 -0.00040 0.00029
Cl36 0.00320 -0.00039 -0.00095
Cl37 0.00028 0.00029 0.00049
Cl38 0.00087 0.00003 -0.00115
Cl39 -0.00092 0.00036 0.00014
Cl40 -0.00114 0.00122 0.00137
Cl41 -0.05216 0.01622 -0.00233
Cl42 -0.05471 0.00378 0.01448
Bi1 -0.00717 0.00032 -0.00179
Bi2 0.00005 0.00075 0.00058
Bi3 -0.00193 0.00195 -0.00505
Bi4 -0.00030 0.00118 0.00130

Al4 moved by 0.00360 0.01456 0.00002
Al1 0.00100 0.00525 -0.00467
Al2 0.00079 -0.01439 -0.03019
Al3 -0.00158 0.00369 0.00264
Al4 -0.04239 -0.14946 0.00351
Al5 0.00057 -0.00181 -0.00151
Al6 0.03337 0.00827 -0.00288
Al7 0.00138 0.00248 -0.00105
Al8 -0.00064 -0.00127 0.00171
Al9 0.00285 0.00494 -0.00018
Al10 0.01092 -0.00165 0.00808
Cl1 -0.00144 0.00107 -0.00156
Cl2 0.00065 -0.00272 0.00086
Cl3 -0.00066 -0.00225 0.00052
Cl4 -0.00096 -0.00001 0.00061
Cl5 -0.00091 0.00172 0.00005
Cl6 0.00058 0.00107 -0.00126
Cl7 -0.00090 0.05288 0.00615
Cl8 -0.00242 -0.00424 0.00197
Cl9 0.00131 -0.00297 -0.00014
Cl10 -0.00183 -0.00052 -0.00132
Cl11 -0.00316 -0.00007 0.00034
Cl12 0.00180 -0.00078 -0.00042
Cl13 -0.00067 0.00157 0.00079
Cl14 0.00078 -0.00070 -0.00290
Cl15 0.00228 -0.00302 -0.00048
Cl16 -0.00184 0.00015 0.00234
Cl17 -0.00243 -0.00403 0.00394
Cl18 0.00073 -0.00182 -0.00163
Cl19 -0.00079 -0.00199 0.00085
Cl20 -0.00071 0.00234 -0.00137
Cl21 -0.01035 0.05197 -0.01066
Cl22 -0.00240 0.00073 -0.00003
Cl23 -0.00146 -0.00126 0.00120
Cl24 0.00210 -0.00124 0.00082
Cl25 -0.00054 -0.00066 0.00159
Cl26 0.00175 0.02173 0.01071
Cl27 0.00063 0.00066 -0.00035
Cl28 -0.00009 0.00132 0.00087
Cl29 -0.00011 -0.00133 0.00045
Cl30 -0.00439 -0.00237 -0.00400
Cl31 -0.00295 -0.00156 0.00448
Cl32 0.00053 -0.00108 -0.00044
Cl33 -0.00054 -0.00025 -0.00080
Cl34 -0.00120 0.01229 0.01187
Cl35 -0.00050 0.00019 0.00010
Cl36 0.00235 -0.00024 -0.00126
Cl37 -0.00012 0.00113 -0.00063
Cl38 0.00042 -0.00100 -0.00061
Cl39 -0.00216 -0.00112 0.00215
Cl40 0.00159 0.00218 0.00464
Cl41 0.00911 0.01229 -0.00080
Cl42 0.01090 0.00829 -0.00184
Bi1 0.00392 0.00217 0.00219
Bi2 0.00071 0.00313 -0.00108
Bi3 -0.00034 0.00058 0.00052
Bi4 -0.00257 0.00168 -0.00190

Al4 moved by -0.00360 -0.01456 -0.00002
Al1 -0.00240 -0.00314 0.00293
Al2 -0.00170 0.01580 0.03021
Al3 -0.00056 -0.00282 0.00078
Al4 0.04230 0.14787 -0.00295
Al5 -0.00065 0.00076 0.00305
Al6 -0.03387 -0.00980 0.00347
Al7 -0.00330 -0.00093 0.00046
Al8 -0.00054 0.00143 0.00052
Al9 -0.00493 -0.00265 0.00084
Al10 -0.01003 0.00185 -0.00933
Cl1 0.00078 -0.00050 0.00148
Cl2 0.00136 -0.00095 -0.00138
Cl3 0.00028 0.00022 -0.00072
Cl4 -0.00029 0.00086 0.00171
Cl5 -0.00202 0.00040 -0.00039
Cl6 0.00158 -0.00186 0.00070
Cl7 0.00090 -0.05710 -0.00370
Cl8 0.00329 0.00387 -0.00297
Cl9 -0.00029 0.00016 -0.00060
Cl10 0.00069 0.00084 0.00106
Cl11 0.00243 0.00127 0.00048
Cl12 0.00055 -0.00022 -0.00058
Cl13 -0.00071 0.00204 -0.00023
Cl14 0.00080 -0.00132 -0.00094
Cl15 0.00156 -0.00376 -0.00029
Cl16 -0.00216 0.00097 0.00032
Cl17 0.00211 0.00315 -0.00395
Cl18 0.00117 -0.00063 -0.00104
Cl19 -0.00025 0.00188 0.00044
Cl20 0.00129 -0.00335 0.00084
Cl21 0.01241 -0.04735 0.00917
Cl22 0.00124 0.00074 0.00108
Cl23 0.00051 0.00117 -0.00026
Cl24 0.00147 -0.00037 -0.00355
Cl25 0.00039 0.00135 -0.00038
Cl26 -0.00117 -0.02255 -0.01147
Cl27 0.00041 -0.00136 -0.00052
Cl28 0.00026 0.00096 0.00123
Cl29 0.00036 0.00234 -0.00011
Cl30 0.00619 0.00107 0.00307
Cl31 0.00263 0.00178 -0.00419
Cl32 0.00043 -0.00032 -0.00043
Cl33 0.00232 -0.00111 0.00018
Cl34 -0.00043 -0.01142 -0.01107
Cl35 -0.00065 -0.00034 0.00016
Cl36 0.00289 -0.00058 -0.00129
Cl37 -0.00002 0.00008 0.00050
Cl38 0.00067 -0.00018 -0.00058
Cl39 0.00307 -0.00100 -0.00234
Cl40 -0.00186 -0.00124 -0.00377
Cl41 -0.00993 -0.01057 0.00094
Cl42 -0.01130 -0.00837 0.00078
Bi1 -0.00461 -0.00077 -0.00040
Bi2 -0.00018 -0.00075 -0.00055
Bi3 -0.00191 0.00404 -0.00064
Bi4 -0.00060 0.00043 0.00423

Al4 moved by 0.00007 0.00065 0.01499
Al1 -0.00032 0.00060 -0.00021
Al2 -0.00017 -0.03179 0.01487
Al3 -0.00076 0.00190 -0.00182
Al4 -0.00314 -0.00255 -0.16087
Al5 0.00387 -0.00148 0.00865
Al6 -0.00705 -0.00253 -0.00473
Al7 0.00138 0.00110 -0.00183
Al8 0.00134 0.00076 0.00278
Al9 -0.00225 -0.00283 0.00162
Al10 0.03440 0.00015 -0.00123
Cl1 -0.00397 0.00190 -0.00600
Cl2 0.00121 -0.00075 -0.00262
Cl3 0.00039 -0.00206 -0.00019
Cl4 -0.00093 0.00016 0.00068
Cl5 -0.00206 0.00116 -0.00108
Cl6 -0.00112 0.00141 -0.00601
Cl7 -0.00025 -0.00326 0.01521
Cl8 0.00081 0.00061 0.00024
Cl9 0.00018 -0.00146 0.00005
Cl10 0.00018 0.00086 0.00134
Cl11 -0.00502 -0.00178 0.00116
Cl12 0.00185 -0.00083 -0.00117
Cl13 -0.00135 0.00280 -0.00254
Cl14 0.00058 -0.00127 -0.00181
Cl15 0.00248 -0.00200 -0.00099
Cl16 -0.00229 0.00032 0.00006
Cl17 0.00017 0.00084 0.00004
Cl18 0.00155 -0.00080 -0.00098
Cl19 -0.00087 -0.00087 0.00236
Cl20 -0.00280 0.00222 -0.00351
Cl21 0.00385 -0.00880 0.01111
Cl22 -0.00030 0.00120 0.00180
Cl23 -0.00006 0.00033 0.00018
Cl24 0.00134 -0.00095 -0.00274
Cl25 0.00021 0.00034 -0.00108
Cl26 -0.00104 0.02516 0.05387
Cl27 -0.00137 -0.00040 -0.00124
Cl28 -0.00003 0.00021 -0.00173
Cl29 0.00019 0.00001 0.00074
Cl30 0.00126 0.00022 0.00198
Cl31 0.00006 0.00155 0.00055
Cl32 0.00007 -0.00065 -0.00351
Cl33 0.00054 -0.00048 0.00070
Cl34 -0.01507 0.01265 0.05111
Cl35 -0.00009 0.00122 -0.00073
Cl36 0.00171 -0.00087 -0.00308
Cl37 -0.00033 0.00042 0.00026
Cl38 0.00022 -0.00102 0.00136
Cl39 0.00384 0.00413 -0.00165
Cl40 -0.00389 0.00271 -0.00281
Cl41 -0.00112 0.00036 0.00969
Cl42 -0.00368 0.00283 0.01549
Bi1 -0.00083 -0.00023 -0.00098
Bi2 -0.00070 0.00154 0.00341
Bi3 0.00095 -0.00085 0.00927
Bi4 -0.00174 -0.00111 0.00652

Al4 moved by -0.00007 -0.00065 -0.01499
Al1 -0.00109 0.00149 -0.00148
Al2 -0.00073 0.03269 -0.01497
Al3 -0.00137 -0.00103 0.00523
Al4 0.00462 0.00228 0.16062
Al5 -0.00394 0.00042 -0.00712
Al6 0.00612 0.00090 0.00541
Al7 -0.00331 0.00044 0.00125
Al8 -0.00252 -0.00059 -0.00056
Al9 0.00020 0.00510 -0.00099
Al10 -0.03388 -0.00002 -0.00001
Cl1 0.00333 -0.00135 0.00596
Cl2 0.00080 -0.00293 0.00211
Cl3 -0.00077 0.00005 -0.00002
Cl4 -0.00032 0.00070 0.00163
Cl5 -0.00087 0.00097 0.00073
Cl6 0.00327 -0.00219 0.00544
Cl7 -0.00019 0.00409 -0.01418
Cl8 0.00008 -0.00096 -0.00127
Cl9 0.00085 -0.00135 -0.00078
Cl10 -0.00133 -0.00054 -0.00159
Cl11 0.00433 0.00302 -0.00036
Cl12 0.00049 -0.00017 0.00016
Cl13 -0.00003 0.00082 0.00309
Cl14 0.00101 -0.00076 -0.00202
Cl15 0.00135 -0.00479 0.00022
Cl16 -0.00171 0.00081 0.00259
Cl17 -0.00051 -0.00172 -0.00002
Cl18 0.00036 -0.00164 -0.00168
Cl19 -0.00017 0.00077 -0.00108
Cl20 0.00342 -0.00327 0.00299
Cl21 -0.00181 0.00797 -0.01108
Cl22 -0.00084 0.00027 -0.00075
Cl23 -0.00089 -0.00041 0.00075
Cl24 0.00224 -0.00065 -0.00001
Cl25 -0.00036 0.00034 0.00230
Cl26 0.00139 -0.02443 -0.04861
Cl27 0.00240 -0.00029 0.00037
Cl28 0.00022 0.00208 0.00383
Cl29 0.00006 0.00099 -0.00039
Cl30 0.00060 -0.00151 -0.00287
Cl31 -0.00033 -0.00134 -0.00032
Cl32 0.00088 -0.00074 0.00264
Cl33 0.00126 -0.00087 -0.00132
Cl34 0.01325 -0.01360 -0.05568
Cl35 -0.00106 -0.00138 0.00100
Cl36 0.00353 0.00004 0.00053
Cl37 0.00019 0.00078 -0.00038
Cl38 0.00087 -0.00015 -0.00256
Cl39 -0.00293 -0.00619 0.00148
Cl40 0.00361 -0.00171 0.00372
Cl41 -0.00014 0.00140 -0.00952
Cl42 0.00367 -0.00302 -0.01656
Bi1 0.00011 0.00166 0.00273
Bi2 0.00124 0.00083 -0.00503
Bi3 -0.00322 0.00550 -0.00942
Bi4 -0.00142 0.00323 -0.00418

Al5 moved by 0.01500 -0.00003 -0.00002
Al1 -0.00084 0.00173 -0.00049
Al2 -0.00099 0.00953 0.03355
Al3 -0.00027 0.00049 0.00020
Al4 0.00028 0.00012 0.00404
Al5 -0.15733 -0.00422 -0.00624
Al6 -0.00159 -0.00124 0.00026
Al7 -0.00116 0.00106 0.00073
Al8 0.00435 0.03435 -0.00528
Al9 0.00456 0.00409 -0.00020
Al10 0.00083 -0.00018 -0.00002
Cl1 -0.00058 0.00095 -0.00023
Cl2 -0.00023 -0.00223 0.00027
Cl3 0.00046 -0.00144 -0.00019
Cl4 0.00009 0.00039 0.00011
Cl5 0.05443 -0.01484 0.00344
Cl6 0.05646 -0.00685 -0.01304
Cl7 0.00074 0.00003 0.00054
Cl8 0.00056 -0.00036 -0.00038
Cl9 0.00022 -0.00299 0.00014
Cl10 -0.00194 -0.00027 -0.00027
Cl11 -0.00068 0.00049 0.00029
Cl12 0.00164 -0.00072 -0.00035
Cl13 0.00927 0.00213 0.00064
Cl14 0.00141 -0.00112 -0.00167
Cl15 0.00173 -0.00379 -0.00030
Cl16 -0.00150 0.00049 0.00109
Cl17 -0.00154 -0.00417 -0.00162
Cl18 -0.00034 -0.00134 -0.00029
Cl19 -0.00059 -0.00004 0.00036
Cl20 0.00011 -0.00019 -0.00119
Cl21 0.00140 0.00040 -0.00074
Cl22 -0.00005 0.00076 0.00112
Cl23 -0.00048 -0.00088 0.00065
Cl24 0.00183 -0.00078 -0.00126
Cl25 -0.00056 -0.00017 0.00088
Cl26 0.00066 0.00069 -0.00563
Cl27 0.01539 -0.00330 0.00030
Cl28 -0.00616 -0.00237 0.00020
Cl29 -0.00010 0.00063 0.00038
Cl30 0.00167 -0.00060 -0.00012
Cl31 -0.00003 0.00009 -0.00007
Cl32 0.01100 -0.00389 -0.00285
Cl33 0.00061 -0.00062 -0.00041
Cl34 -0.00101 0.00035 0.00000
Cl35 -0.00238 0.00048 0.00029
Cl36 -0.00007 -0.00435 -0.00467
Cl37 -0.00068 -0.00395 0.00405
Cl38 0.00041 -0.00079 -0.00060
Cl39 -0.00492 -0.00362 -0.00270
Cl40 0.01657 -0.00072 -0.00402
Cl41 0.00037 0.00125 -0.00038
Cl42 -0.00092 -0.00021 -0.00135
Bi1 -0.00046 0.00536 -0.00122
Bi2 -0.00373 0.00230 0.00098
Bi3 0.00569 0.00298 0.00239
Bi4 -0.00159 0.00108 0.00092

Al5 moved by -0.01500 0.00003 0.00002
Al1 -0.00054 0.00037 -0.00123
Al2 0.00015 -0.00834 -0.03406
Al3 -0.00187 0.00037 0.00320
Al4 0.00047 -0.00118 -0.00370
Al5 0.15740 0.00243 0.00837
Al6 0.00074 -0.00030 0.00037
Al7 -0.00078 0.00047 -0.00132
Al8 -0.00557 -0.03384 0.00745
Al9 -0.00663 -0.00182 0.00083
Al10 0.00001 0.00031 -0.00127
Cl1 -0.00007 -0.00039 0.00017
Cl2 0.00225 -0.00142 -0.00078
Cl3 -0.00086 -0.00059 -0.00002
Cl4 -0.00132 0.00047 0.00220
Cl5 -0.05143 0.01690 -0.00367
Cl6 -0.06040 0.00651 0.01203
Cl7 -0.00116 0.00057 0.00056
Cl8 0.00032 -0.00001 -0.00063
Cl9 0.00081 0.00016 -0.00086
Cl10 0.00078 0.00058 0.00002
Cl11 -0.00006 0.00074 0.00053
Cl12 0.00075 -0.00027 -0.00062
Cl13 -0.01063 0.00210 -0.00016
Cl14 0.00019 -0.00090 -0.00217
Cl15 0.00211 -0.00301 -0.00047
Cl16 -0.00251 0.00063 0.00156
Cl17 0.00121 0.00332 0.00164
Cl18 0.00224 -0.00109 -0.00235
Cl19 -0.00045 -0.00006 0.00094
Cl20 0.00047 -0.00085 0.00066
Cl21 0.00061 -0.00095 0.00060
Cl22 -0.00111 0.00068 -0.00008
Cl23 -0.00048 0.00076 0.00030
Cl24 0.00174 -0.00083 -0.00149
Cl25 0.00041 0.00085 0.00033
Cl26 -0.00006 -0.00132 0.00521
Cl27 -0.01433 0.00210 -0.00107
Cl28 0.00634 0.00464 0.00188
Cl29 0.00035 0.00038 -0.00003
Cl30 0.00019 -0.00070 -0.00079
Cl31 -0.00025 0.00012 0.00033
Cl32 -0.00998 0.00235 0.00155
Cl33 0.00119 -0.00072 -0.00020
Cl34 -0.00063 0.00040 0.00080
Cl35 0.00122 -0.00065 -0.00004
Cl36 0.00532 0.00348 0.00210
Cl37 0.00054 0.00510 -0.00414
Cl38 0.00069 -0.00037 -0.00059
Cl39 0.00582 0.00151 0.00254
Cl40 -0.01691 0.00181 0.00547
Cl41 -0.00110 0.00051 0.00054
Cl42 0.00035 0.00003 0.00034
Bi1 -0.00026 -0.00389 0.00301
Bi2 0.00420 0.00015 -0.00274
Bi3 -0.00794 0.00168 -0.00250
Bi4 -0.00155 0.00101 0.00144

Al5 moved by 0.00360 0.01456 0.00002
Al1 0.00036 0.00345 -0.00155
Al2 0.00658 -0.00163 0.00713
Al3 -0.00060 0.00199 0.00149
Al4 0.00102 -0.00182 0.00027
Al5 -0.04175 -0.14733 0.00397
Al6 -0.00120 -0.00137 -0.00132
Al7 -0.00375 0.00025 -0.00106
Al8 0.03359 0.00793 0.00028
Al9 0.00106 0.00249 -0.00094
Al10 0.00027 -0.00110 -0.00020
Cl1 -0.00033 0.00057 -0.00047
Cl2 0.00066 -0.00201 0.00010
Cl3 -0.00207 -0.00204 0.00073
Cl4 0.00136 0.00057 0.00128
Cl5 0.00706 0.01243 -0.00120
Cl6 0.01093 0.00696 -0.00111
Cl7 -0.00078 0.00110 -0.00021
Cl8 0.00035 -0.00098 0.00033
Cl9 -0.00006 -0.00335 0.00015
Cl10 -0.00084 -0.00027 -0.00041
Cl11 -0.00021 0.00110 0.00043
Cl12 0.00367 0.00270 0.00655
Cl13 0.00496 0.05807 0.00963
Cl14 -0.00279 -0.00634 0.00062
Cl15 0.00332 -0.00597 -0.00018
Cl16 -0.00271 -0.00021 0.00087
Cl17 -0.00241 -0.00062 0.00003
Cl18 0.00145 -0.00147 -0.00115
Cl19 -0.00039 -0.00049 0.00108
Cl20 0.00028 -0.00021 -0.00120
Cl21 0.00108 -0.00002 -0.00003
Cl22 -0.00013 0.00098 0.00173
Cl23 -0.00068 -0.00050 0.00003
Cl24 0.00142 -0.00120 -0.00184
Cl25 -0.00018 -0.00146 0.00062
Cl26 -0.00055 0.00177 -0.00099
Cl27 -0.00901 0.04822 -0.00975
Cl28 -0.00148 0.00114 0.00052
Cl29 -0.00067 -0.00046 0.00051
Cl30 0.00088 -0.00045 0.00097
Cl31 -0.00013 -0.00026 0.00026
Cl32 -0.00007 0.01798 0.00633
Cl33 0.00135 0.00021 -0.00045
Cl34 -0.00104 0.00057 0.00020
Cl35 -0.00092 -0.00162 0.00034
Cl36 -0.00224 -0.00179 -0.00485
Cl37 -0.00330 -0.00149 0.00457
Cl38 0.00086 -0.00078 -0.00018
Cl39 -0.00065 -0.00071 -0.00033
Cl40 0.00037 0.00970 0.00899
Cl41 -0.00016 0.00177 -0.00005
Cl42 -0.00040 0.00020 -0.00038
Bi1 0.00199 0.00650 -0.00398
Bi2 -0.00384 -0.01011 -0.03011
Bi3 0.00284 0.00456 0.00128
Bi4 -0.00239 0.00488 0.00268

Al5 moved by -0.00360 -0.01456 -0.00002
Al1 -0.00176 -0.00136 -0.00015
Al2 -0.00742 0.00296 -0.00726
Al3 -0.00153 -0.00113 0.00194
Al4 -0.00028 0.00077 0.00011
Al5 0.04070 0.14673 -0.00267
Al6 0.00035 -0.00017 0.00195
Al7 0.00185 0.00128 0.00047
Al8 -0.03441 -0.00777 0.00194
Al9 -0.00313 -0.00017 0.00159
Al10 0.00057 0.00123 -0.00110
Cl1 -0.00032 -0.00001 0.00042
Cl2 0.00136 -0.00167 -0.00060
Cl3 0.00169 0.00001 -0.00094
Cl4 -0.00263 0.00029 0.00105
Cl5 -0.01018 -0.01032 0.00084
Cl6 -0.00842 -0.00767 0.00054
Cl7 0.00035 -0.00050 0.00129
Cl8 0.00052 0.00062 -0.00134
Cl9 0.00109 0.00053 -0.00088
Cl10 -0.00031 0.00059 0.00016
Cl11 -0.00053 0.00013 0.00039
Cl12 -0.00132 -0.00372 -0.00758
Cl13 -0.00615 -0.06016 -0.00787
Cl14 0.00438 0.00432 -0.00445
Cl15 0.00051 -0.00081 -0.00059
Cl16 -0.00128 0.00133 0.00178
Cl17 0.00209 -0.00030 -0.00003
Cl18 0.00044 -0.00097 -0.00151
Cl19 -0.00065 0.00039 0.00020
Cl20 0.00030 -0.00082 0.00068
Cl21 0.00094 -0.00053 -0.00012
Cl22 -0.00103 0.00047 -0.00069
Cl23 -0.00027 0.00041 0.00092
Cl24 0.00216 -0.00040 -0.00091
Cl25 0.00003 0.00213 0.00060
Cl26 0.00115 -0.00237 0.00051
Cl27 0.01028 -0.04384 0.00781
Cl28 0.00166 0.00116 0.00158
Cl29 0.00091 0.00147 -0.00016
Cl30 0.00097 -0.00085 -0.00187
Cl31 -0.00015 0.00047 0.00000
Cl32 0.00103 -0.01957 -0.00744
Cl33 0.00045 -0.00155 -0.00016
Cl34 -0.00060 0.00019 0.00060
Cl35 -0.00023 0.00146 -0.00008
Cl36 0.00743 0.00098 0.00228
Cl37 0.00311 0.00270 -0.00467
Cl38 0.00023 -0.00039 -0.00102
Cl39 0.00153 -0.00143 0.00015
Cl40 -0.00063 -0.00859 -0.00784
Cl41 -0.00056 -0.00001 0.00020
Cl42 -0.00018 -0.00038 -0.00065
Bi1 -0.00268 -0.00505 0.00575
Bi2 0.00441 0.01259 0.02862
Bi3 -0.00508 0.00006 -0.00142
Bi4 -0.00077 -0.00275 -0.00035

Al5 moved by 0.00007 0.00065 0.01499
Al1 -0.00440 -0.00157 0.00032
Al2 0.03360 0.00085 0.00277
Al3 -0.00266 0.00094 0.00435
Al4 0.00206 -0.00335 0.00816
Al5 -0.00808 -0.00151 -0.14326
Al6 -0.00090 -0.00339 0.00483
Al7 0.00176 0.00077 0.00575
Al8 -0.00607 0.00021 -0.00517
Al9 0.00151 0.00173 -0.00140
Al10 0.00079 0.00039 0.00198
Cl1 -0.00034 0.00004 -0.00022
Cl2 0.00067 -0.00297 0.00219
Cl3 0.00124 0.00206 -0.00118
Cl4 -0.00332 -0.00010 -0.00106
Cl5 0.00034 -0.00053 0.00958
Cl6 0.00041 0.00169 0.01475
Cl7 -0.00324 0.00140 -0.00512
Cl8 0.00084 0.00032 -0.00260
Cl9 0.00145 -0.00259 -0.00074
Cl10 -0.00108 -0.00017 -0.00089
Cl11 -0.00068 0.00055 -0.00046
Cl12 -0.00094 -0.00040 -0.00332
Cl13 -0.00018 -0.00279 0.01334
Cl14 0.00140 -0.00007 -0.00136
Cl15 0.00131 -0.00297 -0.00006
Cl16 -0.00118 0.00104 0.00251
Cl17 -0.00492 -0.00313 0.00089
Cl18 0.00176 -0.00108 -0.00123
Cl19 -0.00063 0.00024 -0.00159
Cl20 0.00024 -0.00038 -0.00047
Cl21 0.00112 0.00052 -0.00118
Cl22 -0.00077 0.00068 -0.00081
Cl23 0.00305 0.00726 -0.00253
Cl24 0.00269 -0.00022 -0.00060
Cl25 -0.00057 -0.00068 0.00279
Cl26 -0.00225 0.00249 -0.00296
Cl27 0.00328 -0.00619 0.00935
Cl28 -0.00007 0.00146 0.00251
Cl29 0.00038 0.00040 -0.00008
Cl30 0.00086 -0.00059 -0.00140
Cl31 0.00054 0.00074 -0.00179
Cl32 -0.00642 0.02476 0.03932
Cl33 0.00004 -0.00083 -0.00096
Cl34 -0.00086 0.00024 -0.00204
Cl35 -0.00097 -0.00107 0.00061
Cl36 0.00227 0.00013 0.00125
Cl37 0.00023 0.00143 0.00089
Cl38 0.00031 -0.00079 -0.00305
Cl39 -0.00029 -0.00106 0.00089
Cl40 -0.01626 0.00946 0.04947
Cl41 -0.00018 0.00249 -0.00111
Cl42 -0.00103 -0.00031 -0.00276
Bi1 0.00003 0.00114 0.00170
Bi2 0.00599 -0.03120 0.01688
Bi3 -0.00038 0.00129 -0.00187
Bi4 -0.00151 0.00321 -0.00378

Al5 moved by -0.00007 -0.00065 -0.01499
Al1 0.00297 0.00366 -0.00206
Al2 -0.03485 0.00042 -0.00293
Al3 0.00055 -0.00009 -0.00091
Al4 -0.00133 0.00232 -0.00780
Al5 0.00864 0.00078 0.14502
Al6 0.00005 0.00187 -0.00418
Al7 -0.00368 0.00076 -0.00634
Al8 0.00479 -0.00015 0.00743
Al9 -0.00359 0.00057 0.00206
Al10 0.00004 -0.00025 -0.00329
Cl1 -0.00030 0.00051 0.00018
Cl2 0.00135 -0.00072 -0.00270
Cl3 -0.00163 -0.00407 0.00098
Cl4 0.00206 0.00096 0.00338
Cl5 -0.00380 0.00268 -0.00996
Cl6 0.00230 -0.00252 -0.01532
Cl7 0.00282 -0.00081 0.00623
Cl8 0.00004 -0.00069 0.00158
Cl9 -0.00043 -0.00021 0.00001
Cl10 -0.00007 0.00049 0.00063
Cl11 -0.00006 0.00068 0.00128
Cl12 0.00331 -0.00059 0.00236
Cl13 -0.00120 0.00685 -0.01287
Cl14 0.00020 -0.00193 -0.00250
Cl15 0.00253 -0.00382 -0.00071
Cl16 -0.00282 0.00008 0.00016
Cl17 0.00464 0.00226 -0.00091
Cl18 0.00013 -0.00137 -0.00145
Cl19 -0.00041 -0.00035 0.00288
Cl20 0.00035 -0.00065 -0.00003
Cl21 0.00090 -0.00107 0.00104
Cl22 -0.00040 0.00076 0.00183
Cl23 -0.00397 -0.00729 0.00346
Cl24 0.00089 -0.00138 -0.00213
Cl25 0.00042 0.00137 -0.00158
Cl26 0.00289 -0.00314 0.00248
Cl27 -0.00224 0.00514 -0.01008
Cl28 0.00027 0.00084 -0.00040
Cl29 -0.00014 0.00061 0.00043
Cl30 0.00100 -0.00071 0.00048
Cl31 -0.00082 -0.00053 0.00206
Cl32 0.00696 -0.02495 -0.03508
Cl33 0.00176 -0.00051 0.00035
Cl34 -0.00077 0.00051 0.00284
Cl35 -0.00018 0.00090 -0.00034
Cl36 0.00296 -0.00095 -0.00376
Cl37 -0.00037 -0.00023 -0.00105
Cl38 0.00078 -0.00037 0.00186
Cl39 0.00118 -0.00107 -0.00107
Cl40 0.01607 -0.00980 -0.05406
Cl41 -0.00054 -0.00075 0.00127
Cl42 0.00047 0.00012 0.00174
Bi1 -0.00075 0.00029 0.00013
Bi2 -0.00542 0.03329 -0.01841
Bi3 -0.00188 0.00335 0.00169
Bi4 -0.00165 -0.00108 0.00609

Al6 moved by 0.01500 -0.00003 -0.00002
Al1 -0.00458 0.00129 -0.00085
Al2 -0.00092 0.00460 -0.00160
Al3 0.00306 0.00053 0.00099
Al4 0.00260 0.03340 -0.00785
Al5 -0.00120 -0.00104 0.00031
Al6 -0.14481 -0.00752 -0.00014
Al7 -0.00059 -0.00089 0.00023
Al8 -0.00061 -0.00271 0.00397
Al9 -0.00083 0.00149 -0.00094
Al10 0.00610 0.00069 0.00189
Cl1 -0.00093 0.00060 -0.00070
Cl2 0.00094 -0.00188 -0.00024
Cl3 0.00027 -0.00127 -0.00031
Cl4 -0.00080 0.00069 0.00111
Cl5 -0.00113 0.00158 -0.00061
Cl6 0.00164 -0.00071 0.00067
Cl7 0.00054 -0.00008 0.00057
Cl8 0.00916 0.00088 -0.00056
Cl9 -0.00188 -0.00379 0.00019
Cl10 -0.00120 0.00007 0.00073
Cl11 -0.00165 0.00025 0.00017
Cl12 0.00125 -0.00054 -0.00089
Cl13 -0.00056 0.00164 0.00027
Cl14 0.00198 0.00089 -0.01007
Cl15 0.00152 -0.00318 -0.00045
Cl16 -0.00154 0.00042 0.00101
Cl17 0.00010 -0.00077 0.00022
Cl18 -0.00001 -0.00132 -0.00129
Cl19 -0.00074 0.00013 0.00100
Cl20 -0.00072 -0.00013 -0.00145
Cl21 0.05247 -0.01563 0.00362
Cl22 0.04740 -0.00821 -0.01838
Cl23 0.00051 -0.00126 0.00072
Cl24 0.00279 -0.00111 -0.00251
Cl25 0.00002 0.00015 -0.00011
Cl26 0.00038 -0.00455 0.00325
Cl27 0.00140 0.00031 -0.00074
Cl28 -0.00095 0.00114 -0.00001
Cl29 -0.00289 0.00001 0.00043
Cl30 0.01466 -0.00147 -0.00417
Cl31 0.00794 0.00030 -0.00083
Cl32 0.00081 -0.00120 -0.00033
Cl33 -0.00030 0.00017 -0.00081
Cl34 -0.00278 -0.00292 -0.00199
Cl35 -0.00075 -0.00021 0.00014
Cl36 0.00215 0.00004 -0.00231
Cl37 0.00004 0.00120 -0.00245
Cl38 0.00006 -0.00083 -0.00027
Cl39 0.00003 -0.00166 0.00026
Cl40 0.00075 0.00025 0.00102
Cl41 0.01479 -0.00248 0.00077
Cl42 -0.00619 -0.00331 -0.00128
Bi1 0.00425 0.01135 0.03609
Bi2 0.00006 0.00321 -0.00062
Bi3 0.00032 0.00193 0.00202
Bi4 -0.00141 0.00150 0.00309

Al6 moved by -0.01500 0.00003 0.00002
Al1 0.00316 0.00072 -0.00073
Al2 0.00002 -0.00337 0.00140
Al3 -0.00518 0.00034 0.00245
Al4 -0.00181 -0.03477 0.00830
Al5 0.00113 -0.00002 0.00121
Al6 0.14419 0.00669 0.00028
Al7 -0.00134 0.00242 -0.00083
Al8 -0.00058 0.00286 -0.00172
Al9 -0.00122 0.00080 0.00159
Al10 -0.00527 -0.00057 -0.00320
Cl1 0.00029 -0.00004 0.00066
Cl2 0.00107 -0.00180 -0.00027
Cl3 -0.00064 -0.00074 0.00008
Cl4 -0.00044 0.00017 0.00122
Cl5 -0.00179 0.00054 0.00026
Cl6 0.00051 -0.00007 -0.00124
Cl7 -0.00097 0.00068 0.00054
Cl8 -0.00831 -0.00178 -0.00034
Cl9 0.00290 0.00096 -0.00092
Cl10 0.00004 0.00024 -0.00100
Cl11 0.00091 0.00099 0.00065
Cl12 0.00112 -0.00046 -0.00011
Cl13 -0.00082 0.00198 0.00028
Cl14 -0.00038 -0.00290 0.00617
Cl15 0.00231 -0.00361 -0.00032
Cl16 -0.00247 0.00072 0.00162
Cl17 -0.00043 -0.00011 -0.00023
Cl18 0.00191 -0.00113 -0.00138
Cl19 -0.00030 -0.00025 0.00029
Cl20 0.00130 -0.00089 0.00095
Cl21 -0.05638 0.01498 -0.00358
Cl22 -0.04292 0.00928 0.01939
Cl23 -0.00142 0.00117 0.00022
Cl24 0.00076 -0.00049 -0.00023
Cl25 -0.00017 0.00053 0.00133
Cl26 0.00022 0.00398 -0.00376
Cl27 -0.00035 -0.00101 -0.00013
Cl28 0.00113 0.00114 0.00210
Cl29 0.00316 0.00100 -0.00008
Cl30 -0.01270 0.00002 0.00274
Cl31 -0.00824 0.00005 0.00158
Cl32 0.00015 -0.00020 -0.00054
Cl33 0.00210 -0.00149 0.00021
Cl34 0.00114 0.00372 0.00280
Cl35 -0.00041 0.00005 0.00012
Cl36 0.00309 -0.00086 -0.00024
Cl37 -0.00018 0.00000 0.00230
Cl38 0.00103 -0.00034 -0.00092
Cl39 0.00087 -0.00045 -0.00044
Cl40 -0.00101 0.00072 -0.00010
Cl41 -0.01556 0.00482 -0.00074
Cl42 0.00562 0.00314 0.00026
Bi1 -0.00498 -0.00983 -0.03402
Bi2 0.00045 -0.00083 -0.00100
Bi3 -0.00258 0.00272 -0.00217
Bi4 -0.00173 0.00061 -0.00075

Al6 moved by 0.00360 0.01456 0.00002
Al1 -0.00108 -0.01363 -0.03152
Al2 0.00127 0.00465 -0.00440
Al3 -0.00072 0.00222 0.00065
Al4 0.03421 0.00841 -0.00360
Al5 -0.00078 -0.00113 -0.00186
Al6 -0.04194 -0.15732 0.00775
Al7 -0.00215 0.00275 0.00115
Al8 -0.00016 -0.00139 0.00141
Al9 -0.00042 0.00348 0.00079
Al10 0.00450 0.00131 0.00033
Cl1 -0.00089 0.00045 -0.00146
Cl2 0.00096 -0.00228 0.00000
Cl3 -0.00266 -0.00470 0.00432
Cl4 -0.00128 -0.00001 0.00028
Cl5 -0.00129 0.00121 -0.00007
Cl6 0.00111 -0.00060 0.00086
Cl7 -0.00306 -0.00410 0.00352
Cl8 0.00245 0.06016 0.00331
Cl9 -0.00119 -0.00170 -0.00041
Cl10 -0.00003 -0.00046 -0.00047
Cl11 -0.00067 -0.00112 0.00053
Cl12 0.00071 -0.00141 -0.00213
Cl13 -0.00064 0.00120 0.00089
Cl14 0.00075 -0.00003 -0.00367
Cl15 0.00193 -0.00271 -0.00035
Cl16 -0.00224 0.00203 0.00023
Cl17 -0.00060 -0.00176 0.00065
Cl18 0.00110 -0.00166 -0.00167
Cl19 -0.00045 -0.00070 0.00063
Cl20 -0.00030 0.00043 -0.00130
Cl21 0.01044 0.01172 -0.00129
Cl22 0.00735 0.00871 -0.00150
Cl23 -0.00336 -0.00003 0.00349
Cl24 0.00434 0.00061 0.00277
Cl25 -0.00016 0.00003 0.00126
Cl26 -0.00241 -0.00182 0.00404
Cl27 0.00083 0.00039 -0.00039
Cl28 -0.00014 0.00127 0.00090
Cl29 -0.00283 0.00019 0.00083
Cl30 -0.00143 0.01139 0.00964
Cl31 0.00216 0.02234 0.00997
Cl32 0.00064 -0.00165 0.00013
Cl33 0.00166 -0.00126 -0.00020
Cl34 -0.00635 -0.00078 -0.00231
Cl35 -0.00033 0.00066 -0.00002
Cl36 0.00251 -0.00016 -0.00154
Cl37 -0.00022 0.00253 -0.00046
Cl38 0.00054 -0.00242 -0.00043
Cl39 -0.00046 -0.00239 0.00048
Cl40 0.00003 0.00054 0.00234
Cl41 -0.01116 0.05293 -0.00966
Cl42 -0.00216 -0.00010 -0.00082
Bi1 0.01157 -0.00046 0.00944
Bi2 0.00481 0.00536 -0.00107
Bi3 -0.00094 0.00057 0.00126
Bi4 -0.00135 0.00025 -0.00126

Al6 moved by -0.00360 -0.01456 -0.00002
Al1 -0.00034 0.01560 0.02958
Al2 -0.00219 -0.00340 0.00422
Al3 -0.00141 -0.00140 0.00279
Al4 -0.03383 -0.00946 0.00401
Al5 0.00071 0.00009 0.00340
Al6 0.04168 0.15626 -0.00725
Al7 0.00024 -0.00123 -0.00174
Al8 -0.00102 0.00157 0.00081
Al9 -0.00164 -0.00119 -0.00014
Al10 -0.00369 -0.00115 -0.00162
Cl1 0.00025 0.00010 0.00141
Cl2 0.00105 -0.00140 -0.00051
Cl3 0.00228 0.00266 -0.00452
Cl4 0.00002 0.00088 0.00205
Cl5 -0.00164 0.00091 -0.00027
Cl6 0.00105 -0.00019 -0.00143
Cl7 0.00265 0.00469 -0.00242
Cl8 -0.00161 -0.05535 -0.00570
Cl9 0.00221 -0.00109 -0.00033
Cl10 -0.00111 0.00078 0.00021
Cl11 -0.00006 0.00234 0.00029
Cl12 0.00164 0.00042 0.00114
Cl13 -0.00074 0.00242 -0.00033
Cl14 0.00084 -0.00200 -0.00014
Cl15 0.00190 -0.00408 -0.00042
Cl16 -0.00177 -0.00089 0.00242
Cl17 0.00028 0.00088 -0.00066
Cl18 0.00081 -0.00078 -0.00100
Cl19 -0.00059 0.00060 0.00065
Cl20 0.00089 -0.00147 0.00078
Cl21 -0.00832 -0.01227 0.00116
Cl22 -0.00883 -0.00730 0.00259
Cl23 0.00239 -0.00004 -0.00252
Cl24 -0.00073 -0.00220 -0.00546
Cl25 0.00001 0.00066 -0.00003
Cl26 0.00304 0.00120 -0.00455
Cl27 0.00020 -0.00109 -0.00047
Cl28 0.00033 0.00101 0.00120
Cl29 0.00310 0.00084 -0.00049
Cl30 0.00330 -0.01279 -0.01057
Cl31 -0.00241 -0.02196 -0.00944
Cl32 0.00031 0.00025 -0.00100
Cl33 0.00013 -0.00009 -0.00041
Cl34 0.00477 0.00152 0.00311
Cl35 -0.00082 -0.00081 0.00028
Cl36 0.00273 -0.00067 -0.00101
Cl37 0.00007 -0.00134 0.00033
Cl38 0.00055 0.00126 -0.00076
Cl39 0.00136 0.00028 -0.00065
Cl40 -0.00029 0.00042 -0.00144
Cl41 0.01040 -0.05667 0.01118
Cl42 0.00159 -0.00010 -0.00021
Bi1 -0.01233 0.00182 -0.00770
Bi2 -0.00427 -0.00298 -0.00058
Bi3 -0.00133 0.00408 -0.00139
Bi4 -0.00180 0.00186 0.00357

Al6 moved by 0.00007 0.00065 0.01499
Al1 -0.00190 -0.03073 0.01355
Al2 -0.00018 0.00039 0.00081
Al3 -0.00055 0.00384 -0.00054
Al4 -0.00597 -0.00159 -0.00494
Al5 -0.00012 -0.00223 0.00522
Al6 -0.00196 -0.00027 -0.14762
Al7 -0.00066 0.00203 -0.00364
Al8 0.00049 -0.00133 0.00835
Al9 -0.00199 0.00189 0.00325
Al10 0.00033 -0.00077 -0.00213
Cl1 -0.00025 0.00027 0.00000
Cl2 0.00104 -0.00109 -0.00243
Cl3 0.00045 0.00003 -0.00012
Cl4 -0.00030 0.00055 0.00198
Cl5 -0.00136 0.00156 -0.00132
Cl6 0.00080 -0.00059 -0.00176
Cl7 0.00010 0.00093 0.00117
Cl8 0.00057 -0.00404 0.01347
Cl9 -0.00080 -0.00293 0.00022
Cl10 -0.00017 -0.00036 -0.00042
Cl11 -0.00060 0.00039 0.00083
Cl12 0.00184 -0.00024 0.00067
Cl13 -0.00078 0.00209 -0.00126
Cl14 0.00024 -0.00005 -0.00418
Cl15 0.00102 -0.00367 -0.00074
Cl16 -0.00406 0.00277 -0.00431
Cl17 0.00034 -0.00156 -0.00014
Cl18 0.00067 -0.00173 -0.00211
Cl19 -0.00062 -0.00064 0.00274
Cl20 0.00031 -0.00063 0.00025
Cl21 0.00048 -0.00175 0.00820
Cl22 -0.00318 0.00291 0.01443
Cl23 0.00374 0.00463 -0.00142
Cl24 -0.00268 0.00179 -0.00595
Cl25 0.00027 0.00005 -0.00376
Cl26 0.00042 0.00091 0.00020
Cl27 0.00055 0.00084 -0.00154
Cl28 -0.00048 0.00093 -0.00095
Cl29 -0.00779 -0.00279 0.00213
Cl30 -0.01859 0.01095 0.04968
Cl31 0.00073 0.02264 0.04233
Cl32 0.00030 0.00052 -0.00286
Cl33 0.00117 -0.00070 0.00015
Cl34 -0.00074 0.00122 0.00255
Cl35 -0.00151 0.00019 -0.00042
Cl36 0.00274 -0.00051 -0.00389
Cl37 -0.00053 0.00266 -0.00293
Cl38 0.00040 -0.00120 0.00101
Cl39 0.00084 -0.00103 -0.00057
Cl40 -0.00020 0.00052 -0.00037
Cl41 0.00236 -0.00798 0.01093
Cl42 -0.00022 0.00021 0.00095
Bi1 0.03537 0.00320 0.00222
Bi2 -0.00132 -0.00304 0.00128
Bi3 -0.00082 0.00333 0.00190
Bi4 0.00279 -0.00077 0.01188

Al6 moved by -0.00007 -0.00065 -0.01499
Al1 0.00052 0.03319 -0.01536
Al2 -0.00072 0.00088 -0.00103
Al3 -0.00159 -0.00297 0.00395
Al4 0.00679 0.00064 0.00526
Al5 0.00004 0.00117 -0.00371
Al6 0.00083 -0.00223 0.14854
Al7 -0.00126 -0.00050 0.00306
Al8 -0.00166 0.00150 -0.00611
Al9 -0.00008 0.00042 -0.00261
Al10 0.00051 0.00091 0.00086
Cl1 -0.00039 0.00029 -0.00006
Cl2 0.00097 -0.00259 0.00192
Cl3 -0.00083 -0.00205 -0.00011
Cl4 -0.00095 0.00031 0.00033
Cl5 -0.00156 0.00057 0.00098
Cl6 0.00136 -0.00019 0.00120
Cl7 -0.00053 -0.00036 -0.00004
Cl8 0.00031 0.00340 -0.01439
Cl9 0.00183 0.00011 -0.00094
Cl10 -0.00097 0.00066 0.00017
Cl11 -0.00014 0.00084 -0.00002
Cl12 0.00051 -0.00076 -0.00168
Cl13 -0.00060 0.00153 0.00181
Cl14 0.00136 -0.00198 0.00037
Cl15 0.00282 -0.00311 -0.00003
Cl16 0.00007 -0.00165 0.00698
Cl17 -0.00067 0.00067 0.00014
Cl18 0.00124 -0.00072 -0.00056
Cl19 -0.00042 0.00054 -0.00144
Cl20 0.00027 -0.00040 -0.00078
Cl21 0.00208 0.00118 -0.00836
Cl22 0.00150 -0.00141 -0.01331
Cl23 -0.00472 -0.00476 0.00237
Cl24 0.00629 -0.00343 0.00322
Cl25 -0.00042 0.00062 0.00497
Cl26 0.00018 -0.00153 -0.00064
Cl27 0.00049 -0.00153 0.00068
Cl28 0.00065 0.00135 0.00304
Cl29 0.00798 0.00378 -0.00177
Cl30 0.02033 -0.01052 -0.04535
Cl31 -0.00091 -0.02364 -0.04742
Cl32 0.00065 -0.00192 0.00200
Cl33 0.00062 -0.00063 -0.00076
Cl34 -0.00089 -0.00048 -0.00178
Cl35 0.00036 -0.00034 0.00068
Cl36 0.00249 -0.00031 0.00135
Cl37 0.00038 -0.00145 0.00280
Cl38 0.00069 0.00003 -0.00219
Cl39 0.00006 -0.00109 0.00040
Cl40 -0.00005 0.00045 0.00129
Cl41 -0.00310 0.01005 -0.01096
Cl42 -0.00037 -0.00041 -0.00197
Bi1 -0.03581 -0.00173 -0.00048
Bi2 0.00184 0.00543 -0.00290
Bi3 -0.00143 0.00130 -0.00201
Bi4 -0.00596 0.00289 -0.00956

Al7 moved by 0.01500 -0.00003 -0.00002
Al1 0.00348 0.00171 -0.00171
Al2 0.00039 0.00038 0.00186
Al3 -0.00503 0.00227 0.00176
Al4 0.00576 0.00056 0.00246
Al5 -0.00023 -0.00335 0.00360
Al6 -0.00004 -0.00209 0.00068
Al7 -0.13857 -0.00554 -0.00069
Al8 -0.00158 -0.00043 0.00081
Al9 -0.00105 0.00182 0.00198
Al10 0.00267 0.03378 -0.00914
Cl1 0.00055 -0.00395 0.00441
Cl2 0.00102 -0.00209 -0.00030
Cl3 -0.00260 -0.00228 -0.00100
Cl4 0.01387 -0.00078 -0.00305
Cl5 -0.00074 0.00168 -0.00044
Cl6 0.00028 -0.00020 -0.00104
Cl7 -0.00053 0.00034 -0.00054
Cl8 0.00028 -0.00011 -0.00003
Cl9 0.00132 -0.00256 -0.00022
Cl10 0.00067 -0.00061 -0.00110
Cl11 0.05287 -0.01417 0.00675
Cl12 0.04267 -0.00842 -0.01755
Cl13 -0.00212 0.00343 -0.00734
Cl14 0.00092 -0.00118 -0.00200
Cl15 0.00184 -0.00519 -0.00005
Cl16 -0.00287 0.00045 0.00117
Cl17 -0.00075 -0.00044 -0.00028
Cl18 0.00175 -0.00162 -0.00125
Cl19 0.00837 0.00019 0.00054
Cl20 0.00116 -0.00065 0.00006
Cl21 -0.00019 -0.00067 -0.00021
Cl22 -0.00054 0.00062 0.00012
Cl23 -0.00263 -0.00225 0.00077
Cl24 0.00100 -0.00089 -0.00027
Cl25 -0.00012 0.00038 0.00050
Cl26 -0.00023 -0.00018 -0.00097
Cl27 0.00079 0.00017 -0.00078
Cl28 0.00065 0.00126 0.00165
Cl29 0.00058 0.00027 -0.00002
Cl30 0.00088 -0.00048 -0.00048
Cl31 -0.00062 -0.00012 0.00043
Cl32 0.00018 -0.00029 -0.00263
Cl33 0.01585 -0.00432 0.00090
Cl34 -0.00650 -0.00301 -0.00019
Cl35 -0.00080 -0.00039 0.00031
Cl36 0.00333 -0.00024 -0.00087
Cl37 0.00007 0.00025 -0.00001
Cl38 0.00871 -0.00242 -0.00414
Cl39 0.00037 -0.00092 -0.00025
Cl40 -0.00076 0.00093 -0.00074
Cl41 -0.00156 0.00152 -0.00040
Cl42 -0.00215 -0.00360 -0.00295
Bi1 -0.00060 0.00256 0.00133
Bi2 0.00404 0.01210 0.03289
Bi3 -0.00242 0.00711 -0.00238
Bi4 -0.00107 0.00167 0.00004

Al7 moved by -0.01500 0.00003 0.00002
Al1 -0.00490 0.00038 -0.00002
Al2 -0.00130 0.00089 -0.00204
Al3 0.00290 -0.00133 0.00153
Al4 -0.00501 -0.00158 -0.00208
Al5 0.00016 0.00232 -0.00209
Al6 -0.00079 0.00056 -0.00003
Al7 0.13647 0.00642 0.00056
Al8 0.00040 0.00059 0.00142
Al9 -0.00103 0.00048 -0.00133
Al10 -0.00189 -0.03331 0.00776
Cl1 -0.00117 0.00446 -0.00441
Cl2 0.00100 -0.00159 -0.00020
Cl3 0.00218 0.00025 0.00079
Cl4 -0.01526 0.00179 0.00590
Cl5 -0.00220 0.00044 0.00010
Cl6 0.00188 -0.00059 0.00048
Cl7 0.00012 0.00024 0.00163
Cl8 0.00060 -0.00024 -0.00098
Cl9 -0.00033 -0.00026 -0.00051
Cl10 -0.00179 0.00092 0.00084
Cl11 -0.04792 0.01555 -0.00576
Cl12 -0.04577 0.00768 0.01623
Cl13 0.00075 0.00017 0.00795
Cl14 0.00066 -0.00084 -0.00184
Cl15 0.00199 -0.00162 -0.00072
Cl16 -0.00112 0.00067 0.00149
Cl17 0.00043 -0.00044 0.00027
Cl18 0.00016 -0.00083 -0.00139
Cl19 -0.00942 0.00023 0.00063
Cl20 -0.00056 -0.00038 -0.00058
Cl21 0.00221 0.00011 0.00007
Cl22 -0.00064 0.00083 0.00092
Cl23 0.00168 0.00218 0.00017
Cl24 0.00259 -0.00071 -0.00246
Cl25 -0.00003 0.00029 0.00072
Cl26 0.00084 -0.00045 0.00048
Cl27 0.00025 -0.00087 -0.00008
Cl28 -0.00047 0.00103 0.00045
Cl29 -0.00035 0.00072 0.00039
Cl30 0.00097 -0.00082 -0.00044
Cl31 0.00033 0.00034 -0.00017
Cl32 0.00077 -0.00110 0.00177
Cl33 -0.01400 0.00243 -0.00141
Cl34 0.00486 0.00375 0.00098
Cl35 -0.00036 0.00023 -0.00005
Cl36 0.00191 -0.00058 -0.00168
Cl37 -0.00022 0.00096 -0.00012
Cl38 -0.00754 0.00111 0.00246
Cl39 0.00054 -0.00119 0.00007
Cl40 0.00050 0.00003 0.00166
Cl41 0.00084 0.00021 0.00055
Cl42 0.00158 0.00337 0.00191
Bi1 -0.00009 -0.00113 0.00045
Bi2 -0.00348 -0.00980 -0.03477
Bi3 0.00015 -0.00244 0.00225
Bi4 -0.00210 0.00046 0.00229

Al7 moved by 0.00360 0.01456 0.00002
Al1 -0.00031 0.00283 -0.00174
Al2 -0.00031 -0.00062 0.00104
Al3 -0.00042 -0.01497 -0.02800
Al4 0.00399 0.00086 0.00098
Al5 0.00021 -0.00181 0.00149
Al6 -0.00194 0.00131 0.00153
Al7 -0.04036 -0.15146 0.00375
Al8 -0.00134 -0.00048 -0.00086
Al9 -0.00042 -0.00043 -0.00164
Al10 0.03446 0.00959 -0.00351
Cl1 -0.00271 -0.00129 0.00517
Cl2 0.00097 -0.00204 -0.00032
Cl3 -0.00264 -0.00115 0.00050
Cl4 -0.00262 0.01213 0.01004
Cl5 -0.00123 0.00184 -0.00024
Cl6 0.00086 -0.00015 -0.00039
Cl7 -0.00047 0.00104 -0.00044
Cl8 0.00057 -0.00086 -0.00041
Cl9 -0.00215 -0.00151 0.00255
Cl10 0.00107 0.00199 0.00368
Cl11 0.00840 0.01220 -0.00003
Cl12 0.00948 0.00772 -0.00269
Cl13 -0.00095 0.00258 -0.00166
Cl14 0.00087 -0.00170 -0.00151
Cl15 0.00145 -0.00558 -0.00002
Cl16 -0.00210 0.00028 0.00081
Cl17 0.00023 0.00033 0.00012
Cl18 0.00049 0.00016 -0.00238
Cl19 0.00071 0.05281 0.00588
Cl20 -0.00280 -0.00589 0.00276
Cl21 0.00076 -0.00200 0.00009
Cl22 -0.00089 -0.00034 -0.00137
Cl23 -0.00215 -0.00070 0.00055
Cl24 0.00262 -0.00110 -0.00176
Cl25 -0.00009 0.00017 0.00079
Cl26 -0.00016 -0.00038 -0.00137
Cl27 0.00073 -0.00004 -0.00038
Cl28 0.00040 0.00147 0.00238
Cl29 -0.00231 -0.00357 0.00479
Cl30 0.00015 -0.00109 -0.00126
Cl31 -0.00022 -0.00170 0.00030
Cl32 0.00012 0.00053 -0.00120
Cl33 -0.00985 0.05376 -0.00977
Cl34 -0.00252 0.00028 0.00013
Cl35 -0.00168 -0.00129 0.00058
Cl36 0.00252 -0.00028 0.00047
Cl37 0.00001 -0.00031 0.00034
Cl38 0.00128 0.02128 0.00982
Cl39 0.00051 0.00001 -0.00011
Cl40 -0.00037 0.00078 0.00009
Cl41 0.00045 0.00017 0.00014
Cl42 -0.00545 -0.00142 -0.00304
Bi1 0.00463 0.00565 0.00122
Bi2 0.01092 0.00144 0.00828
Bi3 0.00056 0.00795 -0.00629
Bi4 -0.00100 0.00302 0.00211

Al7 moved by -0.00360 -0.01456 -0.00002
Al1 -0.00109 -0.00070 0.00001
Al2 -0.00060 0.00188 -0.00123
Al3 -0.00170 0.01596 0.03165
Al4 -0.00324 -0.00192 -0.00062
Al5 -0.00028 0.00073 0.00005
Al6 0.00108 -0.00283 -0.00090
Al7 0.03772 0.15232 -0.00451
Al8 0.00015 0.00063 0.00308
Al9 -0.00165 0.00273 0.00231
Al10 -0.03326 -0.00944 0.00218
Cl1 0.00203 0.00184 -0.00520
Cl2 0.00104 -0.00165 -0.00019
Cl3 0.00222 -0.00090 -0.00071
Cl4 0.00135 -0.01113 -0.00759
Cl5 -0.00170 0.00030 -0.00011
Cl6 0.00129 -0.00063 -0.00017
Cl7 0.00006 -0.00044 0.00154
Cl8 0.00031 0.00049 -0.00059
Cl9 0.00320 -0.00130 -0.00331
Cl10 -0.00224 -0.00169 -0.00398
Cl11 -0.00920 -0.01098 0.00083
Cl12 -0.00686 -0.00867 0.00165
Cl13 -0.00044 0.00105 0.00219
Cl14 0.00072 -0.00033 -0.00233
Cl15 0.00238 -0.00123 -0.00074
Cl16 -0.00190 0.00084 0.00184
Cl17 -0.00056 -0.00122 -0.00013
Cl18 0.00142 -0.00262 -0.00028
Cl19 -0.00160 -0.05780 -0.00314
Cl20 0.00339 0.00486 -0.00326
Cl21 0.00125 0.00145 -0.00023
Cl22 -0.00027 0.00177 0.00240
Cl23 0.00121 0.00059 0.00040
Cl24 0.00095 -0.00051 -0.00097
Cl25 -0.00006 0.00051 0.00043
Cl26 0.00076 -0.00023 0.00088
Cl27 0.00031 -0.00065 -0.00049
Cl28 -0.00022 0.00082 -0.00028
Cl29 0.00255 0.00459 -0.00446
Cl30 0.00171 -0.00021 0.00035
Cl31 -0.00006 0.00190 -0.00003
Cl32 0.00083 -0.00192 0.00033
Cl33 0.01171 -0.04974 0.00793
Cl34 0.00089 0.00049 0.00067
Cl35 0.00052 0.00113 -0.00032
Cl36 0.00272 -0.00055 -0.00301
Cl37 -0.00015 0.00152 -0.00047
Cl38 -0.00021 -0.02264 -0.01130
Cl39 0.00039 -0.00213 -0.00006
Cl40 0.00011 0.00019 0.00082
Cl41 -0.00116 0.00159 0.00001
Cl42 0.00483 0.00124 0.00201
Bi1 -0.00535 -0.00422 0.00059
Bi2 -0.01034 0.00101 -0.00986
Bi3 -0.00281 -0.00328 0.00613
Bi4 -0.00217 -0.00088 0.00022

Al7 moved by 0.00007 0.00065 0.01499
Al1 -0.00006 0.00430 -0.00319
Al2 0.00081 0.00118 0.00116
Al3 -0.00106 -0.03021 0.01740
Al4 0.00029 -0.00119 -0.00132
Al5 0.00100 -0.00162 0.00686
Al6 0.00003 0.00070 -0.00305
Al7 -0.00252 -0.00095 -0.15688
Al8 -0.00073 -0.00123 0.00609
Al9 0.00287 0.00068 0.00845
Al10 -0.00527 0.00057 -0.00683
Cl1 -0.00015 0.00117 0.00114
Cl2 0.00076 -0.00209 -0.00385
Cl3 -0.00784 -0.00299 0.00256
Cl4 -0.01972 0.00983 0.04798
Cl5 -0.00144 0.00213 -0.00138
Cl6 0.00058 -0.00072 -0.00241
Cl7 -0.00025 0.00012 0.00130
Cl8 0.00033 -0.00079 0.00157
Cl9 0.00492 0.00371 -0.00222
Cl10 -0.00435 0.00200 -0.00333
Cl11 0.00110 -0.00150 0.00904
Cl12 0.00091 0.00112 0.01246
Cl13 -0.00068 0.00267 -0.00288
Cl14 0.00086 -0.00090 -0.00358
Cl15 0.00283 -0.00581 -0.00140
Cl16 -0.00190 0.00010 0.00079
Cl17 -0.00061 -0.00036 -0.00089
Cl18 -0.00129 0.00038 -0.00697
Cl19 -0.00020 -0.00460 0.01516
Cl20 0.00076 0.00025 0.00015
Cl21 0.00081 -0.00056 0.00038
Cl22 0.00002 0.00106 0.00193
Cl23 -0.00157 -0.00227 0.00146
Cl24 0.00249 -0.00177 -0.00206
Cl25 -0.00039 0.00119 -0.00253
Cl26 0.00027 -0.00041 -0.00037
Cl27 0.00069 0.00012 -0.00149
Cl28 -0.00035 0.00100 -0.00034
Cl29 0.00074 0.00187 0.00003
Cl30 0.00150 -0.00057 0.00034
Cl31 -0.00020 -0.00066 0.00179
Cl32 -0.00019 0.00120 -0.00318
Cl33 0.00378 -0.00885 0.01031
Cl34 -0.00103 0.00048 0.00196
Cl35 -0.00034 0.00003 -0.00016
Cl36 0.00255 -0.00034 -0.00244
Cl37 0.00015 0.00168 -0.00265
Cl38 -0.00224 0.02427 0.05103
Cl39 -0.00139 -0.00112 -0.00084
Cl40 0.00008 0.00042 -0.00131
Cl41 -0.00016 0.00077 0.00050
Cl42 -0.00041 0.00060 0.00133
Bi1 -0.00284 -0.00383 0.00241
Bi2 0.03322 0.00413 0.00368
Bi3 -0.00093 0.00254 0.00118
Bi4 -0.00422 0.00308 0.00709

Al7 moved by -0.00007 -0.00065 -0.01499
Al1 -0.00133 -0.00222 0.00149
Al2 -0.00172 0.00010 -0.00137
Al3 -0.00108 0.03071 -0.01387
Al4 0.00044 0.00015 0.00166
Al5 -0.00108 0.00056 -0.00533
Al6 -0.00088 -0.00223 0.00367
Al7 0.00092 0.00336 0.15616
Al8 -0.00045 0.00140 -0.00385
Al9 -0.00493 0.00161 -0.00779
Al10 0.00602 -0.00053 0.00557
Cl1 -0.00049 -0.00062 -0.00123
Cl2 0.00125 -0.00158 0.00333
Cl3 0.00750 0.00096 -0.00279
Cl4 0.01886 -0.01065 -0.05125
Cl5 -0.00148 -0.00001 0.00103
Cl6 0.00157 -0.00007 0.00184
Cl7 -0.00017 0.00047 -0.00018
Cl8 0.00054 0.00042 -0.00258
Cl9 -0.00386 -0.00647 0.00148
Cl10 0.00317 -0.00166 0.00306
Cl11 -0.00236 0.00274 -0.00826
Cl12 0.00193 -0.00216 -0.01348
Cl13 -0.00071 0.00094 0.00343
Cl14 0.00072 -0.00113 -0.00026
Cl15 0.00100 -0.00097 0.00064
Cl16 -0.00210 0.00103 0.00186
Cl17 0.00028 -0.00053 0.00088
Cl18 0.00320 -0.00283 0.00430
Cl19 -0.00085 0.00469 -0.01394
Cl20 -0.00016 -0.00126 -0.00069
Cl21 0.00121 0.00001 -0.00052
Cl22 -0.00118 0.00039 -0.00089
Cl23 0.00063 0.00219 -0.00053
Cl24 0.00107 0.00017 -0.00069
Cl25 0.00024 -0.00050 0.00374
Cl26 0.00034 -0.00021 -0.00010
Cl27 0.00036 -0.00081 0.00062
Cl28 0.00053 0.00128 0.00243
Cl29 -0.00050 -0.00087 0.00033
Cl30 0.00036 -0.00072 -0.00124
Cl31 -0.00008 0.00088 -0.00153
Cl32 0.00114 -0.00261 0.00231
Cl33 -0.00197 0.00716 -0.01075
Cl34 -0.00059 0.00029 -0.00116
Cl35 -0.00082 -0.00018 0.00041
Cl36 0.00269 -0.00049 -0.00011
Cl37 -0.00030 -0.00048 0.00252
Cl38 0.00291 -0.02407 -0.04667
Cl39 0.00226 -0.00099 0.00067
Cl40 -0.00033 0.00055 0.00223
Cl41 -0.00056 0.00098 -0.00034
Cl42 -0.00016 -0.00076 -0.00232
Bi1 0.00214 0.00525 -0.00063
Bi2 -0.03292 -0.00178 -0.00527
Bi3 -0.00133 0.00209 -0.00129
Bi4 0.00107 -0.00097 -0.00476

Al8 moved by 0.01500 -0.00003 -0.00002
Al1 -0.00020 0.00148 -0.00155
Al2 0.00508 0.00156 0.00233
Al3 -0.00124 0.00131 0.00225
Al4 0.00118 -0.00077 0.00212
Al5 0.00494 0.03309 -0.00612
Al6 -0.00042 -0.00032 0.00137
Al7 -0.00195 0.00025 -0.00041
Al8 -0.15366 -0.00698 -0.00047
Al9 -0.00083 -0.00046 0.00079
Al10 0.00045 -0.00263 0.00223
Cl1 -0.00057 0.00079 -0.00216
Cl2 0.00100 -0.00218 0.00014
Cl3 -0.00032 -0.00128 0.00012
Cl4 0.00015 0.00056 0.00149
Cl5 0.01297 -0.00121 0.00086
Cl6 -0.00488 -0.00349 -0.00138
Cl7 -0.00076 0.00042 -0.00020
Cl8 0.00041 -0.00025 -0.00078
Cl9 0.00069 -0.00220 -0.00033
Cl10 -0.00067 0.00028 -0.00030
Cl11 -0.00011 0.00115 0.00001
Cl12 0.00178 -0.00040 0.00011
Cl13 0.00009 0.00151 0.00067
Cl14 0.01084 -0.00126 -0.00197
Cl15 0.00008 -0.00636 0.00013
Cl16 -0.00301 0.00056 0.00178
Cl17 -0.00132 -0.00076 -0.00018
Cl18 0.00107 -0.00122 -0.00168
Cl19 -0.00041 -0.00029 0.00076
Cl20 -0.00080 0.00059 -0.00871
Cl21 0.00057 -0.00027 -0.00028
Cl22 -0.00018 0.00048 0.00041
Cl23 -0.00071 -0.00141 0.00105
Cl24 0.00127 -0.00088 -0.00122
Cl25 -0.00028 0.00069 0.00107
Cl26 -0.00001 -0.00022 -0.00134
Cl27 0.05575 -0.01583 0.00551
Cl28 0.05091 -0.00825 -0.01585
Cl29 0.00074 -0.00027 0.00032
Cl30 0.00195 -0.00094 -0.00130
Cl31 -0.00023 -0.00010 0.00006
Cl32 0.00122 -0.00491 0.00414
Cl33 0.00162 -0.00005 -0.00063
Cl34 -0.00165 0.00052 -0.00029
Cl35 -0.00337 -0.00112 -0.00037
Cl36 0.01722 -0.00039 -0.00561
Cl37 0.00871 -0.00081 -0.00320
Cl38 0.00064 -0.00055 -0.00079
Cl39 -0.00082 -0.00030 -0.00059
Cl40 -0.00226 -0.00269 -0.00214
Cl41 -0.00041 0.00100 -0.00009
Cl42 -0.00101 0.00035 -0.00173
Bi1 -0.00431 0.00331 -0.00017
Bi2 -0.00116 0.00587 -0.00349
Bi3 0.00356 0.01390 0.03553
Bi4 0.00271 0.00138 0.00008

Al8 moved by -0.01500 0.00003 0.00002
Al1 -0.00120 0.00061 -0.00016
Al2 -0.00600 -0.00031 -0.00254
Al3 -0.00091 -0.00045 0.00118
Al4 -0.00043 -0.00027 -0.00176
Al5 -0.00498 -0.03450 0.00772
Al6 -0.00040 -0.00121 -0.00074
Al7 0.00003 0.00128 -0.00018
Al8 0.15296 0.00762 0.00260
Al9 -0.00124 0.00275 -0.00015
Al10 0.00037 0.00275 -0.00352
Cl1 -0.00007 -0.00024 0.00210
Cl2 0.00102 -0.00150 -0.00065
Cl3 -0.00006 -0.00075 -0.00034
Cl4 -0.00140 0.00030 0.00083
Cl5 -0.01592 0.00387 -0.00130
Cl6 0.00704 0.00271 0.00082
Cl7 0.00035 0.00018 0.00131
Cl8 0.00046 -0.00012 -0.00023
Cl9 0.00036 -0.00058 -0.00041
Cl10 -0.00048 0.00004 0.00004
Cl11 -0.00062 0.00008 0.00081
Cl12 0.00057 -0.00060 -0.00111
Cl13 -0.00149 0.00210 -0.00011
Cl14 -0.00925 -0.00132 -0.00183
Cl15 0.00376 -0.00045 -0.00089
Cl16 -0.00099 0.00056 0.00086
Cl17 0.00099 -0.00012 0.00018
Cl18 0.00084 -0.00123 -0.00099
Cl19 -0.00063 0.00018 0.00053
Cl20 0.00138 -0.00162 0.00812
Cl21 0.00145 -0.00029 0.00014
Cl22 -0.00101 0.00096 0.00059
Cl23 -0.00023 0.00134 -0.00012
Cl24 0.00231 -0.00072 -0.00152
Cl25 0.00013 -0.00002 0.00015
Cl26 0.00062 -0.00040 0.00088
Cl27 -0.06095 0.01521 -0.00663
Cl28 -0.04499 0.01020 0.01801
Cl29 -0.00049 0.00128 0.00003
Cl30 -0.00011 -0.00036 0.00039
Cl31 -0.00005 0.00032 0.00020
Cl32 -0.00029 0.00356 -0.00505
Cl33 0.00019 -0.00129 0.00002
Cl34 0.00002 0.00023 0.00108
Cl35 0.00225 0.00097 0.00062
Cl36 -0.01184 -0.00051 0.00258
Cl37 -0.00892 0.00215 0.00352
Cl38 0.00045 -0.00061 -0.00041
Cl39 0.00171 -0.00179 0.00042
Cl40 0.00201 0.00370 0.00307
Cl41 -0.00032 0.00075 0.00025
Cl42 0.00045 -0.00053 0.00070
Bi1 0.00358 -0.00196 0.00210
Bi2 0.00171 -0.00352 0.00186
Bi3 -0.00585 -0.00917 -0.03538
Bi4 -0.00585 0.00075 0.00227

Al8 moved by 0.00360 0.01456 0.00002
Al1 -0.00014 0.00287 -0.00033
Al2 0.00351 0.00155 0.00083
Al3 0.00024 0.00360 0.00281
Al4 0.00016 -0.00183 0.00136
Al5 0.03407 0.00725 -0.00087
Al6 -0.00314 -0.00147 -0.00075
Al7 -0.00170 0.00021 -0.00157
Al8 -0.04434 -0.14751 0.00562
Al9 -0.00252 0.00300 0.00189
Al10 0.00096 -0.00115 -0.00018
Cl1 -0.00076 0.00140 -0.00047
Cl2 0.00147 -0.00400 -0.00009
Cl3 -0.00102 -0.00225 0.00028
Cl4 -0.00047 0.00056 0.00258
Cl5 -0.01141 0.04989 -0.00724
Cl6 -0.00049 -0.00023 -0.00055
Cl7 -0.00063 0.00045 -0.00060
Cl8 0.00057 -0.00079 0.00013
Cl9 -0.00005 -0.00171 -0.00063
Cl10 -0.00045 -0.00042 -0.00072
Cl11 -0.00029 0.00091 0.00041
Cl12 0.00160 -0.00021 0.00067
Cl13 -0.00419 -0.00386 0.00297
Cl14 0.00135 0.05314 0.00957
Cl15 0.00044 -0.00436 -0.00076
Cl16 -0.00192 0.00015 0.00061
Cl17 -0.00036 -0.00196 -0.00008
Cl18 0.00087 -0.00201 -0.00301
Cl19 -0.00060 -0.00084 0.00142
Cl20 0.00004 0.00013 -0.00185
Cl21 0.00138 0.00036 -0.00005
Cl22 0.00257 0.00399 0.00760
Cl23 -0.00125 -0.00195 0.00108
Cl24 0.00214 -0.00109 -0.00139
Cl25 0.00009 -0.00044 0.00071
Cl26 0.00005 0.00048 -0.00128
Cl27 0.01003 0.01130 -0.00100
Cl28 0.00863 0.00923 -0.00157
Cl29 -0.00222 -0.00171 0.00057
Cl30 0.00189 -0.00013 0.00081
Cl31 0.00024 -0.00013 0.00049
Cl32 -0.00188 -0.00234 0.00448
Cl33 0.00100 0.00022 -0.00053
Cl34 -0.00098 0.00063 0.00038
Cl35 -0.00270 -0.00066 0.00070
Cl36 0.00300 0.00857 0.00387
Cl37 0.00224 0.02024 0.00734
Cl38 0.00055 -0.00081 -0.00074
Cl39 0.00098 -0.00135 0.00000
Cl40 -0.00520 -0.00034 -0.00217
Cl41 0.00020 0.00191 -0.00009
Cl42 -0.00062 0.00013 -0.00089
Bi1 0.00072 -0.00939 -0.03167
Bi2 0.00165 0.00722 -0.00712
Bi3 0.00795 0.00198 0.00935
Bi4 -0.00127 0.00360 -0.00033

Al8 moved by -0.00360 -0.01456 -0.00002
Al1 -0.00126 -0.00078 -0.00138
Al2 -0.00444 -0.00026 -0.00101
Al3 -0.00237 -0.00273 0.00060
Al4 0.00057 0.00079 -0.00099
Al5 -0.03452 -0.00831 0.00242
Al6 0.00227 -0.00006 0.00138
Al7 -0.00022 0.00133 0.00098
Al8 0.04386 0.14780 -0.00342
Al9 0.00047 -0.00071 -0.00125
Al10 -0.00012 0.00131 -0.00113
Cl1 0.00012 -0.00085 0.00042
Cl2 0.00054 0.00034 -0.00042
Cl3 0.00064 0.00022 -0.00049
Cl4 -0.00078 0.00030 -0.00027
Cl5 0.00827 -0.05320 0.00795
Cl6 0.00264 -0.00057 -0.00002
Cl7 0.00022 0.00014 0.00171
Cl8 0.00030 0.00043 -0.00113
Cl9 0.00108 -0.00110 -0.00012
Cl10 -0.00070 0.00073 0.00047
Cl11 -0.00046 0.00031 0.00041
Cl12 0.00076 -0.00079 -0.00168
Cl13 0.00281 0.00748 -0.00243
Cl14 0.00013 -0.04976 -0.01429
Cl15 0.00338 -0.00240 -0.00002
Cl16 -0.00207 0.00097 0.00203
Cl17 0.00004 0.00107 0.00008
Cl18 0.00103 -0.00043 0.00036
Cl19 -0.00044 0.00073 -0.00013
Cl20 0.00054 -0.00117 0.00137
Cl21 0.00064 -0.00091 -0.00010
Cl22 -0.00372 -0.00252 -0.00653
Cl23 0.00030 0.00187 -0.00015
Cl24 0.00145 -0.00051 -0.00135
Cl25 -0.00024 0.00113 0.00050
Cl26 0.00056 -0.00111 0.00079
Cl27 -0.00877 -0.01197 0.00015
Cl28 -0.00875 -0.00698 0.00371
Cl29 0.00245 0.00272 -0.00022
Cl30 -0.00003 -0.00116 -0.00172
Cl31 -0.00052 0.00034 -0.00022
Cl32 0.00287 0.00094 -0.00537
Cl33 0.00080 -0.00156 -0.00008
Cl34 -0.00065 0.00011 0.00041
Cl35 0.00158 0.00054 -0.00045
Cl36 0.00230 -0.00950 -0.00673
Cl37 -0.00238 -0.01885 -0.00719
Cl38 0.00054 -0.00036 -0.00044
Cl39 -0.00009 -0.00077 -0.00017
Cl40 0.00499 0.00130 0.00310
Cl41 -0.00092 -0.00016 0.00024
Cl42 0.00006 -0.00032 -0.00013
Bi1 -0.00144 0.01074 0.03328
Bi2 -0.00113 -0.00487 0.00552
Bi3 -0.01028 0.00257 -0.00953
Bi4 -0.00189 -0.00153 0.00268

Al8 moved by 0.00007 0.00065 0.01499
Al1 -0.00179 0.00204 0.00271
Al2 -0.00035 0.00005 -0.00153
Al3 -0.00492 -0.00083 0.00214
Al4 0.00135 -0.00022 0.00188
Al5 -0.00485 0.00040 -0.00559
Al6 0.00231 -0.00120 0.00749
Al7 -0.00129 -0.00122 0.00470
Al8 -0.00361 -0.00135 -0.13681
Al9 -0.00092 0.00245 -0.00307
Al10 0.00186 -0.00099 0.00559
Cl1 -0.00132 0.00199 -0.00272
Cl2 0.00097 -0.00277 0.00207
Cl3 -0.00001 -0.00102 -0.00060
Cl4 -0.00057 0.00050 -0.00006
Cl5 0.00124 -0.00502 0.00878
Cl6 0.00074 -0.00026 0.00123
Cl7 -0.00021 0.00035 0.00020
Cl8 0.00030 0.00005 -0.00287
Cl9 0.00419 0.00625 -0.00262
Cl10 -0.00019 0.00031 0.00030
Cl11 -0.00025 0.00123 -0.00068
Cl12 0.00086 -0.00062 -0.00182
Cl13 -0.00021 0.00252 0.00078
Cl14 0.00111 -0.00280 0.01093
Cl15 0.00156 -0.00593 0.00025
Cl16 -0.00144 0.00011 0.00095
Cl17 -0.00047 -0.00084 0.00048
Cl18 0.00187 -0.00075 0.00014
Cl19 -0.00018 0.00008 -0.00137
Cl20 0.00017 0.00021 -0.00290
Cl21 0.00062 -0.00023 -0.00099
Cl22 -0.00230 0.00100 -0.00235
Cl23 0.00012 -0.00084 -0.00014
Cl24 0.00174 -0.00090 -0.00179
Cl25 -0.00014 -0.00018 0.00250
Cl26 0.00024 -0.00046 0.00019
Cl27 0.00325 -0.00243 0.00803
Cl28 -0.00252 0.00255 0.01449
Cl29 0.00200 0.00203 -0.00044
Cl30 -0.00177 -0.00059 -0.00299
Cl31 -0.00043 -0.00023 -0.00278
Cl32 0.00064 0.00036 0.00069
Cl33 0.00081 0.00059 -0.00154
Cl34 -0.00139 0.00003 -0.00168
Cl35 -0.00949 -0.00263 0.00255
Cl36 -0.01845 0.00361 0.04577
Cl37 -0.00020 0.02540 0.03777
Cl38 0.00132 -0.00025 -0.00257
Cl39 0.00083 -0.00126 0.00056
Cl40 -0.00043 0.00108 0.00241
Cl41 -0.00169 0.00089 -0.00057
Cl42 -0.00015 -0.00033 -0.00238
Bi1 -0.00333 -0.03301 0.01583
Bi2 0.00040 0.00071 0.00061
Bi3 0.03558 0.00706 0.00275
Bi4 -0.00122 0.00530 -0.00192

Al8 moved by -0.00007 -0.00065 -0.01499
Al1 0.00038 0.00006 -0.00442
Al2 -0.00055 0.00123 0.00137
Al3 0.00281 0.00168 0.00130
Al4 -0.00061 -0.00083 -0.00150
Al5 0.00488 -0.00135 0.00708
Al6 -0.00315 -0.00032 -0.00687
Al7 -0.00063 0.00274 -0.00530
Al8 0.00188 0.00132 0.13900
Al9 -0.00114 -0.00016 0.00373
Al10 -0.00102 0.00113 -0.00689
Cl1 0.00067 -0.00143 0.00267
Cl2 0.00105 -0.00091 -0.00257
Cl3 -0.00037 -0.00100 0.00039
Cl4 -0.00068 0.00036 0.00239
Cl5 -0.00417 0.00756 -0.00927
Cl6 0.00140 -0.00054 -0.00181
Cl7 -0.00021 0.00024 0.00090
Cl8 0.00058 -0.00042 0.00186
Cl9 -0.00319 -0.00912 0.00190
Cl10 -0.00097 0.00000 -0.00056
Cl11 -0.00049 0.00000 0.00150
Cl12 0.00151 -0.00038 0.00083
Cl13 -0.00119 0.00108 -0.00020
Cl14 0.00049 0.00032 -0.01475
Cl15 0.00228 -0.00087 -0.00101
Cl16 -0.00254 0.00100 0.00171
Cl17 0.00014 -0.00004 -0.00049
Cl18 0.00003 -0.00170 -0.00282
Cl19 -0.00086 -0.00019 0.00266
Cl20 0.00043 -0.00125 0.00240
Cl21 0.00140 -0.00032 0.00084
Cl22 0.00112 0.00045 0.00335
Cl23 -0.00107 0.00075 0.00108
Cl24 0.00184 -0.00071 -0.00094
Cl25 -0.00001 0.00086 -0.00128
Cl26 0.00037 -0.00017 -0.00068
Cl27 -0.00165 0.00171 -0.00884
Cl28 0.00216 -0.00021 -0.01234
Cl29 -0.00177 -0.00102 0.00078
Cl30 0.00364 -0.00071 0.00208
Cl31 0.00015 0.00043 0.00304
Cl32 0.00031 -0.00175 -0.00151
Cl33 0.00098 -0.00193 0.00092
Cl34 -0.00025 0.00072 0.00247
Cl35 0.00828 0.00246 -0.00227
Cl36 0.02340 -0.00337 -0.04292
Cl37 0.00051 -0.02539 -0.04313
Cl38 -0.00024 -0.00091 0.00138
Cl39 0.00005 -0.00085 -0.00073
Cl40 0.00018 -0.00013 -0.00153
Cl41 0.00097 0.00085 0.00073
Cl42 -0.00043 0.00014 0.00136
Bi1 0.00267 0.03476 -0.01411
Bi2 0.00013 0.00167 -0.00228
Bi3 -0.03756 -0.00238 -0.00291
Bi4 -0.00195 -0.00317 0.00422

Al9 moved by 0.01500 -0.00003 -0.00002
Al1 -0.00065 0.00126 -0.00011
Al2 0.00267 0.03485 -0.00734
Al3 0.00146 0.01049 0.03503
Al4 -0.00018 0.00363 -0.00121
Al5 0.00556 0.00025 0.00327
Al6 -0.00023 -0.00018 -0.00068
Al7 -0.00096 0.00139 0.00356
Al8 -0.00038 -0.00151 0.00130
Al9 -0.15016 -0.00517 -0.00279
Al10 -0.00090 -0.00054 -0.00101
Cl1 -0.00010 0.00006 0.00002
Cl2 0.01110 -0.00332 -0.00137
Cl3 -0.00016 -0.00099 -0.00017
Cl4 -0.00087 0.00040 0.00081
Cl5 -0.00280 0.00186 -0.00063
Cl6 -0.00059 -0.00344 -0.00283
Cl7 -0.00009 -0.00414 0.00395
Cl8 0.00042 -0.00038 -0.00071
Cl9 -0.00638 -0.00392 -0.00303
Cl10 0.01506 -0.00090 -0.00286
Cl11 0.00041 0.00104 -0.00001
Cl12 0.00033 -0.00081 -0.00174
Cl13 -0.00186 0.00201 -0.00117
Cl14 0.00046 -0.00088 -0.00130
Cl15 0.00252 -0.00423 0.00018
Cl16 -0.00145 0.00040 0.00087
Cl17 0.05312 -0.01548 0.00221
Cl18 0.05025 -0.00675 -0.01605
Cl19 0.00015 -0.00026 0.00054
Cl20 0.00044 -0.00061 -0.00025
Cl21 0.00126 -0.00070 0.00013
Cl22 -0.00135 0.00054 0.00042
Cl23 -0.00062 0.00017 0.00035
Cl24 0.00196 -0.00085 -0.00177
Cl25 0.00993 -0.00139 0.00006
Cl26 0.00108 -0.00070 -0.00024
Cl27 -0.00074 -0.00069 -0.00068
Cl28 0.00029 0.00116 0.00079
Cl29 -0.00215 -0.00398 -0.00159
Cl30 -0.00071 -0.00045 0.00023
Cl31 -0.00017 0.00006 -0.00004
Cl32 -0.00009 -0.00050 -0.00098
Cl33 0.00128 -0.00003 -0.00099
Cl34 -0.00027 0.00004 0.00132
Cl35 -0.00035 -0.00061 -0.00007
Cl36 0.00267 -0.00015 -0.00120
Cl37 -0.00015 -0.00023 0.00042
Cl38 0.00063 0.00028 -0.00592
Cl39 0.01614 -0.00366 0.00069
Cl40 -0.00590 -0.00288 -0.00066
Cl41 -0.00081 0.00023 0.00045
Cl42 0.00056 -0.00034 -0.00004
Bi1 0.00710 0.00330 -0.00056
Bi2 0.00104 0.00090 0.00125
Bi3 -0.00160 0.00345 0.00022
Bi4 -0.00523 0.00291 0.00191

Al9 moved by -0.01500 0.00003 0.00002
Al1 -0.00078 0.00084 -0.00161
Al2 -0.00362 -0.03324 0.00707
Al3 -0.00355 -0.00974 -0.03193
Al4 0.00090 -0.00464 0.00158
Al5 -0.00563 -0.00129 -0.00172
Al6 -0.00062 -0.00134 0.00130
Al7 -0.00095 0.00012 -0.00418
Al8 -0.00079 0.00168 0.00094
Al9 0.14820 0.00725 0.00413
Al10 0.00174 0.00068 -0.00030
Cl1 -0.00054 0.00050 -0.00007
Cl2 -0.00906 -0.00056 0.00039
Cl3 -0.00021 -0.00103 -0.00004
Cl4 -0.00038 0.00046 0.00151
Cl5 -0.00013 0.00024 0.00028
Cl6 0.00275 0.00262 0.00225
Cl7 -0.00031 0.00468 -0.00282
Cl8 0.00046 0.00001 -0.00029
Cl9 0.00741 0.00112 0.00231
Cl10 -0.01626 0.00138 0.00315
Cl11 -0.00116 0.00020 0.00083
Cl12 0.00203 -0.00019 0.00074
Cl13 0.00047 0.00159 0.00169
Cl14 0.00112 -0.00113 -0.00254
Cl15 0.00129 -0.00254 -0.00096
Cl16 -0.00254 0.00072 0.00179
Cl17 -0.04770 0.01455 -0.00245
Cl18 -0.05418 0.00437 0.01324
Cl19 -0.00121 0.00016 0.00075
Cl20 0.00014 -0.00043 -0.00026
Cl21 0.00076 0.00014 -0.00027
Cl22 0.00019 0.00091 0.00062
Cl23 -0.00032 -0.00025 0.00059
Cl24 0.00164 -0.00075 -0.00094
Cl25 -0.01012 0.00259 0.00106
Cl26 -0.00046 0.00008 -0.00024
Cl27 0.00178 -0.00002 -0.00019
Cl28 -0.00012 0.00113 0.00130
Cl29 0.00239 0.00502 0.00197
Cl30 0.00257 -0.00084 -0.00113
Cl31 -0.00011 0.00015 0.00031
Cl32 0.00104 -0.00090 0.00011
Cl33 0.00051 -0.00132 0.00039
Cl34 -0.00136 0.00071 -0.00051
Cl35 -0.00082 0.00041 0.00035
Cl36 0.00256 -0.00068 -0.00136
Cl37 0.00000 0.00144 -0.00055
Cl38 0.00045 -0.00145 0.00479
Cl39 -0.01521 0.00101 -0.00072
Cl40 0.00564 0.00384 0.00157
Cl41 0.00009 0.00152 -0.00029
Cl42 -0.00112 0.00015 -0.00099
Bi1 -0.00782 -0.00190 0.00234
Bi2 -0.00051 0.00146 -0.00286
Bi3 -0.00062 0.00119 -0.00036
Bi4 0.00208 -0.00071 0.00028

Al9 moved by 0.00360 0.01456 0.00002
Al1 -0.00351 0.00057 -0.00154
Al2 0.03291 0.00844 -0.00235
Al3 0.00896 -0.00068 0.00995
Al4 0.00236 0.00376 -0.00417
Al5 0.00419 0.00026 0.00188
Al6 -0.00004 0.00163 0.00070
Al7 -0.00031 -0.00083 0.00027
Al8 -0.00210 0.00194 0.00234
Al9 -0.04349 -0.14429 0.00139
Al10 -0.00053 -0.00119 -0.00309
Cl1 -0.00010 -0.00029 0.00011
Cl2 0.00251 0.02074 0.00937
Cl3 0.00033 -0.00001 -0.00030
Cl4 -0.00072 0.00063 0.00088
Cl5 -0.00092 0.00064 -0.00011
Cl6 -0.00404 -0.00110 -0.00320
Cl7 -0.00301 -0.00108 0.00464
Cl8 0.00092 -0.00047 -0.00035
Cl9 -0.00149 -0.00184 -0.00047
Cl10 -0.00086 0.01133 0.01249
Cl11 -0.00001 0.00183 0.00019
Cl12 0.00093 -0.00035 -0.00069
Cl13 -0.00131 0.00277 -0.00080
Cl14 0.00092 -0.00186 -0.00173
Cl15 -0.00031 -0.00479 0.00054
Cl16 -0.00137 0.00059 0.00236
Cl17 0.00749 0.01140 -0.00085
Cl18 0.01232 0.00675 -0.00338
Cl19 -0.00140 0.00085 -0.00045
Cl20 0.00037 -0.00125 0.00003
Cl21 0.00046 -0.00178 0.00062
Cl22 -0.00034 0.00031 0.00031
Cl23 0.00000 0.00067 0.00047
Cl24 0.00448 -0.00074 0.00578
Cl25 0.00019 0.04791 0.00982
Cl26 -0.00259 -0.00456 0.00253
Cl27 0.00017 -0.00194 -0.00041
Cl28 0.00011 0.00027 -0.00040
Cl29 -0.00229 -0.00059 -0.00001
Cl30 0.00078 -0.00103 -0.00107
Cl31 0.00003 -0.00059 0.00065
Cl32 -0.00011 -0.00028 -0.00180
Cl33 0.00110 -0.00033 -0.00028
Cl34 -0.00087 0.00022 0.00150
Cl35 -0.00142 0.00151 0.00139
Cl36 0.00239 -0.00079 -0.00184
Cl37 0.00010 -0.00149 0.00001
Cl38 -0.00052 0.00175 -0.00168
Cl39 -0.00931 0.05258 -0.01400
Cl40 -0.00191 0.00056 0.00009
Cl41 -0.00118 -0.00054 0.00067
Cl42 -0.00026 0.00008 0.00168
Bi1 0.00197 0.00313 -0.00053
Bi2 0.00026 -0.00080 0.00065
Bi3 0.00090 0.00603 0.00072
Bi4 -0.00083 -0.01366 -0.02854

Al9 moved by -0.00360 -0.01456 -0.00002
Al1 0.00212 0.00153 -0.00017
Al2 -0.03347 -0.00718 0.00213
Al3 -0.01103 0.00160 -0.00647
Al4 -0.00161 -0.00479 0.00452
Al5 -0.00424 -0.00134 -0.00036
Al6 -0.00081 -0.00316 -0.00007
Al7 -0.00161 0.00235 -0.00086
Al8 0.00091 -0.00178 -0.00010
Al9 0.04061 0.14586 -0.00075
Al10 0.00135 0.00131 0.00177
Cl1 -0.00054 0.00085 -0.00016
Cl2 -0.00053 -0.02459 -0.00985
Cl3 -0.00072 -0.00201 0.00010
Cl4 -0.00053 0.00023 0.00144
Cl5 -0.00200 0.00149 -0.00023
Cl6 0.00615 0.00033 0.00262
Cl7 0.00256 0.00168 -0.00351
Cl8 -0.00005 0.00010 -0.00066
Cl9 0.00250 -0.00100 -0.00028
Cl10 -0.00030 -0.01088 -0.01277
Cl11 -0.00073 -0.00059 0.00063
Cl12 0.00143 -0.00065 -0.00030
Cl13 -0.00007 0.00085 0.00136
Cl14 0.00067 -0.00017 -0.00211
Cl15 0.00416 -0.00199 -0.00131
Cl16 -0.00263 0.00053 0.00030
Cl17 -0.00798 -0.01229 0.00083
Cl18 -0.01024 -0.00911 0.00068
Cl19 0.00035 -0.00095 0.00172
Cl20 0.00021 0.00022 -0.00055
Cl21 0.00155 0.00123 -0.00076
Cl22 -0.00082 0.00113 0.00072
Cl23 -0.00095 -0.00075 0.00047
Cl24 -0.00092 -0.00087 -0.00857
Cl25 -0.00001 -0.05187 -0.00721
Cl26 0.00320 0.00394 -0.00300
Cl27 0.00087 0.00125 -0.00046
Cl28 0.00008 0.00201 0.00248
Cl29 0.00253 0.00157 0.00036
Cl30 0.00108 -0.00027 0.00016
Cl31 -0.00031 0.00080 -0.00038
Cl32 0.00106 -0.00111 0.00093
Cl33 0.00070 -0.00101 -0.00033
Cl34 -0.00076 0.00053 -0.00070
Cl35 0.00025 -0.00169 -0.00112
Cl36 0.00285 -0.00004 -0.00070
Cl37 -0.00024 0.00268 -0.00014
Cl38 0.00161 -0.00289 0.00048
Cl39 0.01037 -0.04953 0.01236
Cl40 0.00166 0.00042 0.00083
Cl41 0.00046 0.00229 -0.00051
Cl42 -0.00031 -0.00027 -0.00269
Bi1 -0.00268 -0.00166 0.00231
Bi2 0.00027 0.00317 -0.00228
Bi3 -0.00315 -0.00140 -0.00084
Bi4 -0.00232 0.01589 0.03102

Al9 moved by 0.00007 0.00065 0.01499
Al1 0.00136 0.00065 0.00569
Al2 -0.00821 -0.00082 -0.00580
Al3 0.03195 0.00128 0.00191
Al4 0.00046 -0.00089 0.00134
Al5 -0.00040 -0.00167 -0.00089
Al6 -0.00166 0.00011 0.00325
Al7 0.00073 -0.00176 0.00791
Al8 -0.00019 0.00168 -0.00231
Al9 -0.00533 -0.00300 -0.15102
Al10 0.00023 -0.00235 0.00462
Cl1 -0.00011 0.00115 -0.00296
Cl2 -0.00072 0.02706 0.04142
Cl3 -0.00106 -0.00103 -0.00084
Cl4 -0.00055 -0.00002 -0.00198
Cl5 -0.00085 0.00085 0.00043
Cl6 0.00107 0.00059 0.00247
Cl7 0.00003 0.00143 0.00069
Cl8 0.00014 -0.00058 -0.00314
Cl9 0.00008 -0.00151 0.00059
Cl10 -0.01517 0.01228 0.05033
Cl11 -0.00040 0.00246 -0.00096
Cl12 0.00028 -0.00072 -0.00270
Cl13 -0.00061 0.00176 0.00057
Cl14 0.00072 -0.00154 0.00015
Cl15 0.00507 -0.00154 -0.00143
Cl16 -0.00460 0.00063 -0.00133
Cl17 -0.00067 -0.00101 0.00925
Cl18 -0.00190 0.00065 0.01424
Cl19 -0.00355 0.00079 -0.00491
Cl20 0.00025 -0.00028 -0.00199
Cl21 0.00135 -0.00103 -0.00011
Cl22 -0.00053 0.00071 0.00038
Cl23 -0.00062 0.00005 -0.00064
Cl24 -0.00006 -0.00135 -0.00576
Cl25 0.00024 -0.00549 0.01242
Cl26 0.00095 0.00058 0.00024
Cl27 0.00027 -0.00068 0.00004
Cl28 0.00082 0.00112 0.00206
Cl29 -0.00445 -0.00310 0.00147
Cl30 0.00080 -0.00077 -0.00091
Cl31 -0.00021 0.00034 -0.00200
Cl32 0.00046 -0.00032 -0.00073
Cl33 0.00097 0.00009 -0.00152
Cl34 -0.00106 0.00019 -0.00116
Cl35 0.00254 0.00852 -0.00112
Cl36 0.00359 -0.00034 -0.00048
Cl37 -0.00023 -0.00004 0.00192
Cl38 -0.00200 0.00204 -0.00318
Cl39 0.00415 -0.01028 0.01033
Cl40 0.00008 0.00094 0.00215
Cl41 0.00001 0.00099 -0.00037
Cl42 -0.00027 -0.00010 -0.00128
Bi1 0.00266 0.00222 -0.00173
Bi2 0.00089 0.00176 0.00216
Bi3 -0.00563 -0.00020 0.00182
Bi4 -0.00109 -0.03049 0.02340

Al9 moved by -0.00007 -0.00065 -0.01499
Al1 -0.00277 0.00144 -0.00740
Al2 0.00722 0.00199 0.00564
Al3 -0.03440 -0.00043 0.00158
Al4 0.00028 -0.00016 -0.00094
Al5 0.00032 0.00061 0.00239
Al6 0.00082 -0.00166 -0.00261
Al7 -0.00265 0.00330 -0.00852
Al8 -0.00100 -0.00151 0.00452
Al9 0.00394 0.00562 0.15158
Al10 0.00061 0.00250 -0.00591
Cl1 -0.00054 -0.00059 0.00291
Cl2 0.00250 -0.02897 -0.03682
Cl3 0.00068 -0.00100 0.00062
Cl4 -0.00070 0.00087 0.00430
Cl5 -0.00206 0.00127 -0.00077
Cl6 0.00108 -0.00136 -0.00301
Cl7 -0.00044 -0.00084 0.00039
Cl8 0.00073 0.00021 0.00213
Cl9 0.00095 -0.00131 -0.00134
Cl10 0.01385 -0.01370 -0.05594
Cl11 -0.00033 -0.00125 0.00179
Cl12 0.00208 -0.00028 0.00171
Cl13 -0.00077 0.00185 -0.00001
Cl14 0.00087 -0.00049 -0.00399
Cl15 -0.00123 -0.00523 0.00066
Cl16 0.00059 0.00050 0.00398
Cl17 -0.00017 0.00014 -0.00925
Cl18 0.00435 -0.00312 -0.01695
Cl19 0.00251 -0.00090 0.00620
Cl20 0.00033 -0.00075 0.00147
Cl21 0.00067 0.00049 -0.00004
Cl22 -0.00064 0.00074 0.00065
Cl23 -0.00033 -0.00013 0.00158
Cl24 0.00364 -0.00026 0.00302
Cl25 -0.00040 0.00635 -0.01125
Cl26 -0.00033 -0.00118 -0.00073
Cl27 0.00077 -0.00002 -0.00090
Cl28 -0.00064 0.00116 0.00005
Cl29 0.00474 0.00414 -0.00114
Cl30 0.00105 -0.00052 -0.00001
Cl31 -0.00007 -0.00012 0.00227
Cl32 0.00049 -0.00108 -0.00013
Cl33 0.00083 -0.00144 0.00091
Cl34 -0.00058 0.00056 0.00195
Cl35 -0.00368 -0.00863 0.00139
Cl36 0.00166 -0.00048 -0.00205
Cl37 0.00008 0.00125 -0.00205
Cl38 0.00312 -0.00322 0.00200
Cl39 -0.00324 0.00792 -0.01032
Cl40 -0.00032 0.00004 -0.00122
Cl41 -0.00073 0.00076 0.00052
Cl42 -0.00030 -0.00009 0.00025
Bi1 -0.00337 -0.00077 0.00354
Bi2 -0.00036 0.00062 -0.00380
Bi3 0.00335 0.00483 -0.00196
Bi4 -0.00206 0.03234 -0.02093

Al10 moved by 0.01500 -0.00003 -0.00002
Al1 -0.00072 0.00127 -0.00108
Al2 -0.00069 0.00123 0.00413
Al3 -0.00147 0.00458 0.00030
Al4 0.00294 0.00962 0.03408
Al5 0.00037 -0.00078 0.00114
Al6 0.00527 0.00205 0.00008
Al7 0.00135 0.03491 -0.00740
Al8 -0.00053 0.00062 0.00253
Al9 -0.00235 0.00051 0.00017
Al10 -0.15482 -0.00492 -0.00724
Cl1 0.00949 -0.00226 -0.00144
Cl2 0.00118 -0.00193 -0.00037
Cl3 -0.00177 -0.00042 -0.00006
Cl4 -0.00241 -0.00343 -0.00187
Cl5 -0.00186 0.00101 -0.00029
Cl6 0.00091 -0.00039 -0.00069
Cl7 0.00002 0.00140 -0.00509
Cl8 -0.00007 -0.00069 -0.00038
Cl9 -0.00013 -0.00209 -0.00006
Cl10 0.00025 -0.00007 0.00034
Cl11 0.01555 -0.00223 0.00128
Cl12 -0.00515 -0.00424 -0.00201
Cl13 -0.00089 0.00225 -0.00068
Cl14 0.00070 -0.00093 -0.00187
Cl15 0.00214 -0.00420 -0.00051
Cl16 -0.00190 0.00068 0.00160
Cl17 0.00025 0.00028 -0.00074
Cl18 0.00145 -0.00156 -0.00050
Cl19 0.00021 -0.00043 0.00065
Cl20 0.01005 -0.00247 -0.00043
Cl21 -0.00086 -0.00425 -0.00176
Cl22 -0.00186 0.00074 0.00163
Cl23 -0.00119 -0.00041 0.00058
Cl24 0.00228 -0.00090 -0.00151
Cl25 0.00009 0.00024 0.00058
Cl26 0.00117 -0.00057 -0.00039
Cl27 0.00012 -0.00054 -0.00060
Cl28 0.00042 0.00080 0.00070
Cl29 0.00021 -0.00003 0.00032
Cl30 -0.00022 -0.00109 -0.00084
Cl31 -0.00045 -0.00080 0.00069
Cl32 0.00017 0.00001 -0.00047
Cl33 0.05148 -0.01543 0.00267
Cl34 0.05784 -0.00436 -0.01433
Cl35 0.00040 -0.00062 0.00018
Cl36 0.00351 -0.00052 -0.00255
Cl37 -0.00009 0.00031 -0.00020
Cl38 0.00068 -0.00499 0.00284
Cl39 0.00127 -0.00059 -0.00057
Cl40 -0.00080 0.00039 -0.00052
Cl41 -0.00605 -0.00173 -0.00245
Cl42 0.01596 -0.00129 -0.00394
Bi1 -0.00006 0.00126 -0.00066
Bi2 0.00645 0.00167 0.00242
Bi3 -0.00560 0.00332 0.00300
Bi4 -0.00229 0.00202 0.00162

Al10 moved by -0.01500 0.00003 0.00002
Al1 -0.00069 0.00084 -0.00064
Al2 -0.00024 0.00005 -0.00430
Al3 -0.00065 -0.00376 0.00313
Al4 -0.00224 -0.01056 -0.03337
Al5 -0.00045 -0.00027 0.00038
Al6 -0.00611 -0.00356 0.00056
Al7 -0.00322 -0.03372 0.00688
Al8 -0.00063 -0.00047 -0.00030
Al9 0.00028 0.00179 0.00048
Al10 0.15549 0.00546 0.00558
Cl1 -0.01018 0.00299 0.00186
Cl2 0.00083 -0.00175 -0.00014
Cl3 0.00139 -0.00159 -0.00015
Cl4 0.00115 0.00433 0.00421
Cl5 -0.00108 0.00111 -0.00006
Cl6 0.00125 -0.00039 0.00012
Cl7 -0.00042 -0.00081 0.00613
Cl8 0.00094 0.00032 -0.00063
Cl9 0.00116 -0.00072 -0.00067
Cl10 -0.00141 0.00039 -0.00059
Cl11 -0.01634 0.00403 -0.00059
Cl12 0.00751 0.00325 0.00102
Cl13 -0.00049 0.00136 0.00124
Cl14 0.00088 -0.00109 -0.00198
Cl15 0.00171 -0.00254 -0.00027
Cl16 -0.00209 0.00044 0.00107
Cl17 -0.00057 -0.00116 0.00072
Cl18 0.00045 -0.00088 -0.00218
Cl19 -0.00126 0.00033 0.00065
Cl20 -0.00944 0.00090 -0.00002
Cl21 0.00288 0.00366 0.00159
Cl22 0.00069 0.00069 -0.00061
Cl23 0.00024 0.00033 0.00036
Cl24 0.00131 -0.00070 -0.00123
Cl25 -0.00024 0.00044 0.00064
Cl26 -0.00055 -0.00006 -0.00009
Cl27 0.00092 -0.00015 -0.00027
Cl28 -0.00026 0.00148 0.00137
Cl29 0.00002 0.00104 0.00002
Cl30 0.00207 -0.00021 -0.00008
Cl31 0.00017 0.00099 -0.00042
Cl32 0.00078 -0.00141 -0.00038
Cl33 -0.05559 0.01398 -0.00328
Cl34 -0.05342 0.00501 0.01520
Cl35 -0.00154 0.00047 0.00008
Cl36 0.00171 -0.00030 0.00002
Cl37 -0.00006 0.00090 0.00006
Cl38 0.00040 0.00388 -0.00406
Cl39 -0.00037 -0.00153 0.00040
Cl40 0.00055 0.00057 0.00143
Cl41 0.00532 0.00347 0.00260
Cl42 -0.01648 0.00096 0.00239
Bi1 -0.00062 0.00017 0.00248
Bi2 -0.00593 0.00067 -0.00407
Bi3 0.00339 0.00124 -0.00300
Bi4 -0.00089 0.00009 0.00071

Al10 moved by 0.00360 0.01456 0.00002
Al1 -0.00189 0.00392 0.00002
Al2 0.00022 -0.00090 0.00028
Al3 0.00083 0.00480 -0.00226
Al4 0.00979 -0.00205 0.00845
Al5 -0.00018 -0.00169 0.00122
Al6 0.00156 0.00097 -0.00061
Al7 0.03198 0.01045 -0.00170
Al8 -0.00320 -0.00037 0.00047
Al9 -0.00194 -0.00011 -0.00201
Al10 -0.04163 -0.14745 0.00120
Cl1 -0.00067 0.02077 0.00830
Cl2 0.00115 -0.00233 -0.00012
Cl3 -0.00058 -0.00234 0.00029
Cl4 -0.00548 -0.00139 -0.00308
Cl5 -0.00105 0.00192 -0.00026
Cl6 0.00084 -0.00018 -0.00051
Cl7 -0.00118 0.00266 -0.00047
Cl8 0.00020 -0.00207 -0.00037
Cl9 -0.00055 -0.00282 0.00036
Cl10 -0.00054 0.00030 0.00198
Cl11 -0.01085 0.04995 -0.01115
Cl12 -0.00065 -0.00069 -0.00126
Cl13 -0.00068 0.00219 -0.00074
Cl14 0.00101 -0.00141 -0.00168
Cl15 0.00174 -0.00358 -0.00028
Cl16 -0.00219 0.00016 0.00092
Cl17 -0.00003 -0.00005 0.00002
Cl18 0.00092 -0.00142 -0.00023
Cl19 -0.00340 -0.00428 0.00303
Cl20 0.00289 0.05367 0.00914
Cl21 -0.00153 -0.00091 0.00002
Cl22 0.00021 0.00043 0.00064
Cl23 0.00059 -0.00198 0.00080
Cl24 0.00109 -0.00157 -0.00235
Cl25 0.00002 -0.00036 0.00122
Cl26 -0.00048 0.00051 -0.00127
Cl27 0.00067 0.00012 -0.00042
Cl28 0.00240 0.00448 0.00803
Cl29 -0.00036 -0.00101 0.00081
Cl30 0.00060 -0.00109 -0.00089
Cl31 -0.00015 -0.00042 0.00022
Cl32 0.00051 -0.00021 -0.00099
Cl33 0.01039 0.01035 -0.00144
Cl34 0.01104 0.00808 -0.00130
Cl35 -0.00272 -0.00136 0.00106
Cl36 0.00426 -0.00009 -0.00112
Cl37 0.00045 -0.00001 0.00057
Cl38 -0.00233 -0.00222 0.00360
Cl39 0.00072 0.00025 -0.00033
Cl40 -0.00027 0.00077 0.00050
Cl41 -0.00170 0.00119 -0.00025
Cl42 -0.00003 0.01010 0.01187
Bi1 0.00016 0.00343 0.00072
Bi2 0.00421 0.00309 0.00098
Bi3 -0.00405 -0.01287 -0.03074
Bi4 -0.00016 0.00465 0.00113

Al10 moved by -0.00360 -0.01456 -0.00002
Al1 0.00049 -0.00183 -0.00173
Al2 -0.00113 0.00218 -0.00048
Al3 -0.00297 -0.00395 0.00571
Al4 -0.00911 0.00094 -0.00814
Al5 0.00010 0.00064 0.00031
Al6 -0.00240 -0.00253 0.00124
Al7 -0.03425 -0.00894 0.00112
Al8 0.00200 0.00053 0.00176
Al9 -0.00012 0.00241 0.00266
Al10 0.04336 0.14810 -0.00279
Cl1 0.00004 -0.02004 -0.00820
Cl2 0.00086 -0.00135 -0.00039
Cl3 0.00019 0.00032 -0.00049
Cl4 0.00428 0.00225 0.00542
Cl5 -0.00188 0.00020 -0.00008
Cl6 0.00132 -0.00061 -0.00005
Cl7 0.00077 -0.00209 0.00158
Cl8 0.00068 0.00171 -0.00064
Cl9 0.00158 0.00001 -0.00109
Cl10 -0.00061 0.00001 -0.00225
Cl11 0.01005 -0.05404 0.01335
Cl12 0.00300 -0.00033 0.00026
Cl13 -0.00070 0.00142 0.00130
Cl14 0.00058 -0.00062 -0.00216
Cl15 0.00209 -0.00319 -0.00050
Cl16 -0.00181 0.00097 0.00174
Cl17 -0.00030 -0.00083 -0.00002
Cl18 0.00098 -0.00103 -0.00244
Cl19 0.00235 0.00418 -0.00175
Cl20 -0.00270 -0.04968 -0.01080
Cl21 0.00354 0.00039 -0.00017
Cl22 -0.00136 0.00101 0.00040
Cl23 -0.00153 0.00189 0.00014
Cl24 0.00248 -0.00003 -0.00038
Cl25 -0.00018 0.00104 0.00001
Cl26 0.00110 -0.00114 0.00081
Cl27 0.00037 -0.00081 -0.00044
Cl28 -0.00221 -0.00217 -0.00589
Cl29 0.00060 0.00203 -0.00047
Cl30 0.00126 -0.00021 -0.00002
Cl31 -0.00013 0.00064 0.00004
Cl32 0.00044 -0.00120 0.00013
Cl33 -0.00850 -0.01166 0.00084
Cl34 -0.01288 -0.00744 0.00212
Cl35 0.00155 0.00120 -0.00080
Cl36 0.00099 -0.00073 -0.00143
Cl37 -0.00059 0.00121 -0.00070
Cl38 0.00345 0.00105 -0.00481
Cl39 0.00016 -0.00237 0.00016
Cl40 0.00002 0.00019 0.00042
Cl41 0.00100 0.00058 0.00042
Cl42 -0.00054 -0.01042 -0.01292
Bi1 -0.00087 -0.00200 0.00108
Bi2 -0.00370 -0.00070 -0.00260
Bi3 0.00175 0.01738 0.03047
Bi4 -0.00300 -0.00252 0.00119

Al10 moved by 0.00007 0.00065 0.01499
Al1 -0.00008 0.00261 -0.00447
Al2 0.00133 -0.00241 0.00760
Al3 -0.00103 0.00037 0.00245
Al4 0.03442 0.00004 -0.00048
Al5 0.00058 -0.00028 0.00341
Al6 0.00218 -0.00033 -0.00125
Al7 -0.00790 0.00022 -0.00645
Al8 0.00217 -0.00017 0.00731
Al9 -0.00142 -0.00133 0.00559
Al10 -0.00749 -0.00296 -0.14769
Cl1 -0.00523 0.02573 0.03537
Cl2 0.00128 -0.00104 -0.00357
Cl3 -0.00025 -0.00140 0.00036
Cl4 -0.00069 0.00115 0.00422
Cl5 -0.00239 0.00093 -0.00093
Cl6 0.00089 -0.00053 -0.00264
Cl7 -0.00273 0.00291 -0.00159
Cl8 0.00010 -0.00102 0.00121
Cl9 0.00089 -0.00115 -0.00057
Cl10 -0.00058 0.00017 -0.00078
Cl11 0.00325 -0.00761 0.01079
Cl12 0.00131 -0.00007 0.00083
Cl13 -0.00083 0.00202 0.00002
Cl14 0.00060 -0.00031 -0.00435
Cl15 0.00472 0.00494 -0.00213
Cl16 -0.00107 0.00052 0.00217
Cl17 -0.00006 0.00040 -0.00112
Cl18 0.00073 -0.00145 -0.00289
Cl19 0.00001 0.00079 0.00151
Cl20 0.00079 -0.00436 0.01179
Cl21 -0.00366 -0.00282 0.00098
Cl22 0.00000 0.00047 -0.00003
Cl23 -0.00100 -0.00019 0.00101
Cl24 0.00243 -0.00074 -0.00007
Cl25 0.00005 0.00069 -0.00102
Cl26 -0.00290 0.00076 -0.00573
Cl27 0.00020 -0.00041 -0.00134
Cl28 -0.00187 0.00104 -0.00209
Cl29 0.00070 -0.00079 0.00017
Cl30 0.00068 -0.00091 -0.00089
Cl31 -0.00046 -0.00046 0.00210
Cl32 0.00047 -0.00103 -0.00053
Cl33 0.00297 -0.00199 0.00953
Cl34 -0.00488 0.00268 0.01598
Cl35 0.00153 0.00313 -0.00094
Cl36 -0.00005 -0.00073 -0.00368
Cl37 -0.00020 0.00053 -0.00290
Cl38 0.00075 0.00054 -0.00010
Cl39 0.00059 0.00100 -0.00153
Cl40 -0.00088 0.00045 -0.00182
Cl41 -0.00084 0.00105 0.00112
Cl42 -0.01418 0.01209 0.05523
Bi1 -0.00228 0.00157 0.00488
Bi2 0.00064 0.00026 -0.00277
Bi3 0.00432 -0.03066 0.01828
Bi4 -0.00561 -0.00194 0.00242

Al10 moved by -0.00007 -0.00065 -0.01499
Al1 -0.00132 -0.00052 0.00277
Al2 -0.00223 0.00367 -0.00778
Al3 -0.00109 0.00049 0.00095
Al4 -0.03336 -0.00107 0.00078
Al5 -0.00065 -0.00079 -0.00187
Al6 -0.00301 -0.00121 0.00188
Al7 0.00607 0.00141 0.00583
Al8 -0.00335 0.00034 -0.00509
Al9 -0.00065 0.00361 -0.00496
Al10 0.00763 0.00256 0.14636
Cl1 0.00489 -0.02658 -0.04050
Cl2 0.00073 -0.00263 0.00306
Cl3 -0.00013 -0.00062 -0.00057
Cl4 -0.00055 -0.00030 -0.00194
Cl5 -0.00053 0.00120 0.00058
Cl6 0.00125 -0.00025 0.00208
Cl7 0.00228 -0.00230 0.00269
Cl8 0.00077 0.00065 -0.00222
Cl9 0.00013 -0.00167 -0.00016
Cl10 -0.00057 0.00015 0.00053
Cl11 -0.00401 0.00914 -0.01016
Cl12 0.00103 -0.00096 -0.00184
Cl13 -0.00055 0.00159 0.00052
Cl14 0.00099 -0.00172 0.00051
Cl15 -0.00091 -0.01178 0.00137
Cl16 -0.00293 0.00060 0.00048
Cl17 -0.00026 -0.00128 0.00111
Cl18 0.00118 -0.00100 0.00023
Cl19 -0.00107 -0.00092 -0.00020
Cl20 -0.00019 0.00297 -0.01224
Cl21 0.00563 0.00225 -0.00112
Cl22 -0.00115 0.00097 0.00107
Cl23 0.00005 0.00011 -0.00007
Cl24 0.00115 -0.00086 -0.00269
Cl25 -0.00020 -0.00001 0.00224
Cl26 0.00351 -0.00138 0.00525
Cl27 0.00084 -0.00029 0.00048
Cl28 0.00204 0.00124 0.00416
Cl29 -0.00046 0.00178 0.00017
Cl30 0.00118 -0.00038 -0.00002
Cl31 0.00018 0.00068 -0.00183
Cl32 0.00048 -0.00036 -0.00035
Cl33 -0.00063 0.00064 -0.01012
Cl34 0.00268 -0.00191 -0.01513
Cl35 -0.00269 -0.00331 0.00120
Cl36 0.00530 -0.00009 0.00114
Cl37 0.00006 0.00066 0.00276
Cl38 0.00033 -0.00170 -0.00105
Cl39 0.00030 -0.00311 0.00135
Cl40 0.00062 0.00052 0.00273
Cl41 0.00012 0.00071 -0.00095
Cl42 0.01376 -0.01061 -0.05090
Bi1 0.00157 -0.00013 -0.00310
Bi2 -0.00011 0.00211 0.00118
Bi3 -0.00662 0.03561 -0.01854
Bi4 0.00247 0.00406 -0.00006

Cl1 moved by 0.01500 -0.00003 -0.00002
Al1 -0.00084 0.00133 -0.00066
Al2 -0.00044 0.00059 -0.00059
Al3 -0.00096 0.00012 0.00171
Al4 0.00109 -0.00184 -0.00341
Al5 -0.00030 -0.00047 0.00074
Al6 -0.00104 -0.00120 0.00041
Al7 -0.00011 -0.00189 -0.00001
Al8 -0.00084 -0.00031 0.00014
Al9 -0.00081 0.00132 0.00054
Al10 0.01030 -0.00283 -0.00584
Cl1 -0.03358 0.01182 0.00147
Cl2 0.00099 -0.00167 -0.00057
Cl3 0.00063 -0.00212 0.00010
Cl4 0.00209 0.00345 0.00041
Cl5 -0.00140 0.00121 -0.00022
Cl6 0.00121 -0.00043 -0.00034
Cl7 -0.00023 0.00001 0.00138
Cl8 0.00051 -0.00019 -0.00053
Cl9 0.00055 -0.00140 -0.00037
Cl10 -0.00071 0.00019 -0.00012
Cl11 -0.00253 0.00098 0.00029
Cl12 0.00154 -0.00025 -0.00038
Cl13 -0.00060 0.00161 0.00032
Cl14 0.00079 -0.00107 -0.00160
Cl15 0.00062 -0.00818 0.00063
Cl16 -0.00221 0.00058 0.00111
Cl17 -0.00018 -0.00055 0.00008
Cl18 0.00082 -0.00119 -0.00138
Cl19 -0.00062 -0.00011 0.00069
Cl20 -0.00191 -0.00099 -0.00087
Cl21 0.00117 0.00030 0.00007
Cl22 -0.00039 0.00079 0.00054
Cl23 -0.00019 -0.00023 0.00045
Cl24 0.00174 -0.00086 -0.00137
Cl25 -0.00011 0.00032 0.00069
Cl26 0.00027 -0.00026 -0.00010
Cl27 0.00068 -0.00019 -0.00037
Cl28 0.00015 0.00168 0.00162
Cl29 0.00009 0.00051 0.00019
Cl30 0.00108 -0.00057 -0.00035
Cl31 -0.00011 0.00019 -0.00001
Cl32 0.00052 -0.00089 -0.00043
Cl33 0.00927 -0.00032 -0.01027
Cl34 0.00622 0.00383 0.01427
Cl35 -0.00131 0.00461 -0.00127
Cl36 0.00289 -0.00168 -0.00027
Cl37 -0.00005 0.00062 0.00005
Cl38 0.00042 -0.00014 -0.00079
Cl39 0.00035 -0.00106 -0.00008
Cl40 0.00003 0.00050 0.00060
Cl41 0.00076 0.00143 0.00060
Cl42 -0.00128 0.00010 -0.00037
Bi1 -0.00045 0.00071 0.00060
Bi2 -0.00073 0.00173 -0.00083
Bi3 0.00664 -0.00770 0.00248
Bi4 0.00053 0.00005 0.00121

Cl1 moved by -0.01500 0.00003 0.00002
Al1 -0.00057 0.00077 -0.00106
Al2 -0.00047 0.00068 0.00041
Al3 -0.00117 0.00073 0.00172
Al4 -0.00034 0.00079 0.00378
Al5 0.00021 -0.00058 0.00078
Al6 0.00019 -0.00033 0.00023
Al7 -0.00183 0.00342 -0.00056
Al8 -0.00034 0.00047 0.00210
Al9 -0.00125 0.00098 0.00012
Al10 -0.00936 0.00284 0.00432
Cl1 0.03272 -0.01087 -0.00167
Cl2 0.00102 -0.00201 0.00006
Cl3 -0.00098 0.00005 -0.00030
Cl4 -0.00340 -0.00269 0.00193
Cl5 -0.00153 0.00091 -0.00012
Cl6 0.00095 -0.00036 -0.00023
Cl7 -0.00018 0.00057 -0.00027
Cl8 0.00037 -0.00018 -0.00048
Cl9 0.00047 -0.00141 -0.00036
Cl10 -0.00044 0.00013 -0.00014
Cl11 0.00180 0.00030 0.00046
Cl12 0.00082 -0.00075 -0.00062
Cl13 -0.00078 0.00200 0.00023
Cl14 0.00079 -0.00095 -0.00224
Cl15 0.00318 0.00131 -0.00138
Cl16 -0.00180 0.00055 0.00154
Cl17 -0.00014 -0.00033 -0.00009
Cl18 0.00108 -0.00125 -0.00129
Cl19 -0.00042 0.00000 0.00059
Cl20 0.00252 -0.00014 0.00033
Cl21 0.00085 -0.00085 -0.00022
Cl22 -0.00078 0.00066 0.00049
Cl23 -0.00075 0.00014 0.00048
Cl24 0.00183 -0.00074 -0.00136
Cl25 -0.00004 0.00036 0.00053
Cl26 0.00033 -0.00036 -0.00039
Cl27 0.00037 -0.00050 -0.00049
Cl28 0.00002 0.00063 0.00049
Cl29 0.00015 0.00050 0.00016
Cl30 0.00078 -0.00073 -0.00056
Cl31 -0.00017 0.00003 0.00027
Cl32 0.00044 -0.00051 -0.00043
Cl33 -0.00764 -0.00099 0.00990
Cl34 -0.00774 -0.00302 -0.01321
Cl35 0.00020 -0.00468 0.00149
Cl36 0.00233 0.00092 -0.00231
Cl37 -0.00009 0.00058 -0.00019
Cl38 0.00067 -0.00102 -0.00041
Cl39 0.00055 -0.00106 -0.00010
Cl40 -0.00028 0.00047 0.00032
Cl41 -0.00148 0.00033 -0.00044
Cl42 0.00070 -0.00028 -0.00066
Bi1 -0.00026 0.00072 0.00119
Bi2 0.00123 0.00065 -0.00079
Bi3 -0.00871 0.01207 -0.00264
Bi4 -0.00364 0.00205 0.00112

Cl1 moved by 0.00360 0.01456 0.00002
Al1 -0.00095 -0.00076 -0.00179
Al2 -0.00066 0.00042 -0.00016
Al3 -0.00137 -0.00027 0.00281
Al4 0.00061 -0.00006 0.00090
Al5 0.00055 -0.00039 0.00052
Al6 -0.00026 -0.00076 0.00032
Al7 -0.00484 -0.00046 0.00068
Al8 -0.00015 0.00099 0.00249
Al9 -0.00120 0.00067 0.00125
Al10 0.00022 0.02030 0.02291
Cl1 0.00311 -0.10599 -0.00316
Cl2 0.00129 -0.00042 -0.00070
Cl3 -0.00088 0.00104 -0.00044
Cl4 0.00467 0.00448 0.00091
Cl5 -0.00163 0.00059 -0.00031
Cl6 0.00097 -0.00022 -0.00008
Cl7 -0.00017 0.00018 0.00032
Cl8 0.00049 0.00018 -0.00045
Cl9 0.00066 -0.00114 -0.00053
Cl10 -0.00054 0.00019 -0.00081
Cl11 0.00255 0.00752 -0.01147
Cl12 0.00149 -0.00035 -0.00023
Cl13 -0.00090 0.00232 0.00077
Cl14 0.00077 -0.00106 -0.00254
Cl15 0.00746 0.01183 -0.00338
Cl16 -0.00053 0.00073 0.00238
Cl17 -0.00006 -0.00020 -0.00012
Cl18 0.00103 -0.00121 -0.00179
Cl19 -0.00015 0.00069 0.00019
Cl20 -0.00189 0.01041 0.00777
Cl21 0.00102 -0.00067 -0.00016
Cl22 -0.00081 0.00064 0.00025
Cl23 -0.00101 0.00090 0.00054
Cl24 0.00237 -0.00067 -0.00065
Cl25 -0.00001 0.00093 -0.00002
Cl26 0.00031 -0.00046 -0.00032
Cl27 0.00028 -0.00079 -0.00053
Cl28 0.00005 -0.00192 -0.00059
Cl29 0.00020 0.00071 0.00001
Cl30 0.00085 -0.00066 -0.00059
Cl31 -0.00016 0.00004 0.00043
Cl32 0.00024 -0.00072 0.00002
Cl33 0.00324 -0.00251 -0.00218
Cl34 0.00166 -0.00060 0.00363
Cl35 0.00250 0.00284 -0.00143
Cl36 -0.00084 -0.00312 -0.00192
Cl37 -0.00008 0.00062 -0.00035
Cl38 0.00099 -0.00021 -0.00133
Cl39 0.00060 -0.00101 -0.00026
Cl40 -0.00035 0.00048 0.00044
Cl41 -0.00041 0.00063 0.00009
Cl42 -0.00028 -0.00078 -0.00057
Bi1 -0.00040 0.00048 0.00184
Bi2 0.00000 -0.00052 -0.00278
Bi3 -0.01133 0.05843 -0.01099
Bi4 -0.00836 -0.00125 0.00114

Cl1 moved by -0.00360 -0.01456 -0.00002
Al1 -0.00044 0.00289 0.00006
Al2 -0.00025 0.00084 -0.00001
Al3 -0.00076 0.00112 0.00063
Al4 0.00013 -0.00096 -0.00044
Al5 -0.00063 -0.00067 0.00101
Al6 -0.00058 -0.00074 0.00031
Al7 0.00290 0.00191 -0.00129
Al8 -0.00103 -0.00083 -0.00025
Al9 -0.00087 0.00162 -0.00058
Al10 0.00048 -0.02036 -0.02380
Cl1 -0.00264 0.10364 0.00379
Cl2 0.00073 -0.00327 0.00016
Cl3 0.00052 -0.00310 0.00024
Cl4 -0.00611 -0.00375 0.00147
Cl5 -0.00130 0.00154 -0.00004
Cl6 0.00119 -0.00057 -0.00049
Cl7 -0.00024 0.00043 0.00076
Cl8 0.00038 -0.00055 -0.00055
Cl9 0.00037 -0.00168 -0.00020
Cl10 -0.00062 0.00012 0.00054
Cl11 -0.00329 -0.00630 0.01246
Cl12 0.00087 -0.00064 -0.00075
Cl13 -0.00048 0.00130 -0.00021
Cl14 0.00082 -0.00097 -0.00131
Cl15 -0.00356 -0.01840 0.00258
Cl16 -0.00345 0.00039 0.00028
Cl17 -0.00026 -0.00068 0.00011
Cl18 0.00087 -0.00124 -0.00089
Cl19 -0.00089 -0.00079 0.00111
Cl20 0.00240 -0.01115 -0.00803
Cl21 0.00099 0.00010 0.00001
Cl22 -0.00036 0.00080 0.00078
Cl23 0.00006 -0.00098 0.00040
Cl24 0.00122 -0.00093 -0.00209
Cl25 -0.00014 -0.00025 0.00123
Cl26 0.00029 -0.00016 -0.00017
Cl27 0.00076 0.00009 -0.00034
Cl28 0.00013 0.00418 0.00268
Cl29 0.00004 0.00030 0.00033
Cl30 0.00100 -0.00064 -0.00033
Cl31 -0.00013 0.00017 -0.00016
Cl32 0.00071 -0.00067 -0.00088
Cl33 -0.00132 0.00121 0.00146
Cl34 -0.00336 0.00128 -0.00296
Cl35 -0.00359 -0.00291 0.00163
Cl36 0.00605 0.00226 -0.00062
Cl37 -0.00006 0.00059 0.00021
Cl38 0.00010 -0.00094 0.00013
Cl39 0.00029 -0.00110 0.00008
Cl40 0.00010 0.00049 0.00047
Cl41 -0.00033 0.00111 0.00005
Cl42 -0.00029 0.00060 -0.00047
Bi1 -0.00031 0.00096 -0.00003
Bi2 0.00055 0.00285 0.00114
Bi3 0.00820 -0.05096 0.00959
Bi4 0.00514 0.00340 0.00118

Cl1 moved by 0.00007 0.00065 0.01499
Al1 -0.00057 0.00101 0.00118
Al2 -0.00049 0.00070 -0.00312
Al3 -0.00075 0.00132 -0.00038
Al4 0.00038 -0.00205 -0.00569
Al5 -0.00021 -0.00093 0.00056
Al6 -0.00110 -0.00208 0.00041
Al7 0.00328 0.00498 0.00074
Al8 -0.00269 0.00019 -0.00151
Al9 -0.00100 0.00126 -0.00258
Al10 -0.00138 0.01053 0.04048
Cl1 0.00157 -0.00902 -0.09407
Cl2 0.00079 -0.00215 0.00153
Cl3 -0.00002 -0.00146 -0.00028
Cl4 -0.00148 -0.00080 -0.00109
Cl5 -0.00088 0.00134 -0.00003
Cl6 0.00081 -0.00022 0.00070
Cl7 -0.00022 -0.00013 0.00224
Cl8 0.00042 -0.00011 -0.00091
Cl9 0.00025 -0.00181 -0.00003
Cl10 -0.00050 0.00021 0.00099
Cl11 -0.00399 -0.01081 0.01396
Cl12 0.00045 -0.00139 -0.00174
Cl13 -0.00063 0.00174 -0.00043
Cl14 0.00098 -0.00153 -0.00050
Cl15 -0.00186 -0.01429 0.00202
Cl16 -0.00319 0.00042 0.00011
Cl17 -0.00036 -0.00060 0.00055
Cl18 0.00110 -0.00114 -0.00029
Cl19 -0.00105 -0.00066 0.00097
Cl20 -0.00185 0.01561 -0.00030
Cl21 0.00145 0.00066 0.00013
Cl22 -0.00035 0.00117 0.00139
Cl23 -0.00031 -0.00002 0.00005
Cl24 0.00142 -0.00088 -0.00262
Cl25 -0.00013 0.00014 0.00131
Cl26 0.00036 -0.00040 0.00100
Cl27 0.00073 -0.00023 -0.00019
Cl28 0.00158 -0.00097 0.00239
Cl29 0.00002 0.00039 0.00045
Cl30 0.00119 -0.00034 0.00016
Cl31 -0.00005 0.00064 -0.00060
Cl32 0.00049 -0.00024 -0.00112
Cl33 -0.01068 -0.00108 0.00837
Cl34 0.01058 0.00422 0.01557
Cl35 -0.00227 -0.00286 0.00075
Cl36 0.00534 0.00017 -0.00028
Cl37 0.00009 0.00033 0.00120
Cl38 0.00011 -0.00132 0.00063
Cl39 0.00027 -0.00125 0.00041
Cl40 -0.00006 0.00070 0.00138
Cl41 0.00069 0.00177 0.00089
Cl42 -0.00008 0.00082 0.00101
Bi1 -0.00049 0.00121 -0.00218
Bi2 0.00031 0.00174 0.00261
Bi3 0.00077 0.00479 0.01182
Bi4 0.00322 0.00271 0.00198

Cl1 moved by -0.00007 -0.00065 -0.01499
Al1 -0.00083 0.00108 -0.00288
Al2 -0.00042 0.00057 0.00293
Al3 -0.00138 -0.00046 0.00380
Al4 0.00037 0.00100 0.00603
Al5 0.00013 -0.00012 0.00095
Al6 0.00024 0.00053 0.00023
Al7 -0.00519 -0.00344 -0.00131
Al8 0.00154 -0.00004 0.00372
Al9 -0.00106 0.00104 0.00322
Al10 0.00193 -0.00902 -0.03678
Cl1 -0.00198 0.00814 0.08852
Cl2 0.00122 -0.00155 -0.00205
Cl3 -0.00036 -0.00056 0.00007
Cl4 0.00026 0.00167 0.00339
Cl5 -0.00206 0.00079 -0.00031
Cl6 0.00136 -0.00056 -0.00129
Cl7 -0.00019 0.00072 -0.00113
Cl8 0.00045 -0.00026 -0.00010
Cl9 0.00078 -0.00101 -0.00071
Cl10 -0.00065 0.00011 -0.00124
Cl11 0.00320 0.01175 -0.01282
Cl12 0.00191 0.00039 0.00074
Cl13 -0.00075 0.00187 0.00099
Cl14 0.00060 -0.00049 -0.00333
Cl15 0.00566 0.00740 -0.00278
Cl16 -0.00082 0.00070 0.00254
Cl17 0.00003 -0.00029 -0.00056
Cl18 0.00080 -0.00131 -0.00238
Cl19 0.00001 0.00055 0.00032
Cl20 0.00243 -0.01649 -0.00018
Cl21 0.00057 -0.00121 -0.00027
Cl22 -0.00081 0.00028 -0.00035
Cl23 -0.00063 -0.00006 0.00089
Cl24 0.00216 -0.00072 -0.00013
Cl25 -0.00002 0.00054 -0.00009
Cl26 0.00024 -0.00023 -0.00148
Cl27 0.00031 -0.00046 -0.00067
Cl28 -0.00146 0.00337 -0.00039
Cl29 0.00022 0.00062 -0.00011
Cl30 0.00067 -0.00096 -0.00107
Cl31 -0.00023 -0.00043 0.00086
Cl32 0.00047 -0.00116 0.00026
Cl33 0.01226 -0.00023 -0.00888
Cl34 -0.01192 -0.00340 -0.01454
Cl35 0.00111 0.00273 -0.00048
Cl36 -0.00007 -0.00098 -0.00225
Cl37 -0.00024 0.00087 -0.00134
Cl38 0.00098 0.00016 -0.00182
Cl39 0.00063 -0.00087 -0.00058
Cl40 -0.00019 0.00027 -0.00047
Cl41 -0.00140 -0.00002 -0.00073
Cl42 -0.00049 -0.00100 -0.00204
Bi1 -0.00022 0.00022 0.00397
Bi2 0.00021 0.00065 -0.00423
Bi3 -0.00304 -0.00011 -0.01201
Bi4 -0.00633 -0.00059 0.00035

Cl2 moved by 0.01500 -0.00003 -0.00002
Al1 -0.00086 0.00105 -0.00094
Al2 -0.00033 -0.00209 0.00048
Al3 -0.00036 -0.00071 -0.00156
Al4 0.00042 -0.00090 0.00040
Al5 -0.00127 -0.00058 0.00043
Al6 -0.00049 -0.00079 0.00036
Al7 -0.00095 0.00073 -0.00054
Al8 -0.00060 0.00056 0.00105
Al9 0.00902 0.00024 -0.00127
Al10 0.00059 0.00017 -0.00039
Cl1 -0.00034 0.00057 -0.00026
Cl2 -0.02618 -0.00269 0.00315
Cl3 -0.00001 -0.00100 -0.00005
Cl4 -0.00038 0.00036 0.00086
Cl5 0.00091 -0.00069 0.00019
Cl6 0.00501 0.00291 -0.00114
Cl7 -0.00027 0.00075 0.00027
Cl8 0.00048 -0.00018 -0.00046
Cl9 0.00174 -0.00096 0.00013
Cl10 -0.00157 0.00023 -0.00004
Cl11 -0.00046 0.00060 0.00040
Cl12 0.00134 -0.00047 -0.00039
Cl13 -0.00077 0.00183 0.00041
Cl14 0.00083 -0.00104 -0.00200
Cl15 0.00016 -0.00135 -0.00110
Cl16 -0.00394 0.00011 0.00129
Cl17 0.00742 -0.00086 -0.00915
Cl18 0.00701 0.00228 0.01087
Cl19 -0.00054 -0.00001 0.00069
Cl20 0.00027 -0.00055 -0.00029
Cl21 0.00098 -0.00025 -0.00009
Cl22 -0.00049 0.00074 0.00054
Cl23 -0.00048 -0.00009 0.00040
Cl24 0.00209 -0.00073 -0.00130
Cl25 -0.00256 -0.00102 0.00018
Cl26 0.00026 -0.00028 -0.00028
Cl27 0.00104 -0.00047 -0.00035
Cl28 0.00011 0.00114 0.00114
Cl29 0.00028 0.00108 0.00030
Cl30 0.00109 -0.00067 -0.00049
Cl31 -0.00013 0.00010 0.00022
Cl32 0.00057 -0.00076 -0.00038
Cl33 0.00087 -0.00075 -0.00025
Cl34 -0.00090 0.00040 0.00027
Cl35 -0.00036 -0.00107 0.00025
Cl36 0.00258 -0.00049 -0.00131
Cl37 -0.00005 0.00067 -0.00009
Cl38 0.00053 -0.00079 0.00003
Cl39 -0.00185 0.00012 -0.00151
Cl40 0.00033 0.00070 0.00058
Cl41 -0.00030 0.00093 0.00004
Cl42 -0.00040 -0.00007 -0.00061
Bi1 -0.00109 0.00040 0.00109
Bi2 -0.00023 0.00122 -0.00105
Bi3 -0.00069 0.00191 -0.00006
Bi4 0.00289 0.00054 0.00133

Cl2 moved by -0.01500 0.00003 0.00002
Al1 -0.00054 0.00105 -0.00078
Al2 -0.00056 0.00335 -0.00068
Al3 -0.00178 0.00157 0.00499
Al4 0.00032 -0.00015 -0.00004
Al5 0.00121 -0.00047 0.00110
Al6 -0.00036 -0.00074 0.00028
Al7 -0.00097 0.00080 -0.00006
Al8 -0.00058 -0.00041 0.00118
Al9 -0.01114 0.00220 0.00217
Al10 0.00024 -0.00004 -0.00093
Cl1 -0.00031 -0.00001 0.00021
Cl2 0.02826 -0.00169 -0.00346
Cl3 -0.00037 -0.00103 -0.00015
Cl4 -0.00088 0.00050 0.00147
Cl5 -0.00393 0.00290 -0.00055
Cl6 -0.00274 -0.00357 0.00054
Cl7 -0.00015 -0.00016 0.00083
Cl8 0.00040 -0.00019 -0.00055
Cl9 -0.00072 -0.00186 -0.00087
Cl10 0.00042 0.00009 -0.00020
Cl11 -0.00028 0.00063 0.00042
Cl12 0.00102 -0.00053 -0.00061
Cl13 -0.00061 0.00178 0.00014
Cl14 0.00075 -0.00098 -0.00185
Cl15 0.00365 -0.00550 0.00036
Cl16 -0.00007 0.00099 0.00138
Cl17 -0.00761 -0.00006 0.00894
Cl18 -0.00520 -0.00480 -0.01376
Cl19 -0.00050 -0.00009 0.00061
Cl20 0.00031 -0.00048 -0.00023
Cl21 0.00103 -0.00031 -0.00005
Cl22 -0.00068 0.00070 0.00050
Cl23 -0.00047 0.00001 0.00054
Cl24 0.00148 -0.00089 -0.00148
Cl25 0.00239 0.00180 0.00105
Cl26 0.00034 -0.00035 -0.00020
Cl27 -0.00001 -0.00022 -0.00051
Cl28 0.00007 0.00114 0.00096
Cl29 -0.00003 -0.00007 0.00004
Cl30 0.00077 -0.00063 -0.00042
Cl31 -0.00015 0.00011 0.00004
Cl32 0.00038 -0.00063 -0.00048
Cl33 0.00093 -0.00058 -0.00036
Cl34 -0.00073 0.00035 0.00053
Cl35 -0.00075 0.00102 -0.00001
Cl36 0.00267 -0.00033 -0.00123
Cl37 -0.00010 0.00054 -0.00004
Cl38 0.00056 -0.00037 -0.00122
Cl39 0.00272 -0.00230 0.00142
Cl40 -0.00059 0.00026 0.00033
Cl41 -0.00042 0.00082 0.00011
Cl42 -0.00017 -0.00012 -0.00041
Bi1 0.00038 0.00104 0.00070
Bi2 0.00076 0.00115 -0.00057
Bi3 -0.00162 0.00273 -0.00006
Bi4 -0.00606 0.00199 0.00093

Cl2 moved by 0.00360 0.01456 0.00002
Al1 0.00098 0.00220 0.00063
Al2 -0.00434 -0.00016 0.00131
Al3 -0.00085 0.00078 0.00185
Al4 0.00000 -0.00140 0.00132
Al5 -0.00074 -0.00060 -0.00040
Al6 -0.00048 -0.00120 0.00106
Al7 -0.00120 0.00062 -0.00062
Al8 -0.00093 -0.00189 0.00030
Al9 0.00018 0.02395 0.02587
Al10 0.00038 -0.00037 0.00019
Cl1 -0.00016 0.00174 -0.00042
Cl2 -0.00645 -0.10491 -0.00277
Cl3 -0.00035 -0.00183 0.00002
Cl4 -0.00085 0.00056 0.00159
Cl5 -0.00352 0.00256 -0.00035
Cl6 0.00713 0.00269 -0.00098
Cl7 0.00023 0.00063 -0.00022
Cl8 0.00013 -0.00025 -0.00098
Cl9 0.00072 -0.00145 -0.00035
Cl10 -0.00072 -0.00051 -0.00009
Cl11 -0.00028 0.00064 0.00030
Cl12 0.00101 -0.00046 -0.00039
Cl13 -0.00061 0.00132 0.00083
Cl14 0.00082 -0.00084 -0.00168
Cl15 0.00533 -0.00328 -0.00074
Cl16 -0.00619 -0.00057 0.00016
Cl17 0.00118 -0.00240 -0.00111
Cl18 0.00365 -0.00153 0.00284
Cl19 -0.00050 -0.00031 0.00059
Cl20 0.00028 0.00009 -0.00076
Cl21 0.00113 0.00003 -0.00028
Cl22 -0.00072 0.00078 0.00039
Cl23 -0.00077 -0.00060 0.00019
Cl24 0.00006 -0.00321 -0.00637
Cl25 -0.00161 0.01325 0.00759
Cl26 0.00066 0.00045 -0.00081
Cl27 0.00058 0.00098 -0.00046
Cl28 0.00067 0.00151 0.00182
Cl29 0.00015 0.00020 0.00016
Cl30 0.00083 -0.00061 -0.00050
Cl31 -0.00024 0.00026 -0.00049
Cl32 0.00042 -0.00051 0.00028
Cl33 0.00099 -0.00043 -0.00040
Cl34 -0.00075 0.00041 0.00003
Cl35 0.00475 0.01489 -0.00175
Cl36 0.00414 0.00020 -0.00024
Cl37 0.00002 0.00106 -0.00004
Cl38 0.00058 -0.00077 -0.00073
Cl39 0.00363 0.00574 -0.01419
Cl40 0.00013 0.00038 0.00016
Cl41 -0.00022 0.00122 -0.00014
Cl42 -0.00026 -0.00003 -0.00120
Bi1 -0.00026 0.00054 0.00102
Bi2 0.00076 0.00227 -0.00124
Bi3 -0.00793 -0.00061 0.00043
Bi4 -0.00059 0.04877 -0.01024

Cl2 moved by -0.00360 -0.01456 -0.00002
Al1 -0.00240 -0.00010 -0.00236
Al2 0.00345 0.00151 -0.00149
Al3 -0.00128 0.00005 0.00149
Al4 0.00074 0.00037 -0.00097
Al5 0.00065 -0.00043 0.00193
Al6 -0.00037 -0.00033 -0.00044
Al7 -0.00071 0.00091 0.00000
Al8 -0.00025 0.00204 0.00195
Al9 -0.00212 -0.02150 -0.02588
Al10 0.00046 0.00052 -0.00152
Cl1 -0.00049 -0.00117 0.00040
Cl2 0.00797 0.10405 0.00171
Cl3 -0.00002 -0.00019 -0.00023
Cl4 -0.00040 0.00030 0.00073
Cl5 0.00056 -0.00044 0.00000
Cl6 -0.00478 -0.00338 0.00036
Cl7 -0.00064 -0.00005 0.00133
Cl8 0.00075 -0.00012 -0.00002
Cl9 0.00032 -0.00135 -0.00037
Cl10 -0.00044 0.00083 -0.00014
Cl11 -0.00046 0.00059 0.00052
Cl12 0.00135 -0.00054 -0.00061
Cl13 -0.00077 0.00228 -0.00028
Cl14 0.00076 -0.00118 -0.00217
Cl15 -0.00153 -0.00351 -0.00003
Cl16 0.00225 0.00170 0.00249
Cl17 -0.00162 0.00150 0.00121
Cl18 -0.00169 -0.00086 -0.00541
Cl19 -0.00055 0.00020 0.00071
Cl20 0.00030 -0.00112 0.00025
Cl21 0.00089 -0.00059 0.00013
Cl22 -0.00044 0.00066 0.00065
Cl23 -0.00017 0.00051 0.00075
Cl24 0.00354 0.00164 0.00370
Cl25 0.00153 -0.01294 -0.00662
Cl26 -0.00006 -0.00108 0.00033
Cl27 0.00047 -0.00167 -0.00040
Cl28 -0.00050 0.00079 0.00027
Cl29 0.00010 0.00083 0.00019
Cl30 0.00104 -0.00068 -0.00041
Cl31 -0.00004 -0.00005 0.00076
Cl32 0.00053 -0.00090 -0.00114
Cl33 0.00080 -0.00091 -0.00020
Cl34 -0.00088 0.00034 0.00077
Cl35 -0.00596 -0.01527 0.00202
Cl36 0.00109 -0.00103 -0.00231
Cl37 -0.00016 0.00015 -0.00010
Cl38 0.00051 -0.00041 -0.00044
Cl39 -0.00275 -0.00788 0.01385
Cl40 -0.00039 0.00057 0.00073
Cl41 -0.00050 0.00053 0.00030
Cl42 -0.00031 -0.00015 0.00019
Bi1 -0.00047 0.00086 0.00078
Bi2 -0.00024 0.00011 -0.00038
Bi3 0.00573 0.00522 -0.00056
Bi4 -0.00239 -0.04925 0.01398

Cl2 moved by 0.00007 0.00065 0.01499
Al1 -0.00163 0.00146 -0.00383
Al2 0.00479 0.00461 0.00093
Al3 -0.00112 -0.00108 -0.00440
Al4 0.00067 0.00052 -0.00218
Al5 0.00046 -0.00031 0.00315
Al6 -0.00041 -0.00052 -0.00183
Al7 -0.00103 0.00070 -0.00390
Al8 -0.00021 0.00007 0.00339
Al9 -0.00174 0.01133 0.03763
Al10 0.00029 0.00022 -0.00394
Cl1 -0.00063 -0.00001 0.00177
Cl2 0.00394 -0.00861 -0.08841
Cl3 0.00048 -0.00093 0.00029
Cl4 -0.00130 0.00089 0.00321
Cl5 -0.00135 0.00084 -0.00059
Cl6 -0.00018 -0.00139 -0.00235
Cl7 -0.00070 -0.00046 0.00189
Cl8 0.00049 -0.00034 0.00058
Cl9 0.00163 -0.00040 0.00057
Cl10 -0.00029 0.00113 0.00149
Cl11 -0.00043 0.00047 0.00095
Cl12 0.00116 -0.00034 0.00026
Cl13 -0.00082 0.00216 -0.00068
Cl14 0.00075 -0.00063 -0.00274
Cl15 -0.00090 -0.00362 -0.00005
Cl16 0.00096 0.00095 0.00272
Cl17 -0.01027 0.00007 0.00784
Cl18 0.01125 0.00316 0.01263
Cl19 -0.00046 -0.00017 0.00207
Cl20 0.00031 -0.00070 0.00068
Cl21 0.00089 -0.00044 0.00029
Cl22 -0.00043 0.00082 0.00104
Cl23 -0.00024 0.00003 0.00095
Cl24 0.00232 0.00019 -0.00114
Cl25 -0.00076 0.01622 -0.00197
Cl26 -0.00036 -0.00112 0.00024
Cl27 0.00042 -0.00054 -0.00082
Cl28 -0.00053 0.00095 0.00000
Cl29 0.00057 0.00151 0.00046
Cl30 0.00106 -0.00052 0.00017
Cl31 -0.00004 -0.00016 0.00124
Cl32 0.00048 -0.00082 -0.00112
Cl33 0.00075 -0.00079 0.00033
Cl34 -0.00062 0.00047 0.00153
Cl35 -0.00511 -0.01402 0.00202
Cl36 0.00124 -0.00082 -0.00248
Cl37 -0.00009 0.00081 -0.00092
Cl38 0.00056 -0.00097 0.00115
Cl39 -0.00454 -0.01459 0.01789
Cl40 -0.00068 -0.00003 -0.00055
Cl41 -0.00052 0.00063 0.00052
Cl42 -0.00019 -0.00004 0.00081
Bi1 -0.00114 -0.00113 0.00125
Bi2 0.00035 0.00045 -0.00068
Bi3 0.00488 0.00379 -0.00003
Bi4 -0.00197 0.00107 0.01269

Cl2 moved by -0.00007 -0.00065 -0.01499
Al1 0.00024 0.00065 0.00212
Al2 -0.00571 -0.00335 -0.00115
Al3 -0.00102 0.00194 0.00784
Al4 0.00006 -0.00156 0.00255
Al5 -0.00054 -0.00076 -0.00162
Al6 -0.00044 -0.00101 0.00247
Al7 -0.00089 0.00082 0.00330
Al8 -0.00097 0.00011 -0.00117
Al9 -0.00009 -0.01083 -0.04207
Al10 0.00054 -0.00009 0.00264
Cl1 -0.00002 0.00059 -0.00181
Cl2 -0.00212 0.00671 0.09363
Cl3 -0.00085 -0.00110 -0.00049
Cl4 0.00002 -0.00002 -0.00085
Cl5 -0.00156 0.00127 0.00025
Cl6 0.00230 0.00059 0.00180
Cl7 0.00029 0.00105 -0.00079
Cl8 0.00038 -0.00003 -0.00159
Cl9 -0.00062 -0.00242 -0.00131
Cl10 -0.00087 -0.00081 -0.00174
Cl11 -0.00030 0.00076 -0.00013
Cl12 0.00119 -0.00066 -0.00126
Cl13 -0.00056 0.00146 0.00123
Cl14 0.00084 -0.00140 -0.00110
Cl15 0.00475 -0.00317 -0.00072
Cl16 -0.00497 0.00017 -0.00006
Cl17 0.01013 -0.00099 -0.00794
Cl18 -0.00961 -0.00569 -0.01550
Cl19 -0.00058 0.00006 -0.00078
Cl20 0.00027 -0.00032 -0.00120
Cl21 0.00113 -0.00011 -0.00044
Cl22 -0.00074 0.00063 0.00000
Cl23 -0.00071 -0.00011 -0.00001
Cl24 0.00124 -0.00184 -0.00167
Cl25 0.00062 -0.01562 0.00316
Cl26 0.00097 0.00050 -0.00071
Cl27 0.00062 -0.00016 -0.00005
Cl28 0.00071 0.00133 0.00210
Cl29 -0.00033 -0.00050 -0.00012
Cl30 0.00080 -0.00078 -0.00108
Cl31 -0.00024 0.00037 -0.00098
Cl32 0.00047 -0.00057 0.00024
Cl33 0.00105 -0.00054 -0.00094
Cl34 -0.00101 0.00028 -0.00074
Cl35 0.00396 0.01386 -0.00174
Cl36 0.00400 0.00000 -0.00006
Cl37 -0.00005 0.00039 0.00079
Cl38 0.00054 -0.00019 -0.00234
Cl39 0.00551 0.01284 -0.01851
Cl40 0.00042 0.00100 0.00147
Cl41 -0.00020 0.00112 -0.00036
Cl42 -0.00037 -0.00014 -0.00183
Bi1 0.00044 0.00258 0.00053
Bi2 0.00018 0.00192 -0.00092
Bi3 -0.00715 0.00085 -0.00009
Bi4 -0.00117 0.00094 -0.01025

Cl3 moved by 0.01500 -0.00003 -0.00002
Al1 0.01162 -0.01694 0.00222
Al2 0.00002 0.00059 0.00022
Al3 -0.00131 0.00072 0.00069
Al4 0.00038 -0.00101 0.00079
Al5 0.00062 -0.00264 0.00229
Al6 0.00003 -0.00346 0.00108
Al7 -0.00335 -0.00115 -0.00793
Al8 -0.00072 -0.00075 0.00134
Al9 -0.00101 0.00169 -0.00057
Al10 -0.00118 0.00005 -0.00071
Cl1 0.00048 -0.00063 0.00018
Cl2 0.00119 -0.00206 0.00041
Cl3 -0.10754 0.00966 0.01431
Cl4 0.01592 0.00335 0.01027
Cl5 -0.00130 0.00168 -0.00038
Cl6 0.00053 -0.00011 -0.00056
Cl7 -0.00021 0.00035 0.00047
Cl8 -0.00072 0.00355 -0.00334
Cl9 0.00035 -0.00158 -0.00024
Cl10 -0.00029 0.00004 0.00011
Cl11 0.00461 0.00050 0.00026
Cl12 0.00377 0.00053 0.00179
Cl13 -0.00303 0.00252 -0.00430
Cl14 0.00076 -0.00092 -0.00191
Cl15 0.00380 -0.00427 -0.00059
Cl16 -0.00315 0.00366 0.00403
Cl17 -0.00047 -0.00061 0.00001
Cl18 0.00129 -0.00129 -0.00112
Cl19 -0.00037 -0.00057 0.00191
Cl20 0.00062 -0.00043 -0.00027
Cl21 0.00111 0.00019 -0.00027
Cl22 -0.00125 0.00104 0.00042
Cl23 0.00522 -0.01037 0.00161
Cl24 0.01856 0.01332 -0.00110
Cl25 -0.00011 0.00016 0.00202
Cl26 0.00027 -0.00019 -0.00038
Cl27 0.00044 0.00006 -0.00062
Cl28 0.00028 0.00125 0.00107
Cl29 0.00001 0.00026 0.00038
Cl30 0.00053 -0.00036 -0.00123
Cl31 -0.00076 0.00074 0.00008
Cl32 -0.00088 0.00182 -0.00166
Cl33 0.00200 0.00018 0.00010
Cl34 -0.00050 0.00034 0.00009
Cl35 0.00006 0.00069 0.00015
Cl36 0.00288 -0.00023 -0.00130
Cl37 -0.00005 0.00075 -0.00021
Cl38 0.00106 -0.00072 -0.00009
Cl39 0.00040 -0.00115 -0.00001
Cl40 -0.00048 0.00072 0.00001
Cl41 -0.00056 0.00120 -0.00006
Cl42 0.00007 0.00000 -0.00048
Bi1 0.00036 0.00082 0.00108
Bi2 0.05877 -0.00353 -0.01514
Bi3 -0.00248 0.00289 -0.00025
Bi4 -0.00630 -0.00034 -0.00468

Cl3 moved by -0.01500 0.00003 0.00002
Al1 -0.01320 0.01885 -0.00393
Al2 -0.00093 0.00068 -0.00040
Al3 -0.00082 0.00015 0.00272
Al4 0.00035 -0.00004 -0.00042
Al5 -0.00069 0.00156 -0.00076
Al6 -0.00087 0.00184 -0.00042
Al7 0.00146 0.00265 0.00724
Al8 -0.00046 0.00090 0.00090
Al9 -0.00106 0.00062 0.00122
Al10 0.00199 0.00006 -0.00060
Cl1 -0.00113 0.00122 -0.00024
Cl2 0.00082 -0.00163 -0.00093
Cl3 0.10311 -0.01158 -0.01370
Cl4 -0.01683 -0.00245 -0.00777
Cl5 -0.00164 0.00045 0.00003
Cl6 0.00162 -0.00067 0.00000
Cl7 -0.00021 0.00024 0.00064
Cl8 0.00161 -0.00376 0.00220
Cl9 0.00067 -0.00124 -0.00049
Cl10 -0.00086 0.00027 -0.00036
Cl11 -0.00542 0.00079 0.00065
Cl12 -0.00133 -0.00149 -0.00272
Cl13 0.00161 0.00110 0.00478
Cl14 0.00082 -0.00110 -0.00193
Cl15 0.00007 -0.00251 -0.00019
Cl16 -0.00078 -0.00239 -0.00123
Cl17 0.00015 -0.00028 -0.00002
Cl18 0.00062 -0.00116 -0.00155
Cl19 -0.00067 0.00046 -0.00060
Cl20 -0.00004 -0.00060 -0.00025
Cl21 0.00093 -0.00073 0.00012
Cl22 0.00007 0.00041 0.00061
Cl23 -0.00610 0.01007 -0.00063
Cl24 -0.01523 -0.01528 -0.00157
Cl25 -0.00004 0.00051 -0.00080
Cl26 0.00034 -0.00044 -0.00010
Cl27 0.00060 -0.00075 -0.00024
Cl28 -0.00010 0.00104 0.00103
Cl29 0.00023 0.00074 -0.00003
Cl30 0.00132 -0.00093 0.00029
Cl31 0.00048 -0.00050 0.00018
Cl32 0.00182 -0.00320 0.00079
Cl33 -0.00020 -0.00150 -0.00071
Cl34 -0.00113 0.00041 0.00071
Cl35 -0.00121 -0.00085 0.00010
Cl36 0.00236 -0.00059 -0.00125
Cl37 -0.00010 0.00045 0.00007
Cl38 0.00003 -0.00045 -0.00108
Cl39 0.00050 -0.00096 -0.00017
Cl40 0.00022 0.00024 0.00091
Cl41 -0.00016 0.00056 0.00022
Cl42 -0.00063 -0.00018 -0.00054
Bi1 -0.00105 0.00062 0.00072
Bi2 -0.05417 0.00613 0.01241
Bi3 0.00023 0.00173 0.00013
Bi4 0.00304 0.00250 0.00702

Cl3 moved by 0.00360 0.01456 0.00002
Al1 -0.00036 0.03664 -0.00576
Al2 -0.00002 0.00084 0.00055
Al3 -0.00121 0.00120 0.00118
Al4 -0.00005 -0.00177 -0.00065
Al5 -0.00029 -0.00194 0.00416
Al6 -0.00058 -0.00501 0.00166
Al7 -0.00278 0.00050 -0.00400
Al8 -0.00089 -0.00129 0.00121
Al9 -0.00101 0.00227 0.00005
Al10 0.00061 -0.00139 -0.00098
Cl1 -0.00119 0.00239 -0.00051
Cl2 0.00106 -0.00271 0.00003
Cl3 -0.01519 -0.09071 0.01150
Cl4 0.00775 0.00204 0.00540
Cl5 -0.00093 0.00173 -0.00058
Cl6 0.00070 -0.00039 -0.00093
Cl7 -0.00020 0.00036 0.00067
Cl8 0.00102 0.00836 -0.01061
Cl9 0.00027 -0.00170 -0.00029
Cl10 -0.00036 -0.00004 -0.00002
Cl11 0.00014 0.00088 0.00119
Cl12 0.00492 -0.00037 0.00034
Cl13 -0.00156 0.00204 -0.00269
Cl14 0.00076 -0.00070 -0.00192
Cl15 0.00377 -0.00308 -0.00052
Cl16 0.00116 0.01488 0.01371
Cl17 -0.00045 -0.00084 0.00001
Cl18 0.00116 -0.00141 -0.00130
Cl19 -0.00035 -0.00093 0.00136
Cl20 0.00023 0.00063 -0.00029
Cl21 0.00155 0.00084 -0.00024
Cl22 -0.00118 0.00096 0.00015
Cl23 -0.01498 0.00507 0.00062
Cl24 0.01799 0.00973 -0.00130
Cl25 -0.00005 -0.00014 0.00194
Cl26 0.00029 0.00000 -0.00050
Cl27 0.00073 0.00062 -0.00099
Cl28 0.00016 0.00135 0.00116
Cl29 -0.00010 0.00024 0.00032
Cl30 0.00046 -0.00007 -0.00177
Cl31 -0.00034 0.00159 -0.00061
Cl32 0.00473 0.00182 -0.00405
Cl33 0.00149 0.00017 -0.00017
Cl34 -0.00112 0.00208 0.00191
Cl35 0.00018 0.00067 0.00006
Cl36 0.00283 -0.00007 -0.00104
Cl37 -0.00003 0.00090 -0.00030
Cl38 0.00086 -0.00094 0.00020
Cl39 0.00030 -0.00123 -0.00007
Cl40 -0.00023 0.00065 0.00000
Cl41 -0.00015 0.00157 -0.00013
Cl42 -0.00033 0.00019 -0.00025
Bi1 0.00071 0.00086 0.00151
Bi2 -0.00076 0.01060 -0.00483
Bi3 -0.00163 -0.00015 -0.00003
Bi4 -0.00753 0.00217 -0.00356

Cl3 moved by -0.00360 -0.01456 -0.00002
Al1 -0.00109 -0.03933 0.00508
Al2 -0.00089 0.00043 -0.00074
Al3 -0.00092 -0.00035 0.00226
Al4 0.00079 0.00073 0.00101
Al5 0.00021 0.00092 -0.00261
Al6 -0.00027 0.00348 -0.00103
Al7 0.00084 0.00104 0.00347
Al8 -0.00031 0.00145 0.00102
Al9 -0.00105 0.00002 0.00059
Al10 0.00024 0.00155 -0.00032
Cl1 0.00052 -0.00182 0.00045
Cl2 0.00095 -0.00096 -0.00054
Cl3 0.01498 0.09388 -0.01264
Cl4 -0.00910 -0.00119 -0.00314
Cl5 -0.00199 0.00039 0.00023
Cl6 0.00145 -0.00039 0.00036
Cl7 -0.00022 0.00024 0.00044
Cl8 -0.00014 -0.00877 0.00975
Cl9 0.00075 -0.00112 -0.00044
Cl10 -0.00080 0.00035 -0.00023
Cl11 -0.00087 0.00034 -0.00040
Cl12 -0.00249 -0.00064 -0.00132
Cl13 0.00018 0.00157 0.00326
Cl14 0.00083 -0.00132 -0.00193
Cl15 0.00005 -0.00370 -0.00025
Cl16 -0.00516 -0.01410 -0.01138
Cl17 0.00012 -0.00004 -0.00002
Cl18 0.00074 -0.00103 -0.00137
Cl19 -0.00068 0.00082 -0.00008
Cl20 0.00034 -0.00167 -0.00023
Cl21 0.00047 -0.00139 0.00009
Cl22 0.00002 0.00048 0.00088
Cl23 0.01416 -0.00520 0.00036
Cl24 -0.01481 -0.01157 -0.00138
Cl25 -0.00010 0.00082 -0.00072
Cl26 0.00031 -0.00062 0.00003
Cl27 0.00032 -0.00132 0.00011
Cl28 0.00002 0.00094 0.00094
Cl29 0.00035 0.00077 0.00003
Cl30 0.00140 -0.00123 0.00087
Cl31 0.00006 -0.00137 0.00087
Cl32 -0.00360 -0.00310 0.00305
Cl33 0.00031 -0.00152 -0.00044
Cl34 -0.00053 -0.00127 -0.00107
Cl35 -0.00134 -0.00083 0.00020
Cl36 0.00242 -0.00076 -0.00150
Cl37 -0.00011 0.00030 0.00016
Cl38 0.00023 -0.00022 -0.00139
Cl39 0.00059 -0.00089 -0.00010
Cl40 -0.00002 0.00031 0.00092
Cl41 -0.00057 0.00018 0.00029
Cl42 -0.00024 -0.00037 -0.00077
Bi1 -0.00143 0.00057 0.00029
Bi2 0.00133 -0.00819 0.00323
Bi3 -0.00063 0.00479 -0.00011
Bi4 0.00439 -0.00009 0.00590

Cl3 moved by 0.00007 0.00065 0.01499
Al1 -0.00035 0.00046 0.00888
Al2 -0.00060 0.00075 -0.00083
Al3 -0.00112 0.00039 0.00157
Al4 0.00055 0.00002 0.00003
Al5 -0.00014 0.00030 -0.00021
Al6 -0.00063 0.00367 0.00017
Al7 -0.00192 0.00161 0.00224
Al8 -0.00037 0.00037 0.00061
Al9 -0.00110 0.00101 -0.00041
Al10 0.00048 0.00039 -0.00022
Cl1 -0.00016 -0.00001 -0.00021
Cl2 0.00106 -0.00176 0.00014
Cl3 0.01387 0.00385 -0.03282
Cl4 -0.00536 -0.00049 -0.00144
Cl5 -0.00162 0.00077 -0.00002
Cl6 0.00126 -0.00036 -0.00006
Cl7 -0.00022 0.00022 0.00060
Cl8 -0.00056 -0.01337 0.01037
Cl9 0.00066 -0.00143 -0.00033
Cl10 -0.00062 0.00022 0.00007
Cl11 -0.00267 0.00095 0.00114
Cl12 0.00525 -0.00067 -0.00168
Cl13 -0.00206 0.00135 0.00093
Cl14 0.00075 -0.00107 -0.00141
Cl15 0.00224 -0.00307 -0.00049
Cl16 -0.00028 0.01141 0.00646
Cl17 -0.00014 -0.00043 0.00008
Cl18 0.00097 -0.00115 -0.00103
Cl19 -0.00045 0.00002 0.00031
Cl20 0.00029 -0.00065 -0.00054
Cl21 0.00053 -0.00101 0.00011
Cl22 0.00011 0.00051 0.00090
Cl23 0.00305 -0.00227 -0.00190
Cl24 -0.00078 -0.00256 -0.00368
Cl25 -0.00004 0.00031 0.00057
Cl26 0.00029 -0.00043 0.00005
Cl27 0.00046 -0.00044 -0.00030
Cl28 0.00005 0.00108 0.00105
Cl29 0.00032 0.00062 0.00014
Cl30 0.00147 -0.00113 0.00112
Cl31 -0.00006 -0.00053 -0.00072
Cl32 -0.00048 -0.00185 0.00022
Cl33 0.00103 -0.00072 -0.00053
Cl34 -0.00100 0.00091 0.00050
Cl35 -0.00042 -0.00008 0.00005
Cl36 0.00244 -0.00049 -0.00129
Cl37 -0.00010 0.00041 0.00030
Cl38 0.00063 -0.00060 -0.00034
Cl39 0.00045 -0.00109 0.00004
Cl40 0.00001 0.00048 0.00078
Cl41 -0.00042 0.00063 0.00009
Cl42 -0.00038 -0.00022 -0.00060
Bi1 -0.00130 0.00082 -0.00040
Bi2 -0.00805 0.00090 0.00933
Bi3 -0.00115 0.00232 0.00054
Bi4 -0.00364 0.00112 0.00204

Cl3 moved by -0.00007 -0.00065 -0.01499
Al1 -0.00112 0.00178 -0.01067
Al2 -0.00031 0.00052 0.00063
Al3 -0.00101 0.00047 0.00187
Al4 0.00019 -0.00106 0.00033
Al5 0.00006 -0.00136 0.00174
Al6 -0.00023 -0.00518 0.00047
Al7 -0.00001 -0.00007 -0.00280
Al8 -0.00081 -0.00021 0.00162
Al9 -0.00097 0.00129 0.00105
Al10 0.00036 -0.00026 -0.00109
Cl1 -0.00048 0.00058 0.00016
Cl2 0.00095 -0.00192 -0.00065
Cl3 -0.01393 -0.00580 0.03235
Cl4 0.00405 0.00133 0.00371
Cl5 -0.00131 0.00136 -0.00033
Cl6 0.00090 -0.00042 -0.00051
Cl7 -0.00020 0.00037 0.00051
Cl8 0.00141 0.01269 -0.01112
Cl9 0.00036 -0.00139 -0.00040
Cl10 -0.00053 0.00010 -0.00033
Cl11 0.00186 0.00029 -0.00030
Cl12 -0.00282 -0.00031 0.00071
Cl13 0.00076 0.00227 -0.00040
Cl14 0.00084 -0.00095 -0.00243
Cl15 0.00159 -0.00370 -0.00028
Cl16 -0.00372 -0.01048 -0.00384
Cl17 -0.00019 -0.00045 -0.00009
Cl18 0.00094 -0.00130 -0.00164
Cl19 -0.00059 -0.00013 0.00097
Cl20 0.00029 -0.00038 0.00003
Cl21 0.00148 0.00045 -0.00026
Cl22 -0.00127 0.00093 0.00013
Cl23 -0.00408 0.00224 0.00282
Cl24 0.00443 0.00100 0.00092
Cl25 -0.00011 0.00036 0.00065
Cl26 0.00031 -0.00019 -0.00052
Cl27 0.00059 -0.00025 -0.00056
Cl28 0.00013 0.00120 0.00105
Cl29 -0.00007 0.00039 0.00020
Cl30 0.00039 -0.00017 -0.00202
Cl31 -0.00022 0.00075 0.00097
Cl32 0.00148 0.00046 -0.00110
Cl33 0.00077 -0.00062 -0.00009
Cl34 -0.00064 -0.00014 0.00030
Cl35 -0.00074 -0.00008 0.00021
Cl36 0.00280 -0.00033 -0.00126
Cl37 -0.00004 0.00080 -0.00043
Cl38 0.00047 -0.00057 -0.00085
Cl39 0.00045 -0.00103 -0.00021
Cl40 -0.00027 0.00049 0.00013
Cl41 -0.00031 0.00112 0.00007
Cl42 -0.00019 0.00004 -0.00042
Bi1 0.00058 0.00061 0.00219
Bi2 0.00834 0.00159 -0.01081
Bi3 -0.00111 0.00229 -0.00068
Bi4 0.00047 0.00099 0.00028

Cl4 moved by 0.01500 -0.00003 -0.00002
Al1 -0.00483 -0.00584 0.00043
Al2 -0.00110 0.00058 -0.00094
Al3 -0.00062 0.00008 -0.00013
Al4 -0.00070 -0.00060 -0.00011
Al5 0.00066 0.00135 -0.00200
Al6 -0.00061 -0.00138 0.00066
Al7 0.01368 -0.00486 -0.01943
Al8 0.00018 0.00005 0.00118
Al9 -0.00127 0.00111 0.00042
Al10 -0.00131 -0.00451 -0.00053
Cl1 0.00246 0.00521 -0.00112
Cl2 0.00125 -0.00214 -0.00092
Cl3 0.01600 0.00359 -0.00503
Cl4 -0.09343 -0.00041 0.01039
Cl5 -0.00230 0.00084 0.00012
Cl6 0.00157 -0.00045 0.00037
Cl7 -0.00001 0.00027 0.00082
Cl8 0.00075 0.00072 -0.00121
Cl9 -0.00008 -0.00135 -0.00013
Cl10 -0.00048 0.00028 0.00027
Cl11 0.01260 0.00756 0.01260
Cl12 0.01108 -0.00387 -0.01110
Cl13 -0.00189 0.00058 0.00617
Cl14 0.00067 -0.00094 -0.00186
Cl15 0.00214 -0.00317 -0.00034
Cl16 -0.00067 0.00121 0.00207
Cl17 0.00027 -0.00038 -0.00001
Cl18 0.00080 -0.00121 -0.00120
Cl19 -0.00210 -0.00062 0.00313
Cl20 0.00032 -0.00004 -0.00035
Cl21 0.00137 -0.00016 -0.00013
Cl22 -0.00080 0.00086 0.00042
Cl23 -0.00071 0.00422 -0.00136
Cl24 0.00805 -0.00260 -0.00093
Cl25 0.00000 0.00024 0.00049
Cl26 0.00046 -0.00042 0.00005
Cl27 0.00010 -0.00067 -0.00003
Cl28 -0.00018 0.00106 0.00078
Cl29 -0.00023 0.00018 0.00059
Cl30 0.00077 -0.00061 -0.00068
Cl31 0.00050 0.00020 0.00005
Cl32 0.00026 -0.00468 0.00239
Cl33 -0.00070 0.00170 0.00069
Cl34 0.00031 0.00085 0.00040
Cl35 -0.00031 -0.00003 0.00004
Cl36 0.00209 -0.00045 -0.00148
Cl37 -0.00019 0.00064 0.00000
Cl38 -0.00014 -0.00044 -0.00028
Cl39 0.00073 -0.00097 -0.00009
Cl40 0.00011 0.00018 0.00118
Cl41 -0.00017 0.00074 0.00012
Cl42 0.00030 0.00054 -0.00006
Bi1 0.00031 0.00073 0.00071
Bi2 0.03969 0.00410 0.00159
Bi3 -0.00021 0.00058 0.00108
Bi4 -0.00446 0.00258 0.00226

Cl4 moved by -0.01500 0.00003 0.00002
Al1 0.00342 0.00804 -0.00218
Al2 0.00020 0.00069 0.00077
Al3 -0.00151 0.00080 0.00366
Al4 0.00145 -0.00045 0.00048
Al5 -0.00074 -0.00243 0.00355
Al6 -0.00024 -0.00013 -0.00004
Al7 -0.01539 0.00643 0.01899
Al8 -0.00137 0.00011 0.00106
Al9 -0.00078 0.00118 0.00026
Al10 0.00224 0.00465 -0.00079
Cl1 -0.00303 -0.00452 0.00106
Cl2 0.00076 -0.00155 0.00039
Cl3 -0.01672 -0.00569 0.00494
Cl4 0.09513 0.00143 -0.00792
Cl5 -0.00062 0.00129 -0.00047
Cl6 0.00058 -0.00033 -0.00094
Cl7 -0.00040 0.00033 0.00028
Cl8 0.00013 -0.00111 0.00022
Cl9 0.00112 -0.00146 -0.00061
Cl10 -0.00069 0.00003 -0.00054
Cl11 -0.01319 -0.00622 -0.01150
Cl12 -0.00891 0.00297 0.01041
Cl13 0.00054 0.00305 -0.00572
Cl14 0.00092 -0.00109 -0.00199
Cl15 0.00169 -0.00362 -0.00042
Cl16 -0.00334 -0.00010 0.00058
Cl17 -0.00060 -0.00050 0.00000
Cl18 0.00110 -0.00124 -0.00148
Cl19 0.00106 0.00057 -0.00205
Cl20 0.00025 -0.00100 -0.00015
Cl21 0.00064 -0.00040 -0.00002
Cl22 -0.00035 0.00058 0.00061
Cl23 -0.00022 -0.00437 0.00233
Cl24 -0.00440 0.00087 -0.00179
Cl25 -0.00015 0.00044 0.00071
Cl26 0.00015 -0.00020 -0.00053
Cl27 0.00095 -0.00002 -0.00084
Cl28 0.00036 0.00123 0.00132
Cl29 0.00048 0.00085 -0.00026
Cl30 0.00109 -0.00068 -0.00023
Cl31 -0.00078 0.00000 0.00022
Cl32 0.00069 0.00334 -0.00328
Cl33 0.00243 -0.00320 -0.00139
Cl34 -0.00195 -0.00010 0.00040
Cl35 -0.00086 -0.00013 0.00022
Cl36 0.00315 -0.00038 -0.00106
Cl37 0.00004 0.00057 -0.00014
Cl38 0.00123 -0.00072 -0.00094
Cl39 0.00016 -0.00115 -0.00009
Cl40 -0.00036 0.00079 -0.00027
Cl41 -0.00055 0.00101 0.00003
Cl42 -0.00089 -0.00072 -0.00096
Bi1 -0.00104 0.00069 0.00110
Bi2 -0.04213 -0.00207 -0.00387
Bi3 -0.00203 0.00406 -0.00123
Bi4 0.00132 -0.00044 0.00012

Cl4 moved by 0.00360 0.01456 0.00002
Al1 -0.00110 -0.00161 0.00009
Al2 -0.00061 0.00080 -0.00088
Al3 -0.00120 0.00183 0.00271
Al4 -0.00027 -0.00088 -0.00013
Al5 0.00009 0.00008 -0.00042
Al6 -0.00021 -0.00142 0.00054
Al7 0.00130 0.01131 0.00466
Al8 -0.00028 0.00017 0.00119
Al9 -0.00112 0.00135 -0.00010
Al10 -0.00379 -0.00191 0.00015
Cl1 0.00340 0.00490 -0.00167
Cl2 0.00100 -0.00176 0.00002
Cl3 0.00657 0.00103 -0.00224
Cl4 -0.02436 -0.03343 -0.01784
Cl5 -0.00176 0.00096 -0.00022
Cl6 0.00123 -0.00044 -0.00003
Cl7 -0.00011 0.00026 0.00097
Cl8 0.00046 0.00022 -0.00104
Cl9 0.00067 -0.00149 -0.00042
Cl10 -0.00076 0.00006 -0.00019
Cl11 0.00702 0.00201 0.00660
Cl12 -0.00275 -0.00314 -0.00021
Cl13 -0.00121 0.00159 0.00200
Cl14 0.00075 -0.00092 -0.00171
Cl15 0.00215 0.00076 0.00192
Cl16 -0.00178 0.00087 0.00165
Cl17 -0.00016 -0.00056 0.00010
Cl18 0.00098 -0.00128 -0.00110
Cl19 -0.00064 0.00069 -0.00764
Cl20 0.00064 0.00023 -0.00099
Cl21 0.00117 -0.00001 -0.00011
Cl22 -0.00073 0.00104 0.00092
Cl23 -0.00054 -0.00024 0.00056
Cl24 0.00028 0.00109 -0.00176
Cl25 -0.00009 0.00031 0.00082
Cl26 0.00039 -0.00031 0.00010
Cl27 0.00034 -0.00053 -0.00018
Cl28 0.00005 0.00110 0.00086
Cl29 0.00029 0.00092 -0.00019
Cl30 0.00093 -0.00053 -0.00039
Cl31 -0.00012 0.00063 -0.00021
Cl32 0.00012 -0.00398 0.00118
Cl33 0.00333 0.01264 0.00844
Cl34 -0.00039 0.00059 0.00035
Cl35 -0.00032 0.00026 -0.00001
Cl36 0.00257 -0.00056 -0.00146
Cl37 -0.00013 0.00063 0.00009
Cl38 0.00033 -0.00152 0.00009
Cl39 0.00046 -0.00121 0.00004
Cl40 -0.00001 0.00040 0.00081
Cl41 -0.00041 0.00100 0.00003
Cl42 0.00052 0.00026 -0.00011
Bi1 -0.00059 0.00045 0.00022
Bi2 0.01106 0.00673 0.00159
Bi3 -0.00109 -0.00024 0.00178
Bi4 -0.00158 0.00079 0.00074

Cl4 moved by -0.00360 -0.01456 -0.00002
Al1 -0.00030 0.00368 -0.00181
Al2 -0.00030 0.00047 0.00070
Al3 -0.00093 -0.00097 0.00075
Al4 0.00101 -0.00016 0.00050
Al5 -0.00017 -0.00113 0.00196
Al6 -0.00063 -0.00011 0.00009
Al7 -0.00322 -0.00986 -0.00513
Al8 -0.00091 -0.00001 0.00104
Al9 -0.00095 0.00095 0.00076
Al10 0.00461 0.00208 -0.00145
Cl1 -0.00389 -0.00420 0.00159
Cl2 0.00102 -0.00192 -0.00054
Cl3 -0.00694 -0.00305 0.00203
Cl4 0.02278 0.03392 0.01995
Cl5 -0.00117 0.00117 -0.00013
Cl6 0.00093 -0.00035 -0.00054
Cl7 -0.00030 0.00033 0.00013
Cl8 0.00042 -0.00058 0.00003
Cl9 0.00036 -0.00132 -0.00032
Cl10 -0.00040 0.00025 -0.00007
Cl11 -0.00773 -0.00083 -0.00574
Cl12 0.00524 0.00212 -0.00083
Cl13 -0.00017 0.00201 -0.00142
Cl14 0.00084 -0.00110 -0.00213
Cl15 0.00167 -0.00767 -0.00278
Cl16 -0.00222 0.00026 0.00101
Cl17 -0.00017 -0.00032 -0.00011
Cl18 0.00092 -0.00117 -0.00157
Cl19 -0.00039 -0.00077 0.00896
Cl20 -0.00005 -0.00127 0.00047
Cl21 0.00085 -0.00054 -0.00004
Cl22 -0.00043 0.00040 0.00012
Cl23 -0.00043 0.00019 0.00036
Cl24 0.00335 -0.00271 -0.00097
Cl25 -0.00006 0.00037 0.00040
Cl26 0.00022 -0.00031 -0.00058
Cl27 0.00070 -0.00017 -0.00069
Cl28 0.00013 0.00118 0.00124
Cl29 -0.00005 0.00010 0.00053
Cl30 0.00093 -0.00076 -0.00053
Cl31 -0.00017 -0.00042 0.00047
Cl32 0.00082 0.00262 -0.00207
Cl33 -0.00152 -0.01364 -0.00880
Cl34 -0.00125 0.00015 0.00044
Cl35 -0.00084 -0.00041 0.00027
Cl36 0.00267 -0.00027 -0.00109
Cl37 -0.00001 0.00057 -0.00023
Cl38 0.00076 0.00035 -0.00129
Cl39 0.00044 -0.00091 -0.00021
Cl40 -0.00025 0.00056 0.00010
Cl41 -0.00031 0.00075 0.00012
Cl42 -0.00109 -0.00044 -0.00091
Bi1 -0.00012 0.00098 0.00158
Bi2 -0.01052 -0.00428 -0.00330
Bi3 -0.00116 0.00489 -0.00192
Bi4 -0.00159 0.00134 0.00158

Cl4 moved by 0.00007 0.00065 0.01499
Al1 -0.00132 -0.00256 0.00115
Al2 -0.00067 0.00074 -0.00203
Al3 -0.00091 -0.00090 -0.00474
Al4 -0.00008 -0.00099 -0.00028
Al5 -0.00107 -0.00013 -0.00151
Al6 -0.00047 -0.00169 0.00120
Al7 -0.00551 0.01223 0.05199
Al8 -0.00025 0.00146 -0.00017
Al9 -0.00139 0.00096 -0.00282
Al10 -0.00280 -0.00362 0.00263
Cl1 -0.00094 0.00034 -0.00231
Cl2 0.00071 -0.00133 0.00175
Cl3 0.00907 0.00123 -0.00290
Cl4 0.00798 -0.02344 -0.09763
Cl5 -0.00123 -0.00011 0.00085
Cl6 0.00129 -0.00036 0.00047
Cl7 -0.00012 0.00046 0.00136
Cl8 0.00046 0.00024 -0.00157
Cl9 -0.00046 -0.00197 0.00038
Cl10 0.00011 0.00042 0.00131
Cl11 0.01291 0.00655 0.00898
Cl12 -0.01736 0.00201 0.00394
Cl13 -0.00143 0.00151 0.00002
Cl14 0.00072 -0.00116 -0.00103
Cl15 0.00178 0.00226 0.00157
Cl16 -0.00214 0.00096 0.00133
Cl17 -0.00022 -0.00049 0.00052
Cl18 0.00123 -0.00109 -0.00023
Cl19 -0.00109 -0.00696 0.01944
Cl20 0.00063 0.00029 -0.00170
Cl21 0.00123 -0.00003 -0.00014
Cl22 -0.00084 0.00100 0.00079
Cl23 -0.00046 0.00267 -0.00069
Cl24 0.00229 -0.00019 -0.00178
Cl25 -0.00008 0.00025 0.00160
Cl26 0.00036 -0.00033 0.00041
Cl27 0.00056 -0.00074 -0.00006
Cl28 0.00006 0.00104 0.00110
Cl29 -0.00059 -0.00072 0.00175
Cl30 0.00066 -0.00051 -0.00045
Cl31 0.00000 0.00071 -0.00066
Cl32 0.00078 -0.00220 0.00078
Cl33 0.00295 0.00978 0.00366
Cl34 -0.00043 0.00083 -0.00006
Cl35 -0.00049 0.00030 0.00006
Cl36 0.00257 -0.00054 -0.00118
Cl37 -0.00022 -0.00001 0.00092
Cl38 0.00022 -0.00028 0.00106
Cl39 0.00047 -0.00120 0.00040
Cl40 0.00018 0.00055 0.00126
Cl41 -0.00040 0.00114 -0.00004
Cl42 0.00037 0.00047 -0.00018
Bi1 0.00108 0.00211 -0.00098
Bi2 -0.00717 0.00243 0.01075
Bi3 -0.00112 -0.00029 0.00223
Bi4 0.00057 -0.00109 -0.00053

Cl4 moved by -0.00007 -0.00065 -0.01499
Al1 -0.00009 0.00461 -0.00286
Al2 -0.00025 0.00052 0.00184
Al3 -0.00122 0.00174 0.00814
Al4 0.00082 -0.00005 0.00065
Al5 0.00101 -0.00092 0.00302
Al6 -0.00038 0.00015 -0.00055
Al7 0.00325 -0.00899 -0.04706
Al8 -0.00093 -0.00131 0.00240
Al9 -0.00068 0.00134 0.00347
Al10 0.00363 0.00376 -0.00393
Cl1 0.00029 0.00018 0.00228
Cl2 0.00132 -0.00236 -0.00230
Cl3 -0.00936 -0.00323 0.00265
Cl4 -0.00902 0.02266 0.09392
Cl5 -0.00172 0.00226 -0.00122
Cl6 0.00086 -0.00043 -0.00102
Cl7 -0.00029 0.00013 -0.00026
Cl8 0.00041 -0.00060 0.00055
Cl9 0.00148 -0.00085 -0.00112
Cl10 -0.00126 -0.00010 -0.00156
Cl11 -0.01340 -0.00524 -0.00801
Cl12 0.01947 -0.00292 -0.00483
Cl13 0.00003 0.00210 0.00062
Cl14 0.00086 -0.00086 -0.00281
Cl15 0.00205 -0.00917 -0.00237
Cl16 -0.00185 0.00017 0.00134
Cl17 -0.00010 -0.00039 -0.00053
Cl18 0.00067 -0.00135 -0.00243
Cl19 0.00003 0.00660 -0.01772
Cl20 -0.00005 -0.00132 0.00119
Cl21 0.00079 -0.00053 -0.00001
Cl22 -0.00032 0.00045 0.00024
Cl23 -0.00048 -0.00273 0.00161
Cl24 0.00128 -0.00139 -0.00096
Cl25 -0.00007 0.00043 -0.00038
Cl26 0.00025 -0.00029 -0.00088
Cl27 0.00048 0.00005 -0.00080
Cl28 0.00012 0.00125 0.00100
Cl29 0.00083 0.00172 -0.00140
Cl30 0.00120 -0.00079 -0.00047
Cl31 -0.00028 -0.00049 0.00092
Cl32 0.00016 0.00077 -0.00162
Cl33 -0.00115 -0.01100 -0.00427
Cl34 -0.00120 -0.00008 0.00085
Cl35 -0.00067 -0.00046 0.00020
Cl36 0.00267 -0.00028 -0.00136
Cl37 0.00008 0.00121 -0.00105
Cl38 0.00087 -0.00088 -0.00226
Cl39 0.00043 -0.00091 -0.00057
Cl40 -0.00043 0.00041 -0.00034
Cl41 -0.00032 0.00061 0.00020
Cl42 -0.00094 -0.00066 -0.00085
Bi1 -0.00178 -0.00067 0.00277
Bi2 0.00781 -0.00001 -0.01246
Bi3 -0.00115 0.00495 -0.00239
Bi4 -0.00376 0.00323 0.00284

Cl5 moved by 0.01500 -0.00003 -0.00002
Al1 -0.00119 0.00051 -0.00063
Al2 -0.00557 0.00059 -0.00051
Al3 -0.00110 0.00023 0.00251
Al4 0.00002 0.00013 -0.00043
Al5 0.05001 -0.00477 0.00270
Al6 -0.00010 -0.00067 0.00041
Al7 -0.00023 0.00082 -0.00029
Al8 0.01387 -0.01376 0.00436
Al9 -0.00237 0.00204 0.00090
Al10 0.00003 0.00059 -0.00161
Cl1 -0.00025 0.00010 0.00058
Cl2 0.00347 -0.00459 -0.00003
Cl3 -0.00002 -0.00051 -0.00029
Cl4 -0.00147 0.00033 0.00142
Cl5 -0.11683 0.01379 -0.00212
Cl6 0.00295 -0.00031 0.00013
Cl7 0.00068 0.00010 0.00149
Cl8 0.00046 -0.00006 -0.00062
Cl9 0.00061 -0.00036 -0.00070
Cl10 -0.00029 0.00013 -0.00020
Cl11 -0.00029 0.00049 0.00050
Cl12 0.00045 -0.00071 -0.00138
Cl13 0.00663 0.01283 -0.00366
Cl14 -0.00022 -0.00057 -0.00195
Cl15 0.00213 -0.00257 -0.00043
Cl16 -0.00150 0.00069 0.00131
Cl17 0.00089 -0.00016 -0.00013
Cl18 0.00106 -0.00207 -0.00229
Cl19 -0.00058 0.00003 0.00057
Cl20 0.00051 -0.00071 0.00120
Cl21 0.00109 -0.00040 -0.00003
Cl22 -0.00092 0.00079 0.00020
Cl23 -0.00014 0.00112 0.00009
Cl24 0.00210 -0.00070 -0.00126
Cl25 0.00011 0.00004 0.00048
Cl26 0.00062 -0.00072 0.00017
Cl27 0.01283 -0.02183 0.00385
Cl28 0.01325 0.01398 0.00232
Cl29 0.00003 0.00053 0.00003
Cl30 0.00042 -0.00062 -0.00048
Cl31 -0.00008 0.00018 0.00010
Cl32 0.00880 -0.00037 -0.01151
Cl33 0.00074 -0.00090 -0.00020
Cl34 -0.00040 0.00026 0.00056
Cl35 0.00054 -0.00013 0.00022
Cl36 0.00125 0.00309 0.00130
Cl37 -0.00124 0.00498 -0.00427
Cl38 0.00053 -0.00050 -0.00079
Cl39 0.00164 -0.00107 0.00010
Cl40 0.01096 0.00249 0.00862
Cl41 -0.00046 0.00061 0.00015
Cl42 0.00012 -0.00025 -0.00031
Bi1 0.00018 -0.00215 0.00172
Bi2 0.00282 -0.00190 0.00310
Bi3 -0.00389 -0.00018 -0.00565
Bi4 -0.00265 0.00208 0.00070

Cl5 moved by -0.01500 0.00003 0.00002
Al1 -0.00021 0.00160 -0.00109
Al2 0.00466 0.00068 0.00031
Al3 -0.00102 0.00063 0.00093
Al4 0.00072 -0.00118 0.00080
Al5 -0.05589 0.00364 -0.00129
Al6 -0.00076 -0.00086 0.00022
Al7 -0.00168 0.00070 -0.00031
Al8 -0.01498 0.01385 -0.00212
Al9 0.00030 0.00027 -0.00025
Al10 0.00081 -0.00046 0.00030
Cl1 -0.00039 0.00047 -0.00062
Cl2 -0.00138 0.00081 -0.00046
Cl3 -0.00036 -0.00152 0.00008
Cl4 0.00021 0.00053 0.00090
Cl5 0.11993 -0.01175 0.00194
Cl6 -0.00078 -0.00046 -0.00069
Cl7 -0.00110 0.00049 -0.00039
Cl8 0.00042 -0.00031 -0.00039
Cl9 0.00040 -0.00247 -0.00003
Cl10 -0.00087 0.00019 -0.00006
Cl11 -0.00045 0.00074 0.00032
Cl12 0.00191 -0.00029 0.00038
Cl13 -0.00813 -0.00940 0.00424
Cl14 0.00180 -0.00147 -0.00189
Cl15 0.00170 -0.00421 -0.00034
Cl16 -0.00249 0.00043 0.00134
Cl17 -0.00121 -0.00073 0.00012
Cl18 0.00083 -0.00037 -0.00037
Cl19 -0.00046 -0.00014 0.00072
Cl20 0.00008 -0.00032 -0.00172
Cl21 0.00093 -0.00015 -0.00012
Cl22 -0.00023 0.00066 0.00084
Cl23 -0.00080 -0.00121 0.00085
Cl24 0.00148 -0.00091 -0.00148
Cl25 -0.00026 0.00064 0.00074
Cl26 -0.00001 0.00010 -0.00065
Cl27 -0.01194 0.02154 -0.00480
Cl28 -0.01282 -0.01139 -0.00024
Cl29 0.00020 0.00047 0.00032
Cl30 0.00144 -0.00068 -0.00043
Cl31 -0.00020 0.00003 0.00016
Cl32 -0.00801 -0.00099 0.01088
Cl33 0.00106 -0.00043 -0.00041
Cl34 -0.00123 0.00049 0.00023
Cl35 -0.00171 -0.00004 0.00005
Cl36 0.00392 -0.00405 -0.00395
Cl37 0.00106 -0.00389 0.00427
Cl38 0.00056 -0.00067 -0.00040
Cl39 -0.00072 -0.00104 -0.00028
Cl40 -0.01138 -0.00157 -0.00791
Cl41 -0.00026 0.00114 0.00000
Cl42 -0.00069 0.00007 -0.00071
Bi1 -0.00089 0.00364 0.00005
Bi2 -0.00229 0.00428 -0.00473
Bi3 0.00169 0.00481 0.00548
Bi4 -0.00051 0.00006 0.00162

Cl5 moved by 0.00360 0.01456 0.00002
Al1 -0.00102 -0.00010 -0.00060
Al2 -0.00369 0.00155 -0.00014
Al3 -0.00182 -0.00039 0.00063
Al4 0.00018 0.00033 0.00009
Al5 -0.00287 0.01366 -0.00089
Al6 0.00016 -0.00072 0.00082
Al7 -0.00018 0.00140 0.00072
Al8 0.00065 0.05157 -0.00702
Al9 -0.00057 0.00074 0.00028
Al10 0.00027 0.00107 -0.00105
Cl1 -0.00016 -0.00028 0.00041
Cl2 -0.00015 -0.00055 -0.00049
Cl3 0.00045 -0.00037 -0.00046
Cl4 -0.00104 0.00036 0.00008
Cl5 -0.01758 -0.11933 0.01099
Cl6 0.00193 -0.00131 -0.00025
Cl7 0.00036 -0.00012 0.00139
Cl8 0.00043 0.00018 -0.00081
Cl9 0.00125 0.00025 -0.00077
Cl10 -0.00081 0.00033 0.00019
Cl11 -0.00050 0.00028 0.00040
Cl12 0.00061 -0.00105 -0.00200
Cl13 0.01465 0.01752 -0.00619
Cl14 0.00079 0.00070 -0.00270
Cl15 0.00203 -0.00232 -0.00045
Cl16 -0.00171 0.00091 0.00137
Cl17 0.00047 -0.00026 -0.00001
Cl18 0.00003 0.00160 0.00165
Cl19 -0.00053 0.00020 0.00024
Cl20 0.00046 -0.00088 0.00092
Cl21 0.00097 -0.00038 -0.00010
Cl22 -0.00101 0.00081 -0.00018
Cl23 -0.00014 0.00129 0.00016
Cl24 0.00191 -0.00061 -0.00126
Cl25 -0.00011 0.00109 0.00048
Cl26 0.00062 -0.00114 -0.00011
Cl27 -0.01728 0.00911 -0.00321
Cl28 0.01166 0.00945 0.00165
Cl29 0.00060 0.00136 0.00011
Cl30 0.00060 -0.00071 -0.00082
Cl31 -0.00013 0.00037 0.00010
Cl32 0.00296 -0.00255 -0.00350
Cl33 0.00067 -0.00123 -0.00023
Cl34 -0.00059 0.00019 0.00042
Cl35 0.00065 0.00089 0.00009
Cl36 0.00602 0.01431 0.01126
Cl37 0.00158 0.00975 -0.01258
Cl38 0.00057 -0.00057 -0.00063
Cl39 0.00066 -0.00136 -0.00004
Cl40 0.00737 0.00024 0.00510
Cl41 -0.00055 0.00053 0.00011
Cl42 -0.00005 -0.00031 -0.00050
Bi1 -0.00106 -0.00432 0.00308
Bi2 -0.00006 -0.00090 0.00678
Bi3 -0.00612 0.00096 -0.00378
Bi4 -0.00184 -0.00121 0.00126

Cl5 moved by -0.00360 -0.01456 -0.00002
Al1 -0.00039 0.00220 -0.00112
Al2 0.00274 -0.00028 -0.00005
Al3 -0.00030 0.00124 0.00281
Al4 0.00055 -0.00136 0.00027
Al5 0.00253 -0.01469 0.00241
Al6 -0.00101 -0.00081 -0.00018
Al7 -0.00174 0.00013 -0.00131
Al8 -0.00153 -0.04611 0.00816
Al9 -0.00150 0.00155 0.00036
Al10 0.00056 -0.00093 -0.00026
Cl1 -0.00048 0.00083 -0.00046
Cl2 0.00217 -0.00312 -0.00002
Cl3 -0.00083 -0.00165 0.00025
Cl4 -0.00021 0.00050 0.00225
Cl5 0.01483 0.11603 -0.01023
Cl6 0.00024 0.00053 -0.00032
Cl7 -0.00077 0.00071 -0.00028
Cl8 0.00045 -0.00054 -0.00020
Cl9 -0.00022 -0.00306 0.00004
Cl10 -0.00033 -0.00001 -0.00045
Cl11 -0.00024 0.00095 0.00042
Cl12 0.00174 0.00005 0.00100
Cl13 -0.01650 -0.01428 0.00686
Cl14 0.00079 -0.00273 -0.00114
Cl15 0.00180 -0.00446 -0.00032
Cl16 -0.00229 0.00021 0.00128
Cl17 -0.00079 -0.00062 0.00001
Cl18 0.00191 -0.00413 -0.00441
Cl19 -0.00051 -0.00031 0.00105
Cl20 0.00013 -0.00015 -0.00143
Cl21 0.00105 -0.00018 -0.00005
Cl22 -0.00016 0.00064 0.00121
Cl23 -0.00081 -0.00136 0.00077
Cl24 0.00167 -0.00100 -0.00148
Cl25 -0.00004 -0.00041 0.00074
Cl26 -0.00001 0.00051 -0.00037
Cl27 0.01811 -0.00984 0.00231
Cl28 -0.01121 -0.00698 0.00043
Cl29 -0.00037 -0.00035 0.00023
Cl30 0.00125 -0.00058 -0.00009
Cl31 -0.00015 -0.00015 0.00016
Cl32 -0.00192 0.00118 0.00252
Cl33 0.00113 -0.00011 -0.00038
Cl34 -0.00104 0.00056 0.00037
Cl35 -0.00180 -0.00105 0.00017
Cl36 -0.00077 -0.01480 -0.01348
Cl37 -0.00172 -0.00849 0.01226
Cl38 0.00052 -0.00060 -0.00056
Cl39 0.00024 -0.00076 -0.00013
Cl40 -0.00758 0.00076 -0.00417
Cl41 -0.00017 0.00122 0.00004
Cl42 -0.00051 0.00013 -0.00052
Bi1 0.00036 0.00574 -0.00129
Bi2 0.00059 0.00321 -0.00843
Bi3 0.00383 0.00369 0.00362
Bi4 -0.00132 0.00333 0.00108

Cl5 moved by 0.00007 0.00065 0.01499
Al1 -0.00026 0.00130 -0.00141
Al2 -0.00351 0.00085 0.00088
Al3 -0.00022 0.00077 0.00153
Al4 0.00014 -0.00021 -0.00074
Al5 0.00325 -0.00187 0.01056
Al6 -0.00083 -0.00055 -0.00082
Al7 -0.00120 0.00079 -0.00146
Al8 0.00049 -0.00584 0.01021
Al9 -0.00145 0.00130 0.00092
Al10 0.00030 0.00005 -0.00141
Cl1 -0.00036 0.00013 0.00014
Cl2 0.00131 -0.00204 -0.00068
Cl3 -0.00037 -0.00135 0.00005
Cl4 -0.00034 0.00030 0.00217
Cl5 -0.00364 0.00722 -0.04662
Cl6 0.00126 -0.00045 -0.00128
Cl7 0.00035 0.00017 0.00145
Cl8 0.00043 -0.00030 -0.00005
Cl9 -0.00033 -0.00293 0.00012
Cl10 -0.00055 0.00009 -0.00019
Cl11 -0.00032 0.00062 0.00058
Cl12 0.00142 -0.00043 -0.00002
Cl13 -0.00295 -0.00050 -0.00080
Cl14 0.00075 -0.00117 -0.00272
Cl15 0.00203 -0.00330 -0.00045
Cl16 -0.00216 0.00052 0.00126
Cl17 0.00035 -0.00012 -0.00019
Cl18 0.00035 0.00095 -0.00017
Cl19 -0.00057 -0.00017 0.00114
Cl20 0.00031 -0.00058 -0.00011
Cl21 0.00105 -0.00032 0.00012
Cl22 -0.00029 0.00060 0.00104
Cl23 -0.00082 -0.00051 0.00080
Cl24 0.00172 -0.00086 -0.00138
Cl25 0.00000 0.00034 0.00024
Cl26 0.00052 -0.00056 -0.00011
Cl27 0.00439 -0.00414 -0.00358
Cl28 -0.00068 0.00048 -0.00048
Cl29 -0.00014 0.00037 0.00028
Cl30 0.00134 -0.00055 -0.00013
Cl31 -0.00015 0.00005 0.00059
Cl32 -0.00932 -0.00019 0.00754
Cl33 0.00098 -0.00068 -0.00019
Cl34 -0.00079 0.00043 0.00086
Cl35 0.00005 0.00006 -0.00009
Cl36 0.00483 0.01113 0.00491
Cl37 -0.00224 -0.01217 0.01254
Cl38 0.00044 -0.00069 -0.00030
Cl39 0.00067 -0.00105 -0.00015
Cl40 0.01070 0.00187 0.00584
Cl41 -0.00026 0.00080 0.00021
Cl42 -0.00024 -0.00005 -0.00014
Bi1 -0.00011 0.00500 0.00022
Bi2 0.00007 0.00394 -0.00276
Bi3 -0.00377 0.00248 0.00042
Bi4 -0.00162 0.00098 0.00180

Cl5 moved by -0.00007 -0.00065 -0.01499
Al1 -0.00114 0.00080 -0.00031
Al2 0.00260 0.00040 -0.00109
Al3 -0.00192 0.00008 0.00190
Al4 0.00060 -0.00084 0.00110
Al5 -0.00300 0.00070 -0.00894
Al6 -0.00001 -0.00098 0.00145
Al7 -0.00072 0.00073 0.00086
Al8 -0.00158 0.00580 -0.00782
Al9 -0.00061 0.00100 -0.00026
Al10 0.00054 0.00009 0.00011
Cl1 -0.00028 0.00043 -0.00019
Cl2 0.00070 -0.00165 0.00017
Cl3 -0.00001 -0.00068 -0.00026
Cl4 -0.00091 0.00055 0.00018
Cl5 0.00054 -0.00508 0.04623
Cl6 0.00091 -0.00033 0.00071
Cl7 -0.00077 0.00042 -0.00036
Cl8 0.00045 -0.00007 -0.00096
Cl9 0.00137 0.00013 -0.00086
Cl10 -0.00060 0.00023 -0.00007
Cl11 -0.00042 0.00062 0.00024
Cl12 0.00094 -0.00057 -0.00098
Cl13 0.00158 0.00416 0.00132
Cl14 0.00083 -0.00087 -0.00111
Cl15 0.00180 -0.00349 -0.00031
Cl16 -0.00184 0.00061 0.00140
Cl17 -0.00068 -0.00076 0.00018
Cl18 0.00157 -0.00346 -0.00253
Cl19 -0.00047 0.00006 0.00015
Cl20 0.00027 -0.00046 -0.00041
Cl21 0.00097 -0.00024 -0.00026
Cl22 -0.00088 0.00085 0.00000
Cl23 -0.00012 0.00043 0.00014
Cl24 0.00186 -0.00075 -0.00136
Cl25 -0.00015 0.00033 0.00098
Cl26 0.00008 -0.00006 -0.00037
Cl27 -0.00320 0.00329 0.00278
Cl28 0.00081 0.00179 0.00257
Cl29 0.00038 0.00063 0.00006
Cl30 0.00052 -0.00075 -0.00078
Cl31 -0.00013 0.00016 -0.00033
Cl32 0.01004 -0.00116 -0.00829
Cl33 0.00082 -0.00065 -0.00042
Cl34 -0.00085 0.00032 -0.00007
Cl35 -0.00121 -0.00023 0.00035
Cl36 0.00041 -0.01174 -0.00739
Cl37 0.00214 0.01368 -0.01296
Cl38 0.00065 -0.00047 -0.00089
Cl39 0.00024 -0.00107 -0.00003
Cl40 -0.01116 -0.00094 -0.00503
Cl41 -0.00046 0.00095 -0.00005
Cl42 -0.00032 -0.00013 -0.00088
Bi1 -0.00059 -0.00359 0.00155
Bi2 0.00047 -0.00156 0.00114
Bi3 0.00152 0.00217 -0.00055
Bi4 -0.00154 0.00117 0.00053

Cl6 moved by 0.01500 -0.00003 -0.00002
Al1 0.00006 0.00120 -0.00101
Al2 0.01586 -0.00427 -0.01592
Al3 -0.00241 0.00050 0.00122
Al4 0.00102 -0.00121 -0.00202
Al5 0.06138 -0.00521 0.00002
Al6 0.00014 -0.00087 0.00004
Al7 -0.00176 0.00074 -0.00079
Al8 -0.00654 -0.00005 0.00082
Al9 -0.00274 -0.00368 0.00054
Al10 0.00024 -0.00014 -0.00083
Cl1 -0.00019 0.00013 -0.00029
Cl2 0.00483 0.00326 -0.00173
Cl3 -0.00074 -0.00127 0.00009
Cl4 -0.00013 0.00046 0.00137
Cl5 0.00040 0.00147 -0.00002
Cl6 -0.13121 0.00573 0.01212
Cl7 -0.00115 0.00058 0.00087
Cl8 0.00031 -0.00020 -0.00037
Cl9 0.00081 -0.00164 -0.00033
Cl10 0.00003 0.00079 0.00037
Cl11 -0.00017 0.00071 0.00043
Cl12 0.00174 -0.00026 0.00055
Cl13 0.00680 -0.00723 0.00525
Cl14 0.00204 -0.00033 -0.00241
Cl15 0.00248 -0.00374 -0.00042
Cl16 -0.00254 0.00052 0.00118
Cl17 -0.00181 0.00295 0.00161
Cl18 0.00207 -0.00070 -0.00115
Cl19 -0.00034 -0.00017 0.00089
Cl20 0.00031 -0.00059 -0.00043
Cl21 0.00060 -0.00058 0.00038
Cl22 -0.00070 0.00066 0.00038
Cl23 -0.00092 -0.00074 0.00072
Cl24 0.00147 -0.00094 -0.00173
Cl25 0.00001 0.00074 0.00042
Cl26 -0.00127 -0.00103 0.00369
Cl27 0.01427 0.00912 -0.00120
Cl28 0.00358 0.00003 0.00075
Cl29 0.00048 0.00053 0.00020
Cl30 0.00074 -0.00062 -0.00045
Cl31 -0.00029 0.00014 0.00024
Cl32 0.00597 -0.00068 0.00928
Cl33 0.00127 -0.00056 -0.00029
Cl34 -0.00100 0.00043 0.00058
Cl35 -0.00011 0.00013 -0.00016
Cl36 0.00379 -0.00020 -0.00090
Cl37 0.00039 0.00070 -0.00056
Cl38 0.00079 -0.00067 -0.00032
Cl39 0.01197 0.00491 0.00991
Cl40 0.01588 -0.00604 -0.02152
Cl41 -0.00097 0.00104 0.00036
Cl42 -0.00020 0.00010 -0.00004
Bi1 -0.00052 0.00057 0.00168
Bi2 -0.00015 0.00313 -0.00504
Bi3 -0.00273 0.00323 0.00111
Bi4 -0.00116 -0.00091 0.00284

Cl6 moved by -0.01500 0.00003 0.00002
Al1 -0.00147 0.00090 -0.00072
Al2 -0.01689 0.00554 0.01577
Al3 0.00028 0.00036 0.00221
Al4 -0.00028 0.00015 0.00232
Al5 -0.05550 0.00374 0.00211
Al6 -0.00098 -0.00065 0.00059
Al7 -0.00016 0.00079 0.00019
Al8 0.00537 0.00023 0.00142
Al9 0.00061 0.00598 0.00012
Al10 0.00059 0.00027 -0.00050
Cl1 -0.00045 0.00043 0.00026
Cl2 -0.00293 -0.00709 0.00124
Cl3 0.00036 -0.00076 -0.00030
Cl4 -0.00112 0.00040 0.00095
Cl5 -0.00334 0.00065 -0.00033
Cl6 0.12727 -0.00597 -0.01296
Cl7 0.00074 0.00001 0.00025
Cl8 0.00057 -0.00017 -0.00063
Cl9 0.00022 -0.00118 -0.00040
Cl10 -0.00118 -0.00048 -0.00062
Cl11 -0.00057 0.00052 0.00039
Cl12 0.00061 -0.00074 -0.00155
Cl13 -0.00808 0.01067 -0.00464
Cl14 -0.00045 -0.00168 -0.00144
Cl15 0.00135 -0.00305 -0.00035
Cl16 -0.00145 0.00060 0.00148
Cl17 0.00154 -0.00371 -0.00155
Cl18 -0.00017 -0.00174 -0.00153
Cl19 -0.00070 0.00006 0.00040
Cl20 0.00027 -0.00044 -0.00008
Cl21 0.00141 0.00002 -0.00051
Cl22 -0.00047 0.00079 0.00066
Cl23 -0.00003 0.00066 0.00022
Cl24 0.00211 -0.00067 -0.00101
Cl25 -0.00015 -0.00006 0.00079
Cl26 0.00189 0.00035 -0.00400
Cl27 -0.01299 -0.00956 0.00031
Cl28 -0.00351 0.00232 0.00135
Cl29 -0.00024 0.00048 0.00014
Cl30 0.00112 -0.00067 -0.00046
Cl31 0.00001 0.00007 0.00003
Cl32 -0.00496 -0.00070 -0.01003
Cl33 0.00053 -0.00078 -0.00032
Cl34 -0.00064 0.00032 0.00022
Cl35 -0.00105 -0.00029 0.00041
Cl36 0.00145 -0.00062 -0.00164
Cl37 -0.00054 0.00050 0.00041
Cl38 0.00030 -0.00050 -0.00087
Cl39 -0.01126 -0.00712 -0.01034
Cl40 -0.01588 0.00686 0.02195
Cl41 0.00024 0.00070 -0.00020
Cl42 -0.00036 -0.00028 -0.00097
Bi1 -0.00018 0.00086 0.00013
Bi2 0.00067 -0.00076 0.00340
Bi3 0.00048 0.00140 -0.00127
Bi4 -0.00201 0.00304 -0.00051

Cl6 moved by 0.00360 0.01456 0.00002
Al1 -0.00055 0.00103 -0.00089
Al2 0.00163 0.01128 0.00765
Al3 -0.00166 0.00011 0.00141
Al4 0.00020 0.00086 0.00133
Al5 0.00738 0.00728 0.00227
Al6 -0.00059 -0.00091 0.00006
Al7 -0.00096 0.00095 -0.00075
Al8 -0.00504 0.00098 0.00116
Al9 -0.00438 -0.00001 0.00133
Al10 0.00038 0.00023 -0.00085
Cl1 -0.00032 0.00043 0.00007
Cl2 0.00501 0.00161 -0.00168
Cl3 -0.00005 -0.00114 -0.00003
Cl4 -0.00056 0.00041 0.00125
Cl5 -0.00095 0.00021 -0.00016
Cl6 -0.02423 -0.04724 -0.01749
Cl7 -0.00034 -0.00056 0.00111
Cl8 0.00044 -0.00010 -0.00043
Cl9 0.00051 -0.00120 -0.00042
Cl10 0.00011 0.00042 0.00023
Cl11 -0.00039 0.00048 0.00047
Cl12 0.00120 -0.00070 -0.00066
Cl13 -0.00722 0.00631 -0.00288
Cl14 0.00175 0.00029 -0.00258
Cl15 0.00188 -0.00299 -0.00050
Cl16 -0.00214 0.00053 0.00125
Cl17 0.00225 0.01187 0.00797
Cl18 0.00120 -0.00106 -0.00134
Cl19 -0.00045 -0.00003 0.00088
Cl20 0.00028 -0.00051 -0.00023
Cl21 0.00119 0.00009 -0.00043
Cl22 -0.00064 0.00072 0.00046
Cl23 -0.00059 -0.00032 0.00061
Cl24 0.00171 -0.00078 -0.00154
Cl25 0.00025 0.00084 -0.00002
Cl26 0.00003 0.00082 -0.00861
Cl27 0.01635 0.00726 -0.00137
Cl28 -0.00023 0.00137 0.00084
Cl29 0.00029 0.00077 0.00014
Cl30 0.00090 -0.00052 -0.00027
Cl31 -0.00015 0.00018 0.00016
Cl32 0.00400 -0.00259 0.00445
Cl33 0.00087 -0.00081 -0.00023
Cl34 -0.00080 0.00031 0.00054
Cl35 -0.00050 0.00225 0.00113
Cl36 0.00333 -0.00029 -0.00079
Cl37 0.00033 0.00062 -0.00080
Cl38 0.00061 -0.00064 -0.00029
Cl39 0.00561 -0.00032 0.00389
Cl40 -0.00292 -0.00323 0.00060
Cl41 -0.00019 0.00081 0.00005
Cl42 -0.00053 -0.00020 -0.00068
Bi1 -0.00039 -0.00012 0.00159
Bi2 -0.00001 0.00333 0.00032
Bi3 -0.00159 0.00197 0.00025
Bi4 -0.00134 -0.00031 0.00241

Cl6 moved by -0.00360 -0.01456 -0.00002
Al1 -0.00086 0.00106 -0.00083
Al2 -0.00261 -0.00987 -0.00791
Al3 -0.00046 0.00075 0.00201
Al4 0.00053 -0.00190 -0.00098
Al5 -0.00764 -0.00840 -0.00065
Al6 -0.00025 -0.00061 0.00057
Al7 -0.00095 0.00058 0.00015
Al8 0.00384 -0.00079 0.00107
Al9 0.00232 0.00229 -0.00070
Al10 0.00046 -0.00009 -0.00047
Cl1 -0.00032 0.00013 -0.00012
Cl2 -0.00315 -0.00539 0.00120
Cl3 -0.00033 -0.00088 -0.00019
Cl4 -0.00069 0.00045 0.00107
Cl5 -0.00199 0.00190 -0.00019
Cl6 0.02656 0.04655 0.01705
Cl7 -0.00007 0.00115 0.00001
Cl8 0.00044 -0.00027 -0.00058
Cl9 0.00051 -0.00161 -0.00032
Cl10 -0.00127 -0.00010 -0.00049
Cl11 -0.00035 0.00075 0.00035
Cl12 0.00116 -0.00030 -0.00035
Cl13 0.00592 -0.00272 0.00344
Cl14 -0.00016 -0.00230 -0.00127
Cl15 0.00195 -0.00379 -0.00027
Cl16 -0.00185 0.00060 0.00140
Cl17 -0.00260 -0.01310 -0.00824
Cl18 0.00070 -0.00139 -0.00133
Cl19 -0.00059 -0.00007 0.00041
Cl20 0.00030 -0.00052 -0.00029
Cl21 0.00083 -0.00064 0.00028
Cl22 -0.00052 0.00072 0.00057
Cl23 -0.00036 0.00024 0.00033
Cl24 0.00187 -0.00082 -0.00120
Cl25 -0.00040 -0.00016 0.00124
Cl26 0.00057 -0.00146 0.00807
Cl27 -0.01492 -0.00776 0.00047
Cl28 0.00040 0.00091 0.00126
Cl29 -0.00005 0.00024 0.00020
Cl30 0.00096 -0.00078 -0.00065
Cl31 -0.00013 0.00003 0.00011
Cl32 -0.00304 0.00115 -0.00532
Cl33 0.00092 -0.00054 -0.00037
Cl34 -0.00083 0.00044 0.00025
Cl35 -0.00066 -0.00232 -0.00082
Cl36 0.00192 -0.00053 -0.00175
Cl37 -0.00047 0.00058 0.00065
Cl38 0.00048 -0.00052 -0.00090
Cl39 -0.00474 -0.00178 -0.00410
Cl40 0.00249 0.00425 0.00047
Cl41 -0.00053 0.00094 0.00010
Cl42 -0.00004 0.00002 -0.00034
Bi1 -0.00033 0.00155 0.00022
Bi2 0.00054 -0.00094 -0.00192
Bi3 -0.00067 0.00265 -0.00039
Bi4 -0.00182 0.00242 -0.00007

Cl6 moved by 0.00007 0.00065 0.01499
Al1 0.00002 0.00196 -0.00198
Al2 -0.00491 0.01113 0.04771
Al3 -0.00125 0.00019 0.00101
Al4 0.00036 -0.00144 -0.00542
Al5 -0.01258 0.00205 0.01587
Al6 0.00051 0.00017 -0.00122
Al7 -0.00172 0.00085 -0.00244
Al8 -0.00181 0.00011 0.00265
Al9 -0.00371 -0.00124 0.00323
Al10 0.00001 -0.00006 -0.00302
Cl1 -0.00038 0.00052 0.00098
Cl2 0.00033 -0.00218 -0.00237
Cl3 -0.00046 -0.00161 0.00015
Cl4 0.00003 0.00053 0.00190
Cl5 -0.00105 0.00096 -0.00117
Cl6 0.01294 -0.02245 -0.11138
Cl7 -0.00019 0.00042 0.00229
Cl8 0.00028 -0.00043 0.00026
Cl9 0.00041 -0.00105 -0.00035
Cl10 0.00000 0.00053 0.00019
Cl11 -0.00027 0.00060 0.00081
Cl12 0.00180 -0.00042 0.00071
Cl13 0.00357 -0.00250 0.00023
Cl14 0.00107 -0.00046 -0.00275
Cl15 0.00210 -0.00340 -0.00046
Cl16 -0.00210 0.00047 0.00134
Cl17 0.00215 0.00919 0.00384
Cl18 0.00107 -0.00094 -0.00171
Cl19 -0.00044 -0.00012 0.00142
Cl20 0.00037 -0.00062 0.00041
Cl21 0.00047 -0.00123 0.00119
Cl22 -0.00070 0.00064 0.00068
Cl23 -0.00111 -0.00140 0.00113
Cl24 0.00168 -0.00088 -0.00129
Cl25 0.00033 0.00097 -0.00064
Cl26 0.00071 -0.00673 0.01624
Cl27 0.00271 0.00055 -0.00223
Cl28 -0.00014 0.00109 0.00070
Cl29 0.00021 0.00055 0.00023
Cl30 0.00067 -0.00066 -0.00023
Cl31 -0.00036 -0.00012 0.00091
Cl32 0.01329 -0.00224 0.01472
Cl33 0.00106 -0.00069 0.00012
Cl34 -0.00064 0.00049 0.00142
Cl35 -0.00090 0.00263 0.00074
Cl36 0.00268 -0.00043 -0.00160
Cl37 0.00014 0.00048 -0.00109
Cl38 0.00068 -0.00045 0.00033
Cl39 0.00943 0.00248 0.00504
Cl40 -0.02235 0.00562 0.01221
Cl41 -0.00098 0.00049 0.00065
Cl42 0.00037 0.00017 0.00080
Bi1 -0.00034 0.00003 0.00174
Bi2 -0.00112 0.00650 -0.00503
Bi3 -0.00022 0.00197 -0.00054
Bi4 -0.00174 -0.00059 0.00306

Cl6 moved by -0.00007 -0.00065 -0.01499
Al1 -0.00142 0.00014 0.00026
Al2 0.00391 -0.01143 -0.05314
Al3 -0.00088 0.00067 0.00241
Al4 0.00038 0.00042 0.00581
Al5 0.01245 -0.00313 -0.01426
Al6 -0.00137 -0.00170 0.00185
Al7 -0.00020 0.00068 0.00185
Al8 0.00071 0.00004 -0.00041
Al9 0.00165 0.00354 -0.00257
Al10 0.00082 0.00019 0.00171
Cl1 -0.00027 0.00005 -0.00100
Cl2 0.00170 -0.00148 0.00184
Cl3 0.00008 -0.00041 -0.00036
Cl4 -0.00128 0.00033 0.00042
Cl5 -0.00190 0.00117 0.00082
Cl6 -0.01103 0.02316 0.11629
Cl7 -0.00022 0.00016 -0.00117
Cl8 0.00060 0.00006 -0.00126
Cl9 0.00062 -0.00177 -0.00038
Cl10 -0.00115 -0.00021 -0.00045
Cl11 -0.00048 0.00063 0.00000
Cl12 0.00055 -0.00058 -0.00171
Cl13 -0.00501 0.00618 0.00024
Cl14 0.00050 -0.00158 -0.00109
Cl15 0.00173 -0.00338 -0.00031
Cl16 -0.00190 0.00065 0.00131
Cl17 -0.00248 -0.01020 -0.00386
Cl18 0.00083 -0.00151 -0.00096
Cl19 -0.00061 0.00001 -0.00013
Cl20 0.00021 -0.00041 -0.00093
Cl21 0.00155 0.00068 -0.00135
Cl22 -0.00046 0.00081 0.00036
Cl23 0.00016 0.00132 -0.00018
Cl24 0.00191 -0.00073 -0.00145
Cl25 -0.00048 -0.00029 0.00186
Cl26 -0.00012 0.00635 -0.01711
Cl27 -0.00184 -0.00134 0.00137
Cl28 0.00031 0.00119 0.00140
Cl29 0.00003 0.00045 0.00011
Cl30 0.00119 -0.00064 -0.00068
Cl31 0.00008 0.00033 -0.00065
Cl32 -0.01202 0.00086 -0.01531
Cl33 0.00073 -0.00065 -0.00073
Cl34 -0.00100 0.00026 -0.00062
Cl35 -0.00026 -0.00274 -0.00047
Cl36 0.00255 -0.00040 -0.00096
Cl37 -0.00030 0.00072 0.00097
Cl38 0.00041 -0.00071 -0.00152
Cl39 -0.00868 -0.00463 -0.00530
Cl40 0.02250 -0.00474 -0.01141
Cl41 0.00027 0.00125 -0.00050
Cl42 -0.00094 -0.00036 -0.00182
Bi1 -0.00037 0.00141 0.00003
Bi2 0.00165 -0.00408 0.00344
Bi3 -0.00202 0.00265 0.00040
Bi4 -0.00142 0.00271 -0.00071

Cl7 moved by 0.01500 -0.00003 -0.00002
Al1 -0.00061 0.00071 -0.00061
Al2 0.00846 -0.00100 -0.00389
Al3 -0.00138 0.00036 0.00148
Al4 0.00933 -0.00394 0.00023
Al5 0.00092 -0.00135 -0.00223
Al6 0.00034 -0.00388 0.00076
Al7 -0.00129 0.00057 -0.00033
Al8 -0.00115 -0.00022 0.00113
Al9 -0.00092 -0.00175 0.00069
Al10 0.00064 -0.00099 -0.00312
Cl1 -0.00035 0.00032 -0.00004
Cl2 0.00095 -0.00137 -0.00077
Cl3 -0.00019 -0.00100 -0.00012
Cl4 -0.00043 0.00048 0.00124
Cl5 -0.00057 0.00143 0.00037
Cl6 0.00013 -0.00030 -0.00028
Cl7 -0.04544 0.00511 0.00394
Cl8 0.00042 -0.00015 -0.00054
Cl9 0.00145 -0.00221 -0.00012
Cl10 0.00019 0.00100 0.00000
Cl11 0.00110 0.00122 0.00171
Cl12 0.00165 -0.00052 -0.00075
Cl13 -0.00069 0.00143 0.00089
Cl14 0.00085 -0.00103 -0.00182
Cl15 0.00194 -0.00346 -0.00038
Cl16 -0.00213 0.00060 0.00119
Cl17 -0.00163 0.00066 -0.00090
Cl18 0.00129 -0.00092 -0.00119
Cl19 -0.00051 -0.00004 0.00067
Cl20 0.00028 -0.00065 0.00026
Cl21 0.00006 -0.00020 -0.00002
Cl22 0.00063 0.00139 0.00072
Cl23 -0.00042 -0.00002 0.00043
Cl24 0.00164 -0.00078 -0.00150
Cl25 -0.00010 0.00038 0.00060
Cl26 -0.00332 -0.00285 -0.00167
Cl27 0.00060 0.00012 -0.00030
Cl28 0.00029 0.00119 0.00110
Cl29 0.00039 0.00047 0.00020
Cl30 0.00107 -0.00031 -0.00005
Cl31 -0.00015 0.00052 -0.00037
Cl32 0.00043 -0.00066 -0.00037
Cl33 0.00120 -0.00044 -0.00013
Cl34 -0.00248 0.00019 0.00155
Cl35 -0.00057 0.00008 0.00011
Cl36 0.00279 -0.00035 -0.00120
Cl37 -0.00003 0.00052 -0.00008
Cl38 0.00038 -0.00054 -0.00054
Cl39 0.00951 -0.00080 -0.00987
Cl40 0.00551 0.00297 0.01313
Cl41 0.00561 0.01340 -0.00341
Cl42 0.00789 -0.00815 0.00371
Bi1 -0.00094 0.00075 0.00046
Bi2 0.00011 0.00112 -0.00115
Bi3 -0.00133 0.00226 -0.00032
Bi4 -0.00141 0.00061 0.00151

Cl7 moved by -0.01500 0.00003 0.00002
Al1 -0.00079 0.00139 -0.00109
Al2 -0.00927 0.00208 0.00338
Al3 -0.00076 0.00050 0.00195
Al4 -0.00851 0.00253 0.00012
Al5 -0.00097 0.00028 0.00376
Al6 -0.00117 0.00236 -0.00014
Al7 -0.00064 0.00096 -0.00027
Al8 -0.00004 0.00038 0.00110
Al9 -0.00115 0.00405 -0.00003
Al10 0.00019 0.00113 0.00181
Cl1 -0.00030 0.00024 -0.00001
Cl2 0.00107 -0.00231 0.00026
Cl3 -0.00019 -0.00102 -0.00010
Cl4 -0.00082 0.00038 0.00108
Cl5 -0.00236 0.00070 -0.00071
Cl6 0.00202 -0.00048 -0.00030
Cl7 0.04500 -0.00427 -0.00268
Cl8 0.00045 -0.00023 -0.00047
Cl9 -0.00038 -0.00064 -0.00061
Cl10 -0.00137 -0.00072 -0.00025
Cl11 -0.00188 0.00000 -0.00095
Cl12 0.00072 -0.00048 -0.00026
Cl13 -0.00069 0.00218 -0.00033
Cl14 0.00074 -0.00100 -0.00202
Cl15 0.00189 -0.00333 -0.00038
Cl16 -0.00187 0.00053 0.00146
Cl17 0.00130 -0.00151 0.00086
Cl18 0.00062 -0.00152 -0.00148
Cl19 -0.00053 -0.00007 0.00062
Cl20 0.00030 -0.00038 -0.00078
Cl21 0.00195 -0.00036 -0.00012
Cl22 -0.00178 0.00006 0.00032
Cl23 -0.00053 -0.00006 0.00050
Cl24 0.00194 -0.00082 -0.00125
Cl25 -0.00005 0.00030 0.00062
Cl26 0.00396 0.00204 0.00108
Cl27 0.00044 -0.00081 -0.00057
Cl28 -0.00011 0.00109 0.00100
Cl29 -0.00014 0.00053 0.00015
Cl30 0.00079 -0.00099 -0.00085
Cl31 -0.00013 -0.00031 0.00063
Cl32 0.00052 -0.00073 -0.00050
Cl33 0.00060 -0.00090 -0.00048
Cl34 0.00084 0.00055 -0.00070
Cl35 -0.00059 -0.00024 0.00015
Cl36 0.00246 -0.00047 -0.00135
Cl37 -0.00012 0.00068 -0.00005
Cl38 0.00071 -0.00062 -0.00065
Cl39 -0.00882 -0.00128 0.00995
Cl40 -0.00568 -0.00196 -0.01199
Cl41 -0.00624 -0.01142 0.00351
Cl42 -0.00863 0.00818 -0.00480
Bi1 0.00023 0.00069 0.00133
Bi2 0.00041 0.00124 -0.00046
Bi3 -0.00092 0.00238 0.00019
Bi4 -0.00175 0.00151 0.00084

Cl7 moved by 0.00360 0.01456 0.00002
Al1 -0.00071 0.00016 -0.00073
Al2 -0.00041 0.02235 0.02226
Al3 -0.00149 -0.00002 0.00126
Al4 -0.00035 0.05675 -0.00653
Al5 -0.00007 0.00014 0.00111
Al6 -0.00061 -0.00582 0.00124
Al7 -0.00099 0.00144 -0.00051
Al8 -0.00061 0.00014 0.00117
Al9 -0.00528 0.00010 0.00154
Al10 0.00153 0.00191 0.00119
Cl1 -0.00060 0.00023 -0.00044
Cl2 0.00143 -0.00149 -0.00112
Cl3 -0.00013 -0.00096 -0.00018
Cl4 -0.00061 0.00041 0.00134
Cl5 -0.00145 0.00077 -0.00015
Cl6 0.00113 -0.00129 -0.00012
Cl7 -0.00650 -0.12493 -0.00871
Cl8 0.00053 0.00069 -0.00053
Cl9 -0.00072 0.00002 -0.00068
Cl10 0.00162 0.00097 -0.00011
Cl11 0.00065 -0.00018 0.00104
Cl12 0.00101 -0.00050 -0.00043
Cl13 -0.00071 0.00153 0.00021
Cl14 0.00075 -0.00076 -0.00167
Cl15 0.00207 -0.00309 -0.00048
Cl16 -0.00204 0.00064 0.00101
Cl17 0.00342 0.00710 -0.01254
Cl18 0.00113 -0.00119 -0.00147
Cl19 -0.00052 0.00006 0.00092
Cl20 0.00018 -0.00033 -0.00090
Cl21 0.00126 0.00120 -0.00071
Cl22 0.00063 0.00193 0.00110
Cl23 -0.00042 0.00018 0.00039
Cl24 0.00170 -0.00072 -0.00166
Cl25 0.00047 0.00134 -0.00003
Cl26 -0.00311 0.02269 0.01873
Cl27 0.00069 -0.00073 -0.00053
Cl28 -0.00009 0.00109 0.00088
Cl29 0.00028 0.00169 -0.00001
Cl30 0.00145 -0.00009 0.00028
Cl31 -0.00005 0.00107 -0.00057
Cl32 0.00051 -0.00085 -0.00050
Cl33 0.00066 -0.00138 -0.00041
Cl34 -0.00221 0.00158 -0.00631
Cl35 -0.00042 0.00040 0.00002
Cl36 0.00260 -0.00041 -0.00129
Cl37 -0.00009 0.00094 -0.00003
Cl38 0.00056 -0.00088 -0.00026
Cl39 0.00317 -0.00335 -0.00254
Cl40 0.00159 -0.00075 0.00316
Cl41 0.01011 0.01548 -0.00488
Cl42 -0.00698 0.00344 -0.00378
Bi1 -0.00111 -0.00170 -0.00015
Bi2 0.00009 0.00110 -0.00088
Bi3 -0.00113 0.00196 0.00066
Bi4 -0.00183 -0.00008 0.00232

Cl7 moved by -0.00360 -0.01456 -0.00002
Al1 -0.00069 0.00194 -0.00097
Al2 -0.00063 -0.02128 -0.02229
Al3 -0.00063 0.00086 0.00216
Al4 0.00059 -0.05305 0.00538
Al5 -0.00001 -0.00119 0.00049
Al6 -0.00022 0.00429 -0.00061
Al7 -0.00092 0.00008 -0.00009
Al8 -0.00057 0.00003 0.00107
Al9 0.00322 0.00214 -0.00091
Al10 -0.00072 -0.00179 -0.00249
Cl1 -0.00004 0.00033 0.00038
Cl2 0.00058 -0.00217 0.00061
Cl3 -0.00024 -0.00106 -0.00003
Cl4 -0.00064 0.00044 0.00097
Cl5 -0.00149 0.00134 -0.00020
Cl6 0.00103 0.00051 -0.00046
Cl7 0.00655 0.12035 0.01076
Cl8 0.00034 -0.00108 -0.00049
Cl9 0.00178 -0.00284 -0.00005
Cl10 -0.00285 -0.00068 -0.00012
Cl11 -0.00141 0.00142 -0.00023
Cl12 0.00135 -0.00050 -0.00058
Cl13 -0.00067 0.00210 0.00032
Cl14 0.00083 -0.00126 -0.00217
Cl15 0.00177 -0.00369 -0.00029
Cl16 -0.00196 0.00048 0.00164
Cl17 -0.00376 -0.00801 0.01274
Cl18 0.00077 -0.00124 -0.00118
Cl19 -0.00052 -0.00017 0.00037
Cl20 0.00040 -0.00071 0.00038
Cl21 0.00075 -0.00177 0.00057
Cl22 -0.00178 -0.00048 -0.00006
Cl23 -0.00052 -0.00026 0.00054
Cl24 0.00187 -0.00088 -0.00109
Cl25 -0.00062 -0.00066 0.00125
Cl26 0.00360 -0.02279 -0.01872
Cl27 0.00034 0.00002 -0.00034
Cl28 0.00027 0.00119 0.00122
Cl29 -0.00004 -0.00070 0.00035
Cl30 0.00041 -0.00121 -0.00119
Cl31 -0.00024 -0.00086 0.00083
Cl32 0.00044 -0.00054 -0.00038
Cl33 0.00114 0.00005 -0.00020
Cl34 0.00058 -0.00085 0.00712
Cl35 -0.00073 -0.00055 0.00024
Cl36 0.00265 -0.00042 -0.00126
Cl37 -0.00006 0.00025 -0.00010
Cl38 0.00053 -0.00028 -0.00093
Cl39 -0.00216 0.00127 0.00228
Cl40 -0.00192 0.00166 -0.00238
Cl41 -0.01052 -0.01342 0.00491
Cl42 0.00637 -0.00363 0.00276
Bi1 0.00041 0.00316 0.00191
Bi2 0.00043 0.00127 -0.00072
Bi3 -0.00113 0.00268 -0.00079
Bi4 -0.00133 0.00219 0.00002

Cl7 moved by 0.00007 0.00065 0.01499
Al1 -0.00087 0.00126 -0.00195
Al2 -0.00360 0.01433 0.05569
Al3 -0.00067 0.00024 0.00356
Al4 -0.00026 0.00725 0.01436
Al5 -0.00006 -0.00126 -0.00486
Al6 -0.00041 0.00210 0.00082
Al7 -0.00204 0.00004 0.00047
Al8 -0.00135 -0.00092 0.00082
Al9 0.00217 0.00448 0.00037
Al10 -0.00512 0.00049 -0.00271
Cl1 0.00049 -0.00016 0.00165
Cl2 0.00075 -0.00256 0.00108
Cl3 -0.00027 -0.00087 -0.00007
Cl4 -0.00035 0.00079 0.00196
Cl5 -0.00052 0.00167 0.00070
Cl6 0.00139 0.00006 0.00143
Cl7 0.00316 -0.01669 -0.12387
Cl8 0.00047 -0.00017 -0.00053
Cl9 0.00074 -0.00141 -0.00062
Cl10 -0.00123 -0.00053 -0.00122
Cl11 0.00270 0.00132 0.00151
Cl12 0.00052 0.00004 0.00084
Cl13 -0.00044 0.00114 0.00223
Cl14 0.00093 -0.00094 -0.00237
Cl15 0.00163 -0.00384 -0.00013
Cl16 -0.00185 0.00063 0.00201
Cl17 -0.00319 -0.00994 0.01063
Cl18 0.00045 -0.00173 -0.00197
Cl19 -0.00048 0.00028 0.00002
Cl20 0.00098 -0.00135 0.00112
Cl21 0.00108 -0.00120 -0.00084
Cl22 -0.00141 -0.00010 -0.00030
Cl23 -0.00061 -0.00022 0.00069
Cl24 0.00206 -0.00075 -0.00053
Cl25 -0.00070 -0.00027 0.00147
Cl26 -0.00127 0.02030 0.00410
Cl27 0.00099 0.00037 -0.00011
Cl28 0.00026 0.00155 0.00198
Cl29 -0.00005 0.00045 -0.00006
Cl30 0.00082 -0.00124 -0.00156
Cl31 -0.00016 -0.00041 0.00062
Cl32 0.00061 -0.00086 0.00084
Cl33 0.00124 -0.00072 -0.00023
Cl34 0.00408 -0.00949 0.01846
Cl35 -0.00082 -0.00071 0.00046
Cl36 0.00291 -0.00015 -0.00064
Cl37 0.00008 0.00111 -0.00060
Cl38 0.00065 -0.00024 -0.00149
Cl39 -0.01039 -0.00166 0.00808
Cl40 0.01007 0.00316 0.01529
Cl41 -0.00414 -0.00592 0.00023
Cl42 0.00450 -0.00415 -0.00089
Bi1 -0.00021 0.00078 0.00309
Bi2 -0.00017 0.00107 -0.00423
Bi3 -0.00168 0.00318 -0.00326
Bi4 -0.00138 0.00238 -0.00155

Cl7 moved by -0.00007 -0.00065 -0.01499
Al1 -0.00053 0.00085 0.00022
Al2 0.00225 -0.01185 -0.05020
Al3 -0.00145 0.00062 -0.00012
Al4 0.00099 -0.00810 -0.01404
Al5 0.00000 0.00019 0.00637
Al6 -0.00044 -0.00358 -0.00020
Al7 0.00013 0.00148 -0.00107
Al8 0.00016 0.00108 0.00142
Al9 -0.00422 -0.00218 0.00028
Al10 0.00599 -0.00036 0.00135
Cl1 -0.00114 0.00072 -0.00171
Cl2 0.00127 -0.00112 -0.00159
Cl3 -0.00011 -0.00116 -0.00014
Cl4 -0.00090 0.00007 0.00035
Cl5 -0.00240 0.00046 -0.00104
Cl6 0.00076 -0.00084 -0.00200
Cl7 -0.00308 0.01561 0.11925
Cl8 0.00040 -0.00021 -0.00048
Cl9 0.00028 -0.00141 -0.00012
Cl10 0.00008 0.00085 0.00096
Cl11 -0.00350 -0.00009 -0.00073
Cl12 0.00186 -0.00105 -0.00185
Cl13 -0.00094 0.00248 -0.00168
Cl14 0.00065 -0.00108 -0.00147
Cl15 0.00220 -0.00294 -0.00064
Cl16 -0.00215 0.00050 0.00065
Cl17 0.00282 0.00884 -0.01040
Cl18 0.00145 -0.00072 -0.00070
Cl19 -0.00056 -0.00039 0.00127
Cl20 -0.00041 0.00031 -0.00163
Cl21 0.00094 0.00064 0.00070
Cl22 0.00024 0.00153 0.00134
Cl23 -0.00034 0.00013 0.00025
Cl24 0.00152 -0.00085 -0.00221
Cl25 0.00055 0.00095 -0.00025
Cl26 0.00186 -0.02070 -0.00464
Cl27 0.00005 -0.00106 -0.00076
Cl28 -0.00007 0.00074 0.00012
Cl29 0.00029 0.00055 0.00040
Cl30 0.00104 -0.00006 0.00065
Cl31 -0.00012 0.00061 -0.00034
Cl32 0.00034 -0.00054 -0.00171
Cl33 0.00056 -0.00061 -0.00037
Cl34 -0.00580 0.01057 -0.01814
Cl35 -0.00033 0.00056 -0.00020
Cl36 0.00233 -0.00067 -0.00190
Cl37 -0.00022 0.00009 0.00046
Cl38 0.00044 -0.00092 0.00030
Cl39 0.01108 -0.00044 -0.00815
Cl40 -0.01004 -0.00214 -0.01410
Cl41 0.00336 0.00757 -0.00001
Cl42 -0.00499 0.00391 -0.00006
Bi1 -0.00049 0.00067 -0.00128
Bi2 0.00070 0.00131 0.00260
Bi3 -0.00058 0.00145 0.00312
Bi4 -0.00178 -0.00026 0.00388

Cl8 moved by 0.01500 -0.00003 -0.00002
Al1 0.00689 0.00131 -0.00158
Al2 -0.00032 0.00035 0.00005
Al3 -0.00140 0.00048 0.00159
Al4 0.00100 -0.00362 0.00068
Al5 0.00008 -0.00065 0.00116
Al6 0.00831 -0.00076 0.00042
Al7 -0.00112 0.00094 -0.00041
Al8 -0.00061 0.00022 0.00097
Al9 -0.00105 0.00165 0.00001
Al10 -0.00009 -0.00005 -0.00098
Cl1 -0.00025 0.00031 -0.00004
Cl2 0.00104 -0.00217 -0.00018
Cl3 -0.00136 -0.00015 -0.00110
Cl4 -0.00032 0.00037 0.00119
Cl5 -0.00145 0.00105 -0.00018
Cl6 0.00095 -0.00036 -0.00044
Cl7 -0.00022 0.00040 0.00058
Cl8 -0.04284 0.00226 -0.00039
Cl9 0.00109 -0.00111 -0.00009
Cl10 0.00024 -0.00027 -0.00102
Cl11 -0.00006 0.00035 0.00053
Cl12 0.00132 -0.00042 -0.00023
Cl13 -0.00073 0.00187 0.00006
Cl14 0.00070 -0.00112 -0.00134
Cl15 0.00269 -0.00339 -0.00054
Cl16 -0.00265 0.00055 0.00112
Cl17 -0.00026 -0.00052 0.00003
Cl18 0.00120 -0.00124 -0.00125
Cl19 -0.00070 -0.00007 0.00069
Cl20 0.00035 -0.00061 -0.00022
Cl21 0.00615 0.00988 -0.00287
Cl22 0.00788 -0.00862 0.00507
Cl23 0.00878 -0.00058 -0.01014
Cl24 0.01094 0.00077 0.01309
Cl25 -0.00014 0.00023 0.00226
Cl26 0.00028 0.00011 -0.00066
Cl27 0.00044 -0.00033 -0.00047
Cl28 0.00022 0.00114 0.00109
Cl29 0.00032 0.00056 0.00019
Cl30 -0.00103 -0.00047 -0.00080
Cl31 -0.00390 0.00002 0.00038
Cl32 0.00028 -0.00012 -0.00084
Cl33 0.00106 -0.00073 -0.00027
Cl34 -0.00068 0.00068 0.00075
Cl35 -0.00029 0.00032 0.00003
Cl36 0.00277 -0.00045 -0.00127
Cl37 -0.00012 0.00058 0.00019
Cl38 0.00057 -0.00059 -0.00053
Cl39 0.00046 -0.00105 -0.00007
Cl40 -0.00025 0.00052 0.00036
Cl41 -0.00121 0.00109 0.00006
Cl42 0.00069 0.00049 -0.00035
Bi1 -0.00021 -0.00035 -0.00185
Bi2 -0.00008 -0.00174 0.00004
Bi3 -0.00197 0.00239 0.00008
Bi4 -0.00137 0.00064 -0.00256

Cl8 moved by -0.01500 0.00003 0.00002
Al1 -0.00832 0.00097 0.00019
Al2 -0.00059 0.00091 -0.00025
Al3 -0.00072 0.00038 0.00185
Al4 -0.00028 0.00257 -0.00030
Al5 -0.00016 -0.00041 0.00035
Al6 -0.00916 -0.00039 0.00025
Al7 -0.00080 0.00059 -0.00018
Al8 -0.00057 -0.00007 0.00125
Al9 -0.00101 0.00064 0.00063
Al10 0.00092 0.00019 -0.00032
Cl1 -0.00039 0.00024 -0.00001
Cl2 0.00097 -0.00151 -0.00032
Cl3 0.00098 -0.00192 0.00092
Cl4 -0.00094 0.00048 0.00113
Cl5 -0.00148 0.00108 -0.00017
Cl6 0.00121 -0.00042 -0.00012
Cl7 -0.00019 0.00020 0.00052
Cl8 0.04372 -0.00287 -0.00069
Cl9 -0.00004 -0.00170 -0.00063
Cl10 -0.00142 0.00061 0.00080
Cl11 -0.00069 0.00089 0.00028
Cl12 0.00104 -0.00058 -0.00076
Cl13 -0.00065 0.00174 0.00049
Cl14 0.00088 -0.00091 -0.00251
Cl15 0.00114 -0.00339 -0.00022
Cl16 -0.00135 0.00057 0.00155
Cl17 -0.00007 -0.00036 -0.00003
Cl18 0.00070 -0.00120 -0.00141
Cl19 -0.00034 -0.00004 0.00059
Cl20 0.00023 -0.00042 -0.00030
Cl21 -0.00423 -0.01063 0.00278
Cl22 -0.00890 0.00984 -0.00398
Cl23 -0.00956 0.00045 0.01084
Cl24 -0.00750 -0.00241 -0.01612
Cl25 -0.00001 0.00044 -0.00106
Cl26 0.00033 -0.00073 0.00019
Cl27 0.00060 -0.00036 -0.00039
Cl28 -0.00004 0.00115 0.00101
Cl29 -0.00008 0.00045 0.00016
Cl30 0.00289 -0.00082 -0.00018
Cl31 0.00362 0.00038 0.00000
Cl32 0.00068 -0.00128 -0.00002
Cl33 0.00074 -0.00061 -0.00035
Cl34 -0.00095 0.00007 0.00004
Cl35 -0.00087 -0.00048 0.00023
Cl36 0.00247 -0.00037 -0.00128
Cl37 -0.00003 0.00062 -0.00032
Cl38 0.00052 -0.00057 -0.00067
Cl39 0.00043 -0.00106 -0.00010
Cl40 0.00000 0.00045 0.00056
Cl41 0.00050 0.00067 0.00009
Cl42 -0.00127 -0.00068 -0.00068
Bi1 -0.00049 0.00178 0.00365
Bi2 0.00061 0.00411 -0.00167
Bi3 -0.00029 0.00226 -0.00022
Bi4 -0.00180 0.00148 0.00491

Cl8 moved by 0.00360 0.01456 0.00002
Al1 0.00116 0.02251 0.02167
Al2 -0.00047 -0.00022 -0.00003
Al3 -0.00079 0.00118 0.00144
Al4 0.00010 -0.00521 0.00124
Al5 -0.00018 -0.00132 0.00138
Al6 0.00312 0.05409 -0.00499
Al7 -0.00093 0.00012 -0.00088
Al8 -0.00066 -0.00048 0.00133
Al9 -0.00122 0.00104 -0.00014
Al10 -0.00020 -0.00173 -0.00145
Cl1 -0.00031 0.00066 0.00002
Cl2 0.00102 -0.00199 -0.00038
Cl3 0.00308 0.00691 -0.01345
Cl4 0.00034 0.00059 0.00156
Cl5 -0.00134 0.00139 -0.00030
Cl6 0.00103 -0.00029 -0.00056
Cl7 -0.00017 0.00120 0.00055
Cl8 -0.00773 -0.11928 -0.01058
Cl9 0.00101 -0.00211 0.00011
Cl10 -0.00099 0.00022 0.00034
Cl11 -0.00083 0.00196 0.00023
Cl12 0.00185 -0.00034 -0.00032
Cl13 -0.00065 0.00216 -0.00038
Cl14 0.00081 -0.00090 -0.00269
Cl15 0.00212 -0.00363 -0.00049
Cl16 -0.00204 -0.00037 0.00147
Cl17 -0.00014 -0.00040 -0.00005
Cl18 0.00082 -0.00124 -0.00112
Cl19 -0.00057 -0.00018 0.00098
Cl20 0.00037 -0.00047 0.00012
Cl21 0.00896 0.01076 -0.00373
Cl22 -0.00874 0.00538 -0.00352
Cl23 0.00152 -0.00235 -0.00186
Cl24 0.00399 -0.00261 0.00147
Cl25 -0.00002 0.00009 0.00054
Cl26 0.00035 0.00061 -0.00086
Cl27 0.00062 -0.00004 -0.00059
Cl28 -0.00004 0.00122 0.00105
Cl29 -0.00030 -0.00031 0.00032
Cl30 -0.00039 0.00067 -0.00876
Cl31 -0.00144 0.02207 0.01881
Cl32 0.00057 0.00003 -0.00091
Cl33 0.00070 0.00020 -0.00037
Cl34 -0.00033 0.00085 0.00100
Cl35 -0.00056 -0.00039 0.00016
Cl36 0.00248 -0.00037 -0.00123
Cl37 -0.00005 0.00052 -0.00036
Cl38 0.00048 -0.00037 -0.00040
Cl39 0.00053 -0.00077 -0.00012
Cl40 -0.00014 0.00061 0.00029
Cl41 -0.00009 0.00231 -0.00059
Cl42 0.00049 0.00089 -0.00012
Bi1 0.00096 0.00322 0.00279
Bi2 -0.00462 -0.00034 0.00080
Bi3 -0.00093 0.00242 -0.00010
Bi4 -0.00163 0.00180 0.00162

Cl8 moved by -0.00360 -0.01456 -0.00002
Al1 -0.00247 -0.02023 -0.02357
Al2 -0.00044 0.00149 -0.00018
Al3 -0.00134 -0.00032 0.00200
Al4 0.00062 0.00417 -0.00087
Al5 0.00010 0.00026 0.00014
Al6 -0.00385 -0.06072 0.00719
Al7 -0.00098 0.00142 0.00029
Al8 -0.00052 0.00064 0.00089
Al9 -0.00084 0.00127 0.00076
Al10 0.00103 0.00185 0.00017
Cl1 -0.00033 -0.00009 -0.00008
Cl2 0.00099 -0.00170 -0.00012
Cl3 -0.00346 -0.00891 0.01303
Cl4 -0.00159 0.00026 0.00075
Cl5 -0.00159 0.00074 -0.00004
Cl6 0.00112 -0.00049 0.00000
Cl7 -0.00024 -0.00059 0.00057
Cl8 0.00854 0.12442 0.00861
Cl9 0.00003 -0.00071 -0.00083
Cl10 -0.00017 0.00009 -0.00060
Cl11 0.00006 -0.00071 0.00058
Cl12 0.00052 -0.00066 -0.00070
Cl13 -0.00073 0.00146 0.00093
Cl14 0.00077 -0.00112 -0.00115
Cl15 0.00172 -0.00315 -0.00027
Cl16 -0.00196 0.00149 0.00120
Cl17 -0.00019 -0.00049 0.00004
Cl18 0.00108 -0.00121 -0.00154
Cl19 -0.00047 0.00007 0.00030
Cl20 0.00021 -0.00055 -0.00065
Cl21 -0.00717 -0.01154 0.00367
Cl22 0.00766 -0.00396 0.00457
Cl23 -0.00260 0.00224 0.00290
Cl24 -0.00030 0.00105 -0.00406
Cl25 -0.00013 0.00059 0.00071
Cl26 0.00026 -0.00123 0.00039
Cl27 0.00042 -0.00066 -0.00028
Cl28 0.00023 0.00107 0.00105
Cl29 0.00053 0.00131 0.00002
Cl30 0.00223 -0.00195 0.00783
Cl31 0.00121 -0.02238 -0.01906
Cl32 0.00038 -0.00144 0.00005
Cl33 0.00110 -0.00153 -0.00025
Cl34 -0.00131 -0.00010 -0.00021
Cl35 -0.00059 0.00024 0.00010
Cl36 0.00277 -0.00045 -0.00132
Cl37 -0.00010 0.00068 0.00023
Cl38 0.00061 -0.00080 -0.00079
Cl39 0.00036 -0.00135 -0.00005
Cl40 -0.00011 0.00035 0.00064
Cl41 -0.00063 -0.00054 0.00074
Cl42 -0.00107 -0.00108 -0.00091
Bi1 -0.00165 -0.00175 -0.00101
Bi2 0.00513 0.00277 -0.00242
Bi3 -0.00133 0.00220 -0.00003
Bi4 -0.00153 0.00031 0.00063

Cl8 moved by 0.00007 0.00065 0.01499
Al1 -0.00225 0.01376 0.04851
Al2 -0.00060 0.00087 -0.00128
Al3 -0.00124 -0.00057 0.00260
Al4 0.00043 0.00178 0.00088
Al5 0.00008 0.00027 -0.00134
Al6 -0.00039 0.00636 0.01379
Al7 -0.00048 0.00070 0.00175
Al8 -0.00088 0.00077 -0.00127
Al9 -0.00125 0.00135 -0.00234
Al10 0.00051 0.00009 0.00102
Cl1 -0.00035 0.00036 -0.00043
Cl2 0.00105 -0.00235 0.00085
Cl3 -0.00280 -0.01036 0.01038
Cl4 -0.00130 0.00007 0.00014
Cl5 -0.00158 0.00079 0.00029
Cl6 0.00121 -0.00034 0.00046
Cl7 -0.00024 0.00033 0.00053
Cl8 0.00028 -0.01453 -0.12105
Cl9 0.00186 -0.00106 -0.00016
Cl10 -0.00192 0.00073 0.00172
Cl11 -0.00032 0.00048 0.00016
Cl12 0.00070 -0.00079 -0.00139
Cl13 -0.00068 0.00153 0.00106
Cl14 0.00088 -0.00138 -0.00035
Cl15 0.00207 -0.00290 0.00000
Cl16 -0.00166 0.00083 0.00286
Cl17 -0.00029 -0.00037 0.00014
Cl18 0.00099 -0.00092 -0.00040
Cl19 -0.00052 0.00027 -0.00034
Cl20 0.00024 -0.00018 -0.00075
Cl21 -0.00174 -0.00531 0.00006
Cl22 0.00417 -0.00359 0.00059
Cl23 -0.01151 -0.00003 0.00931
Cl24 0.01534 0.00086 0.01409
Cl25 -0.00017 0.00017 0.00348
Cl26 0.00031 -0.00076 0.00019
Cl27 0.00043 -0.00084 0.00007
Cl28 0.00037 0.00120 0.00169
Cl29 0.00151 0.00112 -0.00013
Cl30 0.00432 -0.01195 0.02168
Cl31 -0.00020 0.02011 0.00501
Cl32 0.00046 -0.00163 0.00078
Cl33 0.00075 -0.00081 -0.00061
Cl34 -0.00085 -0.00009 -0.00063
Cl35 -0.00019 0.00029 0.00018
Cl36 0.00274 -0.00037 -0.00045
Cl37 0.00005 -0.00017 0.00105
Cl38 0.00052 -0.00030 -0.00125
Cl39 0.00041 -0.00104 0.00027
Cl40 -0.00006 0.00044 0.00104
Cl41 -0.00036 0.00006 -0.00071
Cl42 -0.00073 -0.00061 -0.00123
Bi1 -0.00693 0.00085 -0.00258
Bi2 0.00362 0.00481 -0.00163
Bi3 -0.00154 0.00105 -0.00053
Bi4 -0.00230 0.00097 -0.00577

Cl8 moved by -0.00007 -0.00065 -0.01499
Al1 0.00106 -0.01284 -0.05586
Al2 -0.00031 0.00039 0.00110
Al3 -0.00088 0.00143 0.00084
Al4 0.00031 -0.00287 -0.00050
Al5 -0.00015 -0.00133 0.00287
Al6 -0.00044 -0.00808 -0.01312
Al7 -0.00144 0.00082 -0.00235
Al8 -0.00031 -0.00061 0.00350
Al9 -0.00082 0.00094 0.00299
Al10 0.00032 0.00004 -0.00233
Cl1 -0.00030 0.00020 0.00038
Cl2 0.00096 -0.00133 -0.00136
Cl3 0.00245 0.00856 -0.01082
Cl4 0.00005 0.00080 0.00218
Cl5 -0.00135 0.00133 -0.00064
Cl6 0.00095 -0.00044 -0.00103
Cl7 -0.00018 0.00027 0.00057
Cl8 0.00053 0.01582 0.12567
Cl9 -0.00081 -0.00175 -0.00056
Cl10 0.00071 -0.00040 -0.00194
Cl11 -0.00042 0.00075 0.00066
Cl12 0.00167 -0.00021 0.00039
Cl13 -0.00070 0.00209 -0.00051
Cl14 0.00071 -0.00064 -0.00350
Cl15 0.00177 -0.00389 -0.00077
Cl16 -0.00233 0.00029 -0.00020
Cl17 -0.00004 -0.00051 -0.00015
Cl18 0.00091 -0.00152 -0.00226
Cl19 -0.00052 -0.00038 0.00163
Cl20 0.00034 -0.00085 0.00024
Cl21 0.00381 0.00486 -0.00025
Cl22 -0.00542 0.00510 0.00036
Cl23 0.01078 -0.00009 -0.00849
Cl24 -0.01208 -0.00251 -0.01708
Cl25 0.00002 0.00051 -0.00227
Cl26 0.00029 0.00014 -0.00068
Cl27 0.00062 0.00014 -0.00093
Cl28 -0.00019 0.00109 0.00041
Cl29 -0.00126 -0.00012 0.00047
Cl30 -0.00245 0.01027 -0.02204
Cl31 -0.00008 -0.02013 -0.00470
Cl32 0.00049 0.00024 -0.00164
Cl33 0.00105 -0.00053 0.00000
Cl34 -0.00078 0.00085 0.00143
Cl35 -0.00096 -0.00045 0.00008
Cl36 0.00250 -0.00045 -0.00209
Cl37 -0.00019 0.00137 -0.00119
Cl38 0.00057 -0.00087 0.00006
Cl39 0.00048 -0.00108 -0.00044
Cl40 -0.00020 0.00052 -0.00012
Cl41 -0.00036 0.00171 0.00086
Cl42 0.00017 0.00044 0.00021
Bi1 0.00618 0.00060 0.00443
Bi2 -0.00311 -0.00244 0.00000
Bi3 -0.00072 0.00359 0.00039
Bi4 -0.00088 0.00116 0.00813

Cl9 moved by 0.01500 -0.00003 -0.00002
Al1 -0.00108 0.00134 -0.00224
Al2 -0.00183 0.00212 0.00005
Al3 0.05226 -0.00253 0.00126
Al4 -0.00053 0.00053 -0.00019
Al5 -0.00034 -0.00105 0.00173
Al6 -0.00283 -0.00191 -0.00093
Al7 -0.00013 -0.00221 0.00421
Al8 -0.00042 -0.00055 0.00486
Al9 -0.00792 0.00080 -0.00006
Al10 -0.00023 -0.00087 -0.00022
Cl1 -0.00028 0.00042 -0.00029
Cl2 0.00223 -0.00194 0.00088
Cl3 -0.00035 -0.00122 0.00005
Cl4 -0.00123 0.00074 0.00018
Cl5 -0.00136 0.00180 -0.00106
Cl6 0.00138 -0.00046 -0.00038
Cl7 0.00069 -0.00120 0.00084
Cl8 0.00100 0.00017 0.00080
Cl9 -0.10178 0.00899 -0.00032
Cl10 0.00136 0.00000 0.00035
Cl11 0.00033 0.00134 -0.00009
Cl12 -0.00001 -0.00043 -0.00113
Cl13 -0.00072 0.00199 -0.00010
Cl14 0.00118 -0.00104 -0.00342
Cl15 0.00180 -0.00361 -0.00032
Cl16 -0.00170 0.00045 0.00128
Cl17 0.00271 -0.00092 -0.00056
Cl18 0.01502 0.00168 0.00812
Cl19 0.00761 0.00022 -0.00990
Cl20 0.00031 -0.00041 -0.00056
Cl21 0.00171 -0.00016 0.00001
Cl22 0.00051 0.00157 0.00258
Cl23 -0.00071 -0.00025 0.00067
Cl24 0.00245 -0.00087 -0.00112
Cl25 0.00047 -0.00011 0.00109
Cl26 0.00054 -0.00068 -0.00032
Cl27 0.00088 -0.00010 -0.00087
Cl28 -0.00065 0.00110 0.00034
Cl29 0.00653 -0.01812 0.00435
Cl30 0.00002 0.00019 -0.00038
Cl31 0.00014 0.00020 0.00059
Cl32 0.00050 -0.00060 -0.00073
Cl33 0.00099 0.00008 -0.00107
Cl34 -0.00045 0.00045 0.00056
Cl35 -0.00072 -0.00042 0.00018
Cl36 0.00232 -0.00032 -0.00179
Cl37 0.00093 0.00858 -0.00477
Cl38 0.00977 0.01186 -0.00688
Cl39 0.00172 -0.00080 -0.00011
Cl40 0.00011 -0.00032 -0.00040
Cl41 0.00020 0.00110 0.00021
Cl42 0.00026 -0.00011 -0.00048
Bi1 0.00844 -0.01034 0.00404
Bi2 0.00133 0.00136 0.00014
Bi3 -0.00046 0.00251 0.00094
Bi4 -0.00200 0.00198 0.00040

Cl9 moved by -0.01500 0.00003 0.00002
Al1 -0.00033 0.00077 0.00054
Al2 0.00090 -0.00087 -0.00025
Al3 -0.04843 0.00332 0.00197
Al4 0.00127 -0.00157 0.00057
Al5 0.00025 -0.00002 -0.00020
Al6 0.00195 0.00040 0.00157
Al7 -0.00178 0.00372 -0.00480
Al8 -0.00076 0.00071 -0.00256
Al9 0.00586 0.00149 0.00071
Al10 0.00106 0.00100 -0.00107
Cl1 -0.00036 0.00014 0.00024
Cl2 -0.00022 -0.00174 -0.00136
Cl3 -0.00003 -0.00080 -0.00027
Cl4 -0.00003 0.00012 0.00214
Cl5 -0.00157 0.00034 0.00070
Cl6 0.00078 -0.00032 -0.00018
Cl7 -0.00113 0.00184 0.00025
Cl8 -0.00014 -0.00056 -0.00184
Cl9 0.09643 -0.01200 -0.00018
Cl10 -0.00252 0.00031 -0.00061
Cl11 -0.00107 -0.00011 0.00091
Cl12 0.00237 -0.00057 0.00015
Cl13 -0.00066 0.00163 0.00066
Cl14 0.00040 -0.00100 -0.00046
Cl15 0.00203 -0.00318 -0.00044
Cl16 -0.00230 0.00067 0.00137
Cl17 -0.00311 0.00006 0.00059
Cl18 -0.01290 -0.00405 -0.01054
Cl19 -0.00852 -0.00035 0.01098
Cl20 0.00027 -0.00062 0.00004
Cl21 0.00031 -0.00039 -0.00016
Cl22 -0.00165 -0.00013 -0.00150
Cl23 -0.00023 0.00017 0.00027
Cl24 0.00113 -0.00073 -0.00163
Cl25 -0.00062 0.00078 0.00013
Cl26 0.00007 0.00005 -0.00016
Cl27 0.00017 -0.00059 -0.00001
Cl28 0.00082 0.00118 0.00175
Cl29 -0.00610 0.01882 -0.00395
Cl30 0.00184 -0.00157 -0.00052
Cl31 -0.00042 0.00001 -0.00032
Cl32 0.00045 -0.00079 -0.00014
Cl33 0.00081 -0.00142 0.00046
Cl34 -0.00119 0.00030 0.00023
Cl35 -0.00044 0.00025 0.00008
Cl36 0.00291 -0.00051 -0.00076
Cl37 -0.00108 -0.00722 0.00455
Cl38 -0.00854 -0.01278 0.00560
Cl39 -0.00083 -0.00131 -0.00006
Cl40 -0.00035 0.00127 0.00130
Cl41 -0.00091 0.00065 -0.00006
Cl42 -0.00083 -0.00007 -0.00055
Bi1 -0.00929 0.01196 -0.00229
Bi2 -0.00081 0.00101 -0.00176
Bi3 -0.00179 0.00213 -0.00106
Bi4 -0.00116 0.00015 0.00193

Cl9 moved by 0.00360 0.01456 0.00002
Al1 -0.00079 0.00191 -0.00102
Al2 0.00011 -0.00009 -0.00049
Al3 -0.00749 0.01305 0.00091
Al4 -0.00025 -0.00173 0.00011
Al5 -0.00163 -0.00220 -0.00009
Al6 -0.00328 -0.00079 -0.00145
Al7 -0.00186 0.00027 0.00573
Al8 -0.00133 -0.00020 0.00941
Al9 -0.00510 0.00125 0.00014
Al10 -0.00041 -0.00140 -0.00024
Cl1 -0.00031 0.00058 -0.00049
Cl2 0.00173 -0.00203 0.00100
Cl3 -0.00039 -0.00131 -0.00007
Cl4 -0.00071 0.00041 0.00040
Cl5 -0.00042 0.00263 -0.00192
Cl6 0.00092 -0.00015 0.00003
Cl7 -0.00076 0.00155 0.00055
Cl8 0.00086 -0.00086 0.00018
Cl9 -0.01336 -0.09105 0.01555
Cl10 0.00039 -0.00063 -0.00006
Cl11 0.00050 0.00119 -0.00030
Cl12 0.00070 -0.00028 -0.00341
Cl13 -0.00059 0.00214 -0.00025
Cl14 0.00139 -0.00260 -0.00671
Cl15 0.00174 -0.00376 -0.00037
Cl16 -0.00183 0.00038 0.00113
Cl17 0.00004 -0.00041 -0.00007
Cl18 0.01076 -0.00093 0.00449
Cl19 0.00139 -0.00190 -0.00221
Cl20 0.00030 -0.00020 -0.00086
Cl21 0.00127 0.00000 0.00012
Cl22 0.00195 0.00178 0.00515
Cl23 -0.00072 -0.00053 0.00058
Cl24 0.00206 -0.00095 -0.00146
Cl25 0.00035 -0.00061 0.00097
Cl26 0.00031 0.00039 -0.00020
Cl27 0.00179 0.00074 -0.00101
Cl28 -0.00102 0.00092 -0.00056
Cl29 -0.00847 0.00186 -0.00049
Cl30 0.00356 -0.00194 0.00103
Cl31 0.00023 -0.00019 0.00066
Cl32 0.00060 -0.00042 -0.00101
Cl33 0.00134 0.00050 -0.00132
Cl34 -0.00070 0.00062 0.00049
Cl35 -0.00086 -0.00051 0.00016
Cl36 0.00235 -0.00030 -0.00209
Cl37 0.00144 0.01825 -0.01066
Cl38 0.01595 0.01446 -0.00978
Cl39 0.00092 -0.00046 -0.00019
Cl40 -0.00078 0.00393 0.00388
Cl41 0.00041 0.00146 0.00011
Cl42 -0.00010 0.00025 -0.00031
Bi1 -0.00145 0.04105 -0.00801
Bi2 0.00113 0.00191 0.00156
Bi3 -0.00013 0.00265 0.00199
Bi4 -0.00177 0.00228 0.00079

Cl9 moved by -0.00360 -0.01456 -0.00002
Al1 -0.00061 0.00017 -0.00071
Al2 -0.00101 0.00136 0.00032
Al3 0.00579 -0.01217 0.00252
Al4 0.00099 0.00069 0.00026
Al5 0.00157 0.00117 0.00160
Al6 0.00247 -0.00076 0.00210
Al7 -0.00004 0.00135 -0.00633
Al8 0.00015 0.00035 -0.00732
Al9 0.00310 0.00105 0.00051
Al10 0.00124 0.00155 -0.00106
Cl1 -0.00033 -0.00003 0.00044
Cl2 0.00027 -0.00165 -0.00152
Cl3 0.00001 -0.00071 -0.00014
Cl4 -0.00053 0.00045 0.00194
Cl5 -0.00252 -0.00053 0.00160
Cl6 0.00123 -0.00064 -0.00060
Cl7 0.00033 -0.00096 0.00055
Cl8 0.00001 0.00050 -0.00119
Cl9 0.01408 0.09110 -0.01730
Cl10 -0.00156 0.00095 -0.00020
Cl11 -0.00124 0.00002 0.00112
Cl12 0.00166 -0.00072 0.00240
Cl13 -0.00079 0.00147 0.00081
Cl14 0.00018 0.00061 0.00295
Cl15 0.00210 -0.00302 -0.00040
Cl16 -0.00217 0.00074 0.00153
Cl17 -0.00037 -0.00047 0.00006
Cl18 -0.00893 -0.00157 -0.00717
Cl19 -0.00255 0.00175 0.00363
Cl20 0.00029 -0.00084 0.00035
Cl21 0.00074 -0.00055 -0.00027
Cl22 -0.00314 -0.00038 -0.00418
Cl23 -0.00023 0.00045 0.00036
Cl24 0.00151 -0.00065 -0.00128
Cl25 -0.00050 0.00129 0.00025
Cl26 0.00029 -0.00101 -0.00028
Cl27 -0.00076 -0.00144 0.00016
Cl28 0.00122 0.00137 0.00268
Cl29 0.00882 -0.00075 0.00083
Cl30 -0.00172 0.00066 -0.00196
Cl31 -0.00052 0.00041 -0.00040
Cl32 0.00035 -0.00099 0.00015
Cl33 0.00045 -0.00184 0.00071
Cl34 -0.00094 0.00013 0.00030
Cl35 -0.00029 0.00036 0.00010
Cl36 0.00290 -0.00053 -0.00044
Cl37 -0.00161 -0.01746 0.01075
Cl38 -0.01444 -0.01530 0.00841
Cl39 -0.00003 -0.00167 0.00002
Cl40 0.00048 -0.00286 -0.00287
Cl41 -0.00114 0.00028 0.00004
Cl42 -0.00046 -0.00043 -0.00071
Bi1 0.00038 -0.04258 0.01070
Bi2 -0.00061 0.00048 -0.00321
Bi3 -0.00215 0.00198 -0.00216
Bi4 -0.00139 -0.00018 0.00155

Cl9 moved by 0.00007 0.00065 0.01499
Al1 -0.00072 0.00075 -0.00118
Al2 -0.00077 0.00078 0.00038
Al3 0.00257 -0.00009 0.01217
Al4 0.00045 -0.00038 0.00058
Al5 0.00039 -0.00019 0.00033
Al6 0.00002 -0.00094 0.00083
Al7 -0.00085 0.00374 -0.00204
Al8 -0.00059 -0.00019 -0.00076
Al9 -0.00383 0.00171 0.00127
Al10 0.00069 0.00068 -0.00087
Cl1 -0.00032 0.00012 0.00030
Cl2 0.00153 -0.00196 0.00074
Cl3 -0.00007 -0.00098 -0.00007
Cl4 -0.00038 0.00031 0.00188
Cl5 -0.00175 0.00080 0.00026
Cl6 0.00111 -0.00044 -0.00025
Cl7 0.00001 -0.00002 0.00032
Cl8 0.00072 0.00020 -0.00030
Cl9 0.00044 0.01120 -0.02883
Cl10 -0.00062 0.00001 -0.00120
Cl11 -0.00074 0.00000 0.00065
Cl12 0.00143 -0.00155 0.00225
Cl13 -0.00064 0.00168 0.00072
Cl14 0.00096 -0.00125 -0.00329
Cl15 0.00189 -0.00343 -0.00027
Cl16 -0.00192 0.00062 0.00161
Cl17 -0.00069 -0.00038 0.00025
Cl18 0.01249 0.00071 0.00344
Cl19 -0.00993 -0.00037 0.00888
Cl20 0.00030 -0.00055 0.00005
Cl21 0.00101 -0.00029 -0.00018
Cl22 -0.00116 0.00149 -0.00266
Cl23 -0.00032 -0.00001 0.00043
Cl24 0.00171 -0.00071 -0.00086
Cl25 0.00012 0.00003 0.00096
Cl26 0.00034 -0.00031 -0.00050
Cl27 0.00024 -0.00046 -0.00020
Cl28 0.00038 0.00126 0.00155
Cl29 0.00161 -0.00018 -0.00256
Cl30 0.00009 -0.00020 -0.00079
Cl31 -0.00032 0.00023 -0.00001
Cl32 0.00048 -0.00085 0.00002
Cl33 0.00077 -0.00093 -0.00012
Cl34 -0.00089 0.00029 0.00035
Cl35 -0.00060 -0.00018 0.00020
Cl36 0.00271 -0.00034 -0.00096
Cl37 -0.00038 -0.00326 0.00269
Cl38 -0.00321 -0.00502 -0.00063
Cl39 0.00095 -0.00076 -0.00021
Cl40 -0.00077 0.00282 0.00172
Cl41 -0.00040 0.00082 0.00001
Cl42 -0.00038 -0.00025 -0.00070
Bi1 0.00039 -0.00868 0.00849
Bi2 -0.00047 0.00104 -0.00271
Bi3 -0.00131 0.00238 -0.00107
Bi4 -0.00175 0.00145 -0.00012

Cl9 moved by -0.00007 -0.00065 -0.01499
Al1 -0.00068 0.00135 -0.00053
Al2 -0.00014 0.00048 -0.00058
Al3 -0.00499 0.00099 -0.00879
Al4 0.00029 -0.00068 -0.00022
Al5 -0.00047 -0.00087 0.00120
Al6 -0.00085 -0.00059 -0.00020
Al7 -0.00106 -0.00222 0.00143
Al8 -0.00060 0.00036 0.00303
Al9 0.00178 0.00059 -0.00062
Al10 0.00015 -0.00054 -0.00043
Cl1 -0.00032 0.00044 -0.00036
Cl2 0.00048 -0.00171 -0.00124
Cl3 -0.00031 -0.00105 -0.00014
Cl4 -0.00087 0.00055 0.00044
Cl5 -0.00117 0.00133 -0.00061
Cl6 0.00105 -0.00034 -0.00031
Cl7 -0.00042 0.00062 0.00079
Cl8 0.00015 -0.00057 -0.00072
Cl9 0.00065 -0.01444 0.02846
Cl10 -0.00055 0.00030 0.00095
Cl11 -0.00001 0.00123 0.00017
Cl12 0.00094 0.00061 -0.00335
Cl13 -0.00074 0.00194 -0.00018
Cl14 0.00063 -0.00082 -0.00058
Cl15 0.00194 -0.00336 -0.00050
Cl16 -0.00208 0.00050 0.00104
Cl17 0.00033 -0.00050 -0.00025
Cl18 -0.01040 -0.00312 -0.00604
Cl19 0.00910 0.00024 -0.00773
Cl20 0.00028 -0.00048 -0.00058
Cl21 0.00100 -0.00027 0.00003
Cl22 -0.00001 -0.00008 0.00368
Cl23 -0.00063 -0.00007 0.00051
Cl24 0.00187 -0.00089 -0.00188
Cl25 -0.00028 0.00065 0.00026
Cl26 0.00026 -0.00031 0.00002
Cl27 0.00081 -0.00024 -0.00067
Cl28 -0.00021 0.00102 0.00055
Cl29 -0.00141 0.00128 0.00287
Cl30 0.00178 -0.00112 -0.00011
Cl31 0.00004 -0.00002 0.00027
Cl32 0.00047 -0.00055 -0.00090
Cl33 0.00103 -0.00041 -0.00048
Cl34 -0.00074 0.00046 0.00044
Cl35 -0.00056 0.00002 0.00006
Cl36 0.00254 -0.00049 -0.00159
Cl37 0.00024 0.00453 -0.00286
Cl38 0.00428 0.00382 -0.00051
Cl39 -0.00006 -0.00135 0.00003
Cl40 0.00050 -0.00179 -0.00078
Cl41 -0.00032 0.00093 0.00015
Cl42 -0.00019 0.00007 -0.00032
Bi1 -0.00118 0.01031 -0.00686
Bi2 0.00100 0.00134 0.00110
Bi3 -0.00095 0.00226 0.00095
Bi4 -0.00141 0.00067 0.00246

Cl10 moved by 0.01500 -0.00003 -0.00002
Al1 -0.00112 0.00101 -0.00041
Al2 -0.00247 -0.00457 0.00024
Al3 0.04702 -0.00188 -0.00150
Al4 0.00069 -0.00190 0.00099
Al5 -0.00140 -0.00047 0.00026
Al6 -0.00104 -0.00005 0.00070
Al7 0.00028 0.00216 -0.00412
Al8 -0.00069 0.00024 0.00150
Al9 0.01466 -0.00303 -0.01422
Al10 0.00125 -0.00011 -0.00065
Cl1 -0.00046 0.00036 0.00004
Cl2 0.00001 -0.00174 0.00003
Cl3 0.00010 -0.00086 -0.00016
Cl4 -0.00052 0.00022 0.00185
Cl5 -0.00117 0.00074 -0.00013
Cl6 0.00168 0.00017 0.00026
Cl7 0.00059 0.00243 -0.00019
Cl8 0.00128 -0.00082 -0.00182
Cl9 0.00246 -0.00088 -0.00043
Cl10 -0.11757 0.00414 0.01322
Cl11 -0.00146 0.00072 0.00053
Cl12 0.00188 -0.00042 0.00041
Cl13 -0.00025 0.00169 0.00082
Cl14 0.00082 -0.00089 -0.00248
Cl15 0.00143 -0.00328 -0.00042
Cl16 -0.00192 0.00060 0.00155
Cl17 0.01277 0.00605 0.01070
Cl18 0.01579 -0.00798 -0.02331
Cl19 0.00521 0.00065 0.01005
Cl20 0.00020 -0.00050 -0.00014
Cl21 0.00107 -0.00047 0.00003
Cl22 0.00015 0.00077 0.00061
Cl23 -0.00003 -0.00002 0.00041
Cl24 0.00197 -0.00076 -0.00050
Cl25 -0.00185 -0.00118 0.00536
Cl26 0.00041 0.00019 -0.00035
Cl27 0.00093 -0.00032 -0.00042
Cl28 -0.00011 0.00121 0.00110
Cl29 0.01416 0.01339 -0.00227
Cl30 0.00545 -0.00227 0.00001
Cl31 -0.00005 -0.00012 0.00014
Cl32 0.00064 -0.00082 -0.00020
Cl33 0.00030 -0.00101 0.00022
Cl34 -0.00105 0.00040 0.00014
Cl35 -0.00092 -0.00032 0.00038
Cl36 0.00249 -0.00047 -0.00137
Cl37 0.00011 0.00098 -0.00046
Cl38 0.00862 -0.00942 0.00483
Cl39 -0.00104 0.00302 0.00184
Cl40 0.00109 0.00107 0.00065
Cl41 0.00009 0.00107 -0.00010
Cl42 -0.00076 -0.00002 -0.00062
Bi1 -0.00762 -0.00076 0.00143
Bi2 -0.00061 0.00105 -0.00208
Bi3 -0.00055 0.00226 -0.00042
Bi4 -0.00094 0.00072 -0.00150

Cl10 moved by -0.01500 0.00003 0.00002
Al1 -0.00027 0.00109 -0.00129
Al2 0.00162 0.00581 -0.00045
Al3 -0.05475 0.00275 0.00465
Al4 0.00006 0.00085 -0.00063
Al5 0.00132 -0.00059 0.00126
Al6 0.00019 -0.00147 -0.00005
Al7 -0.00219 -0.00063 0.00354
Al8 -0.00050 -0.00007 0.00073
Al9 -0.01662 0.00531 0.01481
Al10 -0.00041 0.00023 -0.00065
Cl1 -0.00019 0.00020 -0.00010
Cl2 0.00200 -0.00194 -0.00055
Cl3 -0.00048 -0.00117 -0.00005
Cl4 -0.00073 0.00064 0.00047
Cl5 -0.00176 0.00138 -0.00021
Cl6 0.00047 -0.00095 -0.00083
Cl7 -0.00098 -0.00178 0.00130
Cl8 -0.00039 0.00044 0.00077
Cl9 -0.00143 -0.00193 -0.00030
Cl10 0.12222 -0.00386 -0.01351
Cl11 0.00072 0.00050 0.00031
Cl12 0.00048 -0.00058 -0.00141
Cl13 -0.00112 0.00193 -0.00026
Cl14 0.00076 -0.00114 -0.00135
Cl15 0.00242 -0.00350 -0.00035
Cl16 -0.00209 0.00052 0.00110
Cl17 -0.01286 -0.00681 -0.01042
Cl18 -0.01410 0.00568 0.02111
Cl19 -0.00633 -0.00078 -0.00890
Cl20 0.00038 -0.00054 -0.00038
Cl21 0.00095 -0.00009 -0.00018
Cl22 -0.00131 0.00068 0.00043
Cl23 -0.00091 -0.00007 0.00053
Cl24 0.00160 -0.00085 -0.00227
Cl25 0.00168 0.00194 -0.00432
Cl26 0.00019 -0.00082 -0.00012
Cl27 0.00010 -0.00038 -0.00045
Cl28 0.00029 0.00108 0.00100
Cl29 -0.01412 -0.01265 0.00267
Cl30 -0.00353 0.00090 -0.00092
Cl31 -0.00023 0.00033 0.00012
Cl32 0.00031 -0.00058 -0.00067
Cl33 0.00150 -0.00033 -0.00084
Cl34 -0.00059 0.00035 0.00065
Cl35 -0.00023 0.00017 -0.00012
Cl36 0.00276 -0.00035 -0.00117
Cl37 -0.00026 0.00022 0.00033
Cl38 -0.00767 0.00845 -0.00610
Cl39 0.00186 -0.00527 -0.00208
Cl40 -0.00134 -0.00011 0.00027
Cl41 -0.00081 0.00068 0.00026
Cl42 0.00019 -0.00016 -0.00040
Bi1 0.00692 0.00218 0.00035
Bi2 0.00114 0.00132 0.00046
Bi3 -0.00172 0.00237 0.00030
Bi4 -0.00222 0.00140 0.00391

Cl10 moved by 0.00360 0.01456 0.00002
Al1 -0.00045 0.00114 -0.00106
Al2 -0.00441 -0.00093 0.00079
Al3 0.00731 0.00807 0.00333
Al4 0.00036 -0.00151 0.00109
Al5 -0.00078 -0.00084 0.00034
Al6 -0.00065 -0.00119 -0.00006
Al7 -0.00140 0.00312 0.00046
Al8 -0.00050 -0.00048 0.00138
Al9 0.00169 0.01146 0.00915
Al10 0.00039 0.00024 -0.00065
Cl1 -0.00033 0.00032 0.00004
Cl2 0.00083 -0.00250 0.00079
Cl3 -0.00023 -0.00114 -0.00005
Cl4 -0.00048 0.00026 0.00158
Cl5 -0.00142 0.00116 -0.00024
Cl6 0.00184 -0.00015 0.00021
Cl7 0.00084 0.00144 -0.00033
Cl8 0.00021 -0.00017 -0.00027
Cl9 0.00084 -0.00203 -0.00049
Cl10 -0.02548 -0.04996 -0.01674
Cl11 -0.00042 0.00125 -0.00141
Cl12 0.00136 -0.00072 -0.00048
Cl13 -0.00053 0.00174 0.00072
Cl14 0.00073 -0.00075 -0.00263
Cl15 0.00206 -0.00332 -0.00032
Cl16 -0.00199 0.00057 0.00144
Cl17 0.00585 0.00060 0.00432
Cl18 -0.00245 -0.00524 -0.00118
Cl19 0.00360 -0.00144 0.00584
Cl20 0.00031 -0.00039 -0.00012
Cl21 0.00109 0.00075 0.00014
Cl22 -0.00032 0.00083 0.00066
Cl23 -0.00046 -0.00021 0.00057
Cl24 0.00153 -0.00080 -0.00188
Cl25 -0.00085 0.00174 -0.00716
Cl26 0.00070 0.00032 -0.00086
Cl27 0.00073 -0.00009 -0.00045
Cl28 -0.00004 0.00136 0.00132
Cl29 0.01688 0.01250 -0.00268
Cl30 0.00198 0.00047 -0.00006
Cl31 -0.00013 0.00016 0.00021
Cl32 0.00059 -0.00079 -0.00011
Cl33 0.00103 -0.00067 -0.00039
Cl34 -0.00088 0.00044 0.00032
Cl35 -0.00055 -0.00017 0.00009
Cl36 0.00260 -0.00031 -0.00124
Cl37 -0.00002 0.00113 -0.00043
Cl38 -0.00553 0.00294 -0.00372
Cl39 0.00409 0.01387 0.00907
Cl40 0.00028 0.00070 0.00048
Cl41 -0.00021 0.00126 -0.00009
Cl42 -0.00037 -0.00021 -0.00063
Bi1 -0.00584 0.00035 0.00161
Bi2 -0.00006 0.00156 -0.00157
Bi3 -0.00121 0.00203 -0.00054
Bi4 -0.00175 0.00220 0.00192

Cl10 moved by -0.00360 -0.01456 -0.00002
Al1 -0.00095 0.00096 -0.00063
Al2 0.00348 0.00221 -0.00097
Al3 -0.00945 -0.00712 -0.00001
Al4 0.00039 0.00047 -0.00072
Al5 0.00070 -0.00021 0.00119
Al6 -0.00019 -0.00033 0.00070
Al7 -0.00052 -0.00161 -0.00108
Al8 -0.00068 0.00065 0.00084
Al9 -0.00367 -0.00930 -0.00831
Al10 0.00045 -0.00009 -0.00066
Cl1 -0.00032 0.00023 -0.00009
Cl2 0.00117 -0.00118 -0.00131
Cl3 -0.00015 -0.00088 -0.00016
Cl4 -0.00077 0.00060 0.00073
Cl5 -0.00151 0.00096 -0.00010
Cl6 0.00032 -0.00063 -0.00077
Cl7 -0.00121 -0.00081 0.00143
Cl8 0.00066 -0.00021 -0.00075
Cl9 0.00021 -0.00078 -0.00024
Cl10 0.02443 0.05022 0.01621
Cl11 -0.00032 -0.00002 0.00219
Cl12 0.00100 -0.00028 -0.00051
Cl13 -0.00085 0.00188 -0.00017
Cl14 0.00085 -0.00128 -0.00120
Cl15 0.00177 -0.00347 -0.00045
Cl16 -0.00201 0.00055 0.00121
Cl17 -0.00614 -0.00149 -0.00427
Cl18 0.00452 0.00272 -0.00165
Cl19 -0.00468 0.00137 -0.00457
Cl20 0.00027 -0.00064 -0.00040
Cl21 0.00092 -0.00135 -0.00031
Cl22 -0.00084 0.00061 0.00038
Cl23 -0.00049 0.00013 0.00037
Cl24 0.00205 -0.00081 -0.00086
Cl25 0.00071 -0.00103 0.00840
Cl26 -0.00010 -0.00094 0.00038
Cl27 0.00032 -0.00061 -0.00042
Cl28 0.00022 0.00092 0.00078
Cl29 -0.01708 -0.01179 0.00310
Cl30 -0.00013 -0.00179 -0.00086
Cl31 -0.00015 0.00005 0.00005
Cl32 0.00036 -0.00061 -0.00076
Cl33 0.00077 -0.00067 -0.00022
Cl34 -0.00076 0.00031 0.00047
Cl35 -0.00060 0.00002 0.00017
Cl36 0.00264 -0.00052 -0.00130
Cl37 -0.00013 0.00007 0.00030
Cl38 0.00656 -0.00410 0.00253
Cl39 -0.00315 -0.01557 -0.00895
Cl40 -0.00053 0.00026 0.00043
Cl41 -0.00051 0.00049 0.00024
Cl42 -0.00020 0.00003 -0.00039
Bi1 0.00519 0.00107 0.00017
Bi2 0.00059 0.00081 -0.00005
Bi3 -0.00105 0.00260 0.00041
Bi4 -0.00140 -0.00009 0.00045

Cl10 moved by 0.00007 0.00065 0.01499
Al1 -0.00155 0.00090 -0.00276
Al2 -0.00300 -0.00156 0.00189
Al3 -0.01601 0.00284 0.01755
Al4 0.00022 -0.00175 0.00173
Al5 -0.00021 -0.00080 0.00000
Al6 0.00043 -0.00135 0.00002
Al7 -0.00194 0.00503 -0.00363
Al8 -0.00076 -0.00052 0.00159
Al9 -0.00375 0.01618 0.05597
Al10 0.00088 0.00213 -0.00140
Cl1 -0.00032 -0.00041 0.00112
Cl2 0.00108 -0.00186 0.00140
Cl3 0.00004 -0.00097 0.00009
Cl4 -0.00021 0.00026 0.00262
Cl5 -0.00153 0.00141 -0.00025
Cl6 0.00160 -0.00014 0.00004
Cl7 -0.00005 0.00031 -0.00057
Cl8 -0.00046 0.00052 0.00130
Cl9 0.00100 -0.00148 -0.00145
Cl10 0.01218 -0.02308 -0.12308
Cl11 -0.00057 -0.00303 0.00378
Cl12 0.00213 -0.00066 0.00071
Cl13 -0.00054 0.00186 0.00158
Cl14 0.00085 -0.00103 -0.00264
Cl15 0.00123 -0.00395 -0.00004
Cl16 -0.00158 0.00062 0.00217
Cl17 0.00862 0.00273 0.00460
Cl18 -0.02180 0.00405 0.01178
Cl19 0.01138 -0.00011 0.01381
Cl20 0.00030 -0.00062 0.00045
Cl21 0.00086 0.00086 -0.00023
Cl22 -0.00064 0.00066 0.00022
Cl23 -0.00035 -0.00019 0.00091
Cl24 0.00252 -0.00073 0.00096
Cl25 0.00110 -0.00796 0.01934
Cl26 0.00071 0.00037 -0.00131
Cl27 0.00065 -0.00020 -0.00039
Cl28 -0.00001 0.00136 0.00145
Cl29 0.00140 0.00113 -0.00223
Cl30 0.00116 -0.00088 -0.00069
Cl31 -0.00014 0.00014 0.00065
Cl32 0.00059 -0.00094 0.00032
Cl33 0.00095 -0.00116 -0.00004
Cl34 -0.00093 0.00047 0.00046
Cl35 -0.00119 -0.00084 0.00074
Cl36 0.00251 -0.00029 -0.00105
Cl37 0.00001 0.00108 -0.00071
Cl38 0.00513 -0.00540 -0.00043
Cl39 0.00336 0.00903 0.00358
Cl40 0.00007 0.00075 0.00029
Cl41 -0.00041 0.00111 -0.00007
Cl42 -0.00046 -0.00023 -0.00084
Bi1 -0.00163 0.00041 0.00266
Bi2 -0.00090 0.00142 -0.00399
Bi3 -0.00048 0.00337 -0.00195
Bi4 -0.00153 0.00114 -0.00602

Cl10 moved by -0.00007 -0.00065 -0.01499
Al1 0.00015 0.00119 0.00105
Al2 0.00209 0.00282 -0.00209
Al3 0.01392 -0.00198 -0.01423
Al4 0.00052 0.00070 -0.00137
Al5 0.00013 -0.00026 0.00153
Al6 -0.00129 -0.00017 0.00060
Al7 0.00004 -0.00353 0.00299
Al8 -0.00043 0.00067 0.00066
Al9 0.00200 -0.01212 -0.05008
Al10 -0.00004 -0.00202 0.00009
Cl1 -0.00033 0.00098 -0.00118
Cl2 0.00092 -0.00181 -0.00192
Cl3 -0.00042 -0.00105 -0.00030
Cl4 -0.00104 0.00060 -0.00030
Cl5 -0.00140 0.00071 -0.00010
Cl6 0.00055 -0.00065 -0.00061
Cl7 -0.00037 0.00028 0.00168
Cl8 0.00138 -0.00091 -0.00235
Cl9 0.00004 -0.00134 0.00072
Cl10 -0.01333 0.02155 0.11745
Cl11 -0.00018 0.00439 -0.00309
Cl12 0.00023 -0.00034 -0.00170
Cl13 -0.00083 0.00175 -0.00103
Cl14 0.00073 -0.00099 -0.00121
Cl15 0.00260 -0.00284 -0.00073
Cl16 -0.00242 0.00050 0.00048
Cl17 -0.00882 -0.00357 -0.00453
Cl18 0.02326 -0.00639 -0.01429
Cl19 -0.01273 -0.00003 -0.01276
Cl20 0.00028 -0.00041 -0.00097
Cl21 0.00116 -0.00143 0.00009
Cl22 -0.00052 0.00078 0.00082
Cl23 -0.00059 0.00010 0.00002
Cl24 0.00106 -0.00087 -0.00369
Cl25 -0.00121 0.00839 -0.01769
Cl26 -0.00010 -0.00099 0.00084
Cl27 0.00039 -0.00049 -0.00048
Cl28 0.00019 0.00092 0.00065
Cl29 -0.00099 0.00001 0.00254
Cl30 0.00072 -0.00041 -0.00021
Cl31 -0.00014 0.00007 -0.00039
Cl32 0.00036 -0.00045 -0.00119
Cl33 0.00084 -0.00018 -0.00057
Cl34 -0.00070 0.00028 0.00033
Cl35 0.00002 0.00068 -0.00048
Cl36 0.00273 -0.00054 -0.00150
Cl37 -0.00015 0.00013 0.00058
Cl38 -0.00398 0.00418 -0.00067
Cl39 -0.00246 -0.01103 -0.00375
Cl40 -0.00032 0.00021 0.00062
Cl41 -0.00031 0.00064 0.00022
Cl42 -0.00011 0.00005 -0.00018
Bi1 0.00083 0.00101 -0.00087
Bi2 0.00143 0.00095 0.00237
Bi3 -0.00177 0.00127 0.00183
Bi4 -0.00162 0.00095 0.00832

Cl11 moved by 0.01500 -0.00003 -0.00002
Al1 -0.00120 0.00157 -0.00062
Al2 -0.00042 0.00073 -0.00214
Al3 0.00010 -0.00263 0.00483
Al4 -0.00154 -0.00292 -0.00439
Al5 -0.00035 -0.00029 0.00045
Al6 -0.00170 -0.00076 0.00009
Al7 0.04667 -0.00277 0.00126
Al8 -0.00034 0.00010 0.00123
Al9 -0.00025 0.00132 0.00027
Al10 0.01640 -0.01476 0.00355
Cl1 -0.00249 0.00377 -0.00368
Cl2 0.00091 -0.00172 -0.00032
Cl3 0.00487 -0.00175 -0.00241
Cl4 0.01219 0.00477 0.01394
Cl5 -0.00138 0.00091 -0.00011
Cl6 0.00128 -0.00046 -0.00018
Cl7 0.00131 0.00101 0.00365
Cl8 0.00075 -0.00073 -0.00043
Cl9 0.00121 -0.00068 -0.00077
Cl10 -0.00167 0.00039 -0.00033
Cl11 -0.11745 0.01403 -0.00592
Cl12 0.00307 -0.00021 0.00024
Cl13 -0.00061 0.00163 0.00080
Cl14 0.00080 -0.00096 -0.00211
Cl15 0.00196 -0.00202 -0.00049
Cl16 -0.00197 0.00047 0.00126
Cl17 -0.00026 -0.00068 0.00019
Cl18 0.00032 -0.00092 -0.00191
Cl19 0.00496 0.00769 -0.00260
Cl20 -0.00076 -0.00021 -0.00039
Cl21 0.00156 0.00049 0.00023
Cl22 -0.00014 0.00061 0.00031
Cl23 0.00011 0.00017 0.00038
Cl24 0.00175 -0.00088 -0.00165
Cl25 -0.00017 0.00041 0.00051
Cl26 0.00039 -0.00012 0.00021
Cl27 0.00066 -0.00038 -0.00040
Cl28 -0.00024 0.00118 0.00078
Cl29 0.00015 0.00109 -0.00034
Cl30 0.00134 -0.00056 -0.00026
Cl31 0.00005 0.00016 -0.00006
Cl32 0.00058 -0.00107 -0.00017
Cl33 0.01556 -0.02237 0.00512
Cl34 0.01160 0.01273 0.00069
Cl35 -0.00066 0.00017 0.00006
Cl36 0.00217 -0.00046 -0.00116
Cl37 -0.00009 0.00082 -0.00025
Cl38 0.01027 -0.00016 -0.01183
Cl39 0.00011 -0.00132 0.00008
Cl40 0.00039 0.00047 0.00094
Cl41 0.00079 0.00136 0.00051
Cl42 -0.00197 0.00335 0.00193
Bi1 -0.00088 -0.00017 0.00147
Bi2 -0.00653 0.00037 -0.00215
Bi3 0.00008 -0.00028 0.00056
Bi4 -0.00131 0.00052 0.00152

Cl11 moved by -0.01500 0.00003 0.00002
Al1 -0.00021 0.00054 -0.00109
Al2 -0.00048 0.00052 0.00193
Al3 -0.00223 0.00350 -0.00140
Al4 0.00234 0.00186 0.00474
Al5 0.00027 -0.00078 0.00108
Al6 0.00085 -0.00077 0.00054
Al7 -0.05415 0.00401 -0.00201
Al8 -0.00085 0.00006 0.00099
Al9 -0.00182 0.00097 0.00037
Al10 -0.01546 0.01483 -0.00485
Cl1 0.00184 -0.00333 0.00379
Cl2 0.00110 -0.00196 -0.00018
Cl3 -0.00516 -0.00031 0.00212
Cl4 -0.01359 -0.00399 -0.01185
Cl5 -0.00154 0.00122 -0.00023
Cl6 0.00087 -0.00032 -0.00039
Cl7 -0.00167 -0.00038 -0.00247
Cl8 0.00013 0.00034 -0.00058
Cl9 -0.00018 -0.00213 0.00003
Cl10 0.00052 -0.00006 0.00006
Cl11 0.12245 -0.01281 0.00696
Cl12 -0.00070 -0.00078 -0.00124
Cl13 -0.00076 0.00199 -0.00025
Cl14 0.00078 -0.00106 -0.00173
Cl15 0.00187 -0.00479 -0.00028
Cl16 -0.00204 0.00065 0.00139
Cl17 -0.00007 -0.00020 -0.00019
Cl18 0.00158 -0.00153 -0.00075
Cl19 -0.00608 -0.00792 0.00393
Cl20 0.00134 -0.00083 -0.00012
Cl21 0.00045 -0.00105 -0.00037
Cl22 -0.00101 0.00083 0.00072
Cl23 -0.00105 -0.00025 0.00056
Cl24 0.00183 -0.00072 -0.00110
Cl25 0.00002 0.00027 0.00071
Cl26 0.00021 -0.00049 -0.00070
Cl27 0.00039 -0.00032 -0.00047
Cl28 0.00042 0.00111 0.00132
Cl29 0.00009 -0.00008 0.00069
Cl30 0.00052 -0.00074 -0.00065
Cl31 -0.00033 0.00006 0.00032
Cl32 0.00037 -0.00032 -0.00070
Cl33 -0.01397 0.02150 -0.00584
Cl34 -0.01302 -0.01168 0.00007
Cl35 -0.00051 -0.00034 0.00020
Cl36 0.00308 -0.00037 -0.00138
Cl37 -0.00005 0.00038 0.00012
Cl38 -0.00937 -0.00097 0.01089
Cl39 0.00078 -0.00079 -0.00025
Cl40 -0.00065 0.00050 -0.00001
Cl41 -0.00151 0.00039 -0.00036
Cl42 0.00134 -0.00366 -0.00304
Bi1 0.00017 0.00162 0.00032
Bi2 0.00704 0.00199 0.00051
Bi3 -0.00235 0.00499 -0.00072
Bi4 -0.00183 0.00161 0.00082

Cl11 moved by 0.00360 0.01456 0.00002
Al1 -0.00004 -0.00045 -0.00084
Al2 -0.00042 0.00171 -0.00083
Al3 -0.00215 -0.00026 0.00717
Al4 -0.00386 -0.00083 -0.00324
Al5 -0.00023 0.00004 0.00060
Al6 -0.00110 -0.00240 0.00012
Al7 -0.00346 0.01510 -0.00255
Al8 -0.00001 0.00026 0.00173
Al9 -0.00043 0.00229 0.00206
Al10 0.00136 0.05186 -0.01077
Cl1 -0.00052 0.00797 -0.01223
Cl2 0.00097 -0.00178 -0.00041
Cl3 0.00086 -0.00088 -0.00033
Cl4 0.00919 0.00128 0.00997
Cl5 -0.00156 0.00072 -0.00014
Cl6 0.00122 -0.00057 -0.00027
Cl7 0.00075 -0.00049 0.00202
Cl8 0.00026 0.00108 -0.00068
Cl9 0.00138 -0.00082 -0.00108
Cl10 -0.00073 0.00082 -0.00377
Cl11 -0.01615 -0.11513 0.01822
Cl12 0.00194 -0.00141 -0.00036
Cl13 -0.00069 0.00149 0.00076
Cl14 0.00074 -0.00076 -0.00210
Cl15 0.00239 -0.00154 -0.00066
Cl16 -0.00199 0.00071 0.00155
Cl17 -0.00040 -0.00083 0.00000
Cl18 0.00101 -0.00126 -0.00186
Cl19 0.01131 0.01132 -0.00553
Cl20 0.00003 0.00114 -0.00134
Cl21 0.00188 0.00080 -0.00003
Cl22 -0.00056 0.00102 0.00081
Cl23 -0.00026 0.00042 0.00038
Cl24 0.00144 0.00107 0.00025
Cl25 -0.00017 0.00062 0.00030
Cl26 0.00080 -0.00073 0.00062
Cl27 0.00050 -0.00047 -0.00044
Cl28 -0.00032 0.00112 0.00034
Cl29 0.00057 0.00180 -0.00074
Cl30 0.00120 -0.00040 -0.00020
Cl31 -0.00008 0.00111 -0.00004
Cl32 0.00060 -0.00134 -0.00018
Cl33 -0.01723 0.00708 -0.00340
Cl34 0.01090 0.00899 0.00033
Cl35 -0.00008 0.00080 -0.00006
Cl36 0.00229 -0.00052 -0.00167
Cl37 -0.00016 0.00097 -0.00024
Cl38 0.00329 -0.00292 -0.00390
Cl39 0.00012 -0.00168 -0.00008
Cl40 0.00015 0.00031 0.00058
Cl41 0.00017 0.00129 0.00047
Cl42 0.00304 0.01424 0.00932
Bi1 -0.00117 -0.00107 0.00102
Bi2 -0.00380 0.00150 -0.00134
Bi3 -0.00065 -0.00233 0.00244
Bi4 -0.00216 -0.00006 0.00024

Cl11 moved by -0.00360 -0.01456 -0.00002
Al1 -0.00137 0.00254 -0.00088
Al2 -0.00049 -0.00044 0.00064
Al3 0.00002 0.00104 -0.00376
Al4 0.00457 -0.00020 0.00359
Al5 0.00015 -0.00110 0.00092
Al6 0.00024 0.00087 0.00052
Al7 0.00120 -0.01358 0.00194
Al8 -0.00117 -0.00009 0.00050
Al9 -0.00163 0.00000 -0.00142
Al10 -0.00038 -0.04653 0.00805
Cl1 -0.00014 -0.00739 0.01204
Cl2 0.00104 -0.00190 -0.00010
Cl3 -0.00126 -0.00114 0.00014
Cl4 -0.01043 -0.00036 -0.00766
Cl5 -0.00137 0.00141 -0.00020
Cl6 0.00094 -0.00022 -0.00030
Cl7 -0.00116 0.00107 -0.00090
Cl8 0.00063 -0.00146 -0.00033
Cl9 -0.00036 -0.00199 0.00035
Cl10 -0.00042 -0.00051 0.00357
Cl11 0.01571 0.11101 -0.01607
Cl12 0.00043 0.00042 -0.00063
Cl13 -0.00069 0.00213 -0.00021
Cl14 0.00085 -0.00127 -0.00174
Cl15 0.00144 -0.00524 -0.00010
Cl16 -0.00201 0.00041 0.00110
Cl17 0.00007 -0.00005 -0.00001
Cl18 0.00089 -0.00118 -0.00081
Cl19 -0.01271 -0.01171 0.00696
Cl20 0.00054 -0.00218 0.00083
Cl21 0.00014 -0.00135 -0.00011
Cl22 -0.00061 0.00042 0.00022
Cl23 -0.00069 -0.00050 0.00056
Cl24 0.00215 -0.00275 -0.00305
Cl25 0.00002 0.00006 0.00092
Cl26 -0.00019 0.00010 -0.00109
Cl27 0.00054 -0.00023 -0.00042
Cl28 0.00049 0.00117 0.00175
Cl29 -0.00033 -0.00079 0.00109
Cl30 0.00066 -0.00090 -0.00071
Cl31 -0.00019 -0.00090 0.00030
Cl32 0.00035 -0.00006 -0.00068
Cl33 0.01885 -0.00848 0.00277
Cl34 -0.01225 -0.00804 0.00043
Cl35 -0.00108 -0.00096 0.00031
Cl36 0.00295 -0.00030 -0.00087
Cl37 0.00002 0.00023 0.00010
Cl38 -0.00208 0.00179 0.00260
Cl39 0.00077 -0.00044 -0.00009
Cl40 -0.00040 0.00066 0.00033
Cl41 -0.00089 0.00046 -0.00032
Cl42 -0.00357 -0.01406 -0.01006
Bi1 0.00047 0.00250 0.00077
Bi2 0.00430 0.00087 -0.00030
Bi3 -0.00160 0.00697 -0.00258
Bi4 -0.00099 0.00217 0.00211

Cl11 moved by 0.00007 0.00065 0.01499
Al1 -0.00123 0.00083 -0.00019
Al2 -0.00055 0.00075 -0.00082
Al3 -0.00122 0.00270 0.00038
Al4 -0.00163 -0.00014 0.00081
Al5 -0.00017 -0.00045 -0.00012
Al6 -0.00068 -0.00065 0.00073
Al7 0.00505 -0.00062 0.00836
Al8 -0.00097 0.00019 0.00005
Al9 -0.00143 0.00107 -0.00097
Al10 0.00134 -0.01053 0.01004
Cl1 -0.00040 -0.01156 0.01321
Cl2 0.00100 -0.00195 0.00029
Cl3 -0.00034 -0.00015 0.00057
Cl4 0.01166 0.00377 0.00970
Cl5 -0.00138 0.00102 0.00000
Cl6 0.00110 -0.00034 0.00012
Cl7 0.00118 0.00058 0.00171
Cl8 0.00055 -0.00034 -0.00076
Cl9 0.00005 -0.00199 -0.00013
Cl10 -0.00047 -0.00174 0.00328
Cl11 -0.00692 0.01481 -0.05268
Cl12 0.00099 -0.00058 -0.00132
Cl13 -0.00072 0.00168 0.00060
Cl14 0.00082 -0.00112 -0.00152
Cl15 0.00123 -0.00469 0.00002
Cl16 -0.00209 0.00056 0.00118
Cl17 -0.00013 -0.00046 0.00012
Cl18 0.00119 -0.00127 -0.00080
Cl19 -0.00279 -0.00267 0.00045
Cl20 0.00020 -0.00073 -0.00100
Cl21 0.00138 -0.00020 -0.00018
Cl22 -0.00064 0.00064 0.00040
Cl23 -0.00034 0.00026 0.00027
Cl24 0.00185 -0.00002 -0.00130
Cl25 -0.00003 0.00017 0.00108
Cl26 0.00045 -0.00045 0.00006
Cl27 0.00054 -0.00037 -0.00024
Cl28 0.00040 0.00107 0.00150
Cl29 -0.00004 0.00046 0.00030
Cl30 0.00087 -0.00065 -0.00048
Cl31 -0.00007 0.00006 -0.00018
Cl32 0.00049 -0.00089 -0.00017
Cl33 0.00512 -0.00433 -0.00337
Cl34 -0.00179 -0.00068 -0.00108
Cl35 -0.00086 -0.00056 0.00026
Cl36 0.00300 -0.00027 -0.00095
Cl37 -0.00006 0.00042 0.00045
Cl38 -0.00998 -0.00056 0.00776
Cl39 0.00057 -0.00115 -0.00012
Cl40 -0.00010 0.00051 0.00089
Cl41 -0.00034 0.00082 -0.00004
Cl42 0.00177 0.00934 0.00337
Bi1 0.00017 0.00128 0.00031
Bi2 -0.00300 0.00124 -0.00001
Bi3 -0.00191 0.00645 -0.00072
Bi4 -0.00066 0.00143 0.00089

Cl11 moved by -0.00007 -0.00065 -0.01499
Al1 -0.00017 0.00128 -0.00152
Al2 -0.00036 0.00051 0.00063
Al3 -0.00091 -0.00184 0.00306
Al4 0.00238 -0.00090 -0.00044
Al5 0.00009 -0.00061 0.00164
Al6 -0.00017 -0.00086 -0.00009
Al7 -0.00665 0.00206 -0.00884
Al8 -0.00021 -0.00003 0.00218
Al9 -0.00064 0.00122 0.00161
Al10 -0.00040 0.01057 -0.01112
Cl1 -0.00023 0.01242 -0.01360
Cl2 0.00101 -0.00173 -0.00079
Cl3 0.00000 -0.00190 -0.00080
Cl4 -0.01316 -0.00298 -0.00752
Cl5 -0.00155 0.00111 -0.00035
Cl6 0.00105 -0.00044 -0.00068
Cl7 -0.00155 0.00002 -0.00058
Cl8 0.00032 -0.00004 -0.00025
Cl9 0.00098 -0.00082 -0.00060
Cl10 -0.00069 0.00197 -0.00342
Cl11 0.00601 -0.01353 0.05336
Cl12 0.00139 -0.00041 0.00033
Cl13 -0.00066 0.00193 -0.00005
Cl14 0.00077 -0.00090 -0.00232
Cl15 0.00262 -0.00207 -0.00079
Cl16 -0.00191 0.00056 0.00147
Cl17 -0.00020 -0.00042 -0.00013
Cl18 0.00071 -0.00118 -0.00187
Cl19 0.00174 0.00258 0.00082
Cl20 0.00038 -0.00032 0.00049
Cl21 0.00064 -0.00036 0.00004
Cl22 -0.00052 0.00080 0.00063
Cl23 -0.00060 -0.00034 0.00067
Cl24 0.00172 -0.00160 -0.00145
Cl25 -0.00011 0.00051 0.00015
Cl26 0.00015 -0.00017 -0.00054
Cl27 0.00050 -0.00033 -0.00062
Cl28 -0.00023 0.00122 0.00059
Cl29 0.00028 0.00056 0.00004
Cl30 0.00099 -0.00065 -0.00043
Cl31 -0.00021 0.00014 0.00044
Cl32 0.00047 -0.00051 -0.00069
Cl33 -0.00318 0.00286 0.00283
Cl34 0.00013 0.00142 0.00188
Cl35 -0.00030 0.00040 0.00000
Cl36 0.00224 -0.00056 -0.00160
Cl37 -0.00008 0.00078 -0.00058
Cl38 0.01084 -0.00058 -0.00882
Cl39 0.00033 -0.00097 -0.00006
Cl40 -0.00015 0.00046 0.00002
Cl41 -0.00038 0.00093 0.00020
Cl42 -0.00233 -0.00938 -0.00438
Bi1 -0.00087 0.00016 0.00149
Bi2 0.00353 0.00112 -0.00163
Bi3 -0.00034 -0.00184 0.00057
Bi4 -0.00250 0.00068 0.00144

Cl12 moved by 0.01500 -0.00003 -0.00002
Al1 -0.00295 -0.00161 -0.00044
Al2 -0.00133 0.00072 -0.00034
Al3 -0.00011 0.00243 -0.00286
Al4 -0.00072 0.00039 0.00082
Al5 0.00041 0.00196 -0.00148
Al6 -0.00036 -0.00125 0.00100
Al7 0.04596 -0.00186 -0.00071
Al8 0.00002 0.00037 0.00077
Al9 -0.00188 0.00110 -0.00057
Al10 -0.00590 -0.00024 -0.00047
Cl1 0.00004 0.00051 -0.00077
Cl2 0.00117 -0.00205 -0.00027
Cl3 0.00230 0.00212 0.00371
Cl4 0.00948 -0.00618 -0.01722
Cl5 -0.00220 0.00066 0.00009
Cl6 0.00165 -0.00051 0.00035
Cl7 0.00025 0.00001 -0.00009
Cl8 0.00057 0.00046 -0.00102
Cl9 -0.00068 -0.00160 -0.00011
Cl10 0.00013 0.00017 0.00082
Cl11 0.00151 0.00093 0.00019
Cl12 -0.09895 0.00567 0.00735
Cl13 0.00076 0.00035 0.00665
Cl14 0.00068 -0.00094 -0.00164
Cl15 0.00190 -0.00324 -0.00051
Cl16 -0.00132 0.00094 0.00173
Cl17 0.00043 -0.00035 0.00009
Cl18 0.00106 -0.00149 -0.00049
Cl19 0.00711 -0.00902 0.00631
Cl20 0.00141 0.00058 -0.00110
Cl21 0.00139 -0.00034 -0.00017
Cl22 -0.00097 0.00084 0.00049
Cl23 0.00014 0.00209 0.00028
Cl24 0.00298 -0.00053 -0.00143
Cl25 0.00004 0.00019 0.00087
Cl26 0.00050 -0.00057 -0.00001
Cl27 0.00018 -0.00073 -0.00010
Cl28 -0.00010 0.00101 0.00084
Cl29 -0.00050 -0.00007 0.00088
Cl30 0.00061 -0.00069 -0.00071
Cl31 0.00012 0.00042 -0.00010
Cl32 0.00049 -0.00066 0.00129
Cl33 0.01529 0.00940 -0.00164
Cl34 0.00158 -0.00018 0.00013
Cl35 -0.00037 -0.00014 0.00009
Cl36 0.00238 -0.00046 -0.00142
Cl37 -0.00019 0.00053 0.00027
Cl38 0.00714 -0.00026 0.01062
Cl39 0.00108 -0.00095 -0.00004
Cl40 0.00004 0.00010 0.00124
Cl41 -0.00035 0.00009 -0.00017
Cl42 0.00100 0.00001 -0.00034
Bi1 0.00072 0.00096 0.00034
Bi2 0.01037 -0.00235 -0.01342
Bi3 -0.00100 0.00148 0.00136
Bi4 -0.00299 0.00180 0.00108

Cl12 moved by -0.01500 0.00003 0.00002
Al1 0.00151 0.00375 -0.00127
Al2 0.00040 0.00055 0.00012
Al3 -0.00202 -0.00157 0.00626
Al4 0.00145 -0.00143 -0.00047
Al5 -0.00048 -0.00293 0.00299
Al6 -0.00050 -0.00027 -0.00037
Al7 -0.04254 0.00317 0.00054
Al8 -0.00119 -0.00020 0.00145
Al9 -0.00019 0.00119 0.00121
Al10 0.00673 0.00039 -0.00083
Cl1 -0.00068 0.00005 0.00071
Cl2 0.00085 -0.00163 -0.00025
Cl3 -0.00281 -0.00425 -0.00407
Cl4 -0.01047 0.00692 0.01919
Cl5 -0.00074 0.00145 -0.00043
Cl6 0.00052 -0.00028 -0.00090
Cl7 -0.00068 0.00059 0.00123
Cl8 0.00030 -0.00084 0.00001
Cl9 0.00170 -0.00121 -0.00063
Cl10 -0.00128 0.00015 -0.00108
Cl11 -0.00226 0.00030 0.00063
Cl12 0.09561 -0.00654 -0.00879
Cl13 -0.00211 0.00322 -0.00591
Cl14 0.00091 -0.00108 -0.00219
Cl15 0.00193 -0.00353 -0.00026
Cl16 -0.00267 0.00018 0.00092
Cl17 -0.00075 -0.00054 -0.00009
Cl18 0.00085 -0.00096 -0.00218
Cl19 -0.00804 0.00872 -0.00493
Cl20 -0.00082 -0.00160 0.00057
Cl21 0.00063 -0.00021 0.00003
Cl22 -0.00019 0.00060 0.00054
Cl23 -0.00105 -0.00214 0.00063
Cl24 0.00060 -0.00108 -0.00132
Cl25 -0.00019 0.00049 0.00035
Cl26 0.00011 -0.00006 -0.00045
Cl27 0.00086 0.00003 -0.00076
Cl28 0.00027 0.00127 0.00126
Cl29 0.00074 0.00108 -0.00053
Cl30 0.00125 -0.00060 -0.00019
Cl31 -0.00039 -0.00021 0.00036
Cl32 0.00047 -0.00075 -0.00217
Cl33 -0.01325 -0.01047 0.00099
Cl34 -0.00327 0.00096 0.00067
Cl35 -0.00079 -0.00002 0.00017
Cl36 0.00286 -0.00037 -0.00113
Cl37 0.00004 0.00067 -0.00040
Cl38 -0.00596 -0.00089 -0.01162
Cl39 -0.00018 -0.00116 -0.00012
Cl40 -0.00028 0.00085 -0.00030
Cl41 -0.00037 0.00165 0.00032
Cl42 -0.00157 -0.00019 -0.00068
Bi1 -0.00143 0.00048 0.00144
Bi2 -0.01000 0.00481 0.01195
Bi3 -0.00125 0.00315 -0.00147
Bi4 -0.00016 0.00033 0.00127

Cl12 moved by 0.00360 0.01456 0.00002
Al1 -0.00243 -0.00003 -0.00006
Al2 -0.00118 0.00100 -0.00111
Al3 -0.00144 0.00310 0.00200
Al4 0.00015 -0.00060 0.00003
Al5 -0.00015 0.00334 0.00018
Al6 -0.00045 -0.00179 0.00078
Al7 0.00181 0.01027 0.00080
Al8 -0.00035 0.00041 0.00091
Al9 -0.00154 0.00136 -0.00012
Al10 -0.00475 0.00072 -0.00019
Cl1 0.00001 0.00042 -0.00108
Cl2 0.00107 -0.00185 -0.00010
Cl3 0.00139 -0.00036 0.00063
Cl4 -0.00161 -0.00293 -0.00065
Cl5 -0.00185 0.00046 -0.00002
Cl6 0.00145 -0.00068 -0.00004
Cl7 -0.00012 0.00023 0.00093
Cl8 0.00055 0.00011 -0.00092
Cl9 0.00030 -0.00126 -0.00135
Cl10 -0.00033 -0.00008 -0.00005
Cl11 0.00035 -0.00030 0.00032
Cl12 -0.01640 -0.03633 -0.02407
Cl13 0.00087 -0.00011 0.00830
Cl14 0.00074 -0.00086 -0.00167
Cl15 0.00177 -0.00278 -0.00045
Cl16 -0.00159 0.00067 0.00142
Cl17 0.00016 -0.00058 0.00014
Cl18 0.00108 -0.00142 -0.00073
Cl19 -0.00643 0.00327 -0.00260
Cl20 0.00119 0.00101 -0.00134
Cl21 0.00103 0.00002 -0.00018
Cl22 -0.00058 0.00088 0.00069
Cl23 0.00079 0.00239 0.00170
Cl24 0.00208 -0.00068 -0.00149
Cl25 -0.00002 0.00033 0.00076
Cl26 0.00041 -0.00040 0.00020
Cl27 0.00048 -0.00045 -0.00043
Cl28 -0.00005 0.00101 0.00082
Cl29 0.00024 0.00056 0.00009
Cl30 0.00098 -0.00044 -0.00032
Cl31 0.00006 0.00044 -0.00023
Cl32 0.00086 -0.00310 -0.00217
Cl33 0.01793 0.00795 -0.00167
Cl34 -0.00083 0.00051 0.00025
Cl35 -0.00038 0.00009 0.00005
Cl36 0.00253 -0.00047 -0.00142
Cl37 -0.00015 0.00049 0.00027
Cl38 0.00469 -0.00257 0.00527
Cl39 0.00064 -0.00125 0.00006
Cl40 0.00020 -0.00004 0.00142
Cl41 -0.00102 0.00349 0.00140
Cl42 0.00062 0.00009 -0.00002
Bi1 -0.00042 0.00078 0.00015
Bi2 0.00077 0.01382 0.01234
Bi3 -0.00113 0.00116 0.00148
Bi4 -0.00201 0.00095 0.00108

Cl12 moved by -0.00360 -0.01456 -0.00002
Al1 0.00104 0.00214 -0.00166
Al2 0.00026 0.00027 0.00091
Al3 -0.00068 -0.00224 0.00146
Al4 0.00059 -0.00045 0.00034
Al5 0.00007 -0.00438 0.00136
Al6 -0.00040 0.00025 -0.00014
Al7 -0.00373 -0.00878 -0.00133
Al8 -0.00083 -0.00025 0.00133
Al9 -0.00052 0.00093 0.00076
Al10 0.00556 -0.00057 -0.00111
Cl1 -0.00065 0.00013 0.00102
Cl2 0.00094 -0.00182 -0.00041
Cl3 -0.00179 -0.00168 -0.00089
Cl4 0.00029 0.00383 0.00309
Cl5 -0.00108 0.00166 -0.00033
Cl6 0.00071 -0.00010 -0.00052
Cl7 -0.00030 0.00036 0.00018
Cl8 0.00032 -0.00048 -0.00009
Cl9 0.00073 -0.00155 0.00063
Cl10 -0.00083 0.00040 -0.00021
Cl11 -0.00110 0.00151 0.00050
Cl12 0.01855 0.03502 0.02318
Cl13 -0.00225 0.00371 -0.00774
Cl14 0.00085 -0.00117 -0.00217
Cl15 0.00206 -0.00400 -0.00032
Cl16 -0.00242 0.00045 0.00123
Cl17 -0.00049 -0.00031 -0.00014
Cl18 0.00082 -0.00102 -0.00194
Cl19 0.00545 -0.00338 0.00390
Cl20 -0.00060 -0.00202 0.00081
Cl21 0.00098 -0.00057 0.00003
Cl22 -0.00058 0.00057 0.00035
Cl23 -0.00176 -0.00255 -0.00085
Cl24 0.00149 -0.00092 -0.00125
Cl25 -0.00013 0.00035 0.00045
Cl26 0.00019 -0.00022 -0.00068
Cl27 0.00057 -0.00024 -0.00044
Cl28 0.00023 0.00127 0.00127
Cl29 0.00000 0.00045 0.00025
Cl30 0.00089 -0.00085 -0.00059
Cl31 -0.00034 -0.00023 0.00049
Cl32 0.00009 0.00172 0.00128
Cl33 -0.01572 -0.00907 0.00102
Cl34 -0.00081 0.00024 0.00055
Cl35 -0.00078 -0.00024 0.00021
Cl36 0.00271 -0.00036 -0.00112
Cl37 0.00000 0.00071 -0.00040
Cl38 -0.00360 0.00136 -0.00647
Cl39 0.00025 -0.00087 -0.00023
Cl40 -0.00045 0.00100 -0.00050
Cl41 0.00027 -0.00165 -0.00119
Cl42 -0.00119 -0.00027 -0.00099
Bi1 -0.00029 0.00065 0.00164
Bi2 -0.00033 -0.01135 -0.01416
Bi3 -0.00113 0.00348 -0.00160
Bi4 -0.00113 0.00115 0.00125

Cl12 moved by 0.00007 0.00065 0.01499
Al1 -0.00265 -0.00014 0.00111
Al2 -0.00212 0.00098 -0.00294
Al3 -0.00185 0.00470 -0.00265
Al4 0.00134 -0.00069 -0.00048
Al5 0.00010 0.00681 -0.00240
Al6 -0.00082 -0.00240 0.00159
Al7 -0.01788 0.00311 0.01280
Al8 0.00002 0.00115 -0.00027
Al9 -0.00229 0.00127 -0.00189
Al10 -0.00124 -0.00031 0.00073
Cl1 -0.00019 0.00052 -0.00131
Cl2 0.00112 -0.00176 0.00051
Cl3 0.00211 -0.00070 -0.00131
Cl4 -0.01136 0.00326 0.00549
Cl5 -0.00236 -0.00028 0.00037
Cl6 0.00214 -0.00082 0.00094
Cl7 -0.00046 0.00043 0.00191
Cl8 0.00071 -0.00004 -0.00142
Cl9 -0.00013 -0.00427 0.00255
Cl10 0.00034 -0.00007 0.00107
Cl11 0.00038 0.00053 -0.00042
Cl12 0.00890 -0.02745 -0.09373
Cl13 0.00230 -0.00266 0.01712
Cl14 0.00065 -0.00098 -0.00103
Cl15 0.00135 -0.00228 -0.00038
Cl16 -0.00164 0.00070 0.00113
Cl17 0.00059 -0.00056 0.00045
Cl18 0.00134 -0.00148 0.00022
Cl19 0.00409 -0.00517 0.00161
Cl20 0.00050 0.00023 -0.00125
Cl21 0.00086 0.00004 -0.00018
Cl22 -0.00058 0.00092 0.00046
Cl23 0.00138 0.00383 -0.00260
Cl24 0.00180 -0.00055 -0.00174
Cl25 0.00004 0.00023 0.00124
Cl26 0.00037 -0.00047 0.00066
Cl27 0.00023 -0.00096 0.00001
Cl28 -0.00007 0.00095 0.00106
Cl29 -0.00005 0.00001 0.00060
Cl30 0.00088 -0.00030 -0.00020
Cl31 0.00019 0.00077 -0.00080
Cl32 0.00094 -0.00215 0.00081
Cl33 0.00329 0.00031 -0.00219
Cl34 -0.00104 0.00021 0.00010
Cl35 -0.00048 0.00001 0.00008
Cl36 0.00244 -0.00057 -0.00134
Cl37 -0.00027 -0.00015 0.00117
Cl38 0.01262 -0.00095 0.01393
Cl39 0.00100 -0.00120 0.00042
Cl40 0.00058 -0.00057 0.00283
Cl41 -0.00109 0.00358 0.00070
Cl42 0.00000 -0.00001 -0.00047
Bi1 0.00057 0.00296 -0.00113
Bi2 -0.00431 0.02075 0.04641
Bi3 -0.00099 0.00091 0.00146
Bi4 -0.00132 0.00077 0.00060

Cl12 moved by -0.00007 -0.00065 -0.01499
Al1 0.00126 0.00224 -0.00284
Al2 0.00123 0.00028 0.00277
Al3 -0.00028 -0.00383 0.00615
Al4 -0.00058 -0.00036 0.00087
Al5 -0.00018 -0.00797 0.00394
Al6 -0.00003 0.00087 -0.00094
Al7 0.01611 -0.00160 -0.01323
Al8 -0.00121 -0.00100 0.00249
Al9 0.00023 0.00103 0.00254
Al10 0.00217 0.00045 -0.00203
Cl1 -0.00046 0.00003 0.00128
Cl2 0.00089 -0.00192 -0.00102
Cl3 -0.00251 -0.00132 0.00110
Cl4 0.01031 -0.00245 -0.00318
Cl5 -0.00056 0.00242 -0.00072
Cl6 0.00001 0.00005 -0.00152
Cl7 0.00002 0.00017 -0.00080
Cl8 0.00017 -0.00033 0.00041
Cl9 0.00116 0.00139 -0.00320
Cl10 -0.00150 0.00038 -0.00134
Cl11 -0.00114 0.00070 0.00124
Cl12 -0.00648 0.02809 0.09592
Cl13 -0.00373 0.00636 -0.01690
Cl14 0.00094 -0.00105 -0.00282
Cl15 0.00250 -0.00452 -0.00038
Cl16 -0.00237 0.00042 0.00153
Cl17 -0.00093 -0.00033 -0.00046
Cl18 0.00056 -0.00097 -0.00289
Cl19 -0.00520 0.00513 -0.00042
Cl20 0.00007 -0.00128 0.00075
Cl21 0.00116 -0.00059 0.00003
Cl22 -0.00058 0.00053 0.00057
Cl23 -0.00235 -0.00397 0.00360
Cl24 0.00178 -0.00105 -0.00099
Cl25 -0.00020 0.00045 -0.00002
Cl26 0.00023 -0.00015 -0.00115
Cl27 0.00082 0.00027 -0.00087
Cl28 0.00025 0.00134 0.00105
Cl29 0.00030 0.00101 -0.00027
Cl30 0.00098 -0.00100 -0.00071
Cl31 -0.00047 -0.00056 0.00107
Cl32 0.00000 0.00078 -0.00173
Cl33 -0.00169 -0.00175 0.00160
Cl34 -0.00061 0.00054 0.00069
Cl35 -0.00068 -0.00017 0.00018
Cl36 0.00280 -0.00025 -0.00120
Cl37 0.00012 0.00135 -0.00130
Cl38 -0.01123 -0.00018 -0.01488
Cl39 -0.00011 -0.00091 -0.00059
Cl40 -0.00084 0.00155 -0.00195
Cl41 0.00036 -0.00177 -0.00054
Cl42 -0.00059 -0.00018 -0.00056
Bi1 -0.00129 -0.00151 0.00295
Bi2 0.00446 -0.01992 -0.05134
Bi3 -0.00126 0.00375 -0.00163
Bi4 -0.00184 0.00135 0.00172

Cl13 moved by 0.01500 -0.00003 -0.00002
Al1 -0.00033 0.00110 -0.00061
Al2 -0.00070 0.00002 -0.00329
Al3 -0.00117 0.00064 0.00157
Al4 0.00039 -0.00050 -0.00048
Al5 0.00990 0.00244 0.00109
Al6 -0.00029 -0.00074 0.00023
Al7 -0.00237 0.00085 -0.00028
Al8 0.00020 -0.00371 0.00176
Al9 -0.00219 0.00080 0.00042
Al10 0.00022 0.00013 -0.00080
Cl1 -0.00023 0.00004 0.00005
Cl2 0.00093 -0.00173 -0.00039
Cl3 -0.00252 -0.00133 -0.00147
Cl4 -0.00186 0.00019 0.00045
Cl5 0.00599 0.01540 -0.00311
Cl6 0.00845 -0.00891 0.00432
Cl7 -0.00021 0.00027 0.00080
Cl8 0.00040 -0.00014 -0.00050
Cl9 0.00048 -0.00130 -0.00032
Cl10 -0.00014 0.00021 0.00001
Cl11 -0.00030 0.00060 0.00038
Cl12 0.00261 0.00073 0.00241
Cl13 -0.02871 -0.00138 -0.00865
Cl14 0.00076 -0.00084 -0.00189
Cl15 0.00366 -0.00543 0.00024
Cl16 -0.00115 0.00148 0.00066
Cl17 0.00255 0.00006 0.00238
Cl18 0.00163 -0.00129 -0.00179
Cl19 -0.00041 -0.00018 0.00085
Cl20 0.00035 -0.00055 -0.00017
Cl21 0.00096 -0.00035 0.00003
Cl22 -0.00064 0.00076 0.00054
Cl23 -0.00075 -0.00111 0.00046
Cl24 0.00171 -0.00096 -0.00146
Cl25 0.00000 0.00043 0.00047
Cl26 0.00028 -0.00043 0.00047
Cl27 -0.00055 -0.00024 -0.00056
Cl28 0.00124 0.00183 0.00110
Cl29 0.00013 0.00048 0.00019
Cl30 0.00084 -0.00063 -0.00042
Cl31 -0.00021 0.00006 0.00014
Cl32 -0.00213 -0.00263 -0.00276
Cl33 0.00114 -0.00059 -0.00031
Cl34 -0.00080 0.00037 0.00050
Cl35 -0.00027 -0.00011 0.00009
Cl36 0.00268 -0.00001 -0.00089
Cl37 -0.00004 0.00113 -0.00068
Cl38 0.00080 -0.00065 -0.00025
Cl39 0.00096 -0.00088 0.00012
Cl40 -0.00205 -0.00010 0.00187
Cl41 -0.00049 0.00086 0.00016
Cl42 -0.00015 -0.00008 -0.00034
Bi1 -0.00027 0.00020 0.00083
Bi2 0.00579 0.00215 0.00569
Bi3 -0.00170 0.00269 -0.00034
Bi4 -0.00241 0.00087 0.00149

Cl13 moved by -0.01500 0.00003 0.00002
Al1 -0.00108 0.00101 -0.00112
Al2 -0.00023 0.00125 0.00310
Al3 -0.00096 0.00021 0.00187
Al4 0.00035 -0.00054 0.00085
Al5 -0.01001 -0.00385 0.00045
Al6 -0.00055 -0.00078 0.00040
Al7 0.00049 0.00067 -0.00031
Al8 -0.00137 0.00388 0.00046
Al9 0.00014 0.00150 0.00022
Al10 0.00062 0.00001 -0.00051
Cl1 -0.00041 0.00051 -0.00009
Cl2 0.00109 -0.00194 -0.00012
Cl3 0.00212 -0.00070 0.00130
Cl4 0.00057 0.00067 0.00187
Cl5 -0.00878 -0.01300 0.00271
Cl6 -0.00642 0.00832 -0.00496
Cl7 -0.00020 0.00032 0.00031
Cl8 0.00048 -0.00023 -0.00051
Cl9 0.00055 -0.00151 -0.00042
Cl10 -0.00101 0.00010 -0.00027
Cl11 -0.00045 0.00063 0.00044
Cl12 -0.00027 -0.00175 -0.00347
Cl13 0.02748 0.00522 0.00965
Cl14 0.00082 -0.00119 -0.00195
Cl15 0.00022 -0.00142 -0.00098
Cl16 -0.00287 -0.00038 0.00201
Cl17 -0.00295 -0.00095 -0.00248
Cl18 0.00029 -0.00116 -0.00090
Cl19 -0.00063 0.00008 0.00044
Cl20 0.00024 -0.00049 -0.00034
Cl21 0.00106 -0.00020 -0.00017
Cl22 -0.00052 0.00069 0.00049
Cl23 -0.00019 0.00105 0.00049
Cl24 0.00187 -0.00064 -0.00128
Cl25 -0.00015 0.00025 0.00075
Cl26 0.00032 -0.00020 -0.00095
Cl27 0.00158 -0.00047 -0.00030
Cl28 -0.00105 0.00046 0.00100
Cl29 0.00011 0.00053 0.00015
Cl30 0.00102 -0.00067 -0.00049
Cl31 -0.00007 0.00015 0.00013
Cl32 0.00310 0.00116 0.00181
Cl33 0.00065 -0.00075 -0.00030
Cl34 -0.00083 0.00038 0.00029
Cl35 -0.00089 -0.00005 0.00017
Cl36 0.00256 -0.00081 -0.00165
Cl37 -0.00011 0.00007 0.00053
Cl38 0.00029 -0.00051 -0.00095
Cl39 -0.00007 -0.00124 -0.00029
Cl40 0.00182 0.00102 -0.00087
Cl41 -0.00023 0.00089 0.00000
Cl42 -0.00041 -0.00011 -0.00068
Bi1 -0.00044 0.00123 0.00099
Bi2 -0.00536 0.00011 -0.00756
Bi3 -0.00056 0.00195 0.00019
Bi4 -0.00074 0.00125 0.00085

Cl13 moved by 0.00360 0.01456 0.00002
Al1 -0.00080 0.00017 0.00111
Al2 0.00192 0.00274 0.00214
Al3 -0.00124 0.00025 0.00182
Al4 0.00043 -0.00076 0.00100
Al5 0.00233 0.06219 -0.00706
Al6 -0.00055 -0.00133 0.00059
Al7 0.00031 0.00116 0.00053
Al8 -0.00069 -0.00643 0.00221
Al9 -0.00110 0.00197 0.00026
Al10 0.00081 0.00037 -0.00049
Cl1 -0.00049 0.00077 -0.00010
Cl2 0.00101 -0.00230 0.00007
Cl3 -0.00004 -0.00101 -0.00089
Cl4 -0.00213 0.00046 0.00071
Cl5 0.01132 0.01787 -0.00381
Cl6 -0.00585 0.00421 -0.00364
Cl7 -0.00057 0.00010 -0.00003
Cl8 0.00049 0.00016 -0.00079
Cl9 0.00068 -0.00109 -0.00050
Cl10 -0.00059 0.00013 -0.00004
Cl11 -0.00053 0.00033 0.00029
Cl12 0.00010 -0.00178 -0.00415
Cl13 -0.01081 -0.11125 -0.00623
Cl14 0.00089 0.00120 -0.00170
Cl15 -0.00049 -0.00034 -0.00107
Cl16 0.00010 0.00222 -0.00007
Cl17 0.00107 -0.00155 0.00115
Cl18 0.00079 -0.00120 -0.00131
Cl19 -0.00058 0.00001 0.00037
Cl20 0.00026 -0.00042 0.00000
Cl21 0.00108 -0.00003 -0.00022
Cl22 -0.00054 0.00086 0.00053
Cl23 -0.00108 -0.00199 0.00106
Cl24 0.00196 -0.00072 -0.00150
Cl25 -0.00010 0.00034 0.00097
Cl26 0.00013 -0.00006 -0.00098
Cl27 0.00071 0.00138 -0.00070
Cl28 0.00122 0.00254 0.00171
Cl29 0.00019 0.00067 0.00011
Cl30 0.00094 -0.00059 -0.00057
Cl31 -0.00019 0.00051 -0.00022
Cl32 -0.00002 0.01101 0.01615
Cl33 0.00070 -0.00100 -0.00033
Cl34 -0.00093 0.00040 0.00034
Cl35 -0.00036 0.00072 0.00009
Cl36 0.00325 0.00029 -0.00043
Cl37 0.00009 0.00186 -0.00092
Cl38 0.00034 -0.00068 -0.00098
Cl39 0.00010 -0.00185 -0.00018
Cl40 -0.00223 0.00420 -0.01002
Cl41 -0.00027 0.00110 -0.00008
Cl42 -0.00048 -0.00013 -0.00070
Bi1 -0.00052 -0.00077 0.00054
Bi2 0.00395 0.01488 0.01675
Bi3 -0.00221 -0.00061 -0.00103
Bi4 -0.00175 0.00080 0.00024

Cl13 moved by -0.00360 -0.01456 -0.00002
Al1 -0.00061 0.00189 -0.00286
Al2 -0.00284 -0.00149 -0.00232
Al3 -0.00088 0.00059 0.00164
Al4 0.00031 -0.00027 -0.00062
Al5 -0.00267 -0.05760 0.00727
Al6 -0.00029 -0.00020 0.00004
Al7 -0.00215 0.00037 -0.00110
Al8 -0.00048 0.00659 0.00001
Al9 -0.00095 0.00032 0.00039
Al10 0.00004 -0.00022 -0.00081
Cl1 -0.00016 -0.00023 0.00006
Cl2 0.00100 -0.00138 -0.00058
Cl3 -0.00030 -0.00098 0.00068
Cl4 0.00083 0.00040 0.00162
Cl5 -0.01385 -0.01539 0.00337
Cl6 0.00794 -0.00498 0.00307
Cl7 0.00016 0.00049 0.00113
Cl8 0.00038 -0.00052 -0.00023
Cl9 0.00035 -0.00172 -0.00024
Cl10 -0.00057 0.00018 -0.00022
Cl11 -0.00022 0.00090 0.00052
Cl12 0.00219 0.00071 0.00299
Cl13 0.00954 0.10889 0.00805
Cl14 0.00070 -0.00330 -0.00217
Cl15 0.00437 -0.00646 0.00032
Cl16 -0.00417 -0.00115 0.00278
Cl17 -0.00140 0.00068 -0.00116
Cl18 0.00111 -0.00124 -0.00136
Cl19 -0.00047 -0.00011 0.00091
Cl20 0.00032 -0.00062 -0.00051
Cl21 0.00094 -0.00053 0.00007
Cl22 -0.00062 0.00058 0.00050
Cl23 0.00015 0.00196 -0.00009
Cl24 0.00162 -0.00087 -0.00124
Cl25 -0.00005 0.00035 0.00024
Cl26 0.00048 -0.00056 0.00050
Cl27 0.00033 -0.00209 -0.00016
Cl28 -0.00102 -0.00025 0.00040
Cl29 0.00006 0.00034 0.00023
Cl30 0.00092 -0.00071 -0.00035
Cl31 -0.00009 -0.00029 0.00049
Cl32 0.00090 -0.01207 -0.01667
Cl33 0.00108 -0.00035 -0.00028
Cl34 -0.00071 0.00035 0.00045
Cl35 -0.00080 -0.00088 0.00017
Cl36 0.00199 -0.00112 -0.00211
Cl37 -0.00023 -0.00066 0.00077
Cl38 0.00074 -0.00048 -0.00023
Cl39 0.00079 -0.00026 0.00001
Cl40 0.00196 -0.00324 0.01085
Cl41 -0.00045 0.00064 0.00024
Cl42 -0.00009 -0.00005 -0.00032
Bi1 -0.00019 0.00219 0.00129
Bi2 -0.00350 -0.01269 -0.01837
Bi3 -0.00005 0.00527 0.00086
Bi4 -0.00139 0.00129 0.00209

Cl13 moved by 0.00007 0.00065 0.01499
Al1 0.00142 0.00360 -0.00042
Al2 -0.00628 0.00134 -0.00367
Al3 -0.00136 0.00111 -0.00195
Al4 0.00028 0.00002 -0.00263
Al5 0.00045 0.01114 0.01311
Al6 -0.00044 -0.00016 -0.00123
Al7 -0.00861 0.00069 -0.00339
Al8 -0.00020 0.00254 0.00152
Al9 -0.00246 0.00042 0.00064
Al10 -0.00053 -0.00073 -0.00085
Cl1 -0.00028 0.00080 -0.00077
Cl2 0.00114 -0.00132 -0.00121
Cl3 -0.00475 -0.00296 0.00065
Cl4 0.00531 0.00073 0.00079
Cl5 -0.00496 -0.00410 -0.00108
Cl6 0.00570 -0.00465 -0.00024
Cl7 0.00039 0.00008 0.00249
Cl8 0.00022 -0.00079 0.00029
Cl9 0.00014 -0.00185 0.00011
Cl10 -0.00004 0.00048 0.00117
Cl11 0.00015 0.00097 0.00071
Cl12 0.00749 0.00619 0.01621
Cl13 -0.01042 -0.00845 -0.08867
Cl14 0.00067 -0.00059 -0.00147
Cl15 0.00263 -0.00401 -0.00055
Cl16 -0.00285 -0.00036 0.00023
Cl17 0.00424 0.00008 0.00220
Cl18 0.00008 -0.00109 -0.00012
Cl19 0.00002 -0.00088 0.00230
Cl20 0.00038 -0.00029 -0.00093
Cl21 0.00085 -0.00045 0.00033
Cl22 -0.00033 0.00090 0.00140
Cl23 -0.00262 -0.00477 -0.00013
Cl24 0.00127 -0.00141 -0.00229
Cl25 0.00010 0.00081 -0.00032
Cl26 0.00086 -0.00108 0.00118
Cl27 0.00040 -0.00124 -0.00118
Cl28 -0.00054 0.00040 0.00016
Cl29 0.00008 0.00046 0.00056
Cl30 0.00105 -0.00052 0.00028
Cl31 -0.00046 -0.00029 0.00055
Cl32 0.00008 0.01007 0.00134
Cl33 0.00228 0.00022 -0.00024
Cl34 -0.00095 0.00044 0.00104
Cl35 -0.00054 0.00011 -0.00009
Cl36 0.00248 -0.00100 -0.00255
Cl37 -0.00023 0.00000 0.00062
Cl38 0.00173 -0.00109 0.00194
Cl39 0.00101 -0.00123 0.00009
Cl40 0.00376 -0.01118 0.01929
Cl41 -0.00062 0.00080 0.00048
Cl42 0.00008 0.00015 0.00031
Bi1 -0.00033 0.00114 -0.00144
Bi2 0.00525 0.00798 0.03866
Bi3 -0.00090 0.00223 0.00256
Bi4 -0.00132 0.00059 0.00423

Cl13 moved by -0.00007 -0.00065 -0.01499
Al1 -0.00281 -0.00149 -0.00128
Al2 0.00537 -0.00009 0.00338
Al3 -0.00077 -0.00024 0.00534
Al4 0.00047 -0.00107 0.00298
Al5 -0.00052 -0.01197 -0.01168
Al6 -0.00041 -0.00137 0.00186
Al7 0.00655 0.00083 0.00277
Al8 -0.00098 -0.00229 0.00069
Al9 0.00039 0.00186 -0.00002
Al10 0.00135 0.00086 -0.00044
Cl1 -0.00036 -0.00023 0.00070
Cl2 0.00087 -0.00235 0.00071
Cl3 0.00429 0.00092 -0.00083
Cl4 -0.00645 0.00013 0.00151
Cl5 0.00192 0.00605 0.00079
Cl6 -0.00345 0.00378 -0.00022
Cl7 -0.00080 0.00052 -0.00137
Cl8 0.00065 0.00042 -0.00130
Cl9 0.00088 -0.00098 -0.00083
Cl10 -0.00112 -0.00016 -0.00142
Cl11 -0.00088 0.00026 0.00011
Cl12 -0.00501 -0.00703 -0.01682
Cl13 0.00868 0.01125 0.08645
Cl14 0.00091 -0.00144 -0.00236
Cl15 0.00121 -0.00278 -0.00022
Cl16 -0.00116 0.00148 0.00241
Cl17 -0.00467 -0.00097 -0.00226
Cl18 0.00185 -0.00135 -0.00255
Cl19 -0.00106 0.00076 -0.00099
Cl20 0.00021 -0.00073 0.00040
Cl21 0.00117 -0.00010 -0.00047
Cl22 -0.00083 0.00055 -0.00036
Cl23 0.00164 0.00462 0.00105
Cl24 0.00231 -0.00020 -0.00046
Cl25 -0.00025 -0.00013 0.00154
Cl26 -0.00026 0.00045 -0.00163
Cl27 0.00064 0.00052 0.00032
Cl28 0.00070 0.00186 0.00192
Cl29 0.00016 0.00055 -0.00021
Cl30 0.00081 -0.00077 -0.00118
Cl31 0.00017 0.00050 -0.00029
Cl32 0.00086 -0.01129 -0.00228
Cl33 -0.00046 -0.00154 -0.00038
Cl34 -0.00069 0.00031 -0.00025
Cl35 -0.00062 -0.00027 0.00034
Cl36 0.00275 0.00016 -0.00001
Cl37 0.00008 0.00118 -0.00072
Cl38 -0.00063 -0.00008 -0.00309
Cl39 -0.00011 -0.00088 -0.00025
Cl40 -0.00405 0.01250 -0.01878
Cl41 -0.00011 0.00096 -0.00032
Cl42 -0.00064 -0.00033 -0.00132
Bi1 -0.00037 0.00032 0.00320
Bi2 -0.00425 -0.00540 -0.03734
Bi3 -0.00135 0.00241 -0.00265
Bi4 -0.00184 0.00153 -0.00187

Cl14 moved by 0.01500 -0.00003 -0.00002
Al1 -0.00062 0.00090 -0.00037
Al2 -0.00101 0.00070 -0.00065
Al3 -0.00138 0.00020 0.00169
Al4 0.00031 -0.00051 -0.00003
Al5 0.00056 -0.00436 0.00153
Al6 0.00073 -0.00110 -0.00022
Al7 -0.00083 0.00081 -0.00023
Al8 0.00944 -0.00173 0.00146
Al9 -0.00136 0.00136 0.00024
Al10 0.00033 0.00031 -0.00086
Cl1 -0.00032 0.00026 0.00017
Cl2 0.00105 -0.00182 -0.00030
Cl3 -0.00022 -0.00104 -0.00015
Cl4 -0.00075 0.00041 0.00109
Cl5 -0.00247 0.00132 -0.00022
Cl6 0.00231 0.00028 -0.00004
Cl7 -0.00015 0.00024 0.00069
Cl8 0.00035 -0.00014 -0.00042
Cl9 0.00091 -0.00089 -0.00023
Cl10 -0.00055 0.00009 -0.00006
Cl11 -0.00036 0.00056 0.00044
Cl12 0.00106 -0.00053 -0.00064
Cl13 -0.00072 0.00191 0.00015
Cl14 -0.02653 0.00089 0.00512
Cl15 0.00377 -0.00242 0.00096
Cl16 -0.00067 -0.00007 -0.00087
Cl17 0.00005 -0.00056 0.00008
Cl18 0.00103 -0.00127 -0.00123
Cl19 -0.00052 0.00007 0.00057
Cl20 0.00039 -0.00061 0.00033
Cl21 0.00120 -0.00020 0.00000
Cl22 -0.00139 -0.00021 -0.00175
Cl23 -0.00048 0.00018 0.00035
Cl24 0.00200 -0.00081 -0.00153
Cl25 -0.00012 0.00028 0.00049
Cl26 0.00031 -0.00037 -0.00008
Cl27 0.00784 0.01338 -0.00285
Cl28 0.00840 -0.00890 0.00521
Cl29 -0.00119 0.00032 -0.00033
Cl30 -0.00151 -0.00029 0.00165
Cl31 -0.00029 0.00022 -0.00008
Cl32 0.00035 -0.00018 -0.00118
Cl33 0.00086 -0.00078 -0.00028
Cl34 -0.00073 0.00036 0.00045
Cl35 -0.00037 0.00001 0.00017
Cl36 0.00036 -0.00024 -0.00193
Cl37 -0.00215 0.00009 -0.00034
Cl38 0.00058 -0.00055 -0.00061
Cl39 0.00068 -0.00117 -0.00001
Cl40 0.00004 0.00089 0.00095
Cl41 -0.00050 0.00087 0.00013
Cl42 -0.00016 -0.00012 -0.00042
Bi1 0.00551 0.00084 -0.00413
Bi2 0.00058 0.00059 -0.00027
Bi3 -0.00106 0.00143 -0.00307
Bi4 -0.00258 0.00113 0.00146

Cl14 moved by -0.01500 0.00003 0.00002
Al1 -0.00079 0.00120 -0.00136
Al2 0.00010 0.00056 0.00047
Al3 -0.00075 0.00065 0.00174
Al4 0.00042 -0.00053 0.00040
Al5 -0.00065 0.00331 0.00000
Al6 -0.00163 -0.00042 0.00088
Al7 -0.00109 0.00071 -0.00037
Al8 -0.01065 0.00220 0.00078
Al9 -0.00070 0.00094 0.00041
Al10 0.00051 -0.00017 -0.00045
Cl1 -0.00032 0.00030 -0.00022
Cl2 0.00096 -0.00186 -0.00021
Cl3 -0.00016 -0.00099 -0.00006
Cl4 -0.00050 0.00045 0.00123
Cl5 -0.00045 0.00082 -0.00013
Cl6 -0.00017 -0.00107 -0.00053
Cl7 -0.00026 0.00036 0.00041
Cl8 0.00053 -0.00023 -0.00059
Cl9 0.00012 -0.00196 -0.00051
Cl10 -0.00061 0.00023 -0.00019
Cl11 -0.00038 0.00068 0.00038
Cl12 0.00130 -0.00047 -0.00035
Cl13 -0.00066 0.00171 0.00041
Cl14 0.02829 -0.00298 -0.00948
Cl15 0.00011 -0.00434 -0.00168
Cl16 -0.00336 0.00121 0.00360
Cl17 -0.00038 -0.00031 -0.00008
Cl18 0.00087 -0.00118 -0.00144
Cl19 -0.00052 -0.00017 0.00072
Cl20 0.00019 -0.00042 -0.00085
Cl21 0.00082 -0.00036 -0.00015
Cl22 0.00028 0.00169 0.00288
Cl23 -0.00047 -0.00027 0.00059
Cl24 0.00158 -0.00080 -0.00121
Cl25 -0.00003 0.00040 0.00073
Cl26 0.00030 -0.00025 -0.00041
Cl27 -0.00693 -0.01434 0.00202
Cl28 -0.00808 0.01095 -0.00306
Cl29 0.00141 0.00068 0.00064
Cl30 0.00335 -0.00102 -0.00264
Cl31 0.00001 -0.00002 0.00036
Cl32 0.00060 -0.00122 0.00033
Cl33 0.00094 -0.00056 -0.00033
Cl34 -0.00090 0.00039 0.00035
Cl35 -0.00079 -0.00017 0.00009
Cl36 0.00487 -0.00055 -0.00071
Cl37 0.00199 0.00117 0.00028
Cl38 0.00051 -0.00061 -0.00058
Cl39 0.00021 -0.00094 -0.00016
Cl40 -0.00029 0.00007 -0.00004
Cl41 -0.00022 0.00088 0.00002
Cl42 -0.00041 -0.00007 -0.00060
Bi1 -0.00632 0.00072 0.00625
Bi2 -0.00006 0.00178 -0.00138
Bi3 -0.00118 0.00321 0.00294
Bi4 -0.00058 0.00099 0.00088

Cl14 moved by 0.00360 0.01456 0.00002
Al1 -0.00088 0.00072 -0.00089
Al2 -0.00105 -0.00108 -0.00119
Al3 -0.00186 -0.00118 0.00265
Al4 0.00076 -0.00032 -0.00012
Al5 -0.00002 -0.00675 0.00208
Al6 0.00165 -0.00032 0.00108
Al7 -0.00109 0.00013 -0.00014
Al8 0.00202 0.04843 -0.00206
Al9 -0.00099 0.00033 -0.00016
Al10 0.00048 -0.00029 -0.00001
Cl1 -0.00038 0.00024 -0.00048
Cl2 0.00099 -0.00166 0.00010
Cl3 -0.00011 -0.00073 -0.00018
Cl4 -0.00058 0.00050 0.00100
Cl5 -0.00126 0.00273 -0.00040
Cl6 0.00202 0.00089 0.00026
Cl7 -0.00021 0.00054 0.00064
Cl8 0.00032 -0.00005 -0.00084
Cl9 0.00058 -0.00291 -0.00050
Cl10 -0.00045 0.00037 -0.00015
Cl11 -0.00032 0.00084 0.00030
Cl12 0.00122 -0.00037 -0.00050
Cl13 -0.00052 0.00408 0.00058
Cl14 -0.00408 -0.09574 -0.00959
Cl15 0.00341 -0.00402 0.00095
Cl16 -0.00235 0.00065 0.00201
Cl17 -0.00051 0.00078 -0.00001
Cl18 0.00143 -0.00107 -0.00118
Cl19 -0.00039 0.00041 0.00030
Cl20 0.00017 -0.00051 -0.00145
Cl21 0.00078 -0.00064 -0.00012
Cl22 -0.00279 -0.00112 -0.00471
Cl23 -0.00023 0.00031 0.00027
Cl24 0.00160 -0.00075 -0.00133
Cl25 -0.00012 0.00034 0.00089
Cl26 0.00029 -0.00030 0.00026
Cl27 0.01209 0.01513 -0.00337
Cl28 -0.00866 0.00638 -0.00243
Cl29 0.00105 0.00122 -0.00031
Cl30 0.00006 -0.00072 -0.00058
Cl31 -0.00051 0.00000 -0.00039
Cl32 0.00033 0.00052 -0.00127
Cl33 0.00097 -0.00048 -0.00045
Cl34 -0.00099 0.00035 0.00021
Cl35 -0.00143 -0.00097 0.00026
Cl36 0.00069 0.00394 -0.01306
Cl37 -0.00242 0.00912 0.01463
Cl38 0.00055 -0.00008 -0.00069
Cl39 0.00030 -0.00027 -0.00009
Cl40 0.00022 0.00108 0.00122
Cl41 -0.00067 0.00038 0.00010
Cl42 -0.00035 -0.00002 -0.00060
Bi1 0.00091 0.01468 0.01680
Bi2 0.00012 -0.00035 -0.00085
Bi3 0.00175 0.00556 0.00267
Bi4 -0.00152 0.00207 0.00084

Cl14 moved by -0.00360 -0.01456 -0.00002
Al1 -0.00052 0.00139 -0.00085
Al2 0.00014 0.00233 0.00102
Al3 -0.00027 0.00207 0.00080
Al4 -0.00003 -0.00074 0.00049
Al5 -0.00007 0.00570 -0.00055
Al6 -0.00257 -0.00121 -0.00046
Al7 -0.00083 0.00140 -0.00045
Al8 -0.00304 -0.05358 0.00527
Al9 -0.00107 0.00198 0.00082
Al10 0.00036 0.00042 -0.00130
Cl1 -0.00027 0.00032 0.00043
Cl2 0.00102 -0.00202 -0.00061
Cl3 -0.00027 -0.00130 -0.00002
Cl4 -0.00067 0.00036 0.00132
Cl5 -0.00166 -0.00060 0.00005
Cl6 0.00011 -0.00169 -0.00083
Cl7 -0.00021 0.00006 0.00046
Cl8 0.00056 -0.00033 -0.00016
Cl9 0.00045 0.00005 -0.00029
Cl10 -0.00071 -0.00006 -0.00012
Cl11 -0.00042 0.00039 0.00052
Cl12 0.00114 -0.00063 -0.00049
Cl13 -0.00086 -0.00039 0.00000
Cl14 0.00568 0.09938 0.00454
Cl15 0.00045 -0.00278 -0.00170
Cl16 -0.00164 0.00047 0.00064
Cl17 0.00017 -0.00165 0.00000
Cl18 0.00048 -0.00138 -0.00150
Cl19 -0.00065 -0.00052 0.00100
Cl20 0.00041 -0.00052 0.00094
Cl21 0.00124 0.00009 -0.00003
Cl22 0.00171 0.00264 0.00591
Cl23 -0.00072 -0.00041 0.00067
Cl24 0.00199 -0.00085 -0.00141
Cl25 -0.00003 0.00033 0.00032
Cl26 0.00032 -0.00032 -0.00074
Cl27 -0.01142 -0.01617 0.00258
Cl28 0.00894 -0.00411 0.00454
Cl29 -0.00086 -0.00024 0.00064
Cl30 0.00181 -0.00057 -0.00033
Cl31 0.00024 0.00021 0.00067
Cl32 0.00063 -0.00192 0.00042
Cl33 0.00083 -0.00085 -0.00016
Cl34 -0.00064 0.00041 0.00058
Cl35 0.00027 0.00082 0.00000
Cl36 0.00456 -0.00478 0.01065
Cl37 0.00233 -0.00820 -0.01506
Cl38 0.00054 -0.00108 -0.00050
Cl39 0.00059 -0.00184 -0.00008
Cl40 -0.00048 -0.00012 -0.00031
Cl41 -0.00004 0.00139 0.00006
Cl42 -0.00022 -0.00016 -0.00042
Bi1 -0.00158 -0.01306 -0.01483
Bi2 0.00040 0.00273 -0.00081
Bi3 -0.00401 -0.00091 -0.00282
Bi4 -0.00165 0.00005 0.00149

Cl14 moved by 0.00007 0.00065 0.01499
Al1 -0.00118 0.00185 -0.00535
Al2 -0.00032 0.00040 0.00185
Al3 0.00092 0.00314 0.00182
Al4 -0.00063 -0.00126 0.00030
Al5 0.00022 0.00171 0.00129
Al6 -0.00839 -0.00055 -0.00190
Al7 -0.00105 0.00118 -0.00197
Al8 -0.00056 0.01454 0.01332
Al9 -0.00041 0.00115 0.00235
Al10 0.00046 0.00029 -0.00305
Cl1 0.00000 -0.00043 0.00139
Cl2 0.00093 -0.00156 -0.00107
Cl3 -0.00017 -0.00099 0.00040
Cl4 -0.00056 0.00063 0.00203
Cl5 -0.00149 0.00036 -0.00095
Cl6 0.00063 -0.00088 -0.00106
Cl7 -0.00011 0.00054 0.00010
Cl8 0.00101 -0.00111 0.00108
Cl9 -0.00097 -0.00605 -0.00151
Cl10 -0.00114 -0.00042 -0.00081
Cl11 -0.00056 0.00049 0.00081
Cl12 0.00146 -0.00031 0.00038
Cl13 -0.00065 0.00214 0.00072
Cl14 0.00771 -0.01398 -0.09451
Cl15 0.00468 -0.00237 0.00106
Cl16 -0.00380 0.00154 0.00549
Cl17 -0.00016 -0.00046 -0.00026
Cl18 0.00045 -0.00169 -0.00241
Cl19 -0.00071 -0.00062 0.00151
Cl20 0.00042 -0.00067 0.00185
Cl21 0.00155 0.00006 0.00016
Cl22 0.00793 0.00749 0.01810
Cl23 -0.00070 -0.00065 0.00118
Cl24 0.00183 -0.00081 -0.00030
Cl25 -0.00021 0.00067 -0.00035
Cl26 0.00041 0.00000 -0.00105
Cl27 -0.00210 -0.00488 -0.00125
Cl28 0.00455 -0.00259 0.00073
Cl29 -0.00546 -0.00221 -0.00078
Cl30 0.00406 -0.00054 -0.00017
Cl31 0.00124 -0.00051 0.00288
Cl32 0.00055 -0.00140 0.00023
Cl33 0.00070 -0.00055 0.00010
Cl34 -0.00048 0.00061 0.00115
Cl35 0.00089 0.00046 -0.00009
Cl36 0.00528 -0.01259 0.01799
Cl37 -0.00049 0.00943 0.00092
Cl38 0.00030 -0.00087 -0.00014
Cl39 0.00031 -0.00111 -0.00045
Cl40 -0.00022 -0.00003 -0.00075
Cl41 0.00109 0.00176 0.00005
Cl42 -0.00046 -0.00006 0.00005
Bi1 -0.00619 0.00726 0.04591
Bi2 0.00003 0.00193 -0.00338
Bi3 -0.00837 0.00271 -0.00546
Bi4 -0.00209 -0.00018 0.00181

Cl14 moved by -0.00007 -0.00065 -0.01499
Al1 -0.00022 0.00023 0.00366
Al2 -0.00059 0.00087 -0.00207
Al3 -0.00306 -0.00231 0.00160
Al4 0.00138 0.00023 0.00005
Al5 -0.00029 -0.00286 0.00026
Al6 0.00767 -0.00098 0.00252
Al7 -0.00087 0.00035 0.00138
Al8 -0.00060 -0.01459 -0.01096
Al9 -0.00166 0.00114 -0.00173
Al10 0.00036 -0.00016 0.00177
Cl1 -0.00064 0.00100 -0.00146
Cl2 0.00108 -0.00212 0.00056
Cl3 -0.00020 -0.00103 -0.00061
Cl4 -0.00069 0.00023 0.00028
Cl5 -0.00144 0.00179 0.00060
Cl6 0.00153 0.00011 0.00050
Cl7 -0.00031 0.00005 0.00102
Cl8 -0.00015 0.00075 -0.00210
Cl9 0.00200 0.00330 0.00080
Cl10 -0.00001 0.00074 0.00056
Cl11 -0.00018 0.00074 0.00000
Cl12 0.00090 -0.00069 -0.00139
Cl13 -0.00073 0.00148 -0.00017
Cl14 -0.00651 0.01259 0.09390
Cl15 -0.00079 -0.00440 -0.00180
Cl16 -0.00028 -0.00038 -0.00276
Cl17 -0.00017 -0.00042 0.00025
Cl18 0.00145 -0.00075 -0.00025
Cl19 -0.00033 0.00053 -0.00022
Cl20 0.00016 -0.00036 -0.00240
Cl21 0.00046 -0.00062 -0.00031
Cl22 -0.00928 -0.00621 -0.01746
Cl23 -0.00024 0.00058 -0.00026
Cl24 0.00173 -0.00079 -0.00245
Cl25 0.00006 0.00000 0.00156
Cl26 0.00020 -0.00063 0.00059
Cl27 0.00326 0.00437 0.00033
Cl28 -0.00450 0.00496 0.00125
Cl29 0.00580 0.00325 0.00115
Cl30 -0.00226 -0.00076 -0.00075
Cl31 -0.00154 0.00073 -0.00265
Cl32 0.00040 0.00002 -0.00112
Cl33 0.00111 -0.00079 -0.00071
Cl34 -0.00115 0.00014 -0.00036
Cl35 -0.00205 -0.00063 0.00035
Cl36 -0.00006 0.01141 -0.02017
Cl37 0.00034 -0.00837 -0.00100
Cl38 0.00079 -0.00029 -0.00105
Cl39 0.00059 -0.00100 0.00028
Cl40 -0.00003 0.00100 0.00168
Cl41 -0.00184 -0.00002 0.00011
Cl42 -0.00011 -0.00012 -0.00107
Bi1 0.00595 -0.00599 -0.04754
Bi2 0.00050 0.00042 0.00180
Bi3 0.00611 0.00196 0.00544
Bi4 -0.00107 0.00231 0.00056

Cl15 moved by 0.01500 -0.00003 -0.00002
Al1 -0.00488 -0.00134 -0.00991
Al2 -0.00100 -0.00015 0.00009
Al3 -0.00043 0.00029 0.00221
Al4 0.00074 -0.00024 0.00074
Al5 -0.00023 0.00096 0.00009
Al6 -0.00082 -0.00065 -0.00060
Al7 -0.00104 0.00030 0.00066
Al8 -0.00246 -0.00097 0.00081
Al9 -0.00041 -0.00132 0.00359
Al10 0.00064 -0.00017 0.00222
Cl1 -0.00162 0.00635 -0.00409
Cl2 -0.00075 0.00216 -0.00327
Cl3 0.00168 0.00045 0.00015
Cl4 -0.00039 0.00060 0.00099
Cl5 -0.00124 0.00113 -0.00006
Cl6 0.00164 -0.00057 -0.00010
Cl7 -0.00018 0.00044 0.00026
Cl8 0.00121 -0.00017 -0.00035
Cl9 0.00040 -0.00156 -0.00039
Cl10 -0.00108 0.00043 -0.00083
Cl11 -0.00032 0.00110 -0.00032
Cl12 0.00117 -0.00064 -0.00106
Cl13 0.00101 -0.00108 0.00109
Cl14 0.00260 0.00004 0.00072
Cl15 -0.06981 0.00754 -0.00114
Cl16 0.01852 -0.00207 0.01155
Cl17 0.00041 0.00030 -0.00043
Cl18 0.00008 -0.00103 -0.00181
Cl19 -0.00056 0.00015 0.00043
Cl20 0.00044 -0.00056 -0.00137
Cl21 0.00083 -0.00057 0.00005
Cl22 -0.00009 0.00079 0.00092
Cl23 0.00685 -0.00002 -0.00057
Cl24 0.00181 -0.00050 0.00227
Cl25 -0.00118 0.00102 -0.00541
Cl26 0.00032 -0.00032 -0.00031
Cl27 0.00100 -0.00040 -0.00032
Cl28 0.00094 0.00163 0.00275
Cl29 -0.00024 0.00033 0.00014
Cl30 0.00117 -0.00071 -0.00043
Cl31 0.00026 -0.00022 0.00154
Cl32 0.00080 -0.00142 -0.00015
Cl33 0.00114 -0.00052 -0.00063
Cl34 -0.00132 0.00037 -0.00010
Cl35 -0.00369 -0.00694 0.00195
Cl36 0.00218 -0.00043 -0.00148
Cl37 0.00015 0.00064 0.00035
Cl38 0.00048 -0.00039 -0.00090
Cl39 0.00058 -0.00052 -0.00055
Cl40 0.00015 0.00044 0.00071
Cl41 -0.00038 0.00064 0.00019
Cl42 -0.00055 -0.00005 -0.00095
Bi1 -0.00033 0.00108 -0.00084
Bi2 -0.00465 0.00510 0.00156
Bi3 0.00804 -0.01335 0.00341
Bi4 0.04239 0.00458 -0.00305

Cl15 moved by -0.01500 0.00003 0.00002
Al1 0.00350 0.00340 0.00807
Al2 0.00009 0.00140 -0.00027
Al3 -0.00170 0.00056 0.00122
Al4 0.00001 -0.00079 -0.00036
Al5 0.00014 -0.00204 0.00144
Al6 -0.00002 -0.00087 0.00121
Al7 -0.00090 0.00122 -0.00123
Al8 0.00122 0.00114 0.00141
Al9 -0.00164 0.00359 -0.00292
Al10 0.00020 0.00030 -0.00341
Cl1 0.00091 -0.00559 0.00391
Cl2 0.00274 -0.00577 0.00272
Cl3 -0.00206 -0.00245 -0.00035
Cl4 -0.00084 0.00024 0.00131
Cl5 -0.00167 0.00100 -0.00029
Cl6 0.00051 -0.00021 -0.00047
Cl7 -0.00023 0.00015 0.00084
Cl8 -0.00034 -0.00020 -0.00064
Cl9 0.00063 -0.00125 -0.00035
Cl10 -0.00009 -0.00011 0.00057
Cl11 -0.00041 0.00015 0.00111
Cl12 0.00121 -0.00035 0.00008
Cl13 -0.00243 0.00479 -0.00056
Cl14 -0.00105 -0.00210 -0.00463
Cl15 0.07006 -0.01442 0.00059
Cl16 -0.02208 0.00313 -0.00870
Cl17 -0.00073 -0.00118 0.00042
Cl18 0.00181 -0.00141 -0.00086
Cl19 -0.00048 -0.00025 0.00086
Cl20 0.00013 -0.00048 0.00081
Cl21 0.00118 0.00001 -0.00020
Cl22 -0.00107 0.00065 0.00011
Cl23 -0.00786 -0.00004 0.00163
Cl24 0.00176 -0.00109 -0.00495
Cl25 0.00101 -0.00034 0.00653
Cl26 0.00028 -0.00030 -0.00017
Cl27 0.00005 -0.00030 -0.00054
Cl28 -0.00072 0.00066 -0.00059
Cl29 0.00049 0.00068 0.00021
Cl30 0.00069 -0.00059 -0.00049
Cl31 -0.00054 0.00042 -0.00125
Cl32 0.00015 0.00003 -0.00072
Cl33 0.00068 -0.00081 0.00000
Cl34 -0.00033 0.00037 0.00088
Cl35 0.00256 0.00665 -0.00167
Cl36 0.00313 -0.00046 -0.00103
Cl37 -0.00028 0.00055 -0.00047
Cl38 0.00062 -0.00077 -0.00029
Cl39 0.00031 -0.00159 0.00037
Cl40 -0.00041 0.00052 0.00020
Cl41 -0.00035 0.00111 -0.00003
Cl42 -0.00003 -0.00013 -0.00009
Bi1 -0.00040 0.00036 0.00265
Bi2 0.00512 -0.00281 -0.00322
Bi3 -0.01044 0.01791 -0.00353
Bi4 -0.04209 -0.00229 0.00513

Cl15 moved by 0.00360 0.01456 0.00002
Al1 -0.00158 0.00031 -0.00523
Al2 -0.00054 -0.00041 0.00031
Al3 -0.00061 0.00072 0.00291
Al4 0.00108 -0.00025 0.00165
Al5 -0.00046 -0.00265 0.00112
Al6 -0.00031 -0.00011 -0.00019
Al7 -0.00270 -0.00108 -0.00236
Al8 -0.00389 -0.00045 -0.00138
Al9 -0.00170 -0.00062 0.00294
Al10 -0.00033 -0.00001 0.00808
Cl1 -0.00517 0.01778 -0.01209
Cl2 0.00266 -0.00128 -0.00119
Cl3 -0.00060 -0.00015 0.00024
Cl4 -0.00034 0.00468 0.00656
Cl5 -0.00062 0.00194 -0.00009
Cl6 0.00088 0.00005 -0.00027
Cl7 -0.00026 0.00064 0.00003
Cl8 0.00062 -0.00042 0.00002
Cl9 0.00027 -0.00176 -0.00039
Cl10 -0.00059 0.00027 -0.00083
Cl11 0.00098 0.00224 -0.00109
Cl12 0.00131 0.00003 0.00042
Cl13 -0.00224 0.00465 -0.00028
Cl14 0.00216 -0.00160 -0.00027
Cl15 -0.00437 -0.05655 0.00873
Cl16 0.00840 -0.00037 0.00634
Cl17 0.00018 0.00018 -0.00043
Cl18 0.00084 -0.00121 -0.00257
Cl19 -0.00041 0.00005 0.00085
Cl20 -0.00011 -0.00233 -0.00462
Cl21 0.00059 -0.00070 -0.00007
Cl22 -0.00032 0.00062 0.00064
Cl23 0.00071 0.00017 0.00091
Cl24 0.00229 -0.00054 -0.00017
Cl25 -0.00054 0.00048 -0.00298
Cl26 0.00025 -0.00016 -0.00039
Cl27 0.00095 0.00004 -0.00011
Cl28 0.00243 0.00169 0.00617
Cl29 -0.00015 0.00003 0.00014
Cl30 0.00100 -0.00080 -0.00054
Cl31 -0.00009 -0.00067 0.00097
Cl32 0.00027 0.00050 -0.00069
Cl33 0.00236 0.00084 -0.00087
Cl34 -0.00181 0.00020 -0.00110
Cl35 -0.00796 -0.00460 0.00143
Cl36 0.00754 -0.00139 0.00120
Cl37 0.00045 0.00028 0.00067
Cl38 0.00071 -0.00016 -0.00114
Cl39 0.00061 -0.00033 -0.00043
Cl40 -0.00017 0.00074 0.00031
Cl41 -0.00062 0.00067 0.00002
Cl42 -0.00054 0.00002 -0.00130
Bi1 -0.00021 0.00195 0.00024
Bi2 0.00359 -0.00258 -0.00326
Bi3 0.00189 0.02887 -0.00504
Bi4 -0.00581 0.01255 -0.00152

Cl15 moved by -0.00360 -0.01456 -0.00002
Al1 0.00018 0.00181 0.00360
Al2 -0.00037 0.00169 -0.00050
Al3 -0.00152 0.00015 0.00050
Al4 -0.00036 -0.00080 -0.00130
Al5 0.00039 0.00160 0.00041
Al6 -0.00054 -0.00143 0.00084
Al7 0.00081 0.00263 0.00173
Al8 0.00274 0.00059 0.00363
Al9 -0.00036 0.00296 -0.00232
Al10 0.00116 0.00012 -0.00952
Cl1 0.00462 -0.01761 0.01228
Cl2 -0.00053 -0.00242 0.00068
Cl3 0.00021 -0.00190 -0.00045
Cl4 -0.00091 -0.00372 -0.00412
Cl5 -0.00232 0.00018 -0.00025
Cl6 0.00128 -0.00083 -0.00029
Cl7 -0.00015 -0.00006 0.00108
Cl8 0.00025 0.00005 -0.00104
Cl9 0.00075 -0.00105 -0.00034
Cl10 -0.00057 0.00004 0.00058
Cl11 -0.00173 -0.00103 0.00194
Cl12 0.00104 -0.00104 -0.00142
Cl13 0.00082 -0.00103 0.00081
Cl14 -0.00059 -0.00041 -0.00359
Cl15 0.00802 0.05232 -0.01027
Cl16 -0.01258 0.00153 -0.00377
Cl17 -0.00051 -0.00108 0.00042
Cl18 0.00107 -0.00124 -0.00010
Cl19 -0.00064 -0.00016 0.00045
Cl20 0.00070 0.00134 0.00418
Cl21 0.00143 0.00016 -0.00008
Cl22 -0.00085 0.00083 0.00040
Cl23 -0.00165 -0.00028 0.00001
Cl24 0.00129 -0.00106 -0.00262
Cl25 0.00039 0.00019 0.00424
Cl26 0.00035 -0.00047 -0.00008
Cl27 0.00008 -0.00073 -0.00076
Cl28 -0.00228 0.00057 -0.00414
Cl29 0.00040 0.00098 0.00020
Cl30 0.00085 -0.00049 -0.00037
Cl31 -0.00019 0.00090 -0.00073
Cl32 0.00068 -0.00191 -0.00018
Cl33 -0.00057 -0.00217 0.00027
Cl34 0.00020 0.00056 0.00192
Cl35 0.00689 0.00445 -0.00118
Cl36 -0.00236 0.00058 -0.00377
Cl37 -0.00061 0.00093 -0.00081
Cl38 0.00037 -0.00101 -0.00004
Cl39 0.00028 -0.00179 0.00026
Cl40 -0.00009 0.00022 0.00061
Cl41 -0.00009 0.00109 0.00013
Cl42 -0.00003 -0.00021 0.00029
Bi1 -0.00050 -0.00053 0.00153
Bi2 -0.00302 0.00502 0.00165
Bi3 -0.00422 -0.02660 0.00549
Bi4 0.00287 -0.01043 0.00387

Cl15 moved by 0.00007 0.00065 0.01499
Al1 -0.00002 0.00160 0.00073
Al2 -0.00033 0.00095 -0.00034
Al3 -0.00117 0.00040 0.00045
Al4 0.00019 -0.00056 -0.00035
Al5 0.00003 -0.00045 0.00110
Al6 -0.00048 -0.00068 -0.00006
Al7 -0.00071 0.00097 -0.00142
Al8 -0.00022 -0.00044 0.00165
Al9 -0.00050 0.00189 -0.00066
Al10 0.00026 0.00022 -0.00201
Cl1 0.00046 -0.00225 0.00197
Cl2 0.00037 -0.00203 0.00008
Cl3 -0.00042 -0.00107 -0.00019
Cl4 -0.00056 0.00306 0.00328
Cl5 -0.00147 0.00105 -0.00024
Cl6 0.00103 -0.00048 -0.00035
Cl7 -0.00021 0.00022 0.00079
Cl8 0.00028 -0.00027 -0.00009
Cl9 0.00056 -0.00142 -0.00025
Cl10 -0.00061 0.00023 0.00018
Cl11 -0.00041 0.00042 0.00076
Cl12 0.00106 -0.00051 -0.00045
Cl13 -0.00016 0.00109 0.00012
Cl14 0.00215 -0.00002 -0.00050
Cl15 0.00141 0.00398 -0.01281
Cl16 -0.00485 0.00087 0.00006
Cl17 -0.00033 -0.00074 0.00014
Cl18 0.00086 -0.00138 -0.00028
Cl19 -0.00054 -0.00015 0.00090
Cl20 0.00005 -0.00168 -0.00180
Cl21 0.00106 -0.00021 -0.00002
Cl22 -0.00051 0.00084 0.00085
Cl23 -0.00389 0.00024 0.00186
Cl24 0.00327 -0.00095 -0.00412
Cl25 -0.00156 -0.00020 -0.00017
Cl26 0.00031 -0.00034 -0.00009
Cl27 0.00054 -0.00023 -0.00057
Cl28 -0.00031 0.00144 -0.00194
Cl29 0.00017 0.00049 0.00028
Cl30 0.00099 -0.00058 -0.00017
Cl31 -0.00018 -0.00002 0.00007
Cl32 0.00040 -0.00051 -0.00079
Cl33 0.00073 -0.00066 -0.00002
Cl34 -0.00057 0.00039 0.00072
Cl35 0.00035 0.00095 -0.00082
Cl36 0.00155 -0.00011 -0.00160
Cl37 -0.00027 0.00073 -0.00015
Cl38 0.00053 -0.00069 -0.00013
Cl39 0.00032 -0.00126 0.00005
Cl40 -0.00014 0.00048 0.00047
Cl41 -0.00033 0.00093 0.00014
Cl42 -0.00015 -0.00006 -0.00016
Bi1 -0.00051 0.00041 -0.00014
Bi2 0.00128 0.00043 0.00027
Bi3 -0.00144 -0.00423 0.00743
Bi4 0.00265 -0.00008 0.00837

Cl15 moved by -0.00007 -0.00065 -0.01499
Al1 -0.00139 0.00051 -0.00239
Al2 -0.00059 0.00032 0.00014
Al3 -0.00096 0.00046 0.00299
Al4 0.00055 -0.00048 0.00073
Al5 -0.00010 -0.00062 0.00043
Al6 -0.00036 -0.00084 0.00070
Al7 -0.00122 0.00055 0.00083
Al8 -0.00096 0.00060 0.00057
Al9 -0.00157 0.00039 0.00130
Al10 0.00057 -0.00006 0.00075
Cl1 -0.00112 0.00287 -0.00207
Cl2 0.00166 -0.00166 -0.00057
Cl3 0.00004 -0.00096 -0.00002
Cl4 -0.00067 -0.00213 -0.00093
Cl5 -0.00146 0.00108 -0.00011
Cl6 0.00112 -0.00030 -0.00022
Cl7 -0.00020 0.00038 0.00031
Cl8 0.00059 -0.00010 -0.00092
Cl9 0.00046 -0.00139 -0.00048
Cl10 -0.00054 0.00008 -0.00044
Cl11 -0.00032 0.00081 0.00005
Cl12 0.00130 -0.00048 -0.00055
Cl13 -0.00122 0.00254 0.00044
Cl14 -0.00061 -0.00203 -0.00337
Cl15 0.00287 -0.01103 0.01218
Cl16 0.00075 0.00026 0.00255
Cl17 0.00001 -0.00014 -0.00015
Cl18 0.00105 -0.00105 -0.00242
Cl19 -0.00050 0.00005 0.00038
Cl20 0.00053 0.00058 0.00127
Cl21 0.00096 -0.00034 -0.00013
Cl22 -0.00066 0.00060 0.00019
Cl23 0.00285 -0.00032 -0.00088
Cl24 0.00037 -0.00065 0.00139
Cl25 0.00147 0.00089 0.00139
Cl26 0.00029 -0.00028 -0.00039
Cl27 0.00050 -0.00046 -0.00030
Cl28 0.00048 0.00082 0.00404
Cl29 0.00007 0.00052 0.00007
Cl30 0.00087 -0.00071 -0.00074
Cl31 -0.00010 0.00023 0.00018
Cl32 0.00055 -0.00089 -0.00007
Cl33 0.00108 -0.00068 -0.00059
Cl34 -0.00106 0.00036 0.00007
Cl35 -0.00151 -0.00110 0.00108
Cl36 0.00371 -0.00072 -0.00093
Cl37 0.00012 0.00047 0.00002
Cl38 0.00057 -0.00047 -0.00106
Cl39 0.00058 -0.00086 -0.00022
Cl40 -0.00011 0.00049 0.00045
Cl41 -0.00040 0.00082 0.00002
Cl42 -0.00042 -0.00013 -0.00086
Bi1 -0.00020 0.00103 0.00194
Bi2 -0.00075 0.00194 -0.00191
Bi3 -0.00084 0.00904 -0.00768
Bi4 -0.00615 0.00220 -0.00606

Cl16 moved by 0.01500 -0.00003 -0.00002
Al1 0.01300 -0.00365 -0.02032
Al2 0.00029 0.00072 -0.00037
Al3 -0.00149 0.00031 0.00095
Al4 0.00087 -0.00048 -0.00010
Al5 0.00048 -0.00140 0.00161
Al6 0.00004 -0.00111 -0.00169
Al7 -0.00183 0.00088 -0.00020
Al8 -0.00160 0.00041 0.00166
Al9 -0.00049 0.00166 -0.00229
Al10 0.00051 -0.00014 0.00028
Cl1 -0.00052 0.00182 -0.00127
Cl2 -0.00091 -0.00567 0.00287
Cl3 -0.00142 0.00240 0.00140
Cl4 0.00070 0.00032 0.00101
Cl5 -0.00097 0.00124 -0.00034
Cl6 0.00053 -0.00040 -0.00038
Cl7 -0.00034 0.00028 0.00070
Cl8 -0.00021 -0.00007 -0.00019
Cl9 0.00081 -0.00130 -0.00030
Cl10 -0.00049 0.00015 0.00029
Cl11 -0.00033 0.00062 0.00032
Cl12 0.00185 -0.00024 -0.00015
Cl13 0.00018 0.00383 -0.00066
Cl14 0.00215 -0.00172 -0.00370
Cl15 0.02201 0.00235 -0.00350
Cl16 -0.10504 0.01408 0.00877
Cl17 -0.00079 -0.00054 0.00030
Cl18 0.00129 -0.00116 -0.00065
Cl19 -0.00032 -0.00010 0.00068
Cl20 0.00023 -0.00040 -0.00090
Cl21 0.00051 -0.00024 0.00020
Cl22 -0.00052 0.00078 0.00088
Cl23 0.01659 0.00510 0.01500
Cl24 0.00806 -0.00376 -0.01065
Cl25 -0.00232 0.00045 0.00366
Cl26 0.00018 -0.00031 -0.00011
Cl27 0.00063 -0.00049 -0.00039
Cl28 0.00104 0.00132 0.00133
Cl29 0.00039 0.00063 0.00024
Cl30 0.00088 -0.00059 -0.00012
Cl31 -0.00127 -0.00034 0.00267
Cl32 0.00020 0.00043 -0.00118
Cl33 0.00125 -0.00063 -0.00041
Cl34 -0.00114 0.00038 0.00034
Cl35 0.00270 0.00430 -0.00037
Cl36 0.00772 -0.00335 -0.00127
Cl37 0.00005 0.00047 0.00005
Cl38 0.00066 -0.00069 -0.00032
Cl39 0.00006 -0.00135 0.00041
Cl40 -0.00040 0.00053 0.00023
Cl41 -0.00069 0.00062 0.00046
Cl42 -0.00039 -0.00005 -0.00055
Bi1 -0.00067 0.00053 0.00066
Bi2 -0.00464 -0.00393 0.00047
Bi3 -0.00567 -0.00536 0.00228
Bi4 0.04865 -0.00711 0.00263

Cl16 moved by -0.01500 0.00003 0.00002
Al1 -0.01418 0.00582 0.01876
Al2 -0.00120 0.00055 0.00019
Al3 -0.00064 0.00055 0.00249
Al4 -0.00014 -0.00057 0.00049
Al5 -0.00054 0.00033 -0.00009
Al6 -0.00088 -0.00040 0.00241
Al7 -0.00008 0.00065 -0.00039
Al8 0.00043 -0.00024 0.00058
Al9 -0.00158 0.00063 0.00295
Al10 0.00032 0.00029 -0.00160
Cl1 -0.00011 -0.00129 0.00124
Cl2 0.00296 0.00206 -0.00342
Cl3 0.00096 -0.00460 -0.00169
Cl4 -0.00197 0.00053 0.00131
Cl5 -0.00196 0.00089 -0.00001
Cl6 0.00162 -0.00038 -0.00019
Cl7 -0.00008 0.00031 0.00040
Cl8 0.00108 -0.00031 -0.00085
Cl9 0.00022 -0.00151 -0.00044
Cl10 -0.00066 0.00016 -0.00055
Cl11 -0.00040 0.00061 0.00050
Cl12 0.00050 -0.00076 -0.00085
Cl13 -0.00154 -0.00015 0.00120
Cl14 -0.00054 -0.00032 -0.00021
Cl15 -0.01859 -0.00923 0.00280
Cl16 0.10470 -0.01346 -0.00577
Cl17 0.00047 -0.00034 -0.00031
Cl18 0.00061 -0.00129 -0.00203
Cl19 -0.00072 0.00000 0.00061
Cl20 0.00036 -0.00064 0.00040
Cl21 0.00152 -0.00031 -0.00035
Cl22 -0.00066 0.00066 0.00013
Cl23 -0.01733 -0.00512 -0.01368
Cl24 -0.00458 0.00222 0.00813
Cl25 0.00220 0.00022 -0.00247
Cl26 0.00042 -0.00031 -0.00038
Cl27 0.00041 -0.00021 -0.00048
Cl28 -0.00086 0.00097 0.00077
Cl29 -0.00014 0.00038 0.00010
Cl30 0.00097 -0.00071 -0.00080
Cl31 0.00099 0.00061 -0.00259
Cl32 0.00074 -0.00183 0.00033
Cl33 0.00055 -0.00071 -0.00019
Cl34 -0.00048 0.00037 0.00045
Cl35 -0.00392 -0.00455 0.00063
Cl36 -0.00243 0.00242 -0.00128
Cl37 -0.00019 0.00073 -0.00019
Cl38 0.00043 -0.00047 -0.00088
Cl39 0.00084 -0.00077 -0.00059
Cl40 0.00014 0.00044 0.00068
Cl41 -0.00003 0.00114 -0.00032
Cl42 -0.00018 -0.00014 -0.00047
Bi1 -0.00003 0.00091 0.00118
Bi2 0.00526 0.00626 -0.00215
Bi3 0.00339 0.01011 -0.00246
Bi4 -0.05545 0.00980 -0.00105

Cl16 moved by 0.00360 0.01456 0.00002
Al1 0.00135 0.01170 0.00630
Al2 -0.00024 0.00068 -0.00013
Al3 -0.00111 0.00058 0.00128
Al4 0.00005 -0.00081 -0.00011
Al5 0.00002 -0.00149 0.00146
Al6 -0.00045 0.00064 0.00191
Al7 -0.00128 0.00054 -0.00071
Al8 -0.00083 -0.00024 0.00083
Al9 -0.00106 0.00134 -0.00025
Al10 0.00056 -0.00042 -0.00045
Cl1 -0.00036 0.00082 -0.00047
Cl2 0.00010 -0.00380 0.00093
Cl3 0.00250 0.01378 0.01046
Cl4 0.00033 0.00055 0.00150
Cl5 -0.00122 0.00143 -0.00027
Cl6 0.00091 -0.00042 -0.00039
Cl7 -0.00020 0.00037 0.00065
Cl8 0.00027 -0.00108 -0.00013
Cl9 0.00048 -0.00154 -0.00028
Cl10 -0.00052 0.00016 0.00003
Cl11 -0.00045 0.00079 0.00038
Cl12 0.00171 -0.00042 -0.00029
Cl13 0.00045 0.00378 -0.00093
Cl14 0.00049 -0.00094 -0.00141
Cl15 0.00434 -0.00231 -0.00083
Cl16 -0.01410 -0.03125 -0.01580
Cl17 -0.00026 -0.00055 0.00013
Cl18 0.00105 -0.00127 -0.00122
Cl19 -0.00048 -0.00013 0.00090
Cl20 0.00021 -0.00045 -0.00065
Cl21 0.00126 -0.00025 -0.00018
Cl22 -0.00085 0.00063 0.00040
Cl23 0.00529 -0.00071 0.00550
Cl24 0.00035 -0.00307 -0.00208
Cl25 0.00005 0.00025 0.00065
Cl26 0.00031 -0.00023 -0.00024
Cl27 0.00058 0.00015 -0.00039
Cl28 0.00029 0.00117 0.00110
Cl29 0.00012 0.00041 0.00024
Cl30 0.00095 -0.00070 -0.00033
Cl31 -0.00021 0.00165 -0.00821
Cl32 0.00048 -0.00026 -0.00100
Cl33 0.00099 -0.00043 -0.00034
Cl34 -0.00087 0.00052 0.00065
Cl35 0.00504 0.00045 0.00028
Cl36 0.00086 0.00233 -0.00105
Cl37 -0.00005 0.00060 0.00004
Cl38 0.00057 -0.00059 -0.00035
Cl39 0.00037 -0.00115 0.00010
Cl40 -0.00019 0.00059 0.00033
Cl41 -0.00016 0.00131 -0.00036
Cl42 -0.00031 0.00001 -0.00042
Bi1 -0.00037 0.00092 0.00057
Bi2 -0.00447 -0.00019 0.00026
Bi3 -0.00289 0.00141 0.00109
Bi4 0.00059 0.00518 0.00130

Cl16 moved by -0.00360 -0.01456 -0.00002
Al1 -0.00271 -0.00975 -0.00806
Al2 -0.00067 0.00059 -0.00007
Al3 -0.00102 0.00028 0.00216
Al4 0.00069 -0.00024 0.00048
Al5 -0.00009 0.00044 0.00006
Al6 -0.00039 -0.00217 -0.00126
Al7 -0.00064 0.00100 0.00012
Al8 -0.00035 0.00042 0.00140
Al9 -0.00100 0.00095 0.00089
Al10 0.00028 0.00056 -0.00086
Cl1 -0.00029 -0.00026 0.00042
Cl2 0.00189 0.00012 -0.00144
Cl3 -0.00288 -0.01544 -0.01036
Cl4 -0.00158 0.00031 0.00082
Cl5 -0.00171 0.00070 -0.00007
Cl6 0.00125 -0.00036 -0.00017
Cl7 -0.00021 0.00023 0.00046
Cl8 0.00060 0.00071 -0.00089
Cl9 0.00055 -0.00128 -0.00045
Cl10 -0.00064 0.00016 -0.00029
Cl11 -0.00029 0.00044 0.00044
Cl12 0.00065 -0.00058 -0.00072
Cl13 -0.00177 -0.00010 0.00145
Cl14 0.00110 -0.00109 -0.00244
Cl15 -0.00038 -0.00444 0.00004
Cl16 0.00960 0.03234 0.01823
Cl17 -0.00006 -0.00033 -0.00014
Cl18 0.00086 -0.00117 -0.00145
Cl19 -0.00057 0.00002 0.00038
Cl20 0.00037 -0.00058 0.00013
Cl21 0.00076 -0.00030 0.00003
Cl22 -0.00032 0.00081 0.00063
Cl23 -0.00626 0.00058 -0.00455
Cl24 0.00332 0.00144 -0.00071
Cl25 -0.00022 0.00044 0.00059
Cl26 0.00030 -0.00039 -0.00024
Cl27 0.00046 -0.00087 -0.00049
Cl28 -0.00011 0.00111 0.00101
Cl29 0.00013 0.00060 0.00010
Cl30 0.00090 -0.00059 -0.00059
Cl31 -0.00007 -0.00143 0.00855
Cl32 0.00047 -0.00114 0.00014
Cl33 0.00081 -0.00091 -0.00027
Cl34 -0.00077 0.00023 0.00015
Cl35 -0.00638 -0.00067 -0.00003
Cl36 0.00446 -0.00322 -0.00149
Cl37 -0.00010 0.00061 -0.00017
Cl38 0.00052 -0.00058 -0.00084
Cl39 0.00052 -0.00097 -0.00027
Cl40 -0.00007 0.00038 0.00058
Cl41 -0.00057 0.00044 0.00052
Cl42 -0.00026 -0.00019 -0.00060
Bi1 -0.00034 0.00051 0.00125
Bi2 0.00497 0.00259 -0.00188
Bi3 0.00065 0.00317 -0.00123
Bi4 -0.00339 -0.00311 0.00098

Cl16 moved by 0.00007 0.00065 0.01499
Al1 -0.00506 0.00971 0.04901
Al2 -0.00017 0.00167 -0.00128
Al3 -0.00132 0.00045 -0.00031
Al4 0.00120 0.00030 -0.00113
Al5 -0.00027 -0.00097 0.00198
Al6 -0.00074 -0.00175 -0.00521
Al7 -0.00113 0.00026 -0.00083
Al8 -0.00014 -0.00078 0.00074
Al9 -0.00149 0.00232 -0.00240
Al10 0.00069 -0.00044 0.00023
Cl1 -0.00054 0.00143 -0.00131
Cl2 0.00091 -0.00311 0.00124
Cl3 0.00260 0.01196 0.00497
Cl4 0.00016 0.00058 0.00116
Cl5 -0.00147 0.00113 -0.00025
Cl6 0.00092 -0.00043 -0.00027
Cl7 -0.00034 0.00000 0.00125
Cl8 0.00022 -0.00003 0.00103
Cl9 0.00046 -0.00161 -0.00007
Cl10 -0.00035 0.00022 0.00071
Cl11 -0.00044 0.00087 0.00025
Cl12 0.00160 -0.00050 -0.00070
Cl13 -0.00132 0.00058 -0.00080
Cl14 -0.00141 0.00022 0.00215
Cl15 0.01210 -0.00066 -0.00181
Cl16 0.00513 -0.02072 -0.09627
Cl17 -0.00038 -0.00101 0.00030
Cl18 0.00134 -0.00127 -0.00050
Cl19 -0.00050 0.00016 0.00151
Cl20 0.00019 -0.00062 -0.00130
Cl21 0.00037 -0.00056 0.00051
Cl22 0.00042 0.00123 0.00225
Cl23 0.01544 0.00410 0.00965
Cl24 -0.01507 0.00261 0.00302
Cl25 0.00121 -0.00067 0.00039
Cl26 0.00018 -0.00050 0.00041
Cl27 0.00044 0.00060 -0.00057
Cl28 0.00018 0.00116 0.00086
Cl29 0.00022 0.00047 0.00045
Cl30 0.00127 -0.00049 0.00053
Cl31 -0.00033 -0.00597 0.01505
Cl32 0.00031 0.00042 -0.00204
Cl33 0.00109 -0.00050 -0.00036
Cl34 -0.00125 0.00041 0.00056
Cl35 0.00073 0.00150 -0.00059
Cl36 0.00304 -0.00028 -0.00163
Cl37 -0.00014 0.00058 0.00062
Cl38 0.00055 -0.00058 0.00005
Cl39 0.00034 -0.00144 0.00034
Cl40 -0.00010 0.00063 0.00084
Cl41 -0.00082 0.00004 0.00132
Cl42 -0.00041 0.00001 -0.00026
Bi1 -0.00085 0.00068 -0.00289
Bi2 -0.00360 -0.00183 0.00421
Bi3 -0.00243 -0.00128 0.00303
Bi4 -0.01127 0.00170 0.01216

Cl16 moved by -0.00007 -0.00065 -0.01499
Al1 0.00345 -0.00634 -0.04523
Al2 -0.00073 -0.00042 0.00108
Al3 -0.00081 0.00040 0.00374
Al4 -0.00046 -0.00134 0.00150
Al5 0.00020 -0.00007 -0.00046
Al6 -0.00011 0.00020 0.00582
Al7 -0.00079 0.00126 0.00024
Al8 -0.00105 0.00094 0.00147
Al9 -0.00056 -0.00005 0.00303
Al10 0.00015 0.00057 -0.00151
Cl1 -0.00011 -0.00086 0.00125
Cl2 0.00107 -0.00060 -0.00172
Cl3 -0.00297 -0.01380 -0.00516
Cl4 -0.00140 0.00028 0.00116
Cl5 -0.00146 0.00100 -0.00010
Cl6 0.00123 -0.00035 -0.00029
Cl7 -0.00008 0.00059 -0.00015
Cl8 0.00066 -0.00033 -0.00205
Cl9 0.00057 -0.00120 -0.00066
Cl10 -0.00081 0.00010 -0.00097
Cl11 -0.00030 0.00036 0.00056
Cl12 0.00075 -0.00050 -0.00030
Cl13 -0.00006 0.00303 0.00135
Cl14 0.00308 -0.00229 -0.00608
Cl15 -0.00811 -0.00608 0.00101
Cl16 -0.00929 0.02057 0.09299
Cl17 0.00005 0.00014 -0.00031
Cl18 0.00056 -0.00117 -0.00216
Cl19 -0.00055 -0.00026 -0.00022
Cl20 0.00039 -0.00041 0.00077
Cl21 0.00164 0.00000 -0.00065
Cl22 -0.00158 0.00021 -0.00122
Cl23 -0.01608 -0.00414 -0.00855
Cl24 0.01840 -0.00415 -0.00562
Cl25 -0.00146 0.00137 0.00081
Cl26 0.00043 -0.00012 -0.00089
Cl27 0.00060 -0.00132 -0.00030
Cl28 0.00001 0.00112 0.00125
Cl29 0.00002 0.00054 -0.00011
Cl30 0.00058 -0.00081 -0.00144
Cl31 0.00004 0.00598 -0.01447
Cl32 0.00064 -0.00182 0.00117
Cl33 0.00071 -0.00084 -0.00026
Cl34 -0.00039 0.00034 0.00023
Cl35 -0.00187 -0.00164 0.00085
Cl36 0.00219 -0.00051 -0.00090
Cl37 -0.00001 0.00062 -0.00074
Cl38 0.00054 -0.00058 -0.00124
Cl39 0.00055 -0.00067 -0.00051
Cl40 -0.00015 0.00034 0.00008
Cl41 0.00009 0.00170 -0.00115
Cl42 -0.00016 -0.00019 -0.00076
Bi1 0.00014 0.00076 0.00468
Bi2 0.00412 0.00422 -0.00582
Bi3 0.00016 0.00585 -0.00314
Bi4 0.00832 0.00040 -0.00991

Cl17 moved by 0.01500 -0.00003 -0.00002
Al1 0.00002 0.00111 -0.00059
Al2 0.01514 -0.01337 0.00240
Al3 -0.00702 0.00033 0.00137
Al4 0.00124 -0.00305 0.00062
Al5 -0.00138 -0.00250 -0.00393
Al6 -0.00016 -0.00128 0.00085
Al7 -0.00155 0.00131 -0.00076
Al8 -0.00175 0.00016 0.00081
Al9 0.04659 -0.00339 0.00013
Al10 0.00082 0.00010 -0.00056
Cl1 -0.00034 0.00039 -0.00022
Cl2 0.00846 -0.00221 -0.01040
Cl3 -0.00050 -0.00123 -0.00007
Cl4 -0.00019 0.00033 0.00110
Cl5 -0.00042 0.00145 0.00032
Cl6 -0.00063 0.00243 0.00186
Cl7 -0.00168 0.00430 -0.00256
Cl8 0.00034 -0.00014 -0.00063
Cl9 0.00346 -0.00192 -0.00089
Cl10 0.01212 0.00311 0.00829
Cl11 -0.00046 0.00040 0.00045
Cl12 0.00177 -0.00031 0.00026
Cl13 0.00210 0.00241 0.00475
Cl14 0.00101 -0.00142 -0.00190
Cl15 0.00249 -0.00318 -0.00056
Cl16 -0.00263 0.00062 0.00112
Cl17 -0.11610 0.01067 -0.00275
Cl18 0.00292 -0.00095 -0.00096
Cl19 0.00053 -0.00023 0.00142
Cl20 0.00025 -0.00046 -0.00042
Cl21 0.00076 -0.00001 -0.00020
Cl22 -0.00052 0.00072 0.00035
Cl23 -0.00059 -0.00037 0.00048
Cl24 0.00119 -0.00087 -0.00230
Cl25 0.00687 0.01045 -0.00451
Cl26 -0.00065 0.00020 -0.00014
Cl27 0.00098 0.00036 -0.00005
Cl28 0.00053 0.00106 0.00094
Cl29 0.00131 0.00098 0.00008
Cl30 0.00115 -0.00085 -0.00074
Cl31 -0.00023 0.00024 -0.00004
Cl32 0.00057 -0.00065 -0.00002
Cl33 0.00103 -0.00073 -0.00027
Cl34 -0.00132 0.00066 -0.00024
Cl35 -0.00015 0.00123 -0.00026
Cl36 0.00306 -0.00032 -0.00099
Cl37 0.00025 0.00029 -0.00009
Cl38 0.00095 -0.00091 -0.00022
Cl39 0.01429 -0.02303 0.00457
Cl40 0.01224 0.01261 0.00189
Cl41 -0.00036 0.00132 -0.00007
Cl42 -0.00092 0.00021 -0.00043
Bi1 -0.00201 0.00261 0.00127
Bi2 -0.00026 0.00156 -0.00332
Bi3 -0.00194 0.00189 0.00035
Bi4 -0.00070 -0.00209 0.00540

Cl17 moved by -0.01500 0.00003 0.00002
Al1 -0.00142 0.00099 -0.00113
Al2 -0.01598 0.01460 -0.00258
Al3 0.00489 0.00052 0.00204
Al4 -0.00051 0.00207 -0.00027
Al5 0.00137 0.00144 0.00545
Al6 -0.00068 -0.00024 -0.00021
Al7 -0.00037 0.00021 0.00017
Al8 0.00056 0.00000 0.00141
Al9 -0.05427 0.00560 0.00076
Al10 0.00000 0.00003 -0.00075
Cl1 -0.00030 0.00017 0.00017
Cl2 -0.00657 -0.00142 0.01008
Cl3 0.00012 -0.00080 -0.00014
Cl4 -0.00106 0.00053 0.00122
Cl5 -0.00251 0.00068 -0.00066
Cl6 0.00273 -0.00333 -0.00251
Cl7 0.00124 -0.00382 0.00378
Cl8 0.00053 -0.00023 -0.00038
Cl9 -0.00236 -0.00091 0.00012
Cl10 -0.01349 -0.00287 -0.00877
Cl11 -0.00028 0.00084 0.00037
Cl12 0.00059 -0.00069 -0.00125
Cl13 -0.00341 0.00124 -0.00409
Cl14 0.00058 -0.00061 -0.00194
Cl15 0.00135 -0.00361 -0.00020
Cl16 -0.00137 0.00051 0.00154
Cl17 0.12160 -0.01178 0.00251
Cl18 -0.00101 -0.00149 -0.00171
Cl19 -0.00158 0.00013 -0.00014
Cl20 0.00033 -0.00057 -0.00010
Cl21 0.00125 -0.00055 0.00005
Cl22 -0.00065 0.00072 0.00068
Cl23 -0.00036 0.00029 0.00046
Cl24 0.00239 -0.00073 -0.00044
Cl25 -0.00712 -0.00993 0.00579
Cl26 0.00125 -0.00084 -0.00034
Cl27 0.00005 -0.00106 -0.00082
Cl28 -0.00034 0.00122 0.00116
Cl29 -0.00107 0.00003 0.00027
Cl30 0.00071 -0.00044 -0.00018
Cl31 -0.00005 -0.00002 0.00031
Cl32 0.00037 -0.00074 -0.00085
Cl33 0.00077 -0.00061 -0.00034
Cl34 -0.00031 0.00009 0.00105
Cl35 -0.00101 -0.00139 0.00052
Cl36 0.00219 -0.00050 -0.00155
Cl37 -0.00039 0.00091 -0.00004
Cl38 0.00014 -0.00025 -0.00097
Cl39 -0.01358 0.02136 -0.00485
Cl40 -0.01227 -0.01136 -0.00099
Cl41 -0.00038 0.00042 0.00023
Cl42 0.00035 -0.00040 -0.00059
Bi1 0.00130 -0.00115 0.00053
Bi2 0.00079 0.00080 0.00168
Bi3 -0.00033 0.00276 -0.00048
Bi4 -0.00246 0.00422 -0.00307

Cl17 moved by 0.00360 0.01456 0.00002
Al1 0.00008 0.00124 -0.00027
Al2 0.00060 0.04934 -0.00875
Al3 -0.00471 0.00129 0.00188
Al4 0.00032 -0.00466 0.00169
Al5 -0.00402 -0.00025 -0.00300
Al6 -0.00068 -0.00213 -0.00058
Al7 -0.00110 0.00167 -0.00036
Al8 -0.00119 -0.00134 0.00072
Al9 -0.00364 0.01553 -0.00089
Al10 0.00122 0.00029 0.00018
Cl1 -0.00043 0.00057 -0.00023
Cl2 0.00245 -0.00378 -0.00216
Cl3 -0.00043 -0.00142 -0.00007
Cl4 -0.00046 0.00027 0.00110
Cl5 -0.00093 0.00127 0.00025
Cl6 0.00396 0.01214 0.00928
Cl7 0.00050 0.00859 -0.00972
Cl8 0.00034 -0.00011 -0.00047
Cl9 0.00073 -0.00138 -0.00043
Cl10 0.00877 0.00040 0.00497
Cl11 -0.00062 0.00023 0.00042
Cl12 0.00141 -0.00061 -0.00042
Cl13 0.00046 0.00071 0.00190
Cl14 0.00073 0.00013 -0.00199
Cl15 0.00277 -0.00289 -0.00074
Cl16 -0.00225 0.00049 0.00072
Cl17 -0.01782 -0.11469 0.01455
Cl18 0.00179 -0.00208 -0.00139
Cl19 0.00011 -0.00047 0.00155
Cl20 0.00020 -0.00023 -0.00044
Cl21 0.00129 0.00047 -0.00031
Cl22 -0.00063 0.00098 0.00077
Cl23 -0.00073 -0.00041 0.00049
Cl24 0.00125 -0.00087 -0.00285
Cl25 0.01442 0.01451 -0.00861
Cl26 0.00020 0.00129 -0.00113
Cl27 0.00136 0.00061 -0.00025
Cl28 0.00005 0.00142 0.00129
Cl29 0.00061 0.00088 0.00010
Cl30 0.00073 0.00102 0.00119
Cl31 -0.00018 0.00046 -0.00015
Cl32 0.00101 -0.00124 0.00046
Cl33 0.00083 -0.00076 -0.00035
Cl34 -0.00127 0.00088 -0.00075
Cl35 -0.00019 0.00108 -0.00035
Cl36 0.00284 -0.00018 -0.00107
Cl37 0.00001 0.00173 -0.00022
Cl38 0.00088 -0.00150 -0.00046
Cl39 -0.01822 0.00790 -0.00274
Cl40 0.01161 0.00882 0.00127
Cl41 0.00020 0.00208 -0.00008
Cl42 -0.00078 0.00003 -0.00100
Bi1 0.00053 -0.00107 0.00064
Bi2 0.00012 0.00244 -0.00146
Bi3 -0.00172 0.00096 0.00002
Bi4 -0.00238 0.00038 0.00825

Cl17 moved by -0.00360 -0.01456 -0.00002
Al1 -0.00148 0.00086 -0.00145
Al2 -0.00129 -0.04300 0.00734
Al3 0.00255 -0.00043 0.00154
Al4 0.00043 0.00361 -0.00132
Al5 0.00393 -0.00079 0.00451
Al6 -0.00016 0.00060 0.00123
Al7 -0.00082 -0.00014 -0.00023
Al8 0.00000 0.00150 0.00151
Al9 0.00130 -0.01321 0.00154
Al10 -0.00038 -0.00016 -0.00148
Cl1 -0.00021 -0.00001 0.00018
Cl2 -0.00034 0.00012 0.00153
Cl3 0.00005 -0.00060 -0.00014
Cl4 -0.00079 0.00059 0.00122
Cl5 -0.00199 0.00086 -0.00059
Cl6 -0.00178 -0.01261 -0.00958
Cl7 -0.00091 -0.00794 0.01066
Cl8 0.00054 -0.00026 -0.00054
Cl9 0.00029 -0.00143 -0.00030
Cl10 -0.00990 -0.00004 -0.00524
Cl11 -0.00012 0.00100 0.00040
Cl12 0.00095 -0.00039 -0.00057
Cl13 -0.00184 0.00290 -0.00134
Cl14 0.00087 -0.00216 -0.00185
Cl15 0.00106 -0.00389 -0.00002
Cl16 -0.00175 0.00063 0.00193
Cl17 0.01778 0.10863 -0.01342
Cl18 0.00013 -0.00036 -0.00128
Cl19 -0.00115 0.00036 -0.00025
Cl20 0.00038 -0.00080 -0.00008
Cl21 0.00072 -0.00103 0.00016
Cl22 -0.00053 0.00047 0.00026
Cl23 -0.00021 0.00033 0.00045
Cl24 0.00233 -0.00074 0.00011
Cl25 -0.01499 -0.01416 0.01002
Cl26 0.00039 -0.00192 0.00065
Cl27 -0.00032 -0.00131 -0.00062
Cl28 0.00013 0.00086 0.00080
Cl29 -0.00036 0.00014 0.00024
Cl30 0.00114 -0.00238 -0.00216
Cl31 -0.00011 -0.00025 0.00042
Cl32 -0.00005 -0.00016 -0.00132
Cl33 0.00097 -0.00058 -0.00026
Cl34 -0.00037 -0.00012 0.00154
Cl35 -0.00097 -0.00122 0.00061
Cl36 0.00240 -0.00064 -0.00147
Cl37 -0.00015 -0.00053 0.00009
Cl38 0.00021 0.00034 -0.00073
Cl39 0.01891 -0.01005 0.00254
Cl40 -0.01159 -0.00767 -0.00036
Cl41 -0.00093 -0.00034 0.00024
Cl42 0.00021 -0.00021 -0.00001
Bi1 -0.00125 0.00251 0.00115
Bi2 0.00040 -0.00006 -0.00016
Bi3 -0.00054 0.00368 -0.00016
Bi4 -0.00078 0.00166 -0.00593

Cl17 moved by 0.00007 0.00065 0.01499
Al1 -0.00092 0.00120 -0.00170
Al2 -0.00019 -0.00576 0.01079
Al3 -0.00359 0.00067 0.00271
Al4 -0.00008 0.00347 0.00009
Al5 -0.00183 -0.00007 0.00152
Al6 -0.00021 -0.00020 0.00011
Al7 -0.00124 0.00099 -0.00119
Al8 -0.00079 -0.00001 0.00159
Al9 0.00107 0.00030 0.00959
Al10 -0.00028 0.00028 -0.00174
Cl1 -0.00024 0.00015 0.00053
Cl2 -0.00810 -0.00087 0.00768
Cl3 -0.00018 -0.00102 -0.00002
Cl4 -0.00063 0.00053 0.00168
Cl5 -0.00157 0.00109 -0.00035
Cl6 0.00281 0.00816 0.00364
Cl7 -0.00104 -0.01202 0.01106
Cl8 0.00046 -0.00023 -0.00036
Cl9 -0.00005 -0.00133 -0.00012
Cl10 0.01023 0.00194 0.00445
Cl11 -0.00019 0.00056 0.00054
Cl12 0.00127 -0.00038 -0.00005
Cl13 0.00182 0.00235 0.00255
Cl14 0.00087 -0.00099 -0.00218
Cl15 0.00152 -0.00370 -0.00024
Cl16 -0.00170 0.00062 0.00160
Cl17 -0.00305 0.00959 -0.04457
Cl18 0.00094 -0.00130 -0.00233
Cl19 -0.00005 -0.00011 0.00149
Cl20 0.00038 -0.00066 0.00015
Cl21 0.00093 -0.00049 -0.00007
Cl22 -0.00068 0.00058 0.00040
Cl23 -0.00049 -0.00017 0.00064
Cl24 0.00205 -0.00076 -0.00075
Cl25 -0.00352 -0.00354 0.00090
Cl26 0.00034 -0.00092 -0.00108
Cl27 0.00085 -0.00029 -0.00055
Cl28 -0.00002 0.00113 0.00099
Cl29 0.00060 0.00096 -0.00004
Cl30 0.00104 -0.00010 -0.00035
Cl31 -0.00015 -0.00003 0.00048
Cl32 0.00063 -0.00088 -0.00013
Cl33 0.00094 -0.00072 -0.00013
Cl34 -0.00030 -0.00006 0.00171
Cl35 -0.00094 -0.00069 0.00034
Cl36 0.00253 -0.00041 -0.00130
Cl37 0.00000 0.00057 -0.00040
Cl38 0.00074 -0.00083 -0.00047
Cl39 0.00443 -0.00440 -0.00339
Cl40 -0.00084 -0.00042 -0.00134
Cl41 -0.00088 0.00010 0.00027
Cl42 0.00021 -0.00029 -0.00031
Bi1 -0.00088 0.00076 0.00153
Bi2 0.00021 0.00128 -0.00196
Bi3 -0.00057 0.00270 -0.00068
Bi4 -0.00167 0.00370 -0.00121

Cl17 moved by -0.00007 -0.00065 -0.01499
Al1 -0.00048 0.00090 -0.00002
Al2 -0.00062 0.00687 -0.01082
Al3 0.00145 0.00018 0.00071
Al4 0.00083 -0.00453 0.00026
Al5 0.00177 -0.00098 0.00001
Al6 -0.00063 -0.00133 0.00053
Al7 -0.00068 0.00053 0.00059
Al8 -0.00040 0.00019 0.00065
Al9 -0.00280 0.00188 -0.00891
Al10 0.00112 -0.00014 0.00043
Cl1 -0.00040 0.00040 -0.00058
Cl2 0.00990 -0.00275 -0.00805
Cl3 -0.00020 -0.00101 -0.00019
Cl4 -0.00063 0.00033 0.00064
Cl5 -0.00136 0.00104 0.00000
Cl6 -0.00065 -0.00880 -0.00417
Cl7 0.00066 0.01291 -0.01022
Cl8 0.00041 -0.00013 -0.00065
Cl9 0.00111 -0.00149 -0.00062
Cl10 -0.01157 -0.00166 -0.00478
Cl11 -0.00055 0.00067 0.00028
Cl12 0.00109 -0.00061 -0.00095
Cl13 -0.00312 0.00129 -0.00194
Cl14 0.00072 -0.00105 -0.00166
Cl15 0.00231 -0.00308 -0.00053
Cl16 -0.00230 0.00050 0.00106
Cl17 0.00245 -0.01051 0.04448
Cl18 0.00097 -0.00114 -0.00034
Cl19 -0.00099 0.00000 -0.00021
Cl20 0.00020 -0.00037 -0.00067
Cl21 0.00108 -0.00007 -0.00008
Cl22 -0.00048 0.00086 0.00064
Cl23 -0.00045 0.00008 0.00030
Cl24 0.00153 -0.00084 -0.00199
Cl25 0.00336 0.00424 0.00029
Cl26 0.00026 0.00029 0.00061
Cl27 0.00019 -0.00041 -0.00032
Cl28 0.00021 0.00115 0.00110
Cl29 -0.00036 0.00004 0.00038
Cl30 0.00082 -0.00121 -0.00057
Cl31 -0.00013 0.00025 -0.00021
Cl32 0.00032 -0.00052 -0.00074
Cl33 0.00086 -0.00062 -0.00047
Cl34 -0.00135 0.00081 -0.00093
Cl35 -0.00021 0.00053 -0.00009
Cl36 0.00271 -0.00041 -0.00124
Cl37 -0.00014 0.00062 0.00026
Cl38 0.00036 -0.00033 -0.00072
Cl39 -0.00339 0.00214 0.00328
Cl40 0.00054 0.00137 0.00226
Cl41 0.00016 0.00166 -0.00011
Cl42 -0.00078 0.00011 -0.00070
Bi1 0.00016 0.00070 0.00028
Bi2 0.00032 0.00109 0.00033
Bi3 -0.00169 0.00194 0.00055
Bi4 -0.00149 -0.00158 0.00354

Cl18 moved by 0.01500 -0.00003 -0.00002
Al1 -0.00139 0.00111 -0.00124
Al2 -0.00600 0.00029 -0.00008
Al3 0.01433 -0.00364 -0.01295
Al4 0.00020 -0.00071 0.00079
Al5 -0.00132 0.00031 0.00155
Al6 -0.00138 -0.00038 0.00002
Al7 -0.00017 0.00008 -0.00254
Al8 -0.00048 -0.00003 0.00204
Al9 0.05405 -0.00014 -0.00288
Al10 0.00092 -0.00009 -0.00088
Cl1 -0.00045 0.00039 0.00012
Cl2 0.00715 -0.00059 0.01015
Cl3 0.00015 -0.00088 -0.00010
Cl4 -0.00078 0.00050 0.00144
Cl5 -0.00135 0.00006 -0.00075
Cl6 0.00220 -0.00041 -0.00016
Cl7 0.00013 0.00040 0.00004
Cl8 0.00069 -0.00038 -0.00046
Cl9 0.01436 0.00521 0.01058
Cl10 0.01447 -0.00715 -0.02270
Cl11 -0.00100 0.00083 0.00065
Cl12 0.00129 -0.00039 -0.00011
Cl13 -0.00003 0.00148 -0.00058
Cl14 0.00087 -0.00054 -0.00244
Cl15 0.00105 -0.00330 -0.00048
Cl16 -0.00166 0.00058 0.00172
Cl17 0.00179 -0.00007 -0.00004
Cl18 -0.12045 0.00620 0.01109
Cl19 -0.00144 0.00015 0.00105
Cl20 0.00021 -0.00050 -0.00015
Cl21 0.00110 -0.00039 0.00000
Cl22 0.00013 0.00098 0.00108
Cl23 -0.00018 0.00002 0.00052
Cl24 0.00225 -0.00075 -0.00026
Cl25 0.00810 -0.00878 0.00648
Cl26 0.00127 0.00039 -0.00080
Cl27 0.00097 -0.00044 -0.00054
Cl28 -0.00035 0.00118 0.00091
Cl29 -0.00102 0.00410 0.00206
Cl30 0.00207 -0.00054 -0.00028
Cl31 0.00000 -0.00008 0.00038
Cl32 0.00064 -0.00086 -0.00042
Cl33 0.00043 -0.00098 0.00019
Cl34 -0.00081 0.00039 0.00039
Cl35 -0.00125 -0.00101 0.00049
Cl36 0.00228 -0.00053 -0.00163
Cl37 0.00005 0.00189 -0.00089
Cl38 -0.00088 -0.00136 0.00376
Cl39 0.01180 0.00654 -0.00134
Cl40 0.00215 0.00013 0.00031
Cl41 0.00002 0.00094 0.00001
Cl42 -0.00050 -0.00010 -0.00059
Bi1 -0.00385 -0.00541 0.00180
Bi2 0.00003 0.00098 -0.00072
Bi3 0.00002 0.00223 -0.00012
Bi4 -0.00046 0.00307 -0.00343

Cl18 moved by -0.01500 0.00003 0.00002
Al1 -0.00001 0.00098 -0.00048
Al2 0.00510 0.00099 -0.00010
Al3 -0.01656 0.00450 0.01643
Al4 0.00054 -0.00034 -0.00041
Al5 0.00125 -0.00137 -0.00003
Al6 0.00053 -0.00115 0.00061
Al7 -0.00175 0.00143 0.00189
Al8 -0.00071 0.00019 0.00020
Al9 -0.05042 0.00241 0.00381
Al10 -0.00008 0.00023 -0.00044
Cl1 -0.00019 0.00016 -0.00017
Cl2 -0.00505 -0.00304 -0.01052
Cl3 -0.00053 -0.00115 -0.00011
Cl4 -0.00047 0.00036 0.00089
Cl5 -0.00158 0.00206 0.00039
Cl6 -0.00005 -0.00037 -0.00040
Cl7 -0.00054 0.00019 0.00105
Cl8 0.00019 0.00001 -0.00055
Cl9 -0.01357 -0.00812 -0.01160
Cl10 -0.01542 0.00733 0.02198
Cl11 0.00026 0.00040 0.00018
Cl12 0.00108 -0.00060 -0.00087
Cl13 -0.00137 0.00214 0.00117
Cl14 0.00071 -0.00149 -0.00141
Cl15 0.00278 -0.00349 -0.00029
Cl16 -0.00234 0.00055 0.00094
Cl17 -0.00213 -0.00081 0.00003
Cl18 0.11642 -0.00855 -0.01371
Cl19 0.00040 -0.00026 0.00026
Cl20 0.00037 -0.00053 -0.00037
Cl21 0.00092 -0.00016 -0.00015
Cl22 -0.00129 0.00046 -0.00004
Cl23 -0.00076 -0.00010 0.00042
Cl24 0.00133 -0.00086 -0.00248
Cl25 -0.00811 0.00926 -0.00518
Cl26 -0.00066 -0.00100 0.00031
Cl27 0.00007 -0.00026 -0.00032
Cl28 0.00053 0.00110 0.00119
Cl29 0.00132 -0.00295 -0.00165
Cl30 -0.00021 -0.00076 -0.00063
Cl31 -0.00028 0.00029 -0.00012
Cl32 0.00032 -0.00054 -0.00044
Cl33 0.00136 -0.00037 -0.00079
Cl34 -0.00083 0.00036 0.00040
Cl35 0.00009 0.00085 -0.00023
Cl36 0.00296 -0.00029 -0.00091
Cl37 -0.00020 -0.00068 0.00076
Cl38 0.00199 0.00014 -0.00479
Cl39 -0.01072 -0.00847 0.00113
Cl40 -0.00247 0.00087 0.00060
Cl41 -0.00075 0.00082 0.00015
Cl42 -0.00007 -0.00008 -0.00043
Bi1 0.00309 0.00687 0.00001
Bi2 0.00048 0.00140 -0.00093
Bi3 -0.00228 0.00242 -0.00003
Bi4 -0.00270 -0.00096 0.00576

Cl18 moved by 0.00360 0.01456 0.00002
Al1 -0.00071 0.00126 -0.00134
Al2 -0.00504 0.00127 0.00012
Al3 0.00208 0.01177 0.01097
Al4 0.00028 -0.00115 0.00077
Al5 -0.00047 -0.00055 0.00110
Al6 -0.00075 -0.00110 -0.00023
Al7 -0.00115 0.00208 0.00065
Al8 -0.00056 -0.00075 0.00184
Al9 0.00608 0.01006 0.00105
Al10 0.00021 -0.00007 -0.00092
Cl1 -0.00032 0.00031 0.00009
Cl2 0.00595 -0.00275 0.00660
Cl3 -0.00017 -0.00116 -0.00002
Cl4 -0.00064 0.00039 0.00136
Cl5 -0.00227 0.00394 0.00175
Cl6 0.00185 -0.00035 0.00002
Cl7 0.00017 0.00027 -0.00007
Cl8 0.00048 -0.00024 -0.00020
Cl9 0.00665 -0.00016 0.00414
Cl10 -0.00375 -0.00388 -0.00017
Cl11 -0.00023 0.00056 0.00043
Cl12 0.00095 -0.00061 -0.00065
Cl13 -0.00059 0.00177 0.00020
Cl14 0.00077 -0.00073 -0.00251
Cl15 0.00190 -0.00340 -0.00057
Cl16 -0.00185 0.00050 0.00138
Cl17 0.00056 -0.00128 -0.00006
Cl18 -0.02042 -0.04644 -0.02221
Cl19 -0.00070 -0.00090 0.00126
Cl20 0.00032 -0.00039 -0.00016
Cl21 0.00099 -0.00003 -0.00013
Cl22 -0.00018 0.00089 0.00085
Cl23 -0.00052 -0.00019 0.00058
Cl24 0.00182 -0.00081 -0.00140
Cl25 -0.00610 0.00376 -0.00235
Cl26 0.00114 0.00083 -0.00099
Cl27 0.00062 -0.00010 -0.00058
Cl28 -0.00004 0.00121 0.00100
Cl29 0.00265 0.01372 0.00813
Cl30 0.00196 -0.00048 -0.00008
Cl31 -0.00011 0.00012 0.00037
Cl32 0.00054 -0.00078 -0.00027
Cl33 0.00105 -0.00031 -0.00063
Cl34 -0.00079 0.00047 0.00046
Cl35 -0.00068 -0.00060 0.00015
Cl36 0.00259 -0.00026 -0.00133
Cl37 0.00003 0.00125 -0.00062
Cl38 0.00011 0.00017 -0.00850
Cl39 0.01420 0.00550 -0.00159
Cl40 0.00000 0.00067 0.00021
Cl41 -0.00019 0.00116 0.00001
Cl42 -0.00034 0.00000 -0.00040
Bi1 -0.00471 -0.00186 0.00205
Bi2 0.00026 0.00146 -0.00102
Bi3 -0.00097 0.00223 -0.00016
Bi4 -0.00195 0.00372 0.00160

Cl18 moved by -0.00360 -0.01456 -0.00002
Al1 -0.00069 0.00083 -0.00039
Al2 0.00411 0.00002 -0.00032
Al3 -0.00428 -0.01079 -0.00774
Al4 0.00046 0.00011 -0.00039
Al5 0.00040 -0.00051 0.00042
Al6 -0.00010 -0.00044 0.00086
Al7 -0.00077 -0.00055 -0.00126
Al8 -0.00063 0.00090 0.00040
Al9 -0.00814 -0.00785 -0.00031
Al10 0.00063 0.00022 -0.00038
Cl1 -0.00032 0.00024 -0.00014
Cl2 -0.00390 -0.00096 -0.00707
Cl3 -0.00021 -0.00087 -0.00018
Cl4 -0.00061 0.00047 0.00097
Cl5 -0.00069 -0.00172 -0.00201
Cl6 0.00030 -0.00043 -0.00058
Cl7 -0.00058 0.00031 0.00116
Cl8 0.00040 -0.00012 -0.00081
Cl9 -0.00566 -0.00263 -0.00493
Cl10 0.00242 0.00427 0.00009
Cl11 -0.00051 0.00067 0.00039
Cl12 0.00141 -0.00039 -0.00035
Cl13 -0.00079 0.00185 0.00036
Cl14 0.00082 -0.00129 -0.00133
Cl15 0.00194 -0.00338 -0.00020
Cl16 -0.00215 0.00062 0.00128
Cl17 -0.00090 0.00038 0.00005
Cl18 0.02223 0.04398 0.01974
Cl19 -0.00033 0.00079 0.00004
Cl20 0.00026 -0.00065 -0.00036
Cl21 0.00103 -0.00052 -0.00002
Cl22 -0.00099 0.00056 0.00018
Cl23 -0.00043 0.00010 0.00036
Cl24 0.00175 -0.00079 -0.00135
Cl25 0.00601 -0.00308 0.00357
Cl26 -0.00053 -0.00144 0.00051
Cl27 0.00042 -0.00060 -0.00029
Cl28 0.00022 0.00107 0.00110
Cl29 -0.00242 -0.01307 -0.00805
Cl30 -0.00011 -0.00082 -0.00083
Cl31 -0.00017 0.00010 -0.00011
Cl32 0.00041 -0.00062 -0.00059
Cl33 0.00075 -0.00103 0.00002
Cl34 -0.00084 0.00028 0.00034
Cl35 -0.00048 0.00045 0.00010
Cl36 0.00266 -0.00056 -0.00121
Cl37 -0.00018 -0.00005 0.00049
Cl38 0.00098 -0.00136 0.00728
Cl39 -0.01298 -0.00744 0.00137
Cl40 -0.00025 0.00030 0.00070
Cl41 -0.00053 0.00059 0.00014
Cl42 -0.00023 -0.00018 -0.00062
Bi1 0.00403 0.00330 -0.00027
Bi2 0.00027 0.00092 -0.00063
Bi3 -0.00130 0.00241 0.00002
Bi4 -0.00121 -0.00159 0.00076

Cl18 moved by 0.00007 0.00065 0.01499
Al1 -0.00118 0.00119 -0.00298
Al2 -0.00115 0.00057 0.00145
Al3 -0.00413 0.01237 0.05145
Al4 0.00041 -0.00086 0.00056
Al5 0.00099 -0.00061 0.00088
Al6 -0.00039 -0.00114 -0.00047
Al7 -0.00091 -0.00025 -0.00582
Al8 -0.00094 -0.00161 0.00270
Al9 -0.01566 0.00304 0.01603
Al10 0.00124 0.00099 -0.00227
Cl1 -0.00037 -0.00018 0.00105
Cl2 0.01367 -0.00067 0.01405
Cl3 0.00003 -0.00104 0.00020
Cl4 -0.00048 0.00063 0.00226
Cl5 -0.00246 0.00459 0.00097
Cl6 0.00129 -0.00045 -0.00064
Cl7 -0.00005 0.00011 -0.00010
Cl8 0.00052 0.00001 0.00043
Cl9 0.00997 0.00229 0.00427
Cl10 -0.02275 0.00567 0.01281
Cl11 -0.00094 0.00021 0.00096
Cl12 0.00201 -0.00010 0.00103
Cl13 -0.00114 0.00194 0.00150
Cl14 0.00089 -0.00086 -0.00303
Cl15 0.00145 -0.00456 0.00075
Cl16 -0.00130 0.00050 0.00216
Cl17 0.00022 -0.00063 -0.00100
Cl18 0.01289 -0.02693 -0.11682
Cl19 -0.00040 0.00014 0.00233
Cl20 0.00024 -0.00074 0.00051
Cl21 0.00095 -0.00008 -0.00012
Cl22 -0.00037 0.00077 0.00051
Cl23 -0.00052 -0.00015 0.00086
Cl24 0.00230 -0.00072 -0.00002
Cl25 0.00484 -0.00428 0.00122
Cl26 0.00044 0.00008 -0.00096
Cl27 0.00040 -0.00002 -0.00063
Cl28 -0.00001 0.00131 0.00100
Cl29 0.00245 0.00985 0.00319
Cl30 0.00144 -0.00049 -0.00036
Cl31 -0.00011 0.00006 0.00082
Cl32 0.00043 -0.00086 0.00015
Cl33 0.00032 -0.00164 0.00105
Cl34 -0.00082 0.00043 0.00076
Cl35 -0.00112 -0.00153 0.00046
Cl36 0.00254 -0.00006 -0.00107
Cl37 0.00010 0.00170 -0.00132
Cl38 0.00142 -0.00665 0.01620
Cl39 0.00125 -0.00098 -0.00141
Cl40 -0.00025 0.00026 -0.00006
Cl41 -0.00026 0.00097 0.00012
Cl42 -0.00054 -0.00010 -0.00036
Bi1 -0.00320 -0.00231 0.00380
Bi2 -0.00026 0.00104 -0.00360
Bi3 -0.00044 0.00368 -0.00149
Bi4 -0.00256 0.00608 -0.00395

Cl18 moved by -0.00007 -0.00065 -0.01499
Al1 -0.00022 0.00091 0.00126
Al2 0.00032 0.00070 -0.00164
Al3 0.00168 -0.01327 -0.05322
Al4 0.00033 -0.00018 -0.00021
Al5 -0.00105 -0.00045 0.00065
Al6 -0.00046 -0.00039 0.00110
Al7 -0.00101 0.00180 0.00524
Al8 -0.00025 0.00176 -0.00046
Al9 0.01354 -0.00078 -0.01527
Al10 -0.00041 -0.00086 0.00096
Cl1 -0.00027 0.00073 -0.00110
Cl2 -0.01135 -0.00293 -0.01434
Cl3 -0.00041 -0.00099 -0.00041
Cl4 -0.00077 0.00023 0.00006
Cl5 -0.00049 -0.00237 -0.00129
Cl6 0.00085 -0.00034 0.00007
Cl7 -0.00037 0.00048 0.00121
Cl8 0.00035 -0.00037 -0.00144
Cl9 -0.00908 -0.00513 -0.00507
Cl10 0.02203 -0.00545 -0.01322
Cl11 0.00020 0.00102 -0.00014
Cl12 0.00034 -0.00090 -0.00202
Cl13 -0.00026 0.00168 -0.00093
Cl14 0.00069 -0.00116 -0.00081
Cl15 0.00239 -0.00225 -0.00148
Cl16 -0.00269 0.00062 0.00050
Cl17 -0.00057 -0.00025 0.00099
Cl18 -0.01099 0.02609 0.11960
Cl19 -0.00064 -0.00025 -0.00103
Cl20 0.00034 -0.00029 -0.00102
Cl21 0.00106 -0.00048 -0.00002
Cl22 -0.00079 0.00068 0.00052
Cl23 -0.00043 0.00007 0.00008
Cl24 0.00128 -0.00089 -0.00272
Cl25 -0.00504 0.00502 -0.00009
Cl26 0.00015 -0.00072 0.00049
Cl27 0.00063 -0.00068 -0.00024
Cl28 0.00019 0.00097 0.00109
Cl29 -0.00221 -0.00894 -0.00285
Cl30 0.00042 -0.00081 -0.00055
Cl31 -0.00017 0.00015 -0.00056
Cl32 0.00052 -0.00053 -0.00102
Cl33 0.00149 0.00031 -0.00167
Cl34 -0.00081 0.00032 0.00003
Cl35 -0.00003 0.00137 -0.00020
Cl36 0.00271 -0.00076 -0.00147
Cl37 -0.00025 -0.00050 0.00119
Cl38 -0.00035 0.00571 -0.01780
Cl39 -0.00050 -0.00121 0.00125
Cl40 -0.00001 0.00070 0.00097
Cl41 -0.00047 0.00078 0.00004
Cl42 -0.00002 -0.00009 -0.00065
Bi1 0.00249 0.00375 -0.00200
Bi2 0.00079 0.00134 0.00197
Bi3 -0.00183 0.00097 0.00136
Bi4 -0.00061 -0.00393 0.00632

Cl19 moved by 0.01500 -0.00003 -0.00002
Al1 -0.00109 0.00101 -0.00090
Al2 -0.00101 0.00033 -0.00015
Al3 0.00769 -0.00006 -0.00050
Al4 -0.00011 -0.00067 -0.00016
Al5 -0.00011 -0.00037 0.00065
Al6 -0.00065 -0.00063 0.00021
Al7 0.00795 -0.00054 0.00002
Al8 -0.00048 -0.00003 0.00147
Al9 -0.00035 0.00008 -0.00267
Al10 0.00116 -0.00307 0.00001
Cl1 -0.00042 0.00068 -0.00058
Cl2 0.00098 -0.00181 -0.00020
Cl3 -0.00004 -0.00088 -0.00004
Cl4 -0.00221 0.00070 0.00061
Cl5 -0.00152 0.00107 -0.00022
Cl6 0.00125 -0.00037 -0.00020
Cl7 -0.00020 0.00030 0.00059
Cl8 0.00026 -0.00019 -0.00050
Cl9 0.00851 -0.00133 -0.00983
Cl10 0.00525 0.00300 0.01188
Cl11 0.00521 0.01171 -0.00238
Cl12 0.00869 -0.00840 0.00443
Cl13 -0.00058 0.00172 0.00082
Cl14 0.00080 -0.00088 -0.00211
Cl15 0.00187 -0.00326 -0.00041
Cl16 -0.00180 0.00056 0.00135
Cl17 0.00090 -0.00005 0.00045
Cl18 0.00003 -0.00118 -0.00122
Cl19 -0.04168 0.00335 0.00394
Cl20 0.00027 -0.00042 -0.00030
Cl21 0.00137 -0.00065 0.00008
Cl22 -0.00046 0.00077 0.00078
Cl23 0.00010 0.00025 0.00074
Cl24 0.00323 -0.00131 -0.00289
Cl25 -0.00010 0.00005 0.00121
Cl26 0.00040 -0.00027 -0.00021
Cl27 0.00055 -0.00038 -0.00044
Cl28 -0.00005 0.00114 0.00092
Cl29 -0.00126 0.00085 -0.00023
Cl30 0.00110 -0.00062 -0.00040
Cl31 -0.00011 0.00011 0.00016
Cl32 0.00050 -0.00073 -0.00017
Cl33 0.00002 -0.00049 -0.00035
Cl34 0.00017 0.00100 0.00051
Cl35 -0.00061 -0.00011 0.00016
Cl36 0.00250 -0.00041 -0.00137
Cl37 -0.00004 0.00119 -0.00043
Cl38 -0.00335 -0.00253 -0.00166
Cl39 0.00058 -0.00062 0.00003
Cl40 0.00007 0.00046 0.00044
Cl41 -0.00017 0.00086 0.00013
Cl42 -0.00018 0.00025 -0.00015
Bi1 -0.00065 -0.00221 0.00137
Bi2 0.00028 0.00010 -0.00336
Bi3 -0.00086 0.00193 0.00023
Bi4 -0.00158 0.00102 0.00087

Cl19 moved by -0.01500 0.00003 0.00002
Al1 -0.00032 0.00109 -0.00083
Al2 0.00010 0.00093 -0.00004
Al3 -0.00976 0.00074 0.00363
Al4 0.00085 -0.00036 0.00052
Al5 0.00003 -0.00068 0.00088
Al6 -0.00020 -0.00090 0.00042
Al7 -0.00984 0.00170 -0.00063
Al8 -0.00070 0.00019 0.00077
Al9 -0.00170 0.00221 0.00331
Al10 -0.00031 0.00321 -0.00133
Cl1 -0.00022 -0.00013 0.00052
Cl2 0.00103 -0.00187 -0.00031
Cl3 -0.00034 -0.00114 -0.00016
Cl4 0.00095 0.00016 0.00176
Cl5 -0.00140 0.00106 -0.00013
Cl6 0.00090 -0.00042 -0.00036
Cl7 -0.00021 0.00029 0.00051
Cl8 0.00062 -0.00017 -0.00050
Cl9 -0.00763 -0.00145 0.00932
Cl10 -0.00631 -0.00263 -0.01192
Cl11 -0.00585 -0.01027 0.00315
Cl12 -0.00646 0.00760 -0.00551
Cl13 -0.00080 0.00189 -0.00026
Cl14 0.00079 -0.00114 -0.00173
Cl15 0.00196 -0.00352 -0.00036
Cl16 -0.00220 0.00056 0.00130
Cl17 -0.00122 -0.00083 -0.00045
Cl18 0.00187 -0.00126 -0.00146
Cl19 0.04055 -0.00319 -0.00248
Cl20 0.00031 -0.00062 -0.00022
Cl21 0.00066 0.00008 -0.00022
Cl22 -0.00071 0.00067 0.00025
Cl23 -0.00106 -0.00033 0.00018
Cl24 0.00039 -0.00032 0.00009
Cl25 -0.00005 0.00062 0.00001
Cl26 0.00021 -0.00035 -0.00027
Cl27 0.00049 -0.00032 -0.00042
Cl28 0.00022 0.00114 0.00117
Cl29 0.00151 0.00020 0.00055
Cl30 0.00076 -0.00068 -0.00051
Cl31 -0.00017 0.00011 0.00010
Cl32 0.00045 -0.00066 -0.00070
Cl33 0.00177 -0.00086 -0.00026
Cl34 -0.00179 -0.00025 0.00028
Cl35 -0.00055 -0.00005 0.00010
Cl36 0.00274 -0.00041 -0.00117
Cl37 -0.00011 0.00001 0.00029
Cl38 0.00447 0.00117 0.00035
Cl39 0.00031 -0.00149 -0.00020
Cl40 -0.00032 0.00050 0.00047
Cl41 -0.00055 0.00089 0.00003
Cl42 -0.00039 -0.00043 -0.00086
Bi1 -0.00006 0.00365 0.00043
Bi2 0.00025 0.00227 0.00173
Bi3 -0.00139 0.00271 -0.00034
Bi4 -0.00157 0.00109 0.00148

Cl19 moved by 0.00360 0.01456 0.00002
Al1 -0.00042 0.00175 -0.00113
Al2 -0.00052 0.00045 -0.00019
Al3 0.00037 0.02214 0.02397
Al4 -0.00023 -0.00236 -0.00062
Al5 -0.00005 -0.00093 0.00104
Al6 -0.00030 -0.00143 -0.00025
Al7 0.00113 0.05823 -0.00795
Al8 -0.00079 -0.00067 0.00136
Al9 -0.00107 0.00184 0.00041
Al10 0.00023 -0.00482 0.00052
Cl1 -0.00040 0.00112 -0.00078
Cl2 0.00104 -0.00210 -0.00034
Cl3 -0.00065 -0.00173 0.00002
Cl4 -0.00158 0.00136 -0.00555
Cl5 -0.00140 0.00130 -0.00030
Cl6 0.00100 -0.00034 -0.00033
Cl7 -0.00019 0.00040 0.00089
Cl8 0.00038 -0.00030 -0.00018
Cl9 0.00276 -0.00327 -0.00291
Cl10 0.00148 -0.00076 0.00272
Cl11 0.00868 0.01302 -0.00331
Cl12 -0.00563 0.00304 -0.00451
Cl13 -0.00079 0.00188 -0.00039
Cl14 0.00091 -0.00054 -0.00254
Cl15 0.00210 -0.00330 -0.00049
Cl16 -0.00200 0.00050 0.00154
Cl17 -0.00009 -0.00073 0.00006
Cl18 0.00093 -0.00211 -0.00108
Cl19 -0.00737 -0.12438 -0.00944
Cl20 0.00040 0.00073 -0.00019
Cl21 0.00056 0.00115 -0.00024
Cl22 -0.00002 0.00089 0.00077
Cl23 0.00005 -0.00073 0.00096
Cl24 0.00126 -0.00093 -0.00086
Cl25 -0.00007 0.00005 0.00071
Cl26 0.00036 0.00017 -0.00021
Cl27 0.00057 -0.00009 -0.00053
Cl28 0.00014 0.00125 0.00090
Cl29 0.00292 0.00816 -0.01246
Cl30 0.00195 -0.00047 -0.00009
Cl31 -0.00017 0.00033 0.00032
Cl32 0.00051 -0.00079 -0.00071
Cl33 0.00118 0.00080 -0.00100
Cl34 0.00004 0.00145 0.00075
Cl35 -0.00051 0.00005 0.00009
Cl36 0.00264 -0.00032 -0.00149
Cl37 0.00002 0.00151 -0.00028
Cl38 -0.00246 0.02390 0.01869
Cl39 0.00063 -0.00136 -0.00016
Cl40 -0.00022 0.00055 0.00039
Cl41 -0.00056 0.00175 0.00004
Cl42 0.00017 0.00043 0.00016
Bi1 -0.00534 -0.00180 0.00239
Bi2 0.00152 0.00348 0.00097
Bi3 -0.00113 0.00128 0.00011
Bi4 -0.00198 0.00130 0.00078

Cl19 moved by -0.00360 -0.01456 -0.00002
Al1 -0.00098 0.00035 -0.00060
Al2 -0.00038 0.00084 -0.00001
Al3 -0.00262 -0.02145 -0.02029
Al4 0.00097 0.00134 0.00097
Al5 -0.00003 -0.00012 0.00049
Al6 -0.00055 -0.00011 0.00088
Al7 -0.00328 -0.05190 0.00572
Al8 -0.00039 0.00083 0.00087
Al9 -0.00100 0.00047 0.00030
Al10 0.00062 0.00496 -0.00183
Cl1 -0.00025 -0.00057 0.00073
Cl2 0.00097 -0.00158 -0.00018
Cl3 0.00028 -0.00029 -0.00023
Cl4 0.00034 -0.00051 0.00790
Cl5 -0.00153 0.00083 -0.00004
Cl6 0.00115 -0.00045 -0.00024
Cl7 -0.00022 0.00018 0.00022
Cl8 0.00050 -0.00006 -0.00082
Cl9 -0.00161 0.00049 0.00209
Cl10 -0.00270 0.00102 -0.00308
Cl11 -0.00915 -0.01153 0.00404
Cl12 0.00794 -0.00403 0.00350
Cl13 -0.00059 0.00174 0.00095
Cl14 0.00068 -0.00148 -0.00130
Cl15 0.00173 -0.00348 -0.00028
Cl16 -0.00200 0.00062 0.00111
Cl17 -0.00025 -0.00017 -0.00008
Cl18 0.00098 -0.00034 -0.00160
Cl19 0.00648 0.11897 0.01168
Cl20 0.00017 -0.00180 -0.00035
Cl21 0.00148 -0.00172 0.00010
Cl22 -0.00115 0.00055 0.00028
Cl23 -0.00101 0.00066 -0.00003
Cl24 0.00232 -0.00067 -0.00188
Cl25 -0.00008 0.00064 0.00049
Cl26 0.00024 -0.00080 -0.00026
Cl27 0.00047 -0.00061 -0.00034
Cl28 0.00003 0.00103 0.00119
Cl29 -0.00267 -0.00717 0.01298
Cl30 -0.00009 -0.00082 -0.00081
Cl31 -0.00011 -0.00011 -0.00005
Cl32 0.00045 -0.00061 -0.00016
Cl33 0.00062 -0.00216 0.00040
Cl34 -0.00166 -0.00070 0.00004
Cl35 -0.00064 -0.00021 0.00017
Cl36 0.00260 -0.00050 -0.00106
Cl37 -0.00017 -0.00029 0.00015
Cl38 0.00344 -0.02449 -0.01936
Cl39 0.00026 -0.00077 -0.00001
Cl40 -0.00003 0.00042 0.00052
Cl41 -0.00016 -0.00001 0.00012
Cl42 -0.00074 -0.00062 -0.00117
Bi1 0.00464 0.00318 -0.00061
Bi2 -0.00101 -0.00114 -0.00259
Bi3 -0.00113 0.00336 -0.00021
Bi4 -0.00118 0.00081 0.00159

Cl19 moved by 0.00007 0.00065 0.01499
Al1 -0.00082 0.00006 0.00020
Al2 -0.00098 -0.00030 -0.00027
Al3 -0.00236 0.01313 0.05160
Al4 0.00055 -0.00044 0.00187
Al5 -0.00033 -0.00002 -0.00148
Al6 -0.00006 -0.00090 0.00239
Al7 -0.00094 0.00800 0.01372
Al8 -0.00049 0.00082 -0.00092
Al9 -0.00114 0.00010 -0.00517
Al10 0.00041 0.00235 0.00014
Cl1 -0.00028 -0.00017 0.00030
Cl2 0.00105 -0.00192 0.00117
Cl3 0.00104 -0.00061 -0.00045
Cl4 0.00193 -0.00859 0.01960
Cl5 -0.00154 0.00067 0.00034
Cl6 0.00132 -0.00021 0.00048
Cl7 -0.00018 0.00058 -0.00008
Cl8 0.00048 0.00015 -0.00149
Cl9 -0.00996 -0.00192 0.00802
Cl10 0.00909 0.00312 0.01315
Cl11 -0.00331 -0.00457 0.00036
Cl12 0.00647 -0.00505 0.00053
Cl13 -0.00049 0.00148 0.00190
Cl14 0.00072 -0.00134 -0.00107
Cl15 0.00171 -0.00313 -0.00014
Cl16 -0.00196 0.00081 0.00218
Cl17 0.00062 0.00028 0.00081
Cl18 0.00135 -0.00074 0.00033
Cl19 0.00253 -0.01783 -0.11637
Cl20 0.00029 -0.00032 -0.00004
Cl21 0.00109 -0.00049 -0.00030
Cl22 -0.00103 0.00042 -0.00047
Cl23 0.00085 0.00040 0.00063
Cl24 -0.00025 -0.00005 0.00123
Cl25 -0.00009 -0.00016 0.00274
Cl26 0.00033 -0.00035 -0.00046
Cl27 0.00040 -0.00058 0.00000
Cl28 0.00031 0.00125 0.00193
Cl29 -0.00255 -0.00951 0.01138
Cl30 -0.00010 -0.00095 -0.00140
Cl31 -0.00017 0.00046 -0.00059
Cl32 0.00072 -0.00133 0.00073
Cl33 0.00093 -0.00145 -0.00113
Cl34 -0.00129 -0.00019 -0.00037
Cl35 -0.00064 -0.00017 0.00032
Cl36 0.00271 -0.00041 -0.00064
Cl37 -0.00022 -0.00034 0.00107
Cl38 -0.00072 0.02049 0.00330
Cl39 0.00086 -0.00038 0.00020
Cl40 -0.00007 0.00054 0.00109
Cl41 -0.00050 0.00076 -0.00021
Cl42 -0.00031 -0.00061 -0.00156
Bi1 0.00384 0.00497 0.00062
Bi2 -0.00587 0.00098 -0.00500
Bi3 -0.00141 0.00234 -0.00176
Bi4 -0.00154 0.00089 -0.00293

Cl19 moved by -0.00007 -0.00065 -0.01499
Al1 -0.00059 0.00204 -0.00192
Al2 0.00007 0.00156 0.00009
Al3 -0.00001 -0.01107 -0.04281
Al4 0.00019 -0.00059 -0.00149
Al5 0.00026 -0.00104 0.00301
Al6 -0.00079 -0.00063 -0.00175
Al7 -0.00099 -0.00622 -0.01437
Al8 -0.00069 -0.00066 0.00316
Al9 -0.00091 0.00218 0.00580
Al10 0.00042 -0.00216 -0.00146
Cl1 -0.00037 0.00073 -0.00033
Cl2 0.00096 -0.00176 -0.00168
Cl3 -0.00143 -0.00141 0.00025
Cl4 -0.00319 0.00975 -0.01774
Cl5 -0.00139 0.00145 -0.00068
Cl6 0.00084 -0.00057 -0.00104
Cl7 -0.00024 0.00001 0.00117
Cl8 0.00039 -0.00052 0.00048
Cl9 0.01078 -0.00086 -0.00863
Cl10 -0.01000 -0.00275 -0.01319
Cl11 0.00251 0.00569 0.00051
Cl12 -0.00405 0.00402 -0.00144
Cl13 -0.00089 0.00214 -0.00134
Cl14 0.00087 -0.00069 -0.00277
Cl15 0.00213 -0.00366 -0.00063
Cl16 -0.00204 0.00031 0.00046
Cl17 -0.00094 -0.00115 -0.00081
Cl18 0.00055 -0.00170 -0.00301
Cl19 -0.00343 0.01604 0.11227
Cl20 0.00029 -0.00072 -0.00047
Cl21 0.00093 -0.00007 0.00015
Cl22 -0.00014 0.00102 0.00150
Cl23 -0.00182 -0.00048 0.00030
Cl24 0.00390 -0.00158 -0.00401
Cl25 -0.00006 0.00083 -0.00152
Cl26 0.00027 -0.00027 -0.00002
Cl27 0.00064 -0.00011 -0.00086
Cl28 -0.00013 0.00103 0.00018
Cl29 0.00277 0.01030 -0.01078
Cl30 0.00195 -0.00035 0.00049
Cl31 -0.00011 -0.00025 0.00086
Cl32 0.00023 -0.00006 -0.00159
Cl33 0.00087 0.00010 0.00053
Cl34 -0.00035 0.00093 0.00116
Cl35 -0.00052 0.00001 -0.00006
Cl36 0.00253 -0.00041 -0.00190
Cl37 0.00007 0.00154 -0.00121
Cl38 0.00180 -0.02144 -0.00457
Cl39 0.00003 -0.00173 -0.00037
Cl40 -0.00019 0.00042 -0.00017
Cl41 -0.00022 0.00099 0.00037
Cl42 -0.00026 0.00043 0.00054
Bi1 -0.00453 -0.00351 0.00117
Bi2 0.00643 0.00137 0.00333
Bi3 -0.00085 0.00231 0.00161
Bi4 -0.00161 0.00123 0.00527

Cl20 moved by 0.01500 -0.00003 -0.00002
Al1 -0.00115 0.00098 -0.00068
Al2 -0.00045 0.00065 -0.00075
Al3 -0.00096 0.00000 0.00175
Al4 -0.00007 -0.00144 -0.00289
Al5 -0.00022 -0.00050 0.00071
Al6 -0.00144 -0.00113 0.00036
Al7 -0.00011 -0.00263 0.00031
Al8 -0.00170 0.00009 0.00099
Al9 -0.00089 0.00119 0.00028
Al10 0.01016 0.00058 -0.00024
Cl1 -0.00255 -0.00138 -0.00208
Cl2 0.00099 -0.00184 -0.00024
Cl3 0.00014 -0.00115 -0.00010
Cl4 -0.00059 0.00078 0.00148
Cl5 -0.00125 0.00118 -0.00016
Cl6 0.00109 -0.00040 -0.00020
Cl7 -0.00022 0.00019 0.00125
Cl8 0.00050 -0.00012 -0.00056
Cl9 0.00053 -0.00141 -0.00035
Cl10 -0.00067 0.00020 -0.00012
Cl11 -0.00142 0.00062 0.00032
Cl12 0.00229 0.00014 -0.00032
Cl13 -0.00063 0.00176 0.00036
Cl14 0.00089 -0.00116 -0.00179
Cl15 0.00207 -0.00385 -0.00061
Cl16 -0.00207 0.00049 0.00123
Cl17 -0.00020 -0.00052 0.00010
Cl18 0.00088 -0.00117 -0.00139
Cl19 -0.00054 0.00007 0.00064
Cl20 -0.02797 0.00055 -0.00722
Cl21 0.00370 0.00045 0.00191
Cl22 0.00117 0.00042 -0.00078
Cl23 0.00079 -0.00132 0.00075
Cl24 0.00234 -0.00035 -0.00156
Cl25 -0.00010 0.00036 0.00057
Cl26 0.00032 -0.00031 -0.00002
Cl27 0.00066 -0.00031 -0.00043
Cl28 0.00136 0.00218 0.00345
Cl29 0.00010 0.00055 0.00019
Cl30 0.00131 -0.00058 -0.00035
Cl31 -0.00028 0.00021 0.00001
Cl32 0.00053 -0.00085 -0.00045
Cl33 0.00714 0.01260 -0.00344
Cl34 0.00780 -0.00841 0.00494
Cl35 -0.00292 -0.00043 -0.00154
Cl36 0.00061 -0.00079 -0.00130
Cl37 0.00015 0.00052 0.00031
Cl38 0.00051 -0.00010 -0.00110
Cl39 0.00032 -0.00111 0.00001
Cl40 0.00000 0.00049 0.00063
Cl41 0.00012 0.00113 0.00027
Cl42 -0.00222 -0.00113 0.00198
Bi1 -0.00032 0.00092 0.00070
Bi2 -0.00025 0.00145 -0.00118
Bi3 0.00414 0.00269 0.00487
Bi4 -0.00141 0.00097 0.00145

Cl20 moved by -0.01500 0.00003 0.00002
Al1 -0.00025 0.00112 -0.00103
Al2 -0.00046 0.00062 0.00055
Al3 -0.00116 0.00086 0.00167
Al4 0.00083 0.00040 0.00325
Al5 0.00014 -0.00056 0.00082
Al6 0.00058 -0.00040 0.00028
Al7 -0.00182 0.00415 -0.00090
Al8 0.00046 0.00007 0.00124
Al9 -0.00118 0.00110 0.00036
Al10 -0.00935 -0.00014 -0.00107
Cl1 0.00189 0.00199 0.00210
Cl2 0.00102 -0.00183 -0.00027
Cl3 -0.00052 -0.00087 -0.00011
Cl4 -0.00066 0.00008 0.00083
Cl5 -0.00168 0.00095 -0.00019
Cl6 0.00106 -0.00038 -0.00036
Cl7 -0.00020 0.00041 -0.00015
Cl8 0.00038 -0.00025 -0.00045
Cl9 0.00049 -0.00141 -0.00038
Cl10 -0.00048 0.00012 -0.00013
Cl11 0.00068 0.00062 0.00049
Cl12 0.00006 -0.00114 -0.00068
Cl13 -0.00074 0.00185 0.00019
Cl14 0.00070 -0.00087 -0.00205
Cl15 0.00176 -0.00296 -0.00018
Cl16 -0.00194 0.00063 0.00142
Cl17 -0.00012 -0.00036 -0.00010
Cl18 0.00103 -0.00127 -0.00128
Cl19 -0.00050 -0.00017 0.00065
Cl20 0.02846 -0.00176 0.00609
Cl21 -0.00160 -0.00099 -0.00198
Cl22 -0.00239 0.00104 0.00188
Cl23 -0.00177 0.00128 0.00018
Cl24 0.00126 -0.00124 -0.00119
Cl25 -0.00005 0.00033 0.00065
Cl26 0.00029 -0.00032 -0.00045
Cl27 0.00038 -0.00039 -0.00044
Cl28 -0.00114 0.00014 -0.00126
Cl29 0.00014 0.00045 0.00016
Cl30 0.00055 -0.00072 -0.00055
Cl31 0.00000 0.00000 0.00026
Cl32 0.00042 -0.00054 -0.00042
Cl33 -0.00544 -0.01418 0.00289
Cl34 -0.00926 0.00894 -0.00407
Cl35 0.00178 0.00028 0.00174
Cl36 0.00466 -0.00003 -0.00129
Cl37 -0.00029 0.00068 -0.00043
Cl38 0.00058 -0.00106 -0.00008
Cl39 0.00058 -0.00100 -0.00018
Cl40 -0.00025 0.00047 0.00029
Cl41 -0.00084 0.00061 -0.00011
Cl42 0.00162 0.00099 -0.00310
Bi1 -0.00039 0.00053 0.00108
Bi2 0.00078 0.00091 -0.00043
Bi3 -0.00633 0.00208 -0.00463
Bi4 -0.00175 0.00113 0.00089

Cl20 moved by 0.00360 0.01456 0.00002
Al1 -0.00048 0.00091 -0.00129
Al2 -0.00035 0.00040 0.00068
Al3 -0.00112 -0.00069 0.00150
Al4 0.00241 0.00158 0.00200
Al5 0.00023 -0.00030 0.00087
Al6 -0.00031 0.00001 0.00017
Al7 -0.00091 -0.00538 0.00082
Al8 0.00017 0.00047 0.00176
Al9 -0.00109 0.00044 0.00057
Al10 0.00144 0.04978 -0.00574
Cl1 -0.00119 0.01058 0.01445
Cl2 0.00097 -0.00123 -0.00046
Cl3 -0.00003 0.00009 -0.00029
Cl4 -0.00015 0.00114 0.00199
Cl5 -0.00160 0.00078 -0.00021
Cl6 0.00101 -0.00037 -0.00036
Cl7 -0.00034 0.00049 -0.00009
Cl8 0.00036 -0.00011 -0.00019
Cl9 0.00062 -0.00112 -0.00041
Cl10 -0.00058 0.00029 -0.00023
Cl11 -0.00032 0.00221 0.00011
Cl12 0.00250 0.00090 0.00021
Cl13 -0.00070 0.00191 0.00050
Cl14 0.00072 -0.00103 -0.00203
Cl15 0.00191 -0.00534 -0.00150
Cl16 -0.00190 0.00058 0.00119
Cl17 -0.00012 -0.00019 -0.00014
Cl18 0.00095 -0.00108 -0.00157
Cl19 -0.00042 0.00123 0.00080
Cl20 -0.00572 -0.09761 -0.00994
Cl21 0.00235 -0.00121 0.00089
Cl22 -0.00092 0.00070 0.00055
Cl23 -0.00238 0.00193 0.00000
Cl24 0.00340 -0.00017 -0.00181
Cl25 -0.00003 0.00067 0.00008
Cl26 -0.00008 -0.00049 -0.00076
Cl27 0.00042 -0.00060 -0.00053
Cl28 -0.00053 0.00044 -0.00152
Cl29 0.00019 0.00059 0.00013
Cl30 0.00093 -0.00065 -0.00026
Cl31 -0.00022 -0.00026 0.00044
Cl32 0.00031 -0.00031 -0.00041
Cl33 0.01249 0.01606 -0.00454
Cl34 -0.00773 0.00425 -0.00258
Cl35 -0.00046 0.00001 -0.00084
Cl36 0.00128 -0.00044 -0.00166
Cl37 -0.00024 0.00054 -0.00041
Cl38 0.00060 0.00063 -0.00133
Cl39 0.00051 -0.00080 -0.00026
Cl40 -0.00029 0.00046 0.00027
Cl41 -0.00069 0.00001 -0.00002
Cl42 -0.00295 0.00284 -0.01134
Bi1 -0.00052 0.00046 0.00075
Bi2 -0.00070 -0.00146 -0.00162
Bi3 0.00184 0.01808 0.02038
Bi4 -0.00255 -0.00063 0.00322

Cl20 moved by -0.00360 -0.01456 -0.00002
Al1 -0.00093 0.00121 -0.00042
Al2 -0.00056 0.00086 -0.00087
Al3 -0.00101 0.00155 0.00190
Al4 -0.00166 -0.00261 -0.00164
Al5 -0.00032 -0.00077 0.00066
Al6 -0.00056 -0.00154 0.00046
Al7 -0.00103 0.00692 -0.00141
Al8 -0.00144 -0.00031 0.00045
Al9 -0.00098 0.00184 0.00007
Al10 -0.00013 -0.05461 0.00570
Cl1 0.00062 -0.01035 -0.01482
Cl2 0.00104 -0.00245 -0.00005
Cl3 -0.00035 -0.00210 0.00007
Cl4 -0.00110 -0.00029 0.00032
Cl5 -0.00132 0.00136 -0.00013
Cl6 0.00114 -0.00041 -0.00020
Cl7 -0.00008 0.00010 0.00120
Cl8 0.00051 -0.00027 -0.00081
Cl9 0.00040 -0.00170 -0.00032
Cl10 -0.00057 0.00003 -0.00002
Cl11 -0.00042 -0.00097 0.00070
Cl12 -0.00016 -0.00191 -0.00122
Cl13 -0.00068 0.00172 0.00004
Cl14 0.00087 -0.00101 -0.00180
Cl15 0.00192 -0.00146 0.00065
Cl16 -0.00210 0.00054 0.00145
Cl17 -0.00021 -0.00069 0.00013
Cl18 0.00096 -0.00136 -0.00110
Cl19 -0.00062 -0.00131 0.00052
Cl20 0.00598 0.10188 0.00815
Cl21 -0.00032 0.00064 -0.00102
Cl22 -0.00024 0.00074 0.00048
Cl23 0.00140 -0.00200 0.00093
Cl24 0.00023 -0.00141 -0.00096
Cl25 -0.00011 0.00001 0.00114
Cl26 0.00068 -0.00013 0.00029
Cl27 0.00063 -0.00010 -0.00033
Cl28 0.00077 0.00193 0.00381
Cl29 0.00005 0.00041 0.00022
Cl30 0.00093 -0.00065 -0.00064
Cl31 -0.00006 0.00046 -0.00018
Cl32 0.00064 -0.00108 -0.00046
Cl33 -0.01107 -0.01778 0.00405
Cl34 0.00615 -0.00350 0.00338
Cl35 -0.00075 -0.00020 0.00109
Cl36 0.00401 -0.00038 -0.00090
Cl37 0.00011 0.00065 0.00031
Cl38 0.00049 -0.00179 0.00015
Cl39 0.00038 -0.00131 0.00009
Cl40 0.00004 0.00051 0.00065
Cl41 -0.00003 0.00173 0.00018
Cl42 0.00239 -0.00299 0.01038
Bi1 -0.00018 0.00100 0.00100
Bi2 0.00123 0.00381 0.00003
Bi3 -0.00402 -0.01325 -0.02048
Bi4 -0.00062 0.00278 -0.00084

Cl20 moved by 0.00007 0.00065 0.01499
Al1 -0.00059 0.00083 0.00111
Al2 -0.00052 0.00123 -0.00303
Al3 -0.00100 0.00073 0.00014
Al4 -0.00560 -0.00005 -0.00291
Al5 -0.00094 -0.00125 0.00058
Al6 -0.00160 -0.00150 0.00088
Al7 -0.00063 0.00348 0.00005
Al8 -0.00889 0.00052 -0.00147
Al9 -0.00103 0.00142 -0.00141
Al10 0.00023 0.01255 0.01072
Cl1 -0.00092 0.00897 0.00027
Cl2 0.00098 -0.00232 0.00070
Cl3 -0.00019 -0.00099 -0.00040
Cl4 -0.00070 -0.00026 -0.00021
Cl5 -0.00002 0.00189 -0.00006
Cl6 0.00090 -0.00032 0.00038
Cl7 0.00031 -0.00049 0.00191
Cl8 0.00047 0.00021 -0.00101
Cl9 0.00022 -0.00194 -0.00003
Cl10 -0.00046 0.00027 0.00057
Cl11 -0.00050 -0.00038 -0.00031
Cl12 0.00040 -0.00133 -0.00142
Cl13 -0.00060 0.00205 -0.00038
Cl14 0.00137 -0.00238 0.00024
Cl15 0.00082 -0.00771 -0.00176
Cl16 -0.00264 0.00032 0.00031
Cl17 -0.00032 -0.00058 0.00040
Cl18 0.00106 -0.00114 -0.00059
Cl19 -0.00056 0.00010 0.00086
Cl20 -0.00646 -0.01192 -0.10071
Cl21 0.00510 0.00046 0.00149
Cl22 -0.00250 0.00158 0.00298
Cl23 -0.00007 -0.00013 0.00008
Cl24 0.00153 -0.00104 -0.00250
Cl25 -0.00010 -0.00007 0.00096
Cl26 0.00098 -0.00053 0.00174
Cl27 0.00094 -0.00008 -0.00019
Cl28 0.00672 0.00872 0.01936
Cl29 0.00004 0.00048 0.00031
Cl30 0.00144 -0.00020 0.00079
Cl31 0.00000 0.00045 -0.00076
Cl32 0.00052 -0.00009 -0.00126
Cl33 -0.00276 -0.00659 -0.00084
Cl34 0.00379 -0.00340 0.00015
Cl35 -0.00611 -0.00229 0.00042
Cl36 0.00784 0.00005 -0.00237
Cl37 0.00137 -0.00028 0.00294
Cl38 0.00046 -0.00101 0.00012
Cl39 0.00012 -0.00124 0.00050
Cl40 0.00024 0.00065 0.00132
Cl41 0.00009 0.00071 0.00028
Cl42 0.00541 -0.01256 0.02162
Bi1 -0.00074 0.00194 -0.00441
Bi2 0.00040 0.00095 0.00214
Bi3 0.00224 0.00941 0.04965
Bi4 0.00047 0.00408 0.00207

Cl20 moved by -0.00007 -0.00065 -0.01499
Al1 -0.00082 0.00127 -0.00284
Al2 -0.00040 0.00004 0.00286
Al3 -0.00113 0.00010 0.00331
Al4 0.00634 -0.00098 0.00338
Al5 0.00088 0.00021 0.00094
Al6 0.00077 -0.00002 -0.00022
Al7 -0.00129 -0.00204 -0.00062
Al8 0.00785 -0.00036 0.00372
Al9 -0.00103 0.00088 0.00206
Al10 0.00061 -0.01272 -0.01189
Cl1 0.00029 -0.00853 -0.00023
Cl2 0.00103 -0.00135 -0.00120
Cl3 -0.00019 -0.00103 0.00019
Cl4 -0.00054 0.00113 0.00255
Cl5 -0.00293 0.00022 -0.00028
Cl6 0.00126 -0.00047 -0.00095
Cl7 -0.00072 0.00108 -0.00083
Cl8 0.00040 -0.00057 -0.00001
Cl9 0.00081 -0.00087 -0.00071
Cl10 -0.00070 0.00004 -0.00083
Cl11 -0.00024 0.00164 0.00112
Cl12 0.00197 0.00035 0.00044
Cl13 -0.00077 0.00156 0.00095
Cl14 0.00020 0.00038 -0.00411
Cl15 0.00302 0.00097 0.00102
Cl16 -0.00135 0.00080 0.00236
Cl17 0.00000 -0.00030 -0.00041
Cl18 0.00084 -0.00131 -0.00209
Cl19 -0.00048 -0.00020 0.00043
Cl20 0.00732 0.01200 0.10360
Cl21 -0.00300 -0.00101 -0.00160
Cl22 0.00128 -0.00013 -0.00194
Cl23 -0.00088 0.00004 0.00086
Cl24 0.00205 -0.00056 -0.00023
Cl25 -0.00005 0.00076 0.00026
Cl26 -0.00038 -0.00009 -0.00223
Cl27 0.00009 -0.00062 -0.00067
Cl28 -0.00667 -0.00663 -0.01770
Cl29 0.00020 0.00054 0.00002
Cl30 0.00041 -0.00110 -0.00171
Cl31 -0.00028 -0.00025 0.00103
Cl32 0.00043 -0.00131 0.00041
Cl33 0.00466 0.00543 0.00016
Cl34 -0.00554 0.00423 0.00055
Cl35 0.00505 0.00215 -0.00017
Cl36 -0.00268 -0.00089 -0.00014
Cl37 -0.00154 0.00149 -0.00311
Cl38 0.00064 -0.00014 -0.00134
Cl39 0.00078 -0.00089 -0.00067
Cl40 -0.00049 0.00031 -0.00041
Cl41 -0.00082 0.00103 -0.00013
Cl42 -0.00590 0.01198 -0.02213
Bi1 0.00003 -0.00054 0.00626
Bi2 0.00012 0.00142 -0.00381
Bi3 -0.00488 -0.00516 -0.05347
Bi4 -0.00364 -0.00199 0.00023

Cl21 moved by 0.01500 -0.00003 -0.00002
Al1 0.00003 -0.00205 0.00205
Al2 0.00023 -0.00182 0.00034
Al3 -0.00156 0.00116 0.00177
Al4 0.01624 -0.01625 0.00361
Al5 0.00036 -0.00056 0.00088
Al6 0.05691 -0.00443 -0.00070
Al7 -0.00216 0.00081 -0.00049
Al8 -0.00103 0.00058 0.00070
Al9 -0.00079 0.00052 0.00068
Al10 -0.00148 -0.00207 -0.00519
Cl1 -0.00016 0.00025 0.00042
Cl2 0.00098 -0.00171 -0.00038
Cl3 -0.00010 -0.00048 -0.00061
Cl4 -0.00026 0.00050 0.00137
Cl5 -0.00139 0.00100 -0.00013
Cl6 0.00067 -0.00010 -0.00084
Cl7 -0.00115 0.00080 0.00061
Cl8 0.00566 0.00688 -0.00362
Cl9 0.00122 -0.00131 -0.00037
Cl10 -0.00052 0.00023 -0.00028
Cl11 0.00019 0.00137 0.00074
Cl12 0.00156 -0.00057 -0.00065
Cl13 -0.00074 0.00190 0.00011
Cl14 0.00099 -0.00130 -0.00137
Cl15 0.00175 -0.00378 -0.00032
Cl16 -0.00251 0.00095 0.00067
Cl17 -0.00041 -0.00008 -0.00009
Cl18 0.00104 -0.00127 -0.00139
Cl19 -0.00017 -0.00061 0.00074
Cl20 0.00291 0.00018 0.00370
Cl21 -0.12746 0.01589 -0.00333
Cl22 0.00129 0.00096 0.00110
Cl23 0.00023 0.00058 0.00005
Cl24 0.00078 -0.00052 -0.00164
Cl25 -0.00012 0.00042 0.00060
Cl26 -0.00107 0.00313 -0.00315
Cl27 0.00041 -0.00052 -0.00040
Cl28 0.00064 0.00135 0.00176
Cl29 0.00593 -0.00063 -0.00274
Cl30 0.01587 0.00414 0.01200
Cl31 0.00823 0.00071 -0.01077
Cl32 0.00039 -0.00046 -0.00061
Cl33 0.00197 -0.00023 0.00012
Cl34 -0.00229 0.00392 0.00296
Cl35 -0.00087 -0.00025 0.00019
Cl36 0.00300 -0.00045 -0.00128
Cl37 -0.00005 0.00027 0.00030
Cl38 0.00076 -0.00062 -0.00079
Cl39 0.00043 -0.00055 -0.00020
Cl40 -0.00069 0.00078 0.00043
Cl41 0.01496 -0.02202 0.00480
Cl42 0.01158 0.01131 0.00006
Bi1 -0.00770 -0.00003 0.00006
Bi2 -0.00017 0.00044 -0.00022
Bi3 -0.00164 0.00257 -0.00261
Bi4 -0.00075 0.00107 0.00132

Cl21 moved by -0.01500 0.00003 0.00002
Al1 -0.00144 0.00414 -0.00377
Al2 -0.00114 0.00303 -0.00052
Al3 -0.00057 -0.00032 0.00166
Al4 -0.01562 0.01525 -0.00327
Al5 -0.00043 -0.00050 0.00065
Al6 -0.05196 0.00314 0.00113
Al7 0.00024 0.00071 -0.00009
Al8 -0.00015 -0.00041 0.00153
Al9 -0.00128 0.00176 -0.00005
Al10 0.00225 0.00222 0.00390
Cl1 -0.00048 0.00030 -0.00046
Cl2 0.00103 -0.00196 -0.00013
Cl3 -0.00028 -0.00154 0.00040
Cl4 -0.00099 0.00036 0.00095
Cl5 -0.00154 0.00112 -0.00021
Cl6 0.00148 -0.00068 0.00026
Cl7 0.00074 -0.00019 0.00049
Cl8 -0.00471 -0.00714 0.00257
Cl9 -0.00019 -0.00151 -0.00037
Cl10 -0.00063 0.00009 0.00003
Cl11 -0.00092 -0.00014 0.00007
Cl12 0.00079 -0.00043 -0.00035
Cl13 -0.00064 0.00172 0.00044
Cl14 0.00060 -0.00073 -0.00247
Cl15 0.00209 -0.00300 -0.00045
Cl16 -0.00149 0.00018 0.00198
Cl17 0.00008 -0.00079 0.00008
Cl18 0.00086 -0.00118 -0.00128
Cl19 -0.00088 0.00052 0.00054
Cl20 -0.00240 -0.00125 -0.00432
Cl21 0.12353 -0.01639 0.00326
Cl22 -0.00246 0.00047 -0.00007
Cl23 -0.00118 -0.00066 0.00089
Cl24 0.00280 -0.00109 -0.00110
Cl25 -0.00003 0.00026 0.00062
Cl26 0.00169 -0.00364 0.00255
Cl27 0.00063 -0.00018 -0.00046
Cl28 -0.00046 0.00093 0.00033
Cl29 -0.00579 0.00170 0.00318
Cl30 -0.01381 -0.00534 -0.01265
Cl31 -0.00838 -0.00052 0.01082
Cl32 0.00056 -0.00093 -0.00026
Cl33 -0.00017 -0.00111 -0.00073
Cl34 0.00072 -0.00305 -0.00208
Cl35 -0.00029 0.00010 0.00007
Cl36 0.00224 -0.00038 -0.00127
Cl37 -0.00010 0.00093 -0.00043
Cl38 0.00033 -0.00054 -0.00040
Cl39 0.00048 -0.00155 0.00003
Cl40 0.00042 0.00018 0.00049
Cl41 -0.01547 0.02328 -0.00454
Cl42 -0.01235 -0.01177 -0.00105
Bi1 0.00701 0.00148 0.00175
Bi2 0.00070 0.00193 -0.00140
Bi3 -0.00063 0.00208 0.00250
Bi4 -0.00241 0.00105 0.00102

Cl21 moved by 0.00360 0.01456 0.00002
Al1 -0.00164 0.00032 0.00449
Al2 -0.00057 -0.00341 0.00149
Al3 -0.00053 -0.00117 0.00177
Al4 0.00079 0.04368 -0.00862
Al5 0.00071 -0.00044 0.00156
Al6 -0.00206 0.01399 -0.00192
Al7 -0.00163 -0.00086 -0.00055
Al8 -0.00069 0.00083 0.00103
Al9 -0.00139 -0.00040 -0.00027
Al10 -0.00387 -0.00014 -0.00419
Cl1 0.00028 -0.00025 0.00101
Cl2 0.00103 -0.00151 -0.00046
Cl3 0.00028 0.00012 -0.00098
Cl4 -0.00042 0.00069 0.00144
Cl5 -0.00157 0.00098 -0.00020
Cl6 0.00069 0.00012 -0.00136
Cl7 -0.00035 0.00189 -0.00040
Cl8 0.01181 0.01032 -0.00668
Cl9 0.00079 -0.00113 -0.00039
Cl10 -0.00075 0.00129 0.00092
Cl11 0.00051 0.00169 0.00053
Cl12 0.00121 -0.00020 -0.00024
Cl13 -0.00077 0.00210 0.00006
Cl14 0.00091 -0.00146 -0.00144
Cl15 0.00159 -0.00385 -0.00029
Cl16 -0.00208 0.00067 0.00090
Cl17 0.00004 0.00033 -0.00026
Cl18 0.00086 -0.00097 -0.00116
Cl19 -0.00080 0.00134 0.00040
Cl20 0.00163 -0.00144 0.00146
Cl21 -0.01376 -0.10678 0.01383
Cl22 0.00008 -0.00027 0.00051
Cl23 0.00042 0.00048 -0.00027
Cl24 0.00141 0.00014 -0.00445
Cl25 -0.00001 0.00050 0.00012
Cl26 0.00072 0.00707 -0.00964
Cl27 0.00027 -0.00066 -0.00045
Cl28 0.00034 0.00108 0.00119
Cl29 0.00091 0.00082 0.00024
Cl30 0.01186 0.00032 0.00761
Cl31 0.00224 -0.00214 -0.00315
Cl32 0.00032 -0.00030 -0.00064
Cl33 0.00135 -0.00035 0.00008
Cl34 0.00250 0.01398 0.00971
Cl35 -0.00085 -0.00054 0.00019
Cl36 0.00278 -0.00053 -0.00132
Cl37 -0.00005 -0.00022 0.00012
Cl38 0.00060 0.00042 -0.00074
Cl39 0.00101 0.00007 -0.00027
Cl40 -0.00066 0.00067 -0.00008
Cl41 -0.01904 0.00911 -0.00210
Cl42 0.01083 0.00786 -0.00041
Bi1 -0.00478 0.00143 0.00083
Bi2 -0.00043 -0.00034 -0.00055
Bi3 -0.00130 0.00363 -0.00101
Bi4 -0.00079 0.00140 0.00299

Cl21 moved by -0.00360 -0.01456 -0.00002
Al1 0.00024 0.00184 -0.00618
Al2 -0.00034 0.00468 -0.00168
Al3 -0.00159 0.00203 0.00166
Al4 -0.00018 -0.04977 0.01038
Al5 -0.00079 -0.00062 -0.00003
Al6 0.00153 -0.01552 0.00255
Al7 -0.00028 0.00238 -0.00004
Al8 -0.00049 -0.00067 0.00120
Al9 -0.00068 0.00270 0.00091
Al10 0.00473 0.00027 0.00290
Cl1 -0.00092 0.00081 -0.00106
Cl2 0.00098 -0.00217 -0.00005
Cl3 -0.00066 -0.00215 0.00076
Cl4 -0.00083 0.00017 0.00088
Cl5 -0.00136 0.00115 -0.00015
Cl6 0.00147 -0.00090 0.00080
Cl7 -0.00006 -0.00129 0.00150
Cl8 -0.01061 -0.01043 0.00554
Cl9 0.00023 -0.00168 -0.00034
Cl10 -0.00041 -0.00093 -0.00114
Cl11 -0.00126 -0.00046 0.00029
Cl12 0.00115 -0.00079 -0.00076
Cl13 -0.00061 0.00152 0.00050
Cl14 0.00067 -0.00056 -0.00240
Cl15 0.00224 -0.00294 -0.00048
Cl16 -0.00191 0.00045 0.00176
Cl17 -0.00036 -0.00121 0.00025
Cl18 0.00104 -0.00148 -0.00150
Cl19 -0.00026 -0.00143 0.00089
Cl20 -0.00105 0.00042 -0.00199
Cl21 0.01546 0.11149 -0.01524
Cl22 -0.00125 0.00171 0.00053
Cl23 -0.00137 -0.00057 0.00121
Cl24 0.00217 -0.00174 0.00165
Cl25 -0.00014 0.00018 0.00110
Cl26 -0.00011 -0.00772 0.00929
Cl27 0.00078 -0.00003 -0.00042
Cl28 -0.00016 0.00120 0.00090
Cl29 -0.00065 0.00017 0.00009
Cl30 -0.01001 -0.00167 -0.00851
Cl31 -0.00263 0.00232 0.00352
Cl32 0.00063 -0.00110 -0.00023
Cl33 0.00044 -0.00099 -0.00069
Cl34 -0.00417 -0.01359 -0.00919
Cl35 -0.00031 0.00038 0.00007
Cl36 0.00246 -0.00029 -0.00122
Cl37 -0.00009 0.00142 -0.00025
Cl38 0.00049 -0.00159 -0.00045
Cl39 -0.00012 -0.00218 0.00010
Cl40 0.00041 0.00030 0.00100
Cl41 0.01850 -0.00730 0.00227
Cl42 -0.01166 -0.00823 -0.00058
Bi1 0.00410 0.00000 0.00097
Bi2 0.00095 0.00272 -0.00108
Bi3 -0.00095 0.00100 0.00088
Bi4 -0.00238 0.00073 -0.00065

Cl21 moved by 0.00007 0.00065 0.01499
Al1 -0.00084 0.00364 -0.00224
Al2 -0.00066 0.00450 -0.00013
Al3 -0.00156 0.00011 0.00228
Al4 0.00080 -0.00863 0.01119
Al5 -0.00067 -0.00031 -0.00032
Al6 0.00261 -0.00220 0.00856
Al7 -0.00112 0.00088 0.00014
Al8 -0.00080 0.00019 0.00020
Al9 -0.00085 0.00174 0.00023
Al10 -0.00144 0.00058 0.00025
Cl1 -0.00015 0.00013 0.00023
Cl2 0.00099 -0.00203 0.00011
Cl3 -0.00036 -0.00109 0.00005
Cl4 -0.00067 0.00042 0.00110
Cl5 -0.00142 0.00102 0.00002
Cl6 0.00151 -0.00085 0.00097
Cl7 -0.00015 -0.00031 -0.00023
Cl8 -0.00192 -0.00288 -0.00045
Cl9 0.00060 -0.00122 -0.00048
Cl10 -0.00048 0.00041 -0.00025
Cl11 -0.00003 0.00063 0.00030
Cl12 0.00108 -0.00057 -0.00059
Cl13 -0.00059 0.00165 0.00067
Cl14 0.00087 -0.00110 -0.00166
Cl15 0.00203 -0.00344 -0.00033
Cl16 -0.00173 0.00039 0.00190
Cl17 -0.00028 -0.00062 0.00000
Cl18 0.00102 -0.00129 -0.00137
Cl19 -0.00038 -0.00019 0.00042
Cl20 0.00225 -0.00007 0.00129
Cl21 -0.00209 0.01055 -0.04945
Cl22 -0.00095 0.00066 -0.00033
Cl23 -0.00098 -0.00062 0.00075
Cl24 0.00212 -0.00214 0.00097
Cl25 -0.00012 0.00028 0.00100
Cl26 -0.00030 -0.01175 0.00990
Cl27 0.00067 -0.00039 -0.00030
Cl28 0.00013 0.00123 0.00144
Cl29 -0.00100 0.00208 0.00160
Cl30 0.01382 0.00276 0.00696
Cl31 -0.01009 -0.00009 0.00908
Cl32 0.00058 -0.00089 0.00009
Cl33 0.00086 -0.00075 -0.00045
Cl34 0.00115 0.00907 0.00387
Cl35 -0.00055 -0.00012 0.00017
Cl36 0.00261 -0.00036 -0.00080
Cl37 -0.00013 0.00039 0.00019
Cl38 0.00062 -0.00064 -0.00087
Cl39 -0.00006 -0.00177 0.00006
Cl40 0.00035 0.00023 0.00073
Cl41 0.00333 -0.00193 -0.00369
Cl42 -0.00158 -0.00150 -0.00204
Bi1 -0.00340 0.00078 0.00188
Bi2 0.00061 0.00177 -0.00145
Bi3 -0.00115 0.00236 -0.00092
Bi4 -0.00209 0.00126 -0.00025

Cl21 moved by -0.00007 -0.00065 -0.01499
Al1 -0.00056 -0.00154 0.00052
Al2 -0.00026 -0.00321 -0.00004
Al3 -0.00057 0.00073 0.00114
Al4 -0.00017 0.00770 -0.01100
Al5 0.00059 -0.00075 0.00185
Al6 -0.00381 0.00076 -0.00797
Al7 -0.00079 0.00063 -0.00073
Al8 -0.00038 -0.00003 0.00204
Al9 -0.00122 0.00056 0.00042
Al10 0.00226 -0.00045 -0.00156
Cl1 -0.00049 0.00043 -0.00027
Cl2 0.00103 -0.00165 -0.00062
Cl3 -0.00002 -0.00094 -0.00026
Cl4 -0.00058 0.00044 0.00121
Cl5 -0.00151 0.00110 -0.00036
Cl6 0.00065 0.00006 -0.00152
Cl7 -0.00025 0.00090 0.00133
Cl8 0.00280 0.00250 -0.00054
Cl9 0.00042 -0.00160 -0.00025
Cl10 -0.00067 -0.00009 0.00000
Cl11 -0.00071 0.00061 0.00052
Cl12 0.00128 -0.00043 -0.00041
Cl13 -0.00079 0.00197 -0.00012
Cl14 0.00071 -0.00093 -0.00218
Cl15 0.00181 -0.00335 -0.00044
Cl16 -0.00228 0.00074 0.00076
Cl17 -0.00005 -0.00027 -0.00001
Cl18 0.00088 -0.00116 -0.00130
Cl19 -0.00066 0.00010 0.00087
Cl20 -0.00173 -0.00098 -0.00185
Cl21 0.00438 -0.01118 0.04943
Cl22 -0.00023 0.00078 0.00136
Cl23 0.00004 0.00054 0.00019
Cl24 0.00147 0.00059 -0.00380
Cl25 -0.00003 0.00039 0.00021
Cl26 0.00089 0.01085 -0.01012
Cl27 0.00037 -0.00031 -0.00057
Cl28 0.00005 0.00105 0.00066
Cl29 0.00117 -0.00103 -0.00122
Cl30 -0.01173 -0.00399 -0.00777
Cl31 0.01005 0.00028 -0.00899
Cl32 0.00037 -0.00051 -0.00096
Cl33 0.00094 -0.00059 -0.00016
Cl34 -0.00279 -0.00845 -0.00309
Cl35 -0.00060 -0.00004 0.00009
Cl36 0.00263 -0.00046 -0.00175
Cl37 -0.00002 0.00081 -0.00032
Cl38 0.00047 -0.00051 -0.00031
Cl39 0.00095 -0.00035 -0.00023
Cl40 -0.00060 0.00073 0.00018
Cl41 -0.00420 0.00382 0.00379
Cl42 0.00104 0.00132 0.00101
Bi1 0.00270 0.00067 -0.00007
Bi2 -0.00008 0.00060 -0.00018
Bi3 -0.00111 0.00228 0.00079
Bi4 -0.00106 0.00086 0.00260

Cl22 moved by 0.01500 -0.00003 -0.00002
Al1 0.00050 0.00348 -0.00581
Al2 -0.00059 0.00028 0.00108
Al3 -0.00352 -0.00139 0.00184
Al4 -0.00639 -0.00073 0.00049
Al5 0.00049 -0.00020 0.00056
Al6 0.04200 -0.00342 -0.00216
Al7 -0.00091 0.00043 0.00032
Al8 -0.00017 0.00317 -0.00072
Al9 -0.00180 0.00159 0.00036
Al10 -0.00085 0.00119 -0.00011
Cl1 -0.00013 0.00000 0.00021
Cl2 0.00110 -0.00201 -0.00009
Cl3 -0.00085 -0.00147 0.00061
Cl4 -0.00085 0.00033 0.00090
Cl5 -0.00181 0.00072 0.00013
Cl6 0.00096 -0.00042 -0.00040
Cl7 0.00099 0.00123 -0.00031
Cl8 0.00877 -0.01061 0.00468
Cl9 0.00158 0.00093 -0.00103
Cl10 0.00015 0.00025 -0.00020
Cl11 0.00006 0.00053 0.00034
Cl12 0.00079 -0.00041 -0.00050
Cl13 -0.00075 0.00186 0.00052
Cl14 -0.00002 -0.00310 0.00667
Cl15 0.00240 -0.00324 -0.00032
Cl16 -0.00193 0.00027 0.00234
Cl17 -0.00010 -0.00051 -0.00010
Cl18 0.00166 -0.00098 -0.00113
Cl19 -0.00040 0.00050 0.00018
Cl20 0.00210 -0.00131 -0.00218
Cl21 0.00288 -0.00005 -0.00046
Cl22 -0.09360 0.00818 0.00977
Cl23 -0.00190 -0.00003 0.00057
Cl24 0.00262 -0.00100 -0.00031
Cl25 0.00013 0.00014 0.00073
Cl26 0.00074 -0.00015 -0.00099
Cl27 -0.00021 -0.00079 -0.00015
Cl28 0.00060 0.00091 0.00143
Cl29 0.00008 0.00154 0.00148
Cl30 0.00679 -0.00680 -0.01669
Cl31 0.00803 0.00005 0.01258
Cl32 0.00037 -0.00077 -0.00010
Cl33 0.00083 -0.00190 -0.00074
Cl34 0.00061 0.00043 0.00065
Cl35 -0.00002 0.00008 0.00012
Cl36 0.00286 -0.00091 -0.00017
Cl37 -0.00021 0.00014 0.00106
Cl38 0.00085 -0.00022 -0.00084
Cl39 0.00082 -0.00100 -0.00021
Cl40 -0.00043 0.00042 0.00018
Cl41 0.01514 0.01136 -0.00228
Cl42 0.00232 -0.00069 -0.00079
Bi1 0.01152 -0.00062 -0.00936
Bi2 0.00119 0.00129 -0.00145
Bi3 -0.00210 0.00235 -0.00027
Bi4 -0.00241 0.00106 0.00007

Cl22 moved by -0.01500 0.00003 0.00002
Al1 -0.00191 -0.00138 0.00411
Al2 -0.00033 0.00099 -0.00129
Al3 0.00142 0.00222 0.00158
Al4 0.00714 -0.00032 -0.00012
Al5 -0.00057 -0.00087 0.00096
Al6 -0.04839 0.00223 0.00276
Al7 -0.00100 0.00109 -0.00091
Al8 -0.00101 -0.00308 0.00297
Al9 -0.00027 0.00071 0.00028
Al10 0.00169 -0.00105 -0.00118
Cl1 -0.00052 0.00056 -0.00027
Cl2 0.00091 -0.00167 -0.00041
Cl3 0.00047 -0.00056 -0.00082
Cl4 -0.00040 0.00053 0.00141
Cl5 -0.00112 0.00142 -0.00048
Cl6 0.00119 -0.00036 -0.00016
Cl7 -0.00141 -0.00065 0.00143
Cl8 -0.00801 0.01046 -0.00577
Cl9 -0.00058 -0.00377 0.00033
Cl10 -0.00130 0.00007 -0.00006
Cl11 -0.00081 0.00070 0.00047
Cl12 0.00156 -0.00059 -0.00050
Cl13 -0.00063 0.00175 0.00003
Cl14 0.00164 0.00112 -0.01068
Cl15 0.00143 -0.00355 -0.00045
Cl16 -0.00207 0.00085 0.00031
Cl17 -0.00023 -0.00037 0.00010
Cl18 0.00024 -0.00147 -0.00153
Cl19 -0.00064 -0.00060 0.00112
Cl20 -0.00146 0.00026 0.00157
Cl21 -0.00086 -0.00050 0.00031
Cl22 0.09842 -0.00693 -0.00845
Cl23 0.00096 -0.00007 0.00040
Cl24 0.00096 -0.00060 -0.00243
Cl25 -0.00028 0.00054 0.00049
Cl26 -0.00014 -0.00047 0.00052
Cl27 0.00126 0.00011 -0.00072
Cl28 -0.00044 0.00138 0.00066
Cl29 0.00018 -0.00048 -0.00104
Cl30 -0.00512 0.00560 0.01606
Cl31 -0.00844 0.00014 -0.01255
Cl32 0.00058 -0.00063 -0.00077
Cl33 0.00095 0.00058 0.00014
Cl34 -0.00224 0.00032 0.00013
Cl35 -0.00114 -0.00024 0.00014
Cl36 0.00237 0.00010 -0.00239
Cl37 0.00006 0.00107 -0.00120
Cl38 0.00024 -0.00095 -0.00035
Cl39 0.00007 -0.00112 0.00004
Cl40 0.00018 0.00055 0.00074
Cl41 -0.01612 -0.00990 0.00251
Cl42 -0.00283 0.00047 -0.00024
Bi1 -0.01214 0.00197 0.01092
Bi2 -0.00067 0.00108 -0.00016
Bi3 -0.00013 0.00229 0.00018
Bi4 -0.00074 0.00106 0.00227

Cl22 moved by 0.00360 0.01456 0.00002
Al1 -0.00107 0.00380 -0.00065
Al2 -0.00057 0.00006 0.00111
Al3 -0.00262 -0.00076 0.00239
Al4 -0.00485 0.00030 0.00069
Al5 0.00013 -0.00020 0.00066
Al6 0.00192 0.00867 0.00143
Al7 -0.00105 -0.00035 0.00022
Al8 -0.00072 0.00414 0.00078
Al9 -0.00140 0.00089 0.00033
Al10 0.00014 0.00005 -0.00075
Cl1 -0.00021 0.00011 0.00047
Cl2 0.00105 -0.00183 -0.00013
Cl3 -0.00005 -0.00096 -0.00015
Cl4 -0.00055 0.00069 0.00135
Cl5 -0.00149 0.00104 -0.00022
Cl6 0.00098 -0.00039 -0.00039
Cl7 0.00073 0.00156 -0.00049
Cl8 -0.00654 0.00418 -0.00374
Cl9 0.00161 0.00005 0.00022
Cl10 -0.00036 0.00028 -0.00021
Cl11 -0.00037 0.00092 0.00030
Cl12 0.00120 -0.00035 -0.00032
Cl13 -0.00067 0.00195 0.00050
Cl14 -0.00033 -0.00318 0.00692
Cl15 0.00210 -0.00348 -0.00024
Cl16 -0.00193 0.00038 0.00207
Cl17 -0.00015 -0.00020 -0.00018
Cl18 0.00138 -0.00106 -0.00125
Cl19 -0.00044 0.00024 0.00023
Cl20 0.00041 -0.00065 0.00012
Cl21 0.00170 -0.00126 -0.00018
Cl22 -0.01622 -0.03657 -0.02181
Cl23 -0.00062 0.00101 -0.00214
Cl24 0.00194 -0.00110 -0.00127
Cl25 -0.00003 0.00037 0.00075
Cl26 0.00072 -0.00029 -0.00114
Cl27 0.00020 -0.00095 -0.00029
Cl28 0.00048 0.00089 0.00140
Cl29 0.00128 0.00101 -0.00045
Cl30 -0.00073 -0.00344 -0.00174
Cl31 0.00433 -0.00211 0.00603
Cl32 0.00047 -0.00080 -0.00013
Cl33 -0.00016 0.00361 0.00184
Cl34 0.00015 0.00052 0.00092
Cl35 -0.00040 -0.00017 0.00019
Cl36 0.00297 -0.00095 -0.00022
Cl37 -0.00028 -0.00236 -0.00257
Cl38 0.00068 -0.00029 -0.00092
Cl39 0.00067 -0.00083 -0.00022
Cl40 -0.00033 0.00044 0.00022
Cl41 0.01706 0.00953 -0.00235
Cl42 -0.00019 -0.00001 -0.00067
Bi1 0.00388 0.01273 0.01619
Bi2 0.00000 0.00125 -0.00167
Bi3 -0.00202 0.00265 -0.00149
Bi4 -0.00185 0.00118 0.00062

Cl22 moved by -0.00360 -0.01456 -0.00002
Al1 -0.00035 -0.00170 -0.00110
Al2 -0.00034 0.00121 -0.00131
Al3 0.00048 0.00161 0.00104
Al4 0.00561 -0.00137 -0.00032
Al5 -0.00020 -0.00086 0.00086
Al6 -0.00272 -0.01018 -0.00085
Al7 -0.00086 0.00188 -0.00082
Al8 -0.00046 -0.00400 0.00144
Al9 -0.00067 0.00141 0.00031
Al10 0.00070 0.00010 -0.00055
Cl1 -0.00043 0.00044 -0.00052
Cl2 0.00096 -0.00185 -0.00038
Cl3 -0.00033 -0.00107 -0.00006
Cl4 -0.00071 0.00016 0.00096
Cl5 -0.00145 0.00108 -0.00012
Cl6 0.00117 -0.00040 -0.00017
Cl7 -0.00115 -0.00099 0.00161
Cl8 0.00733 -0.00453 0.00271
Cl9 -0.00057 -0.00284 -0.00088
Cl10 -0.00079 0.00004 -0.00005
Cl11 -0.00036 0.00031 0.00052
Cl12 0.00115 -0.00065 -0.00068
Cl13 -0.00071 0.00166 0.00005
Cl14 0.00191 0.00118 -0.01077
Cl15 0.00173 -0.00330 -0.00052
Cl16 -0.00207 0.00074 0.00058
Cl17 -0.00018 -0.00068 0.00017
Cl18 0.00053 -0.00139 -0.00142
Cl19 -0.00060 -0.00034 0.00106
Cl20 0.00017 -0.00039 -0.00065
Cl21 0.00033 0.00072 0.00003
Cl22 0.01531 0.03846 0.02286
Cl23 -0.00033 -0.00109 0.00302
Cl24 0.00165 -0.00051 -0.00147
Cl25 -0.00012 0.00031 0.00047
Cl26 -0.00011 -0.00033 0.00068
Cl27 0.00084 0.00026 -0.00057
Cl28 -0.00030 0.00140 0.00070
Cl29 -0.00105 0.00002 0.00082
Cl30 0.00263 0.00209 0.00074
Cl31 -0.00460 0.00236 -0.00575
Cl32 0.00048 -0.00060 -0.00073
Cl33 0.00200 -0.00510 -0.00255
Cl34 -0.00179 0.00023 -0.00014
Cl35 -0.00076 0.00001 0.00006
Cl36 0.00226 0.00012 -0.00233
Cl37 0.00013 0.00354 0.00248
Cl38 0.00041 -0.00088 -0.00027
Cl39 0.00023 -0.00129 0.00005
Cl40 0.00007 0.00053 0.00070
Cl41 -0.01820 -0.00800 0.00258
Cl42 -0.00037 -0.00017 -0.00035
Bi1 -0.00449 -0.01144 -0.01427
Bi2 0.00054 0.00114 0.00004
Bi3 -0.00024 0.00198 0.00138
Bi4 -0.00132 0.00093 0.00172

Cl22 moved by 0.00007 0.00065 0.01499
Al1 -0.00158 0.00535 -0.00513
Al2 -0.00040 -0.00002 0.00095
Al3 -0.00333 -0.00120 0.00352
Al4 -0.00101 -0.00078 0.00150
Al5 0.00057 0.00059 -0.00061
Al6 -0.01950 0.00221 0.01414
Al7 -0.00136 -0.00112 0.00121
Al8 -0.00068 0.00759 -0.00206
Al9 -0.00115 0.00095 0.00021
Al10 0.00152 -0.00009 -0.00121
Cl1 -0.00029 -0.00001 0.00088
Cl2 0.00103 -0.00197 0.00027
Cl3 -0.00028 -0.00136 0.00030
Cl4 -0.00072 0.00088 0.00143
Cl5 -0.00179 0.00042 0.00037
Cl6 0.00093 -0.00042 -0.00013
Cl7 0.00004 0.00091 -0.00034
Cl8 0.00464 -0.00525 -0.00030
Cl9 0.00260 0.00298 -0.00374
Cl10 -0.00048 0.00028 -0.00044
Cl11 -0.00057 0.00098 0.00028
Cl12 0.00116 -0.00031 -0.00055
Cl13 -0.00066 0.00182 0.00117
Cl14 -0.00158 -0.00607 0.01660
Cl15 0.00233 -0.00338 -0.00005
Cl16 -0.00162 0.00034 0.00310
Cl17 -0.00033 -0.00013 -0.00015
Cl18 0.00153 -0.00101 -0.00135
Cl19 -0.00025 0.00015 -0.00037
Cl20 -0.00101 -0.00017 0.00221
Cl21 0.00163 -0.00048 -0.00091
Cl22 0.00806 -0.02687 -0.10709
Cl23 -0.00113 -0.00484 0.00573
Cl24 0.00269 -0.00122 0.00011
Cl25 -0.00017 0.00049 0.00163
Cl26 0.00051 -0.00033 -0.00120
Cl27 -0.00039 -0.00171 0.00012
Cl28 0.00145 0.00090 0.00266
Cl29 0.00343 0.00091 -0.00253
Cl30 -0.00874 0.00203 0.00403
Cl31 0.01248 -0.00072 0.01411
Cl32 0.00065 -0.00165 0.00093
Cl33 -0.00013 0.00330 0.00061
Cl34 -0.00057 0.00042 0.00036
Cl35 -0.00008 -0.00013 0.00035
Cl36 0.00349 -0.00145 0.00136
Cl37 -0.00005 -0.00148 0.00212
Cl38 0.00096 0.00013 -0.00162
Cl39 0.00055 -0.00085 -0.00014
Cl40 -0.00043 0.00035 0.00029
Cl41 0.00110 0.00119 -0.00182
Cl42 -0.00048 -0.00035 -0.00075
Bi1 0.00247 0.02269 0.05904
Bi2 0.00066 0.00383 -0.00318
Bi3 -0.00328 0.00234 -0.00420
Bi4 -0.00240 0.00132 -0.00171

Cl22 moved by -0.00007 -0.00065 -0.01499
Al1 0.00018 -0.00326 0.00332
Al2 -0.00051 0.00128 -0.00111
Al3 0.00118 0.00205 -0.00008
Al4 0.00165 -0.00027 -0.00113
Al5 -0.00064 -0.00163 0.00214
Al6 0.01852 -0.00373 -0.01369
Al7 -0.00055 0.00265 -0.00181
Al8 -0.00050 -0.00733 0.00428
Al9 -0.00092 0.00135 0.00045
Al10 -0.00071 0.00023 -0.00010
Cl1 -0.00035 0.00056 -0.00092
Cl2 0.00098 -0.00170 -0.00078
Cl3 -0.00011 -0.00067 -0.00049
Cl4 -0.00053 -0.00002 0.00090
Cl5 -0.00115 0.00170 -0.00071
Cl6 0.00122 -0.00037 -0.00044
Cl7 -0.00044 -0.00030 0.00143
Cl8 -0.00367 0.00479 -0.00060
Cl9 -0.00156 -0.00573 0.00294
Cl10 -0.00067 0.00003 0.00018
Cl11 -0.00016 0.00025 0.00054
Cl12 0.00120 -0.00068 -0.00044
Cl13 -0.00072 0.00180 -0.00061
Cl14 0.00311 0.00395 -0.02009
Cl15 0.00151 -0.00341 -0.00071
Cl16 -0.00238 0.00078 -0.00044
Cl17 0.00000 -0.00075 0.00014
Cl18 0.00038 -0.00144 -0.00132
Cl19 -0.00079 -0.00025 0.00165
Cl20 0.00164 -0.00088 -0.00274
Cl21 0.00042 -0.00008 0.00077
Cl22 -0.00950 0.02667 0.10470
Cl23 0.00019 0.00491 -0.00495
Cl24 0.00090 -0.00038 -0.00283
Cl25 0.00003 0.00019 -0.00041
Cl26 0.00011 -0.00029 0.00070
Cl27 0.00142 0.00100 -0.00099
Cl28 -0.00126 0.00138 -0.00056
Cl29 -0.00315 0.00009 0.00284
Cl30 0.01039 -0.00327 -0.00490
Cl31 -0.01307 0.00090 -0.01405
Cl32 0.00030 0.00026 -0.00180
Cl33 0.00194 -0.00472 -0.00123
Cl34 -0.00105 0.00033 0.00045
Cl35 -0.00107 -0.00002 -0.00009
Cl36 0.00176 0.00061 -0.00388
Cl37 -0.00008 0.00264 -0.00216
Cl38 0.00014 -0.00129 0.00042
Cl39 0.00034 -0.00126 -0.00003
Cl40 0.00017 0.00061 0.00062
Cl41 -0.00162 0.00066 0.00195
Cl42 -0.00008 0.00017 -0.00027
Bi1 -0.00255 -0.01971 -0.05366
Bi2 -0.00012 -0.00148 0.00152
Bi3 0.00100 0.00231 0.00404
Bi4 -0.00076 0.00079 0.00404

Cl23 moved by 0.01500 -0.00003 -0.00002
Al1 0.04263 -0.00274 -0.00119
Al2 -0.00018 0.00075 0.00068
Al3 -0.00132 0.00065 0.00037
Al4 -0.00026 -0.00137 0.00064
Al5 -0.00003 -0.00074 0.00424
Al6 0.00054 -0.00397 0.00468
Al7 -0.00310 -0.00044 -0.00133
Al8 -0.00082 -0.00065 0.00174
Al9 -0.00118 0.00166 0.00016
Al10 -0.00029 0.00135 -0.00123
Cl1 -0.00004 -0.00035 0.00016
Cl2 0.00100 -0.00214 -0.00001
Cl3 0.00539 -0.01730 0.00414
Cl4 -0.00090 0.00046 0.00115
Cl5 -0.00114 0.00132 -0.00053
Cl6 0.00064 -0.00040 -0.00091
Cl7 -0.00015 0.00033 0.00042
Cl8 0.00953 -0.00029 -0.01160
Cl9 0.00027 -0.00160 -0.00020
Cl10 -0.00013 0.00006 0.00000
Cl11 0.00021 0.00069 0.00053
Cl12 0.00176 0.00065 0.00130
Cl13 -0.00096 0.00126 -0.00180
Cl14 0.00079 -0.00076 -0.00216
Cl15 0.00931 -0.00400 -0.00382
Cl16 0.01485 0.00227 0.01677
Cl17 -0.00028 -0.00068 -0.00001
Cl18 0.00124 -0.00134 -0.00138
Cl19 0.00007 0.00036 0.00198
Cl20 0.00159 -0.00282 0.00024
Cl21 0.00171 0.00047 -0.00062
Cl22 -0.00201 0.00094 -0.00015
Cl23 -0.09535 0.00919 -0.00247
Cl24 0.00371 -0.00109 -0.00058
Cl25 0.00016 0.00014 0.00111
Cl26 0.00035 -0.00014 -0.00058
Cl27 0.00074 0.00029 -0.00115
Cl28 0.00007 0.00111 0.00076
Cl29 -0.00006 0.00026 0.00034
Cl30 0.00025 -0.00030 -0.00141
Cl31 0.00932 0.01148 -0.00513
Cl32 -0.00194 0.00667 -0.00519
Cl33 0.00130 -0.00055 -0.00018
Cl34 -0.00014 0.00031 0.00048
Cl35 0.00026 0.00052 0.00002
Cl36 0.00285 -0.00047 -0.00155
Cl37 -0.00005 0.00078 -0.00038
Cl38 0.00075 -0.00046 -0.00021
Cl39 0.00043 -0.00118 -0.00012
Cl40 -0.00035 0.00056 0.00002
Cl41 -0.00031 0.00152 -0.00055
Cl42 0.00007 -0.00006 -0.00029
Bi1 0.00072 0.00085 0.00154
Bi2 0.01245 -0.00728 0.00275
Bi3 -0.00302 0.00484 0.00111
Bi4 -0.01093 0.00135 -0.00056

Cl23 moved by -0.01500 0.00003 0.00002
Al1 -0.04974 0.00511 -0.00050
Al2 -0.00074 0.00051 -0.00088
Al3 -0.00080 0.00020 0.00305
Al4 0.00100 0.00034 -0.00027
Al5 -0.00004 -0.00031 -0.00278
Al6 -0.00140 0.00245 -0.00404
Al7 0.00121 0.00195 0.00074
Al8 -0.00035 0.00082 0.00048
Al9 -0.00089 0.00062 0.00049
Al10 0.00113 -0.00120 -0.00007
Cl1 -0.00060 0.00090 -0.00021
Cl2 0.00101 -0.00153 -0.00050
Cl3 -0.00592 0.01555 -0.00439
Cl4 -0.00040 0.00045 0.00113
Cl5 -0.00180 0.00080 0.00019
Cl6 0.00153 -0.00038 0.00035
Cl7 -0.00026 0.00026 0.00069
Cl8 -0.00881 -0.00005 0.01082
Cl9 0.00076 -0.00122 -0.00053
Cl10 -0.00102 0.00025 -0.00025
Cl11 -0.00095 0.00054 0.00029
Cl12 0.00057 -0.00166 -0.00233
Cl13 -0.00040 0.00237 0.00239
Cl14 0.00080 -0.00126 -0.00168
Cl15 -0.00539 -0.00280 0.00295
Cl16 -0.01905 -0.00119 -0.01443
Cl17 -0.00004 -0.00020 0.00001
Cl18 0.00066 -0.00110 -0.00129
Cl19 -0.00109 -0.00045 -0.00066
Cl20 -0.00097 0.00171 -0.00075
Cl21 0.00031 -0.00103 0.00047
Cl22 0.00085 0.00052 0.00117
Cl23 0.10055 -0.00936 0.00345
Cl24 -0.00012 -0.00051 -0.00216
Cl25 -0.00031 0.00054 0.00011
Cl26 0.00026 -0.00049 0.00011
Cl27 0.00029 -0.00100 0.00030
Cl28 0.00010 0.00117 0.00133
Cl29 0.00030 0.00075 0.00000
Cl30 0.00161 -0.00100 0.00050
Cl31 -0.00976 -0.01151 0.00547
Cl32 0.00294 -0.00817 0.00439
Cl33 0.00049 -0.00080 -0.00043
Cl34 -0.00148 0.00044 0.00031
Cl35 -0.00142 -0.00068 0.00024
Cl36 0.00238 -0.00035 -0.00099
Cl37 -0.00010 0.00042 0.00025
Cl38 0.00034 -0.00070 -0.00098
Cl39 0.00047 -0.00093 -0.00005
Cl40 0.00010 0.00040 0.00091
Cl41 -0.00042 0.00023 0.00071
Cl42 -0.00064 -0.00013 -0.00073
Bi1 -0.00143 0.00059 0.00025
Bi2 -0.01187 0.00953 -0.00430
Bi3 0.00077 -0.00016 -0.00123
Bi4 0.00777 0.00077 0.00288

Cl23 moved by 0.00360 0.01456 0.00002
Al1 -0.00728 0.01440 -0.00262
Al2 0.00007 0.00073 0.00148
Al3 -0.00107 0.00126 0.00144
Al4 -0.00034 -0.00181 0.00070
Al5 -0.00083 -0.00085 0.00875
Al6 -0.00137 -0.00129 0.00593
Al7 -0.00364 0.00037 -0.00271
Al8 -0.00199 -0.00169 0.00058
Al9 -0.00087 0.00194 0.00034
Al10 -0.00012 -0.00147 -0.00086
Cl1 -0.00043 0.00111 0.00000
Cl2 0.00095 -0.00246 -0.00010
Cl3 -0.00882 0.00262 -0.00156
Cl4 0.00350 -0.00083 0.00384
Cl5 -0.00025 0.00218 -0.00077
Cl6 0.00029 -0.00051 -0.00176
Cl7 -0.00017 0.00052 0.00034
Cl8 0.00218 -0.00237 -0.00313
Cl9 0.00025 -0.00189 -0.00028
Cl10 -0.00045 -0.00004 -0.00023
Cl11 -0.00002 0.00104 0.00071
Cl12 0.00340 0.00178 0.00366
Cl13 -0.00182 -0.00005 -0.00475
Cl14 0.00101 -0.00064 -0.00259
Cl15 0.00369 -0.00331 -0.00093
Cl16 0.00712 -0.00087 0.00919
Cl17 -0.00052 -0.00079 -0.00011
Cl18 0.00108 -0.00141 -0.00144
Cl19 -0.00010 -0.00072 0.00143
Cl20 -0.00065 0.00122 -0.00031
Cl21 0.00178 0.00029 -0.00079
Cl22 -0.00091 0.00182 -0.00438
Cl23 -0.01500 -0.08275 0.02347
Cl24 0.00265 -0.00172 -0.00100
Cl25 -0.00001 0.00001 0.00112
Cl26 0.00032 0.00007 -0.00085
Cl27 0.00157 0.00105 -0.00176
Cl28 0.00013 0.00148 0.00143
Cl29 -0.00011 0.00016 0.00027
Cl30 0.00084 -0.00068 -0.00112
Cl31 0.01427 0.01268 -0.00716
Cl32 -0.00463 0.01450 -0.01066
Cl33 0.00158 0.00005 -0.00023
Cl34 -0.00062 0.00076 0.00061
Cl35 -0.00072 0.00054 0.00015
Cl36 0.00282 0.00085 0.00059
Cl37 0.00014 0.00097 -0.00075
Cl38 0.00085 -0.00084 -0.00007
Cl39 0.00023 -0.00118 -0.00022
Cl40 -0.00032 0.00061 -0.00034
Cl41 0.00008 0.00189 -0.00073
Cl42 -0.00023 0.00015 -0.00047
Bi1 0.00046 0.00159 0.00352
Bi2 0.00734 0.03984 -0.01386
Bi3 0.00070 -0.00008 -0.00144
Bi4 -0.00603 0.00178 0.00047

Cl23 moved by -0.00360 -0.01456 -0.00002
Al1 0.00554 -0.01233 0.00087
Al2 -0.00097 0.00054 -0.00165
Al3 -0.00106 -0.00040 0.00199
Al4 0.00108 0.00075 -0.00033
Al5 0.00075 -0.00020 -0.00711
Al6 0.00051 -0.00033 -0.00528
Al7 0.00170 0.00117 0.00209
Al8 0.00079 0.00182 0.00167
Al9 -0.00120 0.00037 0.00031
Al10 0.00095 0.00161 -0.00045
Cl1 -0.00021 -0.00055 -0.00005
Cl2 0.00106 -0.00123 -0.00040
Cl3 0.00829 -0.00468 0.00135
Cl4 -0.00471 0.00167 -0.00149
Cl5 -0.00267 -0.00005 0.00042
Cl6 0.00186 -0.00028 0.00117
Cl7 -0.00024 0.00007 0.00076
Cl8 -0.00117 0.00204 0.00197
Cl9 0.00078 -0.00092 -0.00046
Cl10 -0.00071 0.00036 -0.00003
Cl11 -0.00071 0.00019 0.00011
Cl12 -0.00101 -0.00270 -0.00459
Cl13 0.00042 0.00363 0.00522
Cl14 0.00058 -0.00138 -0.00125
Cl15 0.00015 -0.00347 0.00016
Cl16 -0.01099 0.00205 -0.00645
Cl17 0.00019 -0.00010 0.00011
Cl18 0.00083 -0.00104 -0.00123
Cl19 -0.00094 0.00061 -0.00013
Cl20 0.00125 -0.00225 -0.00020
Cl21 0.00024 -0.00082 0.00064
Cl22 -0.00025 -0.00038 0.00549
Cl23 0.01424 0.08006 -0.02137
Cl24 0.00096 0.00012 -0.00174
Cl25 -0.00014 0.00066 0.00011
Cl26 0.00028 -0.00069 0.00037
Cl27 -0.00052 -0.00173 0.00088
Cl28 0.00006 0.00081 0.00067
Cl29 0.00035 0.00085 0.00008
Cl30 0.00101 -0.00061 0.00019
Cl31 -0.01494 -0.01273 0.00757
Cl32 0.00547 -0.01558 0.00961
Cl33 0.00022 -0.00138 -0.00038
Cl34 -0.00101 -0.00001 0.00019
Cl35 -0.00042 -0.00069 0.00011
Cl36 0.00243 -0.00171 -0.00317
Cl37 -0.00029 0.00024 0.00061
Cl38 0.00025 -0.00033 -0.00112
Cl39 0.00066 -0.00094 0.00004
Cl40 0.00006 0.00036 0.00125
Cl41 -0.00080 -0.00014 0.00089
Cl42 -0.00034 -0.00033 -0.00055
Bi1 -0.00116 -0.00017 -0.00171
Bi2 -0.00629 -0.03488 0.01108
Bi3 -0.00297 0.00470 0.00129
Bi4 0.00280 0.00034 0.00184

Cl23 moved by 0.00007 0.00065 0.01499
Al1 0.00745 -0.00026 0.00881
Al2 -0.00052 0.00072 -0.00104
Al3 -0.00112 0.00011 0.00126
Al4 0.00069 0.00010 -0.00011
Al5 0.00010 -0.00103 -0.00189
Al6 -0.00022 0.00227 -0.00147
Al7 -0.00077 0.00075 0.00060
Al8 -0.00006 0.00050 0.00045
Al9 -0.00115 0.00121 -0.00079
Al10 0.00050 0.00031 -0.00013
Cl1 -0.00034 0.00039 -0.00045
Cl2 0.00094 -0.00213 0.00025
Cl3 0.00053 -0.00094 -0.00253
Cl4 -0.00229 0.00094 0.00010
Cl5 -0.00180 0.00089 0.00014
Cl6 0.00129 -0.00032 0.00031
Cl7 -0.00024 0.00024 0.00077
Cl8 -0.01012 -0.00014 0.00846
Cl9 0.00071 -0.00136 -0.00040
Cl10 -0.00063 0.00026 0.00031
Cl11 -0.00045 0.00056 0.00023
Cl12 0.00111 0.00098 -0.00347
Cl13 -0.00075 0.00233 -0.00053
Cl14 0.00068 -0.00117 -0.00122
Cl15 0.00089 -0.00266 0.00093
Cl16 0.01250 0.00209 0.01047
Cl17 -0.00017 -0.00043 0.00016
Cl18 0.00100 -0.00113 -0.00095
Cl19 -0.00022 0.00036 0.00082
Cl20 0.00053 -0.00098 -0.00064
Cl21 0.00062 -0.00091 0.00020
Cl22 -0.00051 -0.00197 0.00584
Cl23 -0.00350 0.02020 -0.03883
Cl24 0.00126 -0.00066 -0.00256
Cl25 -0.00002 0.00017 0.00093
Cl26 0.00027 -0.00045 0.00015
Cl27 0.00018 -0.00069 0.00006
Cl28 0.00011 0.00105 0.00099
Cl29 0.00029 0.00058 0.00019
Cl30 0.00124 -0.00077 0.00028
Cl31 -0.00351 -0.00345 -0.00014
Cl32 0.00222 -0.00555 0.00323
Cl33 0.00093 -0.00076 -0.00040
Cl34 -0.00096 0.00019 0.00021
Cl35 -0.00018 0.00002 0.00002
Cl36 0.00270 0.00008 -0.00083
Cl37 -0.00015 0.00038 0.00054
Cl38 0.00039 -0.00048 -0.00069
Cl39 0.00047 -0.00107 0.00012
Cl40 -0.00006 0.00055 0.00081
Cl41 -0.00054 0.00060 0.00025
Cl42 -0.00036 -0.00016 -0.00055
Bi1 -0.00110 0.00048 -0.00138
Bi2 -0.00164 -0.01342 0.01004
Bi3 -0.00162 0.00178 0.00121
Bi4 -0.00459 0.00183 0.00185

Cl23 moved by -0.00007 -0.00065 -0.01499
Al1 -0.00861 0.00230 -0.01043
Al2 -0.00039 0.00054 0.00084
Al3 -0.00101 0.00075 0.00216
Al4 0.00005 -0.00114 0.00048
Al5 -0.00017 -0.00002 0.00339
Al6 -0.00063 -0.00379 0.00213
Al7 -0.00117 0.00077 -0.00119
Al8 -0.00111 -0.00033 0.00177
Al9 -0.00092 0.00108 0.00143
Al10 0.00033 -0.00015 -0.00117
Cl1 -0.00030 0.00016 0.00040
Cl2 0.00108 -0.00154 -0.00075
Cl3 -0.00086 -0.00118 0.00236
Cl4 0.00103 -0.00007 0.00220
Cl5 -0.00114 0.00123 -0.00048
Cl6 0.00086 -0.00047 -0.00087
Cl7 -0.00017 0.00035 0.00034
Cl8 0.01077 -0.00020 -0.00933
Cl9 0.00032 -0.00145 -0.00033
Cl10 -0.00052 0.00005 -0.00056
Cl11 -0.00029 0.00067 0.00059
Cl12 0.00127 -0.00194 0.00250
Cl13 -0.00062 0.00130 0.00112
Cl14 0.00090 -0.00085 -0.00262
Cl15 0.00301 -0.00413 -0.00175
Cl16 -0.01679 -0.00100 -0.00796
Cl17 -0.00016 -0.00045 -0.00017
Cl18 0.00090 -0.00131 -0.00171
Cl19 -0.00081 -0.00046 0.00048
Cl20 0.00006 -0.00007 0.00011
Cl21 0.00141 0.00036 -0.00035
Cl22 -0.00067 0.00330 -0.00463
Cl23 0.00258 -0.02011 0.03936
Cl24 0.00233 -0.00095 -0.00018
Cl25 -0.00012 0.00051 0.00029
Cl26 0.00034 -0.00017 -0.00062
Cl27 0.00086 0.00000 -0.00093
Cl28 0.00007 0.00123 0.00111
Cl29 -0.00005 0.00043 0.00015
Cl30 0.00062 -0.00053 -0.00120
Cl31 0.00327 0.00370 0.00035
Cl32 -0.00126 0.00413 -0.00408
Cl33 0.00087 -0.00058 -0.00021
Cl34 -0.00067 0.00055 0.00059
Cl35 -0.00098 -0.00018 0.00023
Cl36 0.00253 -0.00093 -0.00173
Cl37 0.00001 0.00083 -0.00067
Cl38 0.00070 -0.00069 -0.00050
Cl39 0.00042 -0.00105 -0.00029
Cl40 -0.00020 0.00041 0.00011
Cl41 -0.00019 0.00115 -0.00009
Cl42 -0.00021 -0.00002 -0.00047
Bi1 0.00039 0.00094 0.00315
Bi2 0.00225 0.01586 -0.01151
Bi3 -0.00063 0.00286 -0.00132
Bi4 0.00142 0.00028 0.00047

Cl24 moved by 0.01500 -0.00003 -0.00002
Al1 0.05451 -0.00291 -0.00277
Al2 0.00003 0.00098 -0.00051
Al3 -0.00173 0.00046 0.00200
Al4 0.00123 -0.00041 -0.00028
Al5 0.00001 -0.00092 0.00169
Al6 0.00059 0.00159 -0.00429
Al7 -0.00176 0.00181 0.00036
Al8 -0.00111 0.00057 0.00105
Al9 -0.00087 0.00392 -0.00166
Al10 0.00090 -0.00076 0.00002
Cl1 -0.00036 0.00088 -0.00042
Cl2 0.00131 -0.00372 0.00037
Cl3 0.01683 0.01184 -0.00337
Cl4 0.00556 -0.00264 0.00176
Cl5 -0.00115 0.00111 -0.00025
Cl6 0.00076 -0.00039 -0.00040
Cl7 -0.00035 0.00024 0.00082
Cl8 0.00972 -0.00026 0.01329
Cl9 0.00117 -0.00129 -0.00045
Cl10 -0.00039 -0.00016 0.00062
Cl11 -0.00041 0.00025 0.00049
Cl12 0.00237 -0.00049 -0.00049
Cl13 -0.00077 0.00200 -0.00025
Cl14 0.00100 -0.00127 -0.00186
Cl15 0.00193 -0.00290 0.00100
Cl16 0.00440 -0.00254 -0.01547
Cl17 -0.00077 -0.00086 0.00028
Cl18 0.00142 -0.00131 -0.00082
Cl19 0.00088 -0.00094 -0.00137
Cl20 0.00083 0.00096 -0.00058
Cl21 0.00000 -0.00041 0.00026
Cl22 0.00025 0.00067 0.00141
Cl23 0.00144 0.00036 -0.00009
Cl24 -0.10624 0.00635 0.00708
Cl25 -0.00026 -0.00021 0.00872
Cl26 0.00015 -0.00029 -0.00001
Cl27 0.00051 -0.00037 -0.00049
Cl28 0.00065 0.00124 0.00136
Cl29 0.00069 0.00077 0.00013
Cl30 0.00113 -0.00096 0.00072
Cl31 0.00811 -0.01074 0.00553
Cl32 0.00078 -0.00010 -0.00129
Cl33 0.00131 -0.00061 -0.00046
Cl34 -0.00135 0.00039 0.00036
Cl35 0.00025 0.00223 0.00036
Cl36 0.00361 -0.00036 -0.00119
Cl37 0.00000 0.00045 0.00016
Cl38 0.00070 -0.00093 -0.00046
Cl39 0.00017 -0.00131 0.00018
Cl40 -0.00027 0.00049 0.00043
Cl41 -0.00093 0.00048 0.00071
Cl42 -0.00056 -0.00012 -0.00064
Bi1 -0.00155 0.00050 -0.00016
Bi2 -0.00845 0.00022 0.00011
Bi3 -0.00444 -0.00012 -0.00063
Bi4 0.00853 -0.00044 -0.01062

Cl24 moved by -0.01500 0.00003 0.00002
Al1 -0.04993 0.00458 0.00114
Al2 -0.00093 0.00030 0.00031
Al3 -0.00041 0.00040 0.00140
Al4 -0.00049 -0.00063 0.00063
Al5 -0.00008 -0.00014 -0.00015
Al6 -0.00144 -0.00313 0.00491
Al7 -0.00017 -0.00029 -0.00098
Al8 -0.00007 -0.00040 0.00119
Al9 -0.00120 -0.00155 0.00227
Al10 -0.00008 0.00091 -0.00132
Cl1 -0.00028 -0.00032 0.00037
Cl2 0.00070 -0.00001 -0.00087
Cl3 -0.01695 -0.01356 0.00310
Cl4 -0.00689 0.00361 0.00055
Cl5 -0.00178 0.00102 -0.00010
Cl6 0.00139 -0.00039 -0.00017
Cl7 -0.00006 0.00035 0.00029
Cl8 -0.00871 -0.00009 -0.01404
Cl9 -0.00015 -0.00153 -0.00028
Cl10 -0.00076 0.00047 -0.00086
Cl11 -0.00032 0.00097 0.00033
Cl12 -0.00001 -0.00051 -0.00050
Cl13 -0.00061 0.00162 0.00080
Cl14 0.00059 -0.00076 -0.00198
Cl15 0.00189 -0.00391 -0.00187
Cl16 -0.00822 0.00358 0.01785
Cl17 0.00043 -0.00004 -0.00028
Cl18 0.00050 -0.00115 -0.00184
Cl19 -0.00196 0.00085 0.00273
Cl20 -0.00026 -0.00203 0.00006
Cl21 0.00202 -0.00013 -0.00042
Cl22 -0.00141 0.00078 -0.00037
Cl23 -0.00239 -0.00044 0.00103
Cl24 0.10345 -0.00772 -0.01020
Cl25 0.00008 0.00088 -0.00733
Cl26 0.00045 -0.00033 -0.00046
Cl27 0.00053 -0.00032 -0.00038
Cl28 -0.00047 0.00105 0.00073
Cl29 -0.00044 0.00024 0.00022
Cl30 0.00073 -0.00033 -0.00163
Cl31 -0.00828 0.01075 -0.00519
Cl32 0.00017 -0.00129 0.00041
Cl33 0.00049 -0.00073 -0.00015
Cl34 -0.00028 0.00036 0.00043
Cl35 -0.00138 -0.00234 -0.00012
Cl36 0.00163 -0.00047 -0.00136
Cl37 -0.00014 0.00075 -0.00029
Cl38 0.00040 -0.00024 -0.00072
Cl39 0.00072 -0.00081 -0.00035
Cl40 0.00001 0.00048 0.00048
Cl41 0.00021 0.00127 -0.00055
Cl42 -0.00001 -0.00006 -0.00038
Bi1 0.00084 0.00094 0.00195
Bi2 0.00897 0.00216 -0.00172
Bi3 0.00216 0.00479 0.00052
Bi4 -0.01180 0.00258 0.01316

Cl24 moved by 0.00360 0.01456 0.00002
Al1 0.00816 0.00890 -0.00080
Al2 -0.00023 0.00069 -0.00021
Al3 -0.00124 0.00060 0.00138
Al4 0.00013 -0.00082 -0.00006
Al5 0.00000 -0.00104 0.00157
Al6 -0.00048 0.00128 0.00169
Al7 -0.00124 0.00073 -0.00107
Al8 -0.00079 -0.00008 0.00102
Al9 -0.00105 0.00192 -0.00070
Al10 0.00043 -0.00088 -0.00040
Cl1 -0.00039 0.00057 -0.00021
Cl2 0.00115 -0.00475 0.00098
Cl3 0.01798 0.00938 -0.00303
Cl4 -0.00081 0.00201 0.00180
Cl5 -0.00129 0.00124 -0.00025
Cl6 0.00087 -0.00034 -0.00039
Cl7 -0.00022 0.00036 0.00066
Cl8 0.00420 -0.00244 0.00451
Cl9 0.00060 -0.00151 -0.00029
Cl10 -0.00049 0.00007 0.00013
Cl11 -0.00046 0.00250 0.00114
Cl12 0.00174 -0.00045 -0.00026
Cl13 -0.00087 0.00197 -0.00044
Cl14 0.00084 -0.00102 -0.00191
Cl15 0.00222 -0.00308 -0.00022
Cl16 -0.00343 -0.00170 0.00075
Cl17 -0.00038 -0.00059 0.00011
Cl18 0.00112 -0.00127 -0.00113
Cl19 -0.00066 -0.00028 0.00091
Cl20 0.00084 0.00034 -0.00059
Cl21 0.00105 0.00055 -0.00134
Cl22 -0.00058 0.00046 0.00034
Cl23 -0.00030 -0.00080 0.00051
Cl24 -0.01667 -0.02961 -0.00839
Cl25 -0.00012 0.00051 0.00303
Cl26 0.00030 -0.00020 -0.00025
Cl27 0.00053 -0.00020 -0.00054
Cl28 0.00030 0.00118 0.00111
Cl29 0.00022 0.00047 0.00022
Cl30 0.00099 -0.00082 -0.00006
Cl31 -0.00790 0.00576 -0.00362
Cl32 0.00070 -0.00024 -0.00113
Cl33 0.00096 -0.00031 -0.00037
Cl34 -0.00081 0.00036 0.00052
Cl35 0.00031 0.00061 0.00299
Cl36 0.00299 -0.00035 -0.00118
Cl37 -0.00005 0.00057 0.00000
Cl38 0.00060 -0.00067 -0.00035
Cl39 0.00034 -0.00115 0.00009
Cl40 -0.00020 0.00054 0.00038
Cl41 -0.00023 0.00102 -0.00007
Cl42 -0.00027 0.00006 -0.00039
Bi1 -0.00061 0.00090 0.00076
Bi2 -0.00517 0.00172 0.00019
Bi3 -0.00261 0.00137 0.00014
Bi4 -0.00004 0.00595 0.00272

Cl24 moved by -0.00360 -0.01456 -0.00002
Al1 -0.00968 -0.00690 -0.00086
Al2 -0.00068 0.00058 0.00002
Al3 -0.00089 0.00026 0.00202
Al4 0.00060 -0.00022 0.00042
Al5 -0.00007 -0.00003 -0.00003
Al6 -0.00037 -0.00282 -0.00104
Al7 -0.00068 0.00078 0.00047
Al8 -0.00039 0.00023 0.00122
Al9 -0.00102 0.00043 0.00133
Al10 0.00039 0.00102 -0.00090
Cl1 -0.00025 -0.00002 0.00015
Cl2 0.00086 0.00105 -0.00150
Cl3 -0.01793 -0.01117 0.00275
Cl4 -0.00045 -0.00113 0.00053
Cl5 -0.00164 0.00088 -0.00010
Cl6 0.00129 -0.00044 -0.00018
Cl7 -0.00019 0.00023 0.00044
Cl8 -0.00335 0.00203 -0.00555
Cl9 0.00042 -0.00130 -0.00044
Cl10 -0.00066 0.00024 -0.00037
Cl11 -0.00029 -0.00119 -0.00028
Cl12 0.00063 -0.00055 -0.00074
Cl13 -0.00052 0.00165 0.00099
Cl14 0.00075 -0.00100 -0.00193
Cl15 0.00163 -0.00371 -0.00058
Cl16 -0.00062 0.00284 0.00199
Cl17 0.00005 -0.00030 -0.00011
Cl18 0.00079 -0.00118 -0.00154
Cl19 -0.00037 0.00017 0.00039
Cl20 -0.00029 -0.00140 0.00008
Cl21 0.00097 -0.00112 0.00123
Cl22 -0.00059 0.00098 0.00070
Cl23 -0.00066 0.00071 0.00043
Cl24 0.02005 0.02784 0.00519
Cl25 -0.00004 0.00016 -0.00171
Cl26 0.00030 -0.00042 -0.00022
Cl27 0.00051 -0.00049 -0.00033
Cl28 -0.00012 0.00110 0.00098
Cl29 0.00002 0.00053 0.00013
Cl30 0.00086 -0.00048 -0.00086
Cl31 0.00773 -0.00558 0.00391
Cl32 0.00026 -0.00115 0.00026
Cl33 0.00084 -0.00103 -0.00024
Cl34 -0.00082 0.00039 0.00027
Cl35 -0.00148 -0.00082 -0.00284
Cl36 0.00225 -0.00047 -0.00137
Cl37 -0.00010 0.00063 -0.00014
Cl38 0.00049 -0.00049 -0.00083
Cl39 0.00055 -0.00097 -0.00026
Cl40 -0.00005 0.00043 0.00054
Cl41 -0.00049 0.00073 0.00022
Cl42 -0.00030 -0.00024 -0.00063
Bi1 -0.00009 0.00053 0.00102
Bi2 0.00566 0.00067 -0.00181
Bi3 0.00037 0.00328 -0.00026
Bi4 -0.00319 -0.00375 -0.00004

Cl24 moved by 0.00007 0.00065 0.01499
Al1 -0.01929 0.00286 0.01359
Al2 0.00007 0.00204 -0.00160
Al3 -0.00256 0.00040 -0.00151
Al4 0.00075 0.00162 -0.00127
Al5 0.00008 -0.00105 0.00157
Al6 -0.00157 0.00384 -0.00432
Al7 0.00013 0.00008 -0.00098
Al8 -0.00045 0.00002 0.00068
Al9 -0.00144 0.00859 -0.00440
Al10 0.00027 -0.00095 0.00071
Cl1 -0.00033 0.00103 -0.00131
Cl2 0.00109 -0.00712 0.00029
Cl3 0.00064 -0.00071 -0.00249
Cl4 -0.00025 0.00000 0.00079
Cl5 -0.00135 0.00116 -0.00019
Cl6 0.00071 -0.00048 -0.00020
Cl7 -0.00033 0.00004 0.00140
Cl8 0.01534 -0.00106 0.01530
Cl9 0.00077 -0.00157 0.00015
Cl10 0.00030 -0.00059 0.00222
Cl11 -0.00064 0.00248 0.00044
Cl12 0.00114 -0.00061 -0.00086
Cl13 -0.00079 0.00170 -0.00065
Cl14 0.00064 -0.00093 -0.00085
Cl15 0.00551 -0.00300 -0.00315
Cl16 -0.01137 0.00206 0.00567
Cl17 -0.00109 -0.00173 0.00068
Cl18 0.00206 -0.00152 0.00002
Cl19 -0.00205 0.00084 0.00327
Cl20 0.00013 -0.00088 -0.00139
Cl21 0.00075 -0.00336 0.00242
Cl22 0.00047 0.00055 0.00196
Cl23 0.00029 0.00011 -0.00073
Cl24 0.01011 -0.01078 -0.09963
Cl25 -0.00129 -0.00141 0.02024
Cl26 0.00017 -0.00075 0.00084
Cl27 0.00036 -0.00012 -0.00054
Cl28 0.00041 0.00102 0.00068
Cl29 0.00078 0.00057 0.00052
Cl30 0.00131 -0.00082 0.00156
Cl31 0.00433 -0.00514 0.00025
Cl32 0.00046 -0.00008 -0.00141
Cl33 0.00076 -0.00051 -0.00039
Cl34 -0.00099 0.00028 0.00031
Cl35 0.00171 0.00550 -0.00135
Cl36 0.00314 -0.00030 -0.00132
Cl37 -0.00013 0.00040 0.00057
Cl38 0.00059 -0.00060 0.00031
Cl39 0.00017 -0.00166 0.00045
Cl40 -0.00029 0.00047 0.00075
Cl41 -0.00030 0.00036 0.00050
Cl42 -0.00035 0.00010 -0.00013
Bi1 -0.00152 0.00087 -0.00219
Bi2 -0.00090 0.00100 0.00167
Bi3 -0.00358 0.00075 0.00326
Bi4 -0.00257 0.00699 0.04978

Cl24 moved by -0.00007 -0.00065 -0.01499
Al1 0.01801 -0.00075 -0.01513
Al2 -0.00099 -0.00079 0.00142
Al3 0.00045 0.00045 0.00496
Al4 -0.00002 -0.00265 0.00167
Al5 -0.00015 0.00001 -0.00007
Al6 0.00072 -0.00536 0.00506
Al7 -0.00203 0.00144 0.00042
Al8 -0.00073 0.00015 0.00154
Al9 -0.00062 -0.00643 0.00509
Al10 0.00056 0.00109 -0.00201
Cl1 -0.00031 -0.00048 0.00126
Cl2 0.00093 0.00352 -0.00078
Cl3 -0.00124 -0.00145 0.00233
Cl4 -0.00102 0.00085 0.00152
Cl5 -0.00158 0.00097 -0.00015
Cl6 0.00145 -0.00030 -0.00036
Cl7 -0.00008 0.00056 -0.00031
Cl8 -0.01410 0.00071 -0.01607
Cl9 0.00026 -0.00125 -0.00089
Cl10 -0.00147 0.00091 -0.00251
Cl11 -0.00010 -0.00122 0.00038
Cl12 0.00121 -0.00039 -0.00015
Cl13 -0.00059 0.00191 0.00122
Cl14 0.00095 -0.00109 -0.00299
Cl15 -0.00172 -0.00377 0.00242
Cl16 0.00758 -0.00098 -0.00306
Cl17 0.00078 0.00087 -0.00069
Cl18 -0.00017 -0.00092 -0.00270
Cl19 0.00095 -0.00092 -0.00195
Cl20 0.00045 -0.00015 0.00087
Cl21 0.00128 0.00272 -0.00250
Cl22 -0.00164 0.00089 -0.00095
Cl23 -0.00127 -0.00020 0.00167
Cl24 -0.00646 0.00975 0.10037
Cl25 0.00118 0.00211 -0.01947
Cl26 0.00044 0.00012 -0.00132
Cl27 0.00068 -0.00058 -0.00032
Cl28 -0.00024 0.00126 0.00143
Cl29 -0.00054 0.00044 -0.00018
Cl30 0.00055 -0.00048 -0.00249
Cl31 -0.00471 0.00546 -0.00011
Cl32 0.00048 -0.00133 0.00057
Cl33 0.00103 -0.00083 -0.00022
Cl34 -0.00064 0.00047 0.00047
Cl35 -0.00288 -0.00576 0.00163
Cl36 0.00210 -0.00052 -0.00121
Cl37 -0.00002 0.00080 -0.00070
Cl38 0.00050 -0.00056 -0.00151
Cl39 0.00073 -0.00045 -0.00063
Cl40 0.00004 0.00050 0.00017
Cl41 -0.00041 0.00140 -0.00036
Cl42 -0.00022 -0.00028 -0.00090
Bi1 0.00081 0.00058 0.00399
Bi2 0.00154 0.00139 -0.00332
Bi3 0.00135 0.00390 -0.00342
Bi4 -0.00103 -0.00530 -0.05102

Cl25 moved by 0.01500 -0.00003 -0.00002
Al1 -0.00007 0.00084 -0.00127
Al2 0.00030 -0.00301 0.00035
Al3 -0.00095 -0.00065 -0.00096
Al4 0.00050 -0.00103 0.00050
Al5 -0.00052 -0.00051 0.00027
Al6 -0.00032 -0.00088 0.00068
Al7 -0.00100 0.00076 -0.00061
Al8 -0.00080 0.00031 0.00104
Al9 0.00902 -0.00147 0.00071
Al10 0.00059 0.00013 -0.00053
Cl1 -0.00036 0.00035 -0.00008
Cl2 -0.00146 -0.00291 -0.00095
Cl3 -0.00023 -0.00098 -0.00007
Cl4 -0.00055 0.00040 0.00115
Cl5 -0.00128 0.00098 -0.00010
Cl6 0.00116 -0.00008 0.00011
Cl7 -0.00023 0.00086 -0.00010
Cl8 0.00036 -0.00010 -0.00061
Cl9 0.00106 -0.00110 -0.00018
Cl10 -0.00234 -0.00021 0.00108
Cl11 -0.00046 0.00054 0.00045
Cl12 0.00129 -0.00048 -0.00038
Cl13 -0.00061 0.00176 0.00045
Cl14 0.00075 -0.00105 -0.00206
Cl15 0.00082 -0.00359 -0.00186
Cl16 -0.00426 0.00126 0.00267
Cl17 0.00689 0.01309 -0.00409
Cl18 0.00898 -0.00938 0.00389
Cl19 -0.00054 -0.00005 0.00062
Cl20 0.00027 -0.00047 -0.00029
Cl21 0.00096 -0.00020 -0.00012
Cl22 -0.00037 0.00072 0.00041
Cl23 -0.00024 -0.00003 0.00052
Cl24 0.00159 -0.00080 -0.00268
Cl25 -0.02759 0.00415 0.00519
Cl26 0.00030 -0.00021 -0.00030
Cl27 0.00075 -0.00055 -0.00032
Cl28 0.00010 0.00110 0.00115
Cl29 0.00196 0.00120 0.00194
Cl30 0.00223 -0.00136 -0.00243
Cl31 -0.00018 0.00014 0.00019
Cl32 0.00053 -0.00075 -0.00032
Cl33 0.00087 -0.00075 -0.00025
Cl34 -0.00091 0.00042 0.00024
Cl35 -0.00060 0.00003 0.00003
Cl36 0.00263 -0.00043 -0.00123
Cl37 -0.00005 0.00068 -0.00013
Cl38 0.00051 -0.00062 -0.00006
Cl39 -0.00060 -0.00094 -0.00007
Cl40 0.00096 0.00114 0.00069
Cl41 -0.00033 0.00092 0.00002
Cl42 -0.00041 -0.00007 -0.00060
Bi1 -0.00134 0.00041 0.00122
Bi2 0.00004 0.00128 -0.00106
Bi3 -0.00121 0.00185 0.00001
Bi4 0.00439 -0.00065 -0.00192

Cl25 moved by -0.01500 0.00003 0.00002
Al1 -0.00129 0.00125 -0.00047
Al2 -0.00120 0.00428 -0.00054
Al3 -0.00120 0.00151 0.00439
Al4 0.00024 -0.00001 -0.00011
Al5 0.00045 -0.00054 0.00125
Al6 -0.00052 -0.00066 -0.00003
Al7 -0.00092 0.00077 0.00002
Al8 -0.00039 -0.00014 0.00119
Al9 -0.01103 0.00348 -0.00004
Al10 0.00025 0.00001 -0.00077
Cl1 -0.00028 0.00020 0.00003
Cl2 0.00349 -0.00083 0.00038
Cl3 -0.00016 -0.00105 -0.00014
Cl4 -0.00070 0.00046 0.00117
Cl5 -0.00164 0.00114 -0.00025
Cl6 0.00099 -0.00070 -0.00067
Cl7 -0.00018 -0.00027 0.00119
Cl8 0.00050 -0.00026 -0.00041
Cl9 -0.00003 -0.00171 -0.00055
Cl10 0.00120 0.00050 -0.00126
Cl11 -0.00027 0.00069 0.00037
Cl12 0.00107 -0.00052 -0.00062
Cl13 -0.00077 0.00186 0.00010
Cl14 0.00084 -0.00097 -0.00179
Cl15 0.00301 -0.00318 0.00114
Cl16 0.00026 -0.00013 0.00004
Cl17 -0.00711 -0.01372 0.00401
Cl18 -0.00723 0.00714 -0.00665
Cl19 -0.00050 -0.00006 0.00067
Cl20 0.00031 -0.00056 -0.00023
Cl21 0.00105 -0.00035 -0.00003
Cl22 -0.00079 0.00073 0.00062
Cl23 -0.00070 -0.00005 0.00042
Cl24 0.00195 -0.00081 -0.00016
Cl25 0.02733 -0.00333 -0.00335
Cl26 0.00031 -0.00041 -0.00018
Cl27 0.00030 -0.00016 -0.00055
Cl28 0.00007 0.00118 0.00095
Cl29 -0.00176 -0.00020 -0.00166
Cl30 -0.00034 0.00004 0.00146
Cl31 -0.00011 0.00008 0.00007
Cl32 0.00042 -0.00066 -0.00054
Cl33 0.00093 -0.00059 -0.00036
Cl34 -0.00072 0.00033 0.00055
Cl35 -0.00056 -0.00017 0.00025
Cl36 0.00261 -0.00039 -0.00132
Cl37 -0.00010 0.00053 -0.00001
Cl38 0.00058 -0.00054 -0.00114
Cl39 0.00149 -0.00118 -0.00010
Cl40 -0.00120 -0.00017 0.00023
Cl41 -0.00040 0.00083 0.00014
Cl42 -0.00016 -0.00011 -0.00042
Bi1 0.00063 0.00103 0.00057
Bi2 0.00049 0.00109 -0.00057
Bi3 -0.00104 0.00280 -0.00016
Bi4 -0.00746 0.00257 0.00388

Cl25 moved by 0.00360 0.01456 0.00002
Al1 0.00006 0.00154 0.00012
Al2 -0.00042 -0.00487 0.00078
Al3 0.00056 0.00246 0.00376
Al4 0.00032 -0.00163 0.00031
Al5 -0.00065 -0.00219 -0.00028
Al6 -0.00058 -0.00107 0.00015
Al7 -0.00093 0.00058 0.00046
Al8 -0.00030 -0.00074 0.00063
Al9 -0.00069 0.05323 -0.00830
Al10 0.00037 -0.00059 -0.00026
Cl1 -0.00035 0.00090 -0.00026
Cl2 -0.00095 0.01154 0.01465
Cl3 -0.00038 -0.00145 -0.00010
Cl4 -0.00071 0.00042 0.00107
Cl5 -0.00171 0.00186 -0.00018
Cl6 0.00149 0.00008 0.00040
Cl7 -0.00017 0.00142 -0.00024
Cl8 0.00031 -0.00039 -0.00070
Cl9 0.00021 -0.00217 -0.00058
Cl10 -0.00252 0.00183 -0.00784
Cl11 -0.00033 0.00086 0.00024
Cl12 0.00107 -0.00047 -0.00058
Cl13 -0.00058 0.00177 0.00078
Cl14 0.00072 -0.00100 -0.00163
Cl15 0.00233 -0.00344 -0.00127
Cl16 -0.00244 0.00061 0.00066
Cl17 0.01160 0.01482 -0.00539
Cl18 -0.00588 0.00238 -0.00479
Cl19 -0.00080 -0.00027 0.00017
Cl20 0.00030 -0.00018 -0.00068
Cl21 0.00108 -0.00012 -0.00015
Cl22 -0.00072 0.00080 0.00064
Cl23 -0.00061 -0.00032 0.00033
Cl24 0.00119 -0.00050 -0.00346
Cl25 -0.00310 -0.10151 -0.00650
Cl26 0.00035 0.00051 -0.00028
Cl27 0.00020 0.00095 -0.00054
Cl28 0.00044 0.00129 0.00115
Cl29 0.00111 -0.00049 0.00132
Cl30 0.00042 -0.00051 0.00022
Cl31 -0.00019 0.00016 -0.00017
Cl32 0.00051 -0.00051 -0.00029
Cl33 0.00095 -0.00041 -0.00047
Cl34 -0.00083 0.00049 0.00011
Cl35 0.00093 -0.00052 -0.00397
Cl36 0.00312 -0.00019 -0.00103
Cl37 -0.00011 0.00069 0.00024
Cl38 0.00044 -0.00040 -0.00126
Cl39 0.00054 0.00034 -0.00033
Cl40 0.00091 0.00160 0.00097
Cl41 -0.00026 0.00122 0.00000
Cl42 -0.00031 0.00002 -0.00069
Bi1 -0.00006 0.00164 0.00052
Bi2 0.00049 0.00164 -0.00108
Bi3 -0.00351 0.00072 0.00108
Bi4 -0.00192 0.01756 0.02251

Cl25 moved by -0.00360 -0.01456 -0.00002
Al1 -0.00137 0.00055 -0.00182
Al2 -0.00047 0.00612 -0.00098
Al3 -0.00270 -0.00162 -0.00032
Al4 0.00042 0.00058 0.00008
Al5 0.00058 0.00115 0.00179
Al6 -0.00026 -0.00048 0.00052
Al7 -0.00099 0.00095 -0.00104
Al8 -0.00089 0.00089 0.00160
Al9 -0.00179 -0.04638 0.00739
Al10 0.00047 0.00073 -0.00105
Cl1 -0.00029 -0.00034 0.00021
Cl2 0.00289 -0.01480 -0.01482
Cl3 -0.00002 -0.00059 -0.00011
Cl4 -0.00054 0.00044 0.00124
Cl5 -0.00122 0.00026 -0.00016
Cl6 0.00067 -0.00086 -0.00096
Cl7 -0.00024 -0.00083 0.00133
Cl8 0.00055 0.00003 -0.00034
Cl9 0.00082 -0.00064 -0.00015
Cl10 0.00136 -0.00152 0.00756
Cl11 -0.00041 0.00037 0.00058
Cl12 0.00129 -0.00053 -0.00042
Cl13 -0.00080 0.00184 -0.00022
Cl14 0.00086 -0.00102 -0.00221
Cl15 0.00156 -0.00330 0.00051
Cl16 -0.00158 0.00052 0.00200
Cl17 -0.01157 -0.01538 0.00524
Cl18 0.00773 -0.00483 0.00212
Cl19 -0.00024 0.00017 0.00111
Cl20 0.00028 -0.00085 0.00017
Cl21 0.00094 -0.00043 0.00000
Cl22 -0.00044 0.00065 0.00039
Cl23 -0.00034 0.00023 0.00061
Cl24 0.00231 -0.00111 0.00051
Cl25 0.00319 0.09729 0.00917
Cl26 0.00026 -0.00115 -0.00022
Cl27 0.00086 -0.00167 -0.00031
Cl28 -0.00027 0.00099 0.00096
Cl29 -0.00089 0.00151 -0.00099
Cl30 0.00143 -0.00078 -0.00114
Cl31 -0.00010 0.00006 0.00042
Cl32 0.00044 -0.00090 -0.00057
Cl33 0.00085 -0.00093 -0.00015
Cl34 -0.00080 0.00026 0.00068
Cl35 -0.00211 0.00031 0.00437
Cl36 0.00211 -0.00063 -0.00151
Cl37 -0.00003 0.00052 -0.00038
Cl38 0.00066 -0.00076 0.00007
Cl39 0.00035 -0.00247 0.00016
Cl40 -0.00115 -0.00062 -0.00005
Cl41 -0.00047 0.00053 0.00015
Cl42 -0.00027 -0.00021 -0.00034
Bi1 -0.00064 -0.00021 0.00127
Bi2 0.00005 0.00075 -0.00056
Bi3 0.00128 0.00388 -0.00124
Bi4 -0.00132 -0.01573 -0.02016

Cl25 moved by 0.00007 0.00065 0.01499
Al1 -0.00925 0.00130 -0.00300
Al2 -0.00034 0.00430 -0.00008
Al3 -0.00663 0.00067 -0.00216
Al4 0.00026 0.00049 -0.00156
Al5 0.00022 -0.00067 0.00292
Al6 -0.00116 0.00008 -0.00411
Al7 -0.00106 0.00096 -0.00342
Al8 -0.00012 0.00004 0.00299
Al9 -0.00154 0.01248 0.01135
Al10 0.00038 0.00067 -0.00230
Cl1 -0.00024 -0.00036 0.00069
Cl2 0.00051 0.00620 -0.00254
Cl3 0.00122 0.00000 -0.00020
Cl4 -0.00074 0.00068 0.00214
Cl5 -0.00160 0.00099 -0.00054
Cl6 0.00090 -0.00097 -0.00149
Cl7 -0.00022 -0.00032 0.00142
Cl8 0.00211 -0.00070 0.00240
Cl9 0.00098 -0.00119 -0.00004
Cl10 0.00415 -0.00885 0.01820
Cl11 -0.00047 0.00033 0.00088
Cl12 0.00144 -0.00040 0.00012
Cl13 -0.00082 0.00222 -0.00066
Cl14 0.00067 -0.00069 -0.00288
Cl15 -0.00408 -0.00564 -0.00108
Cl16 0.00107 -0.00017 0.00110
Cl17 -0.00489 -0.00823 0.00051
Cl18 0.00646 -0.00553 -0.00065
Cl19 0.00006 -0.00010 0.00276
Cl20 0.00025 -0.00104 0.00009
Cl21 0.00100 -0.00078 0.00035
Cl22 -0.00046 0.00084 0.00154
Cl23 0.00003 0.00034 0.00077
Cl24 0.00989 -0.00036 0.01857
Cl25 0.00426 -0.01372 -0.09912
Cl26 0.00025 -0.00054 0.00013
Cl27 0.00050 -0.00043 -0.00073
Cl28 -0.00024 0.00093 0.00008
Cl29 0.00351 0.00144 0.00206
Cl30 -0.00065 0.00038 0.00324
Cl31 0.00053 -0.00095 0.00166
Cl32 0.00042 -0.00040 -0.00117
Cl33 0.00079 -0.00084 0.00014
Cl34 -0.00072 0.00038 0.00114
Cl35 -0.00145 -0.00242 0.00018
Cl36 0.00202 -0.00072 -0.00220
Cl37 -0.00013 0.00092 -0.00070
Cl38 0.00105 -0.00125 0.00090
Cl39 0.00049 -0.00211 -0.00080
Cl40 -0.00085 -0.00018 -0.00029
Cl41 -0.00032 0.00075 0.00060
Cl42 -0.00020 -0.00005 0.00021
Bi1 -0.00148 -0.00059 0.00135
Bi2 -0.00048 -0.00022 -0.00038
Bi3 0.00086 0.00561 0.00052
Bi4 -0.00616 0.01744 0.05108

Cl25 moved by -0.00007 -0.00065 -0.01499
Al1 0.00770 0.00080 0.00128
Al2 -0.00057 -0.00296 -0.00013
Al3 0.00451 0.00017 0.00549
Al4 0.00048 -0.00151 0.00190
Al5 -0.00029 -0.00039 -0.00136
Al6 0.00031 -0.00159 0.00471
Al7 -0.00084 0.00055 0.00280
Al8 -0.00106 0.00013 -0.00074
Al9 -0.00054 -0.00975 -0.01085
Al10 0.00045 -0.00054 0.00099
Cl1 -0.00040 0.00091 -0.00075
Cl2 0.00150 -0.00983 0.00190
Cl3 -0.00158 -0.00201 -0.00002
Cl4 -0.00051 0.00019 0.00019
Cl5 -0.00132 0.00113 0.00019
Cl6 0.00124 0.00018 0.00091
Cl7 -0.00020 0.00090 -0.00030
Cl8 -0.00121 0.00032 -0.00337
Cl9 0.00005 -0.00162 -0.00069
Cl10 -0.00537 0.00946 -0.01889
Cl11 -0.00027 0.00091 -0.00006
Cl12 0.00092 -0.00059 -0.00112
Cl13 -0.00056 0.00140 0.00119
Cl14 0.00091 -0.00133 -0.00096
Cl15 0.00782 -0.00117 0.00029
Cl16 -0.00503 0.00128 0.00156
Cl17 0.00448 0.00720 -0.00044
Cl18 -0.00447 0.00302 -0.00192
Cl19 -0.00111 -0.00001 -0.00146
Cl20 0.00033 0.00000 -0.00061
Cl21 0.00101 0.00021 -0.00049
Cl22 -0.00069 0.00061 -0.00049
Cl23 -0.00096 -0.00042 0.00017
Cl24 -0.00615 -0.00123 -0.02086
Cl25 -0.00406 0.01314 0.09687
Cl26 0.00035 -0.00009 -0.00060
Cl27 0.00054 -0.00027 -0.00014
Cl28 0.00042 0.00135 0.00201
Cl29 -0.00334 -0.00044 -0.00176
Cl30 0.00259 -0.00171 -0.00421
Cl31 -0.00080 0.00115 -0.00138
Cl32 0.00053 -0.00099 0.00029
Cl33 0.00100 -0.00049 -0.00075
Cl34 -0.00092 0.00037 -0.00034
Cl35 0.00029 0.00224 0.00011
Cl36 0.00322 -0.00011 -0.00035
Cl37 -0.00002 0.00028 0.00057
Cl38 0.00004 0.00009 -0.00207
Cl39 0.00041 -0.00002 0.00064
Cl40 0.00058 0.00113 0.00119
Cl41 -0.00041 0.00099 -0.00043
Cl42 -0.00037 -0.00013 -0.00123
Bi1 0.00077 0.00201 0.00041
Bi2 0.00100 0.00258 -0.00121
Bi3 -0.00311 -0.00094 -0.00062
Bi4 0.00270 -0.01458 -0.04506

Cl26 moved by 0.01500 -0.00003 -0.00002
Al1 -0.00062 0.00069 -0.00068
Al2 0.00839 -0.00055 -0.00034
Al3 -0.00159 0.00029 0.00139
Al4 0.00929 -0.00119 -0.00098
Al5 0.00032 -0.00149 -0.00177
Al6 -0.00034 -0.00359 0.00055
Al7 -0.00149 0.00043 -0.00031
Al8 -0.00090 -0.00010 0.00107
Al9 -0.00027 -0.00203 0.00109
Al10 0.00127 -0.00095 -0.00381
Cl1 -0.00035 0.00030 0.00003
Cl2 0.00096 -0.00146 -0.00093
Cl3 -0.00022 -0.00101 -0.00011
Cl4 -0.00047 0.00048 0.00121
Cl5 -0.00115 0.00131 0.00003
Cl6 -0.00050 -0.00027 0.00010
Cl7 -0.00386 -0.00223 -0.00087
Cl8 0.00041 -0.00013 -0.00050
Cl9 0.00075 -0.00145 -0.00033
Cl10 -0.00047 0.00054 0.00026
Cl11 -0.00028 0.00110 0.00054
Cl12 0.00138 -0.00043 -0.00043
Cl13 -0.00071 0.00163 0.00085
Cl14 0.00080 -0.00103 -0.00182
Cl15 0.00194 -0.00345 -0.00037
Cl16 -0.00212 0.00060 0.00120
Cl17 -0.00111 -0.00030 0.00003
Cl18 0.00191 -0.00061 -0.00122
Cl19 -0.00042 -0.00002 0.00067
Cl20 0.00031 -0.00091 0.00043
Cl21 -0.00038 0.00047 -0.00067
Cl22 -0.00014 0.00104 0.00070
Cl23 -0.00043 -0.00003 0.00044
Cl24 0.00164 -0.00076 -0.00150
Cl25 -0.00008 0.00039 0.00056
Cl26 -0.04384 0.00057 -0.00018
Cl27 0.00146 0.00009 0.00058
Cl28 0.00037 0.00120 0.00103
Cl29 0.00057 -0.00005 0.00035
Cl30 0.00225 0.00092 -0.00059
Cl31 -0.00015 0.00055 -0.00017
Cl32 0.00043 -0.00065 -0.00044
Cl33 0.00184 -0.00026 0.00021
Cl34 -0.00180 0.00044 0.00046
Cl35 -0.00056 0.00007 0.00012
Cl36 0.00279 -0.00036 -0.00118
Cl37 -0.00023 0.00055 -0.00004
Cl38 0.00056 -0.00057 -0.00058
Cl39 0.00674 0.01113 -0.00315
Cl40 0.00770 -0.00810 0.00546
Cl41 0.00736 0.00128 -0.00933
Cl42 0.00647 0.00304 0.01245
Bi1 -0.00079 0.00086 0.00055
Bi2 0.00012 0.00113 -0.00108
Bi3 -0.00130 0.00226 -0.00049
Bi4 -0.00141 0.00064 0.00152

Cl26 moved by -0.01500 0.00003 0.00002
Al1 -0.00078 0.00140 -0.00104
Al2 -0.00935 0.00218 0.00018
Al3 -0.00054 0.00056 0.00205
Al4 -0.00861 0.00034 0.00168
Al5 -0.00040 0.00043 0.00330
Al6 -0.00050 0.00206 0.00008
Al7 -0.00042 0.00110 -0.00028
Al8 -0.00028 0.00026 0.00117
Al9 -0.00181 0.00431 -0.00044
Al10 -0.00045 0.00109 0.00251
Cl1 -0.00029 0.00026 -0.00008
Cl2 0.00105 -0.00222 0.00043
Cl3 -0.00016 -0.00101 -0.00010
Cl4 -0.00078 0.00038 0.00111
Cl5 -0.00178 0.00081 -0.00038
Cl6 0.00266 -0.00051 -0.00071
Cl7 0.00341 0.00301 0.00208
Cl8 0.00046 -0.00024 -0.00051
Cl9 0.00028 -0.00136 -0.00041
Cl10 -0.00069 -0.00023 -0.00052
Cl11 -0.00046 0.00013 0.00028
Cl12 0.00098 -0.00057 -0.00056
Cl13 -0.00067 0.00198 -0.00029
Cl14 0.00079 -0.00099 -0.00203
Cl15 0.00190 -0.00334 -0.00039
Cl16 -0.00188 0.00053 0.00145
Cl17 0.00079 -0.00057 -0.00005
Cl18 -0.00002 -0.00184 -0.00145
Cl19 -0.00062 -0.00009 0.00062
Cl20 0.00028 -0.00012 -0.00096
Cl21 0.00239 -0.00106 0.00055
Cl22 -0.00102 0.00040 0.00033
Cl23 -0.00052 -0.00005 0.00050
Cl24 0.00194 -0.00084 -0.00123
Cl25 -0.00007 0.00030 0.00066
Cl26 0.04449 -0.00145 -0.00044
Cl27 -0.00039 -0.00079 -0.00141
Cl28 -0.00020 0.00109 0.00108
Cl29 -0.00034 0.00108 -0.00001
Cl30 -0.00036 -0.00217 -0.00034
Cl31 -0.00013 -0.00034 0.00044
Cl32 0.00052 -0.00075 -0.00042
Cl33 -0.00004 -0.00108 -0.00082
Cl34 0.00017 0.00031 0.00034
Cl35 -0.00060 -0.00022 0.00014
Cl36 0.00246 -0.00046 -0.00136
Cl37 0.00008 0.00065 -0.00010
Cl38 0.00053 -0.00059 -0.00061
Cl39 -0.00596 -0.01348 0.00304
Cl40 -0.00780 0.00886 -0.00447
Cl41 -0.00793 0.00044 0.00927
Cl42 -0.00715 -0.00328 -0.01373
Bi1 0.00009 0.00058 0.00125
Bi2 0.00041 0.00124 -0.00055
Bi3 -0.00095 0.00238 0.00035
Bi4 -0.00175 0.00148 0.00080

Cl26 moved by 0.00360 0.01456 0.00002
Al1 -0.00109 0.00018 -0.00022
Al2 0.00065 0.05211 -0.00484
Al3 -0.00160 -0.00176 0.00101
Al4 0.00139 0.02182 0.02297
Al5 0.00103 0.00108 0.00280
Al6 -0.00454 -0.00190 0.00161
Al7 -0.00096 0.00057 -0.00039
Al8 -0.00058 0.00081 0.00093
Al9 -0.00124 -0.00377 0.00154
Al10 0.00038 0.00069 -0.00045
Cl1 -0.00028 0.00012 -0.00008
Cl2 0.00103 -0.00099 -0.00123
Cl3 -0.00008 -0.00073 -0.00024
Cl4 -0.00069 0.00047 0.00115
Cl5 -0.00179 0.00039 -0.00034
Cl6 0.00003 0.00094 -0.00657
Cl7 -0.00333 0.02273 0.01889
Cl8 0.00084 0.00064 -0.00098
Cl9 0.00022 -0.00063 -0.00039
Cl10 -0.00006 0.00076 0.00060
Cl11 -0.00017 0.00028 0.00033
Cl12 0.00098 -0.00051 -0.00063
Cl13 -0.00080 0.00205 -0.00034
Cl14 0.00074 -0.00099 -0.00159
Cl15 0.00191 -0.00325 -0.00042
Cl16 -0.00203 0.00065 0.00111
Cl17 0.00012 0.00108 -0.00065
Cl18 0.00185 -0.00011 -0.00097
Cl19 -0.00046 0.00043 0.00059
Cl20 0.00030 -0.00080 -0.00028
Cl21 0.00396 0.00651 -0.01157
Cl22 -0.00032 0.00078 0.00054
Cl23 -0.00029 0.00030 0.00031
Cl24 0.00178 -0.00069 -0.00183
Cl25 0.00002 0.00117 0.00035
Cl26 -0.00972 -0.12027 -0.01307
Cl27 0.00113 -0.00122 -0.00001
Cl28 -0.00005 0.00113 0.00113
Cl29 -0.00022 0.00265 -0.00025
Cl30 0.00411 0.00133 -0.00083
Cl31 0.00033 0.00048 -0.00055
Cl32 0.00020 -0.00069 -0.00084
Cl33 0.00096 -0.00095 -0.00023
Cl34 -0.00079 -0.00053 0.00062
Cl35 -0.00046 0.00020 0.00006
Cl36 0.00265 -0.00047 -0.00115
Cl37 -0.00017 0.00032 0.00021
Cl38 0.00056 -0.00048 -0.00029
Cl39 0.01090 0.01282 -0.00427
Cl40 -0.00681 0.00454 -0.00335
Cl41 0.00209 -0.00125 -0.00223
Cl42 0.00207 -0.00118 0.00261
Bi1 -0.00119 0.00010 0.00022
Bi2 0.00033 0.00070 -0.00016
Bi3 -0.00135 0.00235 -0.00011
Bi4 -0.00147 -0.00001 0.00179

Cl26 moved by -0.00360 -0.01456 -0.00002
Al1 -0.00032 0.00193 -0.00150
Al2 -0.00123 -0.05559 0.00614
Al3 -0.00053 0.00259 0.00244
Al4 -0.00054 -0.02267 -0.02280
Al5 -0.00109 -0.00211 -0.00128
Al6 0.00370 0.00042 -0.00096
Al7 -0.00097 0.00094 -0.00020
Al8 -0.00061 -0.00065 0.00130
Al9 -0.00084 0.00606 -0.00090
Al10 0.00045 -0.00057 -0.00092
Cl1 -0.00037 0.00044 0.00004
Cl2 0.00098 -0.00268 0.00073
Cl3 -0.00030 -0.00129 0.00003
Cl4 -0.00056 0.00039 0.00117
Cl5 -0.00114 0.00172 -0.00001
Cl6 0.00212 -0.00171 0.00600
Cl7 0.00303 -0.02266 -0.01828
Cl8 0.00004 -0.00101 -0.00004
Cl9 0.00081 -0.00218 -0.00034
Cl10 -0.00109 -0.00044 -0.00086
Cl11 -0.00057 0.00097 0.00049
Cl12 0.00138 -0.00049 -0.00037
Cl13 -0.00058 0.00157 0.00089
Cl14 0.00085 -0.00103 -0.00225
Cl15 0.00192 -0.00354 -0.00035
Cl16 -0.00197 0.00048 0.00155
Cl17 -0.00044 -0.00195 0.00064
Cl18 0.00004 -0.00234 -0.00170
Cl19 -0.00058 -0.00053 0.00070
Cl20 0.00028 -0.00024 -0.00022
Cl21 -0.00194 -0.00704 0.01126
Cl22 -0.00085 0.00066 0.00049
Cl23 -0.00065 -0.00038 0.00063
Cl24 0.00181 -0.00092 -0.00091
Cl25 -0.00017 -0.00047 0.00088
Cl26 0.01000 0.12478 0.01172
Cl27 -0.00008 0.00051 -0.00085
Cl28 0.00023 0.00116 0.00098
Cl29 0.00044 -0.00160 0.00058
Cl30 -0.00214 -0.00256 -0.00013
Cl31 -0.00061 -0.00028 0.00082
Cl32 0.00074 -0.00071 -0.00003
Cl33 0.00085 -0.00038 -0.00038
Cl34 -0.00085 0.00129 0.00019
Cl35 -0.00070 -0.00036 0.00020
Cl36 0.00259 -0.00035 -0.00138
Cl37 0.00003 0.00087 -0.00034
Cl38 0.00053 -0.00068 -0.00090
Cl39 -0.01032 -0.01524 0.00421
Cl40 0.00660 -0.00357 0.00427
Cl41 -0.00291 0.00296 0.00247
Cl42 -0.00256 0.00106 -0.00352
Bi1 0.00047 0.00136 0.00158
Bi2 0.00019 0.00167 -0.00147
Bi3 -0.00091 0.00229 -0.00005
Bi4 -0.00169 0.00213 0.00052

Cl26 moved by 0.00007 0.00065 0.01499
Al1 -0.00042 0.00200 -0.00257
Al2 -0.00091 0.00917 0.01421
Al3 -0.00091 0.00044 0.00326
Al4 -0.00126 0.01165 0.04913
Al5 -0.00542 0.00013 -0.00182
Al6 0.00289 0.00275 0.00062
Al7 -0.00168 -0.00022 -0.00039
Al8 -0.00170 -0.00067 0.00159
Al9 -0.00104 0.00377 0.00074
Al10 0.00024 -0.00092 -0.00606
Cl1 -0.00017 0.00016 0.00122
Cl2 0.00097 -0.00238 0.00020
Cl3 -0.00033 -0.00124 0.00019
Cl4 -0.00034 0.00071 0.00179
Cl5 -0.00108 0.00106 -0.00006
Cl6 0.00491 -0.01004 0.01672
Cl7 -0.00165 0.02080 0.00495
Cl8 0.00003 -0.00068 -0.00006
Cl9 0.00042 -0.00131 -0.00063
Cl10 -0.00067 -0.00042 -0.00114
Cl11 0.00010 0.00136 0.00067
Cl12 0.00139 -0.00010 0.00038
Cl13 0.00002 0.00088 0.00168
Cl14 0.00096 -0.00054 -0.00275
Cl15 0.00185 -0.00353 -0.00023
Cl16 -0.00186 0.00053 0.00197
Cl17 -0.00005 -0.00131 -0.00084
Cl18 0.00043 -0.00181 -0.00201
Cl19 -0.00049 -0.00001 0.00042
Cl20 0.00051 -0.00112 0.00174
Cl21 -0.00168 -0.00893 0.00972
Cl22 -0.00133 -0.00002 -0.00039
Cl23 -0.00081 -0.00057 0.00087
Cl24 0.00202 -0.00087 -0.00031
Cl25 -0.00013 0.00036 0.00096
Cl26 -0.00005 -0.01755 -0.11474
Cl27 0.00317 0.00013 0.00064
Cl28 -0.00035 0.00163 0.00221
Cl29 0.00013 0.00026 0.00006
Cl30 0.00010 -0.00152 -0.00166
Cl31 -0.00050 -0.00053 0.00122
Cl32 0.00127 -0.00124 0.00128
Cl33 0.00170 -0.00003 0.00046
Cl34 -0.00039 0.00089 0.00205
Cl35 -0.00078 -0.00009 0.00023
Cl36 0.00289 -0.00010 -0.00053
Cl37 0.00011 0.00107 -0.00094
Cl38 0.00062 -0.00027 -0.00120
Cl39 -0.00318 -0.00706 -0.00016
Cl40 0.00499 -0.00406 0.00059
Cl41 -0.00992 0.00022 0.00814
Cl42 0.01071 0.00307 0.01343
Bi1 0.00020 0.00048 0.00348
Bi2 -0.00037 0.00217 -0.00403
Bi3 -0.00136 0.00205 -0.00348
Bi4 -0.00179 0.00140 -0.00082

Cl26 moved by -0.00007 -0.00065 -0.01499
Al1 -0.00099 0.00009 0.00086
Al2 0.00000 -0.00810 -0.01433
Al3 -0.00123 0.00040 0.00016
Al4 0.00225 -0.01392 -0.05440
Al5 0.00531 -0.00117 0.00340
Al6 -0.00375 -0.00429 0.00001
Al7 -0.00023 0.00175 -0.00021
Al8 0.00051 0.00084 0.00065
Al9 -0.00102 -0.00153 -0.00008
Al10 0.00058 0.00106 0.00477
Cl1 -0.00047 0.00040 -0.00127
Cl2 0.00105 -0.00130 -0.00072
Cl3 -0.00005 -0.00079 -0.00039
Cl4 -0.00091 0.00015 0.00053
Cl5 -0.00186 0.00106 -0.00029
Cl6 -0.00270 0.00896 -0.01686
Cl7 0.00125 -0.02044 -0.00379
Cl8 0.00084 0.00032 -0.00095
Cl9 0.00061 -0.00150 -0.00010
Cl10 -0.00048 0.00074 0.00089
Cl11 -0.00083 -0.00014 0.00015
Cl12 0.00097 -0.00090 -0.00138
Cl13 -0.00139 0.00274 -0.00114
Cl14 0.00063 -0.00149 -0.00109
Cl15 0.00199 -0.00325 -0.00054
Cl16 -0.00214 0.00060 0.00068
Cl17 -0.00028 0.00044 0.00083
Cl18 0.00148 -0.00063 -0.00065
Cl19 -0.00055 -0.00009 0.00087
Cl20 0.00007 0.00009 -0.00226
Cl21 0.00374 0.00858 -0.01010
Cl22 0.00017 0.00147 0.00143
Cl23 -0.00014 0.00048 0.00007
Cl24 0.00156 -0.00073 -0.00243
Cl25 -0.00002 0.00032 0.00025
Cl26 0.00038 0.01862 0.11995
Cl27 -0.00207 -0.00083 -0.00147
Cl28 0.00052 0.00066 -0.00011
Cl29 0.00012 0.00075 0.00028
Cl30 0.00176 0.00022 0.00075
Cl31 0.00022 0.00074 -0.00096
Cl32 -0.00032 -0.00016 -0.00215
Cl33 0.00009 -0.00132 -0.00108
Cl34 -0.00124 -0.00014 -0.00124
Cl35 -0.00038 -0.00006 0.00002
Cl36 0.00235 -0.00072 -0.00201
Cl37 -0.00025 0.00013 0.00081
Cl38 0.00047 -0.00090 0.00001
Cl39 0.00415 0.00506 -0.00007
Cl40 -0.00531 0.00508 0.00024
Cl41 0.00940 0.00151 -0.00810
Cl42 -0.01157 -0.00332 -0.01469
Bi1 -0.00091 0.00095 -0.00169
Bi2 0.00089 0.00020 0.00241
Bi3 -0.00090 0.00259 0.00335
Bi4 -0.00136 0.00071 0.00316

Cl27 moved by 0.01500 -0.00003 -0.00002
Al1 -0.00074 0.00065 -0.00062
Al2 -0.00213 -0.00151 -0.00490
Al3 -0.00162 0.00015 0.00207
Al4 0.00036 -0.00040 -0.00170
Al5 0.01476 -0.01421 0.00405
Al6 0.00045 -0.00066 0.00034
Al7 -0.00069 0.00091 -0.00014
Al8 0.06084 -0.00463 0.00361
Al9 -0.00229 0.00110 0.00008
Al10 0.00002 0.00032 -0.00098
Cl1 -0.00017 -0.00001 0.00020
Cl2 0.00153 -0.00191 -0.00035
Cl3 -0.00027 -0.00078 -0.00018
Cl4 -0.00105 0.00035 0.00121
Cl5 0.01099 -0.02046 0.00455
Cl6 0.01458 0.01216 0.00138
Cl7 -0.00012 0.00045 0.00101
Cl8 0.00036 -0.00006 -0.00061
Cl9 0.00087 -0.00018 -0.00071
Cl10 -0.00016 0.00027 0.00000
Cl11 -0.00024 0.00056 0.00043
Cl12 0.00084 -0.00046 -0.00080
Cl13 -0.00175 0.00227 0.00014
Cl14 0.00823 0.00933 -0.00509
Cl15 0.00239 -0.00306 -0.00038
Cl16 -0.00189 0.00059 0.00125
Cl17 0.00031 0.00031 0.00029
Cl18 0.00140 -0.00123 -0.00145
Cl19 -0.00050 0.00000 0.00052
Cl20 0.00043 -0.00066 0.00017
Cl21 0.00090 -0.00051 0.00009
Cl22 -0.00132 0.00058 -0.00038
Cl23 -0.00024 0.00099 0.00008
Cl24 0.00178 -0.00079 -0.00153
Cl25 0.00015 -0.00005 0.00061
Cl26 0.00121 0.00007 0.00233
Cl27 -0.13005 0.01095 -0.00589
Cl28 0.00189 0.00136 0.00157
Cl29 0.00042 0.00078 0.00003
Cl30 0.00010 -0.00062 -0.00058
Cl31 -0.00019 0.00021 0.00006
Cl32 -0.00156 0.00349 -0.00481
Cl33 0.00098 -0.00089 -0.00022
Cl34 -0.00060 0.00031 0.00048
Cl35 0.00502 -0.00108 -0.00242
Cl36 0.01532 0.00270 0.01072
Cl37 0.00996 0.00130 -0.01160
Cl38 0.00064 -0.00055 -0.00069
Cl39 0.00156 -0.00060 0.00041
Cl40 -0.00169 0.00382 0.00301
Cl41 -0.00071 0.00062 0.00026
Cl42 0.00027 -0.00011 -0.00012
Bi1 0.00039 -0.00297 0.00481
Bi2 0.00149 -0.00144 -0.00005
Bi3 -0.00822 0.00127 -0.00108
Bi4 -0.00226 0.00196 0.00152

Cl27 moved by -0.01500 0.00003 0.00002
Al1 -0.00067 0.00144 -0.00110
Al2 0.00115 0.00279 0.00473
Al3 -0.00051 0.00070 0.00136
Al4 0.00037 -0.00063 0.00208
Al5 -0.01492 0.01317 -0.00252
Al6 -0.00130 -0.00087 0.00030
Al7 -0.00122 0.00062 -0.00045
Al8 -0.05589 0.00485 -0.00113
Al9 0.00023 0.00119 0.00057
Al10 0.00081 -0.00018 -0.00032
Cl1 -0.00048 0.00056 -0.00025
Cl2 0.00048 -0.00176 -0.00016
Cl3 -0.00010 -0.00124 -0.00003
Cl4 -0.00020 0.00051 0.00111
Cl5 -0.01378 0.02217 -0.00481
Cl6 -0.01270 -0.01327 -0.00193
Cl7 -0.00029 0.00013 0.00010
Cl8 0.00052 -0.00031 -0.00041
Cl9 0.00016 -0.00263 -0.00003
Cl10 -0.00099 0.00005 -0.00025
Cl11 -0.00050 0.00067 0.00039
Cl12 0.00152 -0.00054 -0.00021
Cl13 0.00037 0.00136 0.00041
Cl14 -0.00653 -0.01118 0.00122
Cl15 0.00144 -0.00372 -0.00038
Cl16 -0.00211 0.00053 0.00141
Cl17 -0.00062 -0.00119 -0.00030
Cl18 0.00050 -0.00121 -0.00121
Cl19 -0.00055 -0.00010 0.00076
Cl20 0.00015 -0.00037 -0.00069
Cl21 0.00112 -0.00004 -0.00024
Cl22 0.00015 0.00087 0.00141
Cl23 -0.00070 -0.00106 0.00085
Cl24 0.00181 -0.00081 -0.00121
Cl25 -0.00030 0.00074 0.00061
Cl26 -0.00064 -0.00072 -0.00286
Cl27 0.12483 -0.01141 0.00468
Cl28 -0.00172 0.00091 0.00052
Cl29 -0.00017 0.00023 0.00032
Cl30 0.00176 -0.00068 -0.00033
Cl31 -0.00009 0.00000 0.00021
Cl32 0.00253 -0.00477 0.00380
Cl33 0.00081 -0.00045 -0.00039
Cl34 -0.00103 0.00044 0.00031
Cl35 -0.00628 0.00097 0.00277
Cl36 -0.00994 -0.00348 -0.01304
Cl37 -0.00993 -0.00013 0.01122
Cl38 0.00045 -0.00061 -0.00050
Cl39 -0.00067 -0.00152 -0.00058
Cl40 0.00150 -0.00273 -0.00200
Cl41 -0.00002 0.00112 -0.00010
Cl42 -0.00084 -0.00008 -0.00091
Bi1 -0.00109 0.00439 -0.00302
Bi2 -0.00094 0.00376 -0.00155
Bi3 0.00597 0.00338 0.00096
Bi4 -0.00090 0.00014 0.00081

Cl27 moved by 0.00360 0.01456 0.00002
Al1 -0.00123 0.00013 -0.00143
Al2 -0.00449 0.00064 -0.00355
Al3 -0.00138 -0.00062 0.00168
Al4 0.00039 0.00051 -0.00037
Al5 0.00083 0.04038 -0.00542
Al6 0.00043 -0.00016 0.00144
Al7 -0.00039 0.00097 0.00018
Al8 -0.00153 0.01429 -0.00090
Al9 -0.00166 -0.00038 0.00001
Al10 0.00013 0.00064 -0.00081
Cl1 -0.00013 -0.00027 0.00016
Cl2 0.00101 -0.00050 -0.00052
Cl3 0.00018 -0.00008 -0.00025
Cl4 -0.00104 0.00031 0.00079
Cl5 -0.01942 0.01064 -0.00319
Cl6 0.01328 0.00784 0.00076
Cl7 0.00027 -0.00015 0.00137
Cl8 0.00043 0.00015 -0.00102
Cl9 0.00084 -0.00009 -0.00060
Cl10 -0.00045 0.00044 0.00003
Cl11 -0.00037 0.00049 0.00040
Cl12 0.00073 -0.00051 -0.00116
Cl13 -0.00082 0.00363 -0.00069
Cl14 0.01626 0.01396 -0.00783
Cl15 0.00198 -0.00292 -0.00029
Cl16 -0.00211 0.00112 0.00223
Cl17 0.00064 0.00053 0.00009
Cl18 0.00097 -0.00095 -0.00105
Cl19 -0.00054 0.00022 0.00038
Cl20 0.00036 -0.00081 0.00012
Cl21 0.00082 -0.00061 -0.00006
Cl22 -0.00120 0.00019 -0.00099
Cl23 0.00021 0.00144 -0.00001
Cl24 0.00176 -0.00065 -0.00119
Cl25 -0.00021 0.00161 0.00047
Cl26 0.00095 -0.00119 0.00089
Cl27 -0.01944 -0.10604 0.01086
Cl28 0.00079 0.00018 0.00115
Cl29 0.00088 0.00124 -0.00009
Cl30 0.00081 -0.00059 -0.00190
Cl31 -0.00016 0.00020 0.00008
Cl32 0.00068 0.00768 -0.01256
Cl33 0.00082 -0.00104 -0.00023
Cl34 -0.00066 0.00021 0.00040
Cl35 0.00016 0.00032 0.00002
Cl36 0.01027 -0.00055 0.00521
Cl37 0.00252 -0.00126 -0.00308
Cl38 0.00057 -0.00045 -0.00062
Cl39 0.00105 -0.00076 0.00028
Cl40 0.00336 0.01367 0.01079
Cl41 -0.00068 0.00034 0.00013
Cl42 -0.00001 -0.00026 -0.00045
Bi1 -0.00181 -0.00091 0.00777
Bi2 0.00090 -0.00357 0.00180
Bi3 -0.00468 0.00257 -0.00044
Bi4 -0.00087 -0.00120 0.00122

Cl27 moved by -0.00360 -0.01456 -0.00002
Al1 -0.00018 0.00197 -0.00030
Al2 0.00360 0.00062 0.00337
Al3 -0.00075 0.00147 0.00175
Al4 0.00035 -0.00156 0.00074
Al5 -0.00122 -0.04640 0.00805
Al6 -0.00128 -0.00137 -0.00081
Al7 -0.00153 0.00055 -0.00077
Al8 0.00059 -0.01416 0.00314
Al9 -0.00040 0.00267 0.00064
Al10 0.00070 -0.00051 -0.00049
Cl1 -0.00051 0.00083 -0.00022
Cl2 0.00100 -0.00318 0.00001
Cl3 -0.00056 -0.00194 0.00004
Cl4 -0.00021 0.00055 0.00152
Cl5 0.01670 -0.00849 0.00287
Cl6 -0.01142 -0.00881 -0.00132
Cl7 -0.00068 0.00075 -0.00027
Cl8 0.00045 -0.00052 0.00001
Cl9 0.00019 -0.00274 -0.00013
Cl10 -0.00071 -0.00012 -0.00029
Cl11 -0.00037 0.00074 0.00042
Cl12 0.00163 -0.00049 0.00016
Cl13 -0.00055 -0.00001 0.00124
Cl14 -0.01423 -0.01562 0.00389
Cl15 0.00185 -0.00387 -0.00048
Cl16 -0.00189 0.00002 0.00045
Cl17 -0.00097 -0.00141 -0.00010
Cl18 0.00093 -0.00149 -0.00161
Cl19 -0.00050 -0.00033 0.00091
Cl20 0.00022 -0.00022 -0.00064
Cl21 0.00120 0.00005 -0.00009
Cl22 0.00003 0.00125 0.00202
Cl23 -0.00115 -0.00152 0.00095
Cl24 0.00182 -0.00095 -0.00155
Cl25 0.00005 -0.00091 0.00075
Cl26 -0.00035 0.00057 -0.00137
Cl27 0.02037 0.11052 -0.01274
Cl28 -0.00062 0.00210 0.00095
Cl29 -0.00064 -0.00023 0.00043
Cl30 0.00105 -0.00070 0.00097
Cl31 -0.00012 0.00002 0.00019
Cl32 0.00028 -0.00913 0.01186
Cl33 0.00098 -0.00029 -0.00038
Cl34 -0.00098 0.00055 0.00039
Cl35 -0.00131 -0.00049 0.00022
Cl36 -0.00509 -0.00032 -0.00779
Cl37 -0.00278 0.00242 0.00306
Cl38 0.00052 -0.00072 -0.00057
Cl39 -0.00016 -0.00135 -0.00046
Cl40 -0.00365 -0.01304 -0.01017
Cl41 -0.00004 0.00141 0.00003
Cl42 -0.00056 0.00008 -0.00057
Bi1 0.00111 0.00242 -0.00595
Bi2 -0.00038 0.00595 -0.00343
Bi3 0.00246 0.00207 0.00031
Bi4 -0.00227 0.00332 0.00112

Cl27 moved by 0.00007 0.00065 0.01499
Al1 -0.00005 0.00140 -0.00109
Al2 -0.00264 0.00100 0.00030
Al3 -0.00056 0.00064 0.00141
Al4 0.00028 -0.00037 -0.00064
Al5 0.00055 -0.00764 0.01047
Al6 -0.00070 -0.00062 -0.00074
Al7 -0.00129 0.00091 -0.00134
Al8 0.00490 -0.00131 0.00945
Al9 -0.00129 0.00115 0.00078
Al10 0.00024 0.00014 -0.00157
Cl1 -0.00025 0.00014 0.00022
Cl2 0.00108 -0.00182 -0.00065
Cl3 -0.00036 -0.00149 0.00004
Cl4 -0.00023 0.00058 0.00151
Cl5 0.00189 -0.00221 -0.00340
Cl6 0.00082 -0.00084 -0.00201
Cl7 -0.00005 0.00015 0.00092
Cl8 0.00040 -0.00032 -0.00002
Cl9 0.00010 -0.00185 -0.00012
Cl10 -0.00056 0.00015 -0.00008
Cl11 -0.00034 0.00059 0.00060
Cl12 0.00149 -0.00058 -0.00009
Cl13 -0.00082 0.00165 -0.00051
Cl14 -0.00102 -0.00289 -0.00282
Cl15 0.00203 -0.00307 -0.00053
Cl16 -0.00196 0.00063 0.00123
Cl17 0.00026 -0.00030 -0.00012
Cl18 0.00084 -0.00133 -0.00151
Cl19 -0.00053 -0.00013 0.00107
Cl20 0.00030 -0.00063 0.00000
Cl21 0.00103 -0.00031 0.00006
Cl22 -0.00032 0.00077 0.00101
Cl23 -0.00117 -0.00117 0.00100
Cl24 0.00173 -0.00089 -0.00147
Cl25 0.00003 0.00026 0.00031
Cl26 0.00131 -0.00018 0.00082
Cl27 -0.00481 0.00827 -0.04881
Cl28 -0.00008 0.00105 0.00016
Cl29 -0.00015 0.00026 0.00027
Cl30 0.00120 -0.00098 0.00059
Cl31 -0.00020 0.00001 0.00047
Cl32 -0.00005 -0.01254 0.01201
Cl33 0.00098 -0.00074 -0.00014
Cl34 -0.00078 0.00042 0.00081
Cl35 -0.00105 0.00085 0.00112
Cl36 0.01511 0.00193 0.00736
Cl37 -0.01034 0.00047 0.00796
Cl38 0.00051 -0.00062 -0.00020
Cl39 0.00046 -0.00106 -0.00022
Cl40 0.00217 0.01039 0.00540
Cl41 -0.00027 0.00080 0.00013
Cl42 -0.00025 -0.00002 -0.00005
Bi1 -0.00030 0.00342 -0.00060
Bi2 -0.00060 0.00503 -0.00174
Bi3 -0.00467 0.00206 0.00098
Bi4 -0.00204 0.00078 0.00200

Cl27 moved by -0.00007 -0.00065 -0.01499
Al1 -0.00136 0.00070 -0.00062
Al2 0.00172 0.00027 -0.00050
Al3 -0.00157 0.00021 0.00202
Al4 0.00045 -0.00067 0.00101
Al5 -0.00072 0.00674 -0.00912
Al6 -0.00015 -0.00091 0.00138
Al7 -0.00063 0.00061 0.00075
Al8 -0.00645 0.00157 -0.00734
Al9 -0.00077 0.00112 -0.00013
Al10 0.00059 -0.00001 0.00027
Cl1 -0.00039 0.00042 -0.00027
Cl2 0.00093 -0.00184 0.00014
Cl3 -0.00001 -0.00053 -0.00025
Cl4 -0.00101 0.00028 0.00081
Cl5 -0.00496 0.00448 0.00299
Cl6 0.00139 0.00008 0.00145
Cl7 -0.00036 0.00044 0.00019
Cl8 0.00048 -0.00005 -0.00099
Cl9 0.00093 -0.00096 -0.00062
Cl10 -0.00060 0.00017 -0.00018
Cl11 -0.00040 0.00064 0.00022
Cl12 0.00087 -0.00042 -0.00091
Cl13 -0.00055 0.00198 0.00106
Cl14 0.00258 0.00082 -0.00099
Cl15 0.00181 -0.00372 -0.00024
Cl16 -0.00204 0.00050 0.00142
Cl17 -0.00058 -0.00058 0.00011
Cl18 0.00106 -0.00111 -0.00116
Cl19 -0.00051 0.00003 0.00022
Cl20 0.00028 -0.00040 -0.00052
Cl21 0.00099 -0.00024 -0.00021
Cl22 -0.00084 0.00067 0.00003
Cl23 0.00022 0.00107 -0.00006
Cl24 0.00185 -0.00071 -0.00127
Cl25 -0.00018 0.00044 0.00091
Cl26 -0.00074 -0.00046 -0.00133
Cl27 0.00610 -0.00894 0.04800
Cl28 0.00025 0.00123 0.00193
Cl29 0.00040 0.00075 0.00007
Cl30 0.00066 -0.00029 -0.00154
Cl31 -0.00008 0.00019 -0.00021
Cl32 0.00097 0.01085 -0.01259
Cl33 0.00081 -0.00060 -0.00047
Cl34 -0.00085 0.00033 -0.00002
Cl35 -0.00016 -0.00098 -0.00083
Cl36 -0.00961 -0.00271 -0.00974
Cl37 0.01041 0.00070 -0.00821
Cl38 0.00058 -0.00054 -0.00099
Cl39 0.00043 -0.00106 0.00005
Cl40 -0.00243 -0.00961 -0.00452
Cl41 -0.00046 0.00095 0.00003
Cl42 -0.00032 -0.00016 -0.00097
Bi1 -0.00041 -0.00198 0.00239
Bi2 0.00111 -0.00264 0.00013
Bi3 0.00241 0.00258 -0.00109
Bi4 -0.00112 0.00132 0.00032

Cl28 moved by 0.01500 -0.00003 -0.00002
Al1 -0.00132 0.00146 -0.00104
Al2 -0.00164 0.00155 0.00072
Al3 -0.00017 0.00030 0.00140
Al4 -0.00051 -0.00048 0.00008
Al5 -0.00628 -0.00061 0.00062
Al6 -0.00146 -0.00075 -0.00024
Al7 -0.00040 0.00094 -0.00074
Al8 0.04457 -0.00267 -0.00143
Al9 -0.00083 0.00111 0.00106
Al10 0.00076 0.00230 -0.00269
Cl1 -0.00026 0.00024 0.00150
Cl2 0.00103 -0.00124 -0.00090
Cl3 0.00000 -0.00099 -0.00015
Cl4 -0.00089 0.00045 0.00113
Cl5 0.01145 0.00949 -0.00133
Cl6 0.00468 -0.00163 -0.00047
Cl7 -0.00001 0.00006 0.00072
Cl8 0.00057 -0.00036 -0.00022
Cl9 -0.00022 -0.00237 -0.00003
Cl10 -0.00078 0.00007 -0.00023
Cl11 -0.00070 0.00028 0.00074
Cl12 0.00100 -0.00060 -0.00065
Cl13 0.00046 0.00267 -0.00038
Cl14 0.00897 -0.01201 0.00303
Cl15 0.00274 -0.00120 -0.00086
Cl16 -0.00105 0.00053 0.00141
Cl17 0.00027 -0.00059 -0.00012
Cl18 0.00051 -0.00125 -0.00143
Cl19 -0.00066 0.00004 0.00086
Cl20 0.00153 -0.00148 0.00634
Cl21 0.00155 -0.00016 -0.00004
Cl22 -0.00006 0.00099 0.00186
Cl23 -0.00048 -0.00001 0.00049
Cl24 0.00235 -0.00073 -0.00105
Cl25 -0.00006 0.00070 0.00027
Cl26 0.00059 -0.00053 -0.00068
Cl27 0.00233 -0.00007 -0.00062
Cl28 -0.09655 0.00951 0.00618
Cl29 -0.00067 0.00049 0.00024
Cl30 0.00135 -0.00057 0.00008
Cl31 0.00005 -0.00009 0.00013
Cl32 0.00086 -0.00056 -0.00105
Cl33 0.00018 -0.00097 -0.00005
Cl34 -0.00028 0.00031 0.00092
Cl35 0.00101 0.00282 0.00348
Cl36 0.00888 -0.00527 -0.01742
Cl37 0.00869 0.00088 0.01512
Cl38 0.00036 -0.00059 -0.00031
Cl39 0.00047 -0.00199 -0.00050
Cl40 0.00116 0.00048 0.00053
Cl41 0.00023 0.00097 0.00009
Cl42 -0.00010 -0.00045 0.00023
Bi1 0.00135 0.00356 -0.00413
Bi2 0.00048 0.00039 0.00041
Bi3 0.00893 -0.00071 -0.01224
Bi4 -0.00399 -0.00169 0.00137

Cl28 moved by -0.01500 0.00003 0.00002
Al1 -0.00009 0.00063 -0.00068
Al2 0.00073 -0.00028 -0.00089
Al3 -0.00196 0.00055 0.00203
Al4 0.00127 -0.00056 0.00032
Al5 0.00620 -0.00046 0.00090
Al6 0.00062 -0.00078 0.00088
Al7 -0.00152 0.00058 0.00015
Al8 -0.05138 0.00312 0.00351
Al9 -0.00123 0.00118 -0.00041
Al10 0.00008 -0.00225 0.00141
Cl1 -0.00039 0.00034 -0.00155
Cl2 0.00098 -0.00243 0.00039
Cl3 -0.00038 -0.00103 -0.00006
Cl4 -0.00035 0.00041 0.00119
Cl5 -0.01460 -0.00760 0.00102
Cl6 -0.00242 0.00077 -0.00010
Cl7 -0.00041 0.00053 0.00038
Cl8 0.00031 -0.00001 -0.00079
Cl9 0.00125 -0.00044 -0.00071
Cl10 -0.00038 0.00024 -0.00003
Cl11 -0.00004 0.00095 0.00008
Cl12 0.00137 -0.00040 -0.00034
Cl13 -0.00184 0.00093 0.00095
Cl14 -0.00750 0.01022 -0.00693
Cl15 0.00108 -0.00563 0.00012
Cl16 -0.00295 0.00060 0.00125
Cl17 -0.00060 -0.00029 0.00011
Cl18 0.00139 -0.00120 -0.00124
Cl19 -0.00038 -0.00014 0.00043
Cl20 -0.00097 0.00048 -0.00706
Cl21 0.00046 -0.00040 -0.00011
Cl22 -0.00110 0.00045 -0.00083
Cl23 -0.00046 -0.00008 0.00045
Cl24 0.00123 -0.00087 -0.00169
Cl25 -0.00009 -0.00002 0.00096
Cl26 0.00002 -0.00010 0.00018
Cl27 -0.00129 -0.00062 -0.00025
Cl28 0.10269 -0.00737 -0.00371
Cl29 0.00091 0.00052 0.00010
Cl30 0.00050 -0.00073 -0.00100
Cl31 -0.00033 0.00030 0.00014
Cl32 0.00009 -0.00084 0.00020
Cl33 0.00163 -0.00035 -0.00056
Cl34 -0.00137 0.00044 -0.00014
Cl35 -0.00205 -0.00289 -0.00308
Cl36 -0.00383 0.00451 0.01517
Cl37 -0.00896 0.00028 -0.01552
Cl38 0.00074 -0.00057 -0.00088
Cl39 0.00042 -0.00011 0.00034
Cl40 -0.00142 0.00048 0.00038
Cl41 -0.00096 0.00078 0.00006
Cl42 -0.00048 0.00028 -0.00128
Bi1 -0.00206 -0.00212 0.00595
Bi2 0.00004 0.00200 -0.00206
Bi3 -0.01107 0.00525 0.01190
Bi4 0.00087 0.00376 0.00095

Cl28 moved by 0.00360 0.01456 0.00002
Al1 -0.00087 0.00095 -0.00097
Al2 -0.00074 0.00063 -0.00031
Al3 -0.00093 0.00024 0.00118
Al4 -0.00040 -0.00019 -0.00076
Al5 -0.00493 0.00027 0.00102
Al6 -0.00068 -0.00063 -0.00003
Al7 -0.00071 0.00111 -0.00055
Al8 0.00195 0.00972 0.00145
Al9 -0.00097 0.00027 0.00052
Al10 0.00018 0.00402 -0.00140
Cl1 0.00020 -0.00292 -0.00162
Cl2 0.00101 -0.00134 -0.00061
Cl3 -0.00004 -0.00083 -0.00018
Cl4 -0.00078 0.00042 0.00105
Cl5 0.01381 0.00820 -0.00136
Cl6 0.00082 -0.00018 -0.00040
Cl7 -0.00011 0.00017 0.00099
Cl8 0.00047 -0.00015 -0.00039
Cl9 0.00029 -0.00186 -0.00016
Cl10 -0.00056 0.00034 0.00005
Cl11 -0.00042 0.00050 0.00042
Cl12 0.00101 -0.00062 -0.00072
Cl13 0.00025 0.00324 -0.00064
Cl14 -0.00690 0.00395 -0.00468
Cl15 0.00259 -0.00241 -0.00020
Cl16 -0.00160 0.00054 0.00137
Cl17 -0.00014 -0.00018 -0.00005
Cl18 0.00088 -0.00117 -0.00119
Cl19 -0.00055 0.00008 0.00080
Cl20 0.00159 -0.00174 0.00887
Cl21 0.00134 -0.00036 0.00002
Cl22 -0.00068 0.00059 0.00063
Cl23 -0.00050 0.00030 0.00037
Cl24 0.00202 -0.00077 -0.00141
Cl25 -0.00011 0.00059 0.00031
Cl26 0.00042 -0.00040 0.00013
Cl27 0.00118 -0.00129 -0.00052
Cl28 -0.01557 -0.03212 -0.02653
Cl29 0.00012 0.00063 0.00019
Cl30 0.00114 -0.00071 -0.00025
Cl31 -0.00010 0.00008 0.00018
Cl32 0.00081 -0.00055 -0.00139
Cl33 0.00052 -0.00127 -0.00013
Cl34 -0.00043 0.00010 0.00062
Cl35 0.00062 0.00083 0.00050
Cl36 0.00255 -0.00356 -0.00466
Cl37 0.00475 -0.00204 0.00753
Cl38 0.00046 -0.00059 -0.00031
Cl39 -0.00035 0.00142 0.00166
Cl40 0.00070 0.00057 0.00095
Cl41 -0.00021 0.00070 0.00021
Cl42 0.00014 -0.00062 0.00051
Bi1 -0.00033 0.00359 0.00130
Bi2 0.00036 0.00006 0.00069
Bi3 0.00045 0.01492 0.01586
Bi4 -0.00302 -0.00055 0.00202

Cl28 moved by -0.00360 -0.01456 -0.00002
Al1 -0.00054 0.00115 -0.00075
Al2 -0.00017 0.00065 0.00013
Al3 -0.00120 0.00062 0.00225
Al4 0.00115 -0.00085 0.00114
Al5 0.00487 -0.00135 0.00051
Al6 -0.00018 -0.00090 0.00066
Al7 -0.00121 0.00042 -0.00004
Al8 -0.00311 -0.00953 0.00072
Al9 -0.00109 0.00204 0.00012
Al10 0.00066 -0.00390 0.00009
Cl1 -0.00083 0.00345 0.00160
Cl2 0.00100 -0.00235 0.00010
Cl3 -0.00034 -0.00120 -0.00003
Cl4 -0.00048 0.00044 0.00127
Cl5 -0.01710 -0.00625 0.00105
Cl6 0.00135 -0.00061 -0.00017
Cl7 -0.00031 0.00042 0.00011
Cl8 0.00041 -0.00022 -0.00062
Cl9 0.00073 -0.00096 -0.00058
Cl10 -0.00059 -0.00003 -0.00031
Cl11 -0.00032 0.00073 0.00040
Cl12 0.00135 -0.00038 -0.00028
Cl13 -0.00164 0.00036 0.00121
Cl14 0.00839 -0.00596 0.00084
Cl15 0.00124 -0.00438 -0.00051
Cl16 -0.00240 0.00058 0.00129
Cl17 -0.00019 -0.00070 0.00004
Cl18 0.00102 -0.00128 -0.00148
Cl19 -0.00049 -0.00019 0.00049
Cl20 -0.00101 0.00074 -0.00941
Cl21 0.00068 -0.00019 -0.00017
Cl22 -0.00048 0.00086 0.00042
Cl23 -0.00044 -0.00039 0.00057
Cl24 0.00156 -0.00084 -0.00133
Cl25 -0.00004 0.00009 0.00091
Cl26 0.00018 -0.00023 -0.00061
Cl27 -0.00013 0.00061 -0.00034
Cl28 0.01597 0.03472 0.02852
Cl29 0.00012 0.00037 0.00015
Cl30 0.00072 -0.00059 -0.00066
Cl31 -0.00018 0.00013 0.00008
Cl32 0.00014 -0.00084 0.00054
Cl33 0.00128 -0.00006 -0.00048
Cl34 -0.00121 0.00065 0.00018
Cl35 -0.00177 -0.00096 -0.00021
Cl36 0.00275 0.00271 0.00201
Cl37 -0.00488 0.00330 -0.00764
Cl38 0.00063 -0.00058 -0.00088
Cl39 0.00128 -0.00362 -0.00191
Cl40 -0.00096 0.00039 -0.00004
Cl41 -0.00051 0.00105 -0.00006
Cl42 -0.00071 0.00044 -0.00154
Bi1 -0.00039 -0.00215 0.00046
Bi2 0.00017 0.00232 -0.00233
Bi3 -0.00263 -0.01041 -0.01580
Bi4 -0.00015 0.00266 0.00031

Cl28 moved by 0.00007 0.00065 0.01499
Al1 -0.00049 0.00096 -0.00127
Al2 0.00041 0.00045 -0.00096
Al3 -0.00040 0.00141 0.00036
Al4 -0.00144 -0.00025 -0.00265
Al5 -0.00110 -0.00083 0.00225
Al6 -0.00149 -0.00065 -0.00169
Al7 -0.00035 0.00201 -0.00175
Al8 -0.01771 0.00198 0.01450
Al9 -0.00129 -0.00031 0.00138
Al10 0.00008 0.00753 -0.00412
Cl1 0.00027 -0.00170 0.00139
Cl2 0.00110 -0.00104 -0.00135
Cl3 -0.00016 -0.00090 -0.00012
Cl4 -0.00091 0.00030 0.00121
Cl5 0.00052 0.00169 -0.00177
Cl6 0.00074 -0.00052 -0.00062
Cl7 -0.00015 0.00010 0.00151
Cl8 0.00048 -0.00019 0.00013
Cl9 -0.00020 -0.00292 0.00021
Cl10 -0.00053 0.00043 0.00027
Cl11 -0.00064 -0.00005 0.00089
Cl12 0.00096 -0.00069 -0.00050
Cl13 -0.00060 0.00254 -0.00068
Cl14 0.00457 -0.00539 -0.00210
Cl15 0.00362 0.00157 -0.00361
Cl16 -0.00171 0.00054 0.00113
Cl17 -0.00027 -0.00015 -0.00007
Cl18 0.00081 -0.00124 -0.00137
Cl19 -0.00064 -0.00017 0.00153
Cl20 0.00273 -0.00395 0.01897
Cl21 0.00174 -0.00031 0.00032
Cl22 -0.00020 0.00098 0.00212
Cl23 -0.00076 0.00044 0.00039
Cl24 0.00211 -0.00081 -0.00176
Cl25 0.00003 0.00043 -0.00037
Cl26 0.00029 -0.00024 0.00094
Cl27 0.00107 -0.00042 -0.00132
Cl28 0.00474 -0.03053 -0.10137
Cl29 -0.00014 -0.00031 0.00070
Cl30 0.00181 -0.00056 0.00061
Cl31 -0.00001 0.00020 0.00074
Cl32 0.00057 -0.00056 -0.00162
Cl33 0.00004 -0.00202 0.00025
Cl34 0.00035 0.00001 0.00157
Cl35 0.00182 0.00037 -0.00174
Cl36 -0.00701 0.00164 0.00295
Cl37 0.01543 0.00031 0.01833
Cl38 0.00032 -0.00080 0.00035
Cl39 -0.00050 0.00206 0.00120
Cl40 0.00013 0.00054 0.00049
Cl41 0.00011 0.00073 0.00054
Cl42 0.00067 -0.00114 0.00204
Bi1 -0.00111 0.00652 -0.00498
Bi2 0.00063 0.00004 0.00058
Bi3 -0.00451 0.02345 0.05398
Bi4 -0.00384 -0.00060 0.00396

Cl28 moved by -0.00007 -0.00065 -0.01499
Al1 -0.00091 0.00114 -0.00043
Al2 -0.00134 0.00082 0.00075
Al3 -0.00172 -0.00056 0.00305
Al4 0.00216 -0.00079 0.00300
Al5 0.00094 -0.00022 -0.00072
Al6 0.00063 -0.00088 0.00232
Al7 -0.00156 -0.00047 0.00116
Al8 0.01641 -0.00179 -0.01242
Al9 -0.00077 0.00261 -0.00076
Al10 0.00075 -0.00728 0.00280
Cl1 -0.00090 0.00223 -0.00138
Cl2 0.00091 -0.00263 0.00084
Cl3 -0.00022 -0.00112 -0.00009
Cl4 -0.00035 0.00056 0.00110
Cl5 -0.00327 0.00052 0.00141
Cl6 0.00141 -0.00027 0.00006
Cl7 -0.00026 0.00049 -0.00040
Cl8 0.00040 -0.00018 -0.00114
Cl9 0.00122 0.00010 -0.00094
Cl10 -0.00063 -0.00011 -0.00052
Cl11 -0.00010 0.00128 -0.00007
Cl12 0.00139 -0.00032 -0.00051
Cl13 -0.00077 0.00110 0.00122
Cl14 -0.00290 0.00325 -0.00163
Cl15 0.00023 -0.00828 0.00278
Cl16 -0.00229 0.00058 0.00152
Cl17 -0.00005 -0.00073 0.00007
Cl18 0.00109 -0.00121 -0.00130
Cl19 -0.00040 0.00006 -0.00024
Cl20 -0.00211 0.00286 -0.01910
Cl21 0.00029 -0.00024 -0.00046
Cl22 -0.00096 0.00047 -0.00106
Cl23 -0.00019 -0.00051 0.00055
Cl24 0.00147 -0.00079 -0.00099
Cl25 -0.00018 0.00026 0.00159
Cl26 0.00032 -0.00039 -0.00141
Cl27 -0.00001 -0.00028 0.00046
Cl28 -0.00454 0.03130 0.10013
Cl29 0.00037 0.00133 -0.00037
Cl30 0.00005 -0.00073 -0.00151
Cl31 -0.00027 0.00002 -0.00048
Cl32 0.00039 -0.00084 0.00073
Cl33 0.00175 0.00066 -0.00086
Cl34 -0.00197 0.00073 -0.00077
Cl35 -0.00296 -0.00053 0.00199
Cl36 0.01205 -0.00243 -0.00545
Cl37 -0.01599 0.00082 -0.01876
Cl38 0.00077 -0.00037 -0.00153
Cl39 0.00141 -0.00427 -0.00140
Cl40 -0.00037 0.00042 0.00044
Cl41 -0.00083 0.00102 -0.00038
Cl42 -0.00123 0.00094 -0.00303
Bi1 0.00042 -0.00510 0.00668
Bi2 -0.00010 0.00231 -0.00217
Bi3 0.00262 -0.01725 -0.05074
Bi4 0.00065 0.00270 -0.00160

Cl29 moved by 0.01500 -0.00003 -0.00002
Al1 -0.00112 0.00123 -0.00188
Al2 -0.00156 0.00060 -0.00029
Al3 0.01284 -0.01927 0.00591
Al4 -0.00118 -0.00035 0.00025
Al5 -0.00027 -0.00128 0.00105
Al6 -0.00348 -0.00304 -0.00740
Al7 -0.00050 -0.00181 0.00042
Al8 0.00002 -0.00246 0.00310
Al9 -0.00325 -0.00077 -0.00418
Al10 0.00052 -0.00044 -0.00005
Cl1 -0.00035 0.00037 -0.00013
Cl2 0.00115 -0.00185 0.00018
Cl3 -0.00030 -0.00121 0.00010
Cl4 -0.00097 0.00069 0.00045
Cl5 -0.00155 0.00158 -0.00046
Cl6 0.00144 -0.00031 -0.00020
Cl7 0.00006 0.00039 0.00038
Cl8 0.00064 -0.00066 0.00089
Cl9 0.00680 -0.01176 0.00155
Cl10 0.01367 0.01429 0.00037
Cl11 -0.00035 0.00106 0.00023
Cl12 0.00057 -0.00023 -0.00068
Cl13 -0.00068 0.00187 0.00024
Cl14 -0.00050 0.00030 -0.00755
Cl15 0.00155 -0.00358 -0.00032
Cl16 -0.00174 0.00049 0.00143
Cl17 0.00103 -0.00023 0.00046
Cl18 -0.00026 0.00157 0.00081
Cl19 -0.00191 0.00310 -0.00208
Cl20 0.00027 -0.00044 -0.00034
Cl21 0.00691 -0.00096 -0.00122
Cl22 -0.00063 0.00192 0.00374
Cl23 -0.00065 -0.00023 0.00065
Cl24 0.00235 -0.00084 -0.00071
Cl25 0.00180 0.00092 0.00404
Cl26 0.00076 -0.00079 -0.00021
Cl27 0.00082 0.00036 -0.00074
Cl28 -0.00070 0.00133 0.00079
Cl29 -0.09879 0.01209 0.00270
Cl30 0.01911 0.00171 0.00708
Cl31 0.00036 0.00003 0.00043
Cl32 0.00050 -0.00060 -0.00056
Cl33 0.00067 -0.00032 -0.00045
Cl34 -0.00048 0.00044 0.00039
Cl35 -0.00081 -0.00039 0.00026
Cl36 0.00220 -0.00006 -0.00192
Cl37 -0.00200 0.00400 -0.00169
Cl38 -0.00019 -0.00005 -0.00059
Cl39 0.00110 -0.00025 0.00024
Cl40 0.00021 0.00047 0.00038
Cl41 0.00082 0.00160 0.00049
Cl42 -0.00005 -0.00009 -0.00085
Bi1 0.04693 -0.00338 -0.00321
Bi2 0.00094 0.00131 -0.00057
Bi3 -0.00016 0.00241 0.00027
Bi4 -0.00162 0.00152 -0.00102

Cl29 moved by -0.01500 0.00003 0.00002
Al1 -0.00028 0.00086 0.00018
Al2 0.00065 0.00068 0.00009
Al3 -0.01476 0.02028 -0.00251
Al4 0.00194 -0.00065 0.00012
Al5 0.00019 0.00023 0.00047
Al6 0.00261 0.00154 0.00816
Al7 -0.00142 0.00342 -0.00104
Al8 -0.00121 0.00265 -0.00088
Al9 0.00128 0.00306 0.00482
Al10 0.00033 0.00059 -0.00125
Cl1 -0.00029 0.00018 0.00008
Cl2 0.00085 -0.00182 -0.00070
Cl3 -0.00008 -0.00081 -0.00031
Cl4 -0.00027 0.00016 0.00189
Cl5 -0.00138 0.00054 0.00011
Cl6 0.00071 -0.00048 -0.00037
Cl7 -0.00047 0.00019 0.00072
Cl8 0.00024 0.00030 -0.00192
Cl9 -0.00586 0.00919 -0.00233
Cl10 -0.01463 -0.01366 -0.00067
Cl11 -0.00041 0.00015 0.00059
Cl12 0.00180 -0.00078 -0.00031
Cl13 -0.00070 0.00174 0.00032
Cl14 0.00211 -0.00233 0.00381
Cl15 0.00228 -0.00320 -0.00045
Cl16 -0.00227 0.00063 0.00122
Cl17 -0.00136 -0.00065 -0.00047
Cl18 0.00208 -0.00416 -0.00357
Cl19 0.00085 -0.00335 0.00351
Cl20 0.00031 -0.00059 -0.00018
Cl21 -0.00481 0.00033 0.00096
Cl22 -0.00053 -0.00049 -0.00275
Cl23 -0.00029 0.00015 0.00029
Cl24 0.00122 -0.00076 -0.00203
Cl25 -0.00191 -0.00021 -0.00274
Cl26 -0.00015 0.00013 -0.00026
Cl27 0.00023 -0.00106 -0.00012
Cl28 0.00088 0.00095 0.00131
Cl29 0.10242 -0.01099 -0.00267
Cl30 -0.01767 -0.00304 -0.00814
Cl31 -0.00063 0.00019 -0.00018
Cl32 0.00045 -0.00080 -0.00030
Cl33 0.00113 -0.00102 -0.00016
Cl34 -0.00117 0.00030 0.00040
Cl35 -0.00035 0.00024 0.00000
Cl36 0.00305 -0.00077 -0.00062
Cl37 0.00189 -0.00284 0.00158
Cl38 0.00128 -0.00114 -0.00060
Cl39 -0.00022 -0.00187 -0.00041
Cl40 -0.00046 0.00049 0.00054
Cl41 -0.00155 0.00013 -0.00034
Cl42 -0.00053 -0.00010 -0.00018
Bi1 -0.05109 0.00438 0.00544
Bi2 -0.00044 0.00106 -0.00107
Bi3 -0.00211 0.00222 -0.00041
Bi4 -0.00152 0.00059 0.00335

Cl29 moved by 0.00360 0.01456 0.00002
Al1 -0.00085 0.00178 -0.00150
Al2 -0.00126 -0.00152 0.00006
Al3 -0.00082 0.04304 -0.00581
Al4 0.00063 -0.00249 -0.00019
Al5 0.00003 -0.00170 0.00077
Al6 -0.00163 -0.00152 -0.00474
Al7 -0.00107 -0.00388 0.00139
Al8 -0.00120 -0.00257 0.00316
Al9 -0.00597 0.00071 -0.00426
Al10 -0.00008 -0.00144 -0.00168
Cl1 -0.00032 0.00051 -0.00017
Cl2 0.00160 -0.00230 0.00085
Cl3 -0.00045 -0.00127 0.00007
Cl4 -0.00103 0.00098 -0.00022
Cl5 -0.00146 0.00204 -0.00040
Cl6 0.00119 -0.00012 -0.00022
Cl7 -0.00017 0.00152 0.00041
Cl8 0.00054 -0.00112 0.00047
Cl9 -0.01593 0.00184 -0.00080
Cl10 0.01568 0.01267 0.00006
Cl11 0.00021 0.00188 0.00026
Cl12 0.00047 -0.00024 -0.00103
Cl13 -0.00071 0.00200 0.00022
Cl14 0.00030 0.00009 -0.00598
Cl15 0.00166 -0.00387 -0.00036
Cl16 -0.00182 0.00042 0.00132
Cl17 0.00059 -0.00014 0.00054
Cl18 0.00415 0.01217 0.00790
Cl19 -0.00054 0.00831 -0.01003
Cl20 0.00033 -0.00042 -0.00031
Cl21 0.00127 0.00018 0.00117
Cl22 0.00037 0.00126 0.00169
Cl23 -0.00076 -0.00037 0.00060
Cl24 0.00218 -0.00090 -0.00115
Cl25 0.00106 -0.00070 0.00238
Cl26 -0.00012 0.00183 -0.00057
Cl27 0.00086 0.00049 -0.00077
Cl28 -0.00011 0.00132 0.00019
Cl29 -0.01293 -0.08965 0.01446
Cl30 0.01331 0.00117 0.00441
Cl31 0.00003 -0.00026 0.00084
Cl32 0.00044 -0.00048 -0.00059
Cl33 0.00111 0.00013 -0.00055
Cl34 -0.00082 0.00072 0.00073
Cl35 -0.00089 -0.00060 0.00023
Cl36 0.00249 -0.00009 -0.00189
Cl37 -0.00014 0.00041 -0.00059
Cl38 0.00008 0.00096 -0.00147
Cl39 0.00156 0.00018 0.00005
Cl40 -0.00027 0.00078 0.00055
Cl41 0.00019 0.00186 0.00025
Cl42 -0.00058 0.00150 0.00104
Bi1 0.00019 0.00828 -0.00181
Bi2 0.00138 0.00148 -0.00007
Bi3 -0.00027 0.00271 0.00094
Bi4 -0.00169 0.00244 0.00017

Cl29 moved by -0.00360 -0.01456 -0.00002
Al1 -0.00055 0.00032 -0.00022
Al2 0.00035 0.00279 -0.00025
Al3 -0.00151 -0.03718 0.00797
Al4 0.00010 0.00142 0.00056
Al5 -0.00010 0.00065 0.00075
Al6 0.00080 -0.00002 0.00535
Al7 -0.00085 0.00541 -0.00198
Al8 0.00002 0.00271 -0.00094
Al9 0.00388 0.00161 0.00489
Al10 0.00091 0.00158 0.00040
Cl1 -0.00032 0.00005 0.00012
Cl2 0.00041 -0.00138 -0.00135
Cl3 0.00007 -0.00076 -0.00027
Cl4 -0.00022 -0.00012 0.00253
Cl5 -0.00147 0.00009 0.00006
Cl6 0.00096 -0.00067 -0.00034
Cl7 -0.00024 -0.00093 0.00069
Cl8 0.00033 0.00075 -0.00148
Cl9 0.01688 -0.00461 0.00003
Cl10 -0.01643 -0.01207 -0.00036
Cl11 -0.00095 -0.00065 0.00055
Cl12 0.00188 -0.00076 0.00004
Cl13 -0.00067 0.00162 0.00034
Cl14 0.00129 -0.00210 0.00213
Cl15 0.00218 -0.00291 -0.00041
Cl16 -0.00218 0.00070 0.00133
Cl17 -0.00091 -0.00075 -0.00054
Cl18 -0.00222 -0.01430 -0.01032
Cl19 -0.00051 -0.00840 0.01119
Cl20 0.00025 -0.00061 -0.00021
Cl21 0.00073 -0.00072 -0.00129
Cl22 -0.00157 0.00019 -0.00063
Cl23 -0.00019 0.00029 0.00034
Cl24 0.00140 -0.00070 -0.00159
Cl25 -0.00120 0.00136 -0.00117
Cl26 0.00075 -0.00247 0.00009
Cl27 0.00018 -0.00118 -0.00009
Cl28 0.00029 0.00096 0.00192
Cl29 0.01319 0.08514 -0.01290
Cl30 -0.01141 -0.00247 -0.00530
Cl31 -0.00032 0.00047 -0.00058
Cl32 0.00051 -0.00092 -0.00027
Cl33 0.00069 -0.00147 -0.00006
Cl34 -0.00081 0.00003 0.00007
Cl35 -0.00027 0.00044 0.00003
Cl36 0.00275 -0.00073 -0.00066
Cl37 -0.00007 0.00082 0.00046
Cl38 0.00101 -0.00213 0.00027
Cl39 -0.00066 -0.00230 -0.00022
Cl40 0.00001 0.00018 0.00037
Cl41 -0.00092 -0.00010 -0.00010
Cl42 0.00003 -0.00174 -0.00210
Bi1 -0.00099 -0.00693 0.00363
Bi2 -0.00085 0.00090 -0.00155
Bi3 -0.00199 0.00192 -0.00108
Bi4 -0.00147 -0.00031 0.00218

Cl29 moved by 0.00007 0.00065 0.01499
Al1 -0.00077 0.00094 -0.00094
Al2 -0.00060 0.00094 0.00011
Al3 -0.00063 -0.00458 0.01331
Al4 0.00034 -0.00031 0.00073
Al5 0.00017 -0.00028 0.00049
Al6 -0.00020 -0.00018 0.00204
Al7 -0.00116 0.00536 -0.00059
Al8 -0.00047 0.00035 0.00057
Al9 -0.00301 0.00139 0.00146
Al10 0.00055 0.00062 -0.00073
Cl1 -0.00031 0.00012 0.00026
Cl2 0.00116 -0.00191 0.00008
Cl3 0.00000 -0.00092 -0.00013
Cl4 -0.00022 -0.00002 0.00269
Cl5 -0.00161 0.00107 -0.00007
Cl6 0.00111 -0.00042 -0.00022
Cl7 -0.00018 0.00015 0.00033
Cl8 0.00046 -0.00007 -0.00077
Cl9 0.00393 -0.00292 -0.00305
Cl10 -0.00245 -0.00175 -0.00239
Cl11 -0.00086 -0.00014 0.00057
Cl12 0.00185 -0.00075 -0.00008
Cl13 -0.00067 0.00175 0.00066
Cl14 0.00027 -0.00134 -0.00302
Cl15 0.00187 -0.00344 -0.00028
Cl16 -0.00193 0.00061 0.00161
Cl17 -0.00023 -0.00048 -0.00019
Cl18 0.00298 0.00726 0.00174
Cl19 -0.00091 -0.01256 0.01169
Cl20 0.00031 -0.00057 -0.00011
Cl21 -0.00192 0.00054 0.00136
Cl22 0.00069 -0.00022 -0.00210
Cl23 -0.00031 0.00000 0.00049
Cl24 0.00176 -0.00075 -0.00101
Cl25 0.00180 0.00104 0.00256
Cl26 0.00046 -0.00069 -0.00035
Cl27 0.00039 -0.00055 -0.00033
Cl28 0.00016 0.00115 0.00155
Cl29 0.00248 0.00991 -0.02767
Cl30 -0.00256 -0.00107 -0.00159
Cl31 -0.00021 0.00013 0.00024
Cl32 0.00050 -0.00084 -0.00012
Cl33 0.00085 -0.00094 -0.00029
Cl34 -0.00090 0.00025 0.00030
Cl35 -0.00060 -0.00015 0.00018
Cl36 0.00265 -0.00032 -0.00109
Cl37 -0.00002 0.00072 0.00019
Cl38 0.00069 -0.00126 -0.00144
Cl39 0.00075 -0.00113 -0.00019
Cl40 -0.00017 0.00036 0.00038
Cl41 -0.00041 0.00087 -0.00010
Cl42 -0.00041 0.00029 -0.00052
Bi1 -0.00091 -0.00006 0.00708
Bi2 -0.00067 0.00117 -0.00200
Bi3 -0.00126 0.00246 -0.00114
Bi4 -0.00164 0.00116 -0.00014

Cl29 moved by -0.00007 -0.00065 -0.01499
Al1 -0.00064 0.00115 -0.00078
Al2 -0.00031 0.00035 -0.00030
Al3 -0.00144 0.00535 -0.00975
Al4 0.00039 -0.00073 -0.00035
Al5 -0.00025 -0.00077 0.00103
Al6 -0.00064 -0.00137 -0.00145
Al7 -0.00075 -0.00387 -0.00002
Al8 -0.00070 -0.00019 0.00166
Al9 0.00096 0.00092 -0.00080
Al10 0.00029 -0.00048 -0.00057
Cl1 -0.00034 0.00044 -0.00031
Cl2 0.00085 -0.00177 -0.00059
Cl3 -0.00039 -0.00110 -0.00008
Cl4 -0.00104 0.00089 -0.00039
Cl5 -0.00132 0.00105 -0.00028
Cl6 0.00104 -0.00037 -0.00034
Cl7 -0.00023 0.00043 0.00078
Cl8 0.00042 -0.00030 -0.00023
Cl9 -0.00281 0.00007 0.00234
Cl10 0.00123 0.00202 0.00214
Cl11 0.00012 0.00138 0.00025
Cl12 0.00050 -0.00025 -0.00092
Cl13 -0.00071 0.00187 -0.00011
Cl14 0.00128 -0.00069 -0.00084
Cl15 0.00196 -0.00335 -0.00049
Cl16 -0.00207 0.00051 0.00105
Cl17 -0.00009 -0.00041 0.00018
Cl18 -0.00107 -0.00960 -0.00440
Cl19 -0.00012 0.01275 -0.01068
Cl20 0.00027 -0.00046 -0.00040
Cl21 0.00403 -0.00112 -0.00154
Cl22 -0.00191 0.00166 0.00313
Cl23 -0.00063 -0.00008 0.00045
Cl24 0.00182 -0.00086 -0.00173
Cl25 -0.00188 -0.00034 -0.00130
Cl26 0.00015 0.00005 -0.00013
Cl27 0.00065 -0.00015 -0.00053
Cl28 0.00002 0.00113 0.00056
Cl29 -0.00287 -0.00904 0.02817
Cl30 0.00451 -0.00021 0.00072
Cl31 -0.00007 0.00009 0.00002
Cl32 0.00045 -0.00056 -0.00074
Cl33 0.00095 -0.00040 -0.00032
Cl34 -0.00074 0.00050 0.00049
Cl35 -0.00055 0.00000 0.00008
Cl36 0.00259 -0.00050 -0.00146
Cl37 -0.00015 0.00051 -0.00033
Cl38 0.00040 0.00009 0.00026
Cl39 0.00014 -0.00100 0.00002
Cl40 -0.00009 0.00060 0.00054
Cl41 -0.00032 0.00088 0.00026
Cl42 -0.00015 -0.00048 -0.00050
Bi1 0.00058 0.00142 -0.00531
Bi2 0.00121 0.00120 0.00038
Bi3 -0.00100 0.00217 0.00100
Bi4 -0.00151 0.00096 0.00247

Cl30 moved by 0.01500 -0.00003 -0.00002
Al1 -0.00036 0.00065 -0.00340
Al2 -0.00017 -0.00053 0.00069
Al3 -0.00348 -0.00796 0.00369
Al4 -0.00202 -0.00538 0.00074
Al5 0.00070 -0.00076 0.00070
Al6 0.01312 -0.00660 -0.01912
Al7 -0.00101 -0.00003 0.00032
Al8 0.00044 0.00082 -0.00163
Al9 -0.00269 0.00139 0.00018
Al10 -0.00073 0.00002 -0.00089
Cl1 -0.00017 0.00016 0.00024
Cl2 0.00117 -0.00199 -0.00012
Cl3 -0.00059 -0.00141 0.00046
Cl4 -0.00079 0.00047 0.00089
Cl5 -0.00197 0.00085 0.00025
Cl6 0.00089 -0.00038 -0.00054
Cl7 -0.00006 0.00080 0.00041
Cl8 -0.00151 -0.00108 0.00304
Cl9 -0.00040 0.00156 -0.00135
Cl10 0.00390 0.00018 0.00007
Cl11 0.00004 0.00080 0.00034
Cl12 0.00086 -0.00037 -0.00055
Cl13 -0.00078 0.00184 0.00040
Cl14 -0.00165 -0.00132 0.00128
Cl15 0.00216 -0.00338 -0.00032
Cl16 -0.00205 0.00060 0.00168
Cl17 0.00006 -0.00071 0.00011
Cl18 0.00210 -0.00044 -0.00086
Cl19 -0.00035 0.00097 -0.00043
Cl20 0.00067 -0.00061 0.00026
Cl21 0.01575 0.00723 0.01214
Cl22 0.00543 -0.00251 -0.00907
Cl23 -0.00115 0.00004 0.00078
Cl24 0.00200 -0.00078 -0.00098
Cl25 0.00120 -0.00048 -0.00095
Cl26 0.00159 0.00254 -0.00120
Cl27 -0.00031 -0.00026 -0.00017
Cl28 0.00051 0.00126 0.00192
Cl29 0.01871 0.00876 -0.00386
Cl30 -0.10742 0.00463 0.00851
Cl31 -0.00082 0.00025 0.00062
Cl32 0.00035 -0.00063 -0.00034
Cl33 0.00105 -0.00079 -0.00031
Cl34 -0.00008 0.00099 0.00086
Cl35 -0.00037 0.00000 0.00015
Cl36 0.00271 -0.00048 -0.00084
Cl37 -0.00064 -0.00430 0.00318
Cl38 0.00096 -0.00025 -0.00088
Cl39 0.00115 -0.00065 -0.00017
Cl40 -0.00065 0.00049 0.00032
Cl41 -0.00145 0.00432 0.00172
Cl42 0.00094 0.00038 -0.00060
Bi1 0.05778 -0.00233 0.00418
Bi2 0.00099 0.00123 -0.00114
Bi3 -0.00173 0.00219 -0.00136
Bi4 -0.00182 0.00102 0.00093

Cl30 moved by -0.01500 0.00003 0.00002
Al1 -0.00104 0.00143 0.00158
Al2 -0.00075 0.00181 -0.00087
Al3 0.00137 0.00869 -0.00022
Al4 0.00266 0.00435 -0.00035
Al5 -0.00077 -0.00030 0.00082
Al6 -0.01417 0.00503 0.01962
Al7 -0.00091 0.00154 -0.00089
Al8 -0.00161 -0.00066 0.00385
Al9 0.00060 0.00089 0.00044
Al10 0.00156 0.00012 -0.00041
Cl1 -0.00047 0.00039 -0.00028
Cl2 0.00085 -0.00169 -0.00038
Cl3 0.00020 -0.00063 -0.00065
Cl4 -0.00047 0.00039 0.00143
Cl5 -0.00096 0.00127 -0.00059
Cl6 0.00127 -0.00040 -0.00002
Cl7 -0.00034 -0.00020 0.00067
Cl8 0.00239 0.00064 -0.00382
Cl9 0.00141 -0.00433 0.00060
Cl10 -0.00509 0.00023 -0.00033
Cl11 -0.00077 0.00044 0.00047
Cl12 0.00149 -0.00062 -0.00045
Cl13 -0.00060 0.00177 0.00016
Cl14 0.00320 -0.00071 -0.00509
Cl15 0.00167 -0.00341 -0.00044
Cl16 -0.00195 0.00053 0.00099
Cl17 -0.00038 -0.00017 -0.00012
Cl18 -0.00019 -0.00200 -0.00180
Cl19 -0.00070 -0.00105 0.00170
Cl20 -0.00009 -0.00042 -0.00077
Cl21 -0.01394 -0.00791 -0.01260
Cl22 -0.00651 0.00387 0.00988
Cl23 0.00019 -0.00013 0.00017
Cl24 0.00160 -0.00082 -0.00173
Cl25 -0.00137 0.00119 0.00224
Cl26 -0.00102 -0.00324 0.00072
Cl27 0.00134 -0.00043 -0.00070
Cl28 -0.00034 0.00103 0.00018
Cl29 -0.01806 -0.00760 0.00411
Cl30 0.10534 -0.00583 -0.00966
Cl31 0.00055 -0.00003 -0.00033
Cl32 0.00060 -0.00077 -0.00052
Cl33 0.00075 -0.00055 -0.00030
Cl34 -0.00154 -0.00025 -0.00007
Cl35 -0.00079 -0.00016 0.00011
Cl36 0.00253 -0.00034 -0.00170
Cl37 0.00049 0.00541 -0.00327
Cl38 0.00013 -0.00090 -0.00032
Cl39 -0.00025 -0.00146 0.00001
Cl40 0.00040 0.00048 0.00059
Cl41 0.00080 -0.00242 -0.00148
Cl42 -0.00151 -0.00056 -0.00043
Bi1 -0.05450 0.00381 -0.00177
Bi2 -0.00044 0.00115 -0.00050
Bi3 -0.00053 0.00245 0.00121
Bi4 -0.00135 0.00110 0.00136

Cl30 moved by 0.00360 0.01456 0.00002
Al1 -0.00087 0.00245 0.00015
Al2 -0.00053 -0.00074 0.00104
Al3 -0.00179 -0.00246 0.00281
Al4 -0.00379 -0.00254 0.00121
Al5 0.00019 -0.00039 0.00080
Al6 0.00214 0.01015 0.00552
Al7 -0.00081 0.00010 -0.00005
Al8 -0.00062 0.00085 0.00048
Al9 -0.00123 0.00078 0.00019
Al10 -0.00028 -0.00028 -0.00095
Cl1 -0.00021 0.00022 0.00034
Cl2 0.00102 -0.00183 -0.00009
Cl3 -0.00001 -0.00059 -0.00046
Cl4 -0.00063 0.00054 0.00123
Cl5 -0.00156 0.00094 0.00003
Cl6 0.00106 -0.00027 -0.00036
Cl7 0.00016 0.00089 -0.00008
Cl8 0.00012 0.00087 -0.01053
Cl9 0.00118 -0.00222 -0.00009
Cl10 -0.00105 0.00166 -0.00037
Cl11 -0.00019 0.00089 0.00038
Cl12 0.00106 -0.00025 -0.00018
Cl13 -0.00069 0.00187 0.00043
Cl14 0.00058 -0.00125 -0.00105
Cl15 0.00192 -0.00353 -0.00030
Cl16 -0.00195 0.00050 0.00157
Cl17 -0.00031 0.00128 0.00050
Cl18 0.00133 -0.00089 -0.00107
Cl19 -0.00045 0.00035 0.00009
Cl20 0.00045 -0.00056 0.00031
Cl21 0.00917 0.00142 0.00615
Cl22 -0.00525 -0.00130 0.00093
Cl23 -0.00030 -0.00014 0.00043
Cl24 0.00154 -0.00089 -0.00143
Cl25 -0.00045 0.00045 0.00124
Cl26 0.00208 0.00192 -0.00138
Cl27 0.00035 -0.00028 -0.00070
Cl28 0.00027 0.00109 0.00135
Cl29 0.00682 0.00371 -0.00127
Cl30 -0.01937 -0.03267 -0.01564
Cl31 -0.00039 -0.00082 0.00082
Cl32 0.00046 -0.00067 -0.00030
Cl33 0.00086 -0.00055 -0.00037
Cl34 0.00005 0.00069 0.00082
Cl35 -0.00062 -0.00020 0.00020
Cl36 0.00270 -0.00044 -0.00101
Cl37 -0.00313 -0.00140 0.00032
Cl38 0.00066 -0.00005 -0.00097
Cl39 0.00066 -0.00059 -0.00027
Cl40 -0.00027 0.00038 0.00026
Cl41 0.00233 0.01377 0.00818
Cl42 0.00021 0.00012 -0.00058
Bi1 0.01041 0.00513 0.00354
Bi2 -0.00002 0.00100 -0.00139
Bi3 -0.00136 0.00255 -0.00109
Bi4 -0.00164 0.00124 0.00064

Cl30 moved by -0.00360 -0.01456 -0.00002
Al1 -0.00054 -0.00036 -0.00190
Al2 -0.00038 0.00200 -0.00123
Al3 -0.00035 0.00335 0.00061
Al4 0.00455 0.00147 -0.00085
Al5 -0.00027 -0.00067 0.00072
Al6 -0.00301 -0.01161 -0.00511
Al7 -0.00111 0.00143 -0.00054
Al8 -0.00056 -0.00068 0.00174
Al9 -0.00082 0.00151 0.00046
Al10 0.00112 0.00042 -0.00036
Cl1 -0.00043 0.00034 -0.00039
Cl2 0.00099 -0.00184 -0.00041
Cl3 -0.00037 -0.00143 0.00026
Cl4 -0.00062 0.00032 0.00109
Cl5 -0.00137 0.00119 -0.00038
Cl6 0.00110 -0.00052 -0.00020
Cl7 -0.00057 -0.00030 0.00118
Cl8 0.00074 -0.00127 0.00946
Cl9 -0.00009 -0.00061 -0.00063
Cl10 -0.00013 -0.00134 0.00010
Cl11 -0.00055 0.00034 0.00044
Cl12 0.00130 -0.00075 -0.00082
Cl13 -0.00069 0.00175 0.00013
Cl14 0.00103 -0.00078 -0.00280
Cl15 0.00192 -0.00326 -0.00047
Cl16 -0.00205 0.00062 0.00109
Cl17 -0.00002 -0.00210 -0.00048
Cl18 0.00057 -0.00156 -0.00160
Cl19 -0.00059 -0.00047 0.00120
Cl20 0.00013 -0.00047 -0.00082
Cl21 -0.00720 -0.00194 -0.00635
Cl22 0.00398 0.00278 0.00014
Cl23 -0.00065 0.00005 0.00051
Cl24 0.00205 -0.00071 -0.00130
Cl25 0.00030 0.00023 -0.00001
Cl26 -0.00155 -0.00262 0.00092
Cl27 0.00069 -0.00041 -0.00016
Cl28 -0.00009 0.00119 0.00076
Cl29 -0.00664 -0.00273 0.00162
Cl30 0.02163 0.03175 0.01513
Cl31 0.00011 0.00104 -0.00055
Cl32 0.00049 -0.00073 -0.00056
Cl33 0.00094 -0.00079 -0.00024
Cl34 -0.00169 0.00006 -0.00002
Cl35 -0.00054 0.00004 0.00006
Cl36 0.00254 -0.00038 -0.00153
Cl37 0.00302 0.00256 -0.00043
Cl38 0.00044 -0.00111 -0.00023
Cl39 0.00023 -0.00153 0.00010
Cl40 0.00002 0.00059 0.00065
Cl41 -0.00308 -0.01237 -0.00828
Cl42 -0.00077 -0.00030 -0.00044
Bi1 -0.01126 -0.00374 -0.00167
Bi2 0.00055 0.00138 -0.00024
Bi3 -0.00090 0.00209 0.00094
Bi4 -0.00152 0.00087 0.00168

Cl30 moved by 0.00007 0.00065 0.01499
Al1 -0.00079 -0.00032 -0.00714
Al2 -0.00076 -0.00086 0.00138
Al3 -0.00139 -0.00281 0.00358
Al4 -0.00252 -0.00355 0.00279
Al5 0.00030 0.00087 -0.00023
Al6 -0.00373 0.01007 0.04514
Al7 -0.00097 -0.00008 0.00053
Al8 -0.00145 0.00164 -0.00148
Al9 -0.00035 0.00033 -0.00009
Al10 0.00002 -0.00030 -0.00108
Cl1 -0.00021 0.00011 0.00061
Cl2 0.00097 -0.00188 0.00038
Cl3 -0.00094 -0.00216 0.00149
Cl4 -0.00085 0.00056 0.00117
Cl5 -0.00149 0.00068 0.00017
Cl6 0.00109 -0.00019 -0.00007
Cl7 0.00021 0.00098 -0.00061
Cl8 0.00014 -0.00847 0.02099
Cl9 0.00062 0.00005 -0.00076
Cl10 -0.00016 0.00051 -0.00040
Cl11 -0.00017 0.00084 0.00038
Cl12 0.00092 -0.00029 -0.00024
Cl13 -0.00065 0.00169 0.00102
Cl14 0.00300 -0.00169 -0.00157
Cl15 0.00195 -0.00350 -0.00009
Cl16 -0.00166 0.00061 0.00232
Cl17 -0.00045 0.00144 0.00005
Cl18 0.00114 -0.00088 -0.00126
Cl19 -0.00047 0.00031 -0.00033
Cl20 0.00040 -0.00035 0.00100
Cl21 0.01350 0.00496 0.00716
Cl22 -0.01705 0.00336 0.00495
Cl23 -0.00141 -0.00048 0.00123
Cl24 0.00295 -0.00069 0.00064
Cl25 -0.00208 0.00154 0.00436
Cl26 0.00026 -0.00055 -0.00148
Cl27 0.00040 -0.00181 0.00070
Cl28 0.00064 0.00121 0.00211
Cl29 0.00784 0.00369 -0.00117
Cl30 0.00968 -0.01921 -0.09619
Cl31 -0.00038 0.00039 0.00170
Cl32 0.00050 -0.00130 0.00057
Cl33 0.00084 -0.00040 -0.00041
Cl34 -0.00015 0.00078 0.00067
Cl35 -0.00059 -0.00019 0.00032
Cl36 0.00287 -0.00038 -0.00045
Cl37 0.00098 -0.00156 0.00098
Cl38 0.00066 -0.00004 -0.00135
Cl39 0.00040 -0.00067 -0.00020
Cl40 -0.00025 0.00045 0.00030
Cl41 0.00180 0.01024 0.00362
Cl42 0.00016 0.00024 -0.00083
Bi1 -0.01082 0.00108 0.01338
Bi2 0.00134 0.00234 -0.00274
Bi3 -0.00170 0.00239 -0.00280
Bi4 -0.00216 0.00123 -0.00274

Cl30 moved by -0.00007 -0.00065 -0.01499
Al1 -0.00062 0.00244 0.00545
Al2 -0.00015 0.00212 -0.00156
Al3 -0.00073 0.00374 -0.00017
Al4 0.00326 0.00251 -0.00243
Al5 -0.00038 -0.00191 0.00176
Al6 0.00295 -0.01336 -0.04965
Al7 -0.00095 0.00162 -0.00113
Al8 0.00025 -0.00145 0.00374
Al9 -0.00170 0.00196 0.00076
Al10 0.00082 0.00044 -0.00023
Cl1 -0.00043 0.00044 -0.00066
Cl2 0.00104 -0.00180 -0.00089
Cl3 0.00057 0.00015 -0.00172
Cl4 -0.00040 0.00030 0.00115
Cl5 -0.00143 0.00144 -0.00052
Cl6 0.00107 -0.00059 -0.00050
Cl7 -0.00062 -0.00039 0.00172
Cl8 0.00074 0.00842 -0.02253
Cl9 0.00041 -0.00288 0.00003
Cl10 -0.00100 -0.00022 0.00013
Cl11 -0.00058 0.00039 0.00044
Cl12 0.00144 -0.00071 -0.00076
Cl13 -0.00073 0.00193 -0.00047
Cl14 -0.00129 -0.00035 -0.00223
Cl15 0.00189 -0.00329 -0.00067
Cl16 -0.00234 0.00052 0.00033
Cl17 0.00012 -0.00230 -0.00006
Cl18 0.00076 -0.00158 -0.00142
Cl19 -0.00058 -0.00043 0.00163
Cl20 0.00018 -0.00069 -0.00152
Cl21 -0.01172 -0.00558 -0.00741
Cl22 0.01613 -0.00201 -0.00405
Cl23 0.00048 0.00040 -0.00029
Cl24 0.00062 -0.00092 -0.00338
Cl25 0.00185 -0.00082 -0.00308
Cl26 0.00035 -0.00006 0.00099
Cl27 0.00065 0.00107 -0.00153
Cl28 -0.00046 0.00107 -0.00001
Cl29 -0.00775 -0.00274 0.00156
Cl30 -0.00761 0.01955 0.10093
Cl31 0.00009 -0.00018 -0.00143
Cl32 0.00046 -0.00010 -0.00143
Cl33 0.00096 -0.00094 -0.00020
Cl34 -0.00148 -0.00003 0.00012
Cl35 -0.00057 0.00003 -0.00007
Cl36 0.00237 -0.00045 -0.00210
Cl37 -0.00110 0.00279 -0.00114
Cl38 0.00043 -0.00113 0.00016
Cl39 0.00048 -0.00144 0.00003
Cl40 0.00000 0.00052 0.00061
Cl41 -0.00253 -0.00859 -0.00347
Cl42 -0.00073 -0.00043 -0.00019
Bi1 0.00988 0.00036 -0.01151
Bi2 -0.00083 0.00003 0.00111
Bi3 -0.00057 0.00225 0.00266
Bi4 -0.00100 0.00088 0.00508

Cl31 moved by 0.01500 -0.00003 -0.00002
Al1 0.00693 0.00293 -0.00140
Al2 -0.00034 0.00025 0.00022
Al3 -0.00152 0.00042 0.00180
Al4 0.00034 -0.00339 0.00050
Al5 0.00007 -0.00055 0.00145
Al6 0.00767 -0.00056 0.00085
Al7 -0.00144 0.00080 -0.00036
Al8 -0.00068 0.00049 0.00081
Al9 -0.00106 0.00133 0.00025
Al10 0.00011 0.00013 -0.00098
Cl1 -0.00030 0.00026 0.00007
Cl2 0.00102 -0.00194 -0.00015
Cl3 -0.00081 -0.00107 -0.00001
Cl4 0.00002 0.00030 0.00130
Cl5 -0.00140 0.00106 -0.00018
Cl6 0.00093 -0.00037 -0.00050
Cl7 -0.00022 0.00040 0.00052
Cl8 -0.00332 -0.00078 -0.00063
Cl9 0.00080 -0.00109 -0.00057
Cl10 -0.00049 0.00015 -0.00013
Cl11 -0.00018 0.00062 0.00048
Cl12 0.00143 -0.00036 -0.00018
Cl13 -0.00076 0.00177 -0.00004
Cl14 0.00064 -0.00136 -0.00051
Cl15 0.00232 -0.00344 -0.00042
Cl16 -0.00313 0.00077 0.00115
Cl17 -0.00025 -0.00046 -0.00001
Cl18 0.00110 -0.00122 -0.00131
Cl19 -0.00049 -0.00010 0.00061
Cl20 0.00015 -0.00056 -0.00011
Cl21 0.00924 0.00022 -0.01011
Cl22 0.00773 0.00329 0.01327
Cl23 0.00915 0.01277 -0.00355
Cl24 0.00993 -0.01078 0.00353
Cl25 -0.00011 0.00031 0.00128
Cl26 0.00029 0.00017 -0.00063
Cl27 0.00047 -0.00035 -0.00050
Cl28 0.00028 0.00114 0.00118
Cl29 0.00062 0.00056 0.00010
Cl30 0.00024 -0.00073 -0.00070
Cl31 -0.04619 -0.00327 0.00159
Cl32 0.00007 0.00057 -0.00124
Cl33 0.00129 -0.00094 -0.00019
Cl34 0.00032 0.00162 0.00027
Cl35 -0.00027 0.00030 0.00033
Cl36 0.00311 -0.00069 -0.00182
Cl37 -0.00006 0.00055 0.00009
Cl38 0.00066 -0.00055 -0.00061
Cl39 0.00047 -0.00102 -0.00011
Cl40 -0.00026 0.00052 0.00030
Cl41 -0.00159 0.00167 -0.00065
Cl42 0.00009 0.00016 -0.00037
Bi1 0.00001 -0.00043 -0.00232
Bi2 0.00070 -0.00229 0.00039
Bi3 -0.00162 0.00242 -0.00031
Bi4 -0.00168 0.00034 -0.00177

Cl31 moved by -0.01500 0.00003 0.00002
Al1 -0.00837 -0.00119 -0.00035
Al2 -0.00056 0.00102 -0.00040
Al3 -0.00061 0.00043 0.00164
Al4 0.00040 0.00235 -0.00013
Al5 -0.00015 -0.00051 0.00009
Al6 -0.00851 -0.00115 -0.00049
Al7 -0.00049 0.00072 -0.00024
Al8 -0.00051 -0.00033 0.00142
Al9 -0.00100 0.00096 0.00040
Al10 0.00073 0.00000 -0.00033
Cl1 -0.00035 0.00030 -0.00012
Cl2 0.00100 -0.00174 -0.00036
Cl3 0.00042 -0.00097 -0.00019
Cl4 -0.00126 0.00056 0.00102
Cl5 -0.00152 0.00107 -0.00016
Cl6 0.00122 -0.00042 -0.00007
Cl7 -0.00019 0.00020 0.00058
Cl8 0.00420 0.00022 -0.00050
Cl9 0.00023 -0.00172 -0.00017
Cl10 -0.00066 0.00017 -0.00013
Cl11 -0.00056 0.00061 0.00034
Cl12 0.00093 -0.00064 -0.00082
Cl13 -0.00062 0.00184 0.00059
Cl14 0.00094 -0.00067 -0.00332
Cl15 0.00152 -0.00335 -0.00034
Cl16 -0.00087 0.00034 0.00154
Cl17 -0.00007 -0.00043 0.00001
Cl18 0.00081 -0.00122 -0.00136
Cl19 -0.00055 -0.00001 0.00068
Cl20 0.00043 -0.00047 -0.00040
Cl21 -0.00737 -0.00075 0.01019
Cl22 -0.00876 -0.00180 -0.01198
Cl23 -0.00993 -0.01258 0.00442
Cl24 -0.00647 0.00940 -0.00634
Cl25 -0.00004 0.00038 -0.00006
Cl26 0.00031 -0.00080 0.00015
Cl27 0.00057 -0.00034 -0.00037
Cl28 -0.00010 0.00115 0.00092
Cl29 -0.00038 0.00045 0.00024
Cl30 0.00161 -0.00056 -0.00023
Cl31 0.04590 0.00369 -0.00125
Cl32 0.00087 -0.00196 0.00036
Cl33 0.00053 -0.00041 -0.00042
Cl34 -0.00199 -0.00091 0.00054
Cl35 -0.00089 -0.00046 -0.00008
Cl36 0.00214 -0.00014 -0.00075
Cl37 -0.00009 0.00066 -0.00022
Cl38 0.00044 -0.00061 -0.00058
Cl39 0.00043 -0.00110 -0.00007
Cl40 0.00001 0.00044 0.00061
Cl41 0.00087 0.00012 0.00078
Cl42 -0.00066 -0.00034 -0.00065
Bi1 -0.00070 0.00185 0.00411
Bi2 -0.00015 0.00466 -0.00202
Bi3 -0.00064 0.00221 0.00016
Bi4 -0.00148 0.00178 0.00410

Cl31 moved by 0.00360 0.01456 0.00002
Al1 0.00242 0.05994 -0.00722
Al2 -0.00080 -0.00029 0.00071
Al3 -0.00085 0.00037 0.00161
Al4 -0.00381 -0.00187 0.00170
Al5 -0.00003 -0.00089 0.00157
Al6 0.00166 0.02132 0.02220
Al7 -0.00130 -0.00096 -0.00098
Al8 -0.00081 -0.00001 0.00074
Al9 -0.00108 0.00051 0.00055
Al10 -0.00052 -0.00023 -0.00127
Cl1 -0.00024 0.00019 0.00052
Cl2 0.00100 -0.00171 -0.00049
Cl3 0.00026 0.00030 -0.00076
Cl4 -0.00038 0.00090 0.00176
Cl5 -0.00137 0.00130 -0.00024
Cl6 0.00107 -0.00032 -0.00056
Cl7 0.00020 0.00119 0.00001
Cl8 -0.00060 0.02223 0.01834
Cl9 0.00067 -0.00166 -0.00028
Cl10 -0.00078 0.00027 -0.00010
Cl11 -0.00028 0.00160 0.00035
Cl12 0.00155 -0.00021 0.00021
Cl13 -0.00075 0.00221 -0.00020
Cl14 0.00087 -0.00123 -0.00219
Cl15 0.00171 -0.00411 -0.00048
Cl16 -0.00273 0.00225 -0.00457
Cl17 -0.00006 -0.00012 -0.00016
Cl18 0.00080 -0.00117 -0.00137
Cl19 -0.00051 0.00015 0.00097
Cl20 0.00035 -0.00091 0.00013
Cl21 0.00363 -0.00252 -0.00262
Cl22 0.00131 -0.00092 0.00281
Cl23 0.01315 0.01307 -0.00450
Cl24 -0.00670 0.00504 -0.00565
Cl25 -0.00006 0.00038 -0.00025
Cl26 0.00073 0.00008 -0.00096
Cl27 0.00061 -0.00028 -0.00054
Cl28 -0.00005 0.00116 0.00116
Cl29 0.00016 0.00017 0.00019
Cl30 0.00090 -0.00164 -0.00019
Cl31 -0.01483 -0.12624 -0.01029
Cl32 0.00001 0.00102 -0.00122
Cl33 0.00029 0.00022 -0.00042
Cl34 0.00207 0.00171 0.00004
Cl35 -0.00063 -0.00086 0.00042
Cl36 0.00233 -0.00041 -0.00079
Cl37 -0.00004 0.00040 -0.00019
Cl38 0.00057 -0.00010 -0.00062
Cl39 0.00060 -0.00072 -0.00024
Cl40 -0.00013 0.00055 -0.00002
Cl41 0.00235 0.00750 -0.01157
Cl42 0.00004 -0.00009 -0.00064
Bi1 -0.00057 0.00153 0.00137
Bi2 -0.00040 -0.00408 0.00087
Bi3 -0.00065 0.00364 -0.00055
Bi4 -0.00040 0.00236 0.00392

Cl31 moved by -0.00360 -0.01456 -0.00002
Al1 -0.00384 -0.05276 0.00401
Al2 -0.00011 0.00155 -0.00090
Al3 -0.00127 0.00050 0.00182
Al4 0.00454 0.00077 -0.00135
Al5 -0.00005 -0.00016 -0.00002
Al6 -0.00260 -0.02302 -0.02132
Al7 -0.00062 0.00251 0.00038
Al8 -0.00037 0.00016 0.00152
Al9 -0.00098 0.00179 0.00009
Al10 0.00137 0.00036 -0.00004
Cl1 -0.00041 0.00037 -0.00057
Cl2 0.00101 -0.00197 -0.00002
Cl3 -0.00065 -0.00234 0.00056
Cl4 -0.00087 -0.00004 0.00056
Cl5 -0.00155 0.00082 -0.00011
Cl6 0.00108 -0.00047 -0.00001
Cl7 -0.00061 -0.00059 0.00109
Cl8 0.00142 -0.02207 -0.01884
Cl9 0.00035 -0.00117 -0.00045
Cl10 -0.00038 0.00005 -0.00016
Cl11 -0.00047 -0.00038 0.00047
Cl12 0.00081 -0.00079 -0.00121
Cl13 -0.00063 0.00140 0.00075
Cl14 0.00071 -0.00079 -0.00169
Cl15 0.00213 -0.00267 -0.00029
Cl16 -0.00126 -0.00115 0.00723
Cl17 -0.00027 -0.00076 0.00015
Cl18 0.00110 -0.00128 -0.00130
Cl19 -0.00053 -0.00027 0.00032
Cl20 0.00023 -0.00012 -0.00065
Cl21 -0.00150 0.00201 0.00237
Cl22 -0.00258 0.00230 -0.00191
Cl23 -0.01377 -0.01291 0.00534
Cl24 0.01020 -0.00662 0.00290
Cl25 -0.00009 0.00030 0.00147
Cl26 -0.00013 -0.00070 0.00048
Cl27 0.00043 -0.00041 -0.00033
Cl28 0.00023 0.00112 0.00093
Cl29 0.00008 0.00083 0.00016
Cl30 0.00096 0.00034 -0.00073
Cl31 0.01451 0.12094 0.01141
Cl32 0.00094 -0.00243 0.00033
Cl33 0.00153 -0.00156 -0.00018
Cl34 -0.00381 -0.00101 0.00080
Cl35 -0.00053 0.00071 -0.00017
Cl36 0.00291 -0.00041 -0.00176
Cl37 -0.00011 0.00081 0.00005
Cl38 0.00052 -0.00107 -0.00056
Cl39 0.00029 -0.00140 0.00007
Cl40 -0.00012 0.00042 0.00093
Cl41 -0.00307 -0.00577 0.01189
Cl42 -0.00061 -0.00008 -0.00037
Bi1 -0.00014 -0.00007 0.00050
Bi2 0.00094 0.00645 -0.00249
Bi3 -0.00161 0.00099 0.00041
Bi4 -0.00277 -0.00026 -0.00158

Cl31 moved by 0.00007 0.00065 0.01499
Al1 -0.00019 0.00988 0.01316
Al2 -0.00025 0.00159 -0.00200
Al3 -0.00148 -0.00049 0.00187
Al4 0.00350 0.00309 0.00052
Al5 -0.00024 -0.00035 -0.00115
Al6 -0.00156 0.01099 0.04835
Al7 -0.00067 0.00078 0.00133
Al8 -0.00067 0.00047 -0.00182
Al9 -0.00121 0.00170 -0.00183
Al10 0.00094 0.00001 0.00129
Cl1 -0.00046 0.00062 -0.00075
Cl2 0.00109 -0.00250 0.00088
Cl3 -0.00022 -0.00171 -0.00094
Cl4 -0.00070 0.00012 0.00041
Cl5 -0.00149 0.00105 0.00028
Cl6 0.00118 -0.00039 0.00049
Cl7 -0.00069 -0.00026 0.00104
Cl8 0.00065 0.02035 0.00431
Cl9 0.00097 -0.00098 -0.00053
Cl10 -0.00057 0.00024 0.00039
Cl11 -0.00056 0.00053 0.00010
Cl12 0.00096 -0.00080 -0.00139
Cl13 -0.00069 0.00146 0.00070
Cl14 0.00058 -0.00152 0.00085
Cl15 0.00330 -0.00289 -0.00047
Cl16 0.00059 -0.00853 0.01604
Cl17 -0.00033 -0.00068 0.00035
Cl18 0.00120 -0.00103 -0.00065
Cl19 -0.00049 0.00014 -0.00007
Cl20 0.00017 -0.00018 -0.00115
Cl21 -0.00981 -0.00116 0.00907
Cl22 0.01217 0.00360 0.01455
Cl23 -0.00528 -0.00586 0.00036
Cl24 0.00675 -0.00571 -0.00117
Cl25 -0.00002 0.00002 0.00211
Cl26 0.00001 -0.00093 0.00085
Cl27 0.00045 -0.00038 -0.00009
Cl28 0.00008 0.00120 0.00166
Cl29 0.00043 0.00115 0.00026
Cl30 0.00141 -0.00010 0.00109
Cl31 0.00076 -0.01746 -0.11124
Cl32 0.00065 -0.00135 0.00032
Cl33 0.00086 -0.00071 -0.00053
Cl34 -0.00153 -0.00036 -0.00084
Cl35 0.00052 0.00011 0.00057
Cl36 0.00181 -0.00016 0.00104
Cl37 -0.00012 0.00030 0.00111
Cl38 0.00055 -0.00058 -0.00093
Cl39 0.00027 -0.00131 0.00035
Cl40 0.00000 0.00050 0.00134
Cl41 -0.00274 -0.00778 0.01014
Cl42 -0.00081 -0.00063 -0.00129
Bi1 -0.00111 -0.00048 -0.00557
Bi2 0.00055 0.00398 -0.00065
Bi3 -0.00129 0.00113 0.00062
Bi4 -0.00723 0.00230 -0.00271

Cl31 moved by -0.00007 -0.00065 -0.01499
Al1 -0.00122 -0.00764 -0.01492
Al2 -0.00066 -0.00032 0.00181
Al3 -0.00065 0.00134 0.00157
Al4 -0.00275 -0.00412 -0.00015
Al5 0.00016 -0.00070 0.00266
Al6 0.00060 -0.01142 -0.04246
Al7 -0.00125 0.00075 -0.00192
Al8 -0.00051 -0.00030 0.00406
Al9 -0.00085 0.00060 0.00247
Al10 -0.00010 0.00013 -0.00259
Cl1 -0.00019 -0.00006 0.00069
Cl2 0.00092 -0.00118 -0.00139
Cl3 -0.00016 -0.00033 0.00074
Cl4 -0.00055 0.00073 0.00191
Cl5 -0.00144 0.00107 -0.00063
Cl6 0.00097 -0.00039 -0.00105
Cl7 0.00027 0.00085 0.00007
Cl8 0.00023 -0.02047 -0.00537
Cl9 0.00005 -0.00183 -0.00021
Cl10 -0.00058 0.00007 -0.00065
Cl11 -0.00018 0.00070 0.00072
Cl12 0.00139 -0.00020 0.00039
Cl13 -0.00069 0.00216 -0.00014
Cl14 0.00101 -0.00051 -0.00469
Cl15 0.00053 -0.00389 -0.00029
Cl16 -0.00461 0.00991 -0.01373
Cl17 0.00001 -0.00020 -0.00035
Cl18 0.00071 -0.00141 -0.00201
Cl19 -0.00055 -0.00025 0.00136
Cl20 0.00041 -0.00085 0.00063
Cl21 0.01161 0.00062 -0.00907
Cl22 -0.01306 -0.00211 -0.01330
Cl23 0.00424 0.00566 0.00064
Cl24 -0.00309 0.00403 -0.00148
Cl25 -0.00014 0.00066 -0.00088
Cl26 0.00059 0.00030 -0.00133
Cl27 0.00059 -0.00031 -0.00077
Cl28 0.00010 0.00109 0.00044
Cl29 -0.00019 -0.00013 0.00009
Cl30 0.00045 -0.00119 -0.00201
Cl31 -0.00101 0.01624 0.10609
Cl32 0.00030 -0.00007 -0.00117
Cl33 0.00094 -0.00063 -0.00008
Cl34 -0.00010 0.00111 0.00163
Cl35 -0.00170 -0.00026 -0.00033
Cl36 0.00347 -0.00068 -0.00364
Cl37 -0.00003 0.00090 -0.00124
Cl38 0.00054 -0.00058 -0.00026
Cl39 0.00062 -0.00081 -0.00052
Cl40 -0.00025 0.00046 -0.00042
Cl41 0.00199 0.00933 -0.00975
Cl42 0.00024 0.00045 0.00026
Bi1 0.00042 0.00191 0.00734
Bi2 -0.00002 -0.00155 -0.00100
Bi3 -0.00097 0.00350 -0.00077
Bi4 0.00412 -0.00020 0.00499

Cl32 moved by 0.01500 -0.00003 -0.00002
Al1 0.00182 -0.00017 -0.00078
Al2 0.00037 -0.00060 -0.00351
Al3 -0.00121 0.00039 0.00156
Al4 0.00046 -0.00049 -0.00023
Al5 0.01038 -0.00367 -0.00583
Al6 -0.00010 -0.00067 0.00013
Al7 -0.00126 0.00047 -0.00094
Al8 0.00017 -0.00255 0.00138
Al9 -0.00160 0.00069 0.00033
Al10 0.00012 0.00018 -0.00066
Cl1 -0.00029 0.00002 -0.00001
Cl2 0.00110 -0.00192 -0.00024
Cl3 -0.00155 0.00357 -0.00126
Cl4 -0.00084 0.00011 0.00149
Cl5 0.00702 0.00151 -0.01005
Cl6 0.00652 0.00185 0.01214
Cl7 -0.00025 0.00034 0.00069
Cl8 0.00024 -0.00004 -0.00052
Cl9 0.00054 -0.00128 -0.00037
Cl10 -0.00041 0.00024 -0.00002
Cl11 -0.00026 0.00071 0.00041
Cl12 0.00119 -0.00011 -0.00005
Cl13 -0.00331 0.00199 -0.00011
Cl14 0.00067 -0.00114 -0.00184
Cl15 0.00224 -0.00368 -0.00044
Cl16 -0.00227 0.00063 0.00116
Cl17 -0.00006 0.00007 0.00013
Cl18 0.00111 -0.00119 -0.00138
Cl19 -0.00050 -0.00003 0.00089
Cl20 0.00035 -0.00070 -0.00021
Cl21 0.00092 -0.00041 0.00004
Cl22 -0.00069 0.00074 0.00069
Cl23 -0.00291 -0.00464 0.00242
Cl24 0.00209 -0.00065 -0.00139
Cl25 -0.00002 0.00036 0.00056
Cl26 0.00026 -0.00058 0.00056
Cl27 -0.00153 0.00033 -0.00092
Cl28 0.00047 0.00139 0.00113
Cl29 0.00014 0.00046 0.00020
Cl30 0.00081 -0.00064 -0.00044
Cl31 -0.00054 -0.00027 0.00033
Cl32 -0.03226 0.01257 0.00396
Cl33 0.00097 -0.00058 -0.00038
Cl34 -0.00061 0.00028 0.00015
Cl35 0.00077 -0.00182 0.00040
Cl36 0.00649 0.00310 -0.00186
Cl37 -0.00015 0.00103 -0.00028
Cl38 0.00059 -0.00053 -0.00051
Cl39 0.00143 -0.00057 0.00044
Cl40 -0.00109 0.00068 0.00058
Cl41 -0.00051 0.00080 0.00015
Cl42 -0.00011 -0.00009 -0.00042
Bi1 -0.00031 0.00036 0.00072
Bi2 0.00944 -0.01021 0.00099
Bi3 -0.00239 0.00290 -0.00017
Bi4 -0.00164 0.00144 0.00119

Cl32 moved by -0.01500 0.00003 0.00002
Al1 -0.00325 0.00228 -0.00093
Al2 -0.00129 0.00187 0.00332
Al3 -0.00092 0.00046 0.00187
Al4 0.00028 -0.00055 0.00058
Al5 -0.01059 0.00272 0.00755
Al6 -0.00076 -0.00086 0.00050
Al7 -0.00066 0.00106 0.00036
Al8 -0.00133 0.00272 0.00083
Al9 -0.00047 0.00161 0.00032
Al10 0.00073 -0.00005 -0.00064
Cl1 -0.00036 0.00054 -0.00005
Cl2 0.00092 -0.00176 -0.00027
Cl3 0.00114 -0.00568 0.00109
Cl4 -0.00042 0.00071 0.00083
Cl5 -0.00978 0.00059 0.00948
Cl6 -0.00443 -0.00267 -0.01291
Cl7 -0.00016 0.00025 0.00042
Cl8 0.00064 -0.00033 -0.00048
Cl9 0.00049 -0.00153 -0.00036
Cl10 -0.00075 0.00008 -0.00024
Cl11 -0.00048 0.00052 0.00040
Cl12 0.00118 -0.00091 -0.00096
Cl13 0.00191 0.00174 0.00070
Cl14 0.00092 -0.00089 -0.00200
Cl15 0.00159 -0.00310 -0.00032
Cl16 -0.00173 0.00049 0.00149
Cl17 -0.00026 -0.00096 -0.00014
Cl18 0.00079 -0.00125 -0.00129
Cl19 -0.00054 -0.00008 0.00040
Cl20 0.00023 -0.00033 -0.00031
Cl21 0.00110 -0.00014 -0.00019
Cl22 -0.00048 0.00070 0.00034
Cl23 0.00200 0.00460 -0.00150
Cl24 0.00148 -0.00095 -0.00135
Cl25 -0.00013 0.00032 0.00066
Cl26 0.00034 -0.00004 -0.00105
Cl27 0.00256 -0.00109 0.00012
Cl28 -0.00030 0.00089 0.00097
Cl29 0.00010 0.00055 0.00015
Cl30 0.00105 -0.00066 -0.00047
Cl31 0.00026 0.00049 -0.00006
Cl32 0.03343 -0.01437 -0.00472
Cl33 0.00083 -0.00076 -0.00023
Cl34 -0.00103 0.00047 0.00066
Cl35 -0.00196 0.00172 -0.00015
Cl36 -0.00115 -0.00380 -0.00071
Cl37 0.00000 0.00018 0.00015
Cl38 0.00051 -0.00063 -0.00068
Cl39 -0.00054 -0.00155 -0.00062
Cl40 0.00084 0.00029 0.00035
Cl41 -0.00021 0.00095 0.00000
Cl42 -0.00046 -0.00009 -0.00060
Bi1 -0.00040 0.00108 0.00106
Bi2 -0.00911 0.01278 -0.00256
Bi3 0.00015 0.00174 0.00004
Bi4 -0.00152 0.00066 0.00115

Cl32 moved by 0.00360 0.01456 0.00002
Al1 -0.00653 -0.00024 -0.00110
Al2 -0.00032 0.00117 0.00091
Al3 -0.00110 0.00039 0.00244
Al4 0.00010 -0.00082 0.00013
Al5 -0.00042 0.01830 0.02238
Al6 -0.00083 -0.00157 0.00148
Al7 -0.00063 0.00182 0.00134
Al8 -0.00451 -0.00113 0.00226
Al9 -0.00098 0.00139 0.00068
Al10 0.00104 0.00042 -0.00099
Cl1 -0.00049 0.00023 0.00042
Cl2 0.00097 -0.00164 -0.00039
Cl3 0.00189 0.00191 -0.00157
Cl4 -0.00454 -0.00196 -0.00008
Cl5 0.00077 -0.00078 -0.00190
Cl6 0.00245 -0.00169 0.00140
Cl7 -0.00018 0.00014 0.00044
Cl8 0.00095 0.00045 -0.00144
Cl9 0.00061 -0.00112 -0.00052
Cl10 -0.00065 0.00012 -0.00033
Cl11 -0.00071 0.00009 0.00025
Cl12 0.00122 -0.00282 -0.00171
Cl13 -0.00309 0.01369 0.00990
Cl14 0.00126 0.00005 -0.00264
Cl15 0.00130 -0.00209 -0.00027
Cl16 -0.00097 0.00074 0.00235
Cl17 -0.00009 -0.00086 -0.00012
Cl18 0.00084 -0.00126 -0.00150
Cl19 -0.00055 -0.00013 0.00009
Cl20 0.00016 -0.00014 0.00033
Cl21 0.00122 0.00003 -0.00024
Cl22 -0.00067 0.00065 -0.00036
Cl23 0.00611 0.01202 -0.00434
Cl24 0.00244 -0.00046 -0.00079
Cl25 -0.00010 0.00055 0.00087
Cl26 0.00034 -0.00038 -0.00055
Cl27 0.00404 0.00725 -0.01234
Cl28 0.00031 0.00130 0.00119
Cl29 0.00022 0.00069 0.00003
Cl30 0.00097 -0.00063 -0.00103
Cl31 0.00098 0.00144 -0.00050
Cl32 0.00492 -0.09902 -0.00558
Cl33 0.00073 -0.00119 -0.00039
Cl34 -0.00096 0.00052 0.00068
Cl35 -0.00149 0.00286 -0.00040
Cl36 0.00867 0.00338 -0.00163
Cl37 0.00043 0.00109 -0.00092
Cl38 0.00054 -0.00070 -0.00084
Cl39 0.00035 -0.00131 -0.00018
Cl40 -0.00014 -0.00018 0.00033
Cl41 -0.00018 0.00102 -0.00007
Cl42 -0.00051 -0.00011 -0.00048
Bi1 -0.00064 -0.00022 0.00262
Bi2 -0.01011 0.04897 -0.00590
Bi3 -0.00219 0.00087 -0.00162
Bi4 -0.00221 -0.00112 0.00019

Cl32 moved by -0.00360 -0.01456 -0.00002
Al1 0.00517 0.00231 -0.00060
Al2 -0.00059 0.00007 -0.00119
Al3 -0.00103 0.00046 0.00097
Al4 0.00064 -0.00022 0.00021
Al5 0.00048 -0.01915 -0.02117
Al6 -0.00002 0.00005 -0.00087
Al7 -0.00128 -0.00029 -0.00195
Al8 0.00334 0.00136 -0.00002
Al9 -0.00109 0.00088 -0.00003
Al10 -0.00020 -0.00028 -0.00031
Cl1 -0.00015 0.00032 -0.00048
Cl2 0.00105 -0.00202 -0.00013
Cl3 -0.00233 -0.00403 0.00143
Cl4 0.00335 0.00285 0.00241
Cl5 -0.00382 0.00287 0.00165
Cl6 -0.00022 0.00095 -0.00182
Cl7 -0.00023 0.00045 0.00067
Cl8 -0.00008 -0.00082 0.00044
Cl9 0.00041 -0.00170 -0.00021
Cl10 -0.00050 0.00020 0.00008
Cl11 -0.00003 0.00114 0.00057
Cl12 0.00113 0.00183 0.00071
Cl13 0.00178 -0.01038 -0.00965
Cl14 0.00032 -0.00208 -0.00120
Cl15 0.00254 -0.00470 -0.00050
Cl16 -0.00303 0.00038 0.00029
Cl17 -0.00023 -0.00001 0.00012
Cl18 0.00107 -0.00119 -0.00117
Cl19 -0.00049 0.00002 0.00120
Cl20 0.00042 -0.00090 -0.00084
Cl21 0.00080 -0.00059 0.00010
Cl22 -0.00049 0.00080 0.00141
Cl23 -0.00715 -0.01228 0.00534
Cl24 0.00113 -0.00115 -0.00196
Cl25 -0.00005 0.00013 0.00034
Cl26 0.00026 -0.00025 0.00010
Cl27 -0.00299 -0.00792 0.01129
Cl28 -0.00014 0.00097 0.00089
Cl29 0.00002 0.00032 0.00031
Cl30 0.00089 -0.00066 0.00012
Cl31 -0.00127 -0.00122 0.00078
Cl32 -0.00511 0.10021 0.00413
Cl33 0.00107 -0.00015 -0.00022
Cl34 -0.00067 0.00023 0.00012
Cl35 0.00030 -0.00296 0.00064
Cl36 -0.00324 -0.00410 -0.00096
Cl37 -0.00057 0.00010 0.00080
Cl38 0.00055 -0.00046 -0.00034
Cl39 0.00056 -0.00080 0.00001
Cl40 -0.00012 0.00115 0.00061
Cl41 -0.00055 0.00073 0.00023
Cl42 -0.00006 -0.00007 -0.00053
Bi1 -0.00008 0.00167 -0.00084
Bi2 0.01155 -0.04912 0.00534
Bi3 -0.00009 0.00381 0.00150
Bi4 -0.00096 0.00320 0.00218

Cl32 moved by 0.00007 0.00065 0.01499
Al1 0.00345 0.00267 -0.00022
Al2 -0.00048 -0.00078 -0.00601
Al3 -0.00112 0.00063 -0.00056
Al4 0.00027 -0.00052 -0.00289
Al5 -0.00207 0.00732 0.03614
Al6 -0.00034 -0.00025 -0.00207
Al7 -0.00316 0.00058 -0.00293
Al8 0.00382 0.00396 0.00206
Al9 -0.00157 -0.00010 0.00009
Al10 0.00040 -0.00048 -0.00073
Cl1 -0.00033 0.00074 -0.00072
Cl2 0.00105 -0.00111 -0.00097
Cl3 -0.00132 -0.00428 0.00064
Cl4 0.00202 0.00128 0.00224
Cl5 -0.01248 0.00062 0.00775
Cl6 0.01064 0.00213 0.01444
Cl7 -0.00014 0.00021 0.00182
Cl8 0.00005 -0.00055 0.00068
Cl9 0.00022 -0.00192 0.00011
Cl10 -0.00035 0.00043 0.00060
Cl11 -0.00012 0.00078 0.00065
Cl12 0.00294 -0.00286 0.00085
Cl13 -0.00303 0.01969 0.00175
Cl14 0.00006 -0.00164 -0.00125
Cl15 0.00217 -0.00367 -0.00072
Cl16 -0.00271 0.00017 -0.00021
Cl17 0.00026 0.00035 0.00026
Cl18 0.00096 -0.00106 -0.00076
Cl19 -0.00025 -0.00041 0.00179
Cl20 0.00027 -0.00047 -0.00107
Cl21 0.00085 -0.00043 0.00045
Cl22 -0.00025 0.00094 0.00183
Cl23 -0.00493 -0.00867 0.00431
Cl24 0.00097 -0.00129 -0.00231
Cl25 0.00003 0.00047 -0.00011
Cl26 0.00030 -0.00073 0.00147
Cl27 -0.00359 -0.01140 0.01173
Cl28 -0.00053 0.00031 -0.00008
Cl29 -0.00001 0.00038 0.00048
Cl30 0.00102 -0.00054 0.00051
Cl31 -0.00088 -0.00043 0.00087
Cl32 0.00495 -0.01054 -0.08642
Cl33 0.00149 -0.00031 -0.00024
Cl34 -0.00140 0.00063 0.00170
Cl35 -0.00016 -0.00049 -0.00003
Cl36 0.00190 -0.00125 -0.00332
Cl37 -0.00064 -0.00032 0.00129
Cl38 0.00071 -0.00068 0.00060
Cl39 0.00152 -0.00030 0.00068
Cl40 0.00011 0.00124 0.00208
Cl41 -0.00053 0.00077 0.00046
Cl42 -0.00028 0.00021 0.00041
Bi1 -0.00005 0.00191 -0.00216
Bi2 0.00239 0.00547 0.00810
Bi3 -0.00093 0.00278 0.00294
Bi4 -0.00117 0.00082 0.00397

Cl32 moved by -0.00007 -0.00065 -0.01499
Al1 -0.00492 -0.00057 -0.00150
Al2 -0.00044 0.00206 0.00584
Al3 -0.00101 0.00024 0.00399
Al4 0.00046 -0.00053 0.00326
Al5 0.00239 -0.00955 -0.03965
Al6 -0.00051 -0.00129 0.00273
Al7 0.00121 0.00096 0.00237
Al8 -0.00502 -0.00381 0.00015
Al9 -0.00049 0.00241 0.00055
Al10 0.00044 0.00062 -0.00056
Cl1 -0.00031 -0.00018 0.00066
Cl2 0.00096 -0.00257 0.00047
Cl3 0.00093 0.00221 -0.00085
Cl4 -0.00330 -0.00044 0.00006
Cl5 0.00976 0.00149 -0.00818
Cl6 -0.00876 -0.00296 -0.01527
Cl7 -0.00027 0.00039 -0.00072
Cl8 0.00083 0.00019 -0.00170
Cl9 0.00080 -0.00090 -0.00084
Cl10 -0.00081 -0.00011 -0.00086
Cl11 -0.00062 0.00045 0.00016
Cl12 -0.00052 0.00175 -0.00175
Cl13 0.00165 -0.01626 -0.00125
Cl14 0.00153 -0.00038 -0.00259
Cl15 0.00166 -0.00312 -0.00004
Cl16 -0.00128 0.00095 0.00287
Cl17 -0.00058 -0.00124 -0.00027
Cl18 0.00095 -0.00139 -0.00190
Cl19 -0.00078 0.00030 -0.00051
Cl20 0.00031 -0.00056 0.00055
Cl21 0.00118 -0.00012 -0.00060
Cl22 -0.00091 0.00050 -0.00080
Cl23 0.00404 0.00869 -0.00340
Cl24 0.00261 -0.00031 -0.00043
Cl25 -0.00018 0.00021 0.00134
Cl26 0.00031 0.00011 -0.00196
Cl27 0.00469 0.01098 -0.01287
Cl28 0.00071 0.00198 0.00218
Cl29 0.00025 0.00063 -0.00014
Cl30 0.00084 -0.00076 -0.00143
Cl31 0.00061 0.00066 -0.00062
Cl32 -0.00433 0.01038 0.09104
Cl33 0.00032 -0.00103 -0.00037
Cl34 -0.00025 0.00013 -0.00088
Cl35 -0.00099 0.00033 0.00030
Cl36 0.00330 0.00040 0.00079
Cl37 0.00049 0.00152 -0.00142
Cl38 0.00038 -0.00049 -0.00178
Cl39 -0.00064 -0.00183 -0.00086
Cl40 -0.00036 -0.00027 -0.00116
Cl41 -0.00020 0.00098 -0.00031
Cl42 -0.00029 -0.00039 -0.00143
Bi1 -0.00066 -0.00047 0.00396
Bi2 -0.00185 -0.00312 -0.00963
Bi3 -0.00131 0.00185 -0.00308
Bi4 -0.00199 0.00130 -0.00164

Cl33 moved by 0.01500 -0.00003 -0.00002
Al1 -0.00163 0.00149 -0.00095
Al2 -0.00083 0.00122 -0.00068
Al3 -0.00034 -0.00201 0.00217
Al4 -0.00490 -0.00069 -0.00014
Al5 -0.00033 0.00001 -0.00012
Al6 -0.00162 0.00031 0.00055
Al7 0.01390 -0.01409 0.00315
Al8 0.00012 0.00001 0.00103
Al9 -0.00064 0.00126 0.00039
Al10 0.05686 -0.00330 0.00103
Cl1 0.00821 0.00055 -0.01169
Cl2 0.00097 -0.00173 -0.00041
Cl3 0.00091 -0.00067 0.00001
Cl4 -0.00216 0.00334 0.00312
Cl5 -0.00163 0.00086 -0.00008
Cl6 0.00144 -0.00051 -0.00011
Cl7 0.00009 -0.00003 0.00090
Cl8 0.00059 -0.00043 -0.00064
Cl9 0.00061 -0.00097 -0.00052
Cl10 -0.00118 0.00044 -0.00008
Cl11 0.01450 -0.02187 0.00552
Cl12 0.01534 0.01312 0.00134
Cl13 -0.00044 0.00155 0.00165
Cl14 0.00075 -0.00093 -0.00213
Cl15 0.00215 -0.00194 -0.00062
Cl16 -0.00165 0.00056 0.00152
Cl17 -0.00003 -0.00055 0.00004
Cl18 0.00048 -0.00095 -0.00193
Cl19 -0.00139 0.00046 0.00066
Cl20 0.00662 0.01012 -0.00447
Cl21 0.00208 -0.00007 -0.00012
Cl22 -0.00064 -0.00039 -0.00048
Cl23 -0.00007 0.00056 0.00047
Cl24 0.00220 -0.00084 -0.00151
Cl25 -0.00010 0.00040 0.00050
Cl26 0.00124 -0.00049 0.00057
Cl27 0.00061 -0.00045 -0.00034
Cl28 -0.00063 0.00093 0.00020
Cl29 -0.00011 0.00078 0.00011
Cl30 0.00108 -0.00072 -0.00051
Cl31 0.00024 -0.00062 0.00012
Cl32 0.00055 -0.00089 0.00016
Cl33 -0.12190 0.01164 -0.00051
Cl34 0.00107 0.00061 0.00074
Cl35 -0.00036 0.00041 -0.00003
Cl36 0.00171 -0.00057 -0.00084
Cl37 -0.00017 0.00080 -0.00029
Cl38 -0.00089 0.00342 -0.00394
Cl39 0.00037 -0.00132 -0.00003
Cl40 0.00023 0.00032 0.00067
Cl41 0.00162 0.00064 -0.00015
Cl42 0.01014 0.00263 0.00648
Bi1 -0.00005 0.00017 0.00183
Bi2 -0.00230 -0.00123 -0.00668
Bi3 0.00137 -0.00070 0.00366
Bi4 -0.00207 0.00036 0.00141

Cl33 moved by -0.01500 0.00003 0.00002
Al1 0.00023 0.00060 -0.00076
Al2 -0.00008 0.00006 0.00049
Al3 -0.00179 0.00281 0.00127
Al4 0.00565 -0.00035 0.00052
Al5 0.00025 -0.00107 0.00165
Al6 0.00077 -0.00186 0.00008
Al7 -0.01591 0.01568 -0.00375
Al8 -0.00130 0.00016 0.00120
Al9 -0.00142 0.00104 0.00026
Al10 -0.05024 0.00370 -0.00234
Cl1 -0.00870 -0.00003 0.01140
Cl2 0.00104 -0.00194 -0.00010
Cl3 -0.00129 -0.00135 -0.00022
Cl4 0.00096 -0.00235 -0.00070
Cl5 -0.00130 0.00126 -0.00026
Cl6 0.00071 -0.00028 -0.00045
Cl7 -0.00050 0.00061 0.00020
Cl8 0.00028 0.00006 -0.00037
Cl9 0.00043 -0.00183 -0.00021
Cl10 0.00002 -0.00013 -0.00018
Cl11 -0.01503 0.02264 -0.00459
Cl12 -0.01323 -0.01445 -0.00231
Cl13 -0.00094 0.00206 -0.00110
Cl14 0.00083 -0.00109 -0.00171
Cl15 0.00168 -0.00484 -0.00014
Cl16 -0.00235 0.00056 0.00114
Cl17 -0.00030 -0.00033 -0.00005
Cl18 0.00141 -0.00149 -0.00075
Cl19 0.00035 -0.00055 0.00063
Cl20 -0.00595 -0.01099 0.00392
Cl21 -0.00006 -0.00048 -0.00002
Cl22 -0.00052 0.00182 0.00151
Cl23 -0.00088 -0.00064 0.00046
Cl24 0.00138 -0.00076 -0.00124
Cl25 -0.00005 0.00028 0.00072
Cl26 -0.00063 -0.00014 -0.00104
Cl27 0.00044 -0.00025 -0.00052
Cl28 0.00081 0.00136 0.00189
Cl29 0.00035 0.00023 0.00023
Cl30 0.00078 -0.00057 -0.00040
Cl31 -0.00053 0.00086 0.00014
Cl32 0.00041 -0.00051 -0.00103
Cl33 0.11768 -0.01293 -0.00014
Cl34 -0.00271 0.00014 0.00005
Cl35 -0.00080 -0.00056 0.00029
Cl36 0.00353 -0.00026 -0.00171
Cl37 0.00003 0.00040 0.00016
Cl38 0.00200 -0.00447 0.00262
Cl39 0.00052 -0.00080 -0.00014
Cl40 -0.00049 0.00064 0.00025
Cl41 -0.00240 0.00112 0.00033
Cl42 -0.01055 -0.00275 -0.00732
Bi1 -0.00067 0.00126 -0.00005
Bi2 0.00277 0.00361 0.00508
Bi3 -0.00363 0.00532 -0.00379
Bi4 -0.00108 0.00175 0.00093

Cl33 moved by 0.00360 0.01456 0.00002
Al1 -0.00098 -0.00056 -0.00088
Al2 -0.00062 0.00152 -0.00014
Al3 -0.00122 -0.00370 0.00312
Al4 -0.00298 0.00039 0.00026
Al5 -0.00006 0.00046 0.00036
Al6 0.00010 -0.00129 0.00037
Al7 -0.00064 0.04714 -0.00888
Al8 0.00018 0.00080 0.00228
Al9 -0.00031 0.00136 0.00107
Al10 -0.00085 0.01374 -0.00208
Cl1 0.00196 -0.00160 -0.00305
Cl2 0.00092 -0.00155 -0.00043
Cl3 0.00088 -0.00029 -0.00016
Cl4 0.00142 0.01351 0.01104
Cl5 -0.00173 0.00051 -0.00014
Cl6 0.00127 -0.00058 -0.00025
Cl7 0.00009 -0.00056 0.00062
Cl8 0.00042 0.00064 -0.00071
Cl9 0.00127 -0.00031 -0.00070
Cl10 -0.00105 0.00031 -0.00060
Cl11 -0.01802 0.00835 -0.00233
Cl12 0.01410 0.00882 0.00063
Cl13 -0.00055 0.00140 0.00148
Cl14 0.00067 -0.00079 -0.00186
Cl15 0.00211 -0.00158 -0.00049
Cl16 -0.00188 0.00079 0.00153
Cl17 -0.00019 -0.00054 -0.00004
Cl18 0.00054 -0.00072 -0.00244
Cl19 -0.00054 0.00151 -0.00017
Cl20 0.01504 0.01594 -0.00784
Cl21 0.00170 -0.00001 -0.00017
Cl22 -0.00181 0.00518 0.00404
Cl23 -0.00025 0.00078 0.00035
Cl24 0.00195 -0.00047 -0.00126
Cl25 -0.00016 0.00063 0.00040
Cl26 0.00092 -0.00074 0.00059
Cl27 0.00032 -0.00070 -0.00046
Cl28 -0.00039 0.00056 -0.00043
Cl29 0.00041 0.00128 -0.00014
Cl30 0.00084 -0.00052 -0.00022
Cl31 -0.00031 0.00088 0.00006
Cl32 0.00058 -0.00128 0.00008
Cl33 -0.01627 -0.11602 0.01439
Cl34 0.00007 -0.00048 0.00040
Cl35 0.00028 0.00064 -0.00025
Cl36 0.00235 -0.00047 -0.00271
Cl37 -0.00021 0.00079 -0.00031
Cl38 0.00123 0.00784 -0.01126
Cl39 0.00024 -0.00146 -0.00006
Cl40 0.00005 0.00027 0.00048
Cl41 -0.00009 0.00057 0.00009
Cl42 0.00762 0.00027 0.00375
Bi1 -0.00098 -0.00083 -0.00029
Bi2 -0.00405 -0.00002 -0.00519
Bi3 -0.00163 0.00085 0.00736
Bi4 -0.00176 -0.00065 0.00119

Cl33 moved by -0.00360 -0.01456 -0.00002
Al1 -0.00043 0.00266 -0.00084
Al2 -0.00029 -0.00025 -0.00005
Al3 -0.00091 0.00456 0.00031
Al4 0.00375 -0.00143 0.00011
Al5 -0.00001 -0.00152 0.00117
Al6 -0.00094 -0.00024 0.00027
Al7 -0.00142 -0.05084 0.00956
Al8 -0.00137 -0.00064 -0.00005
Al9 -0.00175 0.00093 -0.00042
Al10 0.00201 -0.01364 0.00077
Cl1 -0.00270 0.00213 0.00312
Cl2 0.00110 -0.00213 -0.00008
Cl3 -0.00127 -0.00174 -0.00005
Cl4 -0.00267 -0.01296 -0.00898
Cl5 -0.00120 0.00161 -0.00020
Cl6 0.00088 -0.00020 -0.00031
Cl7 -0.00050 0.00115 0.00049
Cl8 0.00045 -0.00101 -0.00030
Cl9 -0.00024 -0.00250 -0.00003
Cl10 -0.00011 0.00001 0.00034
Cl11 0.01745 -0.00706 0.00317
Cl12 -0.01207 -0.01004 -0.00161
Cl13 -0.00083 0.00222 -0.00093
Cl14 0.00091 -0.00124 -0.00197
Cl15 0.00172 -0.00522 -0.00027
Cl16 -0.00212 0.00033 0.00112
Cl17 -0.00014 -0.00034 0.00003
Cl18 0.00136 -0.00173 -0.00022
Cl19 -0.00049 -0.00160 0.00146
Cl20 -0.01401 -0.01656 0.00718
Cl21 0.00032 -0.00054 0.00003
Cl22 0.00060 -0.00359 -0.00289
Cl23 -0.00069 -0.00087 0.00059
Cl24 0.00163 -0.00114 -0.00148
Cl25 0.00001 0.00005 0.00082
Cl26 -0.00032 0.00012 -0.00108
Cl27 0.00071 0.00000 -0.00040
Cl28 0.00057 0.00172 0.00253
Cl29 -0.00017 -0.00027 0.00048
Cl30 0.00101 -0.00078 -0.00069
Cl31 0.00002 -0.00067 0.00021
Cl32 0.00037 -0.00011 -0.00095
Cl33 0.01773 0.11991 -0.01633
Cl34 -0.00171 0.00122 0.00039
Cl35 -0.00143 -0.00081 0.00050
Cl36 0.00289 -0.00035 0.00016
Cl37 0.00006 0.00041 0.00018
Cl38 -0.00013 -0.00904 0.01024
Cl39 0.00065 -0.00066 -0.00011
Cl40 -0.00031 0.00070 0.00044
Cl41 -0.00063 0.00117 0.00006
Cl42 -0.00820 -0.00048 -0.00476
Bi1 0.00027 0.00228 0.00206
Bi2 0.00460 0.00239 0.00359
Bi3 -0.00063 0.00385 -0.00747
Bi4 -0.00140 0.00277 0.00116

Cl33 moved by 0.00007 0.00065 0.01499
Al1 -0.00077 0.00099 -0.00035
Al2 -0.00069 0.00090 -0.00092
Al3 -0.00130 0.00451 0.00158
Al4 -0.00240 -0.00032 0.00121
Al5 -0.00014 -0.00061 0.00010
Al6 -0.00090 -0.00056 0.00076
Al7 0.00007 -0.00627 0.01011
Al8 -0.00089 -0.00003 -0.00005
Al9 -0.00170 0.00135 -0.00086
Al10 0.00285 -0.00117 0.00914
Cl1 -0.01021 0.00077 0.00848
Cl2 0.00105 -0.00194 0.00038
Cl3 0.00026 -0.00094 -0.00033
Cl4 0.00054 0.00954 0.00517
Cl5 -0.00137 0.00108 -0.00006
Cl6 0.00110 -0.00033 0.00014
Cl7 -0.00002 0.00011 0.00063
Cl8 0.00047 -0.00021 -0.00082
Cl9 -0.00022 -0.00222 -0.00016
Cl10 -0.00006 -0.00005 0.00012
Cl11 0.00414 -0.00335 -0.00271
Cl12 0.00039 -0.00120 -0.00230
Cl13 -0.00069 0.00177 0.00039
Cl14 0.00081 -0.00116 -0.00151
Cl15 0.00161 -0.00383 -0.00008
Cl16 -0.00211 0.00057 0.00129
Cl17 -0.00013 -0.00050 0.00017
Cl18 0.00143 -0.00166 0.00000
Cl19 -0.00056 -0.00069 -0.00020
Cl20 -0.00227 -0.00351 -0.00088
Cl21 0.00146 0.00003 -0.00024
Cl22 -0.00107 0.00332 0.00150
Cl23 -0.00034 0.00004 0.00037
Cl24 0.00164 -0.00081 -0.00145
Cl25 -0.00002 0.00017 0.00106
Cl26 0.00084 -0.00038 0.00057
Cl27 0.00059 -0.00031 -0.00027
Cl28 0.00033 0.00124 0.00153
Cl29 -0.00001 0.00032 0.00019
Cl30 0.00092 -0.00071 -0.00055
Cl31 -0.00003 0.00000 -0.00009
Cl32 0.00041 -0.00079 -0.00035
Cl33 0.00073 0.00989 -0.04567
Cl34 -0.00072 0.00033 -0.00056
Cl35 -0.00089 -0.00050 0.00027
Cl36 0.00294 -0.00076 0.00034
Cl37 -0.00006 0.00040 0.00031
Cl38 -0.00037 -0.01369 0.01112
Cl39 0.00060 -0.00114 0.00005
Cl40 -0.00010 0.00050 0.00079
Cl41 -0.00053 0.00095 0.00025
Cl42 0.00946 0.00170 0.00368
Bi1 0.00005 0.00145 0.00050
Bi2 -0.00180 0.00135 -0.00035
Bi3 -0.00141 0.00501 -0.00190
Bi4 -0.00095 0.00138 0.00045

Cl33 moved by -0.00007 -0.00065 -0.01499
Al1 -0.00064 0.00108 -0.00136
Al2 -0.00022 0.00037 0.00073
Al3 -0.00084 -0.00363 0.00187
Al4 0.00315 -0.00071 -0.00084
Al5 0.00007 -0.00044 0.00143
Al6 0.00005 -0.00098 -0.00014
Al7 -0.00209 0.00795 -0.01088
Al8 -0.00030 0.00020 0.00229
Al9 -0.00037 0.00094 0.00151
Al10 -0.00235 0.00141 -0.01051
Cl1 0.00981 -0.00026 -0.00867
Cl2 0.00096 -0.00174 -0.00088
Cl3 -0.00064 -0.00108 0.00012
Cl4 -0.00178 -0.00882 -0.00287
Cl5 -0.00156 0.00104 -0.00029
Cl6 0.00105 -0.00045 -0.00070
Cl7 -0.00039 0.00048 0.00048
Cl8 0.00040 -0.00015 -0.00019
Cl9 0.00124 -0.00060 -0.00057
Cl10 -0.00108 0.00037 -0.00038
Cl11 -0.00503 0.00472 0.00346
Cl12 0.00203 0.00022 0.00130
Cl13 -0.00069 0.00184 0.00016
Cl14 0.00077 -0.00087 -0.00234
Cl15 0.00222 -0.00296 -0.00069
Cl16 -0.00189 0.00056 0.00137
Cl17 -0.00019 -0.00038 -0.00017
Cl18 0.00048 -0.00079 -0.00266
Cl19 -0.00047 0.00060 0.00148
Cl20 0.00285 0.00244 0.00040
Cl21 0.00056 -0.00058 0.00009
Cl22 -0.00010 -0.00182 -0.00045
Cl23 -0.00061 -0.00012 0.00057
Cl24 0.00194 -0.00079 -0.00129
Cl25 -0.00013 0.00051 0.00016
Cl26 -0.00023 -0.00024 -0.00104
Cl27 0.00045 -0.00039 -0.00059
Cl28 -0.00015 0.00105 0.00056
Cl29 0.00025 0.00069 0.00016
Cl30 0.00094 -0.00059 -0.00036
Cl31 -0.00025 0.00023 0.00036
Cl32 0.00054 -0.00061 -0.00052
Cl33 0.00126 -0.01125 0.04515
Cl34 -0.00093 0.00042 0.00135
Cl35 -0.00027 0.00035 -0.00001
Cl36 0.00230 -0.00004 -0.00294
Cl37 -0.00009 0.00080 -0.00044
Cl38 0.00143 0.01221 -0.01202
Cl39 0.00030 -0.00097 -0.00022
Cl40 -0.00016 0.00046 0.00012
Cl41 -0.00022 0.00080 -0.00008
Cl42 -0.00986 -0.00185 -0.00462
Bi1 -0.00076 0.00000 0.00129
Bi2 0.00231 0.00101 -0.00128
Bi3 -0.00085 -0.00038 0.00177
Bi4 -0.00220 0.00073 0.00188

Cl34 moved by 0.01500 -0.00003 -0.00002
Al1 -0.00054 -0.00044 0.00009
Al2 0.00036 -0.00010 -0.00251
Al3 -0.00127 0.00014 0.00238
Al4 0.01613 -0.00482 -0.01400
Al5 -0.00022 -0.00071 0.00074
Al6 -0.00235 -0.00601 0.00062
Al7 -0.00664 0.00040 -0.00048
Al8 -0.00143 0.00012 0.00055
Al9 -0.00050 0.00096 0.00010
Al10 0.05310 -0.00133 -0.00476
Cl1 0.00661 0.00111 0.01105
Cl2 0.00092 -0.00175 -0.00007
Cl3 0.00012 -0.00140 -0.00027
Cl4 0.00051 0.00059 0.00153
Cl5 -0.00105 0.00119 -0.00015
Cl6 0.00090 -0.00033 -0.00011
Cl7 -0.00187 -0.00071 0.00546
Cl8 0.00057 0.00028 -0.00055
Cl9 0.00088 -0.00138 -0.00045
Cl10 -0.00080 0.00015 -0.00024
Cl11 0.01184 0.00938 -0.00097
Cl12 0.00364 -0.00113 -0.00070
Cl13 -0.00067 0.00169 0.00014
Cl14 0.00088 -0.00122 -0.00158
Cl15 0.00142 -0.00430 -0.00010
Cl16 -0.00233 0.00059 0.00090
Cl17 -0.00066 -0.00077 0.00053
Cl18 0.00096 -0.00120 -0.00134
Cl19 0.00046 0.00057 0.00015
Cl20 0.00875 -0.00968 0.00475
Cl21 -0.00052 0.00342 0.00169
Cl22 0.00084 0.00137 0.00072
Cl23 0.00020 0.00000 0.00032
Cl24 0.00126 -0.00066 -0.00155
Cl25 -0.00017 0.00035 0.00071
Cl26 -0.00068 -0.00004 0.00017
Cl27 0.00074 -0.00024 -0.00041
Cl28 0.00064 0.00141 0.00219
Cl29 0.00046 0.00041 0.00010
Cl30 0.00165 0.00006 0.00017
Cl31 0.00103 0.00288 -0.00071
Cl32 0.00069 -0.00090 -0.00101
Cl33 0.00280 -0.00022 -0.00022
Cl34 -0.12021 0.00369 0.01122
Cl35 -0.00127 -0.00026 0.00028
Cl36 0.00309 -0.00037 -0.00095
Cl37 0.00015 0.00044 0.00016
Cl38 0.00090 -0.00046 -0.00113
Cl39 -0.00025 -0.00084 0.00018
Cl40 0.00002 0.00066 0.00098
Cl41 0.01233 0.00773 0.01066
Cl42 0.01339 -0.00680 -0.02129
Bi1 -0.00199 0.00096 0.00026
Bi2 -0.00110 0.00212 0.00021
Bi3 -0.00119 0.00429 -0.00462
Bi4 -0.00052 0.00109 0.00116

Cl34 moved by -0.01500 0.00003 0.00002
Al1 -0.00085 0.00253 -0.00181
Al2 -0.00127 0.00138 0.00238
Al3 -0.00086 0.00072 0.00103
Al4 -0.01530 0.00377 0.01431
Al5 0.00015 -0.00034 0.00081
Al6 0.00156 0.00446 0.00000
Al7 0.00471 0.00111 -0.00012
Al8 0.00024 0.00004 0.00168
Al9 -0.00158 0.00133 0.00056
Al10 -0.05819 0.00151 0.00326
Cl1 -0.00734 -0.00059 -0.01127
Cl2 0.00109 -0.00192 -0.00045
Cl3 -0.00051 -0.00062 0.00006
Cl4 -0.00175 0.00026 0.00078
Cl5 -0.00188 0.00094 -0.00020
Cl6 0.00126 -0.00045 -0.00046
Cl7 0.00144 0.00135 -0.00452
Cl8 0.00030 -0.00065 -0.00045
Cl9 0.00014 -0.00144 -0.00029
Cl10 -0.00035 0.00016 -0.00001
Cl11 -0.01277 -0.00837 0.00183
Cl12 -0.00121 0.00009 -0.00030
Cl13 -0.00071 0.00192 0.00040
Cl14 0.00071 -0.00081 -0.00226
Cl15 0.00242 -0.00248 -0.00067
Cl16 -0.00167 0.00053 0.00175
Cl17 0.00034 -0.00010 -0.00055
Cl18 0.00094 -0.00125 -0.00133
Cl19 -0.00150 -0.00069 0.00115
Cl20 -0.00831 0.00886 -0.00533
Cl21 0.00248 -0.00410 -0.00190
Cl22 -0.00200 0.00008 0.00031
Cl23 -0.00114 -0.00008 0.00061
Cl24 0.00232 -0.00094 -0.00119
Cl25 0.00002 0.00033 0.00051
Cl26 0.00128 -0.00059 -0.00066
Cl27 0.00030 -0.00046 -0.00046
Cl28 -0.00046 0.00088 -0.00010
Cl29 -0.00022 0.00060 0.00025
Cl30 0.00020 -0.00136 -0.00108
Cl31 -0.00128 -0.00260 0.00097
Cl32 0.00027 -0.00050 0.00013
Cl33 -0.00098 -0.00112 -0.00038
Cl34 0.12472 -0.00310 -0.01048
Cl35 0.00011 0.00010 -0.00002
Cl36 0.00215 -0.00045 -0.00159
Cl37 -0.00030 0.00076 -0.00029
Cl38 0.00019 -0.00071 -0.00005
Cl39 0.00115 -0.00128 -0.00036
Cl40 -0.00028 0.00031 -0.00007
Cl41 -0.01283 -0.00586 -0.01023
Cl42 -0.01414 0.00675 0.02069
Bi1 0.00128 0.00047 0.00153
Bi2 0.00163 0.00026 -0.00182
Bi3 -0.00107 0.00035 0.00450
Bi4 -0.00264 0.00102 0.00119

Cl34 moved by 0.00360 0.01456 0.00002
Al1 -0.00060 -0.00003 0.00005
Al2 -0.00072 0.00200 0.00090
Al3 -0.00115 -0.00025 0.00234
Al4 0.00326 0.01047 0.00919
Al5 -0.00010 -0.00038 0.00062
Al6 -0.00413 -0.00238 0.00126
Al7 -0.00559 0.00137 -0.00026
Al8 -0.00066 0.00032 0.00063
Al9 -0.00123 0.00102 0.00009
Al10 0.00921 0.00866 0.00022
Cl1 0.00468 -0.00126 0.00643
Cl2 0.00101 -0.00179 -0.00012
Cl3 -0.00015 0.00055 0.00028
Cl4 0.00010 0.00057 0.00168
Cl5 -0.00147 0.00094 -0.00011
Cl6 0.00109 -0.00046 -0.00013
Cl7 -0.00078 0.00133 -0.00800
Cl8 0.00077 0.00034 -0.00099
Cl9 0.00067 -0.00117 -0.00047
Cl10 -0.00061 0.00022 -0.00007
Cl11 0.01426 0.00823 -0.00122
Cl12 0.00121 -0.00038 -0.00072
Cl13 -0.00069 0.00180 0.00031
Cl14 0.00080 -0.00109 -0.00161
Cl15 0.00180 -0.00379 -0.00029
Cl16 -0.00207 0.00071 0.00125
Cl17 -0.00001 -0.00009 -0.00032
Cl18 0.00097 -0.00113 -0.00129
Cl19 0.00032 0.00102 -0.00006
Cl20 -0.00610 0.00321 -0.00298
Cl21 0.00409 0.01377 0.00844
Cl22 -0.00018 0.00101 0.00061
Cl23 -0.00038 0.00037 0.00024
Cl24 0.00167 -0.00079 -0.00151
Cl25 -0.00006 0.00045 0.00063
Cl26 0.00013 -0.00118 0.00040
Cl27 0.00051 -0.00047 -0.00037
Cl28 0.00016 0.00095 0.00099
Cl29 0.00028 0.00081 0.00002
Cl30 0.00171 -0.00031 0.00008
Cl31 0.00140 0.00185 -0.00084
Cl32 0.00043 -0.00058 -0.00034
Cl33 0.00159 -0.00146 -0.00029
Cl34 -0.02695 -0.04697 -0.01867
Cl35 -0.00049 -0.00021 0.00015
Cl36 0.00275 -0.00047 -0.00116
Cl37 -0.00006 0.00057 0.00022
Cl38 0.00094 -0.00061 -0.00126
Cl39 0.00057 -0.00115 -0.00006
Cl40 -0.00035 0.00038 0.00026
Cl41 0.00569 0.00206 0.00453
Cl42 -0.00332 -0.00381 -0.00057
Bi1 -0.00115 0.00031 0.00037
Bi2 -0.00014 0.00089 -0.00046
Bi3 -0.00157 0.00501 0.00081
Bi4 -0.00136 0.00103 0.00121

Cl34 moved by -0.00360 -0.01456 -0.00002
Al1 -0.00080 0.00213 -0.00176
Al2 -0.00018 -0.00073 -0.00107
Al3 -0.00097 0.00111 0.00108
Al4 -0.00244 -0.01165 -0.00864
Al5 0.00003 -0.00068 0.00093
Al6 0.00326 0.00085 -0.00061
Al7 0.00369 0.00013 -0.00033
Al8 -0.00053 -0.00016 0.00161
Al9 -0.00084 0.00126 0.00056
Al10 -0.00834 -0.00843 -0.00163
Cl1 -0.00536 0.00187 -0.00651
Cl2 0.00100 -0.00189 -0.00039
Cl3 -0.00023 -0.00264 -0.00052
Cl4 -0.00136 0.00028 0.00063
Cl5 -0.00145 0.00119 -0.00024
Cl6 0.00106 -0.00033 -0.00044
Cl7 0.00038 -0.00071 0.00915
Cl8 0.00011 -0.00070 -0.00002
Cl9 0.00035 -0.00164 -0.00026
Cl10 -0.00055 0.00010 -0.00019
Cl11 -0.01537 -0.00721 0.00210
Cl12 0.00115 -0.00062 -0.00028
Cl13 -0.00068 0.00181 0.00024
Cl14 0.00079 -0.00094 -0.00223
Cl15 0.00204 -0.00299 -0.00048
Cl16 -0.00193 0.00041 0.00140
Cl17 -0.00032 -0.00079 0.00031
Cl18 0.00093 -0.00132 -0.00138
Cl19 -0.00137 -0.00114 0.00136
Cl20 0.00662 -0.00424 0.00246
Cl21 -0.00203 -0.01394 -0.00831
Cl22 -0.00098 0.00044 0.00043
Cl23 -0.00057 -0.00046 0.00070
Cl24 0.00190 -0.00082 -0.00123
Cl25 -0.00009 0.00023 0.00059
Cl26 0.00047 0.00055 -0.00089
Cl27 0.00054 -0.00022 -0.00050
Cl28 0.00002 0.00134 0.00111
Cl29 -0.00003 0.00020 0.00033
Cl30 0.00015 -0.00098 -0.00099
Cl31 -0.00162 -0.00158 0.00109
Cl32 0.00052 -0.00082 -0.00054
Cl33 0.00022 0.00013 -0.00031
Cl34 0.02536 0.04759 0.01920
Cl35 -0.00067 0.00006 0.00011
Cl36 0.00249 -0.00035 -0.00139
Cl37 -0.00009 0.00063 -0.00035
Cl38 0.00015 -0.00055 0.00008
Cl39 0.00032 -0.00096 -0.00011
Cl40 0.00010 0.00059 0.00065
Cl41 -0.00638 -0.00032 -0.00432
Cl42 0.00292 0.00356 -0.00062
Bi1 0.00043 0.00114 0.00142
Bi2 0.00067 0.00150 -0.00116
Bi3 -0.00070 -0.00039 -0.00097
Bi4 -0.00180 0.00108 0.00113

Cl34 moved by 0.00007 0.00065 0.01499
Al1 -0.00106 -0.00020 0.00061
Al2 -0.00021 -0.00036 -0.00575
Al3 -0.00107 -0.00005 0.00227
Al4 -0.00232 0.01333 0.05615
Al5 -0.00044 -0.00062 -0.00167
Al6 -0.00298 -0.00301 0.00263
Al7 -0.00175 0.00066 0.00127
Al8 -0.00128 0.00025 -0.00098
Al9 -0.00013 0.00205 -0.00128
Al10 -0.01421 0.00233 0.01490
Cl1 0.01344 0.00015 0.01506
Cl2 0.00088 -0.00218 0.00090
Cl3 -0.00050 0.00065 -0.00006
Cl4 -0.00059 0.00039 0.00073
Cl5 -0.00130 0.00104 0.00029
Cl6 0.00126 -0.00029 0.00074
Cl7 0.00093 -0.00700 0.01897
Cl8 0.00081 0.00038 -0.00158
Cl9 0.00069 -0.00134 -0.00042
Cl10 -0.00083 0.00014 -0.00006
Cl11 0.00061 0.00083 -0.00114
Cl12 0.00090 -0.00058 -0.00080
Cl13 -0.00059 0.00172 0.00093
Cl14 0.00084 -0.00122 -0.00115
Cl15 0.00142 -0.00483 0.00001
Cl16 -0.00205 0.00084 0.00148
Cl17 -0.00080 -0.00145 0.00135
Cl18 0.00095 -0.00116 -0.00097
Cl19 -0.00037 0.00034 -0.00017
Cl20 0.00449 -0.00451 -0.00041
Cl21 0.00369 0.00946 0.00337
Cl22 -0.00031 0.00121 0.00045
Cl23 -0.00039 0.00017 0.00026
Cl24 0.00175 -0.00066 -0.00146
Cl25 -0.00023 0.00008 0.00136
Cl26 0.00036 -0.00015 0.00141
Cl27 0.00060 -0.00037 -0.00002
Cl28 0.00062 0.00123 0.00221
Cl29 0.00012 0.00086 0.00005
Cl30 0.00142 -0.00032 -0.00018
Cl31 -0.00022 -0.00019 -0.00112
Cl32 0.00023 -0.00034 0.00083
Cl33 0.00127 -0.00079 -0.00126
Cl34 0.00938 -0.02453 -0.12121
Cl35 -0.00089 -0.00106 0.00060
Cl36 0.00333 -0.00039 -0.00051
Cl37 -0.00003 0.00067 0.00093
Cl38 0.00073 -0.00076 -0.00136
Cl39 -0.00019 -0.00151 0.00049
Cl40 0.00055 0.00068 0.00188
Cl41 0.00822 0.00429 0.00454
Cl42 -0.02199 0.00522 0.01255
Bi1 -0.00047 0.00031 -0.00021
Bi2 0.00119 0.00068 -0.00117
Bi3 -0.00258 0.00756 -0.00409
Bi4 -0.00091 0.00235 -0.00017

Cl34 moved by -0.00007 -0.00065 -0.01499
Al1 -0.00034 0.00229 -0.00233
Al2 -0.00069 0.00160 0.00554
Al3 -0.00106 0.00090 0.00118
Al4 0.00339 -0.01263 -0.05054
Al5 0.00037 -0.00043 0.00321
Al6 0.00213 0.00147 -0.00200
Al7 -0.00024 0.00087 -0.00187
Al8 0.00009 -0.00009 0.00321
Al9 -0.00193 0.00024 0.00194
Al10 0.01512 -0.00216 -0.01632
Cl1 -0.01442 0.00035 -0.01537
Cl2 0.00114 -0.00149 -0.00141
Cl3 0.00012 -0.00271 -0.00015
Cl4 -0.00064 0.00047 0.00160
Cl5 -0.00162 0.00109 -0.00064
Cl6 0.00089 -0.00049 -0.00130
Cl7 -0.00131 0.00733 -0.01743
Cl8 0.00007 -0.00074 0.00057
Cl9 0.00035 -0.00147 -0.00031
Cl10 -0.00032 0.00017 -0.00020
Cl11 -0.00119 0.00049 0.00194
Cl12 0.00147 -0.00042 -0.00020
Cl13 -0.00079 0.00189 -0.00037
Cl14 0.00074 -0.00081 -0.00269
Cl15 0.00241 -0.00195 -0.00078
Cl16 -0.00195 0.00029 0.00117
Cl17 0.00046 0.00056 -0.00135
Cl18 0.00095 -0.00129 -0.00170
Cl19 -0.00066 -0.00043 0.00145
Cl20 -0.00383 0.00340 -0.00003
Cl21 -0.00167 -0.00991 -0.00351
Cl22 -0.00085 0.00023 0.00058
Cl23 -0.00055 -0.00026 0.00068
Cl24 0.00182 -0.00094 -0.00128
Cl25 0.00008 0.00060 -0.00014
Cl26 0.00024 -0.00047 -0.00191
Cl27 0.00044 -0.00032 -0.00085
Cl28 -0.00044 0.00106 -0.00010
Cl29 0.00012 0.00015 0.00029
Cl30 0.00043 -0.00097 -0.00074
Cl31 -0.00007 0.00040 0.00139
Cl32 0.00075 -0.00107 -0.00173
Cl33 0.00054 -0.00055 0.00065
Cl34 -0.01102 0.02365 0.11650
Cl35 -0.00027 0.00091 -0.00035
Cl36 0.00191 -0.00043 -0.00203
Cl37 -0.00011 0.00053 -0.00106
Cl38 0.00037 -0.00040 0.00016
Cl39 0.00108 -0.00061 -0.00066
Cl40 -0.00080 0.00029 -0.00096
Cl41 -0.00883 -0.00250 -0.00432
Cl42 0.02100 -0.00531 -0.01340
Bi1 -0.00024 0.00112 0.00201
Bi2 -0.00068 0.00171 -0.00046
Bi3 0.00033 -0.00296 0.00391
Bi4 -0.00224 -0.00025 0.00250

Cl35 moved by 0.01500 -0.00003 -0.00002
Al1 -0.00317 0.00021 -0.00331
Al2 -0.00091 0.00009 0.00076
Al3 -0.00055 0.00051 0.00228
Al4 0.00092 -0.00058 0.00066
Al5 -0.00182 -0.00042 0.00038
Al6 -0.00059 -0.00048 -0.00064
Al7 -0.00118 -0.00031 -0.00001
Al8 -0.00342 -0.00140 -0.00763
Al9 -0.00079 0.00022 0.00340
Al10 0.00138 -0.00236 0.00155
Cl1 -0.00108 0.00357 -0.00184
Cl2 0.00122 0.00351 -0.00491
Cl3 0.00044 -0.00039 0.00003
Cl4 -0.00035 0.00062 0.00124
Cl5 -0.00034 0.00203 0.00041
Cl6 0.00154 -0.00043 -0.00061
Cl7 -0.00020 0.00045 0.00030
Cl8 0.00072 -0.00023 -0.00012
Cl9 0.00037 -0.00166 -0.00037
Cl10 -0.00092 0.00027 -0.00073
Cl11 -0.00044 0.00115 0.00011
Cl12 0.00139 -0.00035 -0.00040
Cl13 -0.00038 0.00196 0.00031
Cl14 0.00100 -0.00193 -0.00043
Cl15 -0.00122 -0.01020 0.00085
Cl16 0.00136 0.00572 0.00240
Cl17 0.00025 -0.00015 -0.00038
Cl18 0.00029 -0.00116 -0.00186
Cl19 -0.00055 0.00002 0.00058
Cl20 -0.00204 0.00022 -0.00581
Cl21 0.00072 -0.00048 -0.00004
Cl22 -0.00003 0.00077 0.00100
Cl23 0.00036 -0.00041 0.00089
Cl24 0.00258 -0.00009 0.00085
Cl25 -0.00010 0.00191 -0.00032
Cl26 0.00032 -0.00020 -0.00044
Cl27 0.00621 -0.00102 -0.00093
Cl28 0.00159 0.00198 0.00337
Cl29 -0.00010 0.00024 0.00016
Cl30 0.00113 -0.00074 -0.00046
Cl31 0.00017 -0.00002 0.00125
Cl32 0.00185 -0.00199 0.00004
Cl33 0.00112 0.00015 -0.00065
Cl34 -0.00150 0.00064 0.00008
Cl35 -0.08038 0.01167 0.01018
Cl36 0.02236 0.00432 0.00780
Cl37 0.00050 0.00044 0.00045
Cl38 0.00052 -0.00034 -0.00091
Cl39 0.00061 -0.00041 -0.00090
Cl40 0.00026 0.00054 0.00044
Cl41 -0.00035 0.00079 0.00012
Cl42 -0.00076 0.00019 -0.00117
Bi1 -0.00047 0.00126 -0.00039
Bi2 -0.00095 0.00143 -0.00116
Bi3 0.04585 -0.00153 -0.01042
Bi4 0.00751 -0.01762 0.00498

Cl35 moved by -0.01500 0.00003 0.00002
Al1 0.00183 0.00187 0.00157
Al2 0.00003 0.00119 -0.00096
Al3 -0.00159 0.00034 0.00113
Al4 -0.00018 -0.00046 -0.00030
Al5 0.00178 -0.00060 0.00116
Al6 -0.00025 -0.00106 0.00126
Al7 -0.00074 0.00185 -0.00059
Al8 0.00222 0.00159 0.00999
Al9 -0.00127 0.00207 -0.00287
Al10 -0.00056 0.00252 -0.00287
Cl1 0.00044 -0.00307 0.00182
Cl2 0.00081 -0.00738 0.00459
Cl3 -0.00083 -0.00164 -0.00023
Cl4 -0.00090 0.00023 0.00108
Cl5 -0.00260 0.00007 -0.00076
Cl6 0.00059 -0.00035 0.00005
Cl7 -0.00022 0.00014 0.00081
Cl8 0.00014 -0.00013 -0.00089
Cl9 0.00066 -0.00114 -0.00036
Cl10 -0.00023 0.00005 0.00048
Cl11 -0.00029 0.00007 0.00071
Cl12 0.00097 -0.00065 -0.00059
Cl13 -0.00100 0.00166 0.00024
Cl14 0.00059 -0.00008 -0.00344
Cl15 0.00503 0.00353 -0.00163
Cl16 -0.00526 -0.00440 0.00027
Cl17 -0.00060 -0.00074 0.00038
Cl18 0.00163 -0.00128 -0.00078
Cl19 -0.00049 -0.00013 0.00071
Cl20 0.00266 -0.00126 0.00539
Cl21 0.00130 -0.00007 -0.00011
Cl22 -0.00114 0.00067 0.00003
Cl23 -0.00132 0.00032 0.00006
Cl24 0.00095 -0.00151 -0.00366
Cl25 -0.00006 -0.00124 0.00155
Cl26 0.00028 -0.00043 -0.00003
Cl27 -0.00509 0.00026 -0.00004
Cl28 -0.00146 0.00028 -0.00133
Cl29 0.00035 0.00077 0.00018
Cl30 0.00072 -0.00056 -0.00045
Cl31 -0.00045 0.00025 -0.00097
Cl32 -0.00088 0.00054 -0.00089
Cl33 0.00068 -0.00150 0.00004
Cl34 -0.00012 0.00011 0.00072
Cl35 0.08295 -0.01156 -0.01063
Cl36 -0.01755 -0.00524 -0.01053
Cl37 -0.00065 0.00077 -0.00060
Cl38 0.00057 -0.00083 -0.00027
Cl39 0.00027 -0.00173 0.00076
Cl40 -0.00053 0.00042 0.00047
Cl41 -0.00038 0.00096 0.00004
Cl42 0.00020 -0.00038 0.00016
Bi1 -0.00025 0.00016 0.00221
Bi2 0.00147 0.00095 -0.00048
Bi3 -0.05175 0.00611 0.01110
Bi4 -0.01050 0.01971 -0.00269

Cl35 moved by 0.00360 0.01456 0.00002
Al1 -0.00436 0.00146 -0.00323
Al2 -0.00253 -0.00111 -0.00072
Al3 -0.00033 0.00076 0.00319
Al4 0.00082 -0.00035 0.00156
Al5 0.00006 -0.00220 -0.00022
Al6 -0.00059 0.00008 0.00032
Al7 -0.00131 -0.00064 -0.00007
Al8 -0.00228 -0.00063 -0.00350
Al9 -0.00146 0.00266 0.00940
Al10 0.00012 -0.00170 0.00306
Cl1 0.00391 0.00279 -0.00323
Cl2 0.00005 0.01499 -0.01576
Cl3 0.00072 -0.00030 -0.00010
Cl4 -0.00051 0.00080 0.00153
Cl5 -0.00123 0.00229 0.00007
Cl6 0.00141 0.00179 0.00212
Cl7 -0.00004 0.00077 -0.00015
Cl8 0.00090 -0.00061 -0.00004
Cl9 0.00015 -0.00183 -0.00045
Cl10 -0.00090 0.00015 -0.00102
Cl11 -0.00014 0.00156 -0.00017
Cl12 0.00117 -0.00028 -0.00040
Cl13 -0.00064 0.00265 0.00044
Cl14 0.00093 -0.00216 -0.00098
Cl15 -0.00547 -0.00795 0.00106
Cl16 0.00315 0.00130 0.00312
Cl17 0.00122 0.00047 -0.00073
Cl18 -0.00012 -0.00151 -0.00286
Cl19 -0.00056 0.00010 0.00054
Cl20 -0.00063 -0.00013 -0.00379
Cl21 0.00077 -0.00074 -0.00008
Cl22 -0.00029 0.00060 0.00059
Cl23 0.00032 0.00034 0.00064
Cl24 0.00423 -0.00045 0.00467
Cl25 0.00002 0.00028 -0.00189
Cl26 0.00045 -0.00003 -0.00032
Cl27 0.00088 0.00016 0.00034
Cl28 0.00321 0.00156 0.00203
Cl29 -0.00024 -0.00001 0.00012
Cl30 0.00105 -0.00081 -0.00056
Cl31 0.00031 -0.00081 0.00061
Cl32 -0.00088 0.00232 -0.00085
Cl33 0.00142 0.00015 -0.00083
Cl34 -0.00116 0.00035 -0.00063
Cl35 -0.00902 -0.08142 0.00731
Cl36 0.01325 0.00258 0.00334
Cl37 0.00024 0.00028 0.00100
Cl38 0.00051 -0.00021 -0.00118
Cl39 0.00180 0.00069 -0.00243
Cl40 -0.00007 0.00078 0.00076
Cl41 -0.00043 0.00073 0.00000
Cl42 -0.00042 0.00007 -0.00137
Bi1 -0.00019 0.00196 0.00004
Bi2 -0.00029 -0.00118 -0.00048
Bi3 -0.00952 0.00874 -0.00164
Bi4 0.00255 0.05085 0.00181

Cl35 moved by -0.00360 -0.01456 -0.00002
Al1 0.00293 0.00067 0.00150
Al2 0.00160 0.00235 0.00055
Al3 -0.00179 0.00010 0.00026
Al4 -0.00007 -0.00070 -0.00118
Al5 -0.00016 0.00111 0.00173
Al6 -0.00026 -0.00160 0.00033
Al7 -0.00060 0.00216 -0.00052
Al8 0.00111 0.00077 0.00563
Al9 -0.00061 -0.00032 -0.00863
Al10 0.00071 0.00177 -0.00437
Cl1 -0.00474 -0.00233 0.00329
Cl2 0.00195 -0.01832 0.01495
Cl3 -0.00109 -0.00173 -0.00011
Cl4 -0.00074 0.00006 0.00079
Cl5 -0.00170 -0.00014 -0.00041
Cl6 0.00076 -0.00265 -0.00275
Cl7 -0.00037 -0.00018 0.00124
Cl8 -0.00002 0.00024 -0.00097
Cl9 0.00087 -0.00099 -0.00028
Cl10 -0.00026 0.00017 0.00075
Cl11 -0.00060 -0.00033 0.00099
Cl12 0.00118 -0.00072 -0.00060
Cl13 -0.00073 0.00097 0.00012
Cl14 0.00065 0.00012 -0.00284
Cl15 0.00924 0.00114 -0.00183
Cl16 -0.00703 -0.00012 -0.00045
Cl17 -0.00153 -0.00135 0.00071
Cl18 0.00201 -0.00094 0.00017
Cl19 -0.00048 -0.00021 0.00075
Cl20 0.00120 -0.00088 0.00322
Cl21 0.00125 0.00019 -0.00007
Cl22 -0.00087 0.00084 0.00045
Cl23 -0.00126 -0.00043 0.00030
Cl24 -0.00062 -0.00112 -0.00731
Cl25 -0.00016 0.00040 0.00305
Cl26 0.00016 -0.00058 -0.00017
Cl27 0.00016 -0.00083 -0.00118
Cl28 -0.00308 0.00074 0.00008
Cl29 0.00048 0.00101 0.00023
Cl30 0.00080 -0.00049 -0.00035
Cl31 -0.00058 0.00101 -0.00036
Cl32 0.00188 -0.00373 0.00000
Cl33 0.00037 -0.00147 0.00022
Cl34 -0.00048 0.00040 0.00142
Cl35 0.00785 0.07738 -0.00656
Cl36 -0.00781 -0.00337 -0.00580
Cl37 -0.00039 0.00092 -0.00113
Cl38 0.00058 -0.00095 -0.00002
Cl39 -0.00089 -0.00278 0.00223
Cl40 -0.00018 0.00019 0.00015
Cl41 -0.00029 0.00102 0.00015
Cl42 -0.00015 -0.00025 0.00033
Bi1 -0.00052 -0.00051 0.00174
Bi2 0.00082 0.00354 -0.00115
Bi3 0.00708 -0.00421 0.00148
Bi4 -0.00557 -0.04500 0.00018

Cl35 moved by 0.00007 0.00065 0.01499
Al1 -0.00097 0.00092 -0.00044
Al2 -0.00024 0.00094 -0.00048
Al3 -0.00138 0.00048 0.00114
Al4 0.00023 -0.00050 -0.00062
Al5 0.00014 -0.00043 0.00119
Al6 -0.00042 -0.00088 -0.00022
Al7 -0.00079 0.00112 -0.00059
Al8 -0.00114 0.00076 0.00332
Al9 -0.00126 0.00254 -0.00063
Al10 0.00045 0.00095 -0.00161
Cl1 -0.00152 -0.00086 0.00052
Cl2 0.00110 -0.00314 0.00109
Cl3 -0.00013 -0.00106 -0.00018
Cl4 -0.00072 0.00033 0.00111
Cl5 -0.00137 0.00105 -0.00038
Cl6 0.00081 0.00076 0.00038
Cl7 -0.00022 0.00020 0.00086
Cl8 0.00036 -0.00015 -0.00044
Cl9 0.00055 -0.00141 -0.00030
Cl10 -0.00034 0.00005 0.00045
Cl11 -0.00043 0.00048 0.00053
Cl12 0.00114 -0.00056 -0.00054
Cl13 -0.00073 0.00181 0.00007
Cl14 0.00084 -0.00093 -0.00211
Cl15 0.00342 -0.00266 -0.00132
Cl16 -0.00230 0.00085 0.00067
Cl17 -0.00049 -0.00080 0.00020
Cl18 0.00126 -0.00130 -0.00106
Cl19 -0.00049 -0.00010 0.00084
Cl20 -0.00141 -0.00110 -0.00005
Cl21 0.00106 -0.00025 -0.00004
Cl22 -0.00058 0.00079 0.00074
Cl23 -0.00056 0.00003 0.00037
Cl24 0.00215 0.00218 -0.00272
Cl25 -0.00018 -0.00387 0.00069
Cl26 0.00030 -0.00037 -0.00013
Cl27 -0.00205 0.00021 0.00056
Cl28 0.00346 0.00070 -0.00080
Cl29 0.00023 0.00055 0.00022
Cl30 0.00095 -0.00059 -0.00027
Cl31 0.00009 0.00032 0.00059
Cl32 0.00068 -0.00116 -0.00060
Cl33 0.00076 -0.00099 -0.00017
Cl34 -0.00068 0.00035 0.00083
Cl35 0.00974 0.00110 -0.01374
Cl36 -0.00174 -0.00153 -0.00304
Cl37 -0.00005 0.00053 0.00026
Cl38 0.00055 -0.00069 -0.00034
Cl39 0.00033 -0.00132 0.00015
Cl40 -0.00023 0.00042 0.00044
Cl41 -0.00036 0.00086 0.00018
Cl42 -0.00018 -0.00005 -0.00024
Bi1 -0.00048 0.00073 0.00062
Bi2 0.00027 0.00131 -0.00045
Bi3 -0.00573 0.00289 0.00794
Bi4 -0.00171 0.00048 0.00755

Cl35 moved by -0.00007 -0.00065 -0.01499
Al1 -0.00043 0.00118 -0.00127
Al2 -0.00067 0.00033 0.00029
Al3 -0.00075 0.00037 0.00228
Al4 0.00051 -0.00054 0.00099
Al5 -0.00022 -0.00063 0.00034
Al6 -0.00043 -0.00065 0.00086
Al7 -0.00112 0.00040 0.00000
Al8 -0.00004 -0.00061 -0.00113
Al9 -0.00080 -0.00030 0.00123
Al10 0.00038 -0.00081 0.00030
Cl1 0.00084 0.00141 -0.00057
Cl2 0.00092 -0.00062 -0.00152
Cl3 -0.00025 -0.00096 -0.00003
Cl4 -0.00053 0.00053 0.00121
Cl5 -0.00155 0.00108 0.00004
Cl6 0.00135 -0.00158 -0.00096
Cl7 -0.00019 0.00039 0.00024
Cl8 0.00052 -0.00022 -0.00057
Cl9 0.00048 -0.00140 -0.00043
Cl10 -0.00082 0.00027 -0.00071
Cl11 -0.00031 0.00075 0.00029
Cl12 0.00122 -0.00044 -0.00046
Cl13 -0.00065 0.00180 0.00048
Cl14 0.00075 -0.00109 -0.00172
Cl15 0.00042 -0.00413 0.00056
Cl16 -0.00172 0.00028 0.00198
Cl17 0.00016 -0.00008 -0.00021
Cl18 0.00064 -0.00114 -0.00160
Cl19 -0.00055 -0.00001 0.00045
Cl20 0.00192 0.00006 -0.00045
Cl21 0.00096 -0.00030 -0.00011
Cl22 -0.00058 0.00066 0.00030
Cl23 -0.00039 -0.00011 0.00057
Cl24 0.00145 -0.00371 0.00000
Cl25 0.00004 0.00468 0.00046
Cl26 0.00031 -0.00025 -0.00035
Cl27 0.00317 -0.00092 -0.00145
Cl28 -0.00335 0.00156 0.00287
Cl29 0.00000 0.00046 0.00012
Cl30 0.00090 -0.00071 -0.00064
Cl31 -0.00036 -0.00010 -0.00032
Cl32 0.00027 -0.00024 -0.00027
Cl33 0.00104 -0.00035 -0.00044
Cl34 -0.00095 0.00039 -0.00003
Cl35 -0.01122 -0.00084 0.01411
Cl36 0.00706 0.00072 0.00055
Cl37 -0.00010 0.00068 -0.00040
Cl38 0.00054 -0.00047 -0.00085
Cl39 0.00056 -0.00081 -0.00031
Cl40 -0.00002 0.00055 0.00047
Cl41 -0.00036 0.00089 -0.00002
Cl42 -0.00039 -0.00013 -0.00079
Bi1 -0.00023 0.00071 0.00117
Bi2 0.00025 0.00107 -0.00118
Bi3 0.00376 0.00170 -0.00819
Bi4 -0.00144 0.00125 -0.00521

Cl36 moved by 0.01500 -0.00003 -0.00002
Al1 -0.00201 0.00151 -0.00066
Al2 -0.00169 0.00043 -0.00033
Al3 -0.00057 0.00043 0.00151
Al4 -0.00021 -0.00065 -0.00072
Al5 -0.00278 -0.00483 0.00062
Al6 -0.00090 -0.00076 0.00044
Al7 -0.00025 0.00049 -0.00036
Al8 0.01380 -0.00315 -0.01991
Al9 -0.00098 0.00089 0.00131
Al10 0.00132 0.00154 -0.00340
Cl1 -0.00004 -0.00337 0.00285
Cl2 0.00096 -0.00024 -0.00172
Cl3 0.00007 -0.00087 -0.00029
Cl4 -0.00115 0.00052 0.00111
Cl5 -0.00276 0.00493 0.00191
Cl6 0.00225 0.00005 -0.00024
Cl7 -0.00004 0.00023 0.00084
Cl8 0.00059 -0.00037 -0.00038
Cl9 0.00022 -0.00162 -0.00027
Cl10 -0.00071 0.00017 -0.00024
Cl11 -0.00083 0.00039 0.00081
Cl12 0.00094 -0.00053 -0.00068
Cl13 -0.00062 0.00245 0.00011
Cl14 -0.00146 -0.00251 0.00094
Cl15 0.00143 0.00186 -0.00170
Cl16 0.00306 -0.00250 0.00186
Cl17 0.00027 -0.00032 -0.00010
Cl18 0.00061 -0.00118 -0.00142
Cl19 -0.00064 0.00000 0.00074
Cl20 -0.00175 -0.00144 0.00510
Cl21 0.00139 -0.00021 -0.00009
Cl22 -0.00033 0.00103 0.00138
Cl23 -0.00024 0.00010 0.00055
Cl24 0.00278 -0.00066 -0.00086
Cl25 -0.00006 0.00086 -0.00002
Cl26 0.00047 -0.00032 0.00003
Cl27 0.01308 0.00438 0.01152
Cl28 0.00651 -0.00054 -0.00858
Cl29 -0.00031 0.00047 0.00021
Cl30 0.00102 -0.00058 -0.00020
Cl31 0.00034 -0.00031 -0.00067
Cl32 0.00424 0.00440 -0.00137
Cl33 -0.00001 -0.00073 0.00002
Cl34 -0.00035 0.00039 0.00111
Cl35 0.01958 0.00588 -0.00468
Cl36 -0.10495 -0.00876 0.01125
Cl37 -0.00085 0.00053 0.00021
Cl38 0.00041 -0.00050 -0.00053
Cl39 0.00069 -0.00111 -0.00024
Cl40 0.00060 0.00102 0.00091
Cl41 -0.00007 0.00095 0.00013
Cl42 -0.00009 -0.00030 0.00012
Bi1 0.00021 0.00056 -0.00152
Bi2 0.00122 -0.00097 0.00029
Bi3 0.05460 0.01042 0.00076
Bi4 -0.00602 -0.00753 0.00256

Cl36 moved by -0.01500 0.00003 0.00002
Al1 0.00059 0.00058 -0.00108
Al2 0.00077 0.00084 0.00014
Al3 -0.00155 0.00044 0.00190
Al4 0.00095 -0.00039 0.00108
Al5 0.00261 0.00378 0.00092
Al6 0.00004 -0.00077 0.00017
Al7 -0.00167 0.00104 -0.00024
Al8 -0.01520 0.00329 0.02195
Al9 -0.00108 0.00139 -0.00065
Al10 -0.00047 -0.00139 0.00208
Cl1 -0.00059 0.00386 -0.00287
Cl2 0.00105 -0.00340 0.00118
Cl3 -0.00045 -0.00116 0.00008
Cl4 -0.00009 0.00035 0.00121
Cl5 -0.00008 -0.00263 -0.00215
Cl6 -0.00009 -0.00083 -0.00033
Cl7 -0.00037 0.00036 0.00027
Cl8 0.00029 0.00000 -0.00063
Cl9 0.00080 -0.00120 -0.00046
Cl10 -0.00044 0.00014 -0.00002
Cl11 0.00008 0.00084 0.00002
Cl12 0.00142 -0.00047 -0.00032
Cl13 -0.00075 0.00118 0.00043
Cl14 0.00304 0.00036 -0.00455
Cl15 0.00237 -0.00857 0.00091
Cl16 -0.00710 0.00373 0.00080
Cl17 -0.00059 -0.00056 0.00009
Cl18 0.00129 -0.00127 -0.00125
Cl19 -0.00040 -0.00010 0.00056
Cl20 0.00229 0.00039 -0.00554
Cl21 0.00063 -0.00035 -0.00005
Cl22 -0.00081 0.00042 -0.00031
Cl23 -0.00071 -0.00018 0.00040
Cl24 0.00080 -0.00094 -0.00187
Cl25 -0.00009 -0.00017 0.00122
Cl26 0.00014 -0.00030 -0.00051
Cl27 -0.01219 -0.00515 -0.01266
Cl28 -0.00623 0.00277 0.01043
Cl29 0.00054 0.00053 0.00014
Cl30 0.00085 -0.00071 -0.00070
Cl31 -0.00063 0.00053 0.00096
Cl32 -0.00340 -0.00597 0.00051
Cl33 0.00181 -0.00061 -0.00063
Cl34 -0.00128 0.00036 -0.00031
Cl35 -0.02031 -0.00595 0.00483
Cl36 0.10650 0.00737 -0.01390
Cl37 0.00070 0.00067 -0.00032
Cl38 0.00067 -0.00066 -0.00065
Cl39 0.00020 -0.00101 0.00006
Cl40 -0.00083 -0.00005 0.00001
Cl41 -0.00065 0.00080 0.00003
Cl42 -0.00048 0.00012 -0.00114
Bi1 -0.00091 0.00088 0.00321
Bi2 -0.00072 0.00335 -0.00191
Bi3 -0.05312 -0.00507 -0.00039
Bi4 0.00286 0.00951 -0.00018

Cl36 moved by 0.00360 0.01456 0.00002
Al1 -0.00104 0.00101 -0.00107
Al2 -0.00125 0.00034 -0.00041
Al3 -0.00110 0.00011 0.00125
Al4 0.00021 -0.00038 -0.00049
Al5 -0.00448 -0.00203 0.00129
Al6 -0.00010 -0.00062 0.00023
Al7 -0.00062 0.00080 -0.00025
Al8 0.00294 0.00835 -0.00082
Al9 -0.00077 0.00065 0.00064
Al10 0.00052 0.00077 -0.00165
Cl1 -0.00152 -0.00299 0.00134
Cl2 0.00092 -0.00083 -0.00103
Cl3 0.00004 -0.00068 -0.00024
Cl4 -0.00079 0.00031 0.00103
Cl5 0.00171 0.01550 0.01067
Cl6 0.00156 -0.00021 -0.00029
Cl7 -0.00011 0.00027 0.00088
Cl8 0.00043 -0.00018 -0.00044
Cl9 0.00053 -0.00137 -0.00027
Cl10 -0.00067 0.00028 -0.00004
Cl11 -0.00052 0.00046 0.00065
Cl12 0.00108 -0.00055 -0.00069
Cl13 -0.00028 0.00257 -0.00036
Cl14 0.00039 0.00297 -0.01314
Cl15 0.00184 -0.00314 -0.00036
Cl16 -0.00361 0.00331 0.00142
Cl17 0.00003 -0.00020 -0.00003
Cl18 0.00075 -0.00103 -0.00103
Cl19 -0.00055 0.00005 0.00066
Cl20 -0.00056 -0.00067 0.00146
Cl21 0.00107 -0.00037 -0.00002
Cl22 -0.00101 0.00039 -0.00025
Cl23 -0.00047 0.00130 0.00093
Cl24 0.00208 -0.00072 -0.00114
Cl25 -0.00009 0.00068 0.00015
Cl26 0.00039 -0.00038 0.00013
Cl27 0.00658 -0.00003 0.00475
Cl28 -0.00322 -0.00122 0.00088
Cl29 0.00036 0.00073 0.00026
Cl30 0.00089 -0.00064 -0.00036
Cl31 -0.00029 0.00008 0.00019
Cl32 0.00466 0.00340 -0.00160
Cl33 0.00053 -0.00071 -0.00057
Cl34 -0.00066 0.00031 0.00059
Cl35 0.00887 0.00318 -0.00221
Cl36 -0.03052 -0.03629 -0.00908
Cl37 -0.00048 -0.00024 0.00072
Cl38 0.00050 -0.00053 -0.00046
Cl39 0.00046 -0.00095 -0.00020
Cl40 0.00076 0.00074 0.00091
Cl41 -0.00039 0.00075 0.00016
Cl42 -0.00015 -0.00015 -0.00022
Bi1 -0.00047 0.00200 0.00238
Bi2 0.00035 -0.00074 0.00076
Bi3 0.01768 0.00958 0.00196
Bi4 -0.00241 -0.00303 0.00241

Cl36 moved by -0.00360 -0.01456 -0.00002
Al1 -0.00036 0.00108 -0.00063
Al2 0.00034 0.00092 0.00022
Al3 -0.00103 0.00075 0.00218
Al4 0.00053 -0.00066 0.00085
Al5 0.00442 0.00094 0.00023
Al6 -0.00075 -0.00091 0.00039
Al7 -0.00129 0.00074 -0.00035
Al8 -0.00416 -0.00816 0.00309
Al9 -0.00130 0.00164 0.00000
Al10 0.00031 -0.00064 0.00033
Cl1 0.00089 0.00351 -0.00137
Cl2 0.00110 -0.00285 0.00052
Cl3 -0.00043 -0.00135 0.00003
Cl4 -0.00046 0.00055 0.00129
Cl5 -0.00467 -0.01372 -0.01133
Cl6 0.00059 -0.00057 -0.00027
Cl7 -0.00031 0.00032 0.00023
Cl8 0.00044 -0.00019 -0.00057
Cl9 0.00049 -0.00145 -0.00046
Cl10 -0.00048 0.00004 -0.00022
Cl11 -0.00022 0.00077 0.00017
Cl12 0.00128 -0.00045 -0.00031
Cl13 -0.00110 0.00105 0.00091
Cl14 0.00118 -0.00499 0.00919
Cl15 0.00204 -0.00367 -0.00040
Cl16 -0.00046 -0.00213 0.00122
Cl17 -0.00035 -0.00068 0.00003
Cl18 0.00115 -0.00142 -0.00164
Cl19 -0.00049 -0.00015 0.00063
Cl20 0.00115 -0.00035 -0.00200
Cl21 0.00095 -0.00018 -0.00012
Cl22 -0.00015 0.00106 0.00130
Cl23 -0.00048 -0.00135 0.00003
Cl24 0.00150 -0.00088 -0.00160
Cl25 -0.00006 -0.00001 0.00106
Cl26 0.00021 -0.00024 -0.00061
Cl27 -0.00552 -0.00061 -0.00563
Cl28 0.00329 0.00351 0.00125
Cl29 -0.00012 0.00027 0.00009
Cl30 0.00097 -0.00065 -0.00055
Cl31 0.00001 0.00014 0.00007
Cl32 -0.00388 -0.00492 0.00075
Cl33 0.00127 -0.00063 -0.00003
Cl34 -0.00097 0.00044 0.00020
Cl35 -0.01002 -0.00333 0.00247
Cl36 0.03595 0.03597 0.00675
Cl37 0.00033 0.00144 -0.00084
Cl38 0.00059 -0.00064 -0.00072
Cl39 0.00043 -0.00116 0.00003
Cl40 -0.00102 0.00023 0.00000
Cl41 -0.00033 0.00100 0.00000
Cl42 -0.00042 -0.00003 -0.00080
Bi1 -0.00024 -0.00057 -0.00062
Bi2 0.00017 0.00312 -0.00238
Bi3 -0.01976 -0.00508 -0.00197
Bi4 -0.00076 0.00516 -0.00007

Cl36 moved by 0.00007 0.00065 0.01499
Al1 0.00011 0.00022 -0.00166
Al2 -0.00104 0.00028 -0.00070
Al3 -0.00041 0.00124 0.00046
Al4 0.00004 -0.00041 -0.00165
Al5 -0.00360 -0.00341 0.00343
Al6 -0.00144 -0.00077 -0.00230
Al7 -0.00054 0.00247 -0.00153
Al8 -0.00443 0.00632 0.04258
Al9 -0.00094 0.00052 0.00113
Al10 -0.00088 0.00058 -0.00309
Cl1 0.00065 -0.00075 0.00102
Cl2 0.00096 -0.00073 -0.00153
Cl3 -0.00021 -0.00076 -0.00014
Cl4 -0.00084 0.00029 0.00125
Cl5 0.00133 0.01366 0.00590
Cl6 0.00146 0.00002 -0.00062
Cl7 -0.00013 0.00026 0.00120
Cl8 0.00044 -0.00014 0.00031
Cl9 0.00001 -0.00212 -0.00002
Cl10 -0.00068 0.00022 0.00010
Cl11 -0.00026 0.00017 0.00076
Cl12 0.00103 -0.00062 -0.00057
Cl13 -0.00030 0.00261 -0.00106
Cl14 0.00018 -0.01274 0.01699
Cl15 0.00170 -0.00082 -0.00082
Cl16 -0.00209 0.00091 0.00095
Cl17 0.00012 -0.00029 -0.00004
Cl18 0.00058 -0.00119 -0.00112
Cl19 -0.00062 -0.00024 0.00128
Cl20 0.00029 -0.00090 -0.00134
Cl21 0.00101 -0.00034 0.00041
Cl22 0.00051 0.00151 0.00305
Cl23 -0.00075 0.00204 0.00085
Cl24 0.00188 -0.00072 -0.00143
Cl25 -0.00003 0.00059 -0.00034
Cl26 0.00039 -0.00022 0.00051
Cl27 0.01247 0.00335 0.00798
Cl28 -0.01624 0.00160 0.00528
Cl29 -0.00052 0.00005 0.00038
Cl30 0.00136 -0.00049 0.00036
Cl31 -0.00070 0.00075 0.00248
Cl32 0.00008 -0.00073 -0.00253
Cl33 0.00133 -0.00228 0.00142
Cl34 -0.00049 0.00041 0.00116
Cl35 0.00880 0.00245 -0.00187
Cl36 0.01422 -0.01253 -0.09008
Cl37 -0.00047 0.00056 0.00135
Cl38 0.00039 -0.00101 0.00024
Cl39 0.00047 -0.00082 -0.00028
Cl40 0.00058 0.00089 0.00083
Cl41 -0.00024 0.00083 0.00043
Cl42 0.00003 0.00005 0.00025
Bi1 -0.00009 0.00056 -0.00633
Bi2 0.00049 -0.00054 0.00132
Bi3 -0.01288 0.00313 0.01167
Bi4 -0.00211 -0.00293 0.00371

Cl36 moved by -0.00007 -0.00065 -0.01499
Al1 -0.00150 0.00187 -0.00003
Al2 0.00013 0.00099 0.00051
Al3 -0.00172 -0.00039 0.00297
Al4 0.00070 -0.00062 0.00202
Al5 0.00353 0.00235 -0.00190
Al6 0.00060 -0.00076 0.00293
Al7 -0.00138 -0.00092 0.00095
Al8 0.00348 -0.00725 -0.04566
Al9 -0.00112 0.00178 -0.00051
Al10 0.00169 -0.00044 0.00181
Cl1 -0.00128 0.00134 -0.00111
Cl2 0.00105 -0.00296 0.00104
Cl3 -0.00018 -0.00127 -0.00008
Cl4 -0.00041 0.00057 0.00106
Cl5 -0.00428 -0.01173 -0.00629
Cl6 0.00069 -0.00080 0.00006
Cl7 -0.00028 0.00033 -0.00009
Cl8 0.00043 -0.00023 -0.00133
Cl9 0.00102 -0.00069 -0.00072
Cl10 -0.00047 0.00010 -0.00035
Cl11 -0.00047 0.00105 0.00006
Cl12 0.00133 -0.00038 -0.00043
Cl13 -0.00109 0.00101 0.00161
Cl14 0.00142 0.01104 -0.02120
Cl15 0.00215 -0.00600 0.00006
Cl16 -0.00190 0.00018 0.00169
Cl17 -0.00045 -0.00059 0.00004
Cl18 0.00132 -0.00126 -0.00154
Cl19 -0.00042 0.00014 0.00001
Cl20 0.00036 -0.00012 0.00076
Cl21 0.00101 -0.00022 -0.00055
Cl22 -0.00168 -0.00007 -0.00203
Cl23 -0.00020 -0.00208 0.00009
Cl24 0.00169 -0.00088 -0.00133
Cl25 -0.00012 0.00009 0.00157
Cl26 0.00021 -0.00040 -0.00099
Cl27 -0.01168 -0.00410 -0.00900
Cl28 0.01667 0.00063 -0.00331
Cl29 0.00076 0.00096 -0.00004
Cl30 0.00050 -0.00081 -0.00127
Cl31 0.00038 -0.00051 -0.00217
Cl32 0.00089 -0.00064 0.00165
Cl33 0.00049 0.00089 -0.00197
Cl34 -0.00114 0.00034 -0.00037
Cl35 -0.01012 -0.00266 0.00217
Cl36 -0.00893 0.01280 0.09329
Cl37 0.00033 0.00064 -0.00147
Cl38 0.00070 -0.00016 -0.00142
Cl39 0.00042 -0.00130 0.00011
Cl40 -0.00084 0.00008 0.00008
Cl41 -0.00049 0.00092 -0.00028
Cl42 -0.00060 -0.00023 -0.00127
Bi1 -0.00062 0.00089 0.00816
Bi2 0.00004 0.00290 -0.00293
Bi3 0.01039 0.00145 -0.01168
Bi4 -0.00104 0.00512 -0.00139

Cl37 moved by 0.01500 -0.00003 -0.00002
Al1 -0.00077 0.00098 -0.00075
Al2 -0.00121 0.00062 -0.00062
Al3 -0.00169 0.00019 0.00155
Al4 0.00001 -0.00048 -0.00008
Al5 -0.00066 -0.00368 0.00121
Al6 -0.00031 -0.00094 -0.00013
Al7 -0.00081 0.00081 -0.00007
Al8 0.00825 0.00018 0.00051
Al9 -0.00110 0.00135 0.00015
Al10 0.00041 0.00061 -0.00080
Cl1 -0.00030 0.00026 0.00014
Cl2 0.00103 -0.00175 -0.00028
Cl3 -0.00016 -0.00098 -0.00014
Cl4 -0.00074 0.00040 0.00101
Cl5 -0.00260 0.00307 -0.00246
Cl6 0.00155 -0.00010 -0.00008
Cl7 -0.00016 0.00026 0.00070
Cl8 0.00039 -0.00015 -0.00039
Cl9 0.00149 -0.00015 -0.00072
Cl10 -0.00039 0.00017 -0.00005
Cl11 -0.00039 0.00053 0.00042
Cl12 0.00106 -0.00055 -0.00069
Cl13 -0.00065 0.00196 0.00012
Cl14 -0.00128 -0.00302 -0.00227
Cl15 0.00213 -0.00290 -0.00061
Cl16 -0.00188 0.00056 0.00126
Cl17 0.00016 -0.00045 0.00007
Cl18 0.00107 -0.00115 -0.00116
Cl19 -0.00049 0.00003 0.00050
Cl20 0.00052 -0.00075 0.00121
Cl21 0.00104 -0.00026 -0.00013
Cl22 -0.00072 0.00057 0.00055
Cl23 -0.00045 0.00018 0.00038
Cl24 0.00186 -0.00079 -0.00143
Cl25 -0.00005 0.00029 0.00056
Cl26 0.00015 -0.00037 -0.00005
Cl27 0.01036 -0.00004 -0.01076
Cl28 0.00897 0.00392 0.01673
Cl29 -0.00184 0.00098 0.00022
Cl30 0.00034 -0.00363 0.00070
Cl31 -0.00013 0.00014 0.00008
Cl32 0.00040 -0.00017 -0.00102
Cl33 0.00080 -0.00079 -0.00028
Cl34 -0.00059 0.00033 0.00044
Cl35 0.00000 0.00010 0.00014
Cl36 0.00184 -0.00064 -0.00167
Cl37 -0.03132 0.00094 0.00036
Cl38 0.00068 -0.00050 -0.00066
Cl39 0.00188 -0.00234 0.00016
Cl40 0.00203 0.00218 0.00049
Cl41 0.00011 0.00096 0.00054
Cl42 0.00007 -0.00024 -0.00066
Bi1 0.00468 0.00197 0.00003
Bi2 0.00044 0.00055 -0.00013
Bi3 -0.00096 0.00078 -0.00353
Bi4 -0.00208 0.00097 0.00141

Cl37 moved by -0.01500 0.00003 0.00002
Al1 -0.00063 0.00112 -0.00096
Al2 0.00030 0.00065 0.00043
Al3 -0.00038 0.00066 0.00188
Al4 0.00072 -0.00055 0.00044
Al5 0.00057 0.00263 0.00033
Al6 -0.00053 -0.00059 0.00077
Al7 -0.00110 0.00072 -0.00051
Al8 -0.00939 -0.00012 0.00150
Al9 -0.00096 0.00095 0.00049
Al10 0.00043 -0.00047 -0.00050
Cl1 -0.00034 0.00029 -0.00019
Cl2 0.00098 -0.00192 -0.00023
Cl3 -0.00021 -0.00105 -0.00007
Cl4 -0.00051 0.00046 0.00131
Cl5 -0.00030 -0.00089 0.00206
Cl6 0.00061 -0.00069 -0.00049
Cl7 -0.00025 0.00032 0.00040
Cl8 0.00048 -0.00022 -0.00063
Cl9 -0.00051 -0.00276 0.00002
Cl10 -0.00076 0.00015 -0.00020
Cl11 -0.00035 0.00070 0.00040
Cl12 0.00129 -0.00045 -0.00031
Cl13 -0.00072 0.00166 0.00043
Cl14 0.00287 0.00091 -0.00159
Cl15 0.00170 -0.00388 -0.00017
Cl16 -0.00212 0.00056 0.00139
Cl17 -0.00048 -0.00044 -0.00007
Cl18 0.00083 -0.00130 -0.00150
Cl19 -0.00056 -0.00014 0.00079
Cl20 0.00007 -0.00028 -0.00171
Cl21 0.00098 -0.00029 -0.00001
Cl22 -0.00045 0.00090 0.00050
Cl23 -0.00050 -0.00026 0.00056
Cl24 0.00172 -0.00081 -0.00132
Cl25 -0.00010 0.00039 0.00066
Cl26 0.00046 -0.00025 -0.00042
Cl27 -0.00953 -0.00062 0.01015
Cl28 -0.00868 -0.00158 -0.01434
Cl29 0.00206 0.00008 0.00011
Cl30 0.00147 0.00242 -0.00165
Cl31 -0.00015 0.00007 0.00018
Cl32 0.00055 -0.00123 0.00016
Cl33 0.00100 -0.00055 -0.00033
Cl34 -0.00104 0.00042 0.00036
Cl35 -0.00115 -0.00025 0.00011
Cl36 0.00340 -0.00019 -0.00089
Cl37 0.03125 0.00086 -0.00074
Cl38 0.00040 -0.00068 -0.00052
Cl39 -0.00093 0.00017 -0.00032
Cl40 -0.00235 -0.00128 0.00043
Cl41 -0.00085 0.00078 -0.00040
Cl42 -0.00062 0.00006 -0.00037
Bi1 -0.00537 -0.00097 0.00177
Bi2 0.00009 0.00182 -0.00149
Bi3 -0.00129 0.00385 0.00339
Bi4 -0.00108 0.00114 0.00093

Cl37 moved by 0.00360 0.01456 0.00002
Al1 -0.00082 0.00096 -0.00004
Al2 -0.00083 0.00034 -0.00118
Al3 -0.00904 -0.00116 0.00178
Al4 0.00059 -0.00006 -0.00007
Al5 -0.00458 -0.00233 0.00174
Al6 0.00018 0.00098 0.00213
Al7 -0.00127 -0.00006 0.00086
Al8 0.00010 0.01989 0.02506
Al9 -0.00187 -0.00069 -0.00027
Al10 0.00013 -0.00035 -0.00072
Cl1 -0.00030 0.00029 -0.00025
Cl2 0.00108 -0.00138 -0.00007
Cl3 -0.00004 -0.00074 -0.00031
Cl4 -0.00062 0.00044 0.00053
Cl5 0.00255 0.00958 -0.01352
Cl6 0.00129 -0.00032 -0.00034
Cl7 -0.00027 0.00066 0.00107
Cl8 0.00040 -0.00025 -0.00123
Cl9 0.00851 0.01501 -0.00500
Cl10 -0.00016 0.00060 0.00033
Cl11 -0.00016 0.00092 0.00022
Cl12 0.00108 -0.00060 -0.00128
Cl13 -0.00016 0.00298 -0.00039
Cl14 -0.00023 0.00742 0.00639
Cl15 0.00201 -0.00362 -0.00029
Cl16 -0.00210 0.00059 0.00129
Cl17 -0.00039 0.00076 -0.00006
Cl18 0.00224 -0.00087 -0.00024
Cl19 0.00006 0.00073 -0.00034
Cl20 0.00026 -0.00061 -0.00078
Cl21 0.00070 -0.00101 -0.00026
Cl22 -0.00107 -0.00217 -0.00135
Cl23 -0.00029 0.00033 0.00021
Cl24 0.00166 -0.00079 -0.00158
Cl25 0.00001 0.00039 0.00091
Cl26 0.00022 -0.00059 0.00028
Cl27 0.00365 -0.00226 -0.00301
Cl28 0.00246 -0.00097 0.00459
Cl29 0.00298 -0.00043 0.00032
Cl30 -0.00396 -0.00220 -0.00223
Cl31 -0.00019 -0.00008 -0.00017
Cl32 0.00087 -0.00017 -0.00149
Cl33 0.00107 -0.00056 -0.00050
Cl34 -0.00092 0.00037 0.00047
Cl35 -0.00060 -0.00032 0.00007
Cl36 0.00237 -0.00129 -0.00138
Cl37 -0.00761 -0.10382 -0.00611
Cl38 0.00196 0.00181 -0.00092
Cl39 -0.00108 0.00042 -0.00030
Cl40 0.00349 0.00220 0.00073
Cl41 -0.00004 0.00013 0.00021
Cl42 -0.00044 0.00006 -0.00040
Bi1 -0.00068 0.05786 -0.00678
Bi2 0.00009 -0.00006 0.00138
Bi3 -0.00092 0.00295 0.00105
Bi4 -0.00139 0.00113 0.00122

Cl37 moved by -0.00360 -0.01456 -0.00002
Al1 -0.00059 0.00114 -0.00166
Al2 -0.00007 0.00090 0.00097
Al3 0.00681 0.00204 0.00164
Al4 0.00016 -0.00098 0.00044
Al5 0.00449 0.00119 -0.00023
Al6 -0.00104 -0.00251 -0.00148
Al7 -0.00065 0.00158 -0.00141
Al8 -0.00138 -0.01992 -0.02247
Al9 -0.00020 0.00299 0.00089
Al10 0.00071 0.00047 -0.00056
Cl1 -0.00035 0.00028 0.00019
Cl2 0.00094 -0.00230 -0.00042
Cl3 -0.00034 -0.00128 0.00010
Cl4 -0.00063 0.00042 0.00178
Cl5 -0.00549 -0.00749 0.01339
Cl6 0.00087 -0.00045 -0.00021
Cl7 -0.00014 -0.00006 0.00004
Cl8 0.00047 -0.00012 0.00021
Cl9 -0.00735 -0.01751 0.00419
Cl10 -0.00099 -0.00028 -0.00059
Cl11 -0.00057 0.00032 0.00059
Cl12 0.00127 -0.00040 0.00027
Cl13 -0.00121 0.00064 0.00094
Cl14 0.00177 -0.00923 -0.01000
Cl15 0.00182 -0.00318 -0.00047
Cl16 -0.00191 0.00054 0.00135
Cl17 0.00005 -0.00165 0.00006
Cl18 -0.00032 -0.00158 -0.00242
Cl19 -0.00109 -0.00084 0.00162
Cl20 0.00031 -0.00042 0.00022
Cl21 0.00132 0.00046 0.00011
Cl22 -0.00009 0.00358 0.00238
Cl23 -0.00066 -0.00041 0.00072
Cl24 0.00192 -0.00081 -0.00117
Cl25 -0.00016 0.00028 0.00032
Cl26 0.00039 -0.00003 -0.00075
Cl27 -0.00247 0.00162 0.00203
Cl28 -0.00240 0.00317 -0.00266
Cl29 -0.00272 0.00141 0.00003
Cl30 0.00574 0.00087 0.00132
Cl31 -0.00009 0.00029 0.00042
Cl32 0.00008 -0.00121 0.00061
Cl33 0.00073 -0.00078 -0.00011
Cl34 -0.00072 0.00038 0.00031
Cl35 -0.00056 0.00015 0.00018
Cl36 0.00287 0.00046 -0.00119
Cl37 0.00774 0.10158 0.00670
Cl38 -0.00085 -0.00299 -0.00032
Cl39 0.00201 -0.00254 0.00013
Cl40 -0.00387 -0.00129 0.00022
Cl41 -0.00069 0.00162 -0.00006
Cl42 -0.00013 -0.00024 -0.00062
Bi1 -0.00011 -0.05303 0.00736
Bi2 0.00044 0.00243 -0.00299
Bi3 -0.00132 0.00172 -0.00108
Bi4 -0.00175 0.00102 0.00111

Cl37 moved by 0.00007 0.00065 0.01499
Al1 -0.00075 0.00140 -0.00318
Al2 0.00013 0.00082 0.00214
Al3 0.00337 0.00109 0.00230
Al4 -0.00018 -0.00094 0.00051
Al5 0.00386 0.00315 0.00160
Al6 -0.00276 -0.00050 -0.00247
Al7 -0.00092 0.00114 -0.00286
Al8 -0.00415 0.00979 0.04487
Al9 -0.00058 0.00102 0.00229
Al10 0.00028 0.00074 -0.00351
Cl1 -0.00020 -0.00004 0.00125
Cl2 0.00098 -0.00178 -0.00110
Cl3 -0.00032 -0.00120 0.00026
Cl4 -0.00055 0.00058 0.00212
Cl5 -0.00558 -0.01046 0.01266
Cl6 0.00060 -0.00102 -0.00129
Cl7 -0.00023 0.00035 0.00004
Cl8 0.00069 -0.00056 0.00060
Cl9 -0.00384 -0.01061 0.00266
Cl10 -0.00096 -0.00010 -0.00074
Cl11 -0.00054 0.00050 0.00092
Cl12 0.00151 -0.00024 0.00069
Cl13 -0.00127 0.00114 0.00095
Cl14 0.00047 0.01480 -0.00123
Cl15 0.00233 -0.00274 -0.00050
Cl16 -0.00188 0.00064 0.00200
Cl17 -0.00020 -0.00054 -0.00033
Cl18 0.00018 -0.00157 -0.00252
Cl19 -0.00085 -0.00016 0.00176
Cl20 0.00066 -0.00099 0.00276
Cl21 0.00136 -0.00021 0.00017
Cl22 0.00050 -0.00221 0.00263
Cl23 -0.00078 -0.00065 0.00109
Cl24 0.00201 -0.00078 -0.00075
Cl25 -0.00013 0.00068 -0.00003
Cl26 0.00033 -0.00005 -0.00110
Cl27 -0.01089 -0.00078 0.00772
Cl28 0.01567 0.00506 0.01957
Cl29 -0.00139 0.00033 0.00045
Cl30 0.00395 -0.00110 0.00053
Cl31 0.00001 -0.00006 0.00130
Cl32 0.00028 -0.00152 0.00092
Cl33 0.00068 -0.00086 0.00007
Cl34 -0.00060 0.00061 0.00138
Cl35 -0.00006 0.00088 0.00041
Cl36 0.00288 0.00028 0.00010
Cl37 0.00039 -0.01113 -0.09743
Cl38 -0.00031 -0.00048 0.00072
Cl39 0.00042 -0.00115 -0.00041
Cl40 -0.00081 -0.00021 -0.00116
Cl41 0.00117 0.00120 0.00068
Cl42 -0.00088 0.00000 0.00063
Bi1 0.00095 0.00600 0.01025
Bi2 0.00023 0.00246 -0.00414
Bi3 -0.00216 0.00031 -0.00754
Bi4 -0.00214 -0.00034 0.00130

Cl37 moved by -0.00007 -0.00065 -0.01499
Al1 -0.00065 0.00069 0.00146
Al2 -0.00104 0.00045 -0.00233
Al3 -0.00544 -0.00023 0.00113
Al4 0.00092 -0.00010 -0.00016
Al5 -0.00393 -0.00420 -0.00006
Al6 0.00194 -0.00104 0.00308
Al7 -0.00100 0.00040 0.00225
Al8 0.00249 -0.00848 -0.03747
Al9 -0.00148 0.00127 -0.00164
Al10 0.00056 -0.00060 0.00221
Cl1 -0.00044 0.00059 -0.00129
Cl2 0.00103 -0.00190 0.00059
Cl3 -0.00006 -0.00082 -0.00047
Cl4 -0.00070 0.00028 0.00021
Cl5 0.00258 0.01230 -0.01273
Cl6 0.00156 0.00023 0.00072
Cl7 -0.00019 0.00024 0.00107
Cl8 0.00018 0.00019 -0.00161
Cl9 0.00481 0.00768 -0.00338
Cl10 -0.00020 0.00042 0.00048
Cl11 -0.00020 0.00073 -0.00010
Cl12 0.00085 -0.00076 -0.00168
Cl13 -0.00011 0.00247 -0.00040
Cl14 0.00109 -0.01665 -0.00255
Cl15 0.00151 -0.00404 -0.00027
Cl16 -0.00212 0.00048 0.00065
Cl17 -0.00012 -0.00034 0.00032
Cl18 0.00172 -0.00088 -0.00015
Cl19 -0.00019 0.00005 -0.00046
Cl20 -0.00008 -0.00005 -0.00326
Cl21 0.00066 -0.00034 -0.00031
Cl22 -0.00170 0.00380 -0.00173
Cl23 -0.00017 0.00057 -0.00015
Cl24 0.00157 -0.00082 -0.00199
Cl25 -0.00002 0.00000 0.00124
Cl26 0.00027 -0.00057 0.00063
Cl27 0.01173 0.00010 -0.00849
Cl28 -0.01512 -0.00271 -0.01717
Cl29 0.00160 0.00069 -0.00011
Cl30 -0.00207 -0.00018 -0.00142
Cl31 -0.00030 0.00028 -0.00104
Cl32 0.00067 0.00012 -0.00179
Cl33 0.00112 -0.00048 -0.00068
Cl34 -0.00103 0.00014 -0.00059
Cl35 -0.00109 -0.00103 -0.00015
Cl36 0.00236 -0.00111 -0.00265
Cl37 -0.00015 0.01123 0.09164
Cl38 0.00139 -0.00072 -0.00190
Cl39 0.00046 -0.00096 0.00024
Cl40 0.00057 0.00119 0.00206
Cl41 -0.00193 0.00055 -0.00054
Cl42 0.00033 -0.00019 -0.00167
Bi1 -0.00164 -0.00461 -0.00851
Bi2 0.00029 -0.00009 0.00250
Bi3 -0.00009 0.00432 0.00737
Bi4 -0.00102 0.00244 0.00104

Cl38 moved by 0.01500 -0.00003 -0.00002
Al1 -0.00115 0.00100 -0.00072
Al2 -0.00085 0.00047 -0.00027
Al3 0.00680 -0.00058 0.00136
Al4 0.00005 -0.00057 -0.00014
Al5 -0.00017 -0.00017 0.00051
Al6 -0.00090 -0.00065 0.00017
Al7 0.00712 -0.00044 -0.00282
Al8 -0.00050 0.00006 0.00189
Al9 -0.00094 0.00002 -0.00219
Al10 0.00056 -0.00294 -0.00032
Cl1 -0.00045 0.00077 -0.00048
Cl2 0.00099 -0.00180 -0.00025
Cl3 0.00033 -0.00082 -0.00004
Cl4 -0.00131 0.00038 0.00084
Cl5 -0.00148 0.00109 -0.00027
Cl6 0.00132 -0.00038 -0.00015
Cl7 -0.00037 0.00035 0.00066
Cl8 0.00046 -0.00026 -0.00053
Cl9 0.00960 0.01184 -0.00469
Cl10 0.00765 -0.00820 0.00480
Cl11 0.00956 0.00096 -0.01022
Cl12 0.00769 0.00211 0.01117
Cl13 -0.00044 0.00154 0.00146
Cl14 0.00082 -0.00102 -0.00216
Cl15 0.00185 -0.00320 -0.00041
Cl16 -0.00189 0.00056 0.00133
Cl17 0.00024 -0.00019 0.00017
Cl18 -0.00049 -0.00130 -0.00047
Cl19 -0.00444 -0.00210 -0.00049
Cl20 0.00026 -0.00046 -0.00035
Cl21 0.00122 -0.00027 0.00000
Cl22 -0.00028 0.00079 0.00092
Cl23 -0.00027 0.00022 0.00030
Cl24 0.00194 -0.00078 -0.00133
Cl25 -0.00011 0.00023 0.00112
Cl26 0.00031 -0.00030 -0.00017
Cl27 0.00061 -0.00035 -0.00046
Cl28 -0.00010 0.00111 0.00083
Cl29 -0.00061 0.00021 0.00033
Cl30 0.00134 -0.00064 -0.00034
Cl31 -0.00003 0.00011 0.00014
Cl32 0.00052 -0.00072 -0.00027
Cl33 -0.00055 0.00037 -0.00121
Cl34 -0.00046 0.00069 0.00056
Cl35 -0.00061 -0.00011 0.00014
Cl36 0.00249 -0.00043 -0.00143
Cl37 0.00007 0.00200 -0.00097
Cl38 -0.04582 0.00052 0.00407
Cl39 0.00180 -0.00049 0.00109
Cl40 0.00029 0.00040 0.00034
Cl41 0.00023 0.00040 0.00025
Cl42 0.00073 0.00097 -0.00039
Bi1 -0.00043 -0.00287 0.00160
Bi2 0.00028 -0.00005 -0.00381
Bi3 -0.00085 0.00185 0.00041
Bi4 -0.00165 0.00105 0.00090

Cl38 moved by -0.01500 0.00003 0.00002
Al1 -0.00025 0.00110 -0.00099
Al2 -0.00006 0.00080 0.00009
Al3 -0.00897 0.00177 0.00209
Al4 0.00069 -0.00047 0.00051
Al5 0.00010 -0.00089 0.00101
Al6 0.00006 -0.00088 0.00047
Al7 -0.00912 0.00215 0.00251
Al8 -0.00069 0.00010 0.00032
Al9 -0.00112 0.00227 0.00285
Al10 0.00029 0.00308 -0.00100
Cl1 -0.00020 -0.00021 0.00043
Cl2 0.00102 -0.00188 -0.00026
Cl3 -0.00071 -0.00121 -0.00017
Cl4 0.00006 0.00048 0.00149
Cl5 -0.00145 0.00104 -0.00007
Cl6 0.00083 -0.00040 -0.00042
Cl7 -0.00005 0.00023 0.00044
Cl8 0.00041 -0.00011 -0.00048
Cl9 -0.00871 -0.01491 0.00404
Cl10 -0.00864 0.00830 -0.00497
Cl11 -0.01009 0.00023 0.01077
Cl12 -0.00542 -0.00315 -0.01238
Cl13 -0.00094 0.00208 -0.00092
Cl14 0.00076 -0.00100 -0.00168
Cl15 0.00199 -0.00358 -0.00035
Cl16 -0.00211 0.00056 0.00132
Cl17 -0.00057 -0.00069 -0.00018
Cl18 0.00239 -0.00113 -0.00225
Cl19 0.00337 0.00219 0.00190
Cl20 0.00032 -0.00057 -0.00016
Cl21 0.00079 -0.00028 -0.00015
Cl22 -0.00089 0.00066 0.00011
Cl23 -0.00068 -0.00030 0.00064
Cl24 0.00164 -0.00082 -0.00141
Cl25 -0.00004 0.00045 0.00010
Cl26 0.00029 -0.00032 -0.00032
Cl27 0.00043 -0.00035 -0.00040
Cl28 0.00028 0.00118 0.00127
Cl29 0.00086 0.00081 0.00000
Cl30 0.00052 -0.00066 -0.00057
Cl31 -0.00025 0.00011 0.00012
Cl32 0.00044 -0.00068 -0.00060
Cl33 0.00234 -0.00175 0.00063
Cl34 -0.00117 0.00006 0.00023
Cl35 -0.00055 -0.00005 0.00012
Cl36 0.00275 -0.00040 -0.00111
Cl37 -0.00022 -0.00081 0.00086
Cl38 0.04690 -0.00188 -0.00541
Cl39 -0.00087 -0.00162 -0.00122
Cl40 -0.00056 0.00057 0.00059
Cl41 -0.00098 0.00137 -0.00010
Cl42 -0.00127 -0.00112 -0.00064
Bi1 -0.00029 0.00430 0.00020
Bi2 0.00023 0.00244 0.00219
Bi3 -0.00141 0.00278 -0.00056
Bi4 -0.00151 0.00106 0.00143

Cl38 moved by 0.00360 0.01456 0.00002
Al1 -0.00047 0.00094 -0.00098
Al2 -0.00047 0.00144 -0.00036
Al3 -0.00119 0.04956 -0.00347
Al4 -0.00029 -0.00079 -0.00030
Al5 -0.00027 -0.00058 0.00049
Al6 -0.00078 -0.00253 -0.00023
Al7 -0.00060 0.02290 0.02156
Al8 -0.00054 -0.00016 0.00162
Al9 -0.00017 0.00300 0.00218
Al10 -0.00386 -0.00119 0.00057
Cl1 0.00008 0.00065 -0.00087
Cl2 0.00079 -0.00196 -0.00062
Cl3 -0.00019 -0.00129 -0.00009
Cl4 -0.00066 -0.00055 0.00142
Cl5 -0.00139 0.00106 -0.00030
Cl6 0.00105 -0.00043 -0.00012
Cl7 -0.00020 0.00000 0.00091
Cl8 0.00043 0.00002 -0.00025
Cl9 0.01451 0.01358 -0.00621
Cl10 -0.00726 0.00384 -0.00382
Cl11 0.00230 -0.00177 -0.00193
Cl12 0.00312 -0.00187 0.00212
Cl13 -0.00070 0.00166 0.00009
Cl14 0.00083 -0.00052 -0.00228
Cl15 0.00208 -0.00296 -0.00052
Cl16 -0.00207 0.00059 0.00133
Cl17 -0.00039 -0.00123 -0.00016
Cl18 -0.00013 -0.00030 -0.00715
Cl19 -0.00313 0.02379 0.01943
Cl20 0.00075 0.00059 -0.00075
Cl21 0.00102 0.00074 -0.00017
Cl22 -0.00016 0.00095 0.00129
Cl23 -0.00031 -0.00026 0.00054
Cl24 0.00149 -0.00080 -0.00138
Cl25 -0.00012 0.00050 0.00008
Cl26 0.00031 -0.00021 0.00008
Cl27 0.00057 -0.00022 -0.00048
Cl28 0.00004 0.00113 0.00079
Cl29 0.00048 0.00185 -0.00052
Cl30 0.00134 -0.00020 0.00007
Cl31 -0.00008 0.00059 0.00011
Cl32 0.00053 -0.00084 -0.00048
Cl33 0.00438 0.00710 -0.01354
Cl34 -0.00061 0.00038 0.00026
Cl35 -0.00035 0.00023 0.00001
Cl36 0.00267 -0.00038 -0.00172
Cl37 0.00005 0.00334 -0.00025
Cl38 -0.00979 -0.11915 -0.01081
Cl39 0.00131 -0.00182 0.00042
Cl40 -0.00019 0.00049 0.00059
Cl41 -0.00113 0.00199 -0.00007
Cl42 0.00233 0.00097 -0.00058
Bi1 -0.00188 -0.00545 0.00217
Bi2 0.00015 0.00181 -0.00049
Bi3 -0.00155 0.00108 0.00108
Bi4 -0.00168 0.00071 0.00165

Cl38 moved by -0.00360 -0.01456 -0.00002
Al1 -0.00094 0.00114 -0.00074
Al2 -0.00045 -0.00016 0.00018
Al3 -0.00058 -0.05321 0.00844
Al4 0.00102 -0.00023 0.00067
Al5 0.00020 -0.00046 0.00101
Al6 -0.00007 0.00098 0.00087
Al7 -0.00119 -0.02119 -0.02237
Al8 -0.00064 0.00032 0.00059
Al9 -0.00188 -0.00068 -0.00153
Al10 0.00469 0.00138 -0.00186
Cl1 -0.00072 -0.00010 0.00082
Cl2 0.00121 -0.00172 0.00011
Cl3 -0.00018 -0.00073 -0.00012
Cl4 -0.00060 0.00141 0.00091
Cl5 -0.00154 0.00106 -0.00004
Cl6 0.00110 -0.00036 -0.00044
Cl7 -0.00021 0.00059 0.00019
Cl8 0.00044 -0.00038 -0.00077
Cl9 -0.01384 -0.01668 0.00562
Cl10 0.00615 -0.00352 0.00356
Cl11 -0.00315 0.00296 0.00284
Cl12 -0.00067 0.00093 -0.00299
Cl13 -0.00068 0.00195 0.00049
Cl14 0.00075 -0.00150 -0.00156
Cl15 0.00175 -0.00382 -0.00025
Cl16 -0.00192 0.00054 0.00132
Cl17 0.00006 0.00034 0.00016
Cl18 0.00202 -0.00213 0.00446
Cl19 0.00220 -0.02447 -0.01866
Cl20 -0.00017 -0.00163 0.00023
Cl21 0.00100 -0.00129 0.00001
Cl22 -0.00101 0.00050 -0.00026
Cl23 -0.00063 0.00019 0.00040
Cl24 0.00209 -0.00080 -0.00136
Cl25 -0.00003 0.00018 0.00114
Cl26 0.00029 -0.00041 -0.00056
Cl27 0.00047 -0.00048 -0.00038
Cl28 0.00014 0.00116 0.00131
Cl29 -0.00023 -0.00083 0.00085
Cl30 0.00052 -0.00110 -0.00099
Cl31 -0.00020 -0.00037 0.00015
Cl32 0.00042 -0.00057 -0.00038
Cl33 -0.00258 -0.00841 0.01273
Cl34 -0.00103 0.00036 0.00053
Cl35 -0.00081 -0.00038 0.00025
Cl36 0.00258 -0.00045 -0.00082
Cl37 -0.00020 -0.00210 0.00016
Cl38 0.01059 0.12297 0.00870
Cl39 -0.00040 -0.00031 -0.00059
Cl40 -0.00007 0.00047 0.00033
Cl41 0.00039 -0.00023 0.00023
Cl42 -0.00281 -0.00111 -0.00047
Bi1 0.00115 0.00688 -0.00037
Bi2 0.00037 0.00054 -0.00122
Bi3 -0.00072 0.00356 -0.00122
Bi4 -0.00147 0.00141 0.00068

Cl38 moved by 0.00007 0.00065 0.01499
Al1 -0.00117 0.00010 -0.00068
Al2 -0.00142 -0.00004 0.00058
Al3 -0.00109 0.00819 0.01560
Al4 0.00090 -0.00069 0.00213
Al5 -0.00006 -0.00010 -0.00172
Al6 -0.00011 -0.00076 0.00188
Al7 -0.00401 0.01274 0.04633
Al8 -0.00078 -0.00004 -0.00083
Al9 -0.00636 0.00146 -0.00213
Al10 0.00367 0.00350 -0.00030
Cl1 -0.00049 -0.00042 0.00119
Cl2 0.00162 -0.00215 0.00148
Cl3 0.00030 -0.00033 0.00012
Cl4 -0.00029 0.00101 0.00281
Cl5 -0.00166 0.00107 0.00011
Cl6 0.00136 -0.00015 0.00064
Cl7 -0.00015 0.00061 -0.00035
Cl8 0.00051 0.00001 -0.00115
Cl9 -0.00511 -0.00857 -0.00033
Cl10 0.00449 -0.00417 -0.00007
Cl11 -0.01154 -0.00006 0.00868
Cl12 0.01223 0.00267 0.01363
Cl13 -0.00034 0.00133 0.00279
Cl14 0.00078 -0.00108 -0.00148
Cl15 0.00162 -0.00386 0.00010
Cl16 -0.00172 0.00075 0.00196
Cl17 0.00020 -0.00044 0.00011
Cl18 0.00522 -0.01053 0.01600
Cl19 -0.00157 0.02073 0.00462
Cl20 -0.00020 -0.00110 0.00048
Cl21 0.00082 -0.00033 -0.00035
Cl22 -0.00081 0.00046 -0.00045
Cl23 -0.00008 0.00039 0.00036
Cl24 0.00191 -0.00059 -0.00047
Cl25 0.00047 -0.00047 0.00209
Cl26 0.00032 0.00001 -0.00085
Cl27 0.00043 -0.00034 -0.00004
Cl28 0.00037 0.00136 0.00197
Cl29 0.00014 -0.00032 -0.00068
Cl30 0.00067 -0.00094 -0.00117
Cl31 -0.00016 0.00010 -0.00020
Cl32 0.00057 -0.00099 0.00077
Cl33 -0.00219 -0.01048 0.01101
Cl34 -0.00135 -0.00018 -0.00034
Cl35 -0.00089 -0.00058 0.00040
Cl36 0.00268 -0.00029 -0.00047
Cl37 -0.00014 0.00044 0.00125
Cl38 0.00470 -0.01619 -0.11425
Cl39 0.00329 -0.00041 0.00096
Cl40 -0.00075 0.00050 0.00137
Cl41 -0.00034 0.00079 -0.00013
Cl42 -0.00090 -0.00082 -0.00166
Bi1 0.00027 0.00389 0.00120
Bi2 -0.00096 -0.00029 -0.00736
Bi3 -0.00098 0.00348 -0.00281
Bi4 -0.00190 0.00210 -0.00235

Cl38 moved by -0.00007 -0.00065 -0.01499
Al1 -0.00023 0.00200 -0.00105
Al2 0.00051 0.00131 -0.00075
Al3 -0.00104 -0.00759 -0.01210
Al4 -0.00016 -0.00036 -0.00176
Al5 -0.00002 -0.00097 0.00324
Al6 -0.00073 -0.00078 -0.00126
Al7 0.00251 -0.01246 -0.05238
Al8 -0.00040 0.00019 0.00308
Al9 0.00426 0.00085 0.00282
Al10 -0.00285 -0.00337 -0.00101
Cl1 -0.00015 0.00097 -0.00124
Cl2 0.00039 -0.00153 -0.00199
Cl3 -0.00068 -0.00170 -0.00033
Cl4 -0.00096 -0.00015 -0.00048
Cl5 -0.00127 0.00106 -0.00046
Cl6 0.00080 -0.00063 -0.00120
Cl7 -0.00026 -0.00003 0.00145
Cl8 0.00037 -0.00038 0.00015
Cl9 0.00623 0.00586 -0.00047
Cl10 -0.00571 0.00453 -0.00027
Cl11 0.01101 0.00127 -0.00796
Cl12 -0.01013 -0.00372 -0.01488
Cl13 -0.00104 0.00229 -0.00225
Cl14 0.00080 -0.00094 -0.00236
Cl15 0.00221 -0.00292 -0.00086
Cl16 -0.00228 0.00038 0.00069
Cl17 -0.00053 -0.00045 -0.00012
Cl18 -0.00324 0.00779 -0.01822
Cl19 0.00055 -0.02106 -0.00326
Cl20 0.00078 0.00007 -0.00100
Cl21 0.00120 -0.00022 0.00021
Cl22 -0.00035 0.00099 0.00150
Cl23 -0.00087 -0.00048 0.00059
Cl24 0.00167 -0.00102 -0.00227
Cl25 -0.00061 0.00115 -0.00088
Cl26 0.00029 -0.00063 0.00036
Cl27 0.00062 -0.00035 -0.00082
Cl28 -0.00019 0.00092 0.00013
Cl29 0.00010 0.00134 0.00101
Cl30 0.00119 -0.00036 0.00026
Cl31 -0.00012 0.00011 0.00047
Cl32 0.00039 -0.00041 -0.00163
Cl33 0.00404 0.00938 -0.01189
Cl34 -0.00028 0.00093 0.00114
Cl35 -0.00027 0.00042 -0.00014
Cl36 0.00256 -0.00053 -0.00208
Cl37 -0.00001 0.00080 -0.00139
Cl38 -0.00410 0.01670 0.11857
Cl39 -0.00233 -0.00170 -0.00110
Cl40 0.00047 0.00047 -0.00044
Cl41 -0.00039 0.00096 0.00029
Cl42 0.00032 0.00064 0.00065
Bi1 -0.00099 -0.00250 0.00060
Bi2 0.00147 0.00268 0.00576
Bi3 -0.00128 0.00116 0.00268
Bi4 -0.00126 0.00002 0.00468

Cl39 moved by 0.01500 -0.00003 -0.00002
Al1 -0.00042 0.00099 -0.00065
Al2 0.05665 -0.00280 0.00170
Al3 -0.00318 -0.00188 -0.00272
Al4 0.00173 -0.00357 0.00369
Al5 -0.00540 -0.00032 0.00005
Al6 -0.00084 -0.00160 0.00075
Al7 -0.00105 0.00085 -0.00212
Al8 -0.00186 0.00094 0.00147
Al9 0.01458 -0.01292 0.00456
Al10 0.00124 0.00015 -0.00051
Cl1 -0.00042 0.00046 -0.00021
Cl2 -0.00126 0.00209 -0.00553
Cl3 -0.00024 -0.00115 -0.00010
Cl4 -0.00034 0.00037 0.00118
Cl5 -0.00029 0.00099 0.00004
Cl6 0.01277 0.00209 0.00871
Cl7 0.00904 0.00078 -0.01038
Cl8 0.00045 -0.00010 -0.00055
Cl9 0.00179 -0.00123 0.00013
Cl10 -0.00199 0.00427 0.00264
Cl11 -0.00070 0.00036 0.00054
Cl12 0.00181 -0.00045 0.00004
Cl13 -0.00018 0.00132 0.00086
Cl14 0.00102 -0.00122 -0.00205
Cl15 0.00205 -0.00326 -0.00052
Cl16 -0.00239 0.00058 0.00122
Cl17 0.01386 -0.02325 0.00488
Cl18 0.01212 0.00985 -0.00099
Cl19 -0.00038 0.00010 0.00105
Cl20 0.00016 -0.00042 -0.00059
Cl21 0.00098 0.00031 -0.00060
Cl22 -0.00021 0.00086 0.00061
Cl23 -0.00049 -0.00026 0.00050
Cl24 0.00151 -0.00084 -0.00165
Cl25 -0.00112 0.00070 0.00064
Cl26 0.00669 0.00910 -0.00436
Cl27 0.00163 0.00000 -0.00044
Cl28 0.00012 0.00029 0.00012
Cl29 0.00079 0.00149 0.00043
Cl30 0.00163 -0.00060 -0.00050
Cl31 -0.00012 0.00026 -0.00005
Cl32 0.00146 -0.00105 0.00066
Cl33 0.00083 -0.00086 -0.00015
Cl34 -0.00152 0.00068 -0.00025
Cl35 -0.00040 0.00128 -0.00004
Cl36 0.00286 -0.00046 -0.00124
Cl37 0.00131 -0.00130 -0.00001
Cl38 0.00186 -0.00005 0.00215
Cl39 -0.12201 0.01287 -0.00432
Cl40 0.00182 0.00064 0.00098
Cl41 0.00018 0.00161 -0.00035
Cl42 -0.00156 0.00007 -0.00068
Bi1 -0.00213 0.00128 0.00070
Bi2 -0.00029 0.00195 -0.00176
Bi3 -0.00118 0.00198 0.00085
Bi4 -0.00097 -0.00196 0.00215

Cl39 moved by -0.01500 0.00003 0.00002
Al1 -0.00098 0.00111 -0.00106
Al2 -0.05170 0.00426 -0.00183
Al3 0.00099 0.00275 0.00617
Al4 -0.00099 0.00251 -0.00332
Al5 0.00532 -0.00073 0.00148
Al6 0.00000 0.00006 -0.00011
Al7 -0.00088 0.00068 0.00154
Al8 0.00068 -0.00079 0.00075
Al9 -0.01674 0.01527 -0.00392
Al10 -0.00041 -0.00001 -0.00078
Cl1 -0.00022 0.00009 0.00016
Cl2 0.00331 -0.00564 0.00483
Cl3 -0.00014 -0.00088 -0.00011
Cl4 -0.00091 0.00049 0.00114
Cl5 -0.00266 0.00114 -0.00038
Cl6 -0.01044 -0.00281 -0.00906
Cl7 -0.00929 -0.00022 0.01125
Cl8 0.00042 -0.00027 -0.00047
Cl9 -0.00076 -0.00158 -0.00086
Cl10 0.00091 -0.00382 -0.00281
Cl11 -0.00003 0.00086 0.00028
Cl12 0.00055 -0.00055 -0.00105
Cl13 -0.00120 0.00229 -0.00030
Cl14 0.00056 -0.00080 -0.00179
Cl15 0.00179 -0.00352 -0.00025
Cl16 -0.00162 0.00054 0.00143
Cl17 -0.01401 0.02192 -0.00479
Cl18 -0.01042 -0.01256 -0.00165
Cl19 -0.00065 -0.00022 0.00024
Cl20 0.00042 -0.00061 0.00007
Cl21 0.00104 -0.00086 0.00045
Cl22 -0.00096 0.00059 0.00042
Cl23 -0.00046 0.00018 0.00044
Cl24 0.00207 -0.00076 -0.00110
Cl25 0.00097 -0.00001 0.00057
Cl26 -0.00600 -0.00958 0.00383
Cl27 -0.00059 -0.00069 -0.00043
Cl28 0.00007 0.00199 0.00198
Cl29 -0.00053 -0.00047 -0.00009
Cl30 0.00022 -0.00069 -0.00041
Cl31 -0.00016 -0.00005 0.00031
Cl32 -0.00050 -0.00035 -0.00152
Cl33 0.00098 -0.00048 -0.00046
Cl34 -0.00012 0.00007 0.00104
Cl35 -0.00074 -0.00141 0.00030
Cl36 0.00238 -0.00036 -0.00130
Cl37 -0.00150 0.00257 -0.00013
Cl38 -0.00081 -0.00115 -0.00341
Cl39 0.11679 -0.01495 0.00415
Cl40 -0.00208 0.00032 -0.00006
Cl41 -0.00091 0.00014 0.00050
Cl42 0.00099 -0.00027 -0.00032
Bi1 0.00142 0.00014 0.00110
Bi2 0.00081 0.00044 0.00013
Bi3 -0.00109 0.00265 -0.00099
Bi4 -0.00219 0.00401 0.00021

Cl39 moved by 0.00360 0.01456 0.00002
Al1 -0.00027 0.00086 -0.00044
Al2 -0.00244 0.01497 -0.00158
Al3 -0.00528 0.00004 -0.00141
Al4 -0.00068 -0.00094 0.00604
Al5 -0.00381 0.00050 0.00057
Al6 -0.00112 -0.00215 0.00051
Al7 -0.00085 0.00182 -0.00084
Al8 -0.00017 -0.00018 0.00102
Al9 0.00042 0.04686 -0.00899
Al10 0.00107 0.00128 0.00132
Cl1 -0.00035 0.00036 -0.00026
Cl2 0.00163 0.00561 -0.01502
Cl3 -0.00029 -0.00119 -0.00013
Cl4 -0.00047 0.00025 0.00103
Cl5 -0.00120 0.00075 -0.00010
Cl6 0.00971 -0.00054 0.00532
Cl7 0.00215 -0.00197 -0.00246
Cl8 0.00045 0.00012 -0.00051
Cl9 0.00106 -0.00082 0.00001
Cl10 0.00312 0.01466 0.00953
Cl11 -0.00071 0.00000 0.00038
Cl12 0.00143 -0.00070 -0.00050
Cl13 -0.00039 0.00085 0.00028
Cl14 0.00074 -0.00025 -0.00204
Cl15 0.00247 -0.00276 -0.00064
Cl16 -0.00237 0.00055 0.00093
Cl17 -0.01825 0.00846 -0.00253
Cl18 0.01083 0.00605 -0.00137
Cl19 -0.00007 -0.00041 0.00141
Cl20 0.00021 -0.00022 -0.00051
Cl21 0.00149 0.00087 -0.00094
Cl22 -0.00044 0.00097 0.00073
Cl23 -0.00060 -0.00018 0.00047
Cl24 0.00148 -0.00084 -0.00202
Cl25 -0.00020 0.00180 -0.00046
Cl26 0.01399 0.01318 -0.00774
Cl27 0.00123 -0.00008 -0.00044
Cl28 -0.00082 0.00372 0.00383
Cl29 0.00106 0.00179 0.00012
Cl30 0.00149 -0.00026 -0.00011
Cl31 -0.00010 0.00047 -0.00017
Cl32 0.00119 -0.00116 0.00058
Cl33 0.00063 -0.00105 -0.00034
Cl34 -0.00077 0.00030 -0.00019
Cl35 0.00011 0.00182 -0.00023
Cl36 0.00263 -0.00031 -0.00104
Cl37 -0.00096 0.00192 -0.00021
Cl38 0.00141 -0.00134 0.00073
Cl39 -0.01498 -0.11360 0.02032
Cl40 0.00082 -0.00037 0.00058
Cl41 0.00041 0.00140 -0.00056
Cl42 -0.00052 0.00076 -0.00485
Bi1 -0.00134 -0.00145 0.00074
Bi2 0.00000 0.00213 -0.00088
Bi3 -0.00213 0.00124 -0.00094
Bi4 -0.00165 -0.00358 0.00398

Cl39 moved by -0.00360 -0.01456 -0.00002
Al1 -0.00113 0.00124 -0.00127
Al2 0.00183 -0.01372 0.00140
Al3 0.00318 0.00080 0.00485
Al4 0.00142 -0.00003 -0.00566
Al5 0.00376 -0.00156 0.00096
Al6 0.00026 0.00062 0.00013
Al7 -0.00107 -0.00029 0.00026
Al8 -0.00101 0.00034 0.00121
Al9 -0.00274 -0.04960 0.01114
Al10 -0.00024 -0.00114 -0.00262
Cl1 -0.00030 0.00019 0.00021
Cl2 0.00039 -0.00928 0.01464
Cl3 -0.00009 -0.00083 -0.00008
Cl4 -0.00078 0.00061 0.00129
Cl5 -0.00174 0.00138 -0.00025
Cl6 -0.00758 -0.00028 -0.00588
Cl7 -0.00267 0.00253 0.00367
Cl8 0.00043 -0.00049 -0.00050
Cl9 -0.00004 -0.00199 -0.00075
Cl10 -0.00432 -0.01473 -0.01007
Cl11 -0.00003 0.00123 0.00044
Cl12 0.00092 -0.00030 -0.00050
Cl13 -0.00099 0.00276 0.00027
Cl14 0.00085 -0.00177 -0.00180
Cl15 0.00137 -0.00403 -0.00013
Cl16 -0.00163 0.00057 0.00172
Cl17 0.01812 -0.00930 0.00255
Cl18 -0.00917 -0.00866 -0.00127
Cl19 -0.00098 0.00031 -0.00013
Cl20 0.00038 -0.00081 0.00000
Cl21 0.00053 -0.00143 0.00079
Cl22 -0.00073 0.00048 0.00030
Cl23 -0.00035 0.00010 0.00047
Cl24 0.00210 -0.00077 -0.00073
Cl25 0.00006 -0.00112 0.00168
Cl26 -0.01298 -0.01347 0.00710
Cl27 -0.00020 -0.00062 -0.00042
Cl28 0.00098 -0.00136 -0.00165
Cl29 -0.00083 -0.00078 0.00022
Cl30 0.00037 -0.00103 -0.00080
Cl31 -0.00018 -0.00026 0.00043
Cl32 -0.00024 -0.00024 -0.00145
Cl33 0.00117 -0.00029 -0.00028
Cl34 -0.00086 0.00045 0.00099
Cl35 -0.00126 -0.00197 0.00049
Cl36 0.00261 -0.00052 -0.00150
Cl37 0.00080 -0.00072 0.00008
Cl38 -0.00033 0.00018 -0.00193
Cl39 0.01566 0.11664 -0.02190
Cl40 -0.00109 0.00133 0.00033
Cl41 -0.00113 0.00034 0.00071
Cl42 -0.00005 -0.00094 0.00376
Bi1 0.00064 0.00289 0.00105
Bi2 0.00053 0.00024 -0.00074
Bi3 -0.00014 0.00340 0.00079
Bi4 -0.00151 0.00570 -0.00164

Cl39 moved by 0.00007 0.00065 0.01499
Al1 -0.00096 0.00121 -0.00189
Al2 0.00429 -0.00041 0.00922
Al3 -0.00292 0.00086 0.00219
Al4 0.00009 0.00185 -0.00124
Al5 -0.00279 -0.00008 0.00174
Al6 -0.00010 -0.00033 -0.00019
Al7 -0.00111 0.00083 -0.00106
Al8 -0.00107 0.00028 0.00174
Al9 -0.00042 -0.01033 0.01065
Al10 -0.00005 0.00000 -0.00199
Cl1 -0.00031 0.00010 0.00047
Cl2 -0.00044 -0.01581 0.01817
Cl3 -0.00011 -0.00102 0.00002
Cl4 -0.00062 0.00055 0.00163
Cl5 -0.00128 0.00105 -0.00023
Cl6 0.01161 0.00121 0.00501
Cl7 -0.00993 0.00014 0.00858
Cl8 0.00046 -0.00021 -0.00015
Cl9 0.00051 -0.00148 -0.00047
Cl10 0.00157 0.00950 0.00357
Cl11 -0.00022 0.00056 0.00038
Cl12 0.00123 -0.00037 -0.00001
Cl13 -0.00048 0.00162 0.00045
Cl14 0.00086 -0.00100 -0.00229
Cl15 0.00148 -0.00360 -0.00025
Cl16 -0.00151 0.00063 0.00173
Cl17 0.00356 -0.00371 -0.00336
Cl18 0.00011 -0.00217 -0.00261
Cl19 -0.00039 -0.00018 0.00097
Cl20 0.00038 -0.00071 0.00032
Cl21 0.00091 -0.00039 0.00004
Cl22 -0.00070 0.00063 0.00048
Cl23 -0.00051 -0.00017 0.00068
Cl24 0.00205 -0.00069 -0.00087
Cl25 -0.00006 0.00015 -0.00015
Cl26 -0.00223 -0.00338 -0.00041
Cl27 0.00104 -0.00008 -0.00058
Cl28 -0.00037 0.00323 0.00241
Cl29 0.00048 0.00061 0.00006
Cl30 0.00086 -0.00080 -0.00055
Cl31 -0.00016 -0.00003 0.00056
Cl32 0.00103 -0.00095 0.00038
Cl33 0.00094 -0.00068 -0.00017
Cl34 -0.00054 0.00033 0.00095
Cl35 -0.00139 -0.00221 0.00045
Cl36 0.00247 -0.00049 -0.00145
Cl37 0.00012 0.00040 -0.00039
Cl38 0.00171 -0.00040 0.00045
Cl39 -0.00366 0.01657 -0.05533
Cl40 -0.00008 0.00042 -0.00054
Cl41 -0.00068 0.00033 0.00032
Cl42 -0.00016 -0.00240 0.00349
Bi1 -0.00060 0.00093 0.00145
Bi2 0.00005 0.00144 -0.00188
Bi3 -0.00010 0.00285 -0.00055
Bi4 -0.00188 0.00582 0.00003

Cl39 moved by -0.00007 -0.00065 -0.01499
Al1 -0.00044 0.00089 0.00017
Al2 -0.00556 0.00177 -0.00952
Al3 0.00078 -0.00001 0.00124
Al4 0.00065 -0.00289 0.00160
Al5 0.00272 -0.00097 -0.00020
Al6 -0.00075 -0.00121 0.00082
Al7 -0.00081 0.00070 0.00047
Al8 -0.00012 -0.00011 0.00047
Al9 -0.00175 0.01266 -0.01024
Al10 0.00088 0.00015 0.00069
Cl1 -0.00033 0.00045 -0.00052
Cl2 0.00241 0.01175 -0.01820
Cl3 -0.00027 -0.00100 -0.00023
Cl4 -0.00063 0.00031 0.00069
Cl5 -0.00166 0.00107 -0.00011
Cl6 -0.00927 -0.00195 -0.00548
Cl7 0.00974 0.00043 -0.00761
Cl8 0.00042 -0.00015 -0.00086
Cl9 0.00052 -0.00132 -0.00026
Cl10 -0.00273 -0.00932 -0.00383
Cl11 -0.00052 0.00067 0.00044
Cl12 0.00113 -0.00063 -0.00100
Cl13 -0.00090 0.00200 0.00010
Cl14 0.00072 -0.00102 -0.00155
Cl15 0.00235 -0.00318 -0.00052
Cl16 -0.00248 0.00050 0.00093
Cl17 -0.00403 0.00298 0.00329
Cl18 0.00183 -0.00026 -0.00006
Cl19 -0.00065 0.00007 0.00033
Cl20 0.00020 -0.00033 -0.00085
Cl21 0.00110 -0.00016 -0.00019
Cl22 -0.00046 0.00082 0.00056
Cl23 -0.00044 0.00009 0.00026
Cl24 0.00154 -0.00092 -0.00188
Cl25 -0.00009 0.00054 0.00136
Cl26 0.00284 0.00273 -0.00004
Cl27 0.00000 -0.00062 -0.00028
Cl28 0.00054 -0.00088 -0.00028
Cl29 -0.00024 0.00040 0.00028
Cl30 0.00100 -0.00049 -0.00036
Cl31 -0.00012 0.00025 -0.00030
Cl32 -0.00008 -0.00045 -0.00125
Cl33 0.00086 -0.00066 -0.00044
Cl34 -0.00109 0.00042 -0.00016
Cl35 0.00022 0.00202 -0.00019
Cl36 0.00277 -0.00034 -0.00110
Cl37 -0.00026 0.00082 0.00026
Cl38 -0.00066 -0.00078 -0.00167
Cl39 0.00481 -0.01866 0.05521
Cl40 -0.00019 0.00054 0.00145
Cl41 -0.00004 0.00142 -0.00017
Cl42 -0.00040 0.00232 -0.00465
Bi1 -0.00010 0.00047 0.00035
Bi2 0.00048 0.00093 0.00027
Bi3 -0.00215 0.00179 0.00042
Bi4 -0.00129 -0.00366 0.00233

Cl40 moved by 0.01500 -0.00003 -0.00002
Al1 -0.00030 0.00107 -0.00119
Al2 0.05522 -0.00123 -0.00188
Al3 -0.00259 0.00124 0.00248
Al4 0.00140 0.00101 -0.00364
Al5 0.01675 -0.00415 -0.01544
Al6 0.00045 -0.00082 0.00025
Al7 -0.00158 0.00067 -0.00007
Al8 -0.00270 -0.00465 0.00101
Al9 -0.00680 0.00072 0.00056
Al10 -0.00025 0.00008 -0.00140
Cl1 -0.00017 0.00001 0.00005
Cl2 0.00146 -0.00168 -0.00081
Cl3 -0.00054 -0.00103 0.00003
Cl4 -0.00040 0.00049 0.00146
Cl5 0.00980 0.00602 0.01062
Cl6 0.01683 -0.00699 -0.02230
Cl7 0.00535 0.00070 0.01048
Cl8 0.00031 -0.00017 -0.00044
Cl9 0.00074 -0.00211 -0.00097
Cl10 0.00064 0.00027 0.00006
Cl11 0.00015 0.00077 0.00042
Cl12 0.00133 -0.00021 0.00018
Cl13 -0.00263 0.00018 0.00417
Cl14 0.00095 -0.00069 -0.00202
Cl15 0.00220 -0.00350 -0.00040
Cl16 -0.00227 0.00057 0.00135
Cl17 0.01198 0.00835 -0.00112
Cl18 0.00330 -0.00168 -0.00144
Cl19 -0.00033 -0.00020 0.00070
Cl20 0.00042 -0.00072 0.00011
Cl21 0.00045 -0.00069 0.00042
Cl22 -0.00089 0.00059 0.00022
Cl23 -0.00069 -0.00018 0.00054
Cl24 0.00165 -0.00084 -0.00153
Cl25 0.00100 0.00112 -0.00014
Cl26 0.00799 -0.00905 0.00523
Cl27 -0.00111 0.00355 0.00164
Cl28 0.00138 0.00168 0.00127
Cl29 0.00045 0.00028 0.00014
Cl30 0.00040 -0.00067 -0.00058
Cl31 -0.00028 0.00014 0.00025
Cl32 -0.00049 -0.00047 -0.00021
Cl33 0.00126 -0.00057 -0.00028
Cl34 -0.00067 0.00011 0.00108
Cl35 -0.00018 -0.00012 0.00003
Cl36 0.00333 0.00033 -0.00060
Cl37 0.00215 0.00390 -0.00090
Cl38 0.00097 -0.00075 -0.00122
Cl39 0.00240 -0.00055 -0.00006
Cl40 -0.12282 0.00560 0.01302
Cl41 -0.00134 0.00083 0.00034
Cl42 0.00035 -0.00007 0.00024
Bi1 0.00004 -0.00062 0.00199
Bi2 0.00031 0.00095 -0.00324
Bi3 -0.00280 0.00256 -0.00066
Bi4 -0.00164 0.00068 0.00219

Cl40 moved by -0.01500 0.00003 0.00002
Al1 -0.00111 0.00103 -0.00051
Al2 -0.06218 0.00260 0.00116
Al3 0.00045 -0.00038 0.00097
Al4 -0.00066 -0.00204 0.00402
Al5 -0.01669 0.00308 0.01693
Al6 -0.00130 -0.00072 0.00040
Al7 -0.00032 0.00085 -0.00050
Al8 0.00157 0.00479 0.00120
Al9 0.00472 0.00156 0.00008
Al10 0.00109 0.00005 0.00010
Cl1 -0.00048 0.00055 -0.00011
Cl2 0.00055 -0.00199 0.00031
Cl3 0.00016 -0.00099 -0.00025
Cl4 -0.00086 0.00036 0.00086
Cl5 -0.01255 -0.00381 -0.01071
Cl6 -0.01493 0.00635 0.02222
Cl7 -0.00582 -0.00013 -0.00951
Cl8 0.00056 -0.00020 -0.00058
Cl9 0.00028 -0.00069 0.00025
Cl10 -0.00179 0.00004 -0.00032
Cl11 -0.00089 0.00046 0.00039
Cl12 0.00101 -0.00079 -0.00121
Cl13 0.00123 0.00354 -0.00382
Cl14 0.00062 -0.00134 -0.00181
Cl15 0.00163 -0.00328 -0.00037
Cl16 -0.00172 0.00056 0.00130
Cl17 -0.01251 -0.00946 0.00115
Cl18 -0.00133 -0.00080 -0.00122
Cl19 -0.00071 0.00009 0.00058
Cl20 0.00017 -0.00032 -0.00063
Cl21 0.00156 0.00014 -0.00057
Cl22 -0.00027 0.00085 0.00081
Cl23 -0.00025 0.00010 0.00039
Cl24 0.00194 -0.00076 -0.00121
Cl25 -0.00116 -0.00046 0.00137
Cl26 -0.00751 0.00862 -0.00579
Cl27 0.00208 -0.00438 -0.00258
Cl28 -0.00120 0.00061 0.00083
Cl29 -0.00021 0.00073 0.00020
Cl30 0.00145 -0.00063 -0.00034
Cl31 0.00000 0.00008 0.00001
Cl32 0.00144 -0.00093 -0.00066
Cl33 0.00054 -0.00077 -0.00033
Cl34 -0.00097 0.00064 -0.00029
Cl35 -0.00097 -0.00004 0.00023
Cl36 0.00190 -0.00115 -0.00195
Cl37 -0.00224 -0.00260 0.00077
Cl38 0.00013 -0.00042 0.00000
Cl39 -0.00150 -0.00156 -0.00011
Cl40 0.12883 -0.00488 -0.01187
Cl41 0.00061 0.00092 -0.00018
Cl42 -0.00092 -0.00012 -0.00127
Bi1 -0.00073 0.00205 -0.00020
Bi2 0.00023 0.00143 0.00169
Bi3 0.00054 0.00207 0.00052
Bi4 -0.00153 0.00145 0.00013

Cl40 moved by 0.00360 0.01456 0.00002
Al1 -0.00074 0.00081 -0.00106
Al2 0.00955 0.00909 0.00107
Al3 -0.00155 0.00040 0.00226
Al4 -0.00010 0.00173 0.00132
Al5 0.00280 0.00799 0.00588
Al6 -0.00044 -0.00066 0.00032
Al7 -0.00067 0.00092 -0.00031
Al8 -0.00422 -0.00111 0.00170
Al9 -0.00566 0.00191 0.00079
Al10 0.00017 0.00038 -0.00088
Cl1 -0.00027 0.00020 0.00020
Cl2 0.00133 -0.00195 -0.00088
Cl3 -0.00004 -0.00090 -0.00008
Cl4 -0.00087 0.00044 0.00130
Cl5 0.00321 0.00149 0.00380
Cl6 -0.00133 -0.00421 -0.00052
Cl7 0.00353 -0.00139 0.00561
Cl8 0.00044 -0.00006 -0.00053
Cl9 -0.00018 0.00195 0.00154
Cl10 0.00029 0.00026 0.00017
Cl11 -0.00026 0.00048 0.00045
Cl12 0.00085 -0.00086 -0.00134
Cl13 -0.00169 0.00526 -0.01036
Cl14 0.00123 -0.00043 -0.00247
Cl15 0.00195 -0.00315 -0.00041
Cl16 -0.00202 0.00066 0.00147
Cl17 0.01424 0.00697 -0.00141
Cl18 0.00115 -0.00105 -0.00158
Cl19 -0.00049 -0.00002 0.00072
Cl20 0.00033 -0.00059 -0.00001
Cl21 0.00117 -0.00026 -0.00020
Cl22 -0.00072 0.00066 0.00032
Cl23 -0.00045 0.00003 0.00055
Cl24 0.00176 -0.00076 -0.00143
Cl25 0.00082 0.00148 -0.00025
Cl26 -0.00610 0.00367 -0.00359
Cl27 0.00338 0.01335 0.00939
Cl28 0.00040 0.00136 0.00116
Cl29 0.00019 0.00075 0.00003
Cl30 0.00081 -0.00076 -0.00051
Cl31 -0.00014 0.00017 0.00018
Cl32 0.00043 -0.00136 0.00038
Cl33 0.00083 -0.00082 -0.00027
Cl34 -0.00061 0.00017 0.00076
Cl35 -0.00042 0.00019 0.00003
Cl36 0.00332 -0.00011 -0.00073
Cl37 0.00217 0.00275 -0.00102
Cl38 0.00056 -0.00059 -0.00073
Cl39 0.00107 -0.00182 -0.00010
Cl40 -0.02532 -0.04750 -0.01322
Cl41 -0.00036 0.00099 -0.00073
Cl42 -0.00018 -0.00036 -0.00073
Bi1 -0.00029 -0.00054 0.00202
Bi2 0.00059 0.00241 0.00065
Bi3 -0.00189 0.00199 -0.00058
Bi4 -0.00156 0.00036 0.00184

Cl40 moved by -0.00360 -0.01456 -0.00002
Al1 -0.00066 0.00128 -0.00066
Al2 -0.01039 -0.00771 -0.00137
Al3 -0.00058 0.00046 0.00117
Al4 0.00083 -0.00278 -0.00097
Al5 -0.00280 -0.00918 -0.00441
Al6 -0.00040 -0.00087 0.00031
Al7 -0.00125 0.00060 -0.00026
Al8 0.00302 0.00127 0.00053
Al9 0.00362 0.00036 -0.00016
Al10 0.00067 -0.00025 -0.00042
Cl1 -0.00038 0.00035 -0.00026
Cl2 0.00068 -0.00172 0.00038
Cl3 -0.00034 -0.00112 -0.00013
Cl4 -0.00038 0.00042 0.00101
Cl5 -0.00612 0.00062 -0.00411
Cl6 0.00365 0.00337 -0.00020
Cl7 -0.00397 0.00202 -0.00452
Cl8 0.00043 -0.00031 -0.00048
Cl9 0.00123 -0.00488 -0.00235
Cl10 -0.00145 0.00005 -0.00043
Cl11 -0.00048 0.00075 0.00037
Cl12 0.00151 -0.00014 0.00034
Cl13 0.00033 -0.00164 0.01101
Cl14 0.00036 -0.00159 -0.00137
Cl15 0.00189 -0.00363 -0.00036
Cl16 -0.00198 0.00047 0.00118
Cl17 -0.01494 -0.00805 0.00145
Cl18 0.00076 -0.00139 -0.00108
Cl19 -0.00055 -0.00009 0.00057
Cl20 0.00025 -0.00044 -0.00052
Cl21 0.00085 -0.00029 0.00006
Cl22 -0.00045 0.00078 0.00071
Cl23 -0.00050 -0.00011 0.00039
Cl24 0.00182 -0.00084 -0.00131
Cl25 -0.00098 -0.00081 0.00148
Cl26 0.00662 -0.00427 0.00310
Cl27 -0.00231 -0.01368 -0.00996
Cl28 -0.00022 0.00092 0.00094
Cl29 0.00005 0.00025 0.00031
Cl30 0.00105 -0.00054 -0.00040
Cl31 -0.00014 0.00004 0.00008
Cl32 0.00051 -0.00004 -0.00126
Cl33 0.00097 -0.00051 -0.00034
Cl34 -0.00102 0.00059 0.00003
Cl35 -0.00073 -0.00035 0.00023
Cl36 0.00193 -0.00071 -0.00182
Cl37 -0.00223 -0.00148 0.00088
Cl38 0.00053 -0.00058 -0.00047
Cl39 -0.00017 -0.00029 -0.00007
Cl40 0.02501 0.04841 0.01411
Cl41 -0.00037 0.00076 0.00087
Cl42 -0.00039 0.00018 -0.00029
Bi1 -0.00040 0.00198 -0.00023
Bi2 -0.00006 -0.00005 -0.00226
Bi3 -0.00038 0.00265 0.00045
Bi4 -0.00159 0.00175 0.00049

Cl40 moved by 0.00007 0.00065 0.01499
Al1 -0.00016 0.00183 -0.00242
Al2 -0.01369 0.00280 0.01537
Al3 -0.00006 0.00048 0.00168
Al4 -0.00056 0.00411 -0.00322
Al5 -0.00464 0.01029 0.05514
Al6 0.00013 0.00103 -0.00060
Al7 -0.00214 0.00070 -0.00206
Al8 -0.00334 -0.00202 0.00321
Al9 -0.00236 0.00108 0.00203
Al10 -0.00057 0.00037 -0.00294
Cl1 -0.00018 0.00023 0.00091
Cl2 0.00114 -0.00216 -0.00128
Cl3 -0.00063 -0.00137 0.00024
Cl4 0.00009 0.00062 0.00195
Cl5 0.00702 0.00379 0.00526
Cl6 -0.02102 0.00493 0.01158
Cl7 0.01232 -0.00007 0.01522
Cl8 0.00034 -0.00034 0.00008
Cl9 -0.00035 0.00239 0.00081
Cl10 -0.00035 0.00014 -0.00028
Cl11 0.00011 0.00062 0.00084
Cl12 0.00194 0.00028 0.00182
Cl13 0.00066 -0.00929 0.01949
Cl14 0.00130 -0.00032 -0.00319
Cl15 0.00217 -0.00360 -0.00037
Cl16 -0.00222 0.00049 0.00171
Cl17 0.00193 0.00037 -0.00189
Cl18 0.00081 -0.00143 -0.00185
Cl19 -0.00053 -0.00012 0.00128
Cl20 0.00046 -0.00076 0.00063
Cl21 0.00098 -0.00082 0.00022
Cl22 -0.00087 0.00054 0.00036
Cl23 -0.00092 -0.00075 0.00086
Cl24 0.00177 -0.00088 -0.00108
Cl25 0.00020 0.00086 -0.00019
Cl26 0.00495 -0.00525 0.00000
Cl27 0.00319 0.01046 0.00451
Cl28 0.00017 0.00164 0.00106
Cl29 0.00005 0.00063 0.00008
Cl30 0.00079 -0.00082 -0.00061
Cl31 -0.00030 -0.00034 0.00103
Cl32 0.00059 -0.00090 0.00122
Cl33 0.00111 -0.00071 0.00003
Cl34 -0.00028 0.00004 0.00184
Cl35 -0.00059 0.00025 0.00009
Cl36 0.00310 -0.00005 -0.00090
Cl37 0.00004 0.00093 -0.00172
Cl38 0.00043 -0.00042 0.00030
Cl39 0.00099 -0.00109 -0.00108
Cl40 0.01187 -0.01924 -0.12336
Cl41 -0.00064 -0.00146 0.00196
Cl42 0.00057 -0.00042 0.00035
Bi1 -0.00082 -0.00121 0.00320
Bi2 -0.00094 0.00117 -0.00764
Bi3 -0.00148 0.00219 -0.00143
Bi4 -0.00159 0.00059 0.00175

Cl40 moved by -0.00007 -0.00065 -0.01499
Al1 -0.00124 0.00027 0.00071
Al2 0.01284 -0.00151 -0.01564
Al3 -0.00209 0.00038 0.00175
Al4 0.00131 -0.00518 0.00354
Al5 0.00463 -0.01003 -0.04823
Al6 -0.00098 -0.00258 0.00123
Al7 0.00022 0.00083 0.00147
Al8 0.00216 0.00217 -0.00099
Al9 0.00022 0.00122 -0.00139
Al10 0.00140 -0.00024 0.00164
Cl1 -0.00046 0.00033 -0.00096
Cl2 0.00088 -0.00151 0.00076
Cl3 0.00025 -0.00065 -0.00045
Cl4 -0.00133 0.00024 0.00036
Cl5 -0.00981 -0.00163 -0.00552
Cl6 0.02277 -0.00562 -0.01203
Cl7 -0.01308 0.00063 -0.01440
Cl8 0.00053 -0.00003 -0.00109
Cl9 0.00140 -0.00528 -0.00156
Cl10 -0.00079 0.00018 0.00003
Cl11 -0.00085 0.00061 -0.00003
Cl12 0.00042 -0.00127 -0.00280
Cl13 -0.00202 0.01260 -0.01854
Cl14 0.00028 -0.00170 -0.00065
Cl15 0.00167 -0.00319 -0.00040
Cl16 -0.00178 0.00063 0.00094
Cl17 -0.00210 -0.00117 0.00187
Cl18 0.00110 -0.00102 -0.00082
Cl19 -0.00051 0.00001 0.00001
Cl20 0.00012 -0.00028 -0.00115
Cl21 0.00103 0.00027 -0.00036
Cl22 -0.00030 0.00091 0.00068
Cl23 -0.00003 0.00066 0.00008
Cl24 0.00181 -0.00073 -0.00166
Cl25 -0.00033 -0.00017 0.00140
Cl26 -0.00429 0.00458 -0.00039
Cl27 -0.00214 -0.01100 -0.00534
Cl28 0.00001 0.00064 0.00104
Cl29 0.00020 0.00038 0.00026
Cl30 0.00107 -0.00047 -0.00030
Cl31 0.00001 0.00056 -0.00078
Cl32 0.00035 -0.00049 -0.00210
Cl33 0.00070 -0.00063 -0.00064
Cl34 -0.00135 0.00071 -0.00104
Cl35 -0.00057 -0.00041 0.00016
Cl36 0.00214 -0.00078 -0.00165
Cl37 -0.00019 0.00026 0.00160
Cl38 0.00068 -0.00075 -0.00150
Cl39 -0.00008 -0.00103 0.00092
Cl40 -0.01188 0.01896 0.11871
Cl41 -0.00009 0.00328 -0.00187
Cl42 -0.00114 0.00025 -0.00136
Bi1 0.00012 0.00265 -0.00142
Bi2 0.00146 0.00117 0.00599
Bi3 -0.00078 0.00245 0.00130
Bi4 -0.00157 0.00152 0.00061

Cl41 moved by 0.01500 -0.00003 -0.00002
Al1 -0.00019 -0.00108 -0.00051
Al2 0.00053 -0.00217 0.00307
Al3 -0.00215 0.00096 0.00160
Al4 0.05225 -0.00438 -0.00028
Al5 0.00070 -0.00051 0.00093
Al6 0.01478 -0.01575 0.00365
Al7 -0.00216 0.00189 -0.00014
Al8 -0.00064 0.00067 -0.00025
Al9 -0.00148 0.00042 0.00073
Al10 -0.00526 0.00008 -0.00111
Cl1 0.00079 -0.00004 0.00102
Cl2 0.00106 -0.00171 -0.00042
Cl3 -0.00039 -0.00075 -0.00017
Cl4 -0.00044 0.00033 0.00112
Cl5 -0.00156 0.00089 -0.00006
Cl6 0.00047 -0.00007 -0.00092
Cl7 0.00567 0.00937 -0.00360
Cl8 -0.00042 0.00030 -0.00052
Cl9 0.00107 -0.00074 -0.00043
Cl10 -0.00013 0.00020 -0.00018
Cl11 0.00078 0.00088 0.00042
Cl12 0.00119 -0.00117 -0.00121
Cl13 -0.00082 0.00193 0.00001
Cl14 0.00065 -0.00130 -0.00044
Cl15 0.00190 -0.00366 -0.00034
Cl16 -0.00233 0.00085 0.00086
Cl17 -0.00015 0.00013 -0.00054
Cl18 0.00134 -0.00114 -0.00123
Cl19 -0.00033 -0.00031 0.00051
Cl20 0.00077 -0.00097 0.00021
Cl21 0.01612 -0.02315 0.00459
Cl22 0.01520 0.01518 0.00116
Cl23 -0.00042 0.00039 0.00028
Cl24 0.00123 -0.00053 -0.00132
Cl25 -0.00004 0.00044 0.00065
Cl26 0.00788 0.00041 -0.00989
Cl27 0.00018 -0.00059 -0.00032
Cl28 0.00068 0.00115 0.00152
Cl29 0.00130 0.00078 0.00011
Cl30 -0.00022 0.00232 0.00152
Cl31 -0.00138 0.00315 -0.00230
Cl32 0.00033 -0.00047 -0.00061
Cl33 0.00294 -0.00090 -0.00047
Cl34 0.01165 0.00343 0.00861
Cl35 -0.00056 -0.00015 0.00013
Cl36 0.00291 -0.00052 -0.00114
Cl37 0.00042 0.00083 0.00149
Cl38 0.00115 -0.00153 -0.00053
Cl39 0.00099 -0.00040 -0.00044
Cl40 -0.00110 0.00073 0.00018
Cl41 -0.12108 0.01349 -0.00045
Cl42 0.00173 0.00011 -0.00015
Bi1 -0.00298 -0.00193 -0.00481
Bi2 0.00059 0.00066 0.00012
Bi3 -0.00184 0.00305 -0.00095
Bi4 -0.00120 0.00093 0.00124

Cl41 moved by -0.01500 0.00003 0.00002
Al1 -0.00121 0.00324 -0.00122
Al2 -0.00144 0.00345 -0.00326
Al3 0.00002 -0.00009 0.00182
Al4 -0.05733 0.00308 0.00094
Al5 -0.00077 -0.00055 0.00058
Al6 -0.01553 0.01415 -0.00298
Al7 0.00024 -0.00035 -0.00045
Al8 -0.00054 -0.00051 0.00247
Al9 -0.00058 0.00188 -0.00009
Al10 0.00609 0.00005 -0.00021
Cl1 -0.00144 0.00060 -0.00109
Cl2 0.00095 -0.00197 -0.00008
Cl3 0.00000 -0.00128 -0.00004
Cl4 -0.00081 0.00052 0.00119
Cl5 -0.00137 0.00123 -0.00028
Cl6 0.00168 -0.00072 0.00036
Cl7 -0.00616 -0.00892 0.00475
Cl8 0.00129 -0.00068 -0.00049
Cl9 -0.00004 -0.00207 -0.00030
Cl10 -0.00102 0.00011 -0.00007
Cl11 -0.00152 0.00035 0.00040
Cl12 0.00116 0.00018 0.00021
Cl13 -0.00056 0.00168 0.00054
Cl14 0.00093 -0.00072 -0.00340
Cl15 0.00193 -0.00312 -0.00043
Cl16 -0.00167 0.00026 0.00180
Cl17 -0.00017 -0.00102 0.00054
Cl18 0.00057 -0.00130 -0.00143
Cl19 -0.00071 0.00020 0.00078
Cl20 -0.00019 -0.00005 -0.00073
Cl21 -0.01432 0.02308 -0.00484
Cl22 -0.01609 -0.01339 -0.00018
Cl23 -0.00053 -0.00048 0.00067
Cl24 0.00236 -0.00108 -0.00142
Cl25 -0.00011 0.00024 0.00057
Cl26 -0.00741 -0.00101 0.00960
Cl27 0.00087 -0.00010 -0.00054
Cl28 -0.00050 0.00113 0.00059
Cl29 -0.00107 0.00022 0.00024
Cl30 0.00202 -0.00374 -0.00252
Cl31 0.00108 -0.00305 0.00268
Cl32 0.00062 -0.00093 -0.00026
Cl33 -0.00108 -0.00045 -0.00016
Cl34 -0.01349 -0.00275 -0.00804
Cl35 -0.00059 0.00000 0.00012
Cl36 0.00233 -0.00031 -0.00140
Cl37 -0.00055 0.00039 -0.00159
Cl38 -0.00005 0.00034 -0.00065
Cl39 -0.00009 -0.00172 0.00027
Cl40 0.00085 0.00024 0.00073
Cl41 0.12637 -0.01183 0.00042
Cl42 -0.00229 -0.00029 -0.00087
Bi1 0.00233 0.00335 0.00658
Bi2 -0.00006 0.00172 -0.00173
Bi3 -0.00042 0.00157 0.00082
Bi4 -0.00197 0.00119 0.00108

Cl41 moved by 0.00360 0.01456 0.00002
Al1 -0.00105 -0.00274 0.00049
Al2 -0.00145 0.00024 0.00574
Al3 -0.00151 -0.00130 0.00175
Al4 -0.00149 0.01369 -0.00103
Al5 0.00051 0.00027 0.00234
Al6 -0.00018 0.05400 -0.01076
Al7 -0.00061 0.00017 -0.00033
Al8 -0.00048 0.00123 0.00076
Al9 -0.00177 -0.00029 0.00059
Al10 -0.00349 0.00100 -0.00062
Cl1 0.00048 -0.00017 0.00111
Cl2 0.00107 -0.00148 -0.00054
Cl3 0.00007 -0.00033 -0.00039
Cl4 -0.00071 0.00057 0.00140
Cl5 -0.00175 0.00074 -0.00021
Cl6 0.00109 -0.00041 -0.00080
Cl7 0.01307 0.01379 -0.00747
Cl8 0.00044 0.00130 -0.00137
Cl9 0.00087 -0.00071 -0.00046
Cl10 -0.00028 0.00051 0.00007
Cl11 0.00038 0.00098 0.00034
Cl12 0.00045 0.00205 0.00178
Cl13 -0.00073 0.00207 0.00012
Cl14 0.00075 -0.00159 -0.00068
Cl15 0.00169 -0.00361 -0.00031
Cl16 -0.00233 0.00113 0.00039
Cl17 0.00028 0.00080 -0.00094
Cl18 0.00110 -0.00093 -0.00123
Cl19 -0.00049 0.00077 0.00046
Cl20 0.00066 -0.00155 -0.00026
Cl21 -0.01739 0.00779 -0.00224
Cl22 0.01367 0.01046 0.00059
Cl23 0.00016 0.00092 0.00012
Cl24 0.00127 -0.00050 -0.00187
Cl25 -0.00002 0.00070 0.00049
Cl26 0.00257 -0.00233 -0.00315
Cl27 0.00019 -0.00088 -0.00046
Cl28 0.00032 0.00095 0.00103
Cl29 0.00112 0.00137 0.00012
Cl30 0.00398 0.01250 0.00877
Cl31 0.00031 0.00731 -0.00911
Cl32 0.00037 -0.00048 -0.00058
Cl33 0.00115 -0.00096 -0.00025
Cl34 0.00882 0.00069 0.00568
Cl35 -0.00066 -0.00022 0.00012
Cl36 0.00276 -0.00058 -0.00128
Cl37 0.00013 -0.00012 0.00065
Cl38 0.00023 0.00042 -0.00071
Cl39 0.00129 -0.00054 -0.00071
Cl40 -0.00041 0.00067 -0.00190
Cl41 -0.01778 -0.12036 0.01853
Cl42 0.00073 -0.00097 -0.00057
Bi1 -0.00486 0.00001 -0.00331
Bi2 -0.00029 -0.00023 -0.00161
Bi3 -0.00150 0.00344 -0.00021
Bi4 -0.00078 0.00074 0.00195

Cl41 moved by -0.00360 -0.01456 -0.00002
Al1 -0.00035 0.00483 -0.00221
Al2 0.00054 0.00095 -0.00596
Al3 -0.00062 0.00216 0.00168
Al4 0.00191 -0.01471 0.00141
Al5 -0.00058 -0.00134 -0.00081
Al6 -0.00054 -0.05018 0.00998
Al7 -0.00131 0.00136 -0.00027
Al8 -0.00071 -0.00107 0.00147
Al9 -0.00029 0.00258 0.00005
Al10 0.00429 -0.00086 -0.00068
Cl1 -0.00112 0.00073 -0.00116
Cl2 0.00094 -0.00220 0.00003
Cl3 -0.00046 -0.00169 0.00018
Cl4 -0.00053 0.00029 0.00092
Cl5 -0.00118 0.00138 -0.00014
Cl6 0.00105 -0.00036 0.00023
Cl7 -0.01389 -0.01355 0.00876
Cl8 0.00043 -0.00168 0.00036
Cl9 0.00016 -0.00210 -0.00027
Cl10 -0.00087 -0.00019 -0.00032
Cl11 -0.00111 0.00026 0.00048
Cl12 0.00194 -0.00314 -0.00286
Cl13 -0.00065 0.00155 0.00042
Cl14 0.00084 -0.00044 -0.00316
Cl15 0.00215 -0.00318 -0.00045
Cl16 -0.00167 0.00000 0.00227
Cl17 -0.00061 -0.00168 0.00094
Cl18 0.00080 -0.00151 -0.00144
Cl19 -0.00055 -0.00088 0.00083
Cl20 -0.00007 0.00052 -0.00026
Cl21 0.01924 -0.00840 0.00208
Cl22 -0.01450 -0.00881 0.00040
Cl23 -0.00111 -0.00101 0.00082
Cl24 0.00231 -0.00110 -0.00087
Cl25 -0.00013 -0.00002 0.00073
Cl26 -0.00187 0.00174 0.00257
Cl27 0.00085 0.00018 -0.00041
Cl28 -0.00014 0.00133 0.00107
Cl29 -0.00087 -0.00036 0.00023
Cl30 -0.00211 -0.01347 -0.00943
Cl31 -0.00060 -0.00707 0.00925
Cl32 0.00059 -0.00092 -0.00028
Cl33 0.00065 -0.00037 -0.00035
Cl34 -0.01045 0.00010 -0.00490
Cl35 -0.00050 0.00006 0.00014
Cl36 0.00248 -0.00024 -0.00127
Cl37 -0.00028 0.00131 -0.00078
Cl38 0.00087 -0.00159 -0.00048
Cl39 -0.00040 -0.00157 0.00055
Cl40 0.00015 0.00029 0.00284
Cl41 0.01738 0.11666 -0.01702
Cl42 -0.00129 0.00079 -0.00045
Bi1 0.00412 0.00144 0.00508
Bi2 0.00082 0.00259 0.00000
Bi3 -0.00077 0.00121 0.00007
Bi4 -0.00237 0.00138 0.00038

Cl41 moved by 0.00007 0.00065 0.01499
Al1 -0.00064 0.00499 -0.00084
Al2 -0.00067 0.00310 -0.00155
Al3 -0.00106 0.00039 0.00216
Al4 0.00244 -0.00139 0.00980
Al5 -0.00048 -0.00051 -0.00036
Al6 0.00030 -0.00933 0.01135
Al7 -0.00141 0.00092 0.00012
Al8 -0.00075 0.00000 0.00047
Al9 -0.00069 0.00161 -0.00014
Al10 -0.00225 0.00038 0.00039
Cl1 0.00023 0.00015 0.00083
Cl2 0.00097 -0.00204 0.00019
Cl3 -0.00032 -0.00117 -0.00010
Cl4 -0.00059 0.00038 0.00106
Cl5 -0.00140 0.00107 -0.00005
Cl6 0.00136 -0.00049 0.00028
Cl7 -0.00310 -0.00332 0.00052
Cl8 0.00042 -0.00080 -0.00129
Cl9 0.00066 -0.00138 -0.00044
Cl10 -0.00074 0.00005 -0.00026
Cl11 0.00009 0.00093 0.00027
Cl12 0.00091 0.00099 0.00016
Cl13 -0.00061 0.00163 0.00068
Cl14 0.00085 -0.00103 -0.00191
Cl15 0.00201 -0.00349 -0.00032
Cl16 -0.00162 0.00004 0.00253
Cl17 -0.00029 -0.00052 0.00015
Cl18 0.00089 -0.00126 -0.00129
Cl19 -0.00047 -0.00007 0.00035
Cl20 0.00049 -0.00071 -0.00005
Cl21 0.00483 -0.00325 -0.00378
Cl22 -0.00246 -0.00088 -0.00127
Cl23 -0.00107 -0.00068 0.00066
Cl24 0.00240 -0.00109 -0.00095
Cl25 -0.00013 0.00029 0.00112
Cl26 -0.00903 -0.00053 0.00794
Cl27 0.00069 -0.00036 -0.00039
Cl28 0.00011 0.00127 0.00150
Cl29 0.00057 0.00062 -0.00002
Cl30 0.00269 0.00804 0.00314
Cl31 -0.00083 -0.01136 0.01007
Cl32 0.00055 -0.00087 -0.00005
Cl33 0.00067 -0.00061 -0.00015
Cl34 0.00989 0.00232 0.00484
Cl35 -0.00054 -0.00017 0.00023
Cl36 0.00267 -0.00035 -0.00092
Cl37 0.00041 0.00059 0.00058
Cl38 0.00070 -0.00074 -0.00080
Cl39 0.00006 -0.00159 0.00016
Cl40 0.00012 -0.00042 0.00234
Cl41 -0.00099 0.01402 -0.04467
Cl42 -0.00031 -0.00020 -0.00149
Bi1 -0.00246 0.00103 0.00170
Bi2 0.00049 0.00182 -0.00120
Bi3 -0.00131 0.00253 -0.00106
Bi4 -0.00226 0.00145 -0.00024

Cl41 moved by -0.00007 -0.00065 -0.01499
Al1 -0.00076 -0.00292 -0.00090
Al2 -0.00025 -0.00183 0.00137
Al3 -0.00107 0.00049 0.00127
Al4 -0.00135 0.00025 -0.00941
Al5 0.00040 -0.00055 0.00188
Al6 -0.00104 0.00764 -0.01052
Al7 -0.00051 0.00062 -0.00070
Al8 -0.00043 0.00016 0.00176
Al9 -0.00137 0.00069 0.00078
Al10 0.00307 -0.00026 -0.00170
Cl1 -0.00087 0.00041 -0.00088
Cl2 0.00104 -0.00164 -0.00069
Cl3 -0.00007 -0.00086 -0.00011
Cl4 -0.00066 0.00048 0.00126
Cl5 -0.00153 0.00106 -0.00030
Cl6 0.00079 -0.00029 -0.00084
Cl7 0.00269 0.00393 0.00056
Cl8 0.00045 0.00043 0.00029
Cl9 0.00037 -0.00144 -0.00029
Cl10 -0.00041 0.00027 0.00000
Cl11 -0.00083 0.00030 0.00055
Cl12 0.00146 -0.00203 -0.00118
Cl13 -0.00077 0.00198 -0.00012
Cl14 0.00074 -0.00099 -0.00193
Cl15 0.00182 -0.00330 -0.00045
Cl16 -0.00238 0.00109 0.00011
Cl17 -0.00004 -0.00036 -0.00016
Cl18 0.00102 -0.00119 -0.00138
Cl19 -0.00057 -0.00004 0.00094
Cl20 0.00009 -0.00032 -0.00047
Cl21 -0.00266 0.00254 0.00370
Cl22 0.00126 0.00231 0.00231
Cl23 0.00013 0.00060 0.00028
Cl24 0.00118 -0.00051 -0.00179
Cl25 -0.00002 0.00039 0.00010
Cl26 0.00942 -0.00007 -0.00826
Cl27 0.00035 -0.00033 -0.00048
Cl28 0.00007 0.00102 0.00060
Cl29 -0.00033 0.00039 0.00036
Cl30 -0.00083 -0.00921 -0.00403
Cl31 0.00056 0.01185 -0.01007
Cl32 0.00040 -0.00053 -0.00082
Cl33 0.00115 -0.00073 -0.00047
Cl34 -0.01171 -0.00161 -0.00412
Cl35 -0.00062 0.00002 0.00003
Cl36 0.00257 -0.00047 -0.00162
Cl37 -0.00053 0.00062 -0.00069
Cl38 0.00039 -0.00044 -0.00039
Cl39 0.00084 -0.00053 -0.00033
Cl40 -0.00039 0.00135 -0.00136
Cl41 0.00005 -0.01216 0.04468
Cl42 -0.00025 0.00002 0.00047
Bi1 0.00176 0.00041 0.00009
Bi2 0.00004 0.00055 -0.00042
Bi3 -0.00095 0.00211 0.00092
Bi4 -0.00089 0.00067 0.00257

Cl42 moved by 0.01500 -0.00003 -0.00002
Al1 -0.00085 0.00072 -0.00011
Al2 0.00097 0.00244 -0.00412
Al3 -0.00085 -0.00090 0.00255
Al4 0.05475 -0.00181 -0.00362
Al5 -0.00067 -0.00048 0.00001
Al6 -0.00632 -0.00123 0.00044
Al7 -0.00285 -0.00405 -0.00020
Al8 -0.00133 -0.00009 0.00126
Al9 -0.00019 0.00097 0.00034
Al10 0.01657 -0.00367 -0.01461
Cl1 -0.00131 0.00053 0.00018
Cl2 0.00089 -0.00179 -0.00016
Cl3 0.00016 -0.00115 -0.00020
Cl4 -0.00002 0.00111 0.00178
Cl5 -0.00106 0.00120 -0.00014
Cl6 0.00116 -0.00066 0.00039
Cl7 0.00813 -0.00873 0.00570
Cl8 0.00142 0.00038 -0.00099
Cl9 0.00106 -0.00136 -0.00047
Cl10 -0.00105 0.00019 -0.00030
Cl11 -0.00199 0.00446 0.00232
Cl12 0.00246 0.00012 -0.00024
Cl13 -0.00056 0.00157 0.00065
Cl14 0.00092 -0.00111 -0.00209
Cl15 0.00165 -0.00359 -0.00024
Cl16 -0.00211 0.00056 0.00120
Cl17 -0.00080 -0.00079 0.00052
Cl18 0.00074 -0.00122 -0.00159
Cl19 -0.00041 0.00039 0.00060
Cl20 -0.00161 -0.00284 0.00561
Cl21 0.01306 0.00845 -0.00183
Cl22 0.00196 0.00020 0.00033
Cl23 -0.00012 -0.00007 0.00039
Cl24 0.00151 -0.00072 -0.00144
Cl25 -0.00020 0.00035 0.00070
Cl26 0.00715 0.00039 0.01091
Cl27 0.00107 -0.00020 -0.00040
Cl28 0.00028 0.00154 0.00200
Cl29 0.00036 0.00013 0.00005
Cl30 0.00215 -0.00045 -0.00003
Cl31 0.00023 0.00035 -0.00041
Cl32 0.00065 -0.00098 -0.00042
Cl33 0.01116 0.00485 0.00895
Cl34 0.01304 -0.00627 -0.02114
Cl35 -0.00106 -0.00010 0.00024
Cl36 0.00282 -0.00032 -0.00096
Cl37 0.00027 0.00036 -0.00065
Cl38 0.00153 0.00178 -0.00131
Cl39 -0.00083 -0.00098 0.00002
Cl40 0.00051 0.00043 0.00131
Cl41 0.00164 0.00142 0.00002
Cl42 -0.11892 0.00447 0.01080
Bi1 -0.00200 0.00201 0.00207
Bi2 -0.00123 0.00148 -0.00152
Bi3 -0.00094 0.00166 -0.00297
Bi4 -0.00100 0.00109 0.00086

Cl42 moved by -0.01500 0.00003 0.00002
Al1 -0.00055 0.00137 -0.00159
Al2 -0.00188 -0.00118 0.00392
Al3 -0.00129 0.00176 0.00088
Al4 -0.04830 0.00076 0.00416
Al5 0.00060 -0.00057 0.00151
Al6 0.00548 -0.00028 0.00020
Al7 0.00088 0.00560 -0.00038
Al8 0.00013 0.00025 0.00095
Al9 -0.00187 0.00133 0.00030
Al10 -0.01583 0.00384 0.01337
Cl1 0.00066 0.00003 -0.00022
Cl2 0.00112 -0.00189 -0.00034
Cl3 -0.00054 -0.00088 -0.00001
Cl4 -0.00122 -0.00025 0.00054
Cl5 -0.00187 0.00092 -0.00020
Cl6 0.00100 -0.00012 -0.00095
Cl7 -0.00839 0.00912 -0.00452
Cl8 -0.00054 -0.00074 -0.00004
Cl9 -0.00003 -0.00146 -0.00026
Cl10 -0.00010 0.00013 0.00005
Cl11 0.00132 -0.00309 -0.00143
Cl12 -0.00010 -0.00112 -0.00076
Cl13 -0.00082 0.00205 -0.00009
Cl14 0.00067 -0.00091 -0.00174
Cl15 0.00218 -0.00320 -0.00053
Cl16 -0.00189 0.00056 0.00145
Cl17 0.00047 -0.00009 -0.00052
Cl18 0.00117 -0.00122 -0.00107
Cl19 -0.00062 -0.00049 0.00068
Cl20 0.00223 0.00171 -0.00592
Cl21 -0.01086 -0.00879 0.00164
Cl22 -0.00319 0.00128 0.00071
Cl23 -0.00083 -0.00001 0.00055
Cl24 0.00207 -0.00089 -0.00130
Cl25 0.00005 0.00033 0.00053
Cl26 -0.00645 -0.00099 -0.01122
Cl27 -0.00004 -0.00050 -0.00046
Cl28 -0.00009 0.00076 0.00013
Cl29 -0.00012 0.00088 0.00028
Cl30 -0.00030 -0.00085 -0.00088
Cl31 -0.00052 -0.00014 0.00067
Cl32 0.00030 -0.00042 -0.00045
Cl33 -0.00954 -0.00629 -0.00979
Cl34 -0.01449 0.00689 0.02150
Cl35 -0.00010 -0.00006 0.00002
Cl36 0.00243 -0.00050 -0.00158
Cl37 -0.00042 0.00084 0.00054
Cl38 -0.00047 -0.00301 0.00012
Cl39 0.00172 -0.00113 -0.00022
Cl40 -0.00076 0.00053 -0.00040
Cl41 -0.00238 0.00032 0.00014
Cl42 0.11237 -0.00453 -0.01179
Bi1 0.00130 -0.00058 -0.00030
Bi2 0.00175 0.00090 -0.00011
Bi3 -0.00133 0.00297 0.00276
Bi4 -0.00215 0.00104 0.00147

Cl42 moved by 0.00360 0.01456 0.00002
Al1 -0.00071 0.00042 -0.00029
Al2 -0.00091 0.00322 0.00075
Al3 -0.00101 -0.00066 0.00271
Al4 0.00897 0.00838 0.00179
Al5 -0.00030 -0.00020 0.00036
Al6 -0.00499 -0.00009 0.00064
Al7 -0.00478 -0.00089 0.00043
Al8 -0.00034 0.00016 0.00091
Al9 -0.00107 0.00134 0.00031
Al10 0.00320 0.00977 0.00657
Cl1 -0.00037 -0.00040 0.00095
Cl2 0.00100 -0.00178 -0.00018
Cl3 -0.00002 -0.00078 -0.00027
Cl4 0.00013 0.00079 0.00184
Cl5 -0.00153 0.00091 -0.00011
Cl6 0.00128 -0.00061 0.00015
Cl7 -0.00611 0.00365 -0.00234
Cl8 0.00125 0.00080 -0.00118
Cl9 0.00062 -0.00105 -0.00056
Cl10 -0.00063 0.00003 -0.00030
Cl11 0.00266 0.01463 0.00923
Cl12 0.00158 -0.00019 -0.00036
Cl13 -0.00064 0.00170 0.00060
Cl14 0.00080 -0.00096 -0.00193
Cl15 0.00190 -0.00334 -0.00032
Cl16 -0.00198 0.00065 0.00139
Cl17 -0.00002 -0.00048 -0.00008
Cl18 0.00089 -0.00113 -0.00140
Cl19 -0.00017 0.00050 0.00011
Cl20 -0.00122 0.00209 -0.01093
Cl21 0.01527 0.00717 -0.00218
Cl22 -0.00053 0.00081 0.00022
Cl23 -0.00035 0.00018 0.00037
Cl24 0.00170 -0.00062 -0.00121
Cl25 -0.00008 0.00045 0.00066
Cl26 0.00504 -0.00205 0.00562
Cl27 0.00064 -0.00048 -0.00035
Cl28 -0.00022 0.00080 0.00029
Cl29 0.00019 0.00207 0.00046
Cl30 0.00169 -0.00050 -0.00003
Cl31 0.00019 0.00010 -0.00053
Cl32 0.00052 -0.00079 -0.00013
Cl33 0.00599 0.00040 0.00366
Cl34 -0.00421 -0.00323 0.00063
Cl35 -0.00042 0.00001 0.00019
Cl36 0.00247 -0.00040 -0.00106
Cl37 -0.00014 0.00073 -0.00012
Cl38 0.00178 0.00076 -0.00151
Cl39 0.00031 -0.00024 -0.00236
Cl40 0.00005 0.00019 0.00035
Cl41 0.00031 0.00007 0.00000
Cl42 -0.02376 -0.04776 -0.01305
Bi1 -0.00073 0.00039 0.00137
Bi2 -0.00051 0.00084 -0.00147
Bi3 -0.00104 0.00383 0.00095
Bi4 -0.00163 0.00078 0.00079

Cl42 moved by -0.00360 -0.01456 -0.00002
Al1 -0.00070 0.00167 -0.00141
Al2 0.00001 -0.00194 -0.00092
Al3 -0.00112 0.00151 0.00072
Al4 -0.00822 -0.00951 -0.00131
Al5 0.00023 -0.00086 0.00116
Al6 0.00411 -0.00141 0.00000
Al7 0.00289 0.00242 -0.00103
Al8 -0.00084 0.00000 0.00131
Al9 -0.00100 0.00095 0.00033
Al10 -0.00244 -0.00950 -0.00802
Cl1 -0.00027 0.00096 -0.00099
Cl2 0.00101 -0.00190 -0.00033
Cl3 -0.00036 -0.00124 0.00006
Cl4 -0.00138 0.00007 0.00047
Cl5 -0.00140 0.00121 -0.00023
Cl6 0.00087 -0.00017 -0.00071
Cl7 0.00576 -0.00306 0.00345
Cl8 -0.00036 -0.00116 0.00016
Cl9 0.00040 -0.00176 -0.00017
Cl10 -0.00053 0.00029 0.00004
Cl11 -0.00344 -0.01380 -0.00869
Cl12 0.00077 -0.00081 -0.00064
Cl13 -0.00074 0.00191 -0.00005
Cl14 0.00079 -0.00106 -0.00191
Cl15 0.00194 -0.00345 -0.00045
Cl16 -0.00202 0.00047 0.00126
Cl17 -0.00030 -0.00040 0.00007
Cl18 0.00101 -0.00131 -0.00126
Cl19 -0.00088 -0.00060 0.00118
Cl20 0.00178 -0.00316 0.01035
Cl21 -0.01290 -0.00752 0.00197
Cl22 -0.00063 0.00063 0.00082
Cl23 -0.00059 -0.00027 0.00057
Cl24 0.00188 -0.00098 -0.00154
Cl25 -0.00006 0.00023 0.00056
Cl26 -0.00440 0.00138 -0.00608
Cl27 0.00040 -0.00022 -0.00051
Cl28 0.00040 0.00149 0.00181
Cl29 0.00006 -0.00100 -0.00009
Cl30 0.00018 -0.00079 -0.00087
Cl31 -0.00047 0.00011 0.00078
Cl32 0.00043 -0.00061 -0.00073
Cl33 -0.00422 -0.00173 -0.00431
Cl34 0.00241 0.00405 0.00033
Cl35 -0.00074 -0.00017 0.00007
Cl36 0.00278 -0.00043 -0.00148
Cl37 -0.00001 0.00048 -0.00001
Cl38 -0.00074 -0.00197 0.00033
Cl39 0.00059 -0.00188 0.00223
Cl40 -0.00031 0.00077 0.00056
Cl41 -0.00104 0.00166 0.00016
Cl42 0.02313 0.04772 0.01226
Bi1 0.00003 0.00103 0.00042
Bi2 0.00104 0.00152 -0.00015
Bi3 -0.00123 0.00081 -0.00111
Bi4 -0.00153 0.00134 0.00154

Cl42 moved by 0.00007 0.00065 0.01499
Al1 -0.00085 0.00061 -0.00030
Al2 -0.00142 0.00522 -0.00298
Al3 -0.00122 -0.00100 0.00338
Al4 -0.01455 0.00220 0.01633
Al5 -0.00089 -0.00016 -0.00152
Al6 -0.00132 -0.00086 0.00180
Al7 -0.00355 -0.00128 0.00166
Al8 -0.00179 -0.00001 -0.00076
Al9 -0.00056 0.00330 -0.00053
Al10 -0.00277 0.01313 0.04963
Cl1 -0.00017 0.00016 0.00155
Cl2 0.00091 -0.00254 0.00110
Cl3 -0.00016 -0.00074 -0.00021
Cl4 -0.00015 0.00074 0.00151
Cl5 -0.00128 0.00102 0.00020
Cl6 0.00155 -0.00069 0.00105
Cl7 0.00369 -0.00388 0.00011
Cl8 0.00062 0.00022 -0.00126
Cl9 0.00055 -0.00119 -0.00057
Cl10 -0.00069 0.00005 -0.00046
Cl11 0.00228 0.01052 0.00425
Cl12 0.00136 -0.00003 -0.00047
Cl13 -0.00052 0.00157 0.00112
Cl14 0.00089 -0.00112 -0.00136
Cl15 0.00149 -0.00410 0.00000
Cl16 -0.00204 0.00067 0.00158
Cl17 -0.00007 -0.00097 0.00020
Cl18 0.00087 -0.00109 -0.00120
Cl19 -0.00015 0.00056 -0.00046
Cl20 0.00274 -0.01205 0.02136
Cl21 0.00205 -0.00009 -0.00167
Cl22 -0.00088 0.00063 0.00027
Cl23 -0.00025 -0.00005 0.00043
Cl24 0.00166 -0.00064 -0.00098
Cl25 -0.00016 0.00019 0.00134
Cl26 0.01374 -0.00047 0.01408
Cl27 0.00091 -0.00039 0.00003
Cl28 0.00083 0.00198 0.00349
Cl29 -0.00021 0.00229 0.00010
Cl30 0.00086 -0.00069 -0.00076
Cl31 0.00001 -0.00007 -0.00066
Cl32 0.00057 -0.00070 0.00050
Cl33 0.00792 0.00200 0.00379
Cl34 -0.02178 0.00538 0.01329
Cl35 -0.00124 -0.00079 0.00044
Cl36 0.00324 -0.00027 -0.00051
Cl37 -0.00023 0.00076 0.00109
Cl38 0.00072 -0.00062 -0.00178
Cl39 0.00027 -0.00549 0.00415
Cl40 0.00063 0.00006 0.00131
Cl41 0.00001 0.00069 -0.00090
Cl42 0.01042 -0.01702 -0.12224
Bi1 0.00108 0.00006 0.00032
Bi2 -0.00007 0.00100 -0.00203
Bi3 -0.00196 0.00168 -0.00698
Bi4 -0.00095 0.00232 -0.00086

Cl42 moved by -0.00007 -0.00065 -0.01499
Al1 -0.00055 0.00149 -0.00143
Al2 0.00050 -0.00393 0.00284
Al3 -0.00091 0.00186 0.00006
Al4 0.01525 -0.00327 -0.01584
Al5 0.00082 -0.00089 0.00304
Al6 0.00055 -0.00067 -0.00116
Al7 0.00163 0.00281 -0.00225
Al8 0.00061 0.00017 0.00299
Al9 -0.00151 -0.00098 0.00118
Al10 0.00330 -0.01469 -0.05617
Cl1 -0.00047 0.00040 -0.00159
Cl2 0.00110 -0.00115 -0.00160
Cl3 -0.00023 -0.00128 0.00000
Cl4 -0.00110 0.00012 0.00081
Cl5 -0.00166 0.00110 -0.00055
Cl6 0.00060 -0.00009 -0.00162
Cl7 -0.00417 0.00454 0.00092
Cl8 0.00024 -0.00060 0.00026
Cl9 0.00047 -0.00162 -0.00016
Cl10 -0.00046 0.00026 0.00020
Cl11 -0.00302 -0.00940 -0.00344
Cl12 0.00100 -0.00097 -0.00053
Cl13 -0.00086 0.00205 -0.00056
Cl14 0.00070 -0.00090 -0.00248
Cl15 0.00235 -0.00268 -0.00077
Cl16 -0.00196 0.00046 0.00108
Cl17 -0.00025 0.00009 -0.00022
Cl18 0.00104 -0.00136 -0.00147
Cl19 -0.00089 -0.00067 0.00175
Cl20 -0.00223 0.01137 -0.02237
Cl21 -0.00018 -0.00055 0.00154
Cl22 -0.00030 0.00081 0.00077
Cl23 -0.00070 -0.00004 0.00051
Cl24 0.00192 -0.00097 -0.00175
Cl25 0.00001 0.00049 -0.00012
Cl26 -0.01280 -0.00011 -0.01431
Cl27 0.00013 -0.00031 -0.00089
Cl28 -0.00066 0.00030 -0.00141
Cl29 0.00045 -0.00125 0.00024
Cl30 0.00098 -0.00061 -0.00016
Cl31 -0.00029 0.00028 0.00093
Cl32 0.00038 -0.00070 -0.00137
Cl33 -0.00622 -0.00336 -0.00446
Cl34 0.02057 -0.00473 -0.01266
Cl35 0.00008 0.00063 -0.00018
Cl36 0.00200 -0.00056 -0.00203
Cl37 0.00007 0.00045 -0.00120
Cl38 0.00038 -0.00055 0.00059
Cl39 0.00063 0.00323 -0.00417
Cl40 -0.00089 0.00090 -0.00041
Cl41 -0.00075 0.00106 0.00106
Cl42 -0.01105 0.01850 0.12663
Bi1 -0.00177 0.00135 0.00147
Bi2 0.00060 0.00138 0.00040
Bi3 -0.00030 0.00299 0.00687
Bi4 -0.00222 -0.00021 0.00319

Bi1 moved by 0.01500 -0.00003 -0.00002
Al1 -0.00056 0.00131 0.00420
Al2 -0.00030 -0.00046 0.00054
Al3 0.00518 0.03570 -0.00674
Al4 0.00719 0.00217 -0.00044
Al5 -0.00012 0.00190 0.00105
Al6 0.00422 0.01028 0.03525
Al7 -0.00122 0.00598 -0.00301
Al8 -0.00453 0.00230 -0.00200
Al9 0.00644 0.00171 0.00329
Al10 0.00069 0.00053 -0.00262
Cl1 -0.00041 0.00025 -0.00015
Cl2 0.00027 -0.00155 -0.00106
Cl3 0.00051 -0.00009 -0.00109
Cl4 0.00005 0.00002 0.00261
Cl5 -0.00093 0.00019 0.00011
Cl6 0.00090 -0.00038 -0.00027
Cl7 -0.00080 -0.00033 0.00072
Cl8 0.00057 0.00113 -0.00708
Cl9 0.00943 -0.00476 0.00056
Cl10 -0.00785 -0.00373 -0.00116
Cl11 -0.00089 -0.00010 0.00096
Cl12 0.00226 -0.00084 0.00044
Cl13 -0.00061 0.00162 0.00031
Cl14 0.00674 -0.00126 -0.00813
Cl15 0.00196 -0.00326 -0.00054
Cl16 -0.00232 0.00063 0.00084
Cl17 -0.00182 0.00087 -0.00058
Cl18 -0.00252 -0.00488 -0.00401
Cl19 -0.00081 -0.00516 0.00506
Cl20 0.00032 -0.00070 -0.00062
Cl21 -0.00636 -0.00302 -0.00297
Cl22 0.01127 0.00212 0.00294
Cl23 0.00060 0.00053 -0.00030
Cl24 0.00060 -0.00077 -0.00253
Cl25 -0.00106 0.00087 -0.00055
Cl26 -0.00014 -0.00105 0.00035
Cl27 0.00124 -0.00204 -0.00031
Cl28 0.00182 0.00075 0.00029
Cl29 0.05098 -0.01082 -0.00051
Cl30 0.05490 -0.00340 -0.01119
Cl31 0.00021 -0.00020 -0.00061
Cl32 0.00052 -0.00100 -0.00011
Cl33 0.00121 -0.00139 0.00013
Cl34 -0.00245 -0.00003 0.00031
Cl35 -0.00068 0.00012 -0.00001
Cl36 0.00319 -0.00069 -0.00097
Cl37 0.00493 -0.00093 0.00125
Cl38 0.00049 -0.00212 0.00010
Cl39 -0.00133 -0.00164 -0.00031
Cl40 0.00025 0.00045 -0.00002
Cl41 -0.00302 -0.00307 -0.00183
Cl42 -0.00193 -0.00007 0.00094
Bi1 -0.13224 -0.01531 -0.00320
Bi2 -0.00184 0.00043 -0.00153
Bi3 -0.00162 0.00275 0.00123
Bi4 -0.00059 0.00042 0.00295

Bi1 moved by -0.01500 0.00003 0.00002
Al1 -0.00082 0.00077 -0.00596
Al2 -0.00059 0.00172 -0.00071
Al3 -0.00737 -0.03447 0.01008
Al4 -0.00645 -0.00324 0.00079
Al5 0.00008 -0.00295 0.00048
Al6 -0.00502 -0.01193 -0.03497
Al7 -0.00071 -0.00441 0.00242
Al8 0.00337 -0.00201 0.00405
Al9 -0.00849 0.00062 -0.00262
Al10 0.00013 -0.00039 0.00129
Cl1 -0.00023 0.00030 0.00011
Cl2 0.00174 -0.00213 0.00054
Cl3 -0.00090 -0.00194 0.00089
Cl4 -0.00130 0.00084 -0.00028
Cl5 -0.00201 0.00191 -0.00043
Cl6 0.00124 -0.00041 -0.00030
Cl7 0.00038 0.00093 0.00038
Cl8 0.00029 -0.00150 0.00615
Cl9 -0.00833 0.00167 -0.00123
Cl10 0.00670 0.00403 0.00090
Cl11 0.00015 0.00133 -0.00014
Cl12 0.00011 -0.00017 -0.00143
Cl13 -0.00077 0.00200 0.00025
Cl14 -0.00508 -0.00083 0.00419
Cl15 0.00189 -0.00353 -0.00023
Cl16 -0.00169 0.00050 0.00182
Cl17 0.00149 -0.00179 0.00057
Cl18 0.00442 0.00239 0.00133
Cl19 -0.00022 0.00499 -0.00374
Cl20 0.00026 -0.00034 0.00012
Cl21 0.00836 0.00248 0.00283
Cl22 -0.01243 -0.00056 -0.00162
Cl23 -0.00155 -0.00061 0.00124
Cl24 0.00298 -0.00083 -0.00021
Cl25 0.00091 -0.00021 0.00173
Cl26 0.00074 0.00045 -0.00083
Cl27 -0.00024 0.00134 -0.00055
Cl28 -0.00159 0.00154 0.00182
Cl29 -0.04702 0.01218 0.00048
Cl30 -0.05734 0.00197 0.00986
Cl31 -0.00051 0.00042 0.00088
Cl32 0.00043 -0.00040 -0.00075
Cl33 0.00059 0.00005 -0.00074
Cl34 0.00082 0.00079 0.00049
Cl35 -0.00046 -0.00027 0.00026
Cl36 0.00206 -0.00015 -0.00154
Cl37 -0.00511 0.00235 -0.00139
Cl38 0.00062 0.00095 -0.00129
Cl39 0.00222 -0.00049 0.00013
Cl40 -0.00052 0.00052 0.00092
Cl41 0.00229 0.00485 0.00202
Cl42 0.00137 -0.00010 -0.00193
Bi1 0.13199 0.01626 0.00601
Bi2 0.00237 0.00194 -0.00012
Bi3 -0.00069 0.00189 -0.00140
Bi4 -0.00257 0.00168 -0.00057

Bi1 moved by 0.00360 0.01456 0.00002
Al1 0.00005 -0.00066 -0.00026
Al2 -0.00105 0.00429 0.00135
Al3 0.03444 0.01388 -0.00309
Al4 0.00241 0.00152 -0.00095
Al5 0.00444 0.00471 0.00104
Al6 0.01105 -0.00174 0.01129
Al7 0.00078 0.00652 -0.00558
Al8 0.00096 -0.01001 -0.03195
Al9 0.00330 0.00303 0.00240
Al10 0.00101 0.00277 -0.00041
Cl1 -0.00035 0.00003 0.00043
Cl2 0.00052 -0.00184 -0.00225
Cl3 0.00008 -0.00066 -0.00025
Cl4 -0.00044 0.00006 0.00287
Cl5 -0.00415 -0.00349 0.00427
Cl6 0.00089 -0.00119 -0.00092
Cl7 -0.00032 -0.00230 0.00076
Cl8 -0.00056 0.00289 -0.00210
Cl9 -0.00794 0.04395 -0.01174
Cl10 -0.00375 -0.00076 -0.00065
Cl11 -0.00137 -0.00113 0.00116
Cl12 0.00167 -0.00058 0.00190
Cl13 -0.00117 0.00040 0.00073
Cl14 0.00231 0.01276 0.00246
Cl15 0.00228 -0.00221 -0.00078
Cl16 -0.00226 0.00083 0.00116
Cl17 0.00127 -0.00236 -0.00003
Cl18 -0.00589 -0.00319 -0.00485
Cl19 -0.00346 -0.00306 0.00593
Cl20 0.00049 -0.00088 0.00086
Cl21 -0.00150 -0.00006 -0.00076
Cl22 0.00101 0.01346 0.02104
Cl23 -0.00008 0.00096 0.00002
Cl24 0.00129 -0.00056 -0.00152
Cl25 -0.00061 0.00148 -0.00097
Cl26 0.00033 -0.00116 -0.00029
Cl27 -0.00286 -0.00154 0.00225
Cl28 0.00325 0.00321 0.00637
Cl29 0.00815 0.00632 -0.00103
Cl30 0.01139 0.00389 -0.00286
Cl31 -0.00117 0.00111 -0.00127
Cl32 0.00014 -0.00163 0.00083
Cl33 0.00044 -0.00227 0.00057
Cl34 -0.00097 -0.00020 0.00000
Cl35 -0.00007 0.00107 0.00005
Cl36 0.00260 0.00084 -0.00142
Cl37 0.00262 0.05347 0.00356
Cl38 -0.00296 -0.00625 0.00294
Cl39 0.00057 -0.00351 0.00018
Cl40 -0.00132 -0.00047 -0.00149
Cl41 -0.00357 -0.00018 -0.00006
Cl42 0.00057 -0.00072 -0.00077
Bi1 -0.04790 -0.12862 0.00670
Bi2 -0.00110 0.00084 -0.00412
Bi3 -0.00201 0.00008 -0.00403
Bi4 -0.00150 -0.00114 0.00326

Bi1 moved by -0.00360 -0.01456 -0.00002
Al1 -0.00146 0.00274 -0.00146
Al2 0.00013 -0.00300 -0.00153
Al3 -0.03617 -0.01300 0.00646
Al4 -0.00167 -0.00252 0.00132
Al5 -0.00452 -0.00577 0.00052
Al6 -0.01185 0.00029 -0.01057
Al7 -0.00269 -0.00497 0.00495
Al8 -0.00214 0.01036 0.03443
Al9 -0.00534 -0.00077 -0.00175
Al10 -0.00018 -0.00262 -0.00091
Cl1 -0.00030 0.00052 -0.00048
Cl2 0.00149 -0.00182 0.00173
Cl3 -0.00045 -0.00136 0.00003
Cl4 -0.00081 0.00080 -0.00054
Cl5 0.00122 0.00561 -0.00462
Cl6 0.00126 0.00040 0.00034
Cl7 -0.00009 0.00288 0.00035
Cl8 0.00144 -0.00323 0.00107
Cl9 0.00929 -0.04350 0.01004
Cl10 0.00260 0.00110 0.00040
Cl11 0.00062 0.00235 -0.00034
Cl12 0.00069 -0.00043 -0.00288
Cl13 -0.00021 0.00321 -0.00019
Cl14 -0.00070 -0.01489 -0.00642
Cl15 0.00156 -0.00458 0.00001
Cl16 -0.00174 0.00029 0.00150
Cl17 -0.00157 0.00148 0.00001
Cl18 0.00771 0.00075 0.00217
Cl19 0.00238 0.00296 -0.00461
Cl20 0.00010 -0.00016 -0.00138
Cl21 0.00349 -0.00052 0.00060
Cl22 -0.00222 -0.01196 -0.02037
Cl23 -0.00086 -0.00103 0.00092
Cl24 0.00229 -0.00104 -0.00122
Cl25 0.00046 -0.00078 0.00219
Cl26 0.00027 0.00052 -0.00018
Cl27 0.00391 0.00083 -0.00315
Cl28 -0.00309 -0.00096 -0.00433
Cl29 -0.00780 -0.00524 0.00133
Cl30 -0.00958 -0.00517 0.00187
Cl31 0.00088 -0.00089 0.00151
Cl32 0.00081 0.00023 -0.00170
Cl33 0.00135 0.00092 -0.00117
Cl34 -0.00067 0.00095 0.00080
Cl35 -0.00108 -0.00123 0.00020
Cl36 0.00264 -0.00168 -0.00110
Cl37 -0.00286 -0.05590 -0.00261
Cl38 0.00405 0.00510 -0.00411
Cl39 0.00031 0.00139 -0.00035
Cl40 0.00109 0.00142 0.00238
Cl41 0.00285 0.00189 0.00022
Cl42 -0.00115 0.00053 -0.00024
Bi1 0.04658 0.13016 -0.00462
Bi2 0.00161 0.00151 0.00248
Bi3 -0.00028 0.00458 0.00389
Bi4 -0.00165 0.00324 -0.00092

Bi1 moved by 0.00007 0.00065 0.01499
Al1 0.00088 -0.00187 0.00990
Al2 -0.00028 0.00256 -0.00501
Al3 -0.00906 -0.00172 -0.00254
Al4 0.00310 0.00023 -0.00175
Al5 -0.00196 -0.00481 0.00175
Al6 0.03493 -0.00072 0.00179
Al7 -0.00044 0.00119 0.00102
Al8 -0.00169 -0.03375 0.01612
Al9 -0.00235 0.00013 -0.00221
Al10 -0.00112 0.00037 0.00338
Cl1 -0.00062 0.00131 -0.00313
Cl2 0.00119 -0.00177 0.00003
Cl3 0.00000 -0.00042 -0.00142
Cl4 -0.00082 -0.00024 -0.00063
Cl5 -0.00076 0.00291 -0.00072
Cl6 0.00185 0.00009 0.00053
Cl7 -0.00064 -0.00077 0.00279
Cl8 -0.00233 0.00257 -0.00414
Cl9 0.00326 -0.00982 0.00728
Cl10 -0.00012 0.00076 0.00160
Cl11 0.00017 0.00053 -0.00016
Cl12 0.00064 -0.00113 -0.00242
Cl13 -0.00080 0.00138 -0.00201
Cl14 -0.00449 0.01725 0.04614
Cl15 0.00018 -0.00357 -0.00143
Cl16 -0.00227 0.00029 -0.00245
Cl17 0.00029 -0.00089 0.00064
Cl18 0.00158 -0.00031 0.00139
Cl19 -0.00017 0.00127 0.00049
Cl20 0.00010 -0.00060 -0.00554
Cl21 0.00010 -0.00012 0.00088
Cl22 -0.01085 0.01861 0.05506
Cl23 0.00019 0.00253 -0.00192
Cl24 0.00072 -0.00066 -0.00446
Cl25 0.00024 -0.00008 0.00105
Cl26 -0.00004 -0.00096 0.00237
Cl27 0.00430 0.00574 -0.00209
Cl28 -0.00483 0.00295 -0.00460
Cl29 -0.00418 -0.00088 0.00644
Cl30 0.00420 0.00148 0.01186
Cl31 -0.00340 0.00140 -0.00643
Cl32 0.00029 0.00109 -0.00352
Cl33 0.00181 -0.00216 -0.00061
Cl34 -0.00145 -0.00003 -0.00072
Cl35 -0.00186 -0.00059 -0.00012
Cl36 0.00025 0.00179 -0.00862
Cl37 -0.00087 -0.00393 0.00976
Cl38 0.00110 0.00032 -0.00021
Cl39 0.00027 -0.00128 0.00049
Cl40 0.00091 0.00132 0.00265
Cl41 -0.00616 -0.00205 0.00104
Cl42 0.00094 0.00008 -0.00113
Bi1 -0.00593 0.00288 -0.14191
Bi2 0.00064 -0.00222 0.00744
Bi3 0.00587 0.00202 0.01404
Bi4 -0.00050 0.00229 0.00399

Bi1 moved by -0.00007 -0.00065 -0.01499
Al1 -0.00230 0.00397 -0.01161
Al2 -0.00063 -0.00129 0.00480
Al3 0.00679 0.00242 0.00603
Al4 -0.00238 -0.00126 0.00214
Al5 0.00189 0.00372 -0.00025
Al6 -0.03609 -0.00083 -0.00112
Al7 -0.00148 0.00031 -0.00156
Al8 0.00048 0.03349 -0.01378
Al9 0.00026 0.00216 0.00280
Al10 0.00196 -0.00026 -0.00465
Cl1 -0.00003 -0.00075 0.00307
Cl2 0.00083 -0.00191 -0.00051
Cl3 -0.00038 -0.00161 0.00121
Cl4 -0.00043 0.00110 0.00293
Cl5 -0.00218 -0.00078 0.00040
Cl6 0.00031 -0.00087 -0.00108
Cl7 0.00023 0.00137 -0.00169
Cl8 0.00325 -0.00295 0.00313
Cl9 -0.00217 0.00706 -0.00797
Cl10 -0.00100 -0.00042 -0.00184
Cl11 -0.00090 0.00070 0.00097
Cl12 0.00171 0.00013 0.00140
Cl13 -0.00059 0.00222 0.00256
Cl14 0.00565 -0.01892 -0.04631
Cl15 0.00364 -0.00322 0.00065
Cl16 -0.00172 0.00083 0.00509
Cl17 -0.00061 0.00000 -0.00064
Cl18 0.00034 -0.00211 -0.00402
Cl19 -0.00086 -0.00138 0.00075
Cl20 0.00047 -0.00042 0.00502
Cl21 0.00193 -0.00045 -0.00104
Cl22 0.00919 -0.01869 -0.05799
Cl23 -0.00113 -0.00263 0.00287
Cl24 0.00287 -0.00095 0.00172
Cl25 -0.00038 0.00076 0.00019
Cl26 0.00065 0.00033 -0.00284
Cl27 -0.00323 -0.00636 0.00122
Cl28 0.00498 -0.00062 0.00667
Cl29 0.00431 0.00195 -0.00605
Cl30 -0.00205 -0.00281 -0.01274
Cl31 0.00312 -0.00119 0.00668
Cl32 0.00066 -0.00249 0.00264
Cl33 -0.00002 0.00085 -0.00001
Cl34 -0.00019 0.00078 0.00150
Cl35 0.00070 0.00042 0.00038
Cl36 0.00499 -0.00261 0.00606
Cl37 0.00070 0.00529 -0.00989
Cl38 0.00001 -0.00145 -0.00101
Cl39 0.00063 -0.00083 -0.00065
Cl40 -0.00117 -0.00035 -0.00171
Cl41 0.00549 0.00381 -0.00089
Cl42 -0.00152 -0.00026 0.00009
Bi1 0.00625 -0.00008 0.14372
Bi2 -0.00010 0.00461 -0.00904
Bi3 -0.00810 0.00261 -0.01413
Bi4 -0.00266 -0.00015 -0.00169

Bi2 moved by 0.01500 -0.00003 -0.00002
Al1 0.00444 0.03623 -0.00928
Al2 0.00044 0.00099 0.00208
Al3 -0.00110 0.00049 0.00701
Al4 0.00059 -0.00012 -0.00080
Al5 -0.00401 -0.00383 0.00675
Al6 -0.00061 0.00394 -0.00146
Al7 0.00277 0.01078 0.03254
Al8 -0.00204 0.00187 0.00118
Al9 -0.00025 0.00095 0.00094
Al10 0.00662 0.00263 -0.00040
Cl1 -0.00131 0.00023 0.00003
Cl2 0.00051 -0.00120 -0.00018
Cl3 0.05405 -0.01608 -0.00747
Cl4 0.04184 0.00159 -0.00637
Cl5 0.00111 0.00010 -0.00034
Cl6 0.00065 -0.00057 -0.00167
Cl7 -0.00036 0.00016 0.00012
Cl8 0.00008 -0.00509 0.00307
Cl9 0.00159 -0.00078 -0.00113
Cl10 -0.00146 0.00004 -0.00129
Cl11 -0.00716 -0.00188 -0.00273
Cl12 0.01143 -0.00256 -0.00513
Cl13 0.00490 0.00426 0.00483
Cl14 0.00111 -0.00124 -0.00215
Cl15 -0.00298 0.00127 0.00047
Cl16 -0.00695 -0.00304 -0.00235
Cl17 -0.00070 -0.00046 -0.00005
Cl18 0.00073 -0.00117 -0.00186
Cl19 -0.00050 0.00125 -0.00560
Cl20 -0.00022 -0.00138 -0.00008
Cl21 0.00057 -0.00088 0.00030
Cl22 0.00035 0.00022 0.00093
Cl23 0.01170 0.00397 -0.00170
Cl24 -0.00694 -0.00422 -0.00240
Cl25 -0.00030 0.00062 -0.00013
Cl26 0.00015 -0.00020 -0.00087
Cl27 0.00175 0.00003 -0.00132
Cl28 0.00031 0.00119 0.00142
Cl29 0.00081 0.00149 -0.00082
Cl30 0.00164 -0.00112 0.00064
Cl31 0.00028 -0.00068 0.00045
Cl32 0.00981 -0.01421 0.00219
Cl33 -0.00164 -0.00450 -0.00220
Cl34 -0.00219 0.00029 0.00133
Cl35 -0.00179 -0.00034 0.00016
Cl36 0.00360 -0.00056 -0.00104
Cl37 0.00010 0.00038 -0.00009
Cl38 0.00058 -0.00070 -0.00180
Cl39 -0.00011 -0.00120 -0.00029
Cl40 -0.00009 0.00081 -0.00077
Cl41 -0.00004 0.00023 0.00033
Cl42 -0.00178 -0.00052 -0.00083
Bi1 -0.00246 -0.00015 0.00132
Bi2 -0.12862 -0.00690 -0.00800
Bi3 -0.00125 -0.00001 0.00028
Bi4 0.01232 -0.00036 0.00428

Bi2 moved by -0.01500 0.00003 0.00002
Al1 -0.00578 -0.03445 0.00766
Al2 -0.00132 0.00028 -0.00224
Al3 -0.00104 0.00038 -0.00353
Al4 0.00017 -0.00093 0.00119
Al5 0.00393 0.00261 -0.00507
Al6 -0.00023 -0.00550 0.00210
Al7 -0.00475 -0.00914 -0.03275
Al8 0.00083 -0.00171 0.00105
Al9 -0.00180 0.00135 -0.00032
Al10 -0.00577 -0.00245 -0.00088
Cl1 0.00066 0.00030 -0.00008
Cl2 0.00150 -0.00247 -0.00030
Cl3 -0.05887 0.01395 0.00823
Cl4 -0.03996 -0.00045 0.00913
Cl5 -0.00400 0.00204 0.00000
Cl6 0.00147 -0.00020 0.00109
Cl7 -0.00006 0.00044 0.00097
Cl8 0.00078 0.00478 -0.00410
Cl9 -0.00055 -0.00204 0.00040
Cl10 0.00030 0.00027 0.00102
Cl11 0.00642 0.00310 0.00353
Cl12 -0.00897 0.00141 0.00378
Cl13 -0.00625 -0.00055 -0.00429
Cl14 0.00048 -0.00079 -0.00169
Cl15 0.00680 -0.00798 -0.00121
Cl16 0.00296 0.00422 0.00501
Cl17 0.00035 -0.00043 0.00005
Cl18 0.00118 -0.00128 -0.00081
Cl19 -0.00053 -0.00135 0.00682
Cl20 0.00081 0.00034 -0.00043
Cl21 0.00144 0.00033 -0.00045
Cl22 -0.00152 0.00123 0.00011
Cl23 -0.01265 -0.00393 0.00262
Cl24 0.01050 0.00263 -0.00033
Cl25 0.00015 0.00006 0.00137
Cl26 0.00045 -0.00042 0.00039
Cl27 -0.00069 -0.00070 0.00044
Cl28 -0.00012 0.00110 0.00069
Cl29 -0.00057 -0.00047 0.00115
Cl30 0.00021 -0.00018 -0.00156
Cl31 -0.00058 0.00089 -0.00018
Cl32 -0.00873 0.01285 -0.00311
Cl33 0.00344 0.00313 0.00156
Cl34 0.00055 0.00045 -0.00056
Cl35 0.00063 0.00020 0.00010
Cl36 0.00166 -0.00027 -0.00149
Cl37 -0.00025 0.00082 -0.00005
Cl38 0.00052 -0.00047 0.00061
Cl39 0.00099 -0.00092 0.00012
Cl40 -0.00018 0.00017 0.00164
Cl41 -0.00069 0.00153 -0.00017
Cl42 0.00120 0.00033 -0.00020
Bi1 0.00175 0.00159 0.00048
Bi2 0.13021 0.00922 0.00491
Bi3 -0.00103 0.00465 -0.00043
Bi4 -0.01546 0.00244 -0.00199

Bi2 moved by 0.00360 0.01456 0.00002
Al1 0.03202 0.01002 -0.00566
Al2 -0.00022 -0.00076 -0.00277
Al3 -0.00047 -0.00136 0.00284
Al4 0.00085 0.00141 0.00022
Al5 -0.00001 -0.01299 -0.02870
Al6 0.00149 0.00405 -0.00437
Al7 0.01062 0.00070 0.01042
Al8 0.00362 0.00542 0.00042
Al9 -0.00112 -0.00081 0.00111
Al10 0.00240 0.00244 -0.00157
Cl1 -0.00003 -0.00154 0.00060
Cl2 0.00092 -0.00062 -0.00100
Cl3 0.00868 0.00593 -0.00273
Cl4 0.01229 0.00542 0.00034
Cl5 -0.00384 -0.00047 0.00254
Cl6 0.00287 0.00124 0.00445
Cl7 -0.00030 0.00019 0.00033
Cl8 -0.00246 -0.00223 0.00391
Cl9 0.00094 -0.00058 -0.00073
Cl10 -0.00092 0.00054 -0.00020
Cl11 -0.00277 0.00054 -0.00029
Cl12 0.00019 0.01245 0.01790
Cl13 0.00168 0.01600 0.00737
Cl14 0.00029 -0.00247 -0.00118
Cl15 0.00455 -0.00704 -0.00072
Cl16 -0.00809 -0.00047 -0.00244
Cl17 0.00007 0.00071 0.00003
Cl18 0.00070 -0.00089 -0.00162
Cl19 -0.00157 0.00282 -0.00114
Cl20 0.00042 -0.00342 -0.00032
Cl21 0.00018 -0.00177 0.00065
Cl22 -0.00025 0.00063 0.00318
Cl23 -0.00581 0.03886 -0.01533
Cl24 -0.00124 -0.00087 -0.00184
Cl25 -0.00004 0.00083 -0.00094
Cl26 0.00022 -0.00075 0.00058
Cl27 -0.00171 -0.00440 0.00327
Cl28 -0.00064 0.00022 0.00008
Cl29 0.00040 0.00100 -0.00009
Cl30 0.00114 -0.00096 0.00094
Cl31 -0.00341 -0.00452 0.00309
Cl32 -0.00878 0.04926 0.00168
Cl33 -0.00208 -0.00220 -0.00055
Cl34 -0.00024 -0.00017 0.00014
Cl35 -0.00064 -0.00256 0.00036
Cl36 0.00074 -0.00185 -0.00280
Cl37 -0.00065 -0.00054 0.00122
Cl38 -0.00066 0.00033 -0.00236
Cl39 0.00105 -0.00033 0.00007
Cl40 -0.00035 0.00186 0.00009
Cl41 -0.00080 -0.00056 0.00081
Cl42 -0.00036 -0.00060 -0.00076
Bi1 -0.00159 0.00036 -0.00229
Bi2 -0.03821 -0.11782 0.00792
Bi3 -0.00155 0.01115 0.00210
Bi4 0.00252 0.00117 0.00376

Bi2 moved by -0.00360 -0.01456 -0.00002
Al1 -0.03382 -0.00792 0.00402
Al2 -0.00067 0.00201 0.00258
Al3 -0.00166 0.00223 0.00058
Al4 -0.00011 -0.00246 0.00016
Al5 -0.00008 0.01176 0.03010
Al6 -0.00235 -0.00560 0.00504
Al7 -0.01257 0.00076 -0.01109
Al8 -0.00481 -0.00526 0.00178
Al9 -0.00094 0.00312 -0.00048
Al10 -0.00156 -0.00234 0.00027
Cl1 -0.00061 0.00211 -0.00065
Cl2 0.00109 -0.00307 0.00050
Cl3 -0.00899 -0.00798 0.00254
Cl4 -0.01332 -0.00461 0.00209
Cl5 0.00092 0.00261 -0.00286
Cl6 -0.00072 -0.00200 -0.00499
Cl7 -0.00011 0.00040 0.00077
Cl8 0.00338 0.00185 -0.00495
Cl9 0.00009 -0.00224 -0.00001
Cl10 -0.00023 -0.00023 -0.00006
Cl11 0.00206 0.00072 0.00112
Cl12 0.00219 -0.01348 -0.01852
Cl13 -0.00307 -0.01228 -0.00677
Cl14 0.00130 0.00044 -0.00266
Cl15 -0.00076 0.00026 -0.00003
Cl16 0.00419 0.00160 0.00513
Cl17 -0.00041 -0.00159 -0.00003
Cl18 0.00121 -0.00156 -0.00104
Cl19 0.00053 -0.00295 0.00244
Cl20 0.00016 0.00240 -0.00019
Cl21 0.00184 0.00122 -0.00080
Cl22 -0.00091 0.00083 -0.00217
Cl23 0.00454 -0.04180 0.01751
Cl24 0.00482 -0.00075 -0.00091
Cl25 -0.00011 -0.00016 0.00217
Cl26 0.00039 0.00014 -0.00106
Cl27 0.00276 0.00371 -0.00415
Cl28 0.00082 0.00207 0.00202
Cl29 -0.00017 0.00000 0.00044
Cl30 0.00071 -0.00033 -0.00186
Cl31 0.00314 0.00473 -0.00285
Cl32 0.00891 -0.04783 -0.00356
Cl33 0.00387 0.00089 -0.00006
Cl34 -0.00139 0.00092 0.00065
Cl35 -0.00051 0.00240 -0.00010
Cl36 0.00448 0.00103 0.00028
Cl37 0.00050 0.00174 -0.00135
Cl38 0.00176 -0.00150 0.00119
Cl39 -0.00015 -0.00178 -0.00024
Cl40 0.00009 -0.00088 0.00080
Cl41 0.00008 0.00232 -0.00066
Cl42 -0.00021 0.00042 -0.00027
Bi1 0.00089 0.00109 0.00410
Bi2 0.03992 0.12039 -0.01026
Bi3 -0.00067 -0.00655 -0.00224
Bi4 -0.00571 0.00099 -0.00142

Bi2 moved by 0.00007 0.00065 0.01499
Al1 -0.01147 -0.00266 -0.00647
Al2 0.00412 -0.00040 0.00950
Al3 0.00018 -0.00215 0.01193
Al4 -0.00101 -0.00036 0.00440
Al5 0.00178 -0.03154 0.01833
Al6 -0.00014 -0.00087 0.00220
Al7 0.03348 0.00168 0.00423
Al8 -0.00308 -0.00551 0.00280
Al9 0.00102 0.00205 0.00329
Al10 0.00371 0.00119 -0.00274
Cl1 -0.00032 -0.00181 0.00351
Cl2 0.00076 -0.00217 -0.00016
Cl3 -0.01384 -0.00141 0.00992
Cl4 0.00242 0.00249 0.01269
Cl5 0.00232 0.00781 -0.00231
Cl6 -0.00304 0.00186 -0.00436
Cl7 -0.00056 0.00030 -0.00287
Cl8 0.00116 0.00120 -0.00119
Cl9 0.00148 0.00085 -0.00239
Cl10 -0.00186 -0.00029 -0.00327
Cl11 -0.00177 0.00043 0.00123
Cl12 -0.01134 0.01753 0.05039
Cl13 0.00582 0.01859 0.03626
Cl14 0.00132 -0.00122 -0.00447
Cl15 0.00443 -0.00669 0.00080
Cl16 -0.00093 0.00130 0.00613
Cl17 -0.00264 -0.00044 -0.00113
Cl18 0.00103 -0.00143 -0.00411
Cl19 -0.00313 0.00254 -0.00366
Cl20 -0.00007 -0.00141 0.00274
Cl21 0.00156 -0.00022 -0.00068
Cl22 -0.00122 0.00001 -0.00167
Cl23 0.00269 -0.01209 0.01109
Cl24 0.00262 0.00000 0.00106
Cl25 -0.00032 0.00015 0.00096
Cl26 0.00003 0.00041 -0.00344
Cl27 0.00117 0.00198 -0.00132
Cl28 0.00129 0.00234 0.00231
Cl29 0.00038 0.00123 -0.00105
Cl30 0.00062 -0.00117 -0.00230
Cl31 0.00091 0.00132 0.00038
Cl32 0.00180 -0.00471 0.00877
Cl33 -0.00512 -0.00379 0.00033
Cl34 0.00024 0.00046 0.00002
Cl35 -0.00091 0.00024 0.00048
Cl36 0.00363 0.00086 0.00071
Cl37 0.00058 0.00263 -0.00342
Cl38 -0.00251 0.00058 -0.00725
Cl39 -0.00047 -0.00086 -0.00115
Cl40 -0.00259 0.00266 -0.00643
Cl41 0.00054 -0.00025 -0.00023
Cl42 -0.00098 -0.00061 -0.00171
Bi1 -0.00110 -0.00254 0.00911
Bi2 -0.00729 0.00646 -0.13417
Bi3 -0.00093 0.00605 -0.00834
Bi4 -0.00443 -0.00058 -0.00330

Bi2 moved by -0.00007 -0.00065 -0.01499
Al1 0.01017 0.00487 0.00472
Al2 -0.00505 0.00168 -0.00972
Al3 -0.00230 0.00301 -0.00851
Al4 0.00174 -0.00066 -0.00406
Al5 -0.00191 0.03091 -0.01691
Al6 -0.00070 -0.00064 -0.00160
Al7 -0.03511 -0.00015 -0.00489
Al8 0.00189 0.00572 -0.00056
Al9 -0.00308 0.00023 -0.00263
Al10 -0.00288 -0.00108 0.00142
Cl1 -0.00032 0.00239 -0.00357
Cl2 0.00125 -0.00151 -0.00036
Cl3 0.01350 -0.00067 -0.01028
Cl4 -0.00371 -0.00160 -0.01035
Cl5 -0.00528 -0.00578 0.00198
Cl6 0.00522 -0.00269 0.00381
Cl7 0.00015 0.00029 0.00398
Cl8 -0.00029 -0.00157 0.00022
Cl9 -0.00045 -0.00365 0.00165
Cl10 0.00070 0.00061 0.00302
Cl11 0.00103 0.00082 -0.00040
Cl12 0.01401 -0.01703 -0.04771
Cl13 -0.00773 -0.01538 -0.03882
Cl14 0.00026 -0.00079 0.00063
Cl15 -0.00063 -0.00007 -0.00159
Cl16 -0.00307 -0.00018 -0.00352
Cl17 0.00233 -0.00044 0.00113
Cl18 0.00086 -0.00101 0.00145
Cl19 0.00205 -0.00264 0.00495
Cl20 0.00065 0.00037 -0.00327
Cl21 0.00045 -0.00034 0.00054
Cl22 0.00006 0.00144 0.00273
Cl23 -0.00372 0.01176 -0.01016
Cl24 0.00094 -0.00163 -0.00382
Cl25 0.00017 0.00053 0.00024
Cl26 0.00058 -0.00104 0.00297
Cl27 -0.00012 -0.00268 0.00044
Cl28 -0.00112 -0.00007 -0.00023
Cl29 -0.00014 -0.00021 0.00140
Cl30 0.00125 -0.00013 0.00140
Cl31 -0.00121 -0.00113 -0.00010
Cl32 -0.00084 0.00325 -0.00970
Cl33 0.00688 0.00245 -0.00092
Cl34 -0.00186 0.00029 0.00078
Cl35 -0.00024 -0.00040 -0.00023
Cl36 0.00161 -0.00169 -0.00327
Cl37 -0.00073 -0.00144 0.00329
Cl38 0.00361 -0.00175 0.00608
Cl39 0.00137 -0.00126 0.00098
Cl40 0.00236 -0.00170 0.00736
Cl41 -0.00126 0.00199 0.00039
Cl42 0.00042 0.00043 0.00069
Bi1 0.00038 0.00396 -0.00735
Bi2 0.00789 -0.00528 0.13233
Bi3 -0.00133 -0.00143 0.00825
Bi4 0.00129 0.00270 0.00570

Bi3 moved by 0.01500 -0.00003 -0.00002
Al1 0.00615 0.00024 0.00063
Al2 0.00046 0.00122 -0.00136
Al3 -0.00245 0.00004 0.00177
Al4 0.00115 0.00009 0.00222
Al5 0.00677 0.00184 0.00137
Al6 0.00102 -0.00092 0.00063
Al7 -0.00224 0.00281 -0.00019
Al8 0.00413 0.00820 0.03714
Al9 -0.00153 0.00336 -0.00428
Al10 -0.00408 -0.00167 0.00489
Cl1 0.00728 -0.01172 0.00235
Cl2 0.00147 -0.00902 0.00610
Cl3 -0.00155 -0.00119 -0.00011
Cl4 0.00028 0.00025 0.00118
Cl5 -0.00425 -0.00334 -0.00260
Cl6 -0.00053 -0.00046 0.00065
Cl7 -0.00041 0.00034 0.00001
Cl8 -0.00040 0.00023 -0.00093
Cl9 0.00117 -0.00053 -0.00058
Cl10 0.00001 -0.00007 0.00053
Cl11 0.00084 0.00080 -0.00039
Cl12 0.00130 -0.00053 -0.00037
Cl13 -0.00126 0.00085 0.00054
Cl14 0.00085 0.00193 -0.00924
Cl15 0.01123 -0.00262 -0.00076
Cl16 -0.00649 -0.00015 0.00009
Cl17 -0.00097 -0.00085 0.00058
Cl18 0.00211 -0.00134 -0.00064
Cl19 -0.00025 -0.00012 0.00037
Cl20 0.00551 0.00109 0.00307
Cl21 0.00051 -0.00033 -0.00009
Cl22 -0.00157 0.00006 -0.00158
Cl23 -0.00237 0.00231 -0.00013
Cl24 -0.00151 -0.00153 -0.00380
Cl25 -0.00016 -0.00212 0.00269
Cl26 0.00013 -0.00050 -0.00045
Cl27 -0.00658 -0.00226 -0.00385
Cl28 0.01007 0.00028 -0.00245
Cl29 0.00109 0.00115 0.00001
Cl30 0.00033 -0.00073 -0.00101
Cl31 -0.00063 0.00072 -0.00007
Cl32 -0.00079 -0.00145 -0.00021
Cl33 0.00338 -0.00181 -0.00055
Cl34 -0.00086 -0.00007 -0.00104
Cl35 0.05019 -0.02069 -0.00432
Cl36 0.05447 0.00526 -0.01361
Cl37 0.00009 0.00076 -0.00109
Cl38 0.00082 -0.00108 -0.00042
Cl39 0.00040 -0.00207 0.00099
Cl40 -0.00180 0.00012 0.00014
Cl41 -0.00107 0.00067 -0.00009
Cl42 -0.00007 -0.00005 -0.00132
Bi1 -0.00080 -0.00006 0.00788
Bi2 0.00018 0.00072 -0.00059
Bi3 -0.13295 -0.00666 -0.01032
Bi4 0.00415 0.04065 -0.00742

Bi3 moved by -0.01500 0.00003 0.00002
Al1 -0.00755 0.00190 -0.00234
Al2 -0.00138 0.00006 0.00113
Al3 0.00032 0.00082 0.00164
Al4 -0.00045 -0.00113 -0.00188
Al5 -0.00686 -0.00294 0.00014
Al6 -0.00188 -0.00061 0.00003
Al7 0.00034 -0.00129 -0.00042
Al8 -0.00527 -0.00812 -0.03529
Al9 -0.00055 -0.00106 0.00489
Al10 0.00491 0.00196 -0.00635
Cl1 -0.00805 0.01237 -0.00240
Cl2 0.00055 0.00529 -0.00656
Cl3 0.00116 -0.00084 -0.00010
Cl4 -0.00155 0.00061 0.00114
Cl5 0.00133 0.00551 0.00229
Cl6 0.00269 -0.00031 -0.00119
Cl7 0.00000 0.00024 0.00111
Cl8 0.00128 -0.00060 -0.00009
Cl9 -0.00015 -0.00228 -0.00015
Cl10 -0.00116 0.00038 -0.00078
Cl11 -0.00160 0.00041 0.00123
Cl12 0.00105 -0.00047 -0.00064
Cl13 -0.00012 0.00278 0.00001
Cl14 0.00072 -0.00398 0.00549
Cl15 -0.00732 -0.00424 -0.00001
Cl16 0.00255 0.00126 0.00257
Cl17 0.00064 -0.00003 -0.00058
Cl18 -0.00020 -0.00111 -0.00203
Cl19 -0.00079 0.00001 0.00093
Cl20 -0.00496 -0.00223 -0.00369
Cl21 0.00152 -0.00022 -0.00006
Cl22 0.00040 0.00139 0.00263
Cl23 0.00143 -0.00242 0.00105
Cl24 0.00508 -0.00009 0.00104
Cl25 0.00001 0.00278 -0.00148
Cl26 0.00048 -0.00013 -0.00002
Cl27 0.00762 0.00158 0.00300
Cl28 -0.00995 0.00214 0.00492
Cl29 -0.00086 -0.00013 0.00033
Cl30 0.00153 -0.00056 0.00010
Cl31 0.00035 -0.00052 0.00030
Cl32 0.00175 0.00008 -0.00066
Cl33 -0.00162 0.00047 -0.00006
Cl34 -0.00074 0.00081 0.00185
Cl35 -0.04736 0.02050 0.00390
Cl36 -0.05322 -0.00674 0.01074
Cl37 -0.00026 0.00044 0.00096
Cl38 0.00027 -0.00009 -0.00076
Cl39 0.00049 -0.00005 -0.00115
Cl40 0.00155 0.00085 0.00078
Cl41 0.00035 0.00108 0.00025
Cl42 -0.00048 -0.00015 0.00034
Bi1 0.00012 0.00149 -0.00614
Bi2 0.00039 0.00162 -0.00102
Bi3 0.13084 0.01168 0.01137
Bi4 -0.00740 -0.03818 0.00968

Bi3 moved by 0.00360 0.01456 0.00002
Al1 0.00045 0.00247 0.00288
Al2 -0.00002 0.00230 0.00005
Al3 -0.00173 0.00086 0.00001
Al4 0.00091 -0.00218 -0.00232
Al5 0.00223 0.00217 -0.00019
Al6 -0.00046 -0.00247 0.00146
Al7 0.00338 0.00572 -0.00025
Al8 0.01183 -0.00100 0.01450
Al9 -0.00004 0.00514 -0.00339
Al10 0.00029 -0.01567 -0.03077
Cl1 -0.00759 0.05284 0.00110
Cl2 0.00072 -0.00636 0.00282
Cl3 0.00004 -0.00367 0.00002
Cl4 -0.00209 -0.00175 -0.00129
Cl5 -0.00457 -0.00079 -0.00056
Cl6 0.00157 -0.00097 -0.00037
Cl7 -0.00031 -0.00004 0.00127
Cl8 0.00030 0.00002 -0.00185
Cl9 0.00086 -0.00090 -0.00038
Cl10 -0.00049 -0.00017 0.00106
Cl11 -0.00264 -0.00337 0.00444
Cl12 0.00040 -0.00146 -0.00180
Cl13 -0.00047 -0.00146 0.00039
Cl14 -0.00006 0.00316 -0.00348
Cl15 -0.01103 0.02960 -0.00854
Cl16 -0.01063 0.00138 -0.00245
Cl17 -0.00078 -0.00180 0.00056
Cl18 0.00114 -0.00132 0.00016
Cl19 -0.00083 -0.00101 0.00063
Cl20 0.00189 0.01546 0.00698
Cl21 0.00113 0.00096 -0.00010
Cl22 -0.00079 0.00089 0.00001
Cl23 0.00151 -0.00247 -0.00008
Cl24 -0.00140 -0.00134 -0.00345
Cl25 -0.00056 -0.00171 0.00437
Cl26 0.00021 -0.00031 -0.00056
Cl27 -0.00222 -0.00031 -0.00153
Cl28 -0.00039 0.01432 0.01927
Cl29 0.00045 0.00104 0.00026
Cl30 0.00065 -0.00041 -0.00053
Cl31 -0.00015 0.00156 -0.00112
Cl32 0.00073 -0.00250 0.00015
Cl33 -0.00142 -0.00172 0.00229
Cl34 0.00109 0.00248 0.00504
Cl35 0.00740 0.00241 -0.00057
Cl36 0.02284 0.00654 -0.00368
Cl37 -0.00154 0.00163 -0.00232
Cl38 0.00016 -0.00183 0.00062
Cl39 0.00011 -0.00230 0.00073
Cl40 -0.00029 0.00000 0.00027
Cl41 0.00019 0.00176 0.00020
Cl42 -0.00087 0.00159 -0.00143
Bi1 -0.00005 -0.00184 0.00242
Bi2 -0.00202 0.01051 0.00247
Bi3 -0.04220 -0.11936 0.00048
Bi4 0.03517 0.01572 -0.00387

Bi3 moved by -0.00360 -0.01456 -0.00002
Al1 -0.00185 -0.00038 -0.00457
Al2 -0.00089 -0.00102 -0.00025
Al3 -0.00040 -0.00001 0.00341
Al4 -0.00019 0.00115 0.00268
Al5 -0.00231 -0.00318 0.00171
Al6 -0.00039 0.00093 -0.00081
Al7 -0.00528 -0.00418 -0.00031
Al8 -0.01296 0.00122 -0.01221
Al9 -0.00201 -0.00282 0.00400
Al10 0.00056 0.01595 0.02957
Cl1 0.00773 -0.05548 0.00005
Cl2 0.00130 0.00270 -0.00332
Cl3 -0.00042 0.00164 -0.00023
Cl4 0.00086 0.00261 0.00358
Cl5 0.00164 0.00288 0.00022
Cl6 0.00058 0.00018 -0.00019
Cl7 -0.00010 0.00063 -0.00017
Cl8 0.00058 -0.00037 0.00083
Cl9 0.00017 -0.00191 -0.00035
Cl10 -0.00067 0.00048 -0.00131
Cl11 0.00189 0.00459 -0.00361
Cl12 0.00196 0.00046 0.00079
Cl13 -0.00090 0.00506 0.00017
Cl14 0.00165 -0.00516 -0.00036
Cl15 0.01477 -0.03376 0.00711
Cl16 0.00656 -0.00025 0.00508
Cl17 0.00045 0.00091 -0.00057
Cl18 0.00076 -0.00113 -0.00281
Cl19 -0.00021 0.00091 0.00065
Cl20 -0.00131 -0.01656 -0.00762
Cl21 0.00090 -0.00151 -0.00005
Cl22 -0.00038 0.00056 0.00103
Cl23 -0.00243 0.00238 0.00101
Cl24 0.00495 -0.00026 0.00070
Cl25 0.00040 0.00240 -0.00313
Cl26 0.00040 -0.00032 0.00009
Cl27 0.00324 -0.00040 0.00065
Cl28 0.00053 -0.01200 -0.01755
Cl29 -0.00021 -0.00002 0.00009
Cl30 0.00120 -0.00088 -0.00038
Cl31 -0.00013 -0.00133 0.00138
Cl32 0.00022 0.00109 -0.00101
Cl33 0.00321 0.00037 -0.00292
Cl34 -0.00272 -0.00175 -0.00427
Cl35 -0.00855 -0.00249 0.00082
Cl36 -0.01803 -0.00729 0.00103
Cl37 0.00137 -0.00042 0.00217
Cl38 0.00093 0.00067 -0.00181
Cl39 0.00079 0.00018 -0.00090
Cl40 0.00004 0.00096 0.00065
Cl41 -0.00091 -0.00002 -0.00004
Cl42 0.00031 -0.00178 0.00041
Bi1 -0.00066 0.00325 -0.00062
Bi2 0.00251 -0.00809 -0.00408
Bi3 0.03931 0.12424 -0.00057
Bi4 -0.03788 -0.01359 0.00615

Bi3 moved by 0.00007 0.00065 0.01499
Al1 -0.00226 -0.00028 -0.00392
Al2 -0.00173 0.00082 0.00464
Al3 -0.00161 -0.00141 0.00682
Al4 0.00537 -0.00125 0.00942
Al5 0.00246 0.00037 -0.00110
Al6 0.00166 0.00001 0.00226
Al7 -0.00308 -0.00487 0.00119
Al8 0.03519 0.00093 0.00415
Al9 -0.00070 0.00203 0.00206
Al10 0.00342 -0.03310 0.01784
Cl1 0.00184 -0.00846 0.01238
Cl2 0.00099 -0.00147 -0.00017
Cl3 -0.00036 -0.00104 0.00051
Cl4 0.00046 0.00195 0.00330
Cl5 -0.00713 -0.00143 0.00043
Cl6 0.00229 -0.00038 -0.00077
Cl7 -0.00047 0.00110 -0.00264
Cl8 0.00059 -0.00025 -0.00101
Cl9 0.00152 0.00050 -0.00146
Cl10 -0.00094 -0.00025 -0.00195
Cl11 0.00016 0.00286 -0.00015
Cl12 0.00257 0.00070 0.00094
Cl13 -0.00094 0.00076 0.00292
Cl14 -0.00222 0.00273 -0.00754
Cl15 0.00479 -0.00823 0.00709
Cl16 0.00004 0.00121 0.00423
Cl17 0.00023 -0.00051 -0.00060
Cl18 0.00091 -0.00131 -0.00270
Cl19 -0.00025 0.00000 -0.00105
Cl20 0.00540 0.02027 0.05268
Cl21 -0.00155 -0.00056 -0.00090
Cl22 -0.00081 -0.00068 -0.00355
Cl23 0.00080 -0.00187 0.00179
Cl24 0.00109 -0.00048 0.00189
Cl25 -0.00001 0.00143 0.00127
Cl26 -0.00013 -0.00023 -0.00367
Cl27 -0.00058 -0.00047 0.00057
Cl28 -0.01208 0.02014 0.05161
Cl29 0.00047 0.00148 -0.00093
Cl30 -0.00037 -0.00136 -0.00315
Cl31 -0.00037 -0.00027 0.00080
Cl32 0.00039 -0.00237 0.00267
Cl33 0.00453 0.00605 -0.00234
Cl34 -0.00530 0.00254 -0.00346
Cl35 -0.01129 0.00121 0.00826
Cl36 0.00390 0.00172 0.01027
Cl37 -0.00360 0.00261 -0.00768
Cl38 0.00101 0.00043 -0.00334
Cl39 0.00135 -0.00221 -0.00050
Cl40 -0.00072 0.00009 -0.00090
Cl41 -0.00122 0.00099 -0.00090
Cl42 -0.00319 0.00176 -0.00754
Bi1 0.00098 -0.00381 0.01520
Bi2 0.00052 0.00376 -0.00909
Bi3 -0.01320 0.00102 -0.14792
Bi4 -0.00883 -0.00288 -0.00627

Bi3 moved by -0.00007 -0.00065 -0.01499
Al1 0.00084 0.00237 0.00215
Al2 0.00082 0.00044 -0.00482
Al3 -0.00051 0.00227 -0.00337
Al4 -0.00461 0.00020 -0.00902
Al5 -0.00254 -0.00142 0.00265
Al6 -0.00251 -0.00153 -0.00165
Al7 0.00116 0.00635 -0.00181
Al8 -0.03670 -0.00080 -0.00185
Al9 -0.00137 0.00025 -0.00137
Al10 -0.00254 0.03281 -0.01898
Cl1 -0.00248 0.00902 -0.01242
Cl2 0.00102 -0.00217 -0.00038
Cl3 -0.00002 -0.00099 -0.00071
Cl4 -0.00171 -0.00108 -0.00095
Cl5 0.00425 0.00355 -0.00080
Cl6 -0.00016 -0.00040 0.00020
Cl7 0.00006 -0.00050 0.00373
Cl8 0.00029 -0.00012 0.00001
Cl9 -0.00050 -0.00332 0.00073
Cl10 -0.00022 0.00057 0.00169
Cl11 -0.00091 -0.00163 0.00099
Cl12 -0.00020 -0.00168 -0.00192
Cl13 -0.00044 0.00287 -0.00237
Cl14 0.00386 -0.00476 0.00370
Cl15 -0.00087 0.00151 -0.00783
Cl16 -0.00400 -0.00008 -0.00154
Cl17 -0.00055 -0.00037 0.00059
Cl18 0.00099 -0.00114 0.00002
Cl19 -0.00079 -0.00011 0.00234
Cl20 -0.00438 -0.02066 -0.04928
Cl21 0.00354 0.00001 0.00075
Cl22 -0.00033 0.00212 0.00458
Cl23 -0.00173 0.00176 -0.00084
Cl24 0.00248 -0.00112 -0.00460
Cl25 -0.00014 -0.00076 -0.00008
Cl26 0.00072 -0.00039 0.00319
Cl27 0.00162 -0.00023 -0.00146
Cl28 0.01198 -0.01941 -0.05325
Cl29 -0.00023 -0.00048 0.00128
Cl30 0.00223 0.00006 0.00223
Cl31 0.00009 0.00048 -0.00052
Cl32 0.00056 0.00095 -0.00353
Cl33 -0.00270 -0.00730 0.00171
Cl34 0.00364 -0.00175 0.00424
Cl35 0.01002 -0.00131 -0.00787
Cl36 0.00154 -0.00255 -0.01284
Cl37 0.00345 -0.00140 0.00754
Cl38 0.00008 -0.00159 0.00214
Cl39 -0.00045 0.00011 0.00032
Cl40 0.00046 0.00088 0.00181
Cl41 0.00049 0.00076 0.00106
Cl42 0.00261 -0.00195 0.00651
Bi1 -0.00170 0.00525 -0.01340
Bi2 0.00002 -0.00139 0.00740
Bi3 0.01092 0.00491 0.14726
Bi4 0.00552 0.00486 0.00866

Bi4 moved by 0.01500 -0.00003 -0.00002
Al1 0.00302 0.00819 0.03509
Al2 -0.00097 0.00203 0.00017
Al3 -0.00102 0.00119 0.00329
Al4 -0.00091 -0.00122 0.00007
Al5 -0.00007 -0.00135 0.00086
Al6 -0.00027 -0.00057 0.00470
Al7 -0.00044 0.00124 -0.00296
Al8 0.00368 -0.00068 0.00148
Al9 -0.00468 0.00283 0.00089
Al10 -0.00028 0.00170 -0.00474
Cl1 0.00175 -0.00716 0.00505
Cl2 0.00548 -0.00218 -0.00068
Cl3 -0.00487 -0.00601 -0.00195
Cl4 -0.00352 0.00114 0.00329
Cl5 -0.00254 0.00106 -0.00021
Cl6 0.00152 -0.00025 -0.00044
Cl7 -0.00004 0.00000 0.00076
Cl8 0.00066 -0.00029 -0.00120
Cl9 0.00009 -0.00150 -0.00053
Cl10 0.00006 -0.00018 -0.00008
Cl11 -0.00011 -0.00005 0.00135
Cl12 -0.00024 -0.00060 -0.00023
Cl13 -0.00152 0.00181 0.00054
Cl14 -0.00021 -0.00069 -0.00242
Cl15 0.04226 -0.01830 0.00452
Cl16 0.05202 -0.01054 -0.00796
Cl17 0.00073 -0.00149 -0.00006
Cl18 0.00205 -0.00188 -0.00230
Cl19 -0.00053 -0.00046 0.00069
Cl20 0.00046 -0.00155 0.00183
Cl21 0.00185 0.00033 -0.00062
Cl22 -0.00141 0.00066 -0.00029
Cl23 -0.00983 -0.00228 -0.00240
Cl24 0.01198 -0.00173 -0.00238
Cl25 0.00581 -0.00144 -0.00379
Cl26 0.00048 -0.00024 -0.00046
Cl27 -0.00015 0.00056 -0.00092
Cl28 -0.00234 0.00028 -0.00114
Cl29 0.00007 0.00040 0.00011
Cl30 0.00070 -0.00066 -0.00104
Cl31 -0.00023 0.00135 -0.00563
Cl32 0.00042 -0.00133 0.00000
Cl33 0.00041 -0.00073 0.00032
Cl34 0.00024 0.00034 0.00106
Cl35 0.00844 0.00192 -0.00014
Cl36 -0.00181 -0.00016 -0.00179
Cl37 -0.00057 0.00091 -0.00063
Cl38 0.00047 -0.00067 -0.00092
Cl39 0.00107 -0.00127 -0.00040
Cl40 -0.00018 0.00051 0.00045
Cl41 0.00003 0.00160 -0.00064
Cl42 0.00029 -0.00028 0.00013
Bi1 0.00064 0.00055 0.00196
Bi2 0.01415 0.00202 -0.00376
Bi3 0.00467 0.03834 -0.00880
Bi4 -0.12674 -0.00320 -0.00710

Bi4 moved by -0.01500 0.00003 0.00002
Al1 -0.00448 -0.00605 -0.03647
Al2 0.00003 -0.00078 -0.00035
Al3 -0.00108 -0.00034 0.00017
Al4 0.00165 0.00018 0.00032
Al5 -0.00003 0.00032 0.00064
Al6 -0.00059 -0.00095 -0.00402
Al7 -0.00147 0.00028 0.00241
Al8 -0.00487 0.00081 0.00074
Al9 0.00262 -0.00064 -0.00004
Al10 0.00112 -0.00157 0.00347
Cl1 -0.00241 0.00778 -0.00513
Cl2 -0.00347 -0.00166 0.00017
Cl3 0.00448 0.00395 0.00170
Cl4 0.00226 -0.00030 -0.00101
Cl5 -0.00039 0.00107 -0.00014
Cl6 0.00066 -0.00054 -0.00011
Cl7 -0.00037 0.00059 0.00034
Cl8 0.00022 -0.00008 0.00019
Cl9 0.00093 -0.00132 -0.00020
Cl10 -0.00123 0.00051 -0.00021
Cl11 -0.00063 0.00129 -0.00054
Cl12 0.00259 -0.00040 -0.00078
Cl13 0.00015 0.00177 0.00002
Cl14 0.00179 -0.00132 -0.00138
Cl15 -0.04217 0.01154 -0.00516
Cl16 -0.05205 0.01104 0.01122
Cl17 -0.00102 0.00062 0.00004
Cl18 -0.00019 -0.00056 -0.00039
Cl19 -0.00052 0.00036 0.00058
Cl20 0.00011 0.00053 -0.00236
Cl21 0.00018 -0.00089 0.00047
Cl22 0.00025 0.00079 0.00133
Cl23 0.00889 0.00218 0.00334
Cl24 -0.00838 0.00008 -0.00065
Cl25 -0.00603 0.00221 0.00516
Cl26 0.00013 -0.00038 -0.00002
Cl27 0.00120 -0.00123 0.00006
Cl28 0.00252 0.00202 0.00326
Cl29 0.00016 0.00060 0.00023
Cl30 0.00117 -0.00064 0.00012
Cl31 -0.00004 -0.00114 0.00584
Cl32 0.00054 -0.00008 -0.00086
Cl33 0.00139 -0.00061 -0.00094
Cl34 -0.00188 0.00041 -0.00027
Cl35 -0.00965 -0.00178 0.00040
Cl36 0.00703 -0.00066 -0.00075
Cl37 0.00042 0.00029 0.00051
Cl38 0.00062 -0.00049 -0.00028
Cl39 -0.00016 -0.00082 0.00019
Cl40 -0.00007 0.00045 0.00047
Cl41 -0.00075 0.00015 0.00079
Cl42 -0.00086 0.00010 -0.00116
Bi1 -0.00134 0.00089 -0.00020
Bi2 -0.01362 0.00040 0.00216
Bi3 -0.00687 -0.03403 0.00873
Bi4 0.12349 0.00605 0.00839

Bi4 moved by 0.00360 0.01456 0.00002
Al1 0.00391 -0.00242 0.00483
Al2 0.00423 0.00460 -0.00065
Al3 -0.00121 -0.00110 -0.00146
Al4 -0.00005 -0.00003 -0.00198
Al5 0.00000 0.00306 0.00271
Al6 0.00004 -0.00162 -0.00038
Al7 -0.00024 0.00267 0.00097
Al8 0.00075 0.00240 0.00519
Al9 -0.00022 -0.01370 -0.02951
Al10 0.00119 0.00380 -0.00468
Cl1 -0.00080 -0.00362 0.00290
Cl2 0.00140 0.04868 -0.00306
Cl3 -0.00270 -0.00072 -0.00055
Cl4 0.00016 -0.00004 -0.00042
Cl5 -0.00074 -0.00145 -0.00017
Cl6 -0.00075 -0.00124 -0.00187
Cl7 -0.00061 -0.00080 0.00193
Cl8 0.00009 0.00064 -0.00079
Cl9 0.00130 -0.00042 -0.00007
Cl10 -0.00075 0.00130 -0.00008
Cl11 -0.00084 -0.00053 0.00104
Cl12 0.00155 -0.00080 -0.00071
Cl13 -0.00108 0.00162 -0.00011
Cl14 0.00062 0.00005 -0.00329
Cl15 0.01536 0.00370 -0.00080
Cl16 0.00220 0.00415 -0.00055
Cl17 -0.00301 -0.00057 0.00257
Cl18 0.00319 0.00079 0.00321
Cl19 -0.00056 0.00011 0.00047
Cl20 0.00025 -0.00245 0.00325
Cl21 0.00122 0.00020 -0.00003
Cl22 -0.00078 0.00083 0.00058
Cl23 -0.00242 0.00009 0.00051
Cl24 0.00279 0.00416 0.00423
Cl25 -0.00017 0.01703 0.01456
Cl26 -0.00007 -0.00126 0.00009
Cl27 0.00122 -0.00261 -0.00070
Cl28 -0.00313 -0.00002 -0.00103
Cl29 0.00056 0.00174 0.00020
Cl30 0.00084 -0.00046 -0.00044
Cl31 -0.00085 0.00187 -0.00009
Cl32 0.00083 -0.00309 -0.00047
Cl33 0.00010 -0.00223 0.00023
Cl34 -0.00053 0.00033 0.00181
Cl35 -0.01643 0.05074 -0.00224
Cl36 -0.00668 -0.00239 -0.00516
Cl37 -0.00028 0.00075 -0.00155
Cl38 0.00052 -0.00095 0.00035
Cl39 -0.00231 -0.00504 0.00463
Cl40 -0.00052 -0.00011 0.00003
Cl41 -0.00040 0.00076 0.00030
Cl42 -0.00012 -0.00043 0.00088
Bi1 -0.00073 -0.00136 0.00243
Bi2 0.00224 0.00178 -0.00313
Bi3 0.03832 0.01618 -0.00632
Bi4 -0.03595 -0.12260 0.01237

Bi4 moved by -0.00360 -0.01456 -0.00002
Al1 -0.00549 0.00446 -0.00668
Al2 -0.00514 -0.00333 0.00043
Al3 -0.00091 0.00194 0.00487
Al4 0.00080 -0.00099 0.00234
Al5 -0.00007 -0.00415 -0.00118
Al6 -0.00090 0.00012 0.00098
Al7 -0.00167 -0.00116 -0.00154
Al8 -0.00193 -0.00220 -0.00299
Al9 -0.00185 0.01587 0.02997
Al10 -0.00036 -0.00369 0.00341
Cl1 0.00015 0.00414 -0.00295
Cl2 0.00048 -0.04954 0.00127
Cl3 0.00231 -0.00126 0.00032
Cl4 -0.00139 0.00089 0.00271
Cl5 -0.00218 0.00358 -0.00017
Cl6 0.00288 0.00046 0.00132
Cl7 0.00019 0.00140 -0.00082
Cl8 0.00081 -0.00101 -0.00018
Cl9 -0.00027 -0.00240 -0.00066
Cl10 -0.00040 -0.00098 -0.00017
Cl11 0.00010 0.00177 -0.00023
Cl12 0.00081 -0.00020 -0.00029
Cl13 -0.00031 0.00201 0.00065
Cl14 0.00096 -0.00209 -0.00054
Cl15 -0.01157 -0.01047 0.00003
Cl16 -0.00636 -0.00301 0.00321
Cl17 0.00267 -0.00031 -0.00255
Cl18 -0.00127 -0.00322 -0.00584
Cl19 -0.00048 -0.00020 0.00082
Cl20 0.00033 0.00142 -0.00380
Cl21 0.00079 -0.00077 -0.00012
Cl22 -0.00038 0.00061 0.00046
Cl23 0.00151 -0.00014 0.00044
Cl24 0.00085 -0.00583 -0.00704
Cl25 0.00002 -0.01618 -0.01311
Cl26 0.00067 0.00064 -0.00056
Cl27 -0.00020 0.00192 -0.00015
Cl28 0.00334 0.00230 0.00312
Cl29 -0.00032 -0.00073 0.00015
Cl30 0.00102 -0.00084 -0.00047
Cl31 0.00058 -0.00170 0.00037
Cl32 0.00011 0.00172 -0.00041
Cl33 0.00170 0.00090 -0.00084
Cl34 -0.00111 0.00042 -0.00103
Cl35 0.01527 -0.05496 0.00300
Cl36 0.01200 0.00158 0.00264
Cl37 0.00013 0.00044 0.00143
Cl38 0.00057 -0.00021 -0.00154
Cl39 0.00320 0.00292 -0.00480
Cl40 0.00026 0.00108 0.00089
Cl41 -0.00033 0.00098 -0.00014
Cl42 -0.00045 0.00024 -0.00191
Bi1 0.00002 0.00281 -0.00065
Bi2 -0.00171 0.00052 0.00152
Bi3 -0.04099 -0.01159 0.00626
Bi4 0.03350 0.12604 -0.00927

Bi4 moved by 0.00007 0.00065 0.01499
Al1 0.03516 -0.00053 0.00444
Al2 -0.00280 -0.00503 0.00190
Al3 0.00343 0.00020 0.01263
Al4 0.00022 -0.00363 0.00557
Al5 -0.00030 0.00127 -0.00415
Al6 0.00153 -0.00379 0.01111
Al7 -0.00205 0.00210 0.00565
Al8 -0.00165 -0.00108 -0.00169
Al9 -0.00019 -0.03021 0.02241
Al10 0.00092 0.00009 0.00041
Cl1 -0.00031 0.00009 0.00092
Cl2 0.00120 -0.01204 0.01161
Cl3 -0.00616 -0.00441 0.00095
Cl4 0.00051 -0.00029 -0.00058
Cl5 -0.00189 0.00115 0.00045
Cl6 0.00267 0.00043 0.00148
Cl7 0.00011 0.00135 -0.00215
Cl8 -0.00332 0.00130 -0.00751
Cl9 -0.00021 -0.00156 -0.00163
Cl10 -0.00330 0.00165 -0.00735
Cl11 -0.00005 -0.00049 0.00021
Cl12 0.00112 -0.00057 -0.00106
Cl13 -0.00038 0.00076 0.00336
Cl14 0.00108 -0.00137 -0.00135
Cl15 -0.00175 -0.00480 0.00687
Cl16 -0.00039 0.00050 0.01234
Cl17 0.00393 0.00578 -0.00255
Cl18 -0.00354 0.00043 -0.00629
Cl19 -0.00083 -0.00038 -0.00345
Cl20 0.00058 0.00143 0.00073
Cl21 0.00116 0.00158 -0.00158
Cl22 -0.00169 0.00044 -0.00234
Cl23 -0.00222 -0.00030 0.00121
Cl24 -0.00989 0.00388 0.05107
Cl25 -0.00279 0.02328 0.04633
Cl26 0.00064 0.00022 -0.00224
Cl27 0.00091 -0.00049 0.00040
Cl28 0.00017 0.00192 0.00370
Cl29 -0.00203 0.00007 -0.00109
Cl30 0.00070 -0.00111 -0.00433
Cl31 -0.00313 0.00375 -0.00384
Cl32 0.00051 -0.00184 0.00242
Cl33 0.00111 -0.00079 -0.00100
Cl34 -0.00082 0.00042 -0.00088
Cl35 0.00247 0.00227 0.00639
Cl36 0.00358 0.00043 0.00104
Cl37 0.00016 0.00061 -0.00001
Cl38 0.00028 -0.00003 -0.00409
Cl39 0.00130 0.00142 -0.00115
Cl40 0.00088 0.00089 0.00098
Cl41 -0.00029 0.00166 -0.00135
Cl42 -0.00059 -0.00041 -0.00246
Bi1 0.00139 0.00232 0.00373
Bi2 0.00341 0.00309 -0.00553
Bi3 -0.00787 -0.00023 -0.00764
Bi4 -0.01067 0.00862 -0.14106

Bi4 moved by -0.00007 -0.00065 -0.01499
Al1 -0.03616 0.00261 -0.00618
Al2 0.00188 0.00634 -0.00207
Al3 -0.00557 0.00066 -0.00922
Al4 0.00052 0.00258 -0.00521
Al5 0.00022 -0.00233 0.00569
Al6 -0.00237 0.00225 -0.01046
Al7 0.00012 -0.00055 -0.00625
Al8 0.00048 0.00125 0.00397
Al9 -0.00187 0.03287 -0.02193
Al10 -0.00008 0.00006 -0.00177
Cl1 -0.00033 0.00041 -0.00092
Cl2 0.00082 0.00859 -0.01222
Cl3 0.00571 0.00235 -0.00114
Cl4 -0.00173 0.00114 0.00290
Cl5 -0.00105 0.00097 -0.00081
Cl6 -0.00052 -0.00122 -0.00206
Cl7 -0.00052 -0.00076 0.00326
Cl8 0.00419 -0.00166 0.00650
Cl9 0.00125 -0.00125 0.00089
Cl10 0.00215 -0.00133 0.00709
Cl11 -0.00069 0.00170 0.00062
Cl12 0.00125 -0.00042 0.00007
Cl13 -0.00100 0.00286 -0.00280
Cl14 0.00050 -0.00065 -0.00252
Cl15 0.00570 -0.00205 -0.00766
Cl16 -0.00384 0.00067 -0.00968
Cl17 -0.00428 -0.00673 0.00256
Cl18 0.00546 -0.00291 0.00365
Cl19 -0.00020 0.00026 0.00473
Cl20 0.00001 -0.00244 -0.00122
Cl21 0.00085 -0.00212 0.00142
Cl22 0.00052 0.00101 0.00336
Cl23 0.00127 0.00023 -0.00025
Cl24 0.01376 -0.00512 -0.04998
Cl25 0.00289 -0.02340 -0.04916
Cl26 -0.00004 -0.00083 0.00176
Cl27 0.00012 -0.00020 -0.00127
Cl28 0.00000 0.00036 -0.00162
Cl29 0.00229 0.00094 0.00145
Cl30 0.00114 -0.00018 0.00343
Cl31 0.00280 -0.00351 0.00409
Cl32 0.00044 0.00043 -0.00328
Cl33 0.00069 -0.00056 0.00039
Cl34 -0.00081 0.00033 0.00168
Cl35 -0.00368 -0.00221 -0.00610
Cl36 0.00162 -0.00126 -0.00362
Cl37 -0.00031 0.00060 -0.00014
Cl38 0.00081 -0.00114 0.00291
Cl39 -0.00040 -0.00354 0.00096
Cl40 -0.00114 0.00007 -0.00008
Cl41 -0.00044 0.00010 0.00151
Cl42 0.00002 0.00023 0.00144
Bi1 -0.00210 -0.00091 -0.00191
Bi2 -0.00287 -0.00075 0.00384
Bi3 0.00576 0.00503 0.00740
Bi4 0.00671 -0.00685 0.14392
```

### The modes' shifts

Each relaxed mode's eigenvector was applied to the two cells' dynamical matrices, which gives its frequency in each to first order and keeps the modes paired. The bulk modulus from the two cells is 0.3760/0.02400 = 15.7 GPa. For the highest mode the slope is (431.50 − 430.05)/0.3760 = 3.87 cm⁻¹ per GPa, and its Grüneisen parameter, the modulus times the slope over the frequency, is 15.7 × 3.87/430.8 = 0.14. An error bar is half the difference between the slopes from squeezing and from stretching, so it holds both the noise and the curvature.

| cm⁻¹ | Symmetry | Squeezed | Stretched | Slope (cm⁻¹ per GPa) | Grüneisen parameter | Kinetic energy and motion |
| --- | --- | --- | --- | --- | --- | --- |
| 26.39 | A | 27.08 | 26.00 | 2.87 ± 0.72 | 1.71 | Bi 55%, Cl 41% |
| 28.73 | A | 29.11 | 28.53 | 1.54 ± 0.44 | 0.84 | Bi 62%, Cl 35% |
| 32.79 | A | 33.27 | 32.47 | 2.14 ± 0.39 | 1.02 | Bi 66%, Cl 32% |
| 36.91 | A | 37.65 | 36.34 | 3.50 ± 0.36 | 1.48 | Cl 49%, Bi 46% |
| 39.81 | A | 40.88 | 38.95 | 5.11 ± 0.41 | 2.01 | Cl 50%, Bi 42% |
| 41.38 | A | 42.05 | 40.81 | 3.29 ± 0.19 | 1.25 | Cl 56%, Bi 36% |
| 45.00 | A | 45.79 | 44.32 | 3.92 ± 0.18 | 1.36 | Cl 47%, Bi 45% |
| 47.33 | A | 48.24 | 46.52 | 4.57 ± 0.16 | 1.51 | Cl 60%, Bi 31% |
| 48.09 | A | 49.49 | 46.88 | 6.94 ± 0.30 | 2.26 | Cl 74%, Bi 17% |
| 51.08 | A | 52.13 | 50.18 | 5.19 ± 0.23 | 1.59 | Cl 52%, Bi 38% |
| 51.75 | A | 52.81 | 50.79 | 5.36 ± 0.14 | 1.62 | Bi 49%, Cl 44% |
| 59.88 | A | 61.18 | 58.76 | 6.42 ± 0.28 | 1.68 | Cl 72%, Bi 18% |
| 62.98 | A | 65.28 | 60.92 | 11.61 ± 0.29 | 2.89 | Cl 81%; bends Al₁₀Cl₄₀ groups |
| 65.65 | A | 66.78 | 64.73 | 5.45 ± 0.37 | 1.30 | Cl 75%, Bi 19%; bends Al₁₀Cl₄₀ groups |
| 68.83 | A | 70.53 | 67.40 | 8.32 ± 0.46 | 1.89 | Cl 83% |
| 70.60 | A | 72.22 | 69.15 | 8.15 ± 0.19 | 1.81 | Cl 77%; bends Al₁₀Cl₄₀ groups |
| 71.24 | A | 72.24 | 70.37 | 4.96 ± 0.21 | 1.09 | Cl 65%, Bi 29%; bends Al₁₀Cl₄₀ groups |
| 73.43 | A | 74.56 | 72.48 | 5.53 ± 0.34 | 1.18 | Cl 62%, Bi 35% |
| 75.15 | A | 76.42 | 74.01 | 6.42 ± 0.15 | 1.34 | Cl 85%; bends Al₁₀Cl₄₀ groups |
| 78.72 | A | 79.55 | 77.97 | 4.18 ± 0.07 | 0.83 | Cl 64%, Bi 28% |
| 80.84 | A | 81.84 | 79.96 | 4.99 ± 0.17 | 0.97 | Cl 79%, Bi 15%; bends Al₁₀Cl₄₀ groups |
| 83.18 | A | 84.31 | 82.17 | 5.70 ± 0.14 | 1.07 | Cl 65%, Bi 28%; bends Al₁₀Cl₄₀ groups |
| 83.74 | A | 84.67 | 82.92 | 4.66 ± 0.19 | 0.87 | Cl 74%, Bi 19%; bends Al₁₀Cl₄₀ groups |
| 86.89 | A | 87.81 | 86.05 | 4.67 ± 0.10 | 0.84 | Cl 72%, Bi 21%; bends Al₁₀Cl₄₀ groups |
| 87.66 | A | 88.72 | 86.72 | 5.31 ± 0.16 | 0.95 | Cl 76%, Bi 20%; bends Al₁₀Cl₄₀ groups |
| 93.32 | A | 94.30 | 92.44 | 4.94 ± 0.10 | 0.83 | Cl 79%; bends Al₁₀Cl₄₀ groups |
| 95.60 | A | 96.47 | 94.84 | 4.31 ± 0.18 | 0.71 | Cl 87%; bends Al₁₀Cl₄₀ groups |
| 97.28 | A | 98.39 | 96.32 | 5.50 ± 0.24 | 0.89 | Cl 85%; bends Al₁₀Cl₄₀ groups |
| 101.03 | A | 102.23 | 99.96 | 6.01 ± 0.17 | 0.93 | Cl 92%; bends Al₁₀Cl₄₀ groups |
| 102.16 | A | 103.15 | 101.27 | 4.99 ± 0.12 | 0.77 | Cl 94%; bends Al₁₀Cl₄₀ groups |
| 102.57 | A | 103.60 | 101.64 | 5.19 ± 0.14 | 0.79 | Cl 87%; bends Al₁₀Cl₄₀ groups |
| 104.12 | A | 105.31 | 103.02 | 6.10 ± 0.07 | 0.92 | Cl 87%; bends Al₁₀Cl₄₀ groups |
| 105.93 | A | 107.08 | 104.88 | 5.85 ± 0.13 | 0.87 | Cl 94%; bends Al₁₀Cl₄₀ groups |
| 106.22 | A | 107.15 | 105.37 | 4.72 ± 0.08 | 0.70 | Cl 87%; bends Al₁₀Cl₄₀ groups |
| 107.07 | A | 108.21 | 106.02 | 5.82 ± 0.07 | 0.85 | Cl 89%; bends Al₁₀Cl₄₀ groups |
| 108.21 | A | 109.35 | 107.16 | 5.83 ± 0.10 | 0.84 | Cl 90%; bends Al₁₀Cl₄₀ groups |
| 110.84 | A | 111.86 | 109.90 | 5.21 ± 0.05 | 0.74 | Cl 92%; bends Al₁₀Cl₄₀ groups |
| 113.14 | A | 114.18 | 112.17 | 5.35 ± 0.06 | 0.74 | Cl 89%; bends Al₁₀Cl₄₀ groups |
| 114.69 | A | 115.97 | 113.50 | 6.57 ± 0.02 | 0.90 | Cl 83%; bends Al₁₀Cl₄₀ groups |
| 117.99 | A | 119.47 | 116.59 | 7.65 ± 0.01 | 1.02 | Cl 80%; bends Al₁₀Cl₄₀ groups |
| 119.03 | A | 120.22 | 117.89 | 6.20 ± 0.01 | 0.82 | Cl 82%; bends Al₁₀Cl₄₀ groups |
| 120.08 | A | 121.12 | 119.12 | 5.30 ± 0.03 | 0.69 | Cl 91%; bends Al₁₀Cl₄₀ groups |
| 122.58 | A | 123.78 | 121.47 | 6.14 ± 0.05 | 0.78 | Cl 78%; bends Al₁₀Cl₄₀ groups |
| 122.97 | A | 124.39 | 121.65 | 7.27 ± 0.05 | 0.93 | Cl 87%; bends Al₁₀Cl₄₀ groups |
| 126.72 | A | 127.72 | 125.79 | 5.11 ± 0.02 | 0.63 | Cl 80%; bends Al₁₀Cl₄₀ groups |
| 127.97 | A | 129.08 | 126.92 | 5.73 ± 0.04 | 0.70 | Cl 83%; bends Al₁₀Cl₄₀ groups |
| 129.15 | A | 130.26 | 128.10 | 5.72 ± 0.03 | 0.69 | Cl 79%; bends Al₁₀Cl₄₀ groups |
| 131.12 | A | 132.26 | 130.04 | 5.92 ± 0.04 | 0.71 | Cl 84%; bends Al₁₀Cl₄₀ groups |
| 132.35 | A | 133.67 | 131.12 | 6.79 ± 0.03 | 0.80 | Cl 80%, Al 16%; bends Al₁₀Cl₄₀ groups |
| 133.45 | A | 134.51 | 132.45 | 5.49 ± 0.02 | 0.64 | Cl 89%; bends Al₁₀Cl₄₀ groups |
| 136.96 | A | 138.05 | 135.93 | 5.63 ± 0.03 | 0.64 | Cl 82%, Al 16%; bends Al₁₀Cl₄₀ groups |
| 138.05 | A | 139.16 | 137.01 | 5.71 ± 0.01 | 0.65 | Cl 80%, Al 17%; bends Al₁₀Cl₄₀ groups |
| 139.07 | A | 140.31 | 137.91 | 6.40 ± 0.01 | 0.72 | Cl 88%; bends Al₁₀Cl₄₀ groups |
| 143.49 | A | 144.87 | 142.18 | 7.16 ± 0.02 | 0.78 | Cl 92%; bends Al₁₀Cl₄₀ groups |
| 145.48 | A | 146.43 | 144.57 | 4.96 ± 0.07 | 0.53 | Cl 88%; bends Al₁₀Cl₄₀ groups |
| 146.60 | A | 147.73 | 145.51 | 5.91 ± 0.08 | 0.63 | Cl 90%; bends Al₁₀Cl₄₀ groups |
| 147.34 | A | 148.74 | 146.00 | 7.28 ± 0.08 | 0.77 | Cl 92%; bends Al₁₀Cl₄₀ groups |
| 150.60 | A | 151.92 | 149.33 | 6.87 ± 0.06 | 0.72 | Cl 93%; bends Al₁₀Cl₄₀ groups |
| 152.79 | A | 154.19 | 151.46 | 7.25 ± 0.05 | 0.74 | Cl 94%; bends Al₁₀Cl₄₀ groups |
| 154.07 | A | 155.40 | 152.78 | 6.97 ± 0.10 | 0.71 | Cl 90%; bends Al₁₀Cl₄₀ groups |
| 156.47 | A | 157.63 | 155.37 | 6.00 ± 0.03 | 0.60 | Cl 83%; bends Al₁₀Cl₄₀ groups |
| 159.45 | A | 160.79 | 158.18 | 6.92 ± 0.05 | 0.68 | Cl 89%; bends Al₁₀Cl₄₀ groups |
| 160.69 | A | 161.83 | 159.59 | 5.96 ± 0.07 | 0.58 | Cl 85%; bends Al₁₀Cl₄₀ groups |
| 163.07 | A | 164.73 | 161.48 | 8.65 ± 0.10 | 0.83 | Cl 94%; bends Al₁₀Cl₄₀ groups |
| 167.65 | A | 168.92 | 166.41 | 6.67 ± 0.13 | 0.62 | Cl 84%; bends Al₁₀Cl₄₀ groups |
| 169.85 | A | 171.38 | 168.36 | 8.05 ± 0.13 | 0.74 | Cl 89%; bends Al₁₀Cl₄₀ groups |
| 172.03 | A | 173.59 | 170.49 | 8.27 ± 0.21 | 0.75 | Cl 88% |
| 175.45 | A | 176.82 | 174.13 | 7.15 ± 0.09 | 0.64 | Cl 87%; bends Al₁₀Cl₄₀ groups |
| 176.12 | A | 177.21 | 175.11 | 5.61 ± 0.03 | 0.50 | Cl 82%, Al 16%; bends Al₁₀Cl₄₀ groups |
| 177.72 | A | 178.78 | 176.71 | 5.50 ± 0.05 | 0.48 | Cl 85%; bends Al₁₀Cl₄₀ groups |
| 178.54 | A | 179.82 | 177.32 | 6.65 ± 0.04 | 0.58 | Cl 85%; bends Al₁₀Cl₄₀ groups |
| 180.27 | A | 181.69 | 178.89 | 7.45 ± 0.09 | 0.65 | Cl 87%; bends Al₁₀Cl₄₀ groups |
| 182.97 | A | 184.02 | 181.97 | 5.45 ± 0.03 | 0.47 | Cl 87%; bends Al₁₀Cl₄₀ groups |
| 185.05 | A | 186.58 | 183.60 | 7.92 ± 0.02 | 0.67 | Cl 85%; bends Al₁₀Cl₄₀ groups |
| 185.85 | A | 187.16 | 184.58 | 6.85 ± 0.09 | 0.58 | Cl 92% |
| 189.15 | A | 190.40 | 187.93 | 6.57 ± 0.10 | 0.54 | Cl 90% |
| 191.17 | A | 192.38 | 190.00 | 6.32 ± 0.10 | 0.52 | Cl 94%; stretches Al–Cl out of phase |
| 191.90 | A | 193.08 | 190.77 | 6.13 ± 0.06 | 0.50 | Cl 89%; bends Al₁₀Cl₄₀ groups |
| 193.55 | A | 194.90 | 192.25 | 7.03 ± 0.08 | 0.57 | Cl 90%; bends Al₁₀Cl₄₀ groups |
| 195.09 | A | 196.45 | 193.78 | 7.11 ± 0.10 | 0.57 | Cl 91%; stretches Al–Cl out of phase |
| 196.45 | A | 197.75 | 195.18 | 6.84 ± 0.09 | 0.55 | Cl 91% |
| 198.59 | A | 199.90 | 197.31 | 6.89 ± 0.10 | 0.54 | Cl 90%; bends Al₁₀Cl₄₀ groups |
| 199.35 | A | 200.51 | 198.23 | 6.05 ± 0.07 | 0.48 | Cl 92% |
| 201.54 | A | 202.87 | 200.25 | 6.96 ± 0.09 | 0.54 | Cl 88% |
| 202.05 | A | 203.29 | 200.87 | 6.44 ± 0.08 | 0.50 | Cl 93% |
| 203.25 | A | 204.54 | 202.03 | 6.65 ± 0.02 | 0.51 | Cl 89%; bends Al₁₀Cl₄₀ groups |
| 205.55 | A | 206.66 | 204.48 | 5.80 ± 0.07 | 0.44 | Cl 84%; bends Al₁₀Cl₄₀ groups |
| 206.26 | A | 207.28 | 205.26 | 5.38 ± 0.09 | 0.41 | Cl 89% |
| 207.28 | A | 208.44 | 206.15 | 6.10 ± 0.11 | 0.46 | Cl 90% |
| 208.45 | A | 209.38 | 207.54 | 4.92 ± 0.11 | 0.37 | Cl 88% |
| 210.51 | A | 211.95 | 209.12 | 7.51 ± 0.12 | 0.56 | Cl 91% |
| 212.63 | A | 213.57 | 211.70 | 4.95 ± 0.14 | 0.36 | Cl 86%; bends Al₁₀Cl₄₀ groups |
| 215.05 | A | 216.13 | 213.98 | 5.73 ± 0.14 | 0.42 | Cl 86%; bends Al₁₀Cl₄₀ groups |
| 216.81 | A | 217.78 | 215.85 | 5.12 ± 0.15 | 0.37 | Cl 89% |
| 220.26 | A | 221.29 | 219.26 | 5.40 ± 0.09 | 0.38 | Cl 87% |
| 222.55 | A | 223.46 | 221.68 | 4.74 ± 0.03 | 0.33 | Cl 82%, Al 17%; bends Al₁₀Cl₄₀ groups |
| 223.74 | A | 225.04 | 222.47 | 6.84 ± 0.15 | 0.48 | Cl 84%; bends Al₁₀Cl₄₀ groups |
| 226.16 | A | 227.20 | 225.12 | 5.54 ± 0.16 | 0.38 | Cl 88%; bends Al₁₀Cl₄₀ groups |
| 228.14 | A | 228.98 | 227.32 | 4.41 ± 0.10 | 0.30 | Cl 85%; bends Al₁₀Cl₄₀ groups |
| 230.40 | A | 231.34 | 229.46 | 5.00 ± 0.12 | 0.34 | Cl 89% |
| 232.02 | A | 233.07 | 230.96 | 5.61 ± 0.17 | 0.38 | Cl 88%; stretches Bi–Cl |
| 234.42 | A | 235.31 | 233.55 | 4.70 ± 0.11 | 0.31 | Cl 95% |
| 236.60 | A | 237.61 | 235.60 | 5.35 ± 0.14 | 0.35 | Cl 92%; bends Al₁₀Cl₄₀ groups |
| 238.57 | A | 239.56 | 237.60 | 5.23 ± 0.14 | 0.34 | Cl 97% |
| 242.04 | A | 242.88 | 241.19 | 4.49 ± 0.14 | 0.29 | Cl 92%; bends Al₁₀Cl₄₀ groups |
| 242.31 | A | 243.28 | 241.35 | 5.11 ± 0.11 | 0.33 | Cl 93% |
| 243.18 | A | 244.16 | 242.22 | 5.14 ± 0.13 | 0.33 | Cl 90%; bends Al₁₀Cl₄₀ groups |
| 244.68 | A | 245.68 | 243.68 | 5.31 ± 0.17 | 0.34 | Cl 94%; bends Al₁₀Cl₄₀ groups |
| 246.20 | A | 246.96 | 245.43 | 4.06 ± 0.12 | 0.26 | Cl 89%; bends Al₁₀Cl₄₀ groups |
| 247.50 | A | 248.55 | 246.46 | 5.57 ± 0.15 | 0.35 | Cl 94%; bends Al₁₀Cl₄₀ groups |
| 249.59 | A | 250.48 | 248.70 | 4.74 ± 0.16 | 0.30 | Cl 94%; bends Al₁₀Cl₄₀ groups |
| 251.41 | A | 252.42 | 250.42 | 5.32 ± 0.12 | 0.33 | Cl 95%; bends Al₁₀Cl₄₀ groups |
| 252.80 | A | 253.93 | 251.68 | 5.98 ± 0.15 | 0.37 | Cl 96%; bends Al₁₀Cl₄₀ groups |
| 254.72 | A | 255.69 | 253.77 | 5.11 ± 0.12 | 0.31 | Cl 94%; bends Al₁₀Cl₄₀ groups |
| 256.78 | A | 257.87 | 255.71 | 5.76 ± 0.14 | 0.35 | Cl 96%; bends Al₁₀Cl₄₀ groups |
| 258.39 | A | 259.57 | 257.20 | 6.29 ± 0.20 | 0.38 | Cl 95%; bends Al₁₀Cl₄₀ groups |
| 259.47 | A | 260.45 | 258.49 | 5.22 ± 0.17 | 0.32 | Cl 93%; bends Al₁₀Cl₄₀ groups |
| 263.08 | A | 263.92 | 262.25 | 4.47 ± 0.12 | 0.27 | Cl 93%; bends Al₁₀Cl₄₀ groups |
| 267.11 | A | 268.05 | 266.19 | 4.96 ± 0.11 | 0.29 | Cl 90%; bends Al₁₀Cl₄₀ groups |
| 268.94 | A | 269.75 | 268.15 | 4.25 ± 0.07 | 0.25 | Cl 91%; bends Al₁₀Cl₄₀ groups |
| 270.39 | A | 271.49 | 269.29 | 5.87 ± 0.21 | 0.34 | Cl 98%; bends Al₁₀Cl₄₀ groups |
| 272.67 | A | 273.77 | 271.56 | 5.90 ± 0.20 | 0.34 | Cl 98%; bends Al₁₀Cl₄₀ groups |
| 276.20 | A | 277.52 | 274.89 | 6.99 ± 0.19 | 0.40 | Cl 97%; bends Al₁₀Cl₄₀ groups |
| 276.30 | A | 277.64 | 274.97 | 7.12 ± 0.17 | 0.40 | Cl 97%; bends Al₁₀Cl₄₀ groups |
| 278.61 | A | 279.54 | 277.71 | 4.85 ± 0.08 | 0.27 | Cl 89%; bends Al₁₀Cl₄₀ groups |
| 293.02 | A | 294.08 | 291.97 | 5.62 ± 0.12 | 0.30 | Cl 90%; stretches Al–Cl |
| 293.25 | A | 294.34 | 292.18 | 5.73 ± 0.12 | 0.31 | Cl 94%; stretches Al–Cl |
| 294.13 | A | 295.22 | 293.05 | 5.78 ± 0.17 | 0.31 | Cl 66%, Al 34%; stretches Al–Cl out of phase |
| 295.66 | A | 296.46 | 294.85 | 4.28 ± 0.12 | 0.23 | Cl 94%; stretches Al–Cl |
| 296.39 | A | 297.31 | 295.49 | 4.85 ± 0.09 | 0.26 | Cl 93%; stretches Al–Cl |
| 298.26 | A | 299.30 | 297.24 | 5.50 ± 0.11 | 0.29 | Cl 92%; stretches Al–Cl |
| 298.80 | A | 299.92 | 297.72 | 5.85 ± 0.08 | 0.31 | Cl 89%; stretches Al–Cl |
| 299.33 | A | 300.34 | 298.34 | 5.32 ± 0.11 | 0.28 | Cl 93%; stretches Al–Cl |
| 301.07 | A | 302.18 | 300.01 | 5.79 ± 0.05 | 0.30 | Cl 95%; stretches Al–Cl |
| 302.77 | A | 303.52 | 302.06 | 3.86 ± 0.02 | 0.20 | Cl 98%; stretches Al–Cl |
| 304.76 | A | 305.68 | 303.86 | 4.85 ± 0.09 | 0.25 | Cl 96%; stretches Al–Cl |
| 311.88 | A | 313.77 | 309.99 | 10.04 ± 0.31 | 0.50 | Cl 55%, Al 44%; stretches Al–Cl out of phase |
| 313.99 | A | 315.51 | 312.45 | 8.15 ± 0.29 | 0.41 | Al 50%, Cl 49%; stretches Al–Cl out of phase |
| 317.14 | A | 319.09 | 315.17 | 10.41 ± 0.37 | 0.51 | Cl 52%, Al 48%; stretches Al–Cl out of phase |
| 321.44 | A | 323.19 | 319.68 | 9.34 ± 0.31 | 0.46 | Al 54%, Cl 45%; stretches Al–Cl out of phase |
| 324.04 | A | 325.58 | 322.48 | 8.25 ± 0.29 | 0.40 | Al 56%, Cl 42%; stretches Al–Cl out of phase |
| 329.32 | A | 330.72 | 327.91 | 7.48 ± 0.24 | 0.36 | Al 52%, Cl 46%; stretches Al–Cl |
| 330.38 | A | 332.13 | 328.61 | 9.37 ± 0.31 | 0.44 | Al 57%, Cl 41%; stretches Al–Cl |
| 333.87 | A | 335.10 | 332.64 | 6.55 ± 0.22 | 0.31 | Al 55%, Cl 44%; stretches Al–Cl |
| 338.93 | A | 340.23 | 337.60 | 6.99 ± 0.29 | 0.32 | Al 64%, Cl 34%; stretches Al–Cl |
| 341.69 | A | 343.02 | 340.35 | 7.08 ± 0.25 | 0.32 | Al 61%, Cl 38%; stretches Al–Cl |
| 344.13 | A | 345.45 | 342.81 | 7.02 ± 0.23 | 0.32 | Al 62%, Cl 37%; stretches Al–Cl |
| 349.15 | A | 350.36 | 347.94 | 6.44 ± 0.21 | 0.29 | Al 62%, Cl 37%; stretches Al–Cl out of phase |
| 354.76 | A | 356.17 | 353.33 | 7.55 ± 0.28 | 0.33 | Al 67%, Cl 32%; stretches Al–Cl |
| 358.13 | A | 359.52 | 356.70 | 7.49 ± 0.32 | 0.33 | Al 70%, Cl 29%; stretches Al–Cl out of phase |
| 369.72 | A | 371.14 | 368.30 | 7.54 ± 0.25 | 0.32 | Al 67%, Cl 33%; stretches Al–Cl |
| 373.22 | A | 374.39 | 372.04 | 6.26 ± 0.24 | 0.26 | Al 69%, Cl 31%; stretches Al–Cl |
| 385.18 | A | 386.17 | 384.18 | 5.29 ± 0.19 | 0.22 | Al 72%, Cl 27%; stretches Al–Cl |
| 388.62 | A | 389.98 | 387.24 | 7.29 ± 0.26 | 0.29 | Al 73%, Cl 26%; stretches Al–Cl |
| 391.48 | A | 392.74 | 390.21 | 6.73 ± 0.22 | 0.27 | Al 73%, Cl 26%; stretches Al–Cl |
| 394.04 | A | 395.33 | 392.74 | 6.87 ± 0.22 | 0.27 | Al 74%, Cl 26%; stretches Al–Cl |
| 396.09 | A | 397.28 | 394.90 | 6.33 ± 0.23 | 0.25 | Al 73%, Cl 27%; stretches Al–Cl |
| 397.80 | A | 398.91 | 396.67 | 5.96 ± 0.24 | 0.23 | Al 74%, Cl 26%; stretches Al–Cl |
| 399.93 | A | 401.11 | 398.73 | 6.31 ± 0.21 | 0.25 | Al 75%, Cl 24%; stretches Al–Cl |
| 406.63 | A | 407.93 | 405.33 | 6.93 ± 0.21 | 0.27 | Al 75%, Cl 25%; stretches Al–Cl |
| 407.39 | A | 408.59 | 406.18 | 6.42 ± 0.22 | 0.25 | Al 76%, Cl 24%; stretches Al–Cl |
| 411.33 | A | 412.74 | 409.91 | 7.51 ± 0.26 | 0.29 | Al 76%, Cl 24%; stretches Al–Cl |
| 422.64 | A | 424.06 | 421.22 | 7.55 ± 0.24 | 0.28 | Al 78%, Cl 22%; stretches Al–Cl |
| 425.05 | A | 426.30 | 423.81 | 6.63 ± 0.20 | 0.24 | Al 77%, Cl 23%; stretches Al–Cl |
| 430.78 | A | 431.50 | 430.05 | 3.87 ± 0.13 | 0.14 | Al 78%, Cl 22%; stretches Al–Cl |

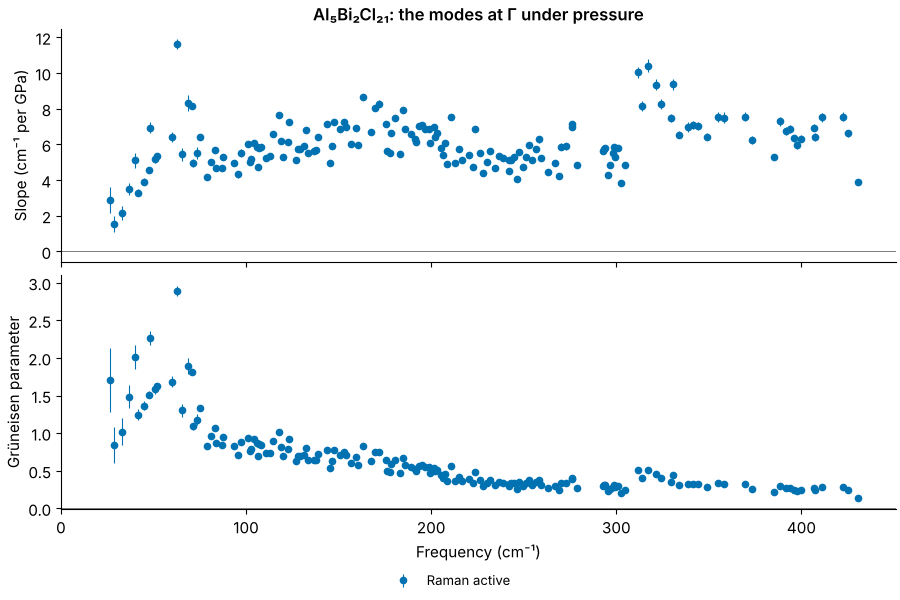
The slope with pressure (top) and the Grüneisen parameter (bottom) of each mode at Γ of ordering F1-1 (P1). An error bar is half the difference between the slopes from squeezing and from stretching.

The error bars are numerical, and rounded up. They leave out the functional's own error, which is usually the larger, and all effects of temperature.
